# Simulated properties of Al3Co2Cu9B2P2Cl36, polymorph F2 (part 2 of 4)

The nominal charges in Al3Co2Cu9B2P2Cl36 are Al +3, Co +3, Cu +1, B +3, P +3 and Cl -1. A structure search gave the polymorphs and their orderings their names. “The learned potential” is the interatomic potential of that search. PET-MAD and PET-OMat are open learned potentials, and are named wherever they're used. Our DFT code, like VASP, is a plane-wave DFT code. These logs supplement a report on the compound, whose other calculations supply the inputs that aren't derived here.

F2-1, one ordering of polymorph F2, as relaxed in r²SCAN+rVV10 with no U, in fractional coordinates:
P1; a 11.376, b 11.557, c 11.813, α 65.3, β 67.1, γ 67.6
Al 0.288 0.595 0.942
Al 0.395 0.043 0.708
Al 0.838 0.840 0.814
Co 0.727 0.391 0.054
Co 0.817 0.335 0.345
Cu 0.109 0.939 0.783
Cu 0.078 0.382 0.023
Cu 0.675 0.173 0.631
Cu 0.198 0.394 0.565
Cu 0.578 0.693 0.889
Cu 0.748 0.370 0.784
Cu 0.942 0.477 0.703
Cu 0.970 0.276 0.638
Cu 0.119 0.460 0.290
B 0.492 0.487 0.507
B 0.076 0.731 0.376
P 0.186 0.182 0.091
P 0.620 0.932 0.269
Cl 0.971 0.447 0.206
Cl 0.178 0.105 0.283
Cl 0.386 0.148 0.010
Cl 0.136 0.045 0.068
Cl 0.158 0.777 0.974
Cl 0.316 0.452 0.125
Cl 0.475 0.621 0.804
Cl 0.201 0.523 0.859
Cl 0.265 0.225 0.744
Cl 0.431 0.906 0.889
Cl 0.579 0.076 0.564
Cl 0.315 0.961 0.630
Cl 0.390 0.643 0.531
Cl 0.527 0.365 0.664
Cl 0.657 0.518 0.384
Cl 0.426 0.417 0.437
Cl 0.496 0.098 0.291
Cl 0.653 0.814 0.435
Cl 0.785 0.966 0.143
Cl 0.544 0.851 0.210
Cl 0.585 0.575 0.091
Cl 0.772 0.237 0.242
Cl 0.930 0.417 0.913
Cl 0.645 0.291 0.981
Cl 0.700 0.026 0.834
Cl 0.851 0.720 0.002
Cl 0.763 0.753 0.731
Cl 0.028 0.862 0.683
Cl 0.815 0.490 0.589
Cl 0.973 0.122 0.827
Cl 0.162 0.287 0.464
Cl 0.882 0.189 0.519
Cl 0.968 0.883 0.402
Cl 0.091 0.603 0.561
Cl 0.243 0.731 0.280
Cl 0.997 0.659 0.319
Al has 4 Cl at 2.10–2.19 Å; Co has 4 Cl at 2.22–2.30 Å; Cu has 2 to 4 Cl at 2.13–2.49 Å; B has 4 Cl at 1.79–2.09 Å; P has 3 or 4 Cl at 1.94–2.04 Å; Cu–P contacts of 2.14 Å.
By those neighbours, no two Al share an anion; the Co polyhedra share corners with one another and form isolated groups; the Cu polyhedra share corners with one another and form isolated groups and chains; no two B share an anion; no two P share an anion. All the bonds between cations and anions together form isolated groups and a three-dimensional network.

A calculation below may use another cell or other axes, or relax the structure again.

## The vibrations under pressure: polymorph F2 of Al3Co2Cu9B2P2Cl36

The state of this polymorph that was run is F2-1.

The modes are from r²SCAN+rVV10 with a Hubbard U of 4.46 eV on Co, in our DFT code. The log of the vibrations tells of the spins and the U.

Pressure shortens bonds and usually raises their frequencies, and a mode that falls instead may point to a coming distortion. The elastic constants and the atoms' shifts under strain, from strained cells, gave the cell and the atoms for a small pressure of each sign. Each of those cells then had its force constants calculated as the relaxed one had, by displacements of 0.015 Å in r²SCAN+rVV10 with a Hubbard U of 4.46 eV on Co, in our DFT code.

### The squeezed cell

Its vectors, as rows in Å, are:

```
11.3572   0.0020   0.0024
 4.3907  10.6589  -0.0138
 4.5987   3.4142  10.3073
```

It returned this stress in GPa, positive in tension:

```
-0.1782  -0.0001  -0.0007
-0.0001  -0.1787  -0.0003
-0.0007  -0.0003  -0.1767
```

So its pressure is +0.1785 GPa from the relaxed cell's -0.0006, at a volume -1.20% from it. The largest force left on an atom is 4.7 meV/Å. Its displaced cells returned these forces in eV/Å, with the shifts in Å:

```
at rest
B1 -0.00185 -0.00195 0.00235
B2 0.00219 0.00053 0.00189
Al1 0.00054 0.00131 -0.00061
Al2 -0.00132 -0.00161 0.00012
Al3 -0.00167 0.00140 -0.00043
P1 0.00063 -0.00127 -0.00025
P2 -0.00038 -0.00043 -0.00049
Cl1 -0.00101 -0.00289 0.00259
Cl2 0.00161 0.00063 -0.00092
Cl3 -0.00062 0.00288 0.00186
Cl4 -0.00086 0.00104 0.00028
Cl5 0.00032 -0.00134 -0.00109
Cl6 -0.00019 -0.00029 -0.00058
Cl7 -0.00019 0.00114 0.00128
Cl8 0.00085 -0.00021 0.00105
Cl9 -0.00161 0.00017 -0.00135
Cl10 -0.00089 -0.00317 -0.00104
Cl11 -0.00070 -0.00139 -0.00010
Cl12 0.00042 0.00134 0.00081
Cl13 0.00215 -0.00016 -0.00036
Cl14 0.00109 0.00066 -0.00217
Cl15 0.00186 -0.00200 -0.00035
Cl16 -0.00018 0.00011 -0.00070
Cl17 -0.00035 0.00002 0.00071
Cl18 -0.00013 -0.00025 0.00031
Cl19 0.00033 -0.00085 0.00005
Cl20 0.00058 0.00038 0.00110
Cl21 -0.00075 -0.00208 -0.00246
Cl22 0.00096 0.00220 -0.00202
Cl23 -0.00249 0.00088 0.00176
Cl24 0.00148 0.00236 0.00024
Cl25 0.00173 -0.00164 -0.00187
Cl26 -0.00017 0.00107 -0.00083
Cl27 0.00034 0.00134 0.00022
Cl28 0.00193 0.00197 0.00096
Cl29 0.00049 0.00044 0.00009
Cl30 0.00010 -0.00039 -0.00179
Cl31 -0.00060 0.00056 0.00024
Cl32 -0.00275 -0.00034 -0.00080
Cl33 -0.00092 -0.00138 -0.00050
Cl34 -0.00264 -0.00232 -0.00120
Cl35 -0.00084 -0.00143 0.00016
Cl36 -0.00099 -0.00152 -0.00012
Co1 0.00106 -0.00050 -0.00061
Co2 -0.00115 0.00388 0.00097
Cu1 -0.00114 -0.00040 0.00066
Cu2 -0.00003 0.00106 0.00046
Cu3 0.00203 0.00046 0.00027
Cu4 0.00129 0.00001 -0.00093
Cu5 -0.00015 -0.00039 0.00158
Cu6 -0.00106 0.00053 0.00121
Cu7 -0.00103 -0.00139 -0.00096
Cu8 0.00334 -0.00047 -0.00124
Cu9 0.00134 0.00369 0.00255

B1 moved by 0.01500 0.00000 0.00000
B1 -0.19966 0.00125 -0.01941
B2 0.00687 -0.00089 0.00281
Al1 0.00048 0.00130 0.00022
Al2 -0.00288 0.00099 -0.00128
Al3 -0.00165 -0.00001 -0.00239
P1 -0.00078 -0.00231 0.00050
P2 -0.00079 0.00336 -0.00006
Cl1 -0.00551 -0.00171 0.00600
Cl2 0.00174 0.00075 -0.00147
Cl3 0.00011 0.00270 0.00173
Cl4 -0.00018 0.00191 0.00036
Cl5 0.00021 -0.00121 -0.00116
Cl6 -0.00066 0.00006 -0.00118
Cl7 0.00039 0.00104 0.00134
Cl8 0.00064 -0.00052 0.00126
Cl9 -0.00111 -0.00188 0.00109
Cl10 -0.00050 -0.00374 -0.00032
Cl11 0.00112 -0.00152 0.00086
Cl12 0.00073 0.00130 0.00117
Cl13 0.03843 -0.02955 -0.00543
Cl14 0.03056 -0.00731 0.01935
Cl15 0.04306 0.00913 -0.02179
Cl16 0.07594 0.03598 0.02947
Cl17 0.00058 -0.00078 0.00103
Cl18 0.00025 -0.00019 0.00089
Cl19 0.00075 -0.00107 -0.00023
Cl20 -0.00077 -0.00031 0.00073
Cl21 0.00012 -0.00226 -0.00227
Cl22 0.00347 0.00435 -0.00029
Cl23 -0.00303 0.00095 0.00247
Cl24 0.00137 0.00225 0.00021
Cl25 0.00147 -0.00056 -0.00186
Cl26 0.00008 0.00112 0.00003
Cl27 0.00068 0.00170 0.00059
Cl28 0.00137 0.00228 0.00146
Cl29 -0.00171 0.00113 -0.00132
Cl30 -0.00054 -0.00017 -0.00172
Cl31 -0.00319 0.00019 0.00053
Cl32 -0.00476 0.00198 -0.00250
Cl33 -0.00192 -0.00007 -0.00050
Cl34 -0.00477 -0.00064 -0.00147
Cl35 -0.00305 -0.00051 0.00081
Cl36 -0.00270 -0.00211 -0.00091
Co1 0.00031 0.00016 -0.00098
Co2 0.00497 -0.01455 -0.00265
Cu1 -0.00068 -0.00053 0.00041
Cu2 0.00006 0.00062 -0.00136
Cu3 0.00284 -0.00427 -0.00048
Cu4 0.01151 0.00078 -0.00614
Cu5 -0.00010 -0.00022 0.00157
Cu6 0.00008 0.00028 0.00193
Cu7 0.00147 -0.00164 -0.00185
Cu8 0.00584 -0.00076 -0.00119
Cu9 0.00345 0.00372 0.00337

B1 moved by -0.01500 0.00000 0.00000
B1 0.19677 0.00102 0.03127
B2 -0.00251 0.00197 0.00095
Al1 0.00060 0.00133 -0.00145
Al2 0.00024 -0.00425 0.00151
Al3 -0.00167 0.00284 0.00154
P1 0.00206 -0.00022 -0.00100
P2 0.00002 -0.00422 -0.00095
Cl1 0.00351 -0.00411 -0.00086
Cl2 0.00148 0.00051 -0.00037
Cl3 -0.00136 0.00305 0.00199
Cl4 -0.00154 0.00015 0.00020
Cl5 0.00043 -0.00146 -0.00101
Cl6 0.00029 -0.00065 0.00003
Cl7 -0.00077 0.00124 0.00122
Cl8 0.00106 0.00010 0.00084
Cl9 -0.00209 0.00224 -0.00380
Cl10 -0.00127 -0.00259 -0.00176
Cl11 -0.00254 -0.00124 -0.00108
Cl12 0.00011 0.00139 0.00047
Cl13 -0.03351 0.02815 0.00447
Cl14 -0.02845 0.00832 -0.02344
Cl15 -0.03533 -0.01344 0.01731
Cl16 -0.08169 -0.04027 -0.03420
Cl17 -0.00127 0.00083 0.00040
Cl18 -0.00051 -0.00031 -0.00026
Cl19 -0.00009 -0.00062 0.00035
Cl20 0.00194 0.00106 0.00148
Cl21 -0.00162 -0.00191 -0.00263
Cl22 -0.00157 0.00006 -0.00375
Cl23 -0.00195 0.00081 0.00105
Cl24 0.00160 0.00249 0.00029
Cl25 0.00200 -0.00276 -0.00187
Cl26 -0.00043 0.00102 -0.00170
Cl27 0.00000 0.00096 -0.00016
Cl28 0.00249 0.00165 0.00046
Cl29 0.00267 -0.00025 0.00146
Cl30 0.00074 -0.00060 -0.00187
Cl31 0.00198 0.00095 -0.00005
Cl32 -0.00074 -0.00267 0.00090
Cl33 0.00007 -0.00269 -0.00050
Cl34 -0.00049 -0.00401 -0.00091
Cl35 0.00137 -0.00235 -0.00048
Cl36 0.00072 -0.00092 0.00068
Co1 0.00180 -0.00119 -0.00026
Co2 -0.00718 0.02235 0.00455
Cu1 -0.00160 -0.00027 0.00090
Cu2 -0.00010 0.00150 0.00230
Cu3 0.00120 0.00528 0.00105
Cu4 -0.00897 -0.00082 0.00425
Cu5 -0.00020 -0.00056 0.00159
Cu6 -0.00222 0.00076 0.00050
Cu7 -0.00354 -0.00114 -0.00005
Cu8 0.00083 -0.00019 -0.00129
Cu9 -0.00078 0.00365 0.00171

B1 moved by 0.00571 0.01387 -0.00002
B1 -0.07193 -0.28549 -0.02503
B2 0.00138 0.00002 0.00333
Al1 0.00110 0.00084 0.00343
Al2 0.00173 0.00390 -0.00161
Al3 -0.00393 0.00224 -0.00010
P1 0.00143 -0.00278 -0.00129
P2 0.00191 0.00560 -0.00297
Cl1 -0.00374 -0.00191 0.00443
Cl2 0.00163 0.00099 -0.00039
Cl3 -0.00124 0.00329 0.00211
Cl4 -0.00076 0.00158 0.00040
Cl5 0.00029 -0.00153 -0.00147
Cl6 -0.00076 0.00050 -0.00216
Cl7 -0.00057 0.00105 -0.00012
Cl8 0.00089 0.00028 -0.00028
Cl9 -0.00227 -0.00256 0.00076
Cl10 -0.00097 -0.00415 -0.00032
Cl11 -0.00174 -0.00315 0.00102
Cl12 -0.00136 -0.00016 0.00019
Cl13 -0.01774 0.15746 0.01931
Cl14 0.00587 0.02976 -0.01291
Cl15 0.01970 0.02952 -0.01253
Cl16 0.06211 0.06607 0.03529
Cl17 0.00032 -0.00102 0.00104
Cl18 0.00124 -0.00121 0.00228
Cl19 -0.00030 -0.00120 0.00044
Cl20 -0.00144 -0.00135 -0.00035
Cl21 -0.00071 -0.00166 -0.00336
Cl22 0.00256 0.00303 -0.00193
Cl23 -0.00206 0.00109 0.00214
Cl24 0.00200 0.00269 0.00097
Cl25 0.00195 -0.00187 -0.00238
Cl26 0.00021 0.00103 -0.00067
Cl27 0.00075 0.00135 0.00021
Cl28 0.00289 0.00188 0.00021
Cl29 0.00028 0.00155 -0.00095
Cl30 -0.00019 -0.00100 -0.00128
Cl31 -0.00365 -0.00040 0.00031
Cl32 -0.00247 0.00026 -0.00230
Cl33 -0.00111 -0.00087 -0.00058
Cl34 -0.00382 0.00039 -0.00180
Cl35 0.00036 -0.00068 -0.00009
Cl36 -0.00058 -0.00112 -0.00031
Co1 0.00029 -0.00070 -0.00002
Co2 -0.00256 -0.00538 0.00372
Cu1 -0.00101 0.00033 0.00100
Cu2 -0.00129 0.00051 0.00026
Cu3 0.00025 0.00384 -0.00177
Cu4 0.01192 -0.00102 -0.00723
Cu5 0.00075 0.00024 0.00220
Cu6 -0.00263 -0.00004 0.00074
Cu7 -0.00026 -0.00276 -0.00111
Cu8 0.00469 -0.00053 -0.00185
Cu9 0.00259 0.00325 0.00336

B1 moved by -0.00571 -0.01387 0.00002
B1 0.07854 0.27414 0.03174
B2 0.00295 0.00105 0.00045
Al1 -0.00003 0.00178 -0.00463
Al2 -0.00437 -0.00713 0.00184
Al3 0.00060 0.00059 -0.00074
P1 -0.00014 0.00025 0.00078
P2 -0.00267 -0.00643 0.00194
Cl1 0.00173 -0.00389 0.00073
Cl2 0.00159 0.00028 -0.00145
Cl3 -0.00002 0.00247 0.00162
Cl4 -0.00097 0.00049 0.00016
Cl5 0.00035 -0.00114 -0.00071
Cl6 0.00038 -0.00108 0.00099
Cl7 0.00018 0.00123 0.00265
Cl8 0.00082 -0.00070 0.00235
Cl9 -0.00094 0.00291 -0.00346
Cl10 -0.00080 -0.00218 -0.00176
Cl11 0.00033 0.00039 -0.00124
Cl12 0.00220 0.00283 0.00143
Cl13 0.01862 -0.14628 -0.01816
Cl14 -0.00373 -0.02834 0.00848
Cl15 -0.01609 -0.03349 0.01178
Cl16 -0.06931 -0.07008 -0.04043
Cl17 -0.00101 0.00106 0.00039
Cl18 -0.00149 0.00070 -0.00164
Cl19 0.00097 -0.00049 -0.00033
Cl20 0.00259 0.00208 0.00255
Cl21 -0.00080 -0.00251 -0.00156
Cl22 -0.00065 0.00137 -0.00211
Cl23 -0.00292 0.00068 0.00138
Cl24 0.00097 0.00204 -0.00049
Cl25 0.00151 -0.00144 -0.00136
Cl26 -0.00056 0.00112 -0.00100
Cl27 -0.00008 0.00132 0.00023
Cl28 0.00098 0.00204 0.00170
Cl29 0.00071 -0.00066 0.00112
Cl30 0.00039 0.00023 -0.00230
Cl31 0.00243 0.00153 0.00017
Cl32 -0.00302 -0.00097 0.00070
Cl33 -0.00073 -0.00190 -0.00042
Cl34 -0.00140 -0.00504 -0.00060
Cl35 -0.00199 -0.00220 0.00044
Cl36 -0.00139 -0.00191 0.00007
Co1 0.00182 -0.00032 -0.00121
Co2 0.00030 0.01320 -0.00174
Cu1 -0.00127 -0.00114 0.00032
Cu2 0.00124 0.00160 0.00068
Cu3 0.00383 -0.00285 0.00235
Cu4 -0.00934 0.00101 0.00534
Cu5 -0.00104 -0.00101 0.00097
Cu6 0.00049 0.00109 0.00168
Cu7 -0.00182 -0.00003 -0.00079
Cu8 0.00199 -0.00041 -0.00063
Cu9 0.00008 0.00413 0.00173

B1 moved by 0.00585 0.00434 0.01311
B1 -0.09879 -0.10335 -0.18254
B2 0.00336 -0.00102 0.00142
Al1 0.00086 0.00235 0.00382
Al2 -0.00252 0.00025 -0.00040
Al3 -0.00134 -0.00234 -0.00025
P1 -0.00210 -0.00090 0.00036
P2 -0.00077 0.00094 -0.00131
Cl1 -0.00014 -0.00378 0.00069
Cl2 0.00188 0.00072 -0.00147
Cl3 0.00137 0.00203 0.00156
Cl4 -0.00037 0.00144 0.00042
Cl5 0.00037 -0.00173 -0.00163
Cl6 -0.00044 0.00025 -0.00251
Cl7 -0.00035 0.00048 -0.00010
Cl8 0.00086 -0.00064 -0.00051
Cl9 -0.00079 -0.00165 0.00157
Cl10 -0.00081 -0.00349 -0.00107
Cl11 0.00151 -0.00018 0.00124
Cl12 0.00038 0.00101 0.00078
Cl13 0.00142 0.05738 0.03118
Cl14 0.02474 -0.00693 0.07450
Cl15 0.00253 0.00025 0.02349
Cl16 0.06337 0.05162 0.05869
Cl17 0.00035 0.00017 0.00115
Cl18 0.00045 -0.00043 0.00064
Cl19 0.00054 -0.00101 0.00022
Cl20 0.00036 -0.00061 0.00133
Cl21 -0.00093 -0.00250 -0.00441
Cl22 0.00156 0.00114 -0.00289
Cl23 -0.00249 0.00083 0.00154
Cl24 0.00023 0.00152 -0.00130
Cl25 0.00037 0.00244 -0.00276
Cl26 -0.00041 0.00205 -0.00195
Cl27 0.00066 0.00206 0.00017
Cl28 0.00194 0.00229 0.00090
Cl29 -0.00111 0.00053 0.00108
Cl30 -0.00026 -0.00056 -0.00151
Cl31 -0.00444 -0.00074 0.00074
Cl32 -0.00425 -0.00011 0.00228
Cl33 -0.00141 -0.00019 -0.00033
Cl34 -0.00414 -0.00035 -0.00079
Cl35 -0.00113 -0.00057 0.00088
Cl36 -0.00114 -0.00126 0.00006
Co1 0.00165 0.00144 0.00186
Co2 -0.00560 0.01142 -0.00076
Cu1 -0.00101 -0.00023 0.00084
Cu2 -0.00083 0.00105 0.00194
Cu3 0.00419 -0.01186 -0.00285
Cu4 0.01154 -0.00060 -0.00900
Cu5 0.00103 -0.00038 0.00297
Cu6 0.00262 0.00091 0.00237
Cu7 0.00044 -0.00224 -0.00162
Cu8 0.00531 -0.00039 -0.00196
Cu9 0.00167 0.00348 0.00324

B1 moved by -0.00585 -0.00434 -0.01311
B1 0.10004 0.10745 0.18497
B2 0.00099 0.00208 0.00237
Al1 0.00021 0.00028 -0.00503
Al2 -0.00015 -0.00351 0.00064
Al3 -0.00197 0.00514 -0.00060
P1 0.00338 -0.00163 -0.00086
P2 0.00000 -0.00181 0.00033
Cl1 -0.00184 -0.00203 0.00445
Cl2 0.00134 0.00055 -0.00036
Cl3 -0.00262 0.00372 0.00216
Cl4 -0.00136 0.00063 0.00014
Cl5 0.00027 -0.00094 -0.00054
Cl6 0.00006 -0.00083 0.00135
Cl7 -0.00004 0.00180 0.00265
Cl8 0.00084 0.00021 0.00259
Cl9 -0.00239 0.00202 -0.00430
Cl10 -0.00096 -0.00283 -0.00102
Cl11 -0.00290 -0.00253 -0.00146
Cl12 0.00047 0.00168 0.00085
Cl13 0.00250 -0.05749 -0.03239
Cl14 -0.02049 0.00514 -0.07308
Cl15 0.00137 -0.00442 -0.02425
Cl16 -0.07059 -0.05643 -0.06296
Cl17 -0.00104 -0.00012 0.00028
Cl18 -0.00071 -0.00006 -0.00002
Cl19 0.00013 -0.00069 -0.00011
Cl20 0.00080 0.00136 0.00086
Cl21 -0.00058 -0.00166 -0.00050
Cl22 0.00034 0.00325 -0.00116
Cl23 -0.00249 0.00094 0.00198
Cl24 0.00274 0.00322 0.00179
Cl25 0.00309 -0.00572 -0.00097
Cl26 0.00005 0.00010 0.00028
Cl27 0.00001 0.00062 0.00026
Cl28 0.00192 0.00165 0.00102
Cl29 0.00207 0.00035 -0.00092
Cl30 0.00046 -0.00021 -0.00207
Cl31 0.00322 0.00187 -0.00026
Cl32 -0.00127 -0.00058 -0.00385
Cl33 -0.00043 -0.00258 -0.00067
Cl34 -0.00111 -0.00431 -0.00160
Cl35 -0.00052 -0.00230 -0.00055
Cl36 -0.00083 -0.00177 -0.00030
Co1 0.00047 -0.00247 -0.00308
Co2 0.00331 -0.00352 0.00268
Cu1 -0.00127 -0.00057 0.00047
Cu2 0.00078 0.00106 -0.00100
Cu3 -0.00010 0.01275 0.00337
Cu4 -0.00900 0.00061 0.00714
Cu5 -0.00132 -0.00039 0.00020
Cu6 -0.00476 0.00013 0.00005
Cu7 -0.00251 -0.00054 -0.00028
Cu8 0.00137 -0.00055 -0.00052
Cu9 0.00100 0.00390 0.00184

B2 moved by 0.01500 0.00000 0.00000
B1 0.00285 -0.00476 0.00253
B2 -0.28409 0.02773 0.07214
Al1 -0.00016 0.00111 0.00107
Al2 -0.00192 -0.00184 -0.00172
Al3 -0.00147 0.00112 0.00014
P1 0.00183 0.00190 -0.00021
P2 0.00691 -0.00010 0.00171
Cl1 -0.00508 -0.00686 0.00087
Cl2 0.00175 0.00043 -0.00120
Cl3 -0.00019 0.00248 0.00177
Cl4 -0.00234 -0.00109 0.00035
Cl5 0.00094 -0.00153 -0.00152
Cl6 0.00071 -0.00088 -0.00215
Cl7 0.00020 0.00120 0.00082
Cl8 0.00070 -0.00050 0.00068
Cl9 -0.00152 0.00059 -0.00101
Cl10 -0.00040 -0.00340 -0.00027
Cl11 -0.00100 -0.00115 0.00041
Cl12 0.00082 0.00141 0.00112
Cl13 0.00069 0.00208 -0.00066
Cl14 0.00000 0.00162 -0.00326
Cl15 0.00026 -0.00098 0.00098
Cl16 -0.00178 0.00036 -0.00159
Cl17 -0.00124 0.00057 0.00059
Cl18 -0.00039 0.00002 -0.00198
Cl19 -0.00179 -0.00145 0.00171
Cl20 -0.00005 -0.00095 -0.00070
Cl21 -0.00128 -0.00028 -0.00180
Cl22 0.00013 0.00242 -0.00281
Cl23 -0.00184 0.00110 -0.00071
Cl24 0.00190 0.00271 0.00022
Cl25 0.00152 -0.00134 -0.00191
Cl26 -0.00043 0.00123 -0.00155
Cl27 0.00015 0.00094 0.00037
Cl28 0.00248 0.00208 0.00117
Cl29 0.00173 -0.00010 0.00182
Cl30 0.00029 -0.00041 -0.00162
Cl31 0.00023 -0.00058 0.00146
Cl32 -0.00285 0.00006 -0.00026
Cl33 0.03890 -0.04029 -0.00771
Cl34 0.01790 0.00272 -0.00556
Cl35 0.14433 -0.02542 -0.08174
Cl36 0.08461 0.02637 0.02351
Co1 0.00092 -0.00250 -0.00003
Co2 0.00128 0.00343 -0.00051
Cu1 -0.00119 -0.00046 0.00081
Cu2 0.00007 0.00166 0.00267
Cu3 0.00261 0.00005 0.00003
Cu4 0.00094 -0.00251 -0.00092
Cu5 0.00011 -0.00068 0.00060
Cu6 -0.00167 0.00065 0.00067
Cu7 -0.00605 -0.00329 0.00107
Cu8 0.00326 -0.00012 -0.00232
Cu9 -0.00227 0.01541 0.00444

B2 moved by -0.01500 0.00000 0.00000
B1 -0.00653 0.00081 0.00216
B2 0.28479 -0.01895 -0.05741
Al1 0.00123 0.00151 -0.00233
Al2 -0.00071 -0.00136 0.00195
Al3 -0.00187 0.00167 -0.00101
P1 -0.00056 -0.00442 -0.00032
P2 -0.00766 -0.00075 -0.00271
Cl1 0.00306 0.00107 0.00430
Cl2 0.00148 0.00082 -0.00062
Cl3 -0.00105 0.00327 0.00195
Cl4 0.00062 0.00315 0.00023
Cl5 -0.00030 -0.00114 -0.00062
Cl6 -0.00109 0.00030 0.00103
Cl7 -0.00058 0.00108 0.00175
Cl8 0.00102 0.00009 0.00142
Cl9 -0.00169 -0.00028 -0.00168
Cl10 -0.00138 -0.00294 -0.00180
Cl11 -0.00041 -0.00162 -0.00061
Cl12 0.00001 0.00126 0.00050
Cl13 0.00359 -0.00238 -0.00007
Cl14 0.00218 -0.00030 -0.00108
Cl15 0.00344 -0.00301 -0.00168
Cl16 0.00142 -0.00013 0.00018
Cl17 0.00055 -0.00053 0.00084
Cl18 0.00015 -0.00053 0.00261
Cl19 0.00247 -0.00025 -0.00160
Cl20 0.00118 0.00169 0.00290
Cl21 -0.00023 -0.00389 -0.00313
Cl22 0.00178 0.00197 -0.00124
Cl23 -0.00314 0.00067 0.00423
Cl24 0.00105 0.00202 0.00026
Cl25 0.00194 -0.00193 -0.00184
Cl26 0.00008 0.00092 -0.00011
Cl27 0.00052 0.00173 0.00008
Cl28 0.00139 0.00186 0.00075
Cl29 -0.00073 0.00099 -0.00168
Cl30 -0.00010 -0.00036 -0.00196
Cl31 -0.00144 0.00172 -0.00099
Cl32 -0.00265 -0.00074 -0.00134
Cl33 -0.04014 0.03715 0.00663
Cl34 -0.02308 -0.00749 0.00310
Cl35 -0.13662 0.02008 0.07429
Cl36 -0.09302 -0.03415 -0.02679
Co1 0.00122 0.00149 -0.00119
Co2 -0.00358 0.00431 0.00246
Cu1 -0.00109 -0.00034 0.00049
Cu2 -0.00013 0.00045 -0.00174
Cu3 0.00145 0.00087 0.00051
Cu4 0.00162 0.00263 -0.00093
Cu5 -0.00039 -0.00010 0.00257
Cu6 -0.00044 0.00040 0.00176
Cu7 0.00400 0.00049 -0.00296
Cu8 0.00343 -0.00081 -0.00015
Cu9 0.00493 -0.00806 0.00065

B2 moved by 0.00571 0.01387 -0.00002
B1 -0.00140 -0.00299 0.00136
B2 -0.07834 -0.25123 -0.03923
Al1 -0.00016 0.00090 0.00184
Al2 -0.00338 -0.00069 0.00076
Al3 -0.00169 0.00114 0.00362
P1 0.00267 0.00328 -0.00406
P2 -0.00022 -0.00122 -0.00081
Cl1 -0.00294 -0.00534 0.00232
Cl2 0.00221 0.00008 0.00159
Cl3 -0.00118 0.00266 0.00253
Cl4 -0.00312 -0.00177 0.00003
Cl5 0.00036 -0.00115 -0.00230
Cl6 0.00032 -0.00088 -0.00246
Cl7 0.00060 0.00122 0.00060
Cl8 0.00084 -0.00035 0.00094
Cl9 -0.00117 -0.00052 -0.00135
Cl10 -0.00051 -0.00321 -0.00099
Cl11 0.00011 -0.00148 -0.00092
Cl12 0.00084 0.00118 0.00075
Cl13 0.00233 0.00047 -0.00032
Cl14 0.00096 0.00061 -0.00203
Cl15 0.00171 -0.00194 0.00015
Cl16 0.00029 0.00035 -0.00098
Cl17 -0.00081 0.00082 0.00078
Cl18 -0.00036 -0.00121 0.00055
Cl19 0.00025 -0.00137 -0.00052
Cl20 0.00074 0.00039 0.00116
Cl21 -0.00085 -0.00130 -0.00227
Cl22 0.00065 0.00061 -0.00105
Cl23 -0.00278 0.00080 0.00246
Cl24 0.00180 0.00242 0.00062
Cl25 0.00173 -0.00173 -0.00230
Cl26 -0.00048 0.00159 -0.00249
Cl27 0.00057 0.00191 -0.00098
Cl28 0.00170 0.00171 -0.00062
Cl29 0.00046 -0.00058 0.00162
Cl30 -0.00001 -0.00113 -0.00130
Cl31 -0.00093 -0.00161 0.00124
Cl32 -0.00333 -0.00164 -0.00073
Cl33 -0.02024 0.14897 0.01862
Cl34 0.00565 0.00893 0.01274
Cl35 0.02824 0.02249 -0.01073
Cl36 0.06172 0.05318 0.02305
Co1 0.00091 -0.00095 -0.00243
Co2 0.00098 0.00701 -0.00054
Cu1 -0.00014 -0.00006 0.00155
Cu2 0.00001 0.00144 0.00162
Cu3 0.00209 0.00115 0.00059
Cu4 0.00009 0.00266 -0.00355
Cu5 -0.00100 -0.00059 0.00168
Cu6 -0.00091 0.00117 0.00038
Cu7 -0.00052 -0.00037 -0.00283
Cu8 0.00443 0.00081 -0.00209
Cu9 0.00122 0.01539 0.00476

B2 moved by -0.00571 -0.01387 0.00002
B1 -0.00233 -0.00092 0.00333
B2 0.09506 0.24650 0.04334
Al1 0.00123 0.00173 -0.00308
Al2 0.00075 -0.00251 -0.00051
Al3 -0.00166 0.00166 -0.00445
P1 -0.00141 -0.00579 0.00349
P2 -0.00058 0.00037 -0.00020
Cl1 0.00090 -0.00048 0.00284
Cl2 0.00102 0.00117 -0.00338
Cl3 -0.00007 0.00309 0.00121
Cl4 0.00139 0.00383 0.00055
Cl5 0.00028 -0.00153 0.00014
Cl6 -0.00069 0.00030 0.00132
Cl7 -0.00098 0.00106 0.00197
Cl8 0.00087 -0.00007 0.00116
Cl9 -0.00203 0.00083 -0.00132
Cl10 -0.00127 -0.00312 -0.00109
Cl11 -0.00152 -0.00130 0.00071
Cl12 -0.00001 0.00150 0.00087
Cl13 0.00198 -0.00080 -0.00039
Cl14 0.00123 0.00070 -0.00230
Cl15 0.00201 -0.00205 -0.00085
Cl16 -0.00065 -0.00013 -0.00042
Cl17 0.00012 -0.00077 0.00065
Cl18 0.00013 0.00071 0.00009
Cl19 0.00044 -0.00033 0.00062
Cl20 0.00042 0.00037 0.00105
Cl21 -0.00065 -0.00288 -0.00267
Cl22 0.00127 0.00377 -0.00298
Cl23 -0.00222 0.00097 0.00110
Cl24 0.00115 0.00231 -0.00014
Cl25 0.00173 -0.00156 -0.00145
Cl26 0.00014 0.00057 0.00082
Cl27 0.00012 0.00077 0.00140
Cl28 0.00216 0.00221 0.00251
Cl29 0.00052 0.00146 -0.00147
Cl30 0.00021 0.00035 -0.00227
Cl31 -0.00027 0.00275 -0.00078
Cl32 -0.00218 0.00095 -0.00088
Cl33 0.01457 -0.14169 -0.01777
Cl34 -0.01118 -0.01387 -0.01508
Cl35 -0.03129 -0.02528 0.01189
Cl36 -0.07060 -0.06017 -0.02632
Co1 0.00122 -0.00006 0.00118
Co2 -0.00327 0.00075 0.00248
Cu1 -0.00213 -0.00074 -0.00023
Cu2 -0.00007 0.00066 -0.00069
Cu3 0.00197 -0.00022 -0.00005
Cu4 0.00253 -0.00262 0.00173
Cu5 0.00070 -0.00018 0.00150
Cu6 -0.00119 -0.00012 0.00205
Cu7 -0.00147 -0.00240 0.00088
Cu8 0.00226 -0.00174 -0.00038
Cu9 0.00137 -0.00802 0.00029

B2 moved by 0.00585 0.00434 0.01311
B1 0.00038 -0.00201 0.00091
B2 -0.04223 -0.13129 -0.10946
Al1 0.00146 0.00359 0.00394
Al2 -0.00137 -0.00460 -0.00008
Al3 -0.00152 0.00284 0.00336
P1 -0.00014 -0.00207 -0.00112
P2 0.00072 -0.00286 -0.00172
Cl1 -0.00403 -0.00589 0.00139
Cl2 0.00169 0.00069 -0.00050
Cl3 -0.00040 0.00284 0.00186
Cl4 -0.00045 0.00125 0.00103
Cl5 0.00019 -0.00204 -0.00285
Cl6 -0.00031 -0.00120 -0.00307
Cl7 0.00055 0.00093 0.00023
Cl8 -0.00054 -0.00131 -0.00011
Cl9 -0.00265 0.00377 -0.00167
Cl10 -0.00093 -0.00256 -0.00177
Cl11 -0.00067 -0.00111 -0.00004
Cl12 0.00075 0.00174 0.00082
Cl13 0.00180 0.00016 0.00068
Cl14 0.00103 0.00058 -0.00185
Cl15 0.00056 -0.00175 0.00093
Cl16 -0.00231 0.00021 0.00011
Cl17 -0.00065 0.00080 0.00069
Cl18 -0.00038 -0.00010 -0.00047
Cl19 -0.00003 -0.00124 0.00131
Cl20 0.00020 0.00086 0.00211
Cl21 -0.00033 -0.00282 -0.00288
Cl22 0.00059 0.00138 -0.00200
Cl23 -0.00098 0.00087 -0.00217
Cl24 0.00214 0.00250 -0.00001
Cl25 0.00180 -0.00206 -0.00235
Cl26 -0.00055 0.00119 -0.00277
Cl27 0.00055 0.00032 -0.00106
Cl28 0.00190 0.00131 -0.00019
Cl29 0.00309 0.00035 0.00206
Cl30 0.00007 0.00001 -0.00242
Cl31 -0.00030 0.00035 0.00266
Cl32 -0.00258 -0.00063 -0.00006
Cl33 -0.00416 0.06092 0.02966
Cl34 0.00827 0.02157 -0.00281
Cl35 -0.01533 0.01406 0.03914
Cl36 0.05816 0.03247 0.03914
Co1 -0.00094 0.00026 0.00014
Co2 0.00100 0.00564 -0.00101
Cu1 0.00007 -0.00082 0.00208
Cu2 0.00080 0.00198 0.00297
Cu3 0.00214 0.00052 0.00036
Cu4 0.00357 -0.00993 -0.00388
Cu5 -0.00099 -0.00053 0.00229
Cu6 -0.00247 0.00050 0.00107
Cu7 -0.00988 -0.00505 0.00534
Cu8 0.00349 -0.00063 -0.00224
Cu9 0.00015 0.01601 0.00423

B2 moved by -0.00585 -0.00434 -0.01311
B1 -0.00408 -0.00191 0.00378
B2 0.05291 0.13676 0.11211
Al1 -0.00039 -0.00098 -0.00518
Al2 -0.00125 0.00138 0.00031
Al3 -0.00183 -0.00004 -0.00421
P1 0.00140 -0.00047 0.00062
P2 -0.00150 0.00199 0.00073
Cl1 0.00199 0.00008 0.00377
Cl2 0.00154 0.00057 -0.00134
Cl3 -0.00084 0.00291 0.00187
Cl4 -0.00127 0.00084 -0.00048
Cl5 0.00044 -0.00063 0.00070
Cl6 -0.00007 0.00062 0.00193
Cl7 -0.00094 0.00135 0.00234
Cl8 0.00225 0.00090 0.00220
Cl9 -0.00056 -0.00342 -0.00101
Cl10 -0.00085 -0.00378 -0.00031
Cl11 -0.00075 -0.00166 -0.00016
Cl12 0.00008 0.00093 0.00081
Cl13 0.00248 -0.00047 -0.00140
Cl14 0.00116 0.00073 -0.00248
Cl15 0.00315 -0.00224 -0.00162
Cl16 0.00194 0.00002 -0.00150
Cl17 -0.00004 -0.00076 0.00073
Cl18 0.00014 -0.00039 0.00109
Cl19 0.00072 -0.00045 -0.00121
Cl20 0.00095 -0.00010 0.00009
Cl21 -0.00117 -0.00137 -0.00206
Cl22 0.00133 0.00302 -0.00205
Cl23 -0.00399 0.00089 0.00570
Cl24 0.00081 0.00223 0.00049
Cl25 0.00166 -0.00122 -0.00140
Cl26 0.00021 0.00096 0.00110
Cl27 0.00013 0.00235 0.00150
Cl28 0.00197 0.00262 0.00210
Cl29 -0.00207 0.00055 -0.00195
Cl30 0.00012 -0.00079 -0.00116
Cl31 -0.00092 0.00080 -0.00221
Cl32 -0.00292 -0.00005 -0.00153
Cl33 0.00185 -0.06364 -0.03124
Cl34 -0.01292 -0.02678 0.00296
Cl35 0.01302 -0.01674 -0.03784
Cl36 -0.06593 -0.03951 -0.04115
Co1 0.00306 -0.00126 -0.00136
Co2 -0.00330 0.00210 0.00295
Cu1 -0.00234 0.00002 -0.00077
Cu2 -0.00086 0.00013 -0.00204
Cu3 0.00192 0.00040 0.00018
Cu4 -0.00095 0.00988 0.00197
Cu5 0.00070 -0.00025 0.00088
Cu6 0.00036 0.00054 0.00136
Cu7 0.00778 0.00225 -0.00722
Cu8 0.00320 -0.00030 -0.00023
Cu9 0.00248 -0.00862 0.00086

Al1 moved by 0.01500 0.00000 0.00000
B1 -0.00192 -0.00132 0.00254
B2 0.00149 0.00006 0.00341
Al1 -0.22025 0.01046 0.00727
Al2 -0.00312 0.00247 -0.00194
Al3 0.00509 0.00122 0.00162
P1 -0.00467 0.00620 -0.00246
P2 -0.00091 -0.00053 -0.00295
Cl1 -0.00132 -0.00281 0.00473
Cl2 0.00304 -0.00065 0.00195
Cl3 0.00145 0.00134 0.00145
Cl4 -0.00126 -0.00188 0.00008
Cl5 0.01822 -0.03641 -0.00858
Cl6 0.02071 -0.01674 0.02919
Cl7 0.08210 -0.01013 -0.07149
Cl8 0.08566 0.04685 0.04761
Cl9 -0.00090 -0.00181 -0.00158
Cl10 0.00016 -0.00611 0.00025
Cl11 -0.00068 -0.00175 0.00014
Cl12 0.00165 0.00037 0.00038
Cl13 0.00279 -0.00012 -0.00035
Cl14 0.00109 0.00052 -0.00214
Cl15 0.00165 -0.00194 -0.00055
Cl16 -0.00002 0.00003 -0.00070
Cl17 -0.00036 -0.00005 0.00119
Cl18 0.00082 -0.00054 0.00038
Cl19 0.00019 -0.00111 0.00068
Cl20 0.00097 0.00093 0.00162
Cl21 -0.00346 -0.00067 -0.00391
Cl22 -0.00021 0.00244 -0.00264
Cl23 -0.00654 0.00088 0.00225
Cl24 -0.00008 0.00361 -0.00062
Cl25 0.00095 -0.00124 -0.00208
Cl26 -0.00220 0.00216 -0.00162
Cl27 -0.00304 -0.00030 -0.00058
Cl28 -0.00018 0.00274 0.00108
Cl29 -0.00055 0.00150 0.00025
Cl30 -0.00052 0.00093 -0.00268
Cl31 -0.00011 0.00077 -0.00166
Cl32 -0.00279 -0.00028 -0.00047
Cl33 -0.00093 -0.00143 -0.00061
Cl34 -0.00258 -0.00194 -0.00181
Cl35 -0.00014 -0.00153 -0.00016
Cl36 -0.00071 -0.00161 -0.00071
Co1 0.00610 -0.00377 -0.00094
Co2 0.00114 0.00425 -0.00008
Cu1 -0.00091 -0.00242 0.00368
Cu2 0.01101 0.00346 -0.00728
Cu3 0.00239 0.00053 0.00034
Cu4 0.00149 0.00041 -0.00035
Cu5 0.00824 0.00529 0.00379
Cu6 0.00110 -0.00230 0.00110
Cu7 0.00003 -0.00146 -0.00017
Cu8 0.00341 -0.00130 -0.00073
Cu9 -0.00254 0.00473 0.00487

Al1 moved by -0.01500 0.00000 0.00000
B1 -0.00180 -0.00260 0.00216
B2 0.00289 0.00099 0.00037
Al1 0.22207 -0.00314 -0.00032
Al2 0.00045 -0.00568 0.00214
Al3 -0.00841 0.00161 -0.00251
P1 0.00597 -0.00878 0.00196
P2 0.00016 -0.00030 0.00197
Cl1 -0.00070 -0.00297 0.00043
Cl2 0.00018 0.00192 -0.00380
Cl3 -0.00271 0.00441 0.00228
Cl4 -0.00045 0.00396 0.00048
Cl5 -0.01707 0.03353 0.00630
Cl6 -0.02164 0.01620 -0.03051
Cl7 -0.07852 0.01174 0.06925
Cl8 -0.08864 -0.05110 -0.04863
Cl9 -0.00231 0.00214 -0.00110
Cl10 -0.00192 -0.00024 -0.00230
Cl11 -0.00073 -0.00103 -0.00034
Cl12 -0.00080 0.00231 0.00125
Cl13 0.00152 -0.00020 -0.00034
Cl14 0.00110 0.00080 -0.00218
Cl15 0.00207 -0.00206 -0.00015
Cl16 -0.00033 0.00020 -0.00070
Cl17 -0.00033 0.00010 0.00023
Cl18 -0.00108 0.00004 0.00025
Cl19 0.00049 -0.00059 -0.00058
Cl20 0.00018 -0.00018 0.00057
Cl21 0.00194 -0.00347 -0.00103
Cl22 0.00213 0.00196 -0.00141
Cl23 0.00155 0.00089 0.00128
Cl24 0.00303 0.00114 0.00110
Cl25 0.00251 -0.00205 -0.00167
Cl26 0.00186 -0.00003 -0.00004
Cl27 0.00372 0.00297 0.00103
Cl28 0.00403 0.00118 0.00085
Cl29 0.00152 -0.00063 -0.00008
Cl30 0.00070 -0.00169 -0.00091
Cl31 -0.00110 0.00035 0.00215
Cl32 -0.00272 -0.00041 -0.00113
Cl33 -0.00092 -0.00132 -0.00039
Cl34 -0.00270 -0.00269 -0.00058
Cl35 -0.00154 -0.00132 0.00049
Cl36 -0.00127 -0.00141 0.00047
Co1 -0.00397 0.00272 -0.00028
Co2 -0.00345 0.00350 0.00204
Cu1 -0.00133 0.00160 -0.00230
Cu2 -0.01110 -0.00135 0.00819
Cu3 0.00167 0.00040 0.00020
Cu4 0.00109 -0.00039 -0.00152
Cu5 -0.00854 -0.00606 -0.00062
Cu6 -0.00321 0.00337 0.00133
Cu7 -0.00209 -0.00134 -0.00175
Cu8 0.00329 0.00037 -0.00174
Cu9 0.00527 0.00265 0.00018

Al1 moved by 0.00571 0.01387 -0.00002
B1 -0.00190 -0.00217 0.00366
B2 0.00173 0.00001 0.00509
Al1 -0.07319 -0.22077 -0.00346
Al2 0.00097 0.00460 -0.00244
Al3 -0.00243 0.00115 0.00025
P1 0.00153 0.00879 -0.00287
P2 -0.00272 0.00041 0.00005
Cl1 -0.00251 -0.00320 0.00481
Cl2 0.00235 -0.00072 0.00126
Cl3 -0.00067 0.00188 0.00229
Cl4 -0.00392 -0.00331 0.00038
Cl5 -0.02560 0.12211 0.02389
Cl6 -0.00905 0.02698 -0.03442
Cl7 0.02182 0.00736 -0.01662
Cl8 0.07761 0.05415 0.04557
Cl9 -0.00116 -0.00239 -0.00132
Cl10 -0.00146 -0.00437 0.00042
Cl11 -0.00182 -0.00215 0.00071
Cl12 -0.00156 -0.00042 0.00254
Cl13 0.00249 -0.00003 -0.00088
Cl14 0.00105 0.00081 -0.00238
Cl15 0.00195 -0.00199 -0.00069
Cl16 -0.00033 0.00024 -0.00097
Cl17 0.00008 -0.00054 0.00016
Cl18 0.00027 -0.00045 0.00016
Cl19 0.00059 0.00003 -0.00010
Cl20 0.00124 0.00060 0.00136
Cl21 -0.00121 -0.00018 -0.00326
Cl22 0.00045 0.00206 -0.00190
Cl23 -0.00593 0.00062 0.00166
Cl24 0.00198 0.00274 -0.00072
Cl25 0.00179 -0.00238 -0.00182
Cl26 0.00062 0.00216 -0.00070
Cl27 0.00054 0.00165 0.00002
Cl28 0.00404 0.00278 0.00163
Cl29 0.00031 0.00036 0.00067
Cl30 0.00105 -0.00345 0.00043
Cl31 -0.00109 0.00030 0.00206
Cl32 -0.00250 -0.00071 -0.00002
Cl33 -0.00084 -0.00105 -0.00063
Cl34 -0.00276 -0.00144 -0.00285
Cl35 0.00000 -0.00154 -0.00100
Cl36 -0.00175 -0.00122 -0.00064
Co1 0.00231 -0.00255 -0.00142
Co2 0.00027 0.00477 -0.00068
Cu1 -0.00506 0.00475 -0.00925
Cu2 0.01044 0.00340 -0.00617
Cu3 0.00209 0.00148 0.00008
Cu4 0.00143 0.00020 -0.00123
Cu5 0.00264 -0.00015 0.00198
Cu6 -0.00111 0.00034 0.00158
Cu7 -0.00045 -0.00126 -0.00004
Cu8 0.00340 -0.00018 -0.00304
Cu9 0.00399 0.00188 -0.00119

Al1 moved by -0.00571 -0.01387 0.00002
B1 -0.00182 -0.00172 0.00102
B2 0.00263 0.00104 -0.00129
Al1 0.08254 0.21862 0.00324
Al2 -0.00361 -0.00780 0.00263
Al3 -0.00091 0.00165 -0.00110
P1 -0.00028 -0.01133 0.00239
P2 0.00198 -0.00126 -0.00103
Cl1 0.00048 -0.00259 0.00036
Cl2 0.00087 0.00199 -0.00312
Cl3 -0.00055 0.00387 0.00143
Cl4 0.00220 0.00538 0.00017
Cl5 0.02342 -0.11790 -0.02470
Cl6 0.00885 -0.02712 0.03344
Cl7 -0.02272 -0.00533 0.01950
Cl8 -0.08096 -0.05684 -0.04630
Cl9 -0.00204 0.00271 -0.00137
Cl10 -0.00031 -0.00196 -0.00247
Cl11 0.00041 -0.00063 -0.00090
Cl12 0.00239 0.00309 -0.00089
Cl13 0.00181 -0.00030 0.00018
Cl14 0.00114 0.00050 -0.00193
Cl15 0.00176 -0.00201 0.00000
Cl16 -0.00003 -0.00002 -0.00043
Cl17 -0.00077 0.00059 0.00126
Cl18 -0.00053 -0.00005 0.00046
Cl19 0.00009 -0.00173 0.00021
Cl20 -0.00009 0.00014 0.00083
Cl21 -0.00029 -0.00398 -0.00166
Cl22 0.00148 0.00234 -0.00214
Cl23 0.00094 0.00115 0.00187
Cl24 0.00098 0.00198 0.00120
Cl25 0.00167 -0.00090 -0.00193
Cl26 -0.00096 -0.00002 -0.00097
Cl27 0.00015 0.00104 0.00042
Cl28 -0.00015 0.00114 0.00030
Cl29 0.00067 0.00051 -0.00050
Cl30 -0.00085 0.00268 -0.00400
Cl31 -0.00012 0.00082 -0.00157
Cl32 -0.00301 0.00002 -0.00158
Cl33 -0.00100 -0.00170 -0.00037
Cl34 -0.00252 -0.00319 0.00046
Cl35 -0.00167 -0.00131 0.00131
Cl36 -0.00024 -0.00181 0.00039
Co1 -0.00021 0.00154 0.00018
Co2 -0.00256 0.00298 0.00262
Cu1 0.00277 -0.00553 0.01055
Cu2 -0.01053 -0.00128 0.00708
Cu3 0.00197 -0.00056 0.00046
Cu4 0.00115 -0.00018 -0.00064
Cu5 -0.00299 -0.00069 0.00118
Cu6 -0.00101 0.00073 0.00084
Cu7 -0.00161 -0.00153 -0.00188
Cu8 0.00329 -0.00076 0.00057
Cu9 -0.00127 0.00549 0.00623

Al1 moved by 0.00585 0.00434 0.01311
B1 -0.00115 0.00165 0.00575
B2 0.00334 0.00197 0.00665
Al1 -0.07816 -0.06701 -0.20949
Al2 -0.00145 -0.00067 -0.00036
Al3 -0.00130 -0.00028 -0.00157
P1 -0.00346 0.00577 -0.00299
P2 -0.00056 -0.00321 -0.00024
Cl1 0.00095 -0.00199 0.00379
Cl2 0.00307 -0.00069 0.00231
Cl3 0.00047 0.00223 0.00196
Cl4 -0.00203 -0.00175 0.00029
Cl5 -0.00757 0.04700 0.01855
Cl6 0.03377 -0.04293 0.09525
Cl7 -0.02708 0.00944 0.04152
Cl8 0.08288 0.05098 0.06048
Cl9 -0.00160 -0.00049 -0.00177
Cl10 -0.00074 -0.00236 -0.00032
Cl11 -0.00080 -0.00168 -0.00022
Cl12 -0.00001 0.00137 0.00177
Cl13 0.00273 -0.00241 -0.00118
Cl14 0.00086 0.00039 -0.00328
Cl15 0.00264 -0.00275 -0.00144
Cl16 -0.00160 -0.00131 -0.00147
Cl17 -0.00015 0.00015 0.00186
Cl18 -0.00065 0.00051 -0.00013
Cl19 0.00025 -0.00028 0.00002
Cl20 0.00120 0.00108 0.00130
Cl21 -0.00148 -0.00113 -0.00085
Cl22 0.00075 0.00232 -0.00193
Cl23 -0.00663 0.00046 0.00256
Cl24 0.00080 0.00196 0.00194
Cl25 0.00163 -0.00139 -0.00176
Cl26 -0.00024 0.00192 0.00022
Cl27 0.00193 0.00221 0.00031
Cl28 0.00244 0.00277 0.00182
Cl29 0.00103 -0.00014 -0.00032
Cl30 0.00091 -0.00249 -0.00072
Cl31 0.00028 0.00024 -0.00263
Cl32 -0.00233 -0.00044 -0.00108
Cl33 -0.00089 -0.00257 -0.00120
Cl34 -0.00284 -0.00159 -0.00337
Cl35 -0.00025 -0.00213 -0.00125
Cl36 -0.00193 -0.00289 -0.00174
Co1 0.00388 -0.00170 -0.00277
Co2 -0.00158 0.00416 0.00215
Cu1 -0.00290 0.00122 -0.00505
Cu2 0.00918 0.00182 -0.01040
Cu3 0.00176 0.00133 0.00037
Cu4 0.00233 0.00051 0.00028
Cu5 -0.00351 -0.00356 -0.00173
Cu6 -0.00194 0.00183 0.00066
Cu7 -0.00096 -0.00085 0.00004
Cu8 0.00226 0.00008 -0.00103
Cu9 -0.00554 0.00533 0.01048

Al1 moved by -0.00585 -0.00434 -0.01311
B1 -0.00255 -0.00559 -0.00105
B2 0.00103 -0.00090 -0.00283
Al1 0.08375 0.07634 0.20546
Al2 -0.00119 -0.00256 0.00060
Al3 -0.00205 0.00308 0.00073
P1 0.00474 -0.00832 0.00248
P2 -0.00018 0.00236 -0.00075
Cl1 -0.00295 -0.00379 0.00138
Cl2 0.00016 0.00196 -0.00414
Cl3 -0.00171 0.00352 0.00177
Cl4 0.00032 0.00384 0.00027
Cl5 0.00783 -0.04951 -0.02121
Cl6 -0.03297 0.03899 -0.09145
Cl7 0.02721 -0.00707 -0.03869
Cl8 -0.08693 -0.05498 -0.06037
Cl9 -0.00161 0.00083 -0.00092
Cl10 -0.00103 -0.00396 -0.00175
Cl11 -0.00061 -0.00109 0.00001
Cl12 0.00084 0.00131 -0.00015
Cl13 0.00156 0.00211 0.00047
Cl14 0.00132 0.00094 -0.00106
Cl15 0.00106 -0.00124 0.00075
Cl16 0.00125 0.00153 0.00007
Cl17 -0.00055 -0.00010 -0.00044
Cl18 0.00040 -0.00100 0.00076
Cl19 0.00042 -0.00142 0.00009
Cl20 -0.00005 -0.00033 0.00089
Cl21 -0.00005 -0.00303 -0.00407
Cl22 0.00117 0.00208 -0.00211
Cl23 0.00164 0.00131 0.00096
Cl24 0.00216 0.00278 -0.00144
Cl25 0.00184 -0.00189 -0.00199
Cl26 -0.00011 0.00023 -0.00189
Cl27 -0.00124 0.00047 0.00013
Cl28 0.00143 0.00115 0.00010
Cl29 -0.00005 0.00101 0.00048
Cl30 -0.00072 0.00173 -0.00287
Cl31 -0.00149 0.00088 0.00311
Cl32 -0.00318 -0.00025 -0.00053
Cl33 -0.00096 -0.00019 0.00020
Cl34 -0.00244 -0.00305 0.00097
Cl35 -0.00141 -0.00073 0.00156
Cl36 -0.00005 -0.00014 0.00150
Co1 -0.00176 0.00067 0.00153
Co2 -0.00072 0.00358 -0.00020
Cu1 0.00064 -0.00205 0.00640
Cu2 -0.00927 0.00028 0.01134
Cu3 0.00230 -0.00041 0.00017
Cu4 0.00025 -0.00049 -0.00214
Cu5 0.00317 0.00277 0.00489
Cu6 -0.00018 -0.00075 0.00177
Cu7 -0.00110 -0.00194 -0.00195
Cu8 0.00442 -0.00102 -0.00144
Cu9 0.00821 0.00205 -0.00538

Al2 moved by 0.01500 0.00000 0.00000
B1 -0.00343 0.00199 0.00037
B2 0.00160 -0.00145 0.00276
Al1 -0.00124 0.00451 -0.00103
Al2 -0.21978 -0.00284 -0.00397
Al3 0.00678 -0.00207 -0.00165
P1 -0.00215 -0.00086 0.00090
P2 -0.00101 0.00038 -0.00068
Cl1 -0.00197 -0.00309 0.00303
Cl2 0.00217 0.00066 -0.00153
Cl3 0.00150 0.00234 0.00178
Cl4 -0.00039 0.00109 -0.00040
Cl5 0.00121 -0.00313 0.00030
Cl6 0.00006 -0.00085 -0.00025
Cl7 0.00170 0.00116 0.00165
Cl8 0.00094 -0.00058 0.00118
Cl9 0.01420 -0.03006 -0.00696
Cl10 0.02016 -0.01871 0.03788
Cl11 0.07909 -0.01033 -0.07039
Cl12 0.08763 0.05831 0.04284
Cl13 0.00317 -0.00290 -0.00018
Cl14 0.00187 -0.00171 -0.00097
Cl15 0.00218 -0.00256 -0.00026
Cl16 0.00076 -0.00107 -0.00132
Cl17 -0.00109 -0.00001 0.00112
Cl18 -0.00047 -0.00112 0.00098
Cl19 0.00087 -0.00105 -0.00083
Cl20 0.00043 0.00023 0.00149
Cl21 -0.00092 -0.00128 -0.00247
Cl22 0.00072 0.00157 -0.00038
Cl23 -0.00316 0.00127 0.00242
Cl24 0.00142 0.00277 0.00084
Cl25 -0.00078 0.00065 -0.00310
Cl26 -0.00142 0.00167 -0.00112
Cl27 -0.00177 0.00214 -0.00029
Cl28 -0.00246 0.00215 0.00278
Cl29 -0.00016 0.00116 -0.00034
Cl30 -0.00246 0.00192 -0.00137
Cl31 -0.00140 0.00187 -0.00060
Cl32 -0.00518 -0.00141 -0.00093
Cl33 -0.00103 -0.00006 -0.00066
Cl34 -0.00272 -0.00195 -0.00198
Cl35 -0.00048 -0.00127 0.00014
Cl36 -0.00075 -0.00090 -0.00016
Co1 0.00094 -0.00125 -0.00246
Co2 0.00074 0.00546 -0.00094
Cu1 0.00663 -0.00042 -0.00556
Cu2 0.00048 0.00098 -0.00012
Cu3 0.01038 0.00599 0.00326
Cu4 0.00137 -0.00205 0.00148
Cu5 0.00007 -0.00443 0.00162
Cu6 0.00007 -0.00005 0.00143
Cu7 -0.00046 -0.00257 -0.00116
Cu8 0.00580 -0.00135 0.00014
Cu9 0.00178 0.00313 0.00367

Al2 moved by -0.01500 0.00000 0.00000
B1 -0.00031 -0.00589 0.00430
B2 0.00281 0.00251 0.00104
Al1 0.00234 -0.00192 -0.00020
Al2 0.21792 0.00462 0.01159
Al3 -0.01012 0.00482 0.00081
P1 0.00340 -0.00169 -0.00143
P2 0.00024 -0.00125 -0.00030
Cl1 -0.00006 -0.00270 0.00215
Cl2 0.00106 0.00061 -0.00030
Cl3 -0.00274 0.00341 0.00195
Cl4 -0.00132 0.00099 0.00096
Cl5 -0.00058 0.00048 -0.00247
Cl6 -0.00044 0.00027 -0.00090
Cl7 -0.00210 0.00112 0.00092
Cl8 0.00077 0.00016 0.00091
Cl9 -0.01696 0.03020 0.00414
Cl10 -0.02243 0.01221 -0.03980
Cl11 -0.07690 0.00707 0.06561
Cl12 -0.09118 -0.05980 -0.04412
Cl13 0.00113 0.00257 -0.00053
Cl14 0.00033 0.00301 -0.00334
Cl15 0.00154 -0.00144 -0.00043
Cl16 -0.00110 0.00128 -0.00008
Cl17 0.00040 0.00007 0.00032
Cl18 0.00022 0.00063 -0.00035
Cl19 -0.00019 -0.00065 0.00094
Cl20 0.00073 0.00052 0.00070
Cl21 -0.00058 -0.00291 -0.00246
Cl22 0.00120 0.00283 -0.00366
Cl23 -0.00183 0.00050 0.00110
Cl24 0.00153 0.00195 -0.00037
Cl25 0.00423 -0.00390 -0.00065
Cl26 0.00108 0.00050 -0.00055
Cl27 0.00247 0.00054 0.00072
Cl28 0.00634 0.00179 -0.00086
Cl29 0.00114 -0.00029 0.00052
Cl30 0.00267 -0.00273 -0.00221
Cl31 0.00018 -0.00077 0.00107
Cl32 -0.00032 0.00072 -0.00067
Cl33 -0.00082 -0.00268 -0.00034
Cl34 -0.00257 -0.00268 -0.00043
Cl35 -0.00121 -0.00159 0.00018
Cl36 -0.00124 -0.00214 -0.00009
Co1 0.00119 0.00026 0.00124
Co2 -0.00305 0.00229 0.00287
Cu1 -0.00888 -0.00037 0.00687
Cu2 -0.00053 0.00113 0.00104
Cu3 -0.00633 -0.00505 -0.00272
Cu4 0.00126 0.00205 -0.00327
Cu5 -0.00039 0.00372 0.00157
Cu6 -0.00219 0.00112 0.00099
Cu7 -0.00158 -0.00022 -0.00075
Cu8 0.00089 0.00043 -0.00263
Cu9 0.00090 0.00425 0.00141

Al2 moved by 0.00571 0.01387 -0.00002
B1 -0.00003 0.00408 0.00100
B2 0.00175 0.00078 -0.00118
Al1 0.00362 0.00718 -0.00298
Al2 -0.08372 -0.22207 -0.00787
Al3 0.00092 -0.00107 -0.00252
P1 -0.00019 -0.00077 0.00421
P2 -0.00092 -0.00045 0.00211
Cl1 -0.00109 -0.00315 0.00262
Cl2 0.00166 0.00083 -0.00245
Cl3 0.00017 0.00308 0.00132
Cl4 -0.00056 0.00137 -0.00059
Cl5 -0.00017 -0.00370 0.00052
Cl6 -0.00035 -0.00137 0.00072
Cl7 -0.00091 -0.00006 0.00263
Cl8 -0.00104 -0.00168 0.00067
Cl9 -0.02269 0.11111 0.02317
Cl10 -0.00778 0.01873 -0.03176
Cl11 0.02383 0.00599 -0.01898
Cl12 0.08312 0.07038 0.04492
Cl13 0.00263 -0.00319 -0.00035
Cl14 0.00109 -0.00037 -0.00084
Cl15 0.00079 -0.00252 0.00053
Cl16 -0.00275 -0.00177 -0.00015
Cl17 -0.00035 -0.00074 0.00062
Cl18 -0.00092 0.00090 -0.00013
Cl19 0.00070 -0.00104 -0.00058
Cl20 0.00039 0.00054 0.00047
Cl21 -0.00036 -0.00294 -0.00231
Cl22 0.00120 0.00206 -0.00151
Cl23 -0.00145 0.00050 0.00098
Cl24 0.00158 0.00230 0.00039
Cl25 0.00137 0.00049 -0.00252
Cl26 -0.00053 0.00110 -0.00028
Cl27 0.00054 0.00127 -0.00010
Cl28 -0.00158 0.00199 0.00240
Cl29 0.00038 0.00030 -0.00016
Cl30 -0.00003 0.00260 -0.00189
Cl31 0.00115 0.00245 0.00212
Cl32 -0.00263 -0.00029 -0.00103
Cl33 -0.00054 -0.00195 -0.00027
Cl34 -0.00197 -0.00264 0.00180
Cl35 -0.00143 -0.00126 0.00090
Cl36 -0.00061 -0.00134 0.00040
Co1 -0.00060 0.00066 -0.00068
Co2 -0.00069 0.00389 0.00033
Cu1 0.00724 -0.00201 -0.00625
Cu2 0.00047 0.00156 0.00091
Cu3 0.00472 0.00068 0.00080
Cu4 -0.00357 0.00429 -0.01186
Cu5 -0.00179 0.00209 0.00053
Cu6 -0.00092 0.00062 0.00157
Cu7 -0.00182 -0.00020 -0.00095
Cu8 0.00318 -0.00115 -0.00052
Cu9 0.00148 0.00392 0.00205

Al2 moved by -0.00571 -0.01387 0.00002
B1 -0.00368 -0.00797 0.00367
B2 0.00265 0.00030 0.00496
Al1 -0.00256 -0.00456 0.00178
Al2 0.08971 0.21518 0.00974
Al3 -0.00428 0.00387 0.00166
P1 0.00142 -0.00177 -0.00471
P2 0.00015 -0.00039 -0.00312
Cl1 -0.00093 -0.00264 0.00256
Cl2 0.00157 0.00044 0.00061
Cl3 -0.00139 0.00266 0.00239
Cl4 -0.00114 0.00072 0.00114
Cl5 0.00081 0.00103 -0.00270
Cl6 -0.00003 0.00079 -0.00188
Cl7 0.00052 0.00234 -0.00009
Cl8 0.00275 0.00126 0.00142
Cl9 0.01696 -0.10425 -0.02450
Cl10 0.00610 -0.02458 0.02950
Cl11 -0.02568 -0.00906 0.01903
Cl12 -0.08800 -0.07077 -0.04637
Cl13 0.00167 0.00286 -0.00036
Cl14 0.00110 0.00169 -0.00347
Cl15 0.00291 -0.00148 -0.00121
Cl16 0.00239 0.00198 -0.00124
Cl17 -0.00033 0.00078 0.00081
Cl18 0.00068 -0.00140 0.00076
Cl19 -0.00003 -0.00065 0.00069
Cl20 0.00077 0.00021 0.00172
Cl21 -0.00115 -0.00124 -0.00261
Cl22 0.00072 0.00234 -0.00253
Cl23 -0.00354 0.00126 0.00254
Cl24 0.00137 0.00243 0.00008
Cl25 0.00210 -0.00376 -0.00122
Cl26 0.00019 0.00105 -0.00139
Cl27 0.00015 0.00139 0.00053
Cl28 0.00545 0.00194 -0.00048
Cl29 0.00059 0.00058 0.00033
Cl30 0.00025 -0.00338 -0.00170
Cl31 -0.00233 -0.00133 -0.00163
Cl32 -0.00286 -0.00039 -0.00057
Cl33 -0.00131 -0.00081 -0.00073
Cl34 -0.00331 -0.00198 -0.00419
Cl35 -0.00025 -0.00160 -0.00057
Cl36 -0.00139 -0.00169 -0.00065
Co1 0.00273 -0.00167 -0.00054
Co2 -0.00161 0.00385 0.00161
Cu1 -0.00955 0.00121 0.00758
Cu2 -0.00052 0.00055 0.00001
Cu3 -0.00072 0.00019 -0.00026
Cu4 0.00612 -0.00425 0.00999
Cu5 0.00151 -0.00280 0.00264
Cu6 -0.00119 0.00043 0.00086
Cu7 -0.00023 -0.00260 -0.00096
Cu8 0.00351 0.00021 -0.00196
Cu9 0.00119 0.00346 0.00304

Al2 moved by 0.00585 0.00434 0.01311
B1 -0.00293 -0.00013 0.00180
B2 0.00029 0.00133 0.00128
Al1 -0.00076 0.00236 -0.00061
Al2 -0.09277 -0.07321 -0.22197
Al3 0.00443 0.00080 -0.00325
P1 -0.00017 0.00357 0.00510
P2 0.00065 0.00384 0.00494
Cl1 -0.00083 -0.00323 0.00171
Cl2 0.00131 0.00064 -0.00358
Cl3 0.00194 0.00173 0.00074
Cl4 -0.00251 -0.00128 -0.00013
Cl5 0.00119 -0.00244 0.00091
Cl6 -0.00010 -0.00051 -0.00090
Cl7 0.00190 0.00274 0.00219
Cl8 0.00066 -0.00055 0.00107
Cl9 -0.00717 0.04565 0.01947
Cl10 0.03585 -0.04109 0.11145
Cl11 -0.02658 0.00728 0.04189
Cl12 0.08229 0.06327 0.05476
Cl13 0.00276 -0.00107 -0.00016
Cl14 0.00179 0.00127 -0.00128
Cl15 0.00199 -0.00223 -0.00044
Cl16 -0.00082 -0.00029 0.00037
Cl17 0.00039 -0.00237 0.00149
Cl18 -0.00134 0.00075 -0.00158
Cl19 0.00085 -0.00128 -0.00107
Cl20 -0.00048 -0.00087 0.00102
Cl21 -0.00200 0.00125 -0.00351
Cl22 0.00072 0.00270 -0.00312
Cl23 -0.00235 0.00102 0.00178
Cl24 0.00173 0.00300 0.00040
Cl25 0.00091 -0.00110 -0.00008
Cl26 -0.00093 0.00091 -0.00044
Cl27 -0.00295 0.00177 0.00180
Cl28 -0.00280 0.00163 0.00297
Cl29 0.00030 0.00095 0.00011
Cl30 -0.00081 0.00144 -0.00083
Cl31 -0.00018 0.00258 0.00103
Cl32 -0.00108 0.00047 -0.00129
Cl33 -0.00049 -0.00230 -0.00040
Cl34 -0.00210 -0.00248 0.00040
Cl35 0.00013 -0.00165 -0.00009
Cl36 -0.00047 -0.00127 -0.00001
Co1 0.00142 -0.00362 -0.00013
Co2 -0.00137 0.00332 0.00256
Cu1 0.00674 -0.00095 -0.00769
Cu2 0.00025 0.00129 0.00093
Cu3 -0.00154 -0.00260 -0.00342
Cu4 -0.00094 0.00014 -0.00781
Cu5 0.00288 -0.01120 -0.00012
Cu6 -0.00091 -0.00012 0.00106
Cu7 -0.00120 -0.00173 -0.00142
Cu8 0.00383 -0.00148 -0.00151
Cu9 0.00142 0.00335 0.00364

Al2 moved by -0.00585 -0.00434 -0.01311
B1 -0.00079 -0.00378 0.00290
B2 0.00411 -0.00027 0.00253
Al1 0.00184 0.00026 -0.00062
Al2 0.09366 0.07715 0.21848
Al3 -0.00777 0.00199 0.00238
P1 0.00139 -0.00606 -0.00558
P2 -0.00139 -0.00474 -0.00593
Cl1 -0.00119 -0.00256 0.00347
Cl2 0.00192 0.00062 0.00174
Cl3 -0.00314 0.00400 0.00298
Cl4 0.00079 0.00334 0.00069
Cl5 -0.00054 -0.00022 -0.00309
Cl6 -0.00028 -0.00008 -0.00026
Cl7 -0.00227 -0.00043 0.00037
Cl8 0.00105 0.00013 0.00102
Cl9 0.00357 -0.04499 -0.02260
Cl10 -0.03584 0.03113 -0.10787
Cl11 0.02576 -0.00996 -0.04193
Cl12 -0.08696 -0.06452 -0.05484
Cl13 0.00154 0.00074 -0.00055
Cl14 0.00040 0.00004 -0.00305
Cl15 0.00172 -0.00177 -0.00026
Cl16 0.00046 0.00052 -0.00178
Cl17 -0.00109 0.00244 -0.00007
Cl18 0.00108 -0.00124 0.00220
Cl19 -0.00019 -0.00041 0.00118
Cl20 0.00163 0.00162 0.00117
Cl21 0.00050 -0.00544 -0.00141
Cl22 0.00120 0.00170 -0.00093
Cl23 -0.00263 0.00074 0.00175
Cl24 0.00123 0.00172 0.00008
Cl25 0.00254 -0.00216 -0.00366
Cl26 0.00058 0.00124 -0.00122
Cl27 0.00362 0.00092 -0.00134
Cl28 0.00667 0.00231 -0.00105
Cl29 0.00068 -0.00007 0.00006
Cl30 0.00101 -0.00222 -0.00275
Cl31 -0.00100 -0.00149 -0.00056
Cl32 -0.00442 -0.00115 -0.00032
Cl33 -0.00136 -0.00045 -0.00060
Cl34 -0.00318 -0.00215 -0.00281
Cl35 -0.00181 -0.00120 0.00041
Cl36 -0.00153 -0.00176 -0.00023
Co1 0.00070 0.00261 -0.00110
Co2 -0.00094 0.00443 -0.00061
Cu1 -0.00904 0.00015 0.00903
Cu2 -0.00030 0.00082 -0.00001
Cu3 0.00554 0.00351 0.00396
Cu4 0.00355 -0.00013 0.00598
Cu5 -0.00316 0.01040 0.00329
Cu6 -0.00120 0.00117 0.00137
Cu7 -0.00085 -0.00106 -0.00049
Cu8 0.00286 0.00054 -0.00096
Cu9 0.00126 0.00404 0.00145

Al3 moved by 0.01500 0.00000 0.00000
B1 -0.00183 -0.00441 0.00352
B2 0.00239 0.00043 0.00202
Al1 0.00730 -0.00232 -0.00199
Al2 0.00714 -0.00226 0.00352
Al3 -0.21914 0.01793 0.00294
P1 0.00216 -0.00232 -0.00207
P2 -0.00109 -0.00100 0.00203
Cl1 -0.00100 -0.00273 0.00236
Cl2 0.00187 0.00081 -0.00025
Cl3 -0.00164 0.00319 0.00230
Cl4 -0.00091 0.00144 0.00060
Cl5 -0.00186 0.00079 -0.00181
Cl6 -0.00101 0.00041 -0.00098
Cl7 -0.00392 0.00139 0.00325
Cl8 -0.00049 0.00037 0.00037
Cl9 -0.00265 0.00093 -0.00160
Cl10 -0.00356 -0.00109 -0.00289
Cl11 -0.00304 -0.00078 -0.00022
Cl12 -0.00402 -0.00032 0.00010
Cl13 0.00219 0.00144 -0.00062
Cl14 0.00075 0.00127 -0.00354
Cl15 0.00201 -0.00181 -0.00027
Cl16 -0.00009 0.00058 -0.00067
Cl17 0.00000 -0.00009 0.00042
Cl18 0.00059 0.00081 -0.00012
Cl19 0.00087 -0.00023 -0.00001
Cl20 0.00053 0.00022 0.00003
Cl21 -0.00017 -0.00318 -0.00063
Cl22 0.00152 0.00208 -0.00153
Cl23 -0.00091 -0.00002 0.00267
Cl24 0.00194 0.00211 0.00027
Cl25 0.02165 -0.03796 -0.00731
Cl26 0.01982 -0.01239 0.03857
Cl27 0.06834 0.04403 0.03694
Cl28 0.09575 -0.01290 -0.07469
Cl29 0.00059 -0.00170 0.00016
Cl30 0.00033 -0.00436 -0.00149
Cl31 -0.00062 0.00030 0.00023
Cl32 -0.00134 -0.00072 -0.00120
Cl33 -0.00031 -0.00113 -0.00039
Cl34 -0.00211 -0.00242 -0.00236
Cl35 -0.00085 -0.00151 -0.00005
Cl36 -0.00097 -0.00142 -0.00006
Co1 -0.00015 0.00182 -0.00118
Co2 -0.00236 0.00343 0.00113
Cu1 0.00804 0.00494 0.00404
Cu2 -0.00135 0.00016 0.00073
Cu3 0.00219 -0.00141 0.00384
Cu4 0.00167 -0.00008 -0.00058
Cu5 0.00809 -0.00008 -0.00409
Cu6 -0.00190 0.00144 0.00092
Cu7 -0.00289 0.00320 -0.00043
Cu8 0.00289 0.00137 -0.00251
Cu9 0.00156 0.00372 0.00257

Al3 moved by -0.01500 0.00000 0.00000
B1 -0.00185 0.00050 0.00119
B2 0.00199 0.00062 0.00177
Al1 -0.00621 0.00490 0.00078
Al2 -0.00977 -0.00093 -0.00334
Al3 0.21469 -0.01119 0.00426
P1 -0.00087 -0.00020 0.00157
P2 0.00034 0.00012 -0.00305
Cl1 -0.00102 -0.00307 0.00283
Cl2 0.00135 0.00046 -0.00159
Cl3 0.00039 0.00256 0.00142
Cl4 -0.00082 0.00062 -0.00004
Cl5 0.00250 -0.00344 -0.00036
Cl6 0.00062 -0.00099 -0.00019
Cl7 0.00355 0.00090 -0.00069
Cl8 0.00220 -0.00078 0.00172
Cl9 -0.00056 -0.00061 -0.00108
Cl10 0.00179 -0.00526 0.00084
Cl11 0.00161 -0.00201 0.00002
Cl12 0.00484 0.00299 0.00154
Cl13 0.00210 -0.00175 -0.00010
Cl14 0.00143 0.00005 -0.00081
Cl15 0.00169 -0.00219 -0.00042
Cl16 -0.00028 -0.00036 -0.00074
Cl17 -0.00069 0.00014 0.00101
Cl18 -0.00083 -0.00131 0.00075
Cl19 -0.00021 -0.00146 0.00013
Cl20 0.00064 0.00053 0.00217
Cl21 -0.00135 -0.00097 -0.00431
Cl22 0.00040 0.00232 -0.00252
Cl23 -0.00408 0.00179 0.00084
Cl24 0.00102 0.00262 0.00021
Cl25 -0.01778 0.03492 0.00351
Cl26 -0.02086 0.01466 -0.04068
Cl27 -0.07111 -0.04478 -0.03901
Cl28 -0.08706 0.01597 0.07148
Cl29 0.00039 0.00257 0.00001
Cl30 -0.00013 0.00355 -0.00208
Cl31 -0.00059 0.00082 0.00025
Cl32 -0.00416 0.00002 -0.00040
Cl33 -0.00153 -0.00162 -0.00059
Cl34 -0.00317 -0.00220 -0.00002
Cl35 -0.00083 -0.00134 0.00037
Cl36 -0.00101 -0.00161 -0.00019
Co1 0.00228 -0.00285 -0.00004
Co2 0.00008 0.00433 0.00082
Cu1 -0.01033 -0.00573 -0.00273
Cu2 0.00129 0.00195 0.00020
Cu3 0.00190 0.00232 -0.00324
Cu4 0.00091 0.00010 -0.00128
Cu5 -0.00838 -0.00071 0.00727
Cu6 -0.00022 -0.00038 0.00151
Cu7 0.00082 -0.00597 -0.00148
Cu8 0.00378 -0.00230 0.00002
Cu9 0.00110 0.00366 0.00252

Al3 moved by 0.00571 0.01387 -0.00002
B1 -0.00316 -0.00152 -0.00103
B2 0.00201 0.00034 0.00362
Al1 0.00292 -0.00023 -0.00278
Al2 -0.00129 -0.00302 0.00259
Al3 -0.06665 -0.19307 0.00730
P1 -0.00292 0.00036 -0.00005
P2 -0.00039 -0.00224 0.00326
Cl1 -0.00169 -0.00324 0.00324
Cl2 0.00210 0.00031 -0.00084
Cl3 0.00177 0.00278 0.00159
Cl4 -0.00044 0.00120 0.00049
Cl5 0.00004 0.00000 -0.00132
Cl6 -0.00044 -0.00033 -0.00005
Cl7 -0.00319 0.00101 0.00282
Cl8 0.00063 -0.00011 0.00125
Cl9 -0.00172 0.00008 -0.00150
Cl10 -0.00169 -0.00001 -0.00200
Cl11 0.00132 0.00014 0.00047
Cl12 0.00023 0.00147 0.00047
Cl13 0.00270 -0.00112 -0.00003
Cl14 0.00203 -0.00028 0.00074
Cl15 0.00168 -0.00229 0.00032
Cl16 0.00061 0.00037 -0.00023
Cl17 -0.00036 0.00060 0.00047
Cl18 0.00052 0.00107 -0.00052
Cl19 0.00152 -0.00054 0.00031
Cl20 0.00013 -0.00012 0.00064
Cl21 -0.00135 -0.00376 -0.00060
Cl22 0.00171 0.00194 -0.00059
Cl23 -0.00240 -0.00071 0.00296
Cl24 0.00012 0.00064 -0.00048
Cl25 -0.02425 0.10076 0.01341
Cl26 -0.00484 0.02267 -0.03498
Cl27 0.06507 0.05694 0.03914
Cl28 0.02666 0.00708 -0.01787
Cl29 0.00045 -0.00152 0.00019
Cl30 -0.00123 -0.00247 -0.00084
Cl31 -0.00088 0.00001 0.00058
Cl32 -0.00308 -0.00173 0.00189
Cl33 -0.00057 -0.00144 -0.00107
Cl34 -0.00234 -0.00233 -0.00226
Cl35 -0.00029 -0.00156 -0.00047
Cl36 -0.00117 -0.00148 -0.00037
Co1 0.00241 0.00396 -0.00208
Co2 -0.00216 0.00530 -0.00303
Cu1 0.00158 -0.00039 0.00123
Cu2 -0.00090 0.00106 -0.00038
Cu3 -0.00173 0.00393 -0.00911
Cu4 0.00104 0.00092 -0.00097
Cu5 0.00884 -0.00185 -0.00453
Cu6 -0.00060 0.00271 0.00089
Cu7 -0.00174 0.00396 0.00009
Cu8 0.00399 0.00171 -0.00220
Cu9 0.00138 0.00405 0.00225

Al3 moved by -0.00571 -0.01387 0.00002
B1 -0.00054 -0.00237 0.00573
B2 0.00236 0.00073 0.00015
Al1 -0.00186 0.00287 0.00155
Al2 -0.00136 -0.00021 -0.00237
Al3 0.07153 0.19274 -0.00561
P1 0.00419 -0.00289 -0.00044
P2 -0.00039 0.00136 -0.00424
Cl1 -0.00034 -0.00255 0.00195
Cl2 0.00112 0.00096 -0.00100
Cl3 -0.00300 0.00297 0.00213
Cl4 -0.00128 0.00087 0.00008
Cl5 0.00062 -0.00268 -0.00085
Cl6 0.00006 -0.00026 -0.00111
Cl7 0.00281 0.00127 -0.00027
Cl8 0.00107 -0.00032 0.00085
Cl9 -0.00149 0.00026 -0.00118
Cl10 -0.00006 -0.00634 -0.00008
Cl11 -0.00271 -0.00292 -0.00066
Cl12 0.00062 0.00122 0.00116
Cl13 0.00160 0.00079 -0.00068
Cl14 0.00016 0.00160 -0.00507
Cl15 0.00203 -0.00171 -0.00102
Cl16 -0.00098 -0.00016 -0.00117
Cl17 -0.00033 -0.00055 0.00096
Cl18 -0.00077 -0.00156 0.00114
Cl19 -0.00085 -0.00115 -0.00020
Cl20 0.00104 0.00088 0.00155
Cl21 -0.00016 -0.00041 -0.00435
Cl22 0.00021 0.00246 -0.00345
Cl23 -0.00258 0.00249 0.00054
Cl24 0.00284 0.00409 0.00096
Cl25 0.02502 -0.09841 -0.01642
Cl26 0.00446 -0.01979 0.03260
Cl27 -0.06925 -0.05714 -0.04157
Cl28 -0.02333 -0.00345 0.02007
Cl29 0.00053 0.00239 -0.00002
Cl30 0.00141 0.00169 -0.00273
Cl31 -0.00033 0.00112 -0.00010
Cl32 -0.00243 0.00103 -0.00348
Cl33 -0.00128 -0.00133 0.00008
Cl34 -0.00293 -0.00231 -0.00011
Cl35 -0.00139 -0.00129 0.00080
Cl36 -0.00082 -0.00156 0.00013
Co1 -0.00031 -0.00498 0.00087
Co2 -0.00012 0.00246 0.00496
Cu1 -0.00394 -0.00047 0.00007
Cu2 0.00086 0.00106 0.00131
Cu3 0.00578 -0.00299 0.00964
Cu4 0.00154 -0.00090 -0.00089
Cu5 -0.00916 0.00107 0.00772
Cu6 -0.00152 -0.00165 0.00153
Cu7 -0.00033 -0.00675 -0.00202
Cu8 0.00269 -0.00264 -0.00029
Cu9 0.00130 0.00333 0.00284

Al3 moved by 0.00585 0.00434 0.01311
B1 -0.00397 -0.00146 0.00222
B2 0.00270 0.00404 0.00484
Al1 0.00492 -0.00027 -0.00359
Al2 -0.00010 -0.00377 0.00000
Al3 -0.08105 -0.04501 -0.25196
P1 -0.00006 -0.00270 0.00072
P2 -0.00031 0.00209 0.00754
Cl1 -0.00125 -0.00191 0.00075
Cl2 0.00153 0.00080 -0.00134
Cl3 -0.00014 0.00308 0.00184
Cl4 -0.00037 0.00186 0.00030
Cl5 -0.00057 -0.00041 0.00037
Cl6 -0.00057 -0.00027 -0.00017
Cl7 -0.00407 0.00087 0.00344
Cl8 -0.00072 -0.00004 0.00178
Cl9 -0.00192 0.00085 -0.00130
Cl10 -0.00223 -0.00109 -0.00061
Cl11 -0.00022 -0.00025 0.00064
Cl12 0.00162 0.00199 0.00064
Cl13 0.00255 -0.00103 -0.00034
Cl14 0.00172 0.00001 -0.00107
Cl15 0.00284 -0.00219 -0.00075
Cl16 0.00065 0.00028 -0.00066
Cl17 -0.00010 -0.00095 0.00011
Cl18 0.00011 0.00079 -0.00112
Cl19 0.00311 0.00007 -0.00185
Cl20 -0.00205 -0.00079 0.00013
Cl21 0.00019 -0.00169 -0.00052
Cl22 0.00125 0.00238 -0.00196
Cl23 -0.00132 0.00090 0.00397
Cl24 0.00129 0.00192 0.00048
Cl25 -0.00358 0.03020 0.01430
Cl26 0.04006 -0.04541 0.15331
Cl27 0.06713 0.05154 0.05105
Cl28 -0.02497 0.01014 0.03825
Cl29 0.00012 -0.00094 -0.00008
Cl30 0.00004 -0.00079 -0.00018
Cl31 -0.00070 0.00020 -0.00025
Cl32 -0.00327 -0.00014 -0.00070
Cl33 -0.00041 -0.00351 -0.00122
Cl34 -0.00247 -0.00276 -0.00240
Cl35 -0.00016 -0.00203 -0.00082
Cl36 -0.00227 -0.00272 -0.00075
Co1 0.00049 -0.00025 -0.00154
Co2 -0.00229 0.00267 0.00275
Cu1 -0.00345 -0.00238 -0.00283
Cu2 -0.00009 -0.00068 -0.00054
Cu3 0.00086 0.00020 -0.00460
Cu4 0.00099 0.00087 -0.00067
Cu5 0.00784 -0.00166 -0.00629
Cu6 -0.00087 0.00148 0.00075
Cu7 -0.00196 0.00345 -0.00150
Cu8 0.00306 0.00041 -0.00171
Cu9 0.00246 0.00399 0.00316

Al3 moved by -0.00585 -0.00434 -0.01311
B1 0.00028 -0.00243 0.00249
B2 0.00170 -0.00301 -0.00105
Al1 -0.00384 0.00287 0.00236
Al2 -0.00255 0.00055 0.00024
Al3 0.08086 0.05572 0.24428
P1 0.00135 0.00017 -0.00122
P2 -0.00047 -0.00294 -0.00849
Cl1 -0.00077 -0.00389 0.00444
Cl2 0.00170 0.00046 -0.00049
Cl3 -0.00111 0.00267 0.00189
Cl4 -0.00135 0.00021 0.00026
Cl5 0.00120 -0.00226 -0.00253
Cl6 0.00019 -0.00032 -0.00099
Cl7 0.00369 0.00141 -0.00088
Cl8 0.00242 -0.00038 0.00032
Cl9 -0.00129 -0.00051 -0.00139
Cl10 0.00046 -0.00525 -0.00147
Cl11 -0.00118 -0.00253 -0.00086
Cl12 -0.00078 0.00069 0.00099
Cl13 0.00174 0.00070 -0.00037
Cl14 0.00047 0.00131 -0.00326
Cl15 0.00087 -0.00180 0.00005
Cl16 -0.00102 -0.00007 -0.00075
Cl17 -0.00059 0.00099 0.00131
Cl18 -0.00036 -0.00128 0.00175
Cl19 -0.00241 -0.00176 0.00194
Cl20 0.00321 0.00154 0.00205
Cl21 -0.00167 -0.00246 -0.00442
Cl22 0.00067 0.00201 -0.00209
Cl23 -0.00366 0.00088 -0.00045
Cl24 0.00168 0.00282 0.00001
Cl25 0.00691 -0.03381 -0.01838
Cl26 -0.03869 0.04359 -0.14653
Cl27 -0.07134 -0.05256 -0.05247
Cl28 0.02905 -0.00609 -0.03584
Cl29 0.00085 0.00180 0.00025
Cl30 0.00016 0.00002 -0.00338
Cl31 -0.00051 0.00093 0.00073
Cl32 -0.00224 -0.00055 -0.00091
Cl33 -0.00144 0.00078 0.00022
Cl34 -0.00281 -0.00187 0.00000
Cl35 -0.00153 -0.00082 0.00115
Cl36 0.00028 -0.00031 0.00050
Co1 0.00163 -0.00077 0.00031
Co2 0.00001 0.00509 -0.00080
Cu1 0.00109 0.00155 0.00414
Cu2 0.00004 0.00280 0.00146
Cu3 0.00322 0.00070 0.00517
Cu4 0.00160 -0.00086 -0.00119
Cu5 -0.00817 0.00090 0.00950
Cu6 -0.00124 -0.00043 0.00168
Cu7 -0.00010 -0.00623 -0.00041
Cu8 0.00362 -0.00134 -0.00077
Cu9 0.00021 0.00339 0.00193

P1 moved by 0.01500 0.00000 0.00000
B1 -0.00327 -0.00052 -0.00063
B2 0.00339 0.00225 -0.00009
Al1 -0.00478 0.00450 -0.00397
Al2 -0.00411 -0.00133 0.00035
Al3 -0.00014 -0.00306 -0.00044
P1 -0.28635 0.01141 -0.00677
P2 0.00826 -0.00273 0.00032
Cl1 -0.00314 -0.00577 0.00388
Cl2 0.03471 -0.00835 0.03610
Cl3 0.14143 -0.05551 -0.04859
Cl4 0.08412 0.08708 0.00953
Cl5 0.00140 -0.00296 -0.00126
Cl6 0.00099 -0.00245 0.00086
Cl7 0.00118 0.00099 0.00118
Cl8 0.00585 0.00325 -0.00273
Cl9 -0.00043 -0.00042 -0.00123
Cl10 0.00116 -0.00262 -0.00112
Cl11 -0.00019 -0.00139 -0.00032
Cl12 0.00104 0.00127 0.00058
Cl13 0.00246 -0.00068 -0.00018
Cl14 0.00244 -0.00019 -0.00083
Cl15 0.00119 -0.00170 0.00081
Cl16 0.00048 0.00025 -0.00030
Cl17 -0.00119 0.00267 0.00161
Cl18 -0.00111 0.00016 -0.00066
Cl19 -0.00026 -0.00037 0.00129
Cl20 -0.00261 -0.00185 0.00068
Cl21 -0.00119 -0.00167 -0.00248
Cl22 -0.00015 0.00359 -0.00175
Cl23 0.00230 -0.00123 0.00612
Cl24 -0.00083 0.00105 0.00017
Cl25 0.00096 0.00127 -0.00130
Cl26 -0.00077 0.00214 -0.00136
Cl27 0.00058 0.00204 0.00030
Cl28 0.00107 0.00241 0.00127
Cl29 0.00036 0.00062 -0.00008
Cl30 -0.00099 0.00014 -0.00347
Cl31 -0.00031 0.00029 -0.00006
Cl32 -0.00207 -0.00125 -0.00057
Cl33 -0.00080 -0.00196 0.00034
Cl34 -0.00272 -0.00293 -0.00029
Cl35 -0.00126 -0.00244 0.00165
Cl36 -0.00111 -0.00173 -0.00012
Co1 0.00483 -0.00080 0.00046
Co2 -0.00106 0.00359 -0.00250
Cu1 -0.00103 -0.00014 0.00175
Cu2 0.01557 -0.02718 0.01063
Cu3 0.00180 0.00029 -0.00061
Cu4 0.00140 0.00045 -0.00084
Cu5 -0.00003 -0.00067 0.00157
Cu6 -0.00015 0.00020 0.00077
Cu7 -0.00055 -0.00148 -0.00034
Cu8 0.00350 -0.00073 -0.00008
Cu9 0.00019 0.00416 0.00278

P1 moved by -0.01500 0.00000 0.00000
B1 -0.00044 -0.00338 0.00532
B2 0.00100 -0.00117 0.00388
Al1 0.00586 -0.00184 0.00275
Al2 0.00144 -0.00188 -0.00016
Al3 -0.00317 0.00587 -0.00043
P1 0.28159 -0.00447 0.01250
P2 -0.00899 0.00186 -0.00130
Cl1 0.00116 -0.00009 0.00126
Cl2 -0.03180 0.00946 -0.03797
Cl3 -0.13317 0.05710 0.04723
Cl4 -0.08920 -0.09047 -0.00990
Cl5 -0.00075 0.00026 -0.00091
Cl6 -0.00136 0.00184 -0.00201
Cl7 -0.00156 0.00130 0.00139
Cl8 -0.00415 -0.00374 0.00484
Cl9 -0.00276 0.00075 -0.00142
Cl10 -0.00293 -0.00365 -0.00089
Cl11 -0.00122 -0.00138 0.00012
Cl12 -0.00020 0.00142 0.00106
Cl13 0.00184 0.00035 -0.00053
Cl14 -0.00025 0.00150 -0.00349
Cl15 0.00252 -0.00230 -0.00151
Cl16 -0.00084 -0.00003 -0.00110
Cl17 0.00048 -0.00262 -0.00018
Cl18 0.00085 -0.00065 0.00128
Cl19 0.00094 -0.00133 -0.00118
Cl20 0.00375 0.00261 0.00150
Cl21 -0.00031 -0.00250 -0.00246
Cl22 0.00208 0.00079 -0.00230
Cl23 -0.00739 0.00304 -0.00271
Cl24 0.00377 0.00367 0.00031
Cl25 0.00250 -0.00455 -0.00244
Cl26 0.00042 0.00001 -0.00030
Cl27 0.00009 0.00063 0.00014
Cl28 0.00279 0.00152 0.00066
Cl29 0.00061 0.00026 0.00024
Cl30 0.00119 -0.00091 -0.00010
Cl31 -0.00088 0.00085 0.00054
Cl32 -0.00345 0.00056 -0.00103
Cl33 -0.00105 -0.00080 -0.00135
Cl34 -0.00257 -0.00171 -0.00210
Cl35 -0.00043 -0.00040 -0.00134
Cl36 -0.00088 -0.00131 -0.00012
Co1 -0.00271 -0.00020 -0.00170
Co2 -0.00119 0.00416 0.00447
Cu1 -0.00124 -0.00066 -0.00043
Cu2 -0.01538 0.02962 -0.00982
Cu3 0.00227 0.00063 0.00115
Cu4 0.00117 -0.00043 -0.00103
Cu5 -0.00026 -0.00011 0.00159
Cu6 -0.00196 0.00085 0.00166
Cu7 -0.00150 -0.00131 -0.00157
Cu8 0.00319 -0.00021 -0.00240
Cu9 0.00248 0.00321 0.00231

P1 moved by 0.00571 0.01387 -0.00002
B1 -0.00335 -0.00252 0.00242
B2 0.00556 0.00452 -0.00210
Al1 0.00547 0.00975 0.00008
Al2 -0.00199 -0.00116 0.00500
Al3 -0.00207 0.00176 -0.00220
P1 -0.09349 -0.30795 0.01783
P2 0.00270 -0.00165 -0.00277
Cl1 -0.00273 0.00606 0.00513
Cl2 0.00627 0.02689 -0.00889
Cl3 0.00341 0.02809 0.00068
Cl4 0.10380 0.16587 0.01396
Cl5 0.00091 -0.00478 -0.00154
Cl6 -0.00096 -0.00194 -0.00054
Cl7 -0.00184 0.00010 0.00172
Cl8 -0.00184 0.00107 -0.00393
Cl9 -0.00182 0.00134 -0.00330
Cl10 0.00042 -0.00431 -0.00271
Cl11 0.00005 -0.00131 -0.00095
Cl12 0.00006 0.00098 0.00011
Cl13 0.00237 -0.00023 -0.00013
Cl14 0.00136 0.00081 -0.00212
Cl15 0.00286 -0.00213 -0.00093
Cl16 0.00072 0.00043 -0.00073
Cl17 -0.00054 0.00073 0.00134
Cl18 -0.00028 0.00001 0.00049
Cl19 0.00080 -0.00009 0.00164
Cl20 -0.00097 0.00065 0.00103
Cl21 -0.00042 -0.00321 -0.00272
Cl22 0.00178 0.00433 -0.00224
Cl23 0.00347 0.00144 0.00468
Cl24 0.00244 0.00330 0.00017
Cl25 0.00140 -0.00101 -0.00124
Cl26 0.00008 0.00023 -0.00008
Cl27 0.00092 0.00081 0.00043
Cl28 0.00147 0.00171 0.00135
Cl29 0.00049 0.00087 0.00056
Cl30 -0.00165 0.00100 -0.00514
Cl31 -0.00063 0.00132 -0.00050
Cl32 -0.00319 0.00021 -0.00185
Cl33 -0.00092 -0.00345 0.00090
Cl34 -0.00268 -0.00374 0.00101
Cl35 -0.00304 -0.00240 0.00259
Cl36 -0.00257 -0.00273 -0.00046
Co1 -0.00142 -0.00102 0.00261
Co2 -0.00545 0.00192 0.00404
Cu1 -0.00072 0.00052 0.00145
Cu2 -0.02228 0.07588 -0.02799
Cu3 0.00169 0.00014 0.00006
Cu4 0.00182 -0.00030 0.00012
Cu5 -0.00043 0.00144 0.00155
Cu6 -0.00105 -0.00027 0.00117
Cu7 -0.00047 -0.00165 -0.00368
Cu8 0.00364 -0.00137 0.00054
Cu9 0.00285 0.00501 0.00409

P1 moved by -0.00571 -0.01387 0.00002
B1 -0.00034 -0.00139 0.00231
B2 -0.00119 -0.00344 0.00591
Al1 -0.00433 -0.00708 -0.00131
Al2 -0.00065 -0.00204 -0.00481
Al3 -0.00127 0.00111 0.00132
P1 0.10818 0.31339 -0.01403
P2 -0.00356 0.00085 0.00176
Cl1 0.00062 -0.01172 0.00012
Cl2 -0.00327 -0.02559 0.00612
Cl3 -0.00537 -0.02214 0.00337
Cl4 -0.11608 -0.17603 -0.01541
Cl5 -0.00027 0.00208 -0.00062
Cl6 0.00057 0.00134 -0.00062
Cl7 0.00144 0.00218 0.00085
Cl8 0.00351 -0.00146 0.00592
Cl9 -0.00140 -0.00102 0.00064
Cl10 -0.00221 -0.00201 0.00068
Cl11 -0.00147 -0.00147 0.00075
Cl12 0.00078 0.00170 0.00153
Cl13 0.00193 -0.00010 -0.00059
Cl14 0.00081 0.00051 -0.00223
Cl15 0.00086 -0.00186 0.00022
Cl16 -0.00109 -0.00022 -0.00068
Cl17 -0.00014 -0.00073 0.00008
Cl18 0.00004 -0.00051 0.00014
Cl19 -0.00011 -0.00161 -0.00154
Cl20 0.00215 0.00012 0.00117
Cl21 -0.00108 -0.00096 -0.00220
Cl22 0.00014 0.00006 -0.00183
Cl23 -0.00828 0.00027 -0.00108
Cl24 0.00054 0.00145 0.00031
Cl25 0.00207 -0.00232 -0.00251
Cl26 -0.00042 0.00190 -0.00157
Cl27 -0.00025 0.00185 0.00001
Cl28 0.00240 0.00221 0.00057
Cl29 0.00048 0.00001 -0.00039
Cl30 0.00187 -0.00177 0.00160
Cl31 -0.00058 -0.00019 0.00096
Cl32 -0.00233 -0.00088 0.00024
Cl33 -0.00092 0.00069 -0.00193
Cl34 -0.00260 -0.00090 -0.00340
Cl35 0.00137 -0.00043 -0.00230
Cl36 0.00058 -0.00031 0.00021
Co1 0.00348 0.00000 -0.00381
Co2 0.00316 0.00578 -0.00203
Cu1 -0.00155 -0.00133 -0.00014
Cu2 0.02029 -0.06989 0.02713
Cu3 0.00237 0.00078 0.00048
Cu4 0.00077 0.00030 -0.00198
Cu5 0.00014 -0.00222 0.00162
Cu6 -0.00107 0.00133 0.00126
Cu7 -0.00159 -0.00114 0.00174
Cu8 0.00304 0.00043 -0.00303
Cu9 -0.00016 0.00237 0.00102

P1 moved by 0.00585 0.00434 0.01311
B1 -0.00204 -0.00299 0.00231
B2 0.00363 -0.00137 0.00040
Al1 -0.00130 0.00311 -0.00263
Al2 -0.00125 0.00236 0.00536
Al3 -0.00298 0.00116 0.00042
P1 -0.11577 -0.07520 -0.24508
P2 0.00402 -0.00512 -0.00336
Cl1 -0.00307 0.00442 0.01317
Cl2 0.04545 -0.01840 0.16990
Cl3 -0.00558 0.01468 0.02847
Cl4 0.06423 0.08847 0.02796
Cl5 0.00087 -0.00254 -0.00120
Cl6 0.00050 -0.00124 0.00139
Cl7 -0.00010 0.00076 0.00138
Cl8 -0.00037 -0.00258 0.00210
Cl9 -0.00190 -0.00061 -0.00313
Cl10 -0.00033 -0.00433 -0.00272
Cl11 0.00020 -0.00179 -0.00143
Cl12 -0.00065 -0.00003 -0.00049
Cl13 0.00222 0.00037 -0.00011
Cl14 0.00135 0.00068 -0.00249
Cl15 0.00193 -0.00208 -0.00025
Cl16 0.00010 0.00033 -0.00106
Cl17 -0.00013 0.00349 0.00147
Cl18 -0.00046 0.00027 0.00036
Cl19 -0.00033 0.00007 0.00171
Cl20 -0.00025 -0.00016 0.00089
Cl21 -0.00074 -0.00228 -0.00228
Cl22 0.00173 0.00268 -0.00052
Cl23 0.00347 -0.00109 0.00473
Cl24 0.00179 0.00274 0.00043
Cl25 0.00177 -0.00131 -0.00234
Cl26 -0.00012 0.00123 -0.00094
Cl27 0.00096 0.00128 0.00000
Cl28 0.00245 0.00169 0.00039
Cl29 0.00062 0.00016 -0.00016
Cl30 -0.00066 -0.00020 -0.00359
Cl31 -0.00167 -0.00142 -0.00211
Cl32 -0.00105 -0.00179 -0.00241
Cl33 -0.00076 0.00048 0.00058
Cl34 -0.00302 -0.00262 -0.00149
Cl35 -0.00105 -0.00147 0.00151
Cl36 -0.00069 -0.00074 0.00022
Co1 0.00167 -0.00088 -0.00130
Co2 -0.00437 0.00772 -0.00049
Cu1 -0.00084 0.00015 0.00187
Cu2 0.00635 -0.01102 0.00621
Cu3 0.00071 0.00041 0.00112
Cu4 0.00325 0.00007 0.00153
Cu5 -0.00061 0.00079 0.00157
Cu6 -0.00089 0.00041 0.00161
Cu7 -0.00078 -0.00144 -0.00048
Cu8 0.00347 -0.00015 0.00095
Cu9 0.00105 0.00484 0.00202

P1 moved by -0.00585 -0.00434 -0.01311
B1 -0.00164 -0.00092 0.00241
B2 0.00077 0.00239 0.00338
Al1 0.00237 -0.00049 0.00139
Al2 -0.00135 -0.00568 -0.00511
Al3 -0.00036 0.00169 -0.00127
P1 0.11796 0.07844 0.23013
P2 -0.00479 0.00422 0.00232
Cl1 0.00102 -0.01018 -0.00797
Cl2 -0.03960 0.01793 -0.15859
Cl3 0.00385 -0.00871 -0.02417
Cl4 -0.06913 -0.09037 -0.02693
Cl5 -0.00023 -0.00015 -0.00097
Cl6 -0.00087 0.00065 -0.00252
Cl7 -0.00028 0.00152 0.00119
Cl8 0.00209 0.00215 0.00002
Cl9 -0.00133 0.00099 0.00043
Cl10 -0.00146 -0.00199 0.00062
Cl11 -0.00161 -0.00098 0.00122
Cl12 0.00148 0.00272 0.00211
Cl13 0.00207 -0.00070 -0.00061
Cl14 0.00083 0.00063 -0.00186
Cl15 0.00178 -0.00192 -0.00045
Cl16 -0.00048 -0.00012 -0.00034
Cl17 -0.00058 -0.00343 -0.00004
Cl18 0.00021 -0.00077 0.00027
Cl19 0.00101 -0.00176 -0.00159
Cl20 0.00142 0.00093 0.00131
Cl21 -0.00077 -0.00190 -0.00266
Cl22 0.00020 0.00173 -0.00351
Cl23 -0.00854 0.00287 -0.00124
Cl24 0.00119 0.00199 0.00005
Cl25 0.00170 -0.00201 -0.00143
Cl26 -0.00022 0.00091 -0.00072
Cl27 -0.00029 0.00139 0.00044
Cl28 0.00143 0.00223 0.00152
Cl29 0.00036 0.00071 0.00033
Cl30 0.00087 -0.00057 0.00001
Cl31 0.00046 0.00252 0.00256
Cl32 -0.00444 0.00108 0.00077
Cl33 -0.00106 -0.00319 -0.00160
Cl34 -0.00226 -0.00201 -0.00091
Cl35 -0.00063 -0.00135 -0.00120
Cl36 -0.00130 -0.00229 -0.00046
Co1 0.00043 -0.00014 0.00005
Co2 0.00205 0.00003 0.00243
Cu1 -0.00143 -0.00095 -0.00055
Cu2 -0.00622 0.01284 -0.00496
Cu3 0.00334 0.00052 -0.00056
Cu4 -0.00066 -0.00005 -0.00340
Cu5 0.00032 -0.00157 0.00160
Cu6 -0.00122 0.00065 0.00083
Cu7 -0.00128 -0.00135 -0.00143
Cu8 0.00321 -0.00079 -0.00342
Cu9 0.00163 0.00254 0.00306

P2 moved by 0.01500 0.00000 0.00000
B1 -0.00226 0.00067 0.00122
B2 0.00949 -0.00229 0.00084
Al1 0.00002 -0.00100 0.00018
Al2 -0.00194 -0.00194 0.00165
Al3 -0.00239 0.00170 -0.00014
P1 0.00925 -0.00143 0.00099
P2 -0.47302 0.00154 0.00957
Cl1 -0.00106 -0.00244 0.00281
Cl2 0.00044 0.00127 -0.00311
Cl3 -0.00606 0.00505 0.00299
Cl4 -0.00264 -0.00149 -0.00033
Cl5 0.00024 -0.00005 -0.00091
Cl6 -0.00043 0.00046 -0.00122
Cl7 0.00011 0.00101 0.00093
Cl8 0.00115 0.00032 0.00113
Cl9 -0.00188 0.00037 -0.00160
Cl10 -0.00087 -0.00288 -0.00202
Cl11 0.00031 -0.00177 -0.00024
Cl12 0.00046 0.00133 0.00117
Cl13 0.00278 -0.00192 0.00040
Cl14 0.00150 -0.00040 -0.00091
Cl15 0.00199 -0.00394 -0.00035
Cl16 -0.00028 -0.00029 -0.00058
Cl17 0.05494 -0.06841 -0.00788
Cl18 0.05826 -0.02919 0.07140
Cl19 0.17791 -0.00863 -0.13405
Cl20 0.18049 0.10614 0.06108
Cl21 -0.00014 -0.00491 -0.00355
Cl22 0.00034 -0.00012 -0.00243
Cl23 -0.00299 0.00082 0.00150
Cl24 0.00174 -0.00016 0.00072
Cl25 0.00243 -0.00195 -0.00174
Cl26 0.00231 0.00193 -0.00131
Cl27 0.00057 0.00113 0.00000
Cl28 0.00198 0.00207 0.00082
Cl29 0.00014 0.00080 -0.00009
Cl30 -0.00045 -0.00091 0.00071
Cl31 -0.00114 0.00113 0.00073
Cl32 -0.00255 -0.00055 -0.00062
Cl33 -0.00322 0.00134 -0.00067
Cl34 -0.00341 -0.00167 -0.00203
Cl35 -0.00430 -0.00044 0.00252
Cl36 -0.00395 -0.00150 -0.00090
Co1 0.00023 0.00357 -0.00067
Co2 -0.00049 0.00624 0.00223
Cu1 -0.00061 -0.00122 -0.00012
Cu2 0.00019 0.00113 0.00029
Cu3 0.00203 0.00092 0.00033
Cu4 0.00190 -0.00040 -0.00118
Cu5 -0.00005 0.00010 0.00283
Cu6 -0.00123 0.00068 0.00090
Cu7 -0.00070 -0.00132 -0.00067
Cu8 0.00343 -0.00057 -0.00271
Cu9 0.00146 0.00206 0.00211

P2 moved by -0.01500 0.00000 0.00000
B1 -0.00145 -0.00461 0.00347
B2 -0.00509 0.00332 0.00295
Al1 0.00109 0.00363 -0.00140
Al2 -0.00069 -0.00131 -0.00145
Al3 -0.00096 0.00111 -0.00076
P1 -0.00799 -0.00110 -0.00151
P2 0.47377 0.00669 0.00328
Cl1 -0.00097 -0.00334 0.00237
Cl2 0.00281 -0.00001 0.00129
Cl3 0.00483 0.00068 0.00076
Cl4 0.00092 0.00357 0.00089
Cl5 0.00039 -0.00262 -0.00125
Cl6 0.00004 -0.00105 0.00006
Cl7 -0.00050 0.00128 0.00163
Cl8 0.00054 -0.00075 0.00096
Cl9 -0.00133 -0.00003 -0.00108
Cl10 -0.00090 -0.00345 -0.00004
Cl11 -0.00171 -0.00099 0.00004
Cl12 0.00036 0.00135 0.00047
Cl13 0.00153 0.00162 -0.00113
Cl14 0.00069 0.00172 -0.00342
Cl15 0.00171 -0.00002 -0.00036
Cl16 -0.00008 0.00052 -0.00082
Cl17 -0.05504 0.06931 0.00938
Cl18 -0.05910 0.02819 -0.06968
Cl19 -0.16872 0.00635 0.12421
Cl20 -0.18935 -0.11428 -0.06402
Cl21 -0.00135 0.00074 -0.00138
Cl22 0.00157 0.00449 -0.00160
Cl23 -0.00199 0.00094 0.00202
Cl24 0.00123 0.00485 -0.00023
Cl25 0.00103 -0.00133 -0.00198
Cl26 -0.00267 0.00027 -0.00028
Cl27 0.00012 0.00155 0.00044
Cl28 0.00188 0.00186 0.00111
Cl29 0.00084 0.00007 0.00027
Cl30 0.00064 0.00014 -0.00428
Cl31 -0.00007 0.00000 -0.00025
Cl32 -0.00296 -0.00014 -0.00098
Cl33 0.00135 -0.00408 -0.00034
Cl34 -0.00187 -0.00296 -0.00036
Cl35 0.00264 -0.00240 -0.00220
Cl36 0.00195 -0.00151 0.00065
Co1 0.00186 -0.00458 -0.00057
Co2 -0.00179 0.00152 -0.00028
Cu1 -0.00165 0.00043 0.00144
Cu2 -0.00024 0.00097 0.00064
Cu3 0.00201 0.00000 0.00020
Cu4 0.00069 0.00041 -0.00069
Cu5 -0.00024 -0.00088 0.00033
Cu6 -0.00088 0.00038 0.00152
Cu7 -0.00136 -0.00147 -0.00125
Cu8 0.00326 -0.00037 0.00023
Cu9 0.00123 0.00532 0.00298

P2 moved by 0.00571 0.01387 -0.00002
B1 0.00147 0.00362 0.00031
B2 0.00525 -0.00145 -0.00090
Al1 0.00024 0.00131 -0.00350
Al2 -0.00082 -0.00208 0.00501
Al3 -0.00247 -0.00007 0.00308
P1 0.00177 -0.00172 -0.00364
P2 -0.17377 -0.43046 0.00376
Cl1 -0.00087 -0.00345 0.00248
Cl2 0.00275 0.00045 0.00139
Cl3 -0.00212 0.00435 0.00199
Cl4 -0.00054 0.00105 0.00059
Cl5 0.00056 -0.00108 -0.00099
Cl6 0.00037 -0.00097 0.00084
Cl7 -0.00080 0.00103 0.00194
Cl8 0.00117 -0.00020 0.00165
Cl9 -0.00172 -0.00014 -0.00180
Cl10 -0.00137 -0.00213 -0.00301
Cl11 -0.00104 -0.00150 -0.00221
Cl12 0.00039 0.00133 -0.00128
Cl13 0.00174 -0.00402 0.00066
Cl14 0.00129 -0.00093 -0.00055
Cl15 0.00113 -0.00442 0.00042
Cl16 -0.00257 -0.00130 -0.00123
Cl17 -0.04653 0.21266 0.02354
Cl18 -0.00430 0.04858 -0.04546
Cl19 0.05961 0.02659 -0.04216
Cl20 0.16447 0.14078 0.06341
Cl21 -0.00038 -0.00508 -0.00304
Cl22 -0.00147 -0.00086 -0.00246
Cl23 -0.00309 0.00050 0.00214
Cl24 -0.00031 0.00113 0.00284
Cl25 0.00156 -0.00085 -0.00319
Cl26 0.00137 0.00161 -0.00348
Cl27 0.00057 0.00159 0.00002
Cl28 0.00293 0.00219 0.00008
Cl29 0.00066 0.00048 0.00023
Cl30 0.00021 -0.00037 -0.00162
Cl31 0.00011 -0.00081 -0.00077
Cl32 -0.00245 -0.00084 -0.00107
Cl33 -0.00118 -0.00017 -0.00038
Cl34 -0.00291 -0.00263 -0.00043
Cl35 -0.00276 -0.00048 0.00208
Cl36 -0.00221 -0.00164 -0.00006
Co1 0.00253 0.00475 -0.00221
Co2 -0.00087 0.00886 0.00331
Cu1 -0.00200 -0.00090 0.00083
Cu2 0.00010 0.00141 0.00057
Cu3 0.00293 0.00129 0.00121
Cu4 0.00214 0.00090 -0.00074
Cu5 0.00034 -0.00025 0.00206
Cu6 -0.00092 0.00043 -0.00037
Cu7 -0.00117 -0.00074 -0.00127
Cu8 0.00242 -0.00004 -0.00102
Cu9 0.00059 0.00468 0.00243

P2 moved by -0.00571 -0.01387 0.00002
B1 -0.00521 -0.00753 0.00441
B2 -0.00089 0.00253 0.00468
Al1 0.00086 0.00133 0.00228
Al2 -0.00184 -0.00116 -0.00478
Al3 -0.00088 0.00288 -0.00396
P1 -0.00055 -0.00083 0.00313
P2 0.19129 0.42471 -0.00051
Cl1 -0.00116 -0.00234 0.00270
Cl2 0.00052 0.00080 -0.00321
Cl3 0.00093 0.00136 0.00178
Cl4 -0.00116 0.00105 -0.00002
Cl5 0.00007 -0.00160 -0.00118
Cl6 -0.00075 0.00037 -0.00199
Cl7 0.00041 0.00125 0.00063
Cl8 0.00052 -0.00024 0.00044
Cl9 -0.00149 0.00048 -0.00089
Cl10 -0.00040 -0.00420 0.00094
Cl11 -0.00037 -0.00127 0.00197
Cl12 0.00044 0.00136 0.00289
Cl13 0.00257 0.00370 -0.00139
Cl14 0.00090 0.00225 -0.00379
Cl15 0.00259 0.00045 -0.00114
Cl16 0.00222 0.00151 -0.00017
Cl17 0.04039 -0.20052 -0.02035
Cl18 0.00408 -0.04830 0.04570
Cl19 -0.05923 -0.02900 0.04217
Cl20 -0.17592 -0.14727 -0.06677
Cl21 -0.00111 0.00092 -0.00186
Cl22 0.00336 0.00521 -0.00158
Cl23 -0.00189 0.00127 0.00138
Cl24 0.00325 0.00361 -0.00234
Cl25 0.00190 -0.00243 -0.00056
Cl26 -0.00173 0.00055 0.00186
Cl27 0.00011 0.00109 0.00043
Cl28 0.00093 0.00175 0.00184
Cl29 0.00031 0.00039 -0.00005
Cl30 -0.00002 -0.00040 -0.00198
Cl31 -0.00132 0.00193 0.00125
Cl32 -0.00306 0.00016 -0.00054
Cl33 -0.00065 -0.00260 -0.00061
Cl34 -0.00236 -0.00201 -0.00194
Cl35 0.00111 -0.00236 -0.00176
Cl36 0.00024 -0.00140 -0.00019
Co1 -0.00041 -0.00575 0.00096
Co2 -0.00140 -0.00111 -0.00135
Cu1 -0.00028 0.00010 0.00049
Cu2 -0.00015 0.00069 0.00035
Cu3 0.00113 -0.00037 -0.00067
Cu4 0.00044 -0.00088 -0.00112
Cu5 -0.00063 -0.00053 0.00111
Cu6 -0.00119 0.00063 0.00279
Cu7 -0.00089 -0.00203 -0.00065
Cu8 0.00427 -0.00090 -0.00146
Cu9 0.00210 0.00272 0.00266

P2 moved by 0.00585 0.00434 0.01311
B1 -0.00053 -0.00199 0.00123
B2 0.00706 -0.00195 -0.00100
Al1 -0.00184 0.00208 -0.00055
Al2 -0.00151 0.00071 0.00675
Al3 0.00012 0.00365 0.00691
P1 0.00402 -0.00389 -0.00331
P2 -0.18042 -0.12756 -0.41587
Cl1 -0.00090 -0.00256 0.00323
Cl2 0.00189 0.00089 0.00034
Cl3 -0.00358 0.00470 0.00326
Cl4 -0.00104 0.00172 0.00072
Cl5 0.00084 -0.00202 -0.00145
Cl6 0.00022 -0.00054 0.00021
Cl7 0.00061 0.00088 0.00039
Cl8 0.00159 0.00000 0.00111
Cl9 -0.00141 -0.00091 -0.00231
Cl10 -0.00141 -0.00262 -0.00353
Cl11 -0.00098 -0.00335 -0.00279
Cl12 0.00105 -0.00025 -0.00179
Cl13 0.00252 0.00019 0.00073
Cl14 0.00087 -0.00011 -0.00186
Cl15 0.00130 -0.00233 -0.00002
Cl16 -0.00034 0.00023 -0.00060
Cl17 -0.00699 0.06972 0.03629
Cl18 0.07894 -0.06555 0.20992
Cl19 -0.04398 0.01229 0.08247
Cl20 0.15326 0.11111 0.08848
Cl21 -0.00065 -0.00375 -0.00319
Cl22 0.00099 0.00201 -0.00103
Cl23 -0.00270 0.00070 0.00113
Cl24 0.00151 0.00303 0.00012
Cl25 0.00121 -0.00204 -0.00457
Cl26 -0.00009 -0.00003 -0.00569
Cl27 -0.00137 -0.00010 -0.00140
Cl28 0.00290 0.00178 -0.00054
Cl29 -0.00068 0.00217 -0.00158
Cl30 0.00017 -0.00020 -0.00252
Cl31 -0.00072 0.00065 0.00033
Cl32 -0.00266 -0.00033 -0.00092
Cl33 -0.00282 0.00036 0.00039
Cl34 -0.00289 -0.00239 -0.00068
Cl35 -0.00402 -0.00035 0.00285
Cl36 -0.00313 -0.00119 0.00007
Co1 0.00040 0.00066 -0.00124
Co2 -0.00089 0.00456 0.00072
Cu1 -0.00261 -0.00038 0.00198
Cu2 -0.00022 0.00126 0.00045
Cu3 0.00401 0.00091 0.00230
Cu4 0.00147 0.00015 -0.00086
Cu5 0.00025 -0.00004 0.00300
Cu6 -0.00116 0.00012 0.00234
Cu7 -0.00014 -0.00141 -0.00004
Cu8 0.00370 -0.00193 -0.00052
Cu9 0.00076 0.00325 0.00213

P2 moved by -0.00585 -0.00434 -0.01311
B1 -0.00319 -0.00194 0.00347
B2 -0.00267 0.00299 0.00477
Al1 0.00294 0.00055 -0.00066
Al2 -0.00116 -0.00393 -0.00649
Al3 -0.00344 -0.00087 -0.00777
P1 -0.00279 0.00135 0.00284
P2 0.18479 0.14052 0.40540
Cl1 -0.00113 -0.00322 0.00194
Cl2 0.00134 0.00038 -0.00220
Cl3 0.00238 0.00103 0.00047
Cl4 -0.00068 0.00037 -0.00016
Cl5 -0.00021 -0.00066 -0.00072
Cl6 -0.00061 -0.00004 -0.00138
Cl7 -0.00099 0.00140 0.00217
Cl8 0.00010 -0.00043 0.00098
Cl9 -0.00180 0.00125 -0.00039
Cl10 -0.00036 -0.00371 0.00145
Cl11 -0.00042 0.00055 0.00256
Cl12 -0.00020 0.00291 0.00341
Cl13 0.00180 -0.00048 -0.00147
Cl14 0.00131 0.00143 -0.00247
Cl15 0.00241 -0.00160 -0.00069
Cl16 -0.00001 -0.00001 -0.00080
Cl17 0.00589 -0.06971 -0.03547
Cl18 -0.07483 0.05835 -0.19677
Cl19 0.04588 -0.01379 -0.08226
Cl20 -0.16239 -0.11770 -0.08880
Cl21 -0.00084 -0.00040 -0.00173
Cl22 0.00094 0.00238 -0.00299
Cl23 -0.00228 0.00106 0.00238
Cl24 0.00144 0.00171 0.00033
Cl25 0.00224 -0.00123 0.00085
Cl26 -0.00028 0.00219 0.00403
Cl27 0.00205 0.00278 0.00183
Cl28 0.00096 0.00216 0.00246
Cl29 0.00165 -0.00129 0.00175
Cl30 0.00002 -0.00058 -0.00107
Cl31 -0.00049 0.00049 0.00015
Cl32 -0.00284 -0.00035 -0.00068
Cl33 0.00094 -0.00310 -0.00139
Cl34 -0.00239 -0.00225 -0.00171
Cl35 0.00235 -0.00250 -0.00252
Cl36 0.00111 -0.00182 -0.00031
Co1 0.00170 -0.00169 0.00003
Co2 -0.00140 0.00317 0.00121
Cu1 0.00033 -0.00041 -0.00065
Cu2 0.00017 0.00085 0.00048
Cu3 0.00005 0.00003 -0.00176
Cu4 0.00111 -0.00014 -0.00101
Cu5 -0.00054 -0.00075 0.00018
Cu6 -0.00096 0.00094 0.00009
Cu7 -0.00192 -0.00138 -0.00187
Cu8 0.00299 0.00099 -0.00195
Cu9 0.00193 0.00413 0.00296

Cl1 moved by 0.01500 0.00000 0.00000
B1 -0.00634 -0.00304 0.00568
B2 -0.00187 0.00015 0.00041
Al1 0.00023 -0.00017 0.00226
Al2 -0.00227 -0.00131 0.00065
Al3 -0.00165 0.00067 -0.00047
P1 -0.00154 -0.00216 -0.00129
P2 -0.00042 -0.00025 -0.00040
Cl1 -0.10164 -0.02755 0.03366
Cl2 0.00210 -0.00019 -0.00074
Cl3 0.00056 0.00247 0.00167
Cl4 -0.00161 -0.00079 0.00049
Cl5 0.00023 -0.00085 -0.00140
Cl6 0.01048 -0.00075 -0.00659
Cl7 0.00051 0.00121 0.00057
Cl8 0.00230 0.00007 -0.00255
Cl9 -0.00114 -0.00017 -0.00111
Cl10 -0.00074 -0.00324 -0.00113
Cl11 -0.00016 -0.00139 -0.00044
Cl12 0.00062 0.00128 0.00078
Cl13 0.00344 -0.00170 -0.00143
Cl14 0.00128 0.00088 -0.00294
Cl15 0.01130 -0.00525 -0.00858
Cl16 0.00095 0.00057 -0.00077
Cl17 -0.00054 0.00010 0.00064
Cl18 -0.00004 -0.00029 0.00039
Cl19 0.00051 -0.00097 -0.00004
Cl20 0.00038 0.00043 0.00102
Cl21 -0.00021 -0.00259 -0.00219
Cl22 0.00721 0.00665 -0.00100
Cl23 -0.00087 0.00149 0.00518
Cl24 0.00202 0.00246 0.00049
Cl25 0.00179 -0.00151 -0.00203
Cl26 0.00045 -0.00222 0.00282
Cl27 0.00038 0.00138 0.00024
Cl28 0.00169 0.00220 0.00101
Cl29 0.00026 0.00041 0.00019
Cl30 -0.00018 -0.00024 -0.00191
Cl31 0.00455 -0.00041 0.00661
Cl32 -0.00349 0.00096 -0.00379
Cl33 -0.00039 0.00060 0.00022
Cl34 -0.00231 -0.00248 -0.00055
Cl35 -0.00037 -0.00140 0.00018
Cl36 0.00728 0.00709 0.00440
Co1 -0.00056 0.00038 -0.00317
Co2 0.04355 0.02427 -0.03609
Cu1 -0.00093 -0.00059 0.00093
Cu2 0.00190 0.00185 -0.00034
Cu3 0.00162 0.00030 0.00073
Cu4 0.00045 -0.00017 -0.00115
Cu5 -0.00042 -0.00038 0.00142
Cu6 -0.00093 0.00057 0.00122
Cu7 -0.00075 -0.00132 -0.00156
Cu8 0.00451 -0.00034 -0.00149
Cu9 0.01888 0.00530 0.01134

Cl1 moved by -0.01500 0.00000 0.00000
B1 0.00268 -0.00085 -0.00100
B2 0.00626 0.00096 0.00340
Al1 0.00086 0.00280 -0.00347
Al2 -0.00036 -0.00192 -0.00042
Al3 -0.00167 0.00214 -0.00040
P1 0.00276 -0.00032 0.00085
P2 -0.00033 -0.00060 -0.00059
Cl1 0.09900 0.02218 -0.03240
Cl2 0.00113 0.00144 -0.00108
Cl3 -0.00181 0.00329 0.00205
Cl4 -0.00010 0.00287 0.00006
Cl5 0.00041 -0.00183 -0.00078
Cl6 -0.01049 0.00011 0.00526
Cl7 -0.00090 0.00107 0.00199
Cl8 -0.00059 -0.00048 0.00462
Cl9 -0.00207 0.00051 -0.00158
Cl10 -0.00104 -0.00309 -0.00095
Cl11 -0.00125 -0.00138 0.00024
Cl12 0.00021 0.00140 0.00085
Cl13 0.00084 0.00138 0.00073
Cl14 0.00090 0.00043 -0.00138
Cl15 -0.00774 0.00136 0.00805
Cl16 -0.00132 -0.00035 -0.00063
Cl17 -0.00014 -0.00006 0.00079
Cl18 -0.00022 -0.00020 0.00023
Cl19 0.00016 -0.00072 0.00015
Cl20 0.00078 0.00032 0.00118
Cl21 -0.00130 -0.00157 -0.00275
Cl22 -0.00542 -0.00237 -0.00303
Cl23 -0.00411 0.00027 -0.00168
Cl24 0.00093 0.00227 -0.00001
Cl25 0.00167 -0.00177 -0.00172
Cl26 -0.00076 0.00438 -0.00448
Cl27 0.00031 0.00129 0.00021
Cl28 0.00217 0.00173 0.00091
Cl29 0.00072 0.00047 -0.00002
Cl30 0.00038 -0.00053 -0.00167
Cl31 -0.00566 0.00150 -0.00602
Cl32 -0.00199 -0.00163 0.00217
Cl33 -0.00145 -0.00335 -0.00122
Cl34 -0.00297 -0.00216 -0.00184
Cl35 -0.00132 -0.00146 0.00014
Cl36 -0.00922 -0.00997 -0.00457
Co1 0.00269 -0.00139 0.00198
Co2 -0.04773 -0.01779 0.04043
Cu1 -0.00134 -0.00021 0.00038
Cu2 -0.00193 0.00041 0.00149
Cu3 0.00244 0.00063 -0.00019
Cu4 0.00215 0.00018 -0.00070
Cu5 0.00013 -0.00040 0.00176
Cu6 -0.00118 0.00048 0.00121
Cu7 -0.00131 -0.00147 -0.00034
Cu8 0.00217 -0.00060 -0.00097
Cu9 -0.01402 0.00262 -0.00520

Cl1 moved by 0.00571 0.01387 -0.00002
B1 -0.00247 -0.00185 0.00204
B2 -0.00306 -0.00055 0.00010
Al1 0.00050 0.00043 0.00152
Al2 -0.00186 -0.00168 0.00011
Al3 -0.00151 0.00071 0.00067
P1 -0.00274 0.00821 0.00491
P2 0.00003 -0.00109 -0.00005
Cl1 -0.06199 -0.07062 0.00496
Cl2 0.00144 0.00169 -0.00054
Cl3 -0.00426 0.00498 0.00215
Cl4 0.00096 0.00385 -0.00035
Cl5 0.00017 -0.00098 -0.00127
Cl6 0.00491 -0.00086 -0.00350
Cl7 0.00022 0.00122 0.00085
Cl8 0.00150 0.00044 -0.00041
Cl9 -0.00135 0.00005 -0.00103
Cl10 -0.00082 -0.00308 -0.00102
Cl11 -0.00045 -0.00140 -0.00026
Cl12 0.00062 0.00137 0.00085
Cl13 0.00237 -0.00038 -0.00044
Cl14 0.00128 0.00052 -0.00205
Cl15 0.00115 -0.00308 0.00010
Cl16 -0.00012 0.00010 -0.00068
Cl17 -0.00053 0.00044 0.00069
Cl18 -0.00016 -0.00023 0.00007
Cl19 0.00033 -0.00101 -0.00001
Cl20 0.00049 0.00029 0.00104
Cl21 -0.00039 -0.00257 -0.00236
Cl22 0.00721 0.00493 -0.00134
Cl23 -0.00126 0.00168 0.00510
Cl24 0.00182 0.00236 0.00048
Cl25 0.00146 -0.00067 -0.00235
Cl26 -0.00348 0.00530 -0.00704
Cl27 0.00010 0.00126 0.00000
Cl28 0.00200 0.00216 0.00070
Cl29 0.00044 0.00026 0.00034
Cl30 -0.00003 -0.00030 -0.00179
Cl31 0.00148 0.00030 0.00231
Cl32 -0.00239 0.00024 -0.00478
Cl33 -0.00029 0.00099 0.00026
Cl34 -0.00226 -0.00244 -0.00040
Cl35 0.00002 -0.00131 -0.00005
Cl36 0.00953 0.01041 0.00576
Co1 -0.00007 0.00067 -0.00235
Co2 0.03655 0.02415 -0.03055
Cu1 -0.00108 -0.00063 0.00082
Cu2 0.00199 0.01507 0.02289
Cu3 0.00159 0.00045 0.00074
Cu4 0.00086 0.00008 -0.00134
Cu5 -0.00020 -0.00052 0.00150
Cu6 -0.00103 0.00068 0.00104
Cu7 -0.00093 -0.00120 -0.00173
Cu8 0.00412 -0.00014 -0.00145
Cu9 0.00958 0.00129 0.00713

Cl1 moved by -0.00571 -0.01387 0.00002
B1 -0.00124 -0.00207 0.00266
B2 0.00736 0.00161 0.00367
Al1 0.00060 0.00222 -0.00271
Al2 -0.00077 -0.00155 0.00012
Al3 -0.00183 0.00208 -0.00153
P1 0.00417 -0.01104 -0.00542
P2 -0.00077 0.00023 -0.00094
Cl1 0.06042 0.06534 -0.00037
Cl2 0.00180 -0.00048 -0.00131
Cl3 0.00303 0.00076 0.00157
Cl4 -0.00269 -0.00176 0.00091
Cl5 0.00047 -0.00170 -0.00091
Cl6 -0.00525 0.00024 0.00231
Cl7 -0.00061 0.00106 0.00171
Cl8 0.00016 -0.00088 0.00253
Cl9 -0.00186 0.00029 -0.00166
Cl10 -0.00095 -0.00324 -0.00106
Cl11 -0.00096 -0.00137 0.00005
Cl12 0.00022 0.00131 0.00078
Cl13 0.00193 0.00005 -0.00028
Cl14 0.00090 0.00080 -0.00229
Cl15 0.00261 -0.00095 -0.00083
Cl16 -0.00024 0.00012 -0.00072
Cl17 -0.00016 -0.00040 0.00073
Cl18 -0.00009 -0.00026 0.00054
Cl19 0.00034 -0.00069 0.00012
Cl20 0.00066 0.00046 0.00115
Cl21 -0.00112 -0.00161 -0.00259
Cl22 -0.00543 -0.00058 -0.00269
Cl23 -0.00375 0.00008 -0.00163
Cl24 0.00114 0.00236 0.00001
Cl25 0.00200 -0.00260 -0.00141
Cl26 0.00306 -0.00312 0.00528
Cl27 0.00057 0.00141 0.00043
Cl28 0.00186 0.00177 0.00122
Cl29 0.00054 0.00061 -0.00017
Cl30 0.00022 -0.00047 -0.00178
Cl31 -0.00270 0.00083 -0.00187
Cl32 -0.00311 -0.00091 0.00317
Cl33 -0.00155 -0.00371 -0.00125
Cl34 -0.00301 -0.00221 -0.00197
Cl35 -0.00168 -0.00154 0.00037
Cl36 -0.01125 -0.01309 -0.00582
Co1 0.00218 -0.00169 0.00113
Co2 -0.04023 -0.01649 0.03387
Cu1 -0.00119 -0.00018 0.00050
Cu2 -0.00195 -0.01322 -0.02304
Cu3 0.00248 0.00047 -0.00020
Cu4 0.00173 -0.00006 -0.00053
Cu5 -0.00009 -0.00026 0.00167
Cu6 -0.00109 0.00037 0.00139
Cu7 -0.00113 -0.00159 -0.00018
Cu8 0.00256 -0.00079 -0.00103
Cu9 -0.00629 0.00599 -0.00172

Cl1 moved by 0.00585 0.00434 0.01311
B1 -0.00027 -0.00171 -0.00023
B2 -0.00205 0.00046 0.00028
Al1 0.00232 0.00197 0.00074
Al2 -0.00136 -0.00168 -0.00075
Al3 -0.00182 0.00168 -0.00207
P1 0.00016 0.00329 0.01051
P2 -0.00007 -0.00077 0.00029
Cl1 -0.01953 -0.03950 -0.07982
Cl2 0.00193 -0.00065 -0.00201
Cl3 -0.00519 0.00542 0.00155
Cl4 0.00141 0.00503 -0.00106
Cl5 0.00020 -0.00148 -0.00118
Cl6 0.00230 -0.00030 -0.00219
Cl7 -0.00048 0.00110 0.00129
Cl8 -0.00191 0.00042 0.00511
Cl9 -0.00134 0.00022 -0.00065
Cl10 -0.00084 -0.00318 -0.00075
Cl11 -0.00092 -0.00141 0.00016
Cl12 0.00046 0.00127 0.00104
Cl13 0.00165 0.00062 0.00032
Cl14 0.00112 0.00052 -0.00169
Cl15 -0.00334 -0.00086 0.00279
Cl16 -0.00075 -0.00010 -0.00050
Cl17 -0.00044 0.00026 0.00077
Cl18 -0.00023 -0.00023 -0.00005
Cl19 0.00041 -0.00088 -0.00010
Cl20 0.00045 0.00027 0.00109
Cl21 -0.00058 -0.00226 -0.00260
Cl22 0.00340 0.00375 -0.00367
Cl23 0.00113 0.00281 0.00773
Cl24 0.00161 0.00238 0.00018
Cl25 0.00191 -0.00229 -0.00102
Cl26 0.00244 -0.00501 0.00479
Cl27 0.00042 0.00135 0.00043
Cl28 0.00178 0.00185 0.00140
Cl29 0.00064 0.00044 0.00075
Cl30 0.00017 -0.00034 -0.00142
Cl31 0.00518 -0.00138 0.00663
Cl32 -0.00377 -0.00279 0.00313
Cl33 -0.00029 0.00031 0.00011
Cl34 -0.00231 -0.00244 -0.00055
Cl35 -0.00016 -0.00143 -0.00004
Cl36 0.00820 0.00857 0.00429
Co1 -0.00033 -0.00045 -0.00013
Co2 -0.01006 0.00084 0.01428
Cu1 -0.00111 -0.00036 0.00048
Cu2 -0.00076 0.02383 0.02686
Cu3 0.00235 0.00048 -0.00013
Cu4 0.00085 -0.00017 -0.00153
Cu5 -0.00015 -0.00045 0.00160
Cu6 -0.00119 0.00060 0.00081
Cu7 -0.00112 -0.00137 -0.00252
Cu8 0.00318 -0.00059 -0.00230
Cu9 0.01669 0.00434 0.00957

Cl1 moved by -0.00585 -0.00434 -0.01311
B1 -0.00343 -0.00221 0.00492
B2 0.00641 0.00062 0.00350
Al1 -0.00124 0.00068 -0.00198
Al2 -0.00127 -0.00154 0.00098
Al3 -0.00152 0.00113 0.00123
P1 0.00121 -0.00605 -0.01102
P2 -0.00068 -0.00009 -0.00128
Cl1 0.01532 0.03558 0.08788
Cl2 0.00126 0.00197 0.00013
Cl3 0.00398 0.00033 0.00218
Cl4 -0.00315 -0.00295 0.00164
Cl5 0.00044 -0.00120 -0.00099
Cl6 -0.00268 -0.00030 0.00105
Cl7 0.00008 0.00118 0.00128
Cl8 0.00367 -0.00086 -0.00313
Cl9 -0.00187 0.00012 -0.00203
Cl10 -0.00093 -0.00315 -0.00132
Cl11 -0.00050 -0.00136 -0.00036
Cl12 0.00037 0.00141 0.00059
Cl13 0.00265 -0.00095 -0.00104
Cl14 0.00107 0.00080 -0.00265
Cl15 0.00704 -0.00312 -0.00353
Cl16 0.00038 0.00031 -0.00090
Cl17 -0.00025 -0.00021 0.00066
Cl18 -0.00003 -0.00026 0.00067
Cl19 0.00026 -0.00081 0.00021
Cl20 0.00071 0.00048 0.00111
Cl21 -0.00092 -0.00191 -0.00231
Cl22 -0.00150 0.00062 -0.00037
Cl23 -0.00626 -0.00110 -0.00444
Cl24 0.00134 0.00236 0.00029
Cl25 0.00154 -0.00099 -0.00273
Cl26 -0.00281 0.00727 -0.00652
Cl27 0.00025 0.00132 0.00001
Cl28 0.00208 0.00208 0.00052
Cl29 0.00034 0.00044 -0.00058
Cl30 0.00002 -0.00043 -0.00216
Cl31 -0.00625 0.00242 -0.00601
Cl32 -0.00176 0.00207 -0.00467
Cl33 -0.00156 -0.00305 -0.00111
Cl34 -0.00298 -0.00220 -0.00185
Cl35 -0.00151 -0.00142 0.00036
Cl36 -0.01003 -0.01136 -0.00448
Co1 0.00247 -0.00055 -0.00108
Co2 0.00795 0.00692 -0.01273
Cu1 -0.00117 -0.00044 0.00083
Cu2 0.00103 -0.02386 -0.02865
Cu3 0.00171 0.00045 0.00067
Cu4 0.00174 0.00019 -0.00033
Cu5 -0.00014 -0.00033 0.00157
Cu6 -0.00092 0.00046 0.00161
Cu7 -0.00095 -0.00142 0.00062
Cu8 0.00350 -0.00035 -0.00017
Cu9 -0.01252 0.00326 -0.00409

Cl2 moved by 0.01500 0.00000 0.00000
B1 -0.00173 -0.00198 0.00261
B2 0.00233 0.00111 0.00173
Al1 0.00199 0.00153 0.00036
Al2 -0.00077 -0.00180 -0.00043
Al3 -0.00139 0.00182 -0.00079
P1 0.03410 -0.00978 0.03648
P2 -0.00157 0.00130 -0.00021
Cl1 -0.00053 -0.00328 0.00288
Cl2 -0.04268 0.00036 -0.03719
Cl3 -0.00291 0.00428 -0.01726
Cl4 0.00610 0.00800 0.01606
Cl5 0.00016 -0.00138 -0.00114
Cl6 -0.00047 -0.00012 -0.00109
Cl7 -0.00054 0.00114 0.00131
Cl8 -0.00069 -0.00191 0.00185
Cl9 -0.00171 0.00031 -0.00117
Cl10 -0.00112 -0.00312 -0.00088
Cl11 -0.00093 -0.00135 0.00010
Cl12 0.00028 0.00137 0.00078
Cl13 0.00209 -0.00013 -0.00040
Cl14 0.00091 0.00077 -0.00223
Cl15 0.00193 -0.00198 -0.00050
Cl16 -0.00024 0.00007 -0.00070
Cl17 0.00332 -0.00150 0.00041
Cl18 -0.00003 -0.00044 0.00045
Cl19 0.00057 -0.00110 -0.00027
Cl20 0.00102 0.00058 0.00117
Cl21 -0.00070 -0.00221 -0.00254
Cl22 0.00109 0.00215 -0.00220
Cl23 -0.00188 0.00054 0.00189
Cl24 0.00167 0.00248 0.00019
Cl25 0.00174 -0.00184 -0.00178
Cl26 -0.00012 0.00086 -0.00065
Cl27 0.00021 0.00120 0.00028
Cl28 0.00181 0.00198 0.00119
Cl29 0.00051 0.00048 0.00023
Cl30 0.00042 -0.00045 -0.00131
Cl31 0.00026 0.00239 0.00186
Cl32 -0.00229 -0.00090 -0.00274
Cl33 0.00127 -0.00004 -0.00161
Cl34 -0.00260 -0.00238 -0.00099
Cl35 -0.00092 -0.00141 0.00011
Cl36 -0.00115 -0.00177 -0.00014
Co1 0.00045 -0.00047 -0.00029
Co2 -0.00118 0.00371 0.00224
Cu1 -0.00128 -0.00051 0.00041
Cu2 -0.00061 0.00127 0.00261
Cu3 0.00228 0.00046 0.00010
Cu4 0.00105 -0.00009 -0.00119
Cu5 -0.00007 -0.00042 0.00159
Cu6 -0.00119 0.00055 0.00116
Cu7 -0.00106 -0.00144 -0.00137
Cu8 0.00323 -0.00056 -0.00165
Cu9 0.00158 0.00369 0.00268

Cl2 moved by -0.01500 0.00000 0.00000
B1 -0.00199 -0.00192 0.00209
B2 0.00206 -0.00007 0.00206
Al1 -0.00088 0.00111 -0.00156
Al2 -0.00188 -0.00144 0.00065
Al3 -0.00192 0.00098 -0.00008
P1 -0.03240 0.00719 -0.03677
P2 0.00080 -0.00210 -0.00077
Cl1 -0.00150 -0.00249 0.00229
Cl2 0.04535 0.00117 0.03557
Cl3 0.00165 0.00141 0.02083
Cl4 -0.00785 -0.00607 -0.01585
Cl5 0.00047 -0.00130 -0.00104
Cl6 0.00009 -0.00046 -0.00008
Cl7 0.00015 0.00114 0.00126
Cl8 0.00238 0.00146 0.00024
Cl9 -0.00150 0.00004 -0.00152
Cl10 -0.00065 -0.00321 -0.00119
Cl11 -0.00048 -0.00142 -0.00031
Cl12 0.00056 0.00132 0.00086
Cl13 0.00221 -0.00020 -0.00032
Cl14 0.00128 0.00054 -0.00210
Cl15 0.00178 -0.00201 -0.00019
Cl16 -0.00012 0.00015 -0.00071
Cl17 -0.00381 0.00149 0.00101
Cl18 -0.00022 -0.00006 0.00017
Cl19 0.00011 -0.00061 0.00036
Cl20 0.00015 0.00017 0.00102
Cl21 -0.00081 -0.00196 -0.00239
Cl22 0.00082 0.00225 -0.00184
Cl23 -0.00307 0.00121 0.00165
Cl24 0.00129 0.00225 0.00028
Cl25 0.00172 -0.00143 -0.00197
Cl26 -0.00023 0.00129 -0.00101
Cl27 0.00047 0.00147 0.00016
Cl28 0.00205 0.00195 0.00074
Cl29 0.00046 0.00040 -0.00006
Cl30 -0.00023 -0.00032 -0.00226
Cl31 -0.00146 -0.00122 -0.00136
Cl32 -0.00322 0.00022 0.00116
Cl33 -0.00320 -0.00277 0.00066
Cl34 -0.00268 -0.00225 -0.00140
Cl35 -0.00076 -0.00143 0.00021
Cl36 -0.00084 -0.00126 -0.00010
Co1 0.00166 -0.00053 -0.00092
Co2 -0.00112 0.00406 -0.00029
Cu1 -0.00099 -0.00029 0.00089
Cu2 0.00056 0.00091 -0.00172
Cu3 0.00178 0.00047 0.00044
Cu4 0.00153 0.00010 -0.00069
Cu5 -0.00022 -0.00036 0.00158
Cu6 -0.00092 0.00051 0.00127
Cu7 -0.00099 -0.00135 -0.00055
Cu8 0.00347 -0.00038 -0.00083
Cu9 0.00111 0.00368 0.00242

Cl2 moved by 0.00571 0.01387 -0.00002
B1 -0.00169 -0.00166 0.00239
B2 0.00207 0.00028 0.00213
Al1 -0.00009 0.00054 -0.00083
Al2 -0.00109 -0.00151 -0.00016
Al3 -0.00140 0.00117 -0.00033
P1 0.00517 0.02504 -0.01129
P2 -0.00024 -0.00019 -0.00024
Cl1 -0.00160 -0.00159 0.00117
Cl2 -0.01538 -0.03029 -0.01015
Cl3 -0.00134 -0.00153 0.00352
Cl4 0.01038 0.00197 0.02267
Cl5 0.00028 -0.00097 -0.00101
Cl6 -0.00014 -0.00014 -0.00052
Cl7 -0.00002 0.00122 0.00124
Cl8 0.00144 0.00053 0.00106
Cl9 -0.00161 -0.00006 -0.00125
Cl10 -0.00103 -0.00312 -0.00101
Cl11 -0.00074 -0.00140 -0.00008
Cl12 0.00038 0.00136 0.00077
Cl13 0.00215 -0.00035 -0.00040
Cl14 0.00110 0.00058 -0.00214
Cl15 0.00174 -0.00203 -0.00027
Cl16 -0.00036 0.00000 -0.00075
Cl17 0.00089 -0.00024 0.00054
Cl18 -0.00016 -0.00027 0.00027
Cl19 0.00022 -0.00093 0.00001
Cl20 0.00049 0.00038 0.00111
Cl21 -0.00081 -0.00196 -0.00242
Cl22 0.00091 0.00209 -0.00189
Cl23 -0.00418 0.00122 0.00101
Cl24 0.00134 0.00224 0.00022
Cl25 0.00168 -0.00153 -0.00188
Cl26 -0.00025 0.00122 -0.00092
Cl27 0.00025 0.00140 0.00019
Cl28 0.00181 0.00208 0.00108
Cl29 0.00053 0.00028 0.00002
Cl30 0.00046 -0.00058 -0.00129
Cl31 0.00102 0.00281 0.00265
Cl32 -0.00323 -0.00014 0.00018
Cl33 0.00149 0.00050 -0.00168
Cl34 -0.00269 -0.00227 -0.00137
Cl35 -0.00045 -0.00087 0.00002
Cl36 -0.00082 -0.00150 -0.00002
Co1 0.00148 -0.00043 -0.00104
Co2 -0.00079 0.00420 0.00041
Cu1 -0.00126 -0.00059 0.00058
Cu2 -0.00128 0.00170 -0.00297
Cu3 0.00201 0.00051 0.00034
Cu4 0.00141 0.00010 -0.00081
Cu5 -0.00012 -0.00054 0.00159
Cu6 -0.00108 0.00066 0.00124
Cu7 -0.00108 -0.00125 -0.00056
Cu8 0.00320 -0.00022 -0.00125
Cu9 0.00101 0.00405 0.00214

Cl2 moved by -0.00571 -0.01387 0.00002
B1 -0.00201 -0.00225 0.00231
B2 0.00232 0.00079 0.00166
Al1 0.00120 0.00211 -0.00038
Al2 -0.00156 -0.00174 0.00037
Al3 -0.00192 0.00164 -0.00053
P1 -0.00360 -0.02774 0.01189
P2 -0.00053 -0.00063 -0.00073
Cl1 -0.00047 -0.00407 0.00397
Cl2 0.01881 0.03167 0.00740
Cl3 0.00001 0.00732 0.00033
Cl4 -0.01237 0.00000 -0.02252
Cl5 0.00036 -0.00172 -0.00116
Cl6 -0.00024 -0.00043 -0.00065
Cl7 -0.00037 0.00106 0.00132
Cl8 0.00024 -0.00099 0.00104
Cl9 -0.00160 0.00041 -0.00144
Cl10 -0.00074 -0.00321 -0.00106
Cl11 -0.00067 -0.00137 -0.00013
Cl12 0.00046 0.00133 0.00087
Cl13 0.00215 0.00002 -0.00032
Cl14 0.00108 0.00073 -0.00219
Cl15 0.00196 -0.00197 -0.00042
Cl16 -0.00001 0.00021 -0.00065
Cl17 -0.00157 0.00025 0.00088
Cl18 -0.00010 -0.00022 0.00035
Cl19 0.00046 -0.00077 0.00010
Cl20 0.00067 0.00037 0.00108
Cl21 -0.00069 -0.00221 -0.00251
Cl22 0.00101 0.00231 -0.00216
Cl23 -0.00079 0.00053 0.00251
Cl24 0.00162 0.00250 0.00025
Cl25 0.00177 -0.00175 -0.00186
Cl26 -0.00010 0.00093 -0.00075
Cl27 0.00042 0.00127 0.00025
Cl28 0.00204 0.00186 0.00085
Cl29 0.00045 0.00060 0.00015
Cl30 -0.00027 -0.00019 -0.00229
Cl31 -0.00218 -0.00161 -0.00209
Cl32 -0.00229 -0.00055 -0.00178
Cl33 -0.00344 -0.00333 0.00074
Cl34 -0.00260 -0.00237 -0.00102
Cl35 -0.00124 -0.00202 0.00031
Cl36 -0.00117 -0.00153 -0.00022
Co1 0.00063 -0.00058 -0.00017
Co2 -0.00150 0.00354 0.00156
Cu1 -0.00102 -0.00021 0.00073
Cu2 0.00119 0.00047 0.00386
Cu3 0.00206 0.00042 0.00019
Cu4 0.00117 -0.00008 -0.00105
Cu5 -0.00017 -0.00024 0.00158
Cu6 -0.00103 0.00040 0.00118
Cu7 -0.00098 -0.00154 -0.00136
Cu8 0.00348 -0.00072 -0.00122
Cu9 0.00167 0.00336 0.00295

Cl2 moved by 0.00585 0.00434 0.01311
B1 -0.00225 -0.00117 0.00187
B2 0.00193 0.00306 0.00165
Al1 0.00326 0.00218 0.00134
Al2 -0.00164 -0.00286 -0.00213
Al3 -0.00092 0.00129 -0.00113
P1 0.04211 -0.01477 0.15610
P2 -0.00257 0.00310 0.00082
Cl1 -0.00090 -0.00233 0.00099
Cl2 -0.04600 -0.00531 -0.20166
Cl3 -0.01247 0.00536 0.01668
Cl4 0.01598 0.01350 0.02043
Cl5 0.00005 -0.00150 -0.00118
Cl6 -0.00071 -0.00016 -0.00177
Cl7 -0.00074 0.00115 0.00133
Cl8 -0.00128 -0.00304 0.00175
Cl9 -0.00135 0.00048 -0.00052
Cl10 -0.00089 -0.00283 -0.00031
Cl11 -0.00098 -0.00121 0.00050
Cl12 0.00072 0.00190 0.00126
Cl13 0.00213 -0.00053 -0.00045
Cl14 0.00119 0.00057 -0.00159
Cl15 0.00184 -0.00198 -0.00026
Cl16 -0.00006 0.00007 -0.00047
Cl17 0.00111 -0.00262 0.00034
Cl18 0.00003 -0.00055 0.00027
Cl19 0.00093 -0.00139 -0.00054
Cl20 0.00065 0.00068 0.00133
Cl21 -0.00067 -0.00233 -0.00271
Cl22 0.00073 0.00229 -0.00296
Cl23 0.00008 -0.00015 0.00273
Cl24 0.00159 0.00238 -0.00004
Cl25 0.00151 -0.00131 -0.00136
Cl26 -0.00018 0.00086 -0.00080
Cl27 0.00010 0.00121 0.00042
Cl28 0.00157 0.00215 0.00125
Cl29 0.00043 0.00066 0.00051
Cl30 0.00068 -0.00045 -0.00061
Cl31 0.00219 0.00554 0.00434
Cl32 -0.00572 0.00192 0.00225
Cl33 -0.00077 -0.00288 -0.00096
Cl34 -0.00237 -0.00250 -0.00038
Cl35 -0.00097 -0.00148 -0.00005
Cl36 -0.00139 -0.00232 -0.00034
Co1 0.00004 -0.00040 0.00091
Co2 0.00043 0.00188 0.00225
Cu1 -0.00119 -0.00063 -0.00004
Cu2 -0.00102 0.00367 0.00246
Cu3 0.00293 0.00040 -0.00052
Cu4 0.00014 -0.00036 -0.00210
Cu5 0.00010 -0.00065 0.00160
Cu6 -0.00119 0.00054 0.00092
Cu7 -0.00096 -0.00158 -0.00211
Cu8 0.00340 -0.00076 -0.00252
Cu9 0.00134 0.00324 0.00319

Cl2 moved by -0.00585 -0.00434 -0.01311
B1 -0.00146 -0.00273 0.00284
B2 0.00245 -0.00202 0.00216
Al1 -0.00215 0.00048 -0.00256
Al2 -0.00102 -0.00038 0.00236
Al3 -0.00239 0.00154 0.00026
P1 -0.04341 0.01381 -0.16962
P2 0.00183 -0.00389 -0.00179
Cl1 -0.00111 -0.00350 0.00418
Cl2 0.05214 0.00518 0.21419
Cl3 0.01144 0.00041 -0.01338
Cl4 -0.01837 -0.01184 -0.02086
Cl5 0.00059 -0.00120 -0.00099
Cl6 0.00032 -0.00043 0.00062
Cl7 0.00035 0.00113 0.00124
Cl8 0.00297 0.00260 0.00034
Cl9 -0.00185 -0.00014 -0.00217
Cl10 -0.00088 -0.00351 -0.00176
Cl11 -0.00042 -0.00156 -0.00071
Cl12 0.00013 0.00079 0.00037
Cl13 0.00216 0.00020 -0.00027
Cl14 0.00099 0.00075 -0.00274
Cl15 0.00187 -0.00202 -0.00044
Cl16 -0.00030 0.00015 -0.00093
Cl17 -0.00179 0.00262 0.00108
Cl18 -0.00029 0.00005 0.00035
Cl19 -0.00025 -0.00031 0.00064
Cl20 0.00050 0.00006 0.00086
Cl21 -0.00083 -0.00184 -0.00222
Cl22 0.00120 0.00210 -0.00108
Cl23 -0.00504 0.00191 0.00080
Cl24 0.00137 0.00236 0.00051
Cl25 0.00195 -0.00198 -0.00238
Cl26 -0.00017 0.00129 -0.00086
Cl27 0.00058 0.00146 0.00002
Cl28 0.00228 0.00178 0.00068
Cl29 0.00053 0.00023 -0.00034
Cl30 -0.00049 -0.00031 -0.00298
Cl31 -0.00330 -0.00423 -0.00374
Cl32 0.00014 -0.00257 -0.00383
Cl33 -0.00104 0.00017 -0.00006
Cl34 -0.00291 -0.00212 -0.00202
Cl35 -0.00070 -0.00136 0.00036
Cl36 -0.00059 -0.00071 0.00010
Co1 0.00205 -0.00061 -0.00214
Co2 -0.00273 0.00587 -0.00025
Cu1 -0.00108 -0.00017 0.00134
Cu2 0.00093 -0.00148 -0.00165
Cu3 0.00115 0.00053 0.00105
Cu4 0.00243 0.00035 0.00022
Cu5 -0.00039 -0.00013 0.00157
Cu6 -0.00092 0.00051 0.00150
Cu7 -0.00110 -0.00122 0.00018
Cu8 0.00329 -0.00018 0.00004
Cu9 0.00135 0.00413 0.00192

Cl3 moved by 0.01500 0.00000 0.00000
B1 -0.00112 -0.00292 0.00462
B2 0.00262 -0.00024 0.00221
Al1 0.00264 0.00041 0.00002
Al2 0.00079 -0.00166 0.00205
Al3 -0.00269 0.00444 -0.00042
P1 0.13326 -0.05119 -0.04717
P2 -0.00584 0.00019 -0.00169
Cl1 0.00019 -0.00734 -0.00172
Cl2 -0.00065 0.00084 -0.01357
Cl3 -0.16380 0.05067 0.06404
Cl4 0.01959 0.00799 -0.00356
Cl5 -0.00009 -0.00110 -0.00105
Cl6 -0.00071 0.00068 -0.00049
Cl7 -0.00077 0.00107 0.00141
Cl8 -0.00013 -0.00026 0.00063
Cl9 -0.00038 0.00107 0.00101
Cl10 -0.00130 -0.00166 -0.00066
Cl11 -0.00077 -0.00140 -0.00033
Cl12 -0.00015 0.00125 0.00062
Cl13 0.00206 0.00007 -0.00050
Cl14 0.00023 0.00125 -0.00343
Cl15 0.00260 -0.00232 -0.00136
Cl16 -0.00054 0.00002 -0.00106
Cl17 0.00149 -0.00113 0.00161
Cl18 0.00052 -0.00036 0.00106
Cl19 0.00064 -0.00095 -0.00048
Cl20 0.00367 -0.00016 0.00313
Cl21 -0.00041 -0.00259 -0.00247
Cl22 0.00179 0.00210 -0.00199
Cl23 0.00020 -0.00014 0.00312
Cl24 0.00470 0.00402 0.00008
Cl25 0.00459 -0.00580 -0.00446
Cl26 0.00017 0.00036 -0.00041
Cl27 0.00036 0.00070 0.00014
Cl28 0.00261 0.00154 0.00061
Cl29 0.00061 0.00032 0.00023
Cl30 0.00042 -0.00044 -0.00138
Cl31 -0.00099 0.00044 0.00005
Cl32 -0.00227 -0.00035 -0.00179
Cl33 -0.00100 -0.00101 -0.00075
Cl34 -0.00268 -0.00217 -0.00141
Cl35 -0.00100 -0.00107 0.00009
Cl36 -0.00129 -0.00153 -0.00017
Co1 -0.00150 -0.00053 -0.00061
Co2 -0.00313 0.00401 0.00316
Cu1 -0.00106 -0.00052 0.00039
Cu2 0.00246 0.00198 -0.00075
Cu3 0.00165 0.00057 0.00130
Cu4 0.00173 -0.00013 -0.00061
Cu5 -0.00038 0.00017 0.00160
Cu6 -0.00168 0.00061 0.00161
Cu7 -0.00112 -0.00149 -0.00180
Cu8 0.00335 -0.00030 -0.00117
Cu9 0.00250 0.00398 0.00248

Cl3 moved by -0.01500 0.00000 0.00000
B1 -0.00258 -0.00100 0.00008
B2 0.00177 0.00132 0.00157
Al1 -0.00152 0.00224 -0.00122
Al2 -0.00344 -0.00160 -0.00189
Al3 -0.00065 -0.00156 -0.00044
P1 -0.14134 0.05257 0.05184
P2 0.00505 -0.00099 0.00066
Cl1 -0.00219 0.00153 0.00689
Cl2 0.00391 0.00045 0.01186
Cl3 0.17264 -0.04881 -0.06586
Cl4 -0.02222 -0.00602 0.00440
Cl5 0.00073 -0.00158 -0.00113
Cl6 0.00032 -0.00127 -0.00067
Cl7 0.00038 0.00122 0.00115
Cl8 0.00181 -0.00019 0.00146
Cl9 -0.00285 -0.00074 -0.00375
Cl10 -0.00044 -0.00462 -0.00138
Cl11 -0.00065 -0.00137 0.00014
Cl12 0.00100 0.00143 0.00102
Cl13 0.00224 -0.00040 -0.00021
Cl14 0.00195 0.00007 -0.00091
Cl15 0.00111 -0.00167 0.00066
Cl16 0.00017 0.00020 -0.00035
Cl17 -0.00214 0.00115 -0.00013
Cl18 -0.00077 -0.00014 -0.00043
Cl19 0.00003 -0.00074 0.00060
Cl20 -0.00251 0.00087 -0.00090
Cl21 -0.00109 -0.00157 -0.00245
Cl22 0.00013 0.00229 -0.00205
Cl23 -0.00514 0.00189 0.00040
Cl24 -0.00163 0.00078 0.00038
Cl25 -0.00105 0.00239 0.00061
Cl26 -0.00051 0.00177 -0.00124
Cl27 0.00030 0.00196 0.00030
Cl28 0.00127 0.00238 0.00130
Cl29 0.00036 0.00056 -0.00006
Cl30 -0.00022 -0.00033 -0.00221
Cl31 -0.00022 0.00069 0.00043
Cl32 -0.00324 -0.00033 0.00017
Cl33 -0.00084 -0.00175 -0.00025
Cl34 -0.00260 -0.00247 -0.00098
Cl35 -0.00068 -0.00179 0.00023
Cl36 -0.00070 -0.00150 -0.00007
Co1 0.00358 -0.00051 -0.00061
Co2 0.00082 0.00373 -0.00120
Cu1 -0.00122 -0.00028 0.00092
Cu2 -0.00264 0.00028 0.00174
Cu3 0.00242 0.00036 -0.00074
Cu4 0.00085 0.00016 -0.00128
Cu5 0.00010 -0.00097 0.00157
Cu6 -0.00044 0.00044 0.00083
Cu7 -0.00094 -0.00130 -0.00012
Cu8 0.00333 -0.00064 -0.00130
Cu9 0.00018 0.00341 0.00261

Cl3 moved by 0.00571 0.01387 -0.00002
B1 -0.00173 -0.00185 0.00225
B2 0.00200 0.00016 0.00216
Al1 -0.00008 0.00056 -0.00028
Al2 -0.00100 -0.00122 -0.00025
Al3 -0.00177 0.00235 -0.00027
P1 0.00140 0.02535 0.00082
P2 -0.00044 0.00047 -0.00014
Cl1 -0.00093 -0.00234 0.00304
Cl2 0.00212 -0.00428 -0.00220
Cl3 -0.01905 -0.02580 0.00267
Cl4 0.01815 -0.00469 -0.00457
Cl5 0.00028 -0.00111 -0.00112
Cl6 0.00022 0.00122 -0.00027
Cl7 0.00011 0.00129 0.00122
Cl8 0.00075 -0.00004 0.00140
Cl9 -0.00077 -0.00012 -0.00008
Cl10 0.00159 0.00378 0.00256
Cl11 -0.00086 -0.00142 -0.00007
Cl12 0.00052 0.00133 0.00092
Cl13 0.00214 -0.00016 -0.00035
Cl14 0.00109 0.00071 -0.00250
Cl15 0.00177 -0.00197 -0.00030
Cl16 -0.00022 0.00009 -0.00066
Cl17 0.00029 -0.00011 0.00134
Cl18 -0.00020 -0.00038 0.00013
Cl19 0.00025 -0.00099 -0.00015
Cl20 -0.00118 0.00180 -0.00080
Cl21 -0.00081 -0.00208 -0.00246
Cl22 0.00074 0.00202 -0.00207
Cl23 -0.00401 0.00111 0.00077
Cl24 0.00191 0.00227 0.00008
Cl25 0.00143 -0.00223 -0.00192
Cl26 -0.00014 0.00102 -0.00078
Cl27 0.00017 0.00124 0.00015
Cl28 0.00214 0.00186 0.00082
Cl29 0.00047 0.00041 0.00001
Cl30 0.00024 -0.00042 -0.00146
Cl31 -0.00058 0.00050 0.00035
Cl32 -0.00261 -0.00037 -0.00085
Cl33 -0.00097 -0.00121 -0.00062
Cl34 -0.00265 -0.00220 -0.00135
Cl35 -0.00073 -0.00144 0.00012
Cl36 -0.00087 -0.00140 -0.00008
Co1 0.00180 -0.00015 -0.00075
Co2 -0.00075 0.00403 0.00066
Cu1 -0.00123 -0.00053 0.00061
Cu2 -0.00389 0.00287 0.00179
Cu3 0.00213 0.00035 0.00055
Cu4 0.00124 0.00008 -0.00108
Cu5 0.00007 -0.00076 0.00160
Cu6 -0.00099 0.00051 0.00109
Cu7 -0.00109 -0.00128 -0.00061
Cu8 0.00331 -0.00041 -0.00137
Cu9 0.00126 0.00357 0.00231

Cl3 moved by -0.00571 -0.01387 0.00002
B1 -0.00197 -0.00207 0.00247
B2 0.00240 0.00089 0.00163
Al1 0.00118 0.00208 -0.00093
Al2 -0.00163 -0.00202 0.00047
Al3 -0.00157 0.00050 -0.00059
P1 0.00081 -0.02827 -0.00171
P2 -0.00033 -0.00131 -0.00088
Cl1 -0.00108 -0.00350 0.00209
Cl2 0.00115 0.00553 0.00021
Cl3 0.01728 0.03220 0.00170
Cl4 -0.02029 0.00674 0.00522
Cl5 0.00035 -0.00156 -0.00105
Cl6 -0.00059 -0.00173 -0.00087
Cl7 -0.00050 0.00099 0.00135
Cl8 0.00093 -0.00034 0.00067
Cl9 -0.00243 0.00047 -0.00260
Cl10 -0.00348 -0.01044 -0.00481
Cl11 -0.00055 -0.00135 -0.00014
Cl12 0.00031 0.00134 0.00071
Cl13 0.00216 -0.00017 -0.00037
Cl14 0.00109 0.00060 -0.00185
Cl15 0.00195 -0.00202 -0.00040
Cl16 -0.00014 0.00013 -0.00074
Cl17 -0.00096 0.00014 0.00010
Cl18 -0.00005 -0.00011 0.00050
Cl19 0.00042 -0.00071 0.00026
Cl20 0.00238 -0.00105 0.00303
Cl21 -0.00069 -0.00210 -0.00247
Cl22 0.00119 0.00238 -0.00197
Cl23 -0.00095 0.00064 0.00276
Cl24 0.00108 0.00247 0.00039
Cl25 0.00203 -0.00108 -0.00182
Cl26 -0.00021 0.00112 -0.00088
Cl27 0.00051 0.00142 0.00029
Cl28 0.00173 0.00207 0.00110
Cl29 0.00050 0.00046 0.00016
Cl30 -0.00004 -0.00035 -0.00212
Cl31 -0.00063 0.00063 0.00012
Cl32 -0.00289 -0.00031 -0.00077
Cl33 -0.00088 -0.00154 -0.00038
Cl34 -0.00263 -0.00244 -0.00104
Cl35 -0.00095 -0.00141 0.00020
Cl36 -0.00112 -0.00164 -0.00016
Co1 0.00030 -0.00085 -0.00048
Co2 -0.00156 0.00372 0.00131
Cu1 -0.00104 -0.00027 0.00070
Cu2 0.00381 -0.00071 -0.00087
Cu3 0.00193 0.00058 0.00000
Cu4 0.00135 -0.00007 -0.00078
Cu5 -0.00037 -0.00001 0.00156
Cu6 -0.00113 0.00054 0.00134
Cu7 -0.00097 -0.00151 -0.00131
Cu8 0.00338 -0.00052 -0.00110
Cu9 0.00143 0.00381 0.00278

Cl3 moved by 0.00585 0.00434 0.01311
B1 -0.00173 -0.00191 0.00260
B2 0.00217 0.00086 0.00188
Al1 0.00056 0.00139 -0.00027
Al2 -0.00073 -0.00198 -0.00040
Al3 -0.00159 0.00211 -0.00044
P1 -0.00363 0.00891 0.02617
P2 -0.00089 -0.00030 0.00037
Cl1 -0.00083 -0.00359 0.00119
Cl2 -0.01572 0.00757 0.01517
Cl3 0.00482 -0.01545 -0.04665
Cl4 0.00727 -0.00090 -0.00407
Cl5 0.00032 -0.00133 -0.00112
Cl6 -0.00002 0.00058 -0.00058
Cl7 -0.00006 0.00128 0.00128
Cl8 0.00110 -0.00017 0.00099
Cl9 0.00190 0.00038 0.00328
Cl10 0.00091 0.00251 0.00134
Cl11 -0.00095 -0.00137 0.00006
Cl12 0.00056 0.00151 0.00097
Cl13 0.00211 -0.00012 -0.00042
Cl14 0.00097 0.00056 -0.00181
Cl15 0.00184 -0.00199 -0.00037
Cl16 -0.00029 0.00007 -0.00071
Cl17 0.00109 -0.00024 0.00233
Cl18 -0.00010 -0.00028 0.00031
Cl19 0.00043 -0.00092 -0.00019
Cl20 0.00218 -0.00166 0.00265
Cl21 -0.00080 -0.00212 -0.00250
Cl22 0.00079 0.00218 -0.00225
Cl23 -0.00341 0.00098 0.00139
Cl24 0.00145 0.00220 0.00020
Cl25 0.00077 -0.00145 -0.00125
Cl26 -0.00014 0.00095 -0.00072
Cl27 0.00018 0.00124 0.00021
Cl28 0.00196 0.00191 0.00097
Cl29 0.00050 0.00049 0.00008
Cl30 0.00014 -0.00033 -0.00170
Cl31 -0.00031 0.00077 0.00057
Cl32 -0.00315 0.00005 -0.00049
Cl33 -0.00093 -0.00168 -0.00061
Cl34 -0.00262 -0.00228 -0.00105
Cl35 -0.00083 -0.00150 0.00019
Cl36 -0.00108 -0.00166 -0.00017
Co1 0.00143 -0.00029 -0.00042
Co2 -0.00085 0.00335 0.00145
Cu1 -0.00124 -0.00047 0.00058
Cu2 0.00055 0.00012 0.00041
Cu3 0.00230 0.00042 0.00023
Cu4 0.00107 0.00015 -0.00148
Cu5 0.00008 -0.00072 0.00159
Cu6 -0.00105 0.00043 0.00101
Cu7 -0.00110 -0.00134 -0.00095
Cu8 0.00320 -0.00057 -0.00142
Cu9 0.00141 0.00366 0.00257

Cl3 moved by -0.00585 -0.00434 -0.01311
B1 -0.00197 -0.00201 0.00212
B2 0.00222 0.00020 0.00192
Al1 0.00055 0.00124 -0.00095
Al2 -0.00192 -0.00125 0.00062
Al3 -0.00175 0.00074 -0.00043
P1 0.00557 -0.01185 -0.02724
P2 0.00014 -0.00057 -0.00135
Cl1 -0.00119 -0.00224 0.00395
Cl2 0.01853 -0.00626 -0.01656
Cl3 -0.00627 0.02181 0.05062
Cl4 -0.00899 0.00300 0.00471
Cl5 0.00032 -0.00134 -0.00105
Cl6 -0.00036 -0.00114 -0.00057
Cl7 -0.00034 0.00100 0.00128
Cl8 0.00059 -0.00025 0.00109
Cl9 -0.00528 -0.00004 -0.00618
Cl10 -0.00274 -0.00904 -0.00347
Cl11 -0.00046 -0.00140 -0.00027
Cl12 0.00027 0.00117 0.00065
Cl13 0.00218 -0.00020 -0.00029
Cl14 0.00122 0.00077 -0.00254
Cl15 0.00188 -0.00200 -0.00033
Cl16 -0.00008 0.00015 -0.00070
Cl17 -0.00169 0.00029 -0.00081
Cl18 -0.00015 -0.00021 0.00031
Cl19 0.00024 -0.00077 0.00030
Cl20 -0.00099 0.00238 -0.00045
Cl21 -0.00070 -0.00206 -0.00244
Cl22 0.00114 0.00223 -0.00179
Cl23 -0.00154 0.00077 0.00215
Cl24 0.00152 0.00254 0.00029
Cl25 0.00272 -0.00188 -0.00251
Cl26 -0.00020 0.00119 -0.00094
Cl27 0.00050 0.00142 0.00023
Cl28 0.00191 0.00201 0.00095
Cl29 0.00048 0.00038 0.00009
Cl30 0.00006 -0.00044 -0.00187
Cl31 -0.00090 0.00035 -0.00011
Cl32 -0.00236 -0.00074 -0.00113
Cl33 -0.00092 -0.00108 -0.00039
Cl34 -0.00266 -0.00236 -0.00134
Cl35 -0.00085 -0.00135 0.00013
Cl36 -0.00091 -0.00137 -0.00007
Co1 0.00066 -0.00072 -0.00081
Co2 -0.00146 0.00440 0.00052
Cu1 -0.00104 -0.00033 0.00073
Cu2 -0.00058 0.00202 0.00050
Cu3 0.00176 0.00051 0.00033
Cu4 0.00152 -0.00014 -0.00037
Cu5 -0.00038 -0.00005 0.00158
Cu6 -0.00107 0.00062 0.00142
Cu7 -0.00096 -0.00145 -0.00097
Cu8 0.00349 -0.00037 -0.00105
Cu9 0.00128 0.00373 0.00252

Cl4 moved by 0.01500 0.00000 0.00000
B1 -0.00117 -0.00212 0.00267
B2 0.00069 -0.00127 0.00363
Al1 0.00015 -0.00180 -0.00073
Al2 -0.00087 -0.00149 -0.00204
Al3 -0.00170 0.00188 -0.00001
P1 0.08895 0.08461 0.01033
P2 -0.00213 0.00064 -0.00028
Cl1 -0.00176 -0.00063 0.00475
Cl2 0.00863 0.01022 0.01261
Cl3 0.02072 0.01530 -0.00227
Cl4 -0.12222 -0.10504 -0.01758
Cl5 0.00030 0.00139 -0.00036
Cl6 -0.00013 0.00037 -0.00083
Cl7 -0.00003 0.00147 0.00126
Cl8 0.00159 0.00142 0.00104
Cl9 -0.00156 -0.00002 -0.00205
Cl10 0.00099 -0.00615 -0.00339
Cl11 -0.00095 -0.00142 0.00023
Cl12 0.00049 0.00145 0.00117
Cl13 0.00201 -0.00002 -0.00044
Cl14 0.00079 0.00079 -0.00233
Cl15 0.00162 -0.00199 -0.00029
Cl16 -0.00047 0.00005 -0.00078
Cl17 -0.00026 -0.00075 0.00051
Cl18 0.00001 -0.00043 0.00046
Cl19 0.00028 -0.00121 -0.00043
Cl20 0.00125 0.00066 0.00112
Cl21 -0.00078 -0.00182 -0.00244
Cl22 0.00123 0.00087 -0.00256
Cl23 -0.00293 0.00098 0.00155
Cl24 0.00221 0.00273 0.00025
Cl25 0.00172 -0.00202 -0.00190
Cl26 -0.00016 0.00109 -0.00100
Cl27 0.00020 0.00131 0.00013
Cl28 0.00211 0.00199 0.00087
Cl29 0.00051 0.00037 0.00013
Cl30 0.00282 -0.00071 0.00159
Cl31 -0.00029 0.00117 0.00089
Cl32 -0.00289 -0.00033 -0.00041
Cl33 -0.00058 -0.00037 -0.00231
Cl34 -0.00254 -0.00170 -0.00200
Cl35 -0.00037 -0.00216 -0.00001
Cl36 -0.00044 -0.00115 0.00007
Co1 0.00060 -0.00044 -0.00138
Co2 0.00046 0.00451 0.00061
Cu1 -0.00125 -0.00059 0.00004
Cu2 0.00022 -0.00152 0.00058
Cu3 0.00220 0.00063 0.00032
Cu4 0.00096 -0.00019 -0.00132
Cu5 -0.00011 -0.00078 0.00153
Cu6 -0.00127 0.00080 0.00131
Cu7 -0.00120 -0.00147 -0.00071
Cu8 0.00342 -0.00022 -0.00207
Cu9 0.00093 0.00307 0.00226

Cl4 moved by -0.01500 0.00000 0.00000
B1 -0.00253 -0.00179 0.00203
B2 0.00365 0.00238 0.00016
Al1 0.00095 0.00450 -0.00048
Al2 -0.00180 -0.00173 0.00222
Al3 -0.00162 0.00093 -0.00086
P1 -0.08437 -0.08170 -0.00988
P2 0.00142 -0.00149 -0.00075
Cl1 -0.00024 -0.00520 0.00038
Cl2 -0.00533 -0.00868 -0.01422
Cl3 -0.02109 -0.00904 0.00584
Cl4 0.11640 0.10099 0.01726
Cl5 0.00036 -0.00415 -0.00183
Cl6 -0.00026 -0.00097 -0.00033
Cl7 -0.00035 0.00080 0.00130
Cl8 0.00007 -0.00190 0.00106
Cl9 -0.00166 0.00035 -0.00061
Cl10 -0.00275 -0.00024 0.00128
Cl11 -0.00046 -0.00135 -0.00042
Cl12 0.00036 0.00123 0.00046
Cl13 0.00229 -0.00031 -0.00027
Cl14 0.00139 0.00052 -0.00200
Cl15 0.00210 -0.00200 -0.00041
Cl16 0.00011 0.00017 -0.00062
Cl17 -0.00043 0.00079 0.00092
Cl18 -0.00027 -0.00007 0.00016
Cl19 0.00038 -0.00048 0.00057
Cl20 -0.00011 0.00008 0.00107
Cl21 -0.00073 -0.00234 -0.00250
Cl22 0.00068 0.00357 -0.00146
Cl23 -0.00205 0.00080 0.00196
Cl24 0.00076 0.00200 0.00023
Cl25 0.00173 -0.00127 -0.00185
Cl26 -0.00019 0.00105 -0.00067
Cl27 0.00047 0.00136 0.00032
Cl28 0.00175 0.00194 0.00106
Cl29 0.00046 0.00051 0.00003
Cl30 -0.00271 -0.00005 -0.00529
Cl31 -0.00092 -0.00004 -0.00043
Cl32 -0.00263 -0.00035 -0.00121
Cl33 -0.00125 -0.00241 0.00133
Cl34 -0.00274 -0.00295 -0.00039
Cl35 -0.00130 -0.00067 0.00030
Cl36 -0.00154 -0.00188 -0.00031
Co1 0.00151 -0.00060 0.00016
Co2 -0.00279 0.00322 0.00135
Cu1 -0.00102 -0.00021 0.00129
Cu2 -0.00031 0.00366 0.00035
Cu3 0.00186 0.00030 0.00022
Cu4 0.00162 0.00021 -0.00055
Cu5 -0.00018 -0.00002 0.00163
Cu6 -0.00084 0.00024 0.00112
Cu7 -0.00086 -0.00132 -0.00121
Cu8 0.00326 -0.00073 -0.00038
Cu9 0.00176 0.00432 0.00283

Cl4 moved by 0.00571 0.01387 -0.00002
B1 -0.00078 -0.00180 0.00247
B2 -0.00031 -0.00216 0.00428
Al1 -0.00231 -0.00310 -0.00133
Al2 -0.00110 -0.00129 -0.00325
Al3 -0.00130 0.00160 0.00043
P1 0.12114 0.17347 0.01726
P2 -0.00339 0.00094 0.00102
Cl1 -0.00300 0.00148 0.00723
Cl2 0.01086 0.00257 0.01537
Cl3 0.01395 -0.00086 -0.00187
Cl4 -0.14730 -0.18817 -0.02908
Cl5 0.00083 0.00258 -0.00015
Cl6 0.00027 0.00052 -0.00061
Cl7 0.00073 0.00163 0.00102
Cl8 0.00360 0.00406 -0.00060
Cl9 -0.00117 -0.00060 -0.00216
Cl10 -0.00422 -0.00032 0.00241
Cl11 -0.00111 -0.00151 0.00048
Cl12 0.00064 0.00158 0.00130
Cl13 0.00198 -0.00007 -0.00049
Cl14 0.00078 0.00069 -0.00225
Cl15 0.00127 -0.00196 -0.00002
Cl16 -0.00072 -0.00003 -0.00076
Cl17 -0.00014 -0.00098 0.00034
Cl18 0.00006 -0.00045 0.00027
Cl19 0.00011 -0.00158 -0.00121
Cl20 0.00185 0.00066 0.00114
Cl21 -0.00082 -0.00161 -0.00242
Cl22 0.00009 0.00127 -0.00203
Cl23 -0.00280 0.00068 0.00175
Cl24 0.00196 0.00237 0.00020
Cl25 0.00178 -0.00204 -0.00200
Cl26 -0.00032 0.00135 -0.00122
Cl27 -0.00014 0.00150 0.00016
Cl28 0.00206 0.00214 0.00078
Cl29 0.00057 0.00023 0.00019
Cl30 0.00227 -0.00148 0.00188
Cl31 -0.00021 0.00117 0.00131
Cl32 -0.00271 -0.00050 0.00005
Cl33 -0.00072 0.00017 -0.00245
Cl34 -0.00246 -0.00135 -0.00256
Cl35 -0.00047 0.00215 -0.00426
Cl36 -0.00006 -0.00087 0.00027
Co1 0.00131 -0.00025 -0.00161
Co2 0.00167 0.00519 -0.00052
Cu1 -0.00124 -0.00124 0.00003
Cu2 0.00500 0.00275 0.00109
Cu3 0.00229 0.00074 0.00029
Cu4 0.00081 -0.00015 -0.00163
Cu5 -0.00006 -0.00157 0.00161
Cu6 -0.00138 0.00110 0.00121
Cu7 -0.00128 -0.00139 -0.00026
Cu8 0.00336 0.00009 -0.00283
Cu9 0.00030 0.00266 0.00174

Cl4 moved by -0.00571 -0.01387 0.00002
B1 -0.00293 -0.00210 0.00224
B2 0.00473 0.00321 -0.00054
Al1 0.00339 0.00577 0.00013
Al2 -0.00154 -0.00199 0.00350
Al3 -0.00202 0.00122 -0.00129
P1 -0.10913 -0.16415 -0.01558
P2 0.00265 -0.00180 -0.00204
Cl1 0.00097 -0.00728 -0.00206
Cl2 -0.00742 -0.00123 -0.01692
Cl3 -0.01493 0.00663 0.00556
Cl4 0.13414 0.17816 0.02716
Cl5 -0.00024 -0.00540 -0.00206
Cl6 -0.00065 -0.00111 -0.00055
Cl7 -0.00111 0.00064 0.00154
Cl8 -0.00191 -0.00450 0.00266
Cl9 -0.00205 0.00094 -0.00050
Cl10 0.00249 -0.00600 -0.00452
Cl11 -0.00030 -0.00125 -0.00069
Cl12 0.00020 0.00110 0.00033
Cl13 0.00232 -0.00027 -0.00022
Cl14 0.00141 0.00062 -0.00208
Cl15 0.00244 -0.00204 -0.00068
Cl16 0.00036 0.00025 -0.00064
Cl17 -0.00056 0.00103 0.00109
Cl18 -0.00031 -0.00004 0.00035
Cl19 0.00058 -0.00012 0.00134
Cl20 -0.00070 0.00009 0.00106
Cl21 -0.00068 -0.00257 -0.00251
Cl22 0.00185 0.00310 -0.00202
Cl23 -0.00215 0.00107 0.00179
Cl24 0.00101 0.00237 0.00028
Cl25 0.00168 -0.00125 -0.00175
Cl26 -0.00003 0.00079 -0.00045
Cl27 0.00082 0.00117 0.00028
Cl28 0.00180 0.00179 0.00114
Cl29 0.00040 0.00065 -0.00002
Cl30 -0.00207 0.00075 -0.00548
Cl31 -0.00099 -0.00004 -0.00084
Cl32 -0.00280 -0.00019 -0.00166
Cl33 -0.00113 -0.00290 0.00146
Cl34 -0.00282 -0.00329 0.00020
Cl35 -0.00119 -0.00507 0.00470
Cl36 -0.00193 -0.00216 -0.00052
Co1 0.00076 -0.00074 0.00038
Co2 -0.00396 0.00258 0.00249
Cu1 -0.00103 0.00043 0.00130
Cu2 -0.00491 -0.00029 -0.00016
Cu3 0.00177 0.00018 0.00025
Cu4 0.00177 0.00018 -0.00025
Cu5 -0.00024 0.00079 0.00156
Cu6 -0.00073 -0.00004 0.00122
Cu7 -0.00078 -0.00140 -0.00168
Cu8 0.00332 -0.00103 0.00036
Cu9 0.00239 0.00473 0.00335

Cl4 moved by 0.00585 0.00434 0.01311
B1 -0.00127 -0.00187 0.00255
B2 0.00105 -0.00110 0.00395
Al1 -0.00063 -0.00072 -0.00084
Al2 -0.00173 -0.00203 -0.00145
Al3 -0.00128 0.00167 -0.00017
P1 0.07019 0.08639 0.02762
P2 -0.00233 0.00081 0.00054
Cl1 -0.00164 -0.00160 0.00340
Cl2 0.02072 0.01979 0.01741
Cl3 0.00607 0.00182 -0.00220
Cl4 -0.09437 -0.10677 -0.05415
Cl5 0.00075 0.00103 -0.00055
Cl6 -0.00005 0.00010 -0.00066
Cl7 0.00022 0.00140 0.00117
Cl8 0.00233 0.00191 0.00022
Cl9 -0.00241 -0.00116 0.00376
Cl10 -0.00404 0.00003 0.00178
Cl11 -0.00096 -0.00137 0.00027
Cl12 0.00073 0.00158 0.00110
Cl13 0.00205 -0.00014 -0.00047
Cl14 0.00089 0.00073 -0.00227
Cl15 0.00162 -0.00198 -0.00028
Cl16 -0.00054 -0.00001 -0.00060
Cl17 -0.00030 -0.00084 0.00048
Cl18 0.00001 -0.00044 0.00037
Cl19 0.00032 -0.00125 -0.00099
Cl20 0.00126 0.00053 0.00110
Cl21 -0.00079 -0.00181 -0.00243
Cl22 0.00043 0.00184 -0.00205
Cl23 -0.00304 0.00101 0.00170
Cl24 0.00174 0.00246 0.00028
Cl25 0.00171 -0.00191 -0.00190
Cl26 -0.00025 0.00114 -0.00094
Cl27 -0.00003 0.00142 0.00025
Cl28 0.00188 0.00200 0.00093
Cl29 0.00046 0.00048 0.00006
Cl30 0.00291 -0.00049 0.00149
Cl31 -0.00005 0.00152 0.00117
Cl32 -0.00297 -0.00030 -0.00043
Cl33 -0.00147 -0.00126 0.00058
Cl34 -0.00250 -0.00170 -0.00186
Cl35 -0.00012 -0.00323 0.00062
Cl36 -0.00055 -0.00112 -0.00007
Co1 0.00098 -0.00043 -0.00110
Co2 0.00027 0.00409 0.00066
Cu1 -0.00122 -0.00064 0.00028
Cu2 0.00101 -0.00083 0.00058
Cu3 0.00230 0.00059 0.00023
Cu4 0.00061 -0.00007 -0.00169
Cu5 -0.00006 -0.00113 0.00159
Cu6 -0.00114 0.00067 0.00123
Cu7 -0.00117 -0.00149 -0.00068
Cu8 0.00346 -0.00035 -0.00191
Cu9 0.00099 0.00302 0.00232

Cl4 moved by -0.00585 -0.00434 -0.01311
B1 -0.00244 -0.00205 0.00215
B2 0.00333 0.00211 -0.00014
Al1 0.00172 0.00342 -0.00037
Al2 -0.00093 -0.00118 0.00172
Al3 -0.00205 0.00114 -0.00069
P1 -0.06573 -0.08506 -0.02857
P2 0.00160 -0.00165 -0.00156
Cl1 -0.00037 -0.00423 0.00173
Cl2 -0.01668 -0.01779 -0.01847
Cl3 -0.00734 0.00396 0.00589
Cl4 0.08872 0.10435 0.05473
Cl5 -0.00012 -0.00382 -0.00164
Cl6 -0.00034 -0.00070 -0.00049
Cl7 -0.00061 0.00088 0.00139
Cl8 -0.00065 -0.00237 0.00188
Cl9 -0.00077 0.00155 -0.00661
Cl10 0.00235 -0.00643 -0.00388
Cl11 -0.00044 -0.00140 -0.00049
Cl12 0.00010 0.00110 0.00052
Cl13 0.00225 -0.00019 -0.00025
Cl14 0.00130 0.00059 -0.00207
Cl15 0.00209 -0.00202 -0.00043
Cl16 0.00019 0.00024 -0.00081
Cl17 -0.00039 0.00088 0.00095
Cl18 -0.00027 -0.00006 0.00025
Cl19 0.00036 -0.00045 0.00111
Cl20 -0.00011 0.00021 0.00109
Cl21 -0.00071 -0.00237 -0.00251
Cl22 0.00150 0.00256 -0.00199
Cl23 -0.00194 0.00076 0.00182
Cl24 0.00122 0.00227 0.00020
Cl25 0.00175 -0.00138 -0.00185
Cl26 -0.00010 0.00100 -0.00072
Cl27 0.00071 0.00125 0.00019
Cl28 0.00198 0.00193 0.00099
Cl29 0.00051 0.00040 0.00011
Cl30 -0.00285 -0.00027 -0.00520
Cl31 -0.00116 -0.00039 -0.00071
Cl32 -0.00254 -0.00038 -0.00118
Cl33 -0.00039 -0.00148 -0.00156
Cl34 -0.00278 -0.00293 -0.00054
Cl35 -0.00156 0.00037 -0.00031
Cl36 -0.00143 -0.00190 -0.00017
Co1 0.00112 -0.00057 -0.00013
Co2 -0.00258 0.00366 0.00131
Cu1 -0.00105 -0.00016 0.00105
Cu2 -0.00108 0.00297 0.00032
Cu3 0.00176 0.00033 0.00031
Cu4 0.00199 0.00007 -0.00016
Cu5 -0.00023 0.00037 0.00158
Cu6 -0.00097 0.00038 0.00120
Cu7 -0.00089 -0.00130 -0.00124
Cu8 0.00323 -0.00060 -0.00055
Cu9 0.00170 0.00436 0.00277

Cl5 moved by 0.01500 0.00000 0.00000
B1 -0.00196 -0.00194 0.00245
B2 0.00281 0.00032 0.00154
Al1 0.01793 -0.03232 -0.00607
Al2 -0.00041 -0.00250 0.00100
Al3 -0.00384 0.00198 -0.00066
P1 0.00171 -0.00108 -0.00016
P2 -0.00045 -0.00013 0.00004
Cl1 -0.00110 -0.00302 0.00254
Cl2 0.00146 0.00065 -0.00117
Cl3 -0.00103 0.00301 0.00200
Cl4 -0.00089 0.00164 0.00060
Cl5 -0.03764 0.04071 -0.00315
Cl6 -0.00091 -0.00555 0.00223
Cl7 0.00499 -0.00576 -0.00384
Cl8 0.00089 0.00545 0.00298
Cl9 -0.00179 0.00050 -0.00133
Cl10 0.00406 -0.00065 -0.00349
Cl11 -0.00059 -0.00132 -0.00034
Cl12 0.00098 0.00117 -0.00004
Cl13 0.00215 -0.00023 -0.00041
Cl14 0.00111 0.00063 -0.00217
Cl15 0.00194 -0.00204 -0.00035
Cl16 -0.00021 0.00013 -0.00073
Cl17 -0.00029 -0.00014 0.00054
Cl18 -0.00028 -0.00020 0.00024
Cl19 0.00036 -0.00083 -0.00005
Cl20 0.00052 0.00032 0.00103
Cl21 -0.00038 -0.00218 -0.00239
Cl22 0.00110 0.00215 -0.00194
Cl23 -0.00226 0.00083 0.00164
Cl24 0.00172 0.00211 0.00025
Cl25 0.00215 -0.00203 -0.00185
Cl26 0.00472 0.00133 -0.00046
Cl27 0.00121 0.00172 0.00044
Cl28 0.00679 0.00273 0.00449
Cl29 0.00086 -0.00005 0.00021
Cl30 0.00088 -0.00413 0.00048
Cl31 -0.00068 0.00056 0.00050
Cl32 -0.00267 -0.00042 -0.00073
Cl33 -0.00096 -0.00113 -0.00035
Cl34 -0.00272 -0.00234 -0.00117
Cl35 -0.00076 -0.00114 0.00110
Cl36 -0.00116 -0.00147 -0.00101
Co1 0.00044 -0.00010 -0.00055
Co2 -0.00140 0.00393 0.00095
Cu1 -0.00007 -0.00293 0.00555
Cu2 -0.00045 0.00078 0.00085
Cu3 0.00185 0.00051 0.00021
Cu4 0.00134 -0.00007 -0.00101
Cu5 -0.00149 -0.00061 0.00130
Cu6 -0.00156 0.00120 0.00117
Cu7 -0.00118 -0.00135 -0.00101
Cu8 0.00328 -0.00030 -0.00184
Cu9 0.00190 0.00359 0.00197

Cl5 moved by -0.01500 0.00000 0.00000
B1 -0.00174 -0.00197 0.00225
B2 0.00157 0.00074 0.00224
Al1 -0.01736 0.03511 0.00493
Al2 -0.00220 -0.00071 -0.00077
Al3 0.00051 0.00082 -0.00019
P1 -0.00044 -0.00147 -0.00034
P2 -0.00030 -0.00073 -0.00104
Cl1 -0.00093 -0.00276 0.00264
Cl2 0.00177 0.00061 -0.00068
Cl3 -0.00021 0.00274 0.00172
Cl4 -0.00083 0.00045 -0.00003
Cl5 0.03873 -0.04363 0.00118
Cl6 0.00049 0.00495 -0.00339
Cl7 -0.00534 0.00795 0.00633
Cl8 0.00084 -0.00586 -0.00089
Cl9 -0.00143 -0.00017 -0.00136
Cl10 -0.00563 -0.00559 0.00134
Cl11 -0.00082 -0.00146 0.00013
Cl12 -0.00019 0.00150 0.00171
Cl13 0.00215 -0.00010 -0.00031
Cl14 0.00107 0.00068 -0.00216
Cl15 0.00177 -0.00195 -0.00034
Cl16 -0.00015 0.00009 -0.00068
Cl17 -0.00040 0.00019 0.00089
Cl18 0.00003 -0.00030 0.00038
Cl19 0.00031 -0.00087 0.00016
Cl20 0.00063 0.00043 0.00117
Cl21 -0.00113 -0.00199 -0.00255
Cl22 0.00082 0.00225 -0.00210
Cl23 -0.00272 0.00093 0.00188
Cl24 0.00124 0.00262 0.00023
Cl25 0.00131 -0.00125 -0.00190
Cl26 -0.00528 0.00080 -0.00120
Cl27 -0.00054 0.00095 -0.00001
Cl28 -0.00297 0.00118 -0.00262
Cl29 0.00011 0.00093 -0.00004
Cl30 -0.00068 0.00339 -0.00406
Cl31 -0.00053 0.00056 -0.00003
Cl32 -0.00284 -0.00027 -0.00088
Cl33 -0.00089 -0.00162 -0.00065
Cl34 -0.00256 -0.00230 -0.00121
Cl35 -0.00091 -0.00171 -0.00075
Cl36 -0.00082 -0.00156 0.00076
Co1 0.00168 -0.00092 -0.00068
Co2 -0.00089 0.00382 0.00100
Cu1 -0.00209 0.00222 -0.00437
Cu2 0.00039 0.00133 0.00008
Cu3 0.00221 0.00042 0.00034
Cu4 0.00125 0.00009 -0.00085
Cu5 0.00121 -0.00017 0.00186
Cu6 -0.00055 -0.00014 0.00126
Cu7 -0.00088 -0.00144 -0.00091
Cu8 0.00340 -0.00063 -0.00062
Cu9 0.00077 0.00379 0.00312

Cl5 moved by 0.00571 0.01387 -0.00002
B1 -0.00178 -0.00219 0.00200
B2 0.00226 0.00072 0.00101
Al1 -0.02371 0.11841 0.01797
Al2 -0.00264 -0.00363 0.00059
Al3 -0.00056 0.00217 -0.00059
P1 -0.00046 -0.00400 0.00011
P2 0.00079 -0.00054 -0.00147
Cl1 -0.00059 -0.00277 0.00216
Cl2 0.00152 0.00103 -0.00128
Cl3 -0.00055 0.00306 0.00178
Cl4 0.00173 0.00425 0.00087
Cl5 0.02341 -0.15293 -0.01592
Cl6 -0.00422 0.00790 -0.00646
Cl7 -0.00516 0.00310 0.00422
Cl8 0.00653 0.01454 0.00604
Cl9 -0.00168 0.00096 -0.00131
Cl10 0.00347 -0.00205 -0.00258
Cl11 -0.00018 -0.00112 -0.00043
Cl12 0.00287 0.00228 -0.00336
Cl13 0.00211 -0.00001 -0.00017
Cl14 0.00104 0.00079 -0.00213
Cl15 0.00180 -0.00195 -0.00030
Cl16 -0.00008 0.00013 -0.00062
Cl17 -0.00059 0.00027 0.00115
Cl18 -0.00011 -0.00028 0.00050
Cl19 0.00019 -0.00141 0.00028
Cl20 0.00022 0.00033 0.00107
Cl21 -0.00107 -0.00226 -0.00249
Cl22 0.00103 0.00236 -0.00214
Cl23 -0.00180 0.00107 0.00195
Cl24 0.00112 0.00286 0.00066
Cl25 0.00172 -0.00159 -0.00191
Cl26 0.00143 0.00055 -0.00071
Cl27 -0.00004 0.00097 0.00019
Cl28 0.00221 0.00259 0.00098
Cl29 -0.00002 0.00127 -0.00035
Cl30 -0.00336 0.00804 -0.00572
Cl31 -0.00047 0.00067 -0.00044
Cl32 -0.00290 -0.00017 -0.00114
Cl33 -0.00094 -0.00160 -0.00051
Cl34 -0.00262 -0.00254 -0.00078
Cl35 -0.00071 -0.00134 0.00083
Cl36 -0.00088 -0.00181 -0.00020
Co1 0.00124 -0.00085 -0.00054
Co2 -0.00147 0.00346 0.00164
Cu1 -0.00223 -0.00155 0.00022
Cu2 -0.00220 0.00065 0.00189
Cu3 0.00204 0.00008 0.00033
Cu4 0.00119 -0.00007 -0.00072
Cu5 0.00031 0.00082 0.00164
Cu6 -0.00028 -0.00050 0.00128
Cu7 -0.00103 -0.00163 -0.00116
Cu8 0.00351 -0.00085 0.00030
Cu9 0.00061 0.00430 0.00378

Cl5 moved by -0.00571 -0.01387 0.00002
B1 -0.00193 -0.00172 0.00270
B2 0.00214 0.00035 0.00278
Al1 0.02762 -0.12254 -0.02049
Al2 0.00002 0.00042 -0.00034
Al3 -0.00281 0.00066 -0.00027
P1 0.00170 0.00148 -0.00062
P2 -0.00153 -0.00031 0.00046
Cl1 -0.00144 -0.00301 0.00302
Cl2 0.00171 0.00024 -0.00055
Cl3 -0.00069 0.00269 0.00195
Cl4 -0.00337 -0.00207 -0.00028
Cl5 -0.02563 0.15713 0.01531
Cl6 0.00392 -0.00860 0.00538
Cl7 0.00476 -0.00076 -0.00164
Cl8 -0.00494 -0.01531 -0.00410
Cl9 -0.00153 -0.00063 -0.00138
Cl10 -0.00513 -0.00427 0.00046
Cl11 -0.00123 -0.00165 0.00022
Cl12 -0.00205 0.00037 0.00499
Cl13 0.00219 -0.00031 -0.00055
Cl14 0.00115 0.00052 -0.00220
Cl15 0.00191 -0.00205 -0.00039
Cl16 -0.00028 0.00009 -0.00078
Cl17 -0.00011 -0.00023 0.00028
Cl18 -0.00015 -0.00022 0.00012
Cl19 0.00048 -0.00029 -0.00017
Cl20 0.00093 0.00042 0.00113
Cl21 -0.00043 -0.00190 -0.00244
Cl22 0.00089 0.00203 -0.00190
Cl23 -0.00319 0.00070 0.00157
Cl24 0.00183 0.00188 -0.00019
Cl25 0.00175 -0.00170 -0.00184
Cl26 -0.00178 0.00160 -0.00094
Cl27 0.00073 0.00170 0.00025
Cl28 0.00174 0.00136 0.00098
Cl29 0.00099 -0.00038 0.00051
Cl30 0.00349 -0.00868 0.00211
Cl31 -0.00073 0.00045 0.00091
Cl32 -0.00261 -0.00051 -0.00046
Cl33 -0.00091 -0.00115 -0.00049
Cl34 -0.00266 -0.00210 -0.00161
Cl35 -0.00097 -0.00152 -0.00050
Cl36 -0.00111 -0.00122 -0.00006
Co1 0.00088 -0.00017 -0.00069
Co2 -0.00082 0.00429 0.00031
Cu1 -0.00018 0.00076 0.00087
Cu2 0.00217 0.00146 -0.00099
Cu3 0.00202 0.00085 0.00021
Cu4 0.00140 0.00009 -0.00114
Cu5 -0.00060 -0.00160 0.00153
Cu6 -0.00182 0.00154 0.00115
Cu7 -0.00102 -0.00117 -0.00076
Cu8 0.00318 -0.00009 -0.00276
Cu9 0.00208 0.00307 0.00131

Cl5 moved by 0.00585 0.00434 0.01311
B1 -0.00192 -0.00236 0.00186
B2 0.00199 -0.00047 0.00024
Al1 -0.00900 0.05544 0.01848
Al2 -0.00026 -0.00145 0.00163
Al3 -0.00255 0.00184 0.00118
P1 0.00042 -0.00245 -0.00004
P2 0.00012 -0.00036 -0.00110
Cl1 -0.00118 -0.00295 0.00249
Cl2 0.00150 0.00085 -0.00120
Cl3 -0.00067 0.00292 0.00183
Cl4 0.00059 0.00285 0.00059
Cl5 -0.00419 -0.05279 -0.06020
Cl6 0.00049 -0.00649 0.00055
Cl7 -0.00489 0.00435 0.00231
Cl8 0.00447 0.01034 0.00235
Cl9 -0.00168 0.00025 -0.00141
Cl10 0.00039 -0.00267 -0.00237
Cl11 -0.00087 -0.00138 -0.00027
Cl12 -0.00310 -0.00052 0.00634
Cl13 0.00212 0.00008 -0.00024
Cl14 0.00111 0.00069 -0.00200
Cl15 0.00175 -0.00190 -0.00020
Cl16 -0.00001 0.00027 -0.00060
Cl17 -0.00051 0.00022 0.00071
Cl18 -0.00002 -0.00034 0.00042
Cl19 0.00024 -0.00122 0.00025
Cl20 0.00043 0.00034 0.00112
Cl21 -0.00080 -0.00221 -0.00267
Cl22 0.00097 0.00221 -0.00204
Cl23 -0.00209 0.00093 0.00166
Cl24 0.00147 0.00251 0.00000
Cl25 0.00186 -0.00180 -0.00204
Cl26 0.00106 0.00104 -0.00146
Cl27 0.00040 0.00132 0.00007
Cl28 0.00865 0.00266 0.00561
Cl29 0.00039 0.00037 0.00037
Cl30 0.00041 -0.00096 -0.00006
Cl31 -0.00061 0.00056 0.00033
Cl32 -0.00283 -0.00036 -0.00075
Cl33 -0.00097 -0.00086 -0.00025
Cl34 -0.00252 -0.00259 -0.00039
Cl35 -0.00048 -0.00089 0.00201
Cl36 -0.00118 -0.00133 0.00386
Co1 0.00090 -0.00045 -0.00034
Co2 -0.00108 0.00383 0.00077
Cu1 0.00584 -0.01099 0.01854
Cu2 -0.00111 0.00111 0.00174
Cu3 0.00207 0.00037 0.00029
Cu4 0.00116 0.00002 -0.00107
Cu5 0.00023 0.00024 0.00191
Cu6 -0.00087 0.00030 0.00127
Cu7 -0.00098 -0.00144 -0.00114
Cu8 0.00349 -0.00070 -0.00117
Cu9 0.00185 0.00403 0.00220

Cl5 moved by -0.00585 -0.00434 -0.01311
B1 -0.00178 -0.00155 0.00284
B2 0.00240 0.00152 0.00352
Al1 0.01052 -0.05303 -0.01915
Al2 -0.00234 -0.00176 -0.00138
Al3 -0.00081 0.00096 -0.00204
P1 0.00082 -0.00010 -0.00046
P2 -0.00086 -0.00050 0.00009
Cl1 -0.00085 -0.00284 0.00269
Cl2 0.00173 0.00041 -0.00063
Cl3 -0.00056 0.00283 0.00189
Cl4 -0.00227 -0.00072 -0.00003
Cl5 0.00492 0.04948 0.05876
Cl6 -0.00089 0.00590 -0.00173
Cl7 0.00455 -0.00208 0.00027
Cl8 -0.00283 -0.01096 -0.00025
Cl9 -0.00154 0.00009 -0.00128
Cl10 -0.00218 -0.00366 0.00027
Cl11 -0.00055 -0.00140 0.00006
Cl12 0.00399 0.00322 -0.00481
Cl13 0.00218 -0.00040 -0.00047
Cl14 0.00108 0.00062 -0.00233
Cl15 0.00196 -0.00209 -0.00049
Cl16 -0.00035 -0.00005 -0.00080
Cl17 -0.00018 -0.00017 0.00071
Cl18 -0.00023 -0.00015 0.00020
Cl19 0.00042 -0.00049 -0.00012
Cl20 0.00073 0.00042 0.00107
Cl21 -0.00071 -0.00196 -0.00226
Cl22 0.00095 0.00218 -0.00200
Cl23 -0.00290 0.00083 0.00185
Cl24 0.00148 0.00222 0.00048
Cl25 0.00160 -0.00149 -0.00171
Cl26 -0.00141 0.00111 -0.00021
Cl27 0.00029 0.00135 0.00037
Cl28 -0.00493 0.00124 -0.00382
Cl29 0.00059 0.00050 -0.00019
Cl30 -0.00021 0.00017 -0.00352
Cl31 -0.00060 0.00056 0.00014
Cl32 -0.00268 -0.00033 -0.00085
Cl33 -0.00089 -0.00188 -0.00075
Cl34 -0.00276 -0.00205 -0.00198
Cl35 -0.00117 -0.00194 -0.00160
Cl36 -0.00083 -0.00170 -0.00396
Co1 0.00122 -0.00056 -0.00088
Co2 -0.00121 0.00393 0.00117
Cu1 -0.00854 0.01122 -0.01848
Cu2 0.00107 0.00100 -0.00082
Cu3 0.00199 0.00056 0.00025
Cu4 0.00142 0.00000 -0.00080
Cu5 -0.00053 -0.00101 0.00126
Cu6 -0.00125 0.00077 0.00115
Cu7 -0.00107 -0.00134 -0.00078
Cu8 0.00319 -0.00022 -0.00132
Cu9 0.00082 0.00337 0.00289

Cl6 moved by 0.01500 0.00000 0.00000
B1 -0.00233 -0.00238 0.00241
B2 0.00311 0.00072 0.00130
Al1 0.02202 -0.01705 0.03424
Al2 -0.00107 -0.00188 0.00020
Al3 -0.00248 0.00147 -0.00051
P1 0.00181 -0.00259 0.00044
P2 -0.00062 0.00028 -0.00014
Cl1 0.00933 -0.00172 0.00040
Cl2 0.00133 0.00080 -0.00144
Cl3 -0.00114 0.00353 0.00208
Cl4 -0.00080 0.00151 0.00026
Cl5 -0.00036 -0.00545 0.00138
Cl6 -0.05834 0.03193 -0.01517
Cl7 0.00008 0.00267 -0.00420
Cl8 0.00582 0.00053 0.00952
Cl9 -0.00168 0.00034 -0.00130
Cl10 -0.00104 -0.00295 -0.00116
Cl11 -0.00072 -0.00135 -0.00010
Cl12 0.00026 0.00134 0.00098
Cl13 0.00213 -0.00015 -0.00034
Cl14 0.00117 0.00072 -0.00214
Cl15 0.00222 -0.00210 -0.00063
Cl16 0.00007 0.00032 -0.00072
Cl17 -0.00025 -0.00027 0.00029
Cl18 -0.00010 -0.00041 0.00047
Cl19 0.00038 -0.00081 -0.00004
Cl20 0.00052 0.00016 0.00100
Cl21 0.00442 -0.00073 -0.00324
Cl22 0.00151 0.00241 -0.00172
Cl23 -0.00192 0.00086 0.00163
Cl24 0.00453 -0.00014 -0.00212
Cl25 0.00184 -0.00174 -0.00188
Cl26 0.00018 0.00100 -0.00078
Cl27 0.00062 0.00148 0.00028
Cl28 0.00218 0.00181 0.00091
Cl29 0.00049 0.00037 0.00019
Cl30 0.00037 -0.00094 -0.00171
Cl31 0.00006 -0.00004 -0.00173
Cl32 -0.00284 -0.00027 -0.00103
Cl33 -0.00111 -0.00134 -0.00037
Cl34 -0.00269 -0.00236 -0.00102
Cl35 -0.00109 -0.00112 0.00052
Cl36 0.00012 -0.00424 -0.00224
Co1 -0.00054 0.00028 -0.00065
Co2 -0.00205 0.00319 0.00229
Cu1 -0.00129 -0.00001 0.00017
Cu2 -0.00066 0.00077 0.00083
Cu3 0.00197 0.00044 0.00029
Cu4 0.00120 -0.00008 -0.00118
Cu5 -0.00057 -0.00110 0.00199
Cu6 -0.00122 0.00063 0.00157
Cu7 -0.00112 -0.00141 -0.00107
Cu8 0.00342 -0.00031 -0.00150
Cu9 0.01488 -0.00461 -0.01555

Cl6 moved by -0.01500 0.00000 0.00000
B1 -0.00138 -0.00154 0.00229
B2 0.00131 0.00036 0.00250
Al1 -0.02033 0.01966 -0.03538
Al2 -0.00156 -0.00134 0.00003
Al3 -0.00085 0.00134 -0.00034
P1 -0.00055 0.00004 -0.00095
P2 -0.00015 -0.00111 -0.00084
Cl1 -0.01163 -0.00407 0.00484
Cl2 0.00189 0.00047 -0.00040
Cl3 -0.00011 0.00223 0.00165
Cl4 -0.00092 0.00057 0.00030
Cl5 0.00104 0.00277 -0.00355
Cl6 0.05780 -0.03296 0.01301
Cl7 -0.00048 -0.00038 0.00674
Cl8 -0.00416 -0.00098 -0.00758
Cl9 -0.00153 0.00000 -0.00139
Cl10 -0.00073 -0.00338 -0.00092
Cl11 -0.00069 -0.00142 -0.00011
Cl12 0.00057 0.00134 0.00065
Cl13 0.00217 -0.00018 -0.00038
Cl14 0.00102 0.00060 -0.00219
Cl15 0.00148 -0.00189 -0.00007
Cl16 -0.00043 -0.00009 -0.00069
Cl17 -0.00043 0.00030 0.00111
Cl18 -0.00015 -0.00008 0.00015
Cl19 0.00029 -0.00089 0.00015
Cl20 0.00064 0.00059 0.00119
Cl21 -0.00572 -0.00337 -0.00173
Cl22 0.00041 0.00199 -0.00231
Cl23 -0.00306 0.00091 0.00189
Cl24 -0.00150 0.00479 0.00252
Cl25 0.00162 -0.00155 -0.00187
Cl26 -0.00052 0.00115 -0.00089
Cl27 0.00006 0.00119 0.00016
Cl28 0.00169 0.00212 0.00101
Cl29 0.00048 0.00050 -0.00003
Cl30 -0.00017 0.00016 -0.00187
Cl31 -0.00127 0.00117 0.00219
Cl32 -0.00267 -0.00042 -0.00058
Cl33 -0.00074 -0.00142 -0.00063
Cl34 -0.00260 -0.00227 -0.00137
Cl35 -0.00060 -0.00173 -0.00019
Cl36 -0.00212 0.00124 0.00200
Co1 0.00264 -0.00128 -0.00058
Co2 -0.00025 0.00457 -0.00036
Cu1 -0.00099 -0.00079 0.00114
Cu2 0.00059 0.00133 0.00008
Cu3 0.00208 0.00049 0.00026
Cu4 0.00140 0.00010 -0.00068
Cu5 0.00029 0.00032 0.00119
Cu6 -0.00090 0.00042 0.00086
Cu7 -0.00094 -0.00137 -0.00084
Cu8 0.00326 -0.00062 -0.00097
Cu9 -0.01261 0.01243 0.02175

Cl6 moved by 0.00571 0.01387 -0.00002
B1 -0.00170 -0.00146 0.00258
B2 0.00199 0.00024 0.00107
Al1 -0.00679 0.02742 -0.03513
Al2 -0.00175 -0.00258 0.00044
Al3 -0.00133 0.00113 -0.00062
P1 -0.00089 -0.00259 0.00017
P2 0.00023 -0.00111 -0.00062
Cl1 0.00260 -0.00282 0.00205
Cl2 0.00166 0.00077 -0.00107
Cl3 0.00007 0.00419 0.00208
Cl4 -0.00022 0.00177 0.00024
Cl5 -0.00486 0.00740 -0.00799
Cl6 0.00776 -0.03832 0.03786
Cl7 0.00090 0.00039 -0.00291
Cl8 0.00336 -0.00217 0.00526
Cl9 -0.00170 0.00054 -0.00144
Cl10 -0.00081 -0.00287 -0.00115
Cl11 -0.00053 -0.00128 -0.00024
Cl12 0.00072 0.00172 0.00052
Cl13 0.00214 -0.00048 -0.00043
Cl14 0.00106 0.00061 -0.00232
Cl15 0.00198 -0.00211 -0.00047
Cl16 -0.00036 -0.00010 -0.00075
Cl17 -0.00048 0.00052 0.00103
Cl18 -0.00035 0.00003 0.00009
Cl19 0.00020 -0.00094 0.00016
Cl20 0.00051 0.00038 0.00111
Cl21 0.00255 -0.00184 -0.00271
Cl22 0.00114 0.00226 -0.00196
Cl23 -0.00227 0.00083 0.00191
Cl24 0.00001 0.00309 0.00143
Cl25 0.00167 -0.00141 -0.00188
Cl26 -0.00028 0.00103 -0.00076
Cl27 0.00035 0.00135 0.00028
Cl28 0.00157 0.00200 0.00087
Cl29 0.00053 0.00044 -0.00003
Cl30 -0.00020 0.00069 -0.00245
Cl31 -0.00064 0.00106 -0.00327
Cl32 -0.00276 -0.00026 -0.00105
Cl33 -0.00088 -0.00109 -0.00041
Cl34 -0.00260 -0.00249 -0.00089
Cl35 -0.00080 -0.00066 0.00074
Cl36 -0.00225 0.00211 0.00121
Co1 0.00107 0.00026 -0.00072
Co2 -0.00166 0.00358 0.00174
Cu1 -0.00060 -0.00142 0.00231
Cu2 -0.00018 0.00109 0.00027
Cu3 0.00199 0.00038 0.00032
Cu4 0.00142 0.00018 -0.00065
Cu5 -0.00060 -0.00077 0.00154
Cu6 -0.00108 0.00063 0.00106
Cu7 -0.00107 -0.00132 -0.00109
Cu8 0.00310 -0.00042 -0.00065
Cu9 -0.00093 0.00244 0.00531

Cl6 moved by -0.00571 -0.01387 0.00002
B1 -0.00200 -0.00245 0.00211
B2 0.00240 0.00083 0.00272
Al1 0.00760 -0.02523 0.03365
Al2 -0.00089 -0.00064 -0.00021
Al3 -0.00200 0.00168 -0.00023
P1 0.00218 0.00005 -0.00067
P2 -0.00099 0.00027 -0.00036
Cl1 -0.00460 -0.00294 0.00313
Cl2 0.00156 0.00048 -0.00077
Cl3 -0.00134 0.00149 0.00163
Cl4 -0.00150 0.00030 0.00032
Cl5 0.00539 -0.00997 0.00570
Cl6 -0.00804 0.03827 -0.03849
Cl7 -0.00131 0.00187 0.00550
Cl8 -0.00162 0.00177 -0.00314
Cl9 -0.00151 -0.00020 -0.00125
Cl10 -0.00097 -0.00347 -0.00093
Cl11 -0.00088 -0.00149 0.00003
Cl12 0.00011 0.00096 0.00111
Cl13 0.00216 0.00016 -0.00029
Cl14 0.00113 0.00070 -0.00202
Cl15 0.00173 -0.00188 -0.00022
Cl16 0.00000 0.00032 -0.00066
Cl17 -0.00020 -0.00049 0.00039
Cl18 0.00010 -0.00053 0.00053
Cl19 0.00047 -0.00075 -0.00006
Cl20 0.00065 0.00038 0.00109
Cl21 -0.00398 -0.00232 -0.00222
Cl22 0.00079 0.00213 -0.00209
Cl23 -0.00271 0.00094 0.00160
Cl24 0.00296 0.00165 -0.00097
Cl25 0.00179 -0.00187 -0.00186
Cl26 -0.00007 0.00112 -0.00090
Cl27 0.00033 0.00132 0.00016
Cl28 0.00229 0.00193 0.00105
Cl29 0.00044 0.00044 0.00020
Cl30 0.00040 -0.00146 -0.00113
Cl31 -0.00056 0.00007 0.00374
Cl32 -0.00275 -0.00043 -0.00055
Cl33 -0.00097 -0.00166 -0.00059
Cl34 -0.00268 -0.00215 -0.00150
Cl35 -0.00086 -0.00216 -0.00040
Cl36 0.00027 -0.00517 -0.00146
Co1 0.00104 -0.00128 -0.00051
Co2 -0.00064 0.00417 0.00021
Cu1 -0.00168 0.00062 -0.00098
Cu2 0.00011 0.00103 0.00066
Cu3 0.00207 0.00055 0.00022
Cu4 0.00116 -0.00017 -0.00122
Cu5 0.00032 -0.00001 0.00162
Cu6 -0.00103 0.00042 0.00137
Cu7 -0.00099 -0.00147 -0.00083
Cu8 0.00359 -0.00052 -0.00183
Cu9 0.00373 0.00479 -0.00041

Cl6 moved by 0.00585 0.00434 0.01311
B1 -0.00247 -0.00319 0.00117
B2 0.00099 -0.00073 0.00000
Al1 0.02957 -0.03651 0.09151
Al2 -0.00110 -0.00088 -0.00058
Al3 -0.00213 0.00198 -0.00016
P1 0.00171 -0.00252 0.00163
P2 -0.00081 0.00112 0.00009
Cl1 -0.00219 -0.00316 0.00271
Cl2 0.00111 0.00097 -0.00219
Cl3 -0.00046 0.00371 0.00186
Cl4 -0.00086 0.00146 0.00025
Cl5 0.00100 -0.00636 -0.00030
Cl6 -0.02475 0.03574 -0.13370
Cl7 -0.00461 -0.00159 0.00919
Cl8 0.01181 0.00028 0.01212
Cl9 -0.00142 -0.00007 -0.00100
Cl10 -0.00099 -0.00356 -0.00083
Cl11 -0.00086 -0.00141 0.00014
Cl12 0.00032 0.00095 0.00113
Cl13 0.00207 0.00051 0.00001
Cl14 0.00128 0.00068 -0.00169
Cl15 0.00170 -0.00178 -0.00005
Cl16 0.00051 0.00079 -0.00043
Cl17 -0.00041 -0.00002 -0.00013
Cl18 0.00028 -0.00076 0.00050
Cl19 0.00065 -0.00098 -0.00015
Cl20 0.00027 -0.00006 0.00098
Cl21 0.00122 -0.00150 -0.00351
Cl22 0.00089 0.00216 -0.00220
Cl23 -0.00187 0.00093 0.00159
Cl24 -0.00002 0.00353 0.00019
Cl25 0.00179 -0.00186 -0.00185
Cl26 0.00010 0.00093 -0.00112
Cl27 0.00012 0.00123 0.00021
Cl28 0.00217 0.00167 0.00097
Cl29 0.00033 0.00055 0.00035
Cl30 0.00009 -0.00102 -0.00093
Cl31 -0.00348 -0.00129 0.01079
Cl32 -0.00298 -0.00035 -0.00065
Cl33 -0.00082 -0.00065 -0.00023
Cl34 -0.00246 -0.00255 -0.00038
Cl35 -0.00055 -0.00053 0.00075
Cl36 -0.00328 0.00265 0.00308
Co1 0.00049 -0.00023 0.00037
Co2 -0.00094 0.00391 0.00052
Cu1 -0.00131 0.00024 0.00018
Cu2 -0.00164 0.00104 0.00263
Cu3 0.00213 0.00032 0.00011
Cu4 0.00061 -0.00045 -0.00169
Cu5 0.00103 0.00021 0.00224
Cu6 -0.00076 0.00015 0.00110
Cu7 -0.00098 -0.00167 -0.00135
Cu8 0.00437 -0.00087 -0.00214
Cu9 -0.00449 0.00885 0.00889

Cl6 moved by -0.00585 -0.00434 -0.01311
B1 -0.00126 -0.00072 0.00354
B2 0.00342 0.00179 0.00380
Al1 -0.02959 0.04243 -0.09758
Al2 -0.00154 -0.00234 0.00080
Al3 -0.00121 0.00082 -0.00070
P1 -0.00047 -0.00002 -0.00213
P2 0.00005 -0.00196 -0.00107
Cl1 0.00025 -0.00261 0.00246
Cl2 0.00212 0.00030 0.00034
Cl3 -0.00078 0.00202 0.00186
Cl4 -0.00086 0.00062 0.00031
Cl5 -0.00033 0.00365 -0.00181
Cl6 0.02636 -0.03989 0.13700
Cl7 0.00430 0.00394 -0.00673
Cl8 -0.01040 -0.00069 -0.01032
Cl9 -0.00179 0.00040 -0.00169
Cl10 -0.00078 -0.00277 -0.00124
Cl11 -0.00055 -0.00136 -0.00035
Cl12 0.00051 0.00173 0.00050
Cl13 0.00223 -0.00084 -0.00072
Cl14 0.00091 0.00064 -0.00264
Cl15 0.00202 -0.00222 -0.00065
Cl16 -0.00085 -0.00055 -0.00096
Cl17 -0.00028 0.00009 0.00154
Cl18 -0.00053 0.00026 0.00013
Cl19 0.00003 -0.00072 0.00026
Cl20 0.00088 0.00081 0.00121
Cl21 -0.00272 -0.00267 -0.00143
Cl22 0.00104 0.00224 -0.00184
Cl23 -0.00312 0.00083 0.00193
Cl24 0.00298 0.00120 0.00031
Cl25 0.00167 -0.00142 -0.00190
Cl26 -0.00044 0.00122 -0.00055
Cl27 0.00056 0.00144 0.00023
Cl28 0.00170 0.00227 0.00095
Cl29 0.00064 0.00033 -0.00018
Cl30 0.00010 0.00023 -0.00264
Cl31 0.00222 0.00234 -0.01015
Cl32 -0.00253 -0.00034 -0.00096
Cl33 -0.00103 -0.00210 -0.00077
Cl34 -0.00283 -0.00209 -0.00202
Cl35 -0.00113 -0.00230 -0.00041
Cl36 0.00124 -0.00563 -0.00333
Co1 0.00162 -0.00078 -0.00159
Co2 -0.00137 0.00384 0.00145
Cu1 -0.00097 -0.00103 0.00113
Cu2 0.00159 0.00107 -0.00174
Cu3 0.00192 0.00060 0.00043
Cu4 0.00198 0.00046 -0.00017
Cu5 -0.00133 -0.00099 0.00092
Cu6 -0.00135 0.00091 0.00132
Cu7 -0.00108 -0.00112 -0.00056
Cu8 0.00233 -0.00007 -0.00034
Cu9 0.00646 -0.00125 -0.00324

Cl7 moved by 0.01500 0.00000 0.00000
B1 -0.00127 -0.00261 0.00212
B2 0.00258 0.00122 0.00235
Al1 0.07892 -0.00747 -0.06222
Al2 0.00058 -0.00315 0.00215
Al3 -0.00539 -0.00031 -0.00266
P1 0.00200 -0.00360 0.00001
P2 -0.00006 -0.00121 0.00055
Cl1 -0.00031 -0.00274 0.00191
Cl2 0.00127 0.00096 -0.00150
Cl3 -0.00119 0.00344 0.00209
Cl4 -0.00070 0.00196 0.00037
Cl5 0.00547 -0.00879 -0.00627
Cl6 0.00011 0.00078 -0.00616
Cl7 -0.13552 -0.00722 0.05690
Cl8 0.01730 0.00548 -0.00423
Cl9 -0.00202 0.00088 -0.00150
Cl10 -0.00061 0.00392 -0.00082
Cl11 -0.00080 -0.00117 -0.00030
Cl12 -0.00024 0.00035 0.00124
Cl13 0.00329 0.00100 0.00205
Cl14 0.00118 0.00151 -0.00183
Cl15 0.00180 -0.00199 0.00004
Cl16 -0.00022 0.00023 -0.00063
Cl17 -0.00029 0.00023 0.00074
Cl18 -0.00067 0.00007 0.00027
Cl19 0.00036 -0.00056 -0.00028
Cl20 0.00054 0.00020 0.00085
Cl21 0.00573 -0.00155 0.00579
Cl22 0.00140 0.00205 -0.00169
Cl23 -0.00052 0.00090 0.00160
Cl24 0.00209 0.00003 0.00252
Cl25 0.00195 -0.00135 -0.00174
Cl26 0.00066 0.00090 -0.00027
Cl27 0.01071 0.00591 -0.00004
Cl28 0.00373 0.00211 0.00081
Cl29 0.00197 -0.00075 -0.00129
Cl30 0.00052 -0.00116 -0.00133
Cl31 -0.00040 0.00052 -0.00053
Cl32 -0.00270 -0.00036 -0.00097
Cl33 -0.00087 -0.00173 -0.00065
Cl34 -0.00268 -0.00237 -0.00142
Cl35 -0.00087 -0.00159 0.00000
Cl36 -0.00118 -0.00168 -0.00049
Co1 -0.00072 0.00159 -0.00046
Co2 -0.00208 0.00378 0.00143
Cu1 -0.00175 0.00054 -0.00066
Cu2 -0.00266 0.00073 0.00241
Cu3 0.00196 0.00023 0.00039
Cu4 0.00143 0.00002 -0.00079
Cu5 0.01758 0.00798 0.01035
Cu6 -0.00154 0.00106 0.00067
Cu7 -0.00166 -0.00109 -0.00118
Cu8 0.00290 0.00012 -0.00123
Cu9 0.00092 0.00372 0.00353

Cl7 moved by -0.01500 0.00000 0.00000
B1 -0.00243 -0.00131 0.00257
B2 0.00180 -0.00016 0.00145
Al1 -0.08170 0.01068 0.06558
Al2 -0.00322 -0.00005 -0.00195
Al3 0.00207 0.00310 0.00176
P1 -0.00074 0.00109 -0.00052
P2 -0.00068 0.00035 -0.00153
Cl1 -0.00172 -0.00304 0.00328
Cl2 0.00196 0.00030 -0.00033
Cl3 -0.00004 0.00231 0.00164
Cl4 -0.00102 0.00011 0.00019
Cl5 -0.00486 0.00621 0.00417
Cl6 -0.00045 -0.00136 0.00499
Cl7 0.13730 0.00761 -0.06015
Cl8 -0.01609 -0.00608 0.00648
Cl9 -0.00119 -0.00056 -0.00119
Cl10 -0.00118 -0.01022 -0.00123
Cl11 -0.00061 -0.00160 0.00009
Cl12 0.00109 0.00231 0.00039
Cl13 0.00099 -0.00134 -0.00281
Cl14 0.00101 -0.00019 -0.00250
Cl15 0.00191 -0.00200 -0.00073
Cl16 -0.00014 0.00000 -0.00077
Cl17 -0.00040 -0.00018 0.00068
Cl18 0.00041 -0.00057 0.00035
Cl19 0.00031 -0.00114 0.00038
Cl20 0.00061 0.00055 0.00135
Cl21 -0.00718 -0.00257 -0.01057
Cl22 0.00052 0.00235 -0.00235
Cl23 -0.00449 0.00086 0.00192
Cl24 0.00086 0.00468 -0.00201
Cl25 0.00151 -0.00193 -0.00201
Cl26 -0.00101 0.00125 -0.00139
Cl27 -0.00977 -0.00313 0.00040
Cl28 0.00015 0.00182 0.00111
Cl29 -0.00096 0.00159 0.00141
Cl30 -0.00032 0.00038 -0.00225
Cl31 -0.00081 0.00061 0.00099
Cl32 -0.00281 -0.00033 -0.00063
Cl33 -0.00097 -0.00102 -0.00035
Cl34 -0.00260 -0.00227 -0.00097
Cl35 -0.00080 -0.00126 0.00032
Cl36 -0.00081 -0.00135 0.00024
Co1 0.00285 -0.00264 -0.00078
Co2 -0.00020 0.00397 0.00052
Cu1 -0.00053 -0.00134 0.00199
Cu2 0.00264 0.00139 -0.00153
Cu3 0.00210 0.00070 0.00015
Cu4 0.00116 0.00000 -0.00107
Cu5 -0.01605 -0.00751 -0.00613
Cu6 -0.00059 0.00002 0.00175
Cu7 -0.00040 -0.00170 -0.00074
Cu8 0.00378 -0.00105 -0.00124
Cu9 0.00176 0.00367 0.00157

Cl7 moved by 0.00571 0.01387 -0.00002
B1 -0.00172 -0.00225 0.00164
B2 0.00240 0.00085 0.00180
Al1 0.02133 0.00846 -0.01543
Al2 -0.00058 -0.00340 0.00297
Al3 -0.00286 0.00053 -0.00159
P1 0.00101 -0.00314 -0.00017
P2 -0.00038 -0.00079 -0.00029
Cl1 -0.00068 -0.00278 0.00224
Cl2 0.00148 0.00084 -0.00116
Cl3 -0.00091 0.00327 0.00207
Cl4 -0.00049 0.00176 0.00033
Cl5 -0.00405 0.00034 0.00165
Cl6 0.00134 -0.00119 -0.00583
Cl7 -0.06010 -0.03976 0.00331
Cl8 0.01211 0.00158 -0.00225
Cl9 -0.00197 0.00111 -0.00163
Cl10 0.00038 0.00951 -0.00057
Cl11 -0.00034 -0.00115 -0.00056
Cl12 -0.00060 0.00374 -0.00071
Cl13 0.00321 0.00049 0.00152
Cl14 0.00190 0.00296 -0.00077
Cl15 0.00176 -0.00198 -0.00006
Cl16 0.00007 0.00025 -0.00052
Cl17 -0.00035 0.00012 0.00084
Cl18 -0.00021 -0.00011 0.00027
Cl19 0.00041 -0.00088 -0.00004
Cl20 0.00058 0.00035 0.00098
Cl21 0.00391 -0.00224 0.00234
Cl22 0.00101 0.00211 -0.00203
Cl23 -0.00160 0.00089 0.00171
Cl24 -0.00039 0.00477 -0.00219
Cl25 0.00181 -0.00139 -0.00183
Cl26 -0.00005 0.00093 -0.00064
Cl27 0.00633 0.00354 0.00051
Cl28 0.00255 0.00205 0.00087
Cl29 0.00028 0.00040 0.00062
Cl30 0.00003 -0.00012 -0.00191
Cl31 -0.00051 0.00068 -0.00044
Cl32 -0.00277 -0.00026 -0.00092
Cl33 -0.00093 -0.00156 -0.00054
Cl34 -0.00265 -0.00242 -0.00116
Cl35 -0.00094 -0.00148 0.00021
Cl36 -0.00101 -0.00160 -0.00019
Co1 0.00102 0.00121 -0.00025
Co2 -0.00147 0.00378 0.00119
Cu1 -0.00061 -0.00077 0.00081
Cu2 -0.00138 0.00082 0.00158
Cu3 0.00200 0.00000 0.00037
Cu4 0.00136 -0.00006 -0.00067
Cu5 0.01972 0.00860 0.01207
Cu6 -0.00137 0.00110 0.00127
Cu7 -0.00116 -0.00121 -0.00110
Cu8 0.00328 -0.00041 -0.00109
Cu9 0.00080 0.00387 0.00340

Cl7 moved by -0.00571 -0.01387 0.00002
B1 -0.00198 -0.00165 0.00308
B2 0.00199 0.00021 0.00199
Al1 -0.01978 -0.00564 0.01388
Al2 -0.00205 0.00019 -0.00273
Al3 -0.00045 0.00228 0.00072
P1 0.00026 0.00060 -0.00034
P2 -0.00037 -0.00008 -0.00068
Cl1 -0.00135 -0.00300 0.00294
Cl2 0.00174 0.00043 -0.00068
Cl3 -0.00034 0.00248 0.00166
Cl4 -0.00123 0.00032 0.00023
Cl5 0.00468 -0.00302 -0.00382
Cl6 -0.00171 0.00063 0.00468
Cl7 0.05763 0.04100 -0.00133
Cl8 -0.01062 -0.00201 0.00439
Cl9 -0.00124 -0.00077 -0.00107
Cl10 -0.00211 -0.01548 -0.00145
Cl11 -0.00107 -0.00162 0.00035
Cl12 0.00140 -0.00100 0.00230
Cl13 0.00108 -0.00082 -0.00226
Cl14 0.00025 -0.00177 -0.00364
Cl15 0.00195 -0.00202 -0.00064
Cl16 -0.00043 -0.00003 -0.00089
Cl17 -0.00035 -0.00008 0.00059
Cl18 -0.00006 -0.00038 0.00035
Cl19 0.00025 -0.00081 0.00015
Cl20 0.00057 0.00040 0.00121
Cl21 -0.00538 -0.00191 -0.00724
Cl22 0.00091 0.00229 -0.00201
Cl23 -0.00340 0.00087 0.00181
Cl24 0.00340 -0.00009 0.00273
Cl25 0.00165 -0.00190 -0.00192
Cl26 -0.00030 0.00122 -0.00102
Cl27 -0.00554 -0.00085 -0.00009
Cl28 0.00132 0.00189 0.00106
Cl29 0.00070 0.00047 -0.00045
Cl30 0.00017 -0.00066 -0.00167
Cl31 -0.00070 0.00044 0.00090
Cl32 -0.00274 -0.00043 -0.00069
Cl33 -0.00092 -0.00120 -0.00046
Cl34 -0.00263 -0.00221 -0.00123
Cl35 -0.00074 -0.00137 0.00011
Cl36 -0.00098 -0.00144 -0.00006
Co1 0.00110 -0.00226 -0.00098
Co2 -0.00082 0.00397 0.00077
Cu1 -0.00167 -0.00003 0.00050
Cu2 0.00134 0.00130 -0.00067
Cu3 0.00206 0.00093 0.00017
Cu4 0.00123 0.00007 -0.00119
Cu5 -0.01836 -0.00882 -0.00801
Cu6 -0.00074 -0.00005 0.00115
Cu7 -0.00090 -0.00159 -0.00081
Cu8 0.00340 -0.00052 -0.00138
Cu9 0.00188 0.00352 0.00170

Cl7 moved by 0.00585 0.00434 0.01311
B1 -0.00160 -0.00353 0.00111
B2 0.00196 0.00034 0.00127
Al1 -0.03307 0.00934 0.04215
Al2 -0.00026 -0.00143 0.00193
Al3 -0.00131 0.00144 -0.00024
P1 0.00103 -0.00204 -0.00017
P2 -0.00060 -0.00001 -0.00114
Cl1 -0.00134 -0.00297 0.00262
Cl2 0.00150 0.00074 -0.00110
Cl3 -0.00075 0.00304 0.00197
Cl4 -0.00072 0.00128 0.00030
Cl5 -0.00412 0.00177 -0.00018
Cl6 -0.00447 -0.00231 0.00709
Cl7 -0.00498 -0.03297 -0.07485
Cl8 0.00692 0.00142 -0.00283
Cl9 -0.00172 0.00024 -0.00150
Cl10 0.00006 0.00441 -0.00117
Cl11 -0.00063 -0.00127 -0.00026
Cl12 0.00062 -0.00033 0.00098
Cl13 0.00479 0.00199 0.00369
Cl14 0.00171 0.00266 -0.00095
Cl15 0.00158 -0.00180 0.00019
Cl16 0.00033 0.00071 -0.00035
Cl17 -0.00035 0.00004 0.00062
Cl18 0.00027 -0.00045 0.00042
Cl19 0.00028 -0.00099 0.00027
Cl20 0.00062 0.00025 0.00110
Cl21 0.00644 -0.00265 0.00707
Cl22 0.00100 0.00205 -0.00189
Cl23 -0.00204 0.00091 0.00151
Cl24 0.00189 0.00129 0.00000
Cl25 0.00168 -0.00162 -0.00192
Cl26 -0.00035 0.00106 -0.00111
Cl27 0.00173 0.00229 0.00127
Cl28 0.00201 0.00201 0.00078
Cl29 -0.00041 0.00112 0.00100
Cl30 -0.00003 -0.00003 -0.00197
Cl31 -0.00079 0.00048 0.00112
Cl32 -0.00281 -0.00028 -0.00068
Cl33 -0.00095 -0.00122 -0.00038
Cl34 -0.00263 -0.00241 -0.00092
Cl35 -0.00085 -0.00139 0.00036
Cl36 -0.00083 -0.00145 0.00016
Co1 0.00060 0.00084 0.00022
Co2 -0.00114 0.00384 0.00047
Cu1 -0.00119 -0.00071 0.00133
Cu2 -0.00064 0.00104 0.00146
Cu3 0.00216 0.00009 0.00033
Cu4 0.00111 -0.00008 -0.00103
Cu5 0.02573 0.01458 0.01142
Cu6 -0.00032 -0.00062 0.00119
Cu7 -0.00082 -0.00148 -0.00095
Cu8 0.00363 -0.00074 -0.00127
Cu9 0.00204 0.00351 0.00146

Cl7 moved by -0.00585 -0.00434 -0.01311
B1 -0.00211 -0.00033 0.00361
B2 0.00243 0.00072 0.00252
Al1 0.03359 -0.00684 -0.04369
Al2 -0.00239 -0.00179 -0.00174
Al3 -0.00197 0.00140 -0.00061
P1 0.00024 -0.00050 -0.00033
P2 -0.00014 -0.00085 0.00018
Cl1 -0.00069 -0.00282 0.00255
Cl2 0.00172 0.00053 -0.00074
Cl3 -0.00049 0.00271 0.00175
Cl4 -0.00100 0.00080 0.00026
Cl5 0.00472 -0.00443 -0.00202
Cl6 0.00400 0.00167 -0.00811
Cl7 0.00342 0.03434 0.07711
Cl8 -0.00522 -0.00185 0.00496
Cl9 -0.00149 0.00009 -0.00119
Cl10 -0.00181 -0.01062 -0.00089
Cl11 -0.00078 -0.00151 0.00006
Cl12 0.00022 0.00303 0.00066
Cl13 -0.00063 -0.00240 -0.00461
Cl14 0.00046 -0.00143 -0.00341
Cl15 0.00214 -0.00220 -0.00089
Cl16 -0.00070 -0.00050 -0.00106
Cl17 -0.00034 0.00001 0.00081
Cl18 -0.00054 -0.00004 0.00019
Cl19 0.00039 -0.00071 -0.00017
Cl20 0.00053 0.00050 0.00110
Cl21 -0.00780 -0.00152 -0.01176
Cl22 0.00091 0.00234 -0.00216
Cl23 -0.00295 0.00086 0.00201
Cl24 0.00107 0.00344 0.00047
Cl25 0.00178 -0.00167 -0.00182
Cl26 -0.00001 0.00109 -0.00056
Cl27 -0.00107 0.00038 -0.00082
Cl28 0.00184 0.00192 0.00114
Cl29 0.00141 -0.00027 -0.00084
Cl30 0.00023 -0.00075 -0.00161
Cl31 -0.00042 0.00065 -0.00065
Cl32 -0.00269 -0.00041 -0.00093
Cl33 -0.00090 -0.00153 -0.00062
Cl34 -0.00266 -0.00223 -0.00147
Cl35 -0.00083 -0.00146 -0.00004
Cl36 -0.00116 -0.00158 -0.00041
Co1 0.00153 -0.00189 -0.00143
Co2 -0.00115 0.00392 0.00149
Cu1 -0.00109 -0.00009 -0.00002
Cu2 0.00059 0.00108 -0.00054
Cu3 0.00189 0.00086 0.00021
Cu4 0.00148 0.00010 -0.00084
Cu5 -0.02415 -0.01427 -0.00778
Cu6 -0.00182 0.00171 0.00123
Cu7 -0.00125 -0.00132 -0.00097
Cu8 0.00305 -0.00019 -0.00120
Cu9 0.00065 0.00386 0.00363

Cl8 moved by 0.01500 0.00000 0.00000
B1 -0.00207 -0.00184 0.00241
B2 0.00203 0.00057 0.00036
Al1 0.08997 0.05314 0.04261
Al2 -0.00124 -0.00369 0.00054
Al3 -0.00301 0.00171 -0.00173
P1 0.00566 -0.00623 -0.00224
P2 -0.00007 -0.00020 0.00015
Cl1 0.00044 -0.00276 -0.00128
Cl2 0.00008 0.00191 -0.00309
Cl3 -0.00160 0.00318 0.00249
Cl4 -0.00009 0.00372 0.00076
Cl5 0.00031 0.00485 0.00102
Cl6 0.00481 0.00036 0.00975
Cl7 0.01673 0.00664 -0.00104
Cl8 -0.13554 -0.07456 -0.02816
Cl9 -0.00183 0.00157 -0.00102
Cl10 -0.00088 -0.00227 -0.00136
Cl11 -0.00062 -0.00121 -0.00016
Cl12 0.00061 0.00185 0.00073
Cl13 0.00252 -0.00056 -0.00197
Cl14 0.00189 -0.00025 -0.00303
Cl15 0.00225 -0.00217 -0.00055
Cl16 -0.00019 0.00014 -0.00074
Cl17 -0.00037 0.00013 0.00050
Cl18 -0.00034 -0.00020 0.00031
Cl19 0.00041 -0.00098 -0.00011
Cl20 0.00036 0.00015 0.00093
Cl21 0.00019 -0.00266 -0.00239
Cl22 0.00125 0.00213 -0.00216
Cl23 0.01220 0.00358 0.00024
Cl24 0.00237 0.00242 0.00026
Cl25 0.00189 -0.00168 -0.00175
Cl26 0.00111 -0.00052 -0.00102
Cl27 0.00173 0.00184 0.00032
Cl28 0.00219 0.00068 0.00167
Cl29 0.00068 0.00029 0.00010
Cl30 0.00004 -0.00007 -0.00189
Cl31 -0.00087 0.00054 0.00078
Cl32 -0.00274 -0.00030 -0.00114
Cl33 -0.00089 -0.00129 -0.00038
Cl34 -0.00222 -0.00274 0.00026
Cl35 -0.00108 -0.00128 0.00053
Cl36 -0.00077 -0.00131 0.00040
Co1 -0.00140 0.00089 0.00103
Co2 -0.00208 0.00371 0.00161
Cu1 -0.00045 -0.00084 0.00141
Cu2 0.00476 0.01230 -0.01322
Cu3 0.00187 0.00051 0.00024
Cu4 0.00115 -0.00017 -0.00139
Cu5 -0.00222 -0.00191 0.00086
Cu6 -0.00165 0.00098 0.00122
Cu7 -0.00170 -0.00150 -0.00198
Cu8 0.00349 -0.00041 -0.00117
Cu9 0.00293 0.00382 0.00149

Cl8 moved by -0.01500 0.00000 0.00000
B1 -0.00164 -0.00208 0.00228
B2 0.00236 0.00048 0.00345
Al1 -0.08434 -0.04673 -0.04085
Al2 -0.00140 0.00047 -0.00031
Al3 -0.00033 0.00108 0.00087
P1 -0.00434 0.00368 0.00176
P2 -0.00068 -0.00066 -0.00113
Cl1 -0.00245 -0.00301 0.00648
Cl2 0.00314 -0.00064 0.00125
Cl3 0.00035 0.00257 0.00124
Cl4 -0.00162 -0.00161 -0.00021
Cl5 0.00026 -0.00756 -0.00320
Cl6 -0.00517 -0.00093 -0.01078
Cl7 -0.01666 -0.00418 0.00355
Cl8 0.13316 0.07090 0.02620
Cl9 -0.00138 -0.00124 -0.00167
Cl10 -0.00089 -0.00406 -0.00071
Cl11 -0.00079 -0.00157 -0.00005
Cl12 0.00022 0.00082 0.00090
Cl13 0.00177 0.00023 0.00126
Cl14 0.00030 0.00155 -0.00132
Cl15 0.00146 -0.00182 -0.00014
Cl16 -0.00016 0.00008 -0.00066
Cl17 -0.00032 -0.00008 0.00092
Cl18 0.00009 -0.00029 0.00030
Cl19 0.00025 -0.00071 0.00022
Cl20 0.00079 0.00060 0.00126
Cl21 -0.00169 -0.00151 -0.00253
Cl22 0.00068 0.00227 -0.00188
Cl23 -0.01761 -0.00191 0.00331
Cl24 0.00057 0.00231 0.00022
Cl25 0.00157 -0.00160 -0.00200
Cl26 -0.00148 0.00271 -0.00063
Cl27 -0.00103 0.00084 0.00012
Cl28 0.00169 0.00326 0.00024
Cl29 0.00029 0.00058 0.00007
Cl30 0.00015 -0.00071 -0.00169
Cl31 -0.00034 0.00058 -0.00031
Cl32 -0.00277 -0.00039 -0.00046
Cl33 -0.00096 -0.00146 -0.00062
Cl34 -0.00308 -0.00189 -0.00270
Cl35 -0.00060 -0.00157 -0.00022
Cl36 -0.00123 -0.00172 -0.00065
Co1 0.00352 -0.00190 -0.00229
Co2 -0.00022 0.00404 0.00034
Cu1 -0.00183 0.00005 -0.00010
Cu2 -0.00531 -0.01082 0.01515
Cu3 0.00219 0.00041 0.00031
Cu4 0.00144 0.00019 -0.00047
Cu5 0.00190 0.00110 0.00228
Cu6 -0.00046 0.00008 0.00121
Cu7 -0.00035 -0.00129 0.00007
Cu8 0.00320 -0.00052 -0.00131
Cu9 -0.00023 0.00357 0.00360

Cl8 moved by 0.00571 0.01387 -0.00002
B1 -0.00222 -0.00130 0.00186
B2 0.00187 0.00052 0.00028
Al1 0.08142 0.05826 0.04021
Al2 -0.00164 -0.00372 0.00051
Al3 -0.00165 0.00142 -0.00095
P1 0.00578 -0.00330 -0.00486
P2 0.00024 -0.00053 -0.00018
Cl1 -0.00019 -0.00229 0.00145
Cl2 -0.00051 0.00250 -0.00447
Cl3 -0.00103 0.00316 0.00210
Cl4 0.00096 0.00568 0.00083
Cl5 0.00562 0.01398 0.00450
Cl6 0.00237 -0.00232 0.00424
Cl7 0.01160 0.00279 -0.00011
Cl8 -0.11960 -0.09123 -0.02435
Cl9 -0.00168 0.00190 -0.00091
Cl10 -0.00073 -0.00246 -0.00135
Cl11 -0.00050 -0.00117 -0.00022
Cl12 0.00085 0.00187 0.00059
Cl13 0.00243 -0.00088 -0.00132
Cl14 0.00061 0.00128 -0.00128
Cl15 0.00205 -0.00221 -0.00032
Cl16 -0.00015 0.00008 -0.00070
Cl17 -0.00042 0.00029 0.00064
Cl18 -0.00032 -0.00019 0.00032
Cl19 0.00030 -0.00109 -0.00002
Cl20 0.00037 0.00017 0.00097
Cl21 -0.00007 -0.00271 -0.00236
Cl22 0.00120 0.00208 -0.00221
Cl23 0.00869 0.00233 0.00021
Cl24 0.00218 0.00238 0.00033
Cl25 0.00169 -0.00131 -0.00184
Cl26 -0.00073 0.00120 -0.00066
Cl27 0.00112 0.00153 0.00021
Cl28 0.00077 0.00338 0.00019
Cl29 0.00061 0.00037 0.00005
Cl30 -0.00003 0.00023 -0.00209
Cl31 -0.00076 0.00055 0.00047
Cl32 -0.00285 -0.00024 -0.00112
Cl33 -0.00088 -0.00129 -0.00040
Cl34 -0.00235 -0.00275 0.00004
Cl35 -0.00102 -0.00128 0.00056
Cl36 -0.00061 -0.00131 0.00040
Co1 -0.00095 0.00078 0.00082
Co2 -0.00165 0.00398 0.00149
Cu1 -0.00053 -0.00173 0.00235
Cu2 0.00627 0.01131 -0.01430
Cu3 0.00198 0.00023 0.00034
Cu4 0.00115 -0.00015 -0.00128
Cu5 -0.00160 -0.00148 0.00110
Cu6 -0.00138 0.00077 0.00118
Cu7 -0.00161 -0.00148 -0.00184
Cu8 0.00346 -0.00051 -0.00097
Cu9 0.00213 0.00390 0.00188

Cl8 moved by -0.00571 -0.01387 0.00002
B1 -0.00149 -0.00261 0.00285
B2 0.00253 0.00054 0.00352
Al1 -0.07537 -0.05345 -0.03874
Al2 -0.00102 0.00051 -0.00027
Al3 -0.00170 0.00141 0.00008
P1 -0.00450 0.00061 0.00451
P2 -0.00099 -0.00033 -0.00080
Cl1 -0.00181 -0.00350 0.00366
Cl2 0.00377 -0.00125 0.00269
Cl3 -0.00023 0.00260 0.00162
Cl4 -0.00269 -0.00364 -0.00029
Cl5 -0.00485 -0.01630 -0.00650
Cl6 -0.00281 0.00170 -0.00545
Cl7 -0.01181 -0.00052 0.00267
Cl8 0.11712 0.08889 0.02235
Cl9 -0.00154 -0.00162 -0.00180
Cl10 -0.00104 -0.00388 -0.00072
Cl11 -0.00090 -0.00160 0.00001
Cl12 -0.00002 0.00080 0.00103
Cl13 0.00186 0.00054 0.00063
Cl14 0.00159 0.00003 -0.00306
Cl15 0.00167 -0.00179 -0.00038
Cl16 -0.00020 0.00014 -0.00071
Cl17 -0.00027 -0.00025 0.00079
Cl18 0.00006 -0.00030 0.00030
Cl19 0.00037 -0.00061 0.00013
Cl20 0.00078 0.00058 0.00122
Cl21 -0.00144 -0.00146 -0.00256
Cl22 0.00072 0.00232 -0.00183
Cl23 -0.01387 -0.00056 0.00333
Cl24 0.00077 0.00235 0.00015
Cl25 0.00177 -0.00198 -0.00190
Cl26 0.00039 0.00093 -0.00100
Cl27 -0.00043 0.00115 0.00023
Cl28 0.00308 0.00057 0.00171
Cl29 0.00036 0.00051 0.00011
Cl30 0.00022 -0.00100 -0.00149
Cl31 -0.00045 0.00057 -0.00001
Cl32 -0.00266 -0.00044 -0.00049
Cl33 -0.00097 -0.00146 -0.00061
Cl34 -0.00293 -0.00189 -0.00245
Cl35 -0.00066 -0.00157 -0.00024
Cl36 -0.00138 -0.00173 -0.00065
Co1 0.00307 -0.00179 -0.00206
Co2 -0.00066 0.00376 0.00047
Cu1 -0.00173 0.00093 -0.00102
Cu2 -0.00715 -0.00950 0.01637
Cu3 0.00208 0.00070 0.00020
Cu4 0.00144 0.00016 -0.00058
Cu5 0.00130 0.00069 0.00206
Cu6 -0.00073 0.00028 0.00125
Cu7 -0.00044 -0.00131 -0.00007
Cu8 0.00323 -0.00043 -0.00150
Cu9 0.00056 0.00349 0.00322

Cl8 moved by 0.00585 0.00434 0.01311
B1 -0.00185 -0.00303 0.00103
B2 0.00172 0.00055 -0.00003
Al1 0.09362 0.06024 0.05699
Al2 -0.00128 -0.00322 0.00045
Al3 -0.00261 0.00192 -0.00011
P1 0.00033 -0.00657 0.00134
P2 -0.00003 0.00015 -0.00036
Cl1 -0.00351 -0.00275 0.00676
Cl2 0.00122 0.00130 -0.00216
Cl3 -0.00139 0.00355 0.00206
Cl4 -0.00008 0.00171 0.00027
Cl5 0.00368 0.00924 0.00039
Cl6 0.00958 0.00016 0.01145
Cl7 0.00328 0.00190 -0.00118
Cl8 -0.09918 -0.06223 -0.09473
Cl9 -0.00172 0.00155 -0.00097
Cl10 -0.00080 -0.00276 -0.00137
Cl11 -0.00063 -0.00117 -0.00010
Cl12 0.00067 0.00175 0.00063
Cl13 0.00066 0.00023 0.00325
Cl14 0.00045 0.00160 -0.00114
Cl15 0.00135 -0.00171 0.00021
Cl16 0.00014 0.00043 -0.00054
Cl17 -0.00038 0.00005 0.00047
Cl18 -0.00016 -0.00034 0.00041
Cl19 0.00035 -0.00104 0.00005
Cl20 0.00033 0.00014 0.00097
Cl21 -0.00017 -0.00243 -0.00268
Cl22 0.00099 0.00214 -0.00222
Cl23 0.00427 0.00151 0.00091
Cl24 0.00201 0.00244 0.00004
Cl25 0.00182 -0.00162 -0.00191
Cl26 -0.00035 0.00099 -0.00118
Cl27 0.00080 0.00143 0.00018
Cl28 0.00238 0.00049 0.00129
Cl29 0.00052 0.00046 0.00017
Cl30 -0.00005 0.00005 -0.00202
Cl31 -0.00079 0.00062 0.00094
Cl32 -0.00290 -0.00041 -0.00056
Cl33 -0.00086 -0.00124 -0.00031
Cl34 -0.00208 -0.00282 0.00063
Cl35 -0.00101 -0.00128 0.00060
Cl36 -0.00052 -0.00118 0.00051
Co1 -0.00063 0.00023 0.00070
Co2 -0.00054 0.00425 0.00054
Cu1 -0.00036 -0.00097 0.00189
Cu2 -0.01173 -0.00536 0.01908
Cu3 0.00209 0.00010 0.00026
Cu4 0.00091 -0.00024 -0.00151
Cu5 -0.00067 -0.00064 0.00169
Cu6 -0.00119 0.00060 0.00130
Cu7 -0.00155 -0.00164 -0.00172
Cu8 0.00354 -0.00056 -0.00124
Cu9 0.00236 0.00343 0.00061

Cl8 moved by -0.00585 -0.00434 -0.01311
B1 -0.00187 -0.00086 0.00369
B2 0.00267 0.00048 0.00386
Al1 -0.08681 -0.05409 -0.05634
Al2 -0.00137 0.00002 -0.00023
Al3 -0.00071 0.00088 -0.00078
P1 0.00103 0.00390 -0.00185
P2 -0.00072 -0.00101 -0.00062
Cl1 0.00148 -0.00302 -0.00155
Cl2 0.00198 -0.00001 0.00029
Cl3 0.00012 0.00222 0.00167
Cl4 -0.00162 0.00042 0.00029
Cl5 -0.00300 -0.01178 -0.00258
Cl6 -0.00970 -0.00074 -0.01232
Cl7 -0.00373 0.00036 0.00374
Cl8 0.09520 0.05837 0.09491
Cl9 -0.00149 -0.00126 -0.00173
Cl10 -0.00097 -0.00358 -0.00070
Cl11 -0.00077 -0.00160 -0.00011
Cl12 0.00016 0.00092 0.00100
Cl13 0.00370 -0.00056 -0.00407
Cl14 0.00176 -0.00030 -0.00320
Cl15 0.00238 -0.00229 -0.00091
Cl16 -0.00050 -0.00021 -0.00087
Cl17 -0.00031 -0.00001 0.00095
Cl18 -0.00010 -0.00016 0.00021
Cl19 0.00032 -0.00065 0.00006
Cl20 0.00082 0.00061 0.00122
Cl21 -0.00133 -0.00174 -0.00225
Cl22 0.00094 0.00226 -0.00182
Cl23 -0.00924 0.00026 0.00265
Cl24 0.00094 0.00229 0.00043
Cl25 0.00164 -0.00166 -0.00183
Cl26 0.00001 0.00114 -0.00048
Cl27 -0.00013 0.00125 0.00027
Cl28 0.00148 0.00346 0.00064
Cl29 0.00046 0.00042 0.00001
Cl30 0.00024 -0.00082 -0.00155
Cl31 -0.00043 0.00050 -0.00047
Cl32 -0.00260 -0.00028 -0.00105
Cl33 -0.00099 -0.00151 -0.00070
Cl34 -0.00324 -0.00180 -0.00310
Cl35 -0.00067 -0.00157 -0.00029
Cl36 -0.00148 -0.00185 -0.00076
Co1 0.00275 -0.00125 -0.00193
Co2 -0.00176 0.00351 0.00142
Cu1 -0.00191 0.00017 -0.00057
Cu2 0.01129 0.00731 -0.01823
Cu3 0.00196 0.00083 0.00028
Cu4 0.00168 0.00026 -0.00035
Cu5 0.00038 -0.00013 0.00148
Cu6 -0.00092 0.00045 0.00113
Cu7 -0.00050 -0.00114 -0.00020
Cu8 0.00315 -0.00038 -0.00123
Cu9 0.00035 0.00395 0.00447

Cl9 moved by 0.01500 0.00000 0.00000
B1 -0.00135 -0.00287 0.00335
B2 0.00228 0.00096 0.00052
Al1 0.00124 0.00150 -0.00098
Al2 0.01404 -0.02931 -0.00371
Al3 -0.00271 0.00171 -0.00042
P1 0.00180 -0.00197 -0.00087
P2 -0.00065 -0.00044 -0.00015
Cl1 -0.00055 -0.00280 0.00265
Cl2 0.00151 0.00067 -0.00060
Cl3 0.00064 0.00327 0.00533
Cl4 -0.00081 0.00149 -0.00084
Cl5 0.00014 -0.00134 -0.00109
Cl6 -0.00026 -0.00037 -0.00031
Cl7 -0.00061 0.00092 0.00141
Cl8 0.00062 -0.00019 0.00101
Cl9 -0.04351 0.03796 -0.00660
Cl10 -0.00042 -0.00932 0.00174
Cl11 0.00377 -0.00780 -0.00537
Cl12 0.00002 0.00558 0.00194
Cl13 0.00195 0.00027 -0.00039
Cl14 0.00600 0.00311 -0.00426
Cl15 0.00198 -0.00202 -0.00063
Cl16 0.00025 0.00083 -0.00257
Cl17 -0.00005 -0.00022 0.00063
Cl18 -0.00015 -0.00002 0.00001
Cl19 0.00032 -0.00086 0.00027
Cl20 0.00073 0.00046 0.00102
Cl21 -0.00055 -0.00262 -0.00231
Cl22 0.00106 0.00227 -0.00220
Cl23 -0.00183 0.00028 0.00110
Cl24 0.00151 0.00223 0.00011
Cl25 0.00208 -0.00182 -0.00175
Cl26 0.00000 0.00097 -0.00074
Cl27 0.00068 0.00111 0.00025
Cl28 0.00224 0.00195 0.00082
Cl29 0.00065 0.00031 0.00008
Cl30 0.00574 0.00104 -0.00355
Cl31 0.00435 0.00256 0.00704
Cl32 -0.00220 -0.00019 -0.00065
Cl33 -0.00075 -0.00208 -0.00026
Cl34 -0.00220 -0.00279 0.00163
Cl35 -0.00113 -0.00141 0.00042
Cl36 -0.00099 -0.00161 0.00003
Co1 0.00086 -0.00009 -0.00021
Co2 -0.00171 0.00382 0.00129
Cu1 -0.00114 -0.00076 0.00104
Cu2 -0.00011 0.00109 0.00055
Cu3 0.00082 0.00018 -0.00017
Cu4 0.00303 -0.00720 0.00336
Cu5 -0.00044 0.00061 0.00164
Cu6 -0.00159 0.00080 0.00118
Cu7 -0.00032 -0.00171 -0.00088
Cu8 0.00450 -0.00024 -0.00094
Cu9 0.00123 0.00409 0.00197

Cl9 moved by -0.01500 0.00000 0.00000
B1 -0.00233 -0.00103 0.00136
B2 0.00211 0.00010 0.00328
Al1 -0.00016 0.00113 -0.00024
Al2 -0.01711 0.02629 0.00403
Al3 -0.00062 0.00110 -0.00044
P1 -0.00053 -0.00056 0.00036
P2 -0.00010 -0.00041 -0.00084
Cl1 -0.00148 -0.00298 0.00252
Cl2 0.00172 0.00059 -0.00124
Cl3 -0.00183 0.00248 -0.00151
Cl4 -0.00091 0.00058 0.00138
Cl5 0.00050 -0.00133 -0.00109
Cl6 -0.00012 -0.00022 -0.00085
Cl7 0.00022 0.00137 0.00115
Cl8 0.00108 -0.00023 0.00109
Cl9 0.04075 -0.03797 0.00412
Cl10 -0.00139 0.00296 -0.00381
Cl11 -0.00515 0.00494 0.00508
Cl12 0.00083 -0.00288 -0.00030
Cl13 0.00234 -0.00060 -0.00033
Cl14 -0.00361 -0.00170 -0.00015
Cl15 0.00172 -0.00198 -0.00007
Cl16 -0.00066 -0.00061 0.00117
Cl17 -0.00064 0.00027 0.00080
Cl18 -0.00010 -0.00048 0.00061
Cl19 0.00035 -0.00083 -0.00017
Cl20 0.00043 0.00029 0.00118
Cl21 -0.00095 -0.00154 -0.00262
Cl22 0.00086 0.00212 -0.00184
Cl23 -0.00318 0.00151 0.00243
Cl24 0.00145 0.00250 0.00037
Cl25 0.00138 -0.00146 -0.00200
Cl26 -0.00035 0.00118 -0.00093
Cl27 -0.00001 0.00157 0.00019
Cl28 0.00162 0.00198 0.00110
Cl29 0.00033 0.00057 0.00009
Cl30 -0.00579 -0.00190 0.00006
Cl31 -0.00559 -0.00147 -0.00667
Cl32 -0.00331 -0.00050 -0.00096
Cl33 -0.00110 -0.00067 -0.00074
Cl34 -0.00308 -0.00182 -0.00404
Cl35 -0.00055 -0.00144 -0.00010
Cl36 -0.00100 -0.00142 -0.00028
Co1 0.00126 -0.00092 -0.00103
Co2 -0.00058 0.00393 0.00066
Cu1 -0.00115 -0.00005 0.00028
Cu2 0.00005 0.00103 0.00036
Cu3 0.00325 0.00075 0.00071
Cu4 -0.00036 0.00740 -0.00542
Cu5 0.00015 -0.00139 0.00153
Cu6 -0.00052 0.00026 0.00124
Cu7 -0.00174 -0.00107 -0.00104
Cu8 0.00214 -0.00069 -0.00155
Cu9 0.00145 0.00329 0.00313

Cl9 moved by 0.00571 0.01387 -0.00002
B1 -0.00357 -0.00425 0.00229
B2 0.00263 -0.00014 0.00529
Al1 -0.00102 -0.00041 -0.00005
Al2 -0.02204 0.10377 0.01890
Al3 -0.00135 0.00113 0.00010
P1 0.00054 -0.00011 -0.00155
P2 -0.00030 -0.00082 -0.00146
Cl1 -0.00115 -0.00285 0.00281
Cl2 0.00170 0.00036 -0.00043
Cl3 0.00068 0.00238 0.00321
Cl4 -0.00101 0.00051 -0.00128
Cl5 0.00056 -0.00067 -0.00136
Cl6 -0.00006 -0.00002 -0.00089
Cl7 0.00032 0.00172 0.00089
Cl8 0.00208 0.00105 0.00155
Cl9 0.01627 -0.13621 -0.01422
Cl10 -0.00591 0.00596 -0.00626
Cl11 -0.00570 0.00076 0.00325
Cl12 0.00477 0.01314 0.00493
Cl13 0.00207 0.00061 -0.00024
Cl14 0.00542 0.00193 -0.00341
Cl15 0.00264 -0.00191 -0.00079
Cl16 0.00393 0.00137 -0.00595
Cl17 -0.00053 0.00048 0.00070
Cl18 0.00006 -0.00060 0.00060
Cl19 0.00030 -0.00079 0.00022
Cl20 0.00066 0.00040 0.00139
Cl21 -0.00124 -0.00096 -0.00298
Cl22 0.00083 0.00205 -0.00183
Cl23 -0.00386 0.00164 0.00301
Cl24 0.00141 0.00234 0.00027
Cl25 0.00149 -0.00177 -0.00195
Cl26 -0.00025 0.00129 -0.00112
Cl27 -0.00006 0.00187 0.00030
Cl28 0.00230 0.00201 0.00075
Cl29 0.00061 0.00047 0.00017
Cl30 0.00314 -0.00077 -0.00248
Cl31 -0.00031 0.00045 0.00024
Cl32 -0.00315 -0.00068 -0.00070
Cl33 -0.00140 -0.00002 -0.00110
Cl34 -0.00462 0.00083 -0.00634
Cl35 -0.00045 -0.00145 -0.00033
Cl36 -0.00132 -0.00152 -0.00048
Co1 0.00205 -0.00112 -0.00127
Co2 -0.00104 0.00444 0.00070
Cu1 -0.00239 -0.00010 0.00203
Cu2 -0.00025 0.00092 0.00007
Cu3 0.00265 0.00169 0.00041
Cu4 0.00045 0.00125 0.00118
Cu5 0.00049 -0.00220 0.00170
Cu6 -0.00094 0.00064 0.00104
Cu7 -0.00116 -0.00179 -0.00089
Cu8 0.00365 -0.00008 -0.00125
Cu9 0.00140 0.00378 0.00263

Cl9 moved by -0.00571 -0.01387 0.00002
B1 -0.00013 0.00036 0.00242
B2 0.00177 0.00120 -0.00147
Al1 0.00209 0.00304 -0.00119
Al2 0.02191 -0.11335 -0.01997
Al3 -0.00198 0.00166 -0.00096
P1 0.00073 -0.00238 0.00105
P2 -0.00046 -0.00004 0.00047
Cl1 -0.00088 -0.00293 0.00238
Cl2 0.00153 0.00090 -0.00140
Cl3 -0.00193 0.00335 0.00050
Cl4 -0.00071 0.00157 0.00183
Cl5 0.00008 -0.00200 -0.00081
Cl6 -0.00032 -0.00057 -0.00026
Cl7 -0.00070 0.00056 0.00168
Cl8 -0.00034 -0.00141 0.00057
Cl9 -0.02199 0.14300 0.01308
Cl10 0.00424 -0.01244 0.00426
Cl11 0.00429 -0.00347 -0.00345
Cl12 -0.00402 -0.01075 -0.00342
Cl13 0.00223 -0.00095 -0.00047
Cl14 -0.00311 -0.00060 -0.00097
Cl15 0.00107 -0.00209 0.00009
Cl16 -0.00429 -0.00119 0.00452
Cl17 -0.00016 -0.00043 0.00073
Cl18 -0.00032 0.00011 0.00002
Cl19 0.00037 -0.00090 -0.00011
Cl20 0.00050 0.00035 0.00081
Cl21 -0.00027 -0.00321 -0.00195
Cl22 0.00110 0.00234 -0.00220
Cl23 -0.00116 0.00014 0.00053
Cl24 0.00155 0.00239 0.00021
Cl25 0.00197 -0.00151 -0.00180
Cl26 -0.00010 0.00086 -0.00055
Cl27 0.00074 0.00080 0.00014
Cl28 0.00156 0.00192 0.00117
Cl29 0.00037 0.00040 0.00000
Cl30 -0.00298 0.00001 -0.00109
Cl31 -0.00082 0.00073 0.00031
Cl32 -0.00235 -0.00001 -0.00091
Cl33 -0.00046 -0.00272 0.00010
Cl34 -0.00069 -0.00534 0.00391
Cl35 -0.00123 -0.00141 0.00065
Cl36 -0.00068 -0.00151 0.00023
Co1 0.00008 0.00012 0.00003
Co2 -0.00125 0.00332 0.00124
Cu1 0.00011 -0.00073 -0.00073
Cu2 0.00020 0.00119 0.00084
Cu3 0.00141 -0.00076 0.00013
Cu4 0.00196 -0.00124 -0.00326
Cu5 -0.00078 0.00144 0.00148
Cu6 -0.00118 0.00042 0.00139
Cu7 -0.00088 -0.00101 -0.00102
Cu8 0.00303 -0.00085 -0.00122
Cu9 0.00127 0.00361 0.00245

Cl9 moved by 0.00585 0.00434 0.01311
B1 -0.00011 -0.00180 0.00422
B2 0.00265 0.00031 0.00214
Al1 0.00002 0.00093 -0.00090
Al2 -0.00862 0.04918 0.02048
Al3 -0.00208 0.00135 -0.00009
P1 0.00101 -0.00301 -0.00201
P2 -0.00066 -0.00090 -0.00145
Cl1 -0.00073 -0.00263 0.00320
Cl2 0.00176 0.00059 0.00007
Cl3 0.00229 0.00317 0.00702
Cl4 -0.00155 0.00045 0.00521
Cl5 0.00036 -0.00110 -0.00125
Cl6 -0.00013 -0.00034 -0.00024
Cl7 -0.00028 0.00106 0.00117
Cl8 0.00147 0.00050 0.00135
Cl9 -0.01168 -0.04452 -0.06915
Cl10 0.00047 -0.00933 -0.00035
Cl11 -0.00574 0.00219 0.00133
Cl12 0.00296 0.01005 0.00197
Cl13 0.00195 -0.00017 -0.00051
Cl14 0.00250 0.00140 -0.00362
Cl15 0.00142 -0.00200 -0.00055
Cl16 -0.00469 -0.00211 0.00450
Cl17 -0.00036 0.00018 0.00058
Cl18 0.00004 -0.00039 0.00062
Cl19 0.00027 -0.00077 0.00028
Cl20 0.00079 0.00061 0.00119
Cl21 -0.00067 -0.00236 -0.00220
Cl22 0.00098 0.00216 -0.00172
Cl23 -0.00327 0.00134 0.00225
Cl24 0.00144 0.00231 0.00024
Cl25 0.00167 -0.00171 -0.00210
Cl26 -0.00013 0.00114 -0.00089
Cl27 0.00055 0.00139 0.00007
Cl28 0.00232 0.00201 0.00075
Cl29 0.00044 0.00035 -0.00003
Cl30 0.00112 -0.00046 -0.00256
Cl31 0.00793 0.00290 0.00968
Cl32 -0.00279 -0.00044 -0.00071
Cl33 -0.00099 -0.00137 -0.00047
Cl34 -0.00227 -0.00086 0.00000
Cl35 -0.00096 -0.00142 0.00019
Cl36 -0.00113 -0.00155 -0.00013
Co1 0.00133 -0.00031 -0.00104
Co2 -0.00109 0.00388 0.00067
Cu1 -0.00198 -0.00039 0.00164
Cu2 -0.00012 0.00115 0.00022
Cu3 0.00253 0.00109 0.00065
Cu4 0.00812 -0.01525 0.01681
Cu5 -0.00043 0.00053 0.00173
Cu6 -0.00113 0.00065 0.00128
Cu7 -0.00037 -0.00185 -0.00097
Cu8 0.00432 -0.00009 -0.00044
Cu9 0.00126 0.00425 0.00187

Cl9 moved by -0.00585 -0.00434 -0.01311
B1 -0.00357 -0.00209 0.00050
B2 0.00174 0.00077 0.00160
Al1 0.00104 0.00169 -0.00033
Al2 0.00641 -0.05279 -0.01975
Al3 -0.00125 0.00146 -0.00076
P1 0.00027 0.00045 0.00152
P2 -0.00010 0.00004 0.00046
Cl1 -0.00130 -0.00314 0.00198
Cl2 0.00146 0.00068 -0.00190
Cl3 -0.00337 0.00258 -0.00307
Cl4 -0.00021 0.00158 -0.00450
Cl5 0.00028 -0.00157 -0.00092
Cl6 -0.00025 -0.00025 -0.00091
Cl7 -0.00010 0.00123 0.00139
Cl8 0.00026 -0.00089 0.00076
Cl9 0.00852 0.04439 0.06690
Cl10 -0.00226 0.00299 -0.00175
Cl11 0.00437 -0.00497 -0.00151
Cl12 -0.00217 -0.00752 -0.00033
Cl13 0.00235 -0.00015 -0.00020
Cl14 -0.00032 -0.00009 -0.00073
Cl15 0.00229 -0.00200 -0.00015
Cl16 0.00439 0.00236 -0.00598
Cl17 -0.00033 -0.00014 0.00084
Cl18 -0.00030 -0.00010 0.00000
Cl19 0.00039 -0.00093 -0.00016
Cl20 0.00037 0.00015 0.00101
Cl21 -0.00084 -0.00180 -0.00272
Cl22 0.00094 0.00223 -0.00232
Cl23 -0.00174 0.00043 0.00128
Cl24 0.00152 0.00242 0.00024
Cl25 0.00179 -0.00158 -0.00165
Cl26 -0.00023 0.00101 -0.00078
Cl27 0.00013 0.00128 0.00037
Cl28 0.00154 0.00192 0.00116
Cl29 0.00054 0.00052 0.00020
Cl30 -0.00091 -0.00031 -0.00103
Cl31 -0.00934 -0.00181 -0.00945
Cl32 -0.00271 -0.00024 -0.00089
Cl33 -0.00086 -0.00140 -0.00052
Cl34 -0.00300 -0.00377 -0.00235
Cl35 -0.00073 -0.00144 0.00015
Cl36 -0.00086 -0.00149 -0.00011
Co1 0.00080 -0.00071 -0.00019
Co2 -0.00119 0.00387 0.00127
Cu1 -0.00029 -0.00042 -0.00033
Cu2 0.00006 0.00097 0.00070
Cu3 0.00153 -0.00016 -0.00011
Cu4 -0.00598 0.01629 -0.01975
Cu5 0.00014 -0.00131 0.00144
Cu6 -0.00099 0.00041 0.00115
Cu7 -0.00170 -0.00094 -0.00093
Cu8 0.00234 -0.00084 -0.00203
Cu9 0.00141 0.00312 0.00322

Cl10 moved by 0.01500 0.00000 0.00000
B1 -0.00146 -0.00220 0.00234
B2 0.00269 0.00074 0.00156
Al1 0.00157 0.00026 -0.00055
Al2 0.02023 -0.01777 0.03689
Al3 -0.00434 0.00163 -0.00085
P1 0.00267 -0.00069 -0.00071
P2 -0.00037 -0.00097 -0.00093
Cl1 -0.00087 -0.00288 0.00257
Cl2 0.00138 0.00058 -0.00080
Cl3 -0.00106 0.00580 0.00318
Cl4 0.00100 -0.00332 -0.00271
Cl5 0.00506 0.00127 -0.00263
Cl6 -0.00035 -0.00014 -0.00068
Cl7 0.00012 0.00238 0.00182
Cl8 0.00086 -0.00005 0.00108
Cl9 -0.00111 -0.00551 0.00188
Cl10 -0.04901 0.02497 -0.04020
Cl11 -0.00165 -0.00031 -0.00459
Cl12 0.00681 0.00220 0.01025
Cl13 0.00201 0.00007 -0.00035
Cl14 0.00095 0.00075 -0.00227
Cl15 0.00169 -0.00193 -0.00024
Cl16 -0.00040 0.00013 -0.00051
Cl17 -0.00032 0.00026 0.00066
Cl18 0.00006 -0.00018 0.00043
Cl19 0.00016 -0.00076 0.00022
Cl20 0.00061 0.00047 0.00095
Cl21 0.00020 -0.00580 -0.00053
Cl22 0.00117 0.00202 -0.00194
Cl23 -0.00220 0.00072 0.00157
Cl24 0.00136 0.00218 0.00008
Cl25 0.00863 0.00024 -0.00324
Cl26 0.00020 0.00102 -0.00051
Cl27 0.00711 -0.00259 -0.00414
Cl28 0.00306 0.00193 0.00051
Cl29 0.00055 0.00022 0.00014
Cl30 0.00060 -0.00065 -0.00185
Cl31 -0.00042 0.00032 0.00044
Cl32 -0.00265 -0.00027 -0.00082
Cl33 -0.00092 -0.00152 -0.00050
Cl34 -0.00250 -0.00259 -0.00089
Cl35 -0.00117 -0.00138 0.00031
Cl36 -0.00114 -0.00165 -0.00012
Co1 0.00072 0.00074 -0.00011
Co2 -0.00141 0.00375 0.00098
Cu1 -0.00229 -0.00004 0.00129
Cu2 -0.00024 0.00103 0.00056
Cu3 0.00189 -0.00026 0.00085
Cu4 0.00096 0.00046 -0.00192
Cu5 -0.00035 -0.00600 0.00262
Cu6 -0.00118 0.00065 0.00125
Cu7 -0.00117 -0.00081 -0.00085
Cu8 0.00301 -0.00029 -0.00134
Cu9 0.00128 0.00379 0.00234

Cl10 moved by -0.01500 0.00000 0.00000
B1 -0.00224 -0.00170 0.00236
B2 0.00171 0.00032 0.00223
Al1 -0.00051 0.00236 -0.00066
Al2 -0.02237 0.01470 -0.03687
Al3 0.00102 0.00118 -0.00001
P1 -0.00141 -0.00185 0.00021
P2 -0.00039 0.00010 -0.00007
Cl1 -0.00116 -0.00290 0.00261
Cl2 0.00185 0.00069 -0.00104
Cl3 -0.00020 -0.00004 0.00055
Cl4 -0.00275 0.00549 0.00335
Cl5 -0.00463 -0.00404 0.00052
Cl6 -0.00003 -0.00044 -0.00048
Cl7 -0.00046 -0.00007 0.00075
Cl8 0.00085 -0.00038 0.00101
Cl9 -0.00207 0.00586 -0.00458
Cl10 0.04679 -0.03134 0.03839
Cl11 0.00021 -0.00248 0.00442
Cl12 -0.00603 0.00045 -0.00878
Cl13 0.00229 -0.00039 -0.00036
Cl14 0.00124 0.00057 -0.00206
Cl15 0.00201 -0.00206 -0.00046
Cl16 0.00004 0.00008 -0.00090
Cl17 -0.00037 -0.00021 0.00077
Cl18 -0.00031 -0.00031 0.00019
Cl19 0.00051 -0.00094 -0.00011
Cl20 0.00055 0.00029 0.00124
Cl21 -0.00170 0.00161 -0.00437
Cl22 0.00075 0.00237 -0.00210
Cl23 -0.00278 0.00104 0.00194
Cl24 0.00159 0.00255 0.00040
Cl25 -0.00488 -0.00342 -0.00057
Cl26 -0.00056 0.00113 -0.00116
Cl27 -0.00635 0.00518 0.00450
Cl28 0.00081 0.00200 0.00140
Cl29 0.00042 0.00066 0.00003
Cl30 -0.00040 -0.00013 -0.00173
Cl31 -0.00078 0.00081 0.00004
Cl32 -0.00286 -0.00041 -0.00078
Cl33 -0.00093 -0.00123 -0.00050
Cl34 -0.00278 -0.00205 -0.00150
Cl35 -0.00051 -0.00147 0.00001
Cl36 -0.00085 -0.00139 -0.00012
Co1 0.00139 -0.00173 -0.00112
Co2 -0.00088 0.00401 0.00097
Cu1 0.00000 -0.00077 0.00002
Cu2 0.00019 0.00109 0.00036
Cu3 0.00219 0.00118 -0.00030
Cu4 0.00163 -0.00044 0.00005
Cu5 -0.00006 0.00510 0.00058
Cu6 -0.00093 0.00041 0.00118
Cu7 -0.00089 -0.00198 -0.00107
Cu8 0.00367 -0.00065 -0.00113
Cu9 0.00140 0.00360 0.00275

Cl10 moved by 0.00571 0.01387 -0.00002
B1 -0.00223 -0.00282 0.00249
B2 0.00217 0.00065 0.00249
Al1 -0.00178 0.00082 0.00149
Al2 -0.00760 0.01953 -0.02679
Al3 -0.00075 0.00387 -0.00003
P1 0.00190 -0.00239 -0.00143
P2 -0.00011 0.00029 -0.00051
Cl1 -0.00103 -0.00278 0.00256
Cl2 0.00156 0.00064 -0.00054
Cl3 0.00062 0.01069 0.00578
Cl4 -0.00289 0.00332 0.00245
Cl5 0.00439 -0.00016 -0.00222
Cl6 -0.00005 -0.00002 -0.00119
Cl7 0.00636 0.01126 0.00322
Cl8 0.00168 0.00022 0.00100
Cl9 -0.00717 0.00962 -0.00798
Cl10 0.00668 -0.07574 0.02542
Cl11 0.00001 -0.00208 -0.00540
Cl12 0.00362 -0.00035 0.00533
Cl13 0.00215 0.00029 -0.00030
Cl14 0.00110 0.00095 -0.00224
Cl15 0.00202 -0.00189 -0.00051
Cl16 0.00027 0.00041 -0.00082
Cl17 -0.00033 -0.00024 0.00071
Cl18 -0.00012 -0.00037 0.00019
Cl19 0.00029 -0.00084 0.00005
Cl20 0.00045 0.00023 0.00124
Cl21 -0.00334 0.00335 -0.00501
Cl22 0.00071 0.00260 -0.00247
Cl23 -0.00284 0.00104 0.00198
Cl24 0.00157 0.00265 0.00030
Cl25 0.00615 -0.00159 -0.00249
Cl26 -0.00023 0.00084 -0.00082
Cl27 -0.00537 0.00384 0.00303
Cl28 0.00182 0.00166 0.00094
Cl29 0.00039 0.00063 0.00010
Cl30 0.00003 -0.00049 -0.00174
Cl31 -0.00086 0.00045 -0.00019
Cl32 -0.00275 -0.00022 -0.00085
Cl33 -0.00100 -0.00133 -0.00052
Cl34 -0.00289 -0.00210 -0.00180
Cl35 -0.00064 -0.00148 0.00004
Cl36 -0.00105 -0.00155 -0.00023
Co1 0.00168 -0.00213 -0.00115
Co2 -0.00103 0.00366 0.00132
Cu1 -0.00168 0.00011 0.00065
Cu2 -0.00014 0.00100 0.00051
Cu3 0.00151 -0.00013 0.00028
Cu4 0.00202 -0.00070 0.00125
Cu5 -0.00627 0.01550 0.00074
Cu6 -0.00084 0.00013 0.00117
Cu7 -0.00088 -0.00186 -0.00104
Cu8 0.00344 -0.00059 -0.00126
Cu9 0.00129 0.00360 0.00281

Cl10 moved by -0.00571 -0.01387 0.00002
B1 -0.00147 -0.00109 0.00222
B2 0.00223 0.00040 0.00130
Al1 0.00286 0.00179 -0.00272
Al2 0.00486 -0.02320 0.02719
Al3 -0.00256 -0.00105 -0.00082
P1 -0.00061 -0.00014 0.00092
P2 -0.00064 -0.00115 -0.00049
Cl1 -0.00100 -0.00300 0.00262
Cl2 0.00166 0.00062 -0.00129
Cl3 -0.00178 -0.00462 -0.00188
Cl4 0.00115 -0.00126 -0.00188
Cl5 -0.00387 -0.00253 0.00008
Cl6 -0.00033 -0.00057 0.00004
Cl7 -0.00692 -0.00930 -0.00076
Cl8 0.00002 -0.00064 0.00109
Cl9 0.00383 -0.00912 0.00516
Cl10 -0.00902 0.07130 -0.02772
Cl11 -0.00142 -0.00073 0.00519
Cl12 -0.00279 0.00304 -0.00370
Cl13 0.00215 -0.00062 -0.00042
Cl14 0.00109 0.00036 -0.00209
Cl15 0.00169 -0.00210 -0.00019
Cl16 -0.00063 -0.00019 -0.00059
Cl17 -0.00036 0.00028 0.00072
Cl18 -0.00014 -0.00012 0.00043
Cl19 0.00038 -0.00085 0.00006
Cl20 0.00070 0.00052 0.00096
Cl21 0.00189 -0.00760 0.00013
Cl22 0.00121 0.00180 -0.00157
Cl23 -0.00215 0.00073 0.00155
Cl24 0.00140 0.00208 0.00018
Cl25 -0.00259 -0.00169 -0.00127
Cl26 -0.00013 0.00131 -0.00085
Cl27 0.00609 -0.00118 -0.00262
Cl28 0.00204 0.00227 0.00097
Cl29 0.00058 0.00024 0.00007
Cl30 0.00016 -0.00029 -0.00184
Cl31 -0.00035 0.00067 0.00065
Cl32 -0.00276 -0.00048 -0.00076
Cl33 -0.00085 -0.00142 -0.00048
Cl34 -0.00239 -0.00253 -0.00059
Cl35 -0.00105 -0.00136 0.00029
Cl36 -0.00094 -0.00148 -0.00001
Co1 0.00044 0.00110 -0.00007
Co2 -0.00126 0.00409 0.00063
Cu1 -0.00060 -0.00092 0.00068
Cu2 0.00009 0.00110 0.00042
Cu3 0.00256 0.00106 0.00026
Cu4 0.00057 0.00071 -0.00309
Cu5 0.00678 -0.01771 0.00247
Cu6 -0.00127 0.00093 0.00126
Cu7 -0.00118 -0.00093 -0.00088
Cu8 0.00325 -0.00035 -0.00121
Cu9 0.00139 0.00379 0.00228

Cl10 moved by 0.00585 0.00434 0.01311
B1 -0.00124 -0.00187 0.00194
B2 0.00300 0.00039 0.00103
Al1 0.00119 0.00177 0.00000
Al2 0.03558 -0.04034 0.10760
Al3 -0.00372 0.00201 0.00083
P1 0.00149 -0.00303 -0.00186
P2 -0.00117 -0.00187 -0.00222
Cl1 -0.00105 -0.00280 0.00287
Cl2 0.00167 0.00059 -0.00010
Cl3 -0.00004 0.00952 0.00460
Cl4 -0.00305 0.00470 0.00252
Cl5 0.00083 -0.00081 -0.00206
Cl6 -0.00030 -0.00022 -0.00053
Cl7 0.00216 0.00503 0.00173
Cl8 0.00083 -0.00021 0.00089
Cl9 -0.00075 -0.00443 -0.00091
Cl10 -0.04483 0.01859 -0.13697
Cl11 -0.00500 -0.00474 0.00913
Cl12 0.01166 0.00191 0.01207
Cl13 0.00198 -0.00015 -0.00033
Cl14 0.00089 0.00041 -0.00212
Cl15 0.00157 -0.00196 -0.00005
Cl16 -0.00038 -0.00004 -0.00059
Cl17 -0.00048 0.00069 0.00062
Cl18 0.00031 -0.00047 0.00094
Cl19 0.00023 -0.00072 0.00041
Cl20 0.00089 0.00090 0.00076
Cl21 0.00113 -0.00697 0.00092
Cl22 0.00114 0.00175 -0.00123
Cl23 -0.00218 0.00071 0.00137
Cl24 0.00127 0.00198 0.00003
Cl25 0.00457 -0.00082 -0.00340
Cl26 0.00009 0.00113 -0.00102
Cl27 -0.00134 0.00205 0.00051
Cl28 0.00293 0.00190 0.00036
Cl29 0.00055 0.00022 0.00008
Cl30 0.00058 -0.00069 -0.00210
Cl31 -0.00044 0.00022 0.00054
Cl32 -0.00301 -0.00049 -0.00069
Cl33 -0.00099 -0.00126 -0.00040
Cl34 -0.00263 -0.00255 -0.00067
Cl35 -0.00152 -0.00123 0.00044
Cl36 -0.00112 -0.00159 -0.00004
Co1 0.00031 0.00191 -0.00033
Co2 -0.00109 0.00406 0.00025
Cu1 -0.00257 -0.00035 0.00227
Cu2 -0.00016 0.00108 0.00046
Cu3 0.00338 0.00094 0.00136
Cu4 0.00106 0.00042 -0.00156
Cu5 -0.00444 0.01145 0.00113
Cu6 -0.00110 0.00078 0.00137
Cu7 -0.00109 -0.00107 -0.00070
Cu8 0.00311 -0.00023 -0.00121
Cu9 0.00129 0.00380 0.00209

Cl10 moved by -0.00585 -0.00434 -0.01311
B1 -0.00247 -0.00204 0.00275
B2 0.00141 0.00067 0.00274
Al1 -0.00014 0.00084 -0.00119
Al2 -0.03997 0.04078 -0.11293
Al3 0.00042 0.00083 -0.00166
P1 -0.00019 0.00048 0.00135
P2 0.00039 0.00100 0.00122
Cl1 -0.00097 -0.00298 0.00231
Cl2 0.00156 0.00067 -0.00174
Cl3 -0.00118 -0.00357 -0.00082
Cl4 0.00128 -0.00259 -0.00195
Cl5 -0.00016 -0.00185 -0.00011
Cl6 -0.00008 -0.00036 -0.00064
Cl7 -0.00251 -0.00274 0.00085
Cl8 0.00088 -0.00020 0.00120
Cl9 -0.00243 0.00472 -0.00174
Cl10 0.04491 -0.02891 0.14054
Cl11 0.00366 0.00204 -0.00943
Cl12 -0.01111 0.00078 -0.01071
Cl13 0.00232 -0.00017 -0.00038
Cl14 0.00130 0.00090 -0.00221
Cl15 0.00213 -0.00203 -0.00064
Cl16 0.00002 0.00026 -0.00081
Cl17 -0.00021 -0.00064 0.00081
Cl18 -0.00056 -0.00002 -0.00032
Cl19 0.00044 -0.00097 -0.00030
Cl20 0.00027 -0.00013 0.00143
Cl21 -0.00263 0.00277 -0.00582
Cl22 0.00078 0.00264 -0.00281
Cl23 -0.00281 0.00106 0.00214
Cl24 0.00169 0.00275 0.00045
Cl25 -0.00110 -0.00247 -0.00037
Cl26 -0.00044 0.00101 -0.00065
Cl27 0.00195 0.00066 -0.00003
Cl28 0.00092 0.00203 0.00157
Cl29 0.00043 0.00066 0.00009
Cl30 -0.00039 -0.00008 -0.00147
Cl31 -0.00076 0.00091 -0.00007
Cl32 -0.00250 -0.00019 -0.00092
Cl33 -0.00086 -0.00149 -0.00059
Cl34 -0.00266 -0.00210 -0.00171
Cl35 -0.00017 -0.00161 -0.00011
Cl36 -0.00088 -0.00145 -0.00020
Co1 0.00181 -0.00293 -0.00089
Co2 -0.00120 0.00369 0.00169
Cu1 0.00029 -0.00045 -0.00097
Cu2 0.00011 0.00103 0.00047
Cu3 0.00068 -0.00002 -0.00082
Cu4 0.00153 -0.00040 -0.00031
Cu5 0.00423 -0.01220 0.00215
Cu6 -0.00101 0.00027 0.00106
Cu7 -0.00096 -0.00172 -0.00121
Cu8 0.00357 -0.00071 -0.00126
Cu9 0.00139 0.00359 0.00300

Cl11 moved by 0.01500 0.00000 0.00000
B1 -0.00002 -0.00381 0.00466
B2 0.00190 0.00154 0.00174
Al1 0.00056 0.00010 -0.00033
Al2 0.07492 -0.00684 -0.06064
Al3 -0.00398 0.00454 0.00011
P1 0.00115 -0.00066 0.00035
P2 0.00064 -0.00121 -0.00102
Cl1 -0.00047 -0.00284 0.00209
Cl2 0.00139 0.00068 -0.00116
Cl3 -0.00068 0.00273 0.00166
Cl4 -0.00110 0.00070 0.00020
Cl5 0.00043 -0.00082 -0.00149
Cl6 -0.00021 -0.00010 -0.00081
Cl7 -0.00029 0.00157 0.00127
Cl8 0.00094 -0.00003 0.00103
Cl9 0.00285 -0.00704 -0.00668
Cl10 -0.00179 -0.00201 -0.00598
Cl11 -0.13133 -0.01575 0.05933
Cl12 0.01693 0.00652 -0.00449
Cl13 0.00163 0.00078 -0.00065
Cl14 0.00268 0.00772 -0.00117
Cl15 0.00163 -0.00167 -0.00053
Cl16 -0.00128 -0.00119 -0.00042
Cl17 0.00075 0.00137 0.00252
Cl18 0.00017 0.00054 0.00082
Cl19 -0.00012 -0.00073 0.00048
Cl20 0.00072 0.00052 0.00116
Cl21 -0.00101 -0.00160 -0.00260
Cl22 0.00132 0.00295 -0.00443
Cl23 -0.00214 0.00076 0.00146
Cl24 0.00154 0.00240 0.00014
Cl25 0.00746 -0.00299 0.00589
Cl26 0.00017 0.00055 -0.00059
Cl27 0.00095 -0.00075 0.00148
Cl28 0.00392 0.00190 0.00034
Cl29 0.00070 0.00044 0.00023
Cl30 0.00099 -0.00072 -0.00182
Cl31 0.00026 0.00047 0.00029
Cl32 0.00707 0.00323 -0.00230
Cl33 -0.00081 -0.00213 -0.00041
Cl34 -0.00256 -0.00236 -0.00088
Cl35 -0.00058 -0.00163 0.00000
Cl36 -0.00097 -0.00169 -0.00013
Co1 0.00142 -0.00121 0.00031
Co2 -0.00172 0.00255 0.00283
Cu1 -0.00329 -0.00030 0.00212
Cu2 -0.00016 0.00112 0.00082
Cu3 0.01761 0.01219 0.00550
Cu4 0.00092 0.00086 -0.00227
Cu5 0.00059 -0.00107 0.00147
Cu6 -0.00153 0.00046 0.00103
Cu7 -0.00129 -0.00116 -0.00098
Cu8 0.00201 -0.00067 -0.00195
Cu9 0.00110 0.00377 0.00240

Cl11 moved by -0.01500 0.00000 0.00000
B1 -0.00368 -0.00008 0.00001
B2 0.00249 -0.00046 0.00205
Al1 0.00052 0.00253 -0.00090
Al2 -0.08107 0.00402 0.06528
Al3 0.00067 -0.00174 -0.00098
P1 0.00011 -0.00187 -0.00085
P2 -0.00139 0.00035 0.00000
Cl1 -0.00155 -0.00295 0.00308
Cl2 0.00184 0.00058 -0.00069
Cl3 -0.00056 0.00302 0.00207
Cl4 -0.00061 0.00138 0.00036
Cl5 0.00020 -0.00186 -0.00068
Cl6 -0.00017 -0.00049 -0.00035
Cl7 -0.00010 0.00071 0.00129
Cl8 0.00076 -0.00039 0.00106
Cl9 -0.00607 0.00746 0.00407
Cl10 0.00007 -0.00431 0.00386
Cl11 0.13191 0.01117 -0.06498
Cl12 -0.01658 -0.00401 0.00630
Cl13 0.00267 -0.00113 -0.00006
Cl14 -0.00048 -0.00637 -0.00312
Cl15 0.00207 -0.00233 -0.00016
Cl16 0.00093 0.00138 -0.00098
Cl17 -0.00147 -0.00133 -0.00114
Cl18 -0.00042 -0.00102 -0.00018
Cl19 0.00078 -0.00096 -0.00036
Cl20 0.00044 0.00024 0.00104
Cl21 -0.00050 -0.00256 -0.00232
Cl22 0.00059 0.00146 0.00035
Cl23 -0.00285 0.00100 0.00206
Cl24 0.00141 0.00233 0.00033
Cl25 -0.00393 -0.00029 -0.00947
Cl26 -0.00053 0.00160 -0.00107
Cl27 -0.00029 0.00340 -0.00102
Cl28 -0.00007 0.00203 0.00159
Cl29 0.00027 0.00043 -0.00006
Cl30 -0.00080 -0.00005 -0.00176
Cl31 -0.00146 0.00066 0.00018
Cl32 -0.01231 -0.00386 0.00063
Cl33 -0.00104 -0.00064 -0.00059
Cl34 -0.00272 -0.00228 -0.00151
Cl35 -0.00109 -0.00123 0.00032
Cl36 -0.00102 -0.00135 -0.00012
Co1 0.00071 0.00020 -0.00154
Co2 -0.00058 0.00519 -0.00089
Cu1 0.00104 -0.00052 -0.00085
Cu2 0.00011 0.00099 0.00010
Cu3 -0.01196 -0.00978 -0.00416
Cu4 0.00166 -0.00084 0.00041
Cu5 -0.00088 0.00029 0.00170
Cu6 -0.00058 0.00059 0.00140
Cu7 -0.00076 -0.00163 -0.00093
Cu8 0.00468 -0.00028 -0.00053
Cu9 0.00158 0.00361 0.00269

Cl11 moved by 0.00571 0.01387 -0.00002
B1 -0.00128 -0.00438 0.00511
B2 0.00230 0.00074 0.00209
Al1 0.00022 0.00023 -0.00046
Al2 0.02061 0.00728 -0.01496
Al3 -0.00198 0.00388 0.00030
P1 0.00082 -0.00095 -0.00047
P2 -0.00034 -0.00070 -0.00258
Cl1 -0.00081 -0.00289 0.00238
Cl2 0.00156 0.00062 -0.00083
Cl3 -0.00065 0.00279 0.00182
Cl4 -0.00098 0.00079 0.00032
Cl5 0.00043 -0.00090 -0.00133
Cl6 -0.00017 -0.00013 -0.00074
Cl7 -0.00003 0.00146 0.00126
Cl8 0.00105 0.00000 0.00115
Cl9 -0.00580 0.00195 0.00151
Cl10 -0.00022 -0.00380 -0.00660
Cl11 -0.06447 -0.04757 0.00596
Cl12 0.01304 0.00275 -0.00311
Cl13 0.00179 0.00115 -0.00071
Cl14 0.00283 0.01350 -0.00022
Cl15 0.00221 -0.00193 -0.00092
Cl16 -0.00142 0.00446 -0.00251
Cl17 0.00042 0.00107 0.00225
Cl18 0.00110 0.00199 0.00274
Cl19 0.00005 -0.00080 0.00037
Cl20 0.00097 0.00049 0.00145
Cl21 -0.00084 -0.00181 -0.00256
Cl22 0.00113 0.00230 -0.00304
Cl23 -0.00257 0.00097 0.00174
Cl24 0.00155 0.00240 0.00031
Cl25 0.00560 -0.00271 0.00268
Cl26 -0.00015 0.00077 -0.00092
Cl27 -0.00128 0.00304 -0.00135
Cl28 0.00302 0.00190 0.00063
Cl29 0.00062 0.00054 0.00015
Cl30 0.00038 -0.00076 -0.00176
Cl31 -0.00029 0.00040 0.00005
Cl32 0.00291 0.00185 -0.00073
Cl33 -0.00092 -0.00146 -0.00049
Cl34 -0.00270 -0.00226 -0.00131
Cl35 -0.00083 -0.00145 0.00006
Cl36 -0.00107 -0.00159 -0.00019
Co1 0.00126 -0.00084 -0.00044
Co2 -0.00123 0.00373 0.00193
Cu1 -0.00261 -0.00022 0.00187
Cu2 -0.00003 0.00105 0.00051
Cu3 0.02329 0.01260 0.00743
Cu4 0.00197 -0.00023 -0.00077
Cu5 -0.00008 -0.00124 0.00200
Cu6 -0.00142 0.00050 0.00102
Cu7 -0.00101 -0.00167 -0.00104
Cu8 0.00282 -0.00055 -0.00163
Cu9 0.00127 0.00366 0.00258

Cl11 moved by -0.00571 -0.01387 0.00002
B1 -0.00242 0.00047 -0.00039
B2 0.00209 0.00033 0.00170
Al1 0.00087 0.00240 -0.00076
Al2 -0.02287 -0.01027 0.01493
Al3 -0.00135 -0.00111 -0.00116
P1 0.00044 -0.00158 -0.00003
P2 -0.00040 -0.00017 0.00163
Cl1 -0.00122 -0.00290 0.00280
Cl2 0.00167 0.00064 -0.00101
Cl3 -0.00059 0.00296 0.00191
Cl4 -0.00073 0.00129 0.00024
Cl5 0.00021 -0.00178 -0.00083
Cl6 -0.00022 -0.00046 -0.00042
Cl7 -0.00036 0.00083 0.00130
Cl8 0.00065 -0.00043 0.00095
Cl9 0.00257 -0.00161 -0.00420
Cl10 -0.00153 -0.00250 0.00452
Cl11 0.06080 0.04328 -0.00678
Cl12 -0.01245 -0.00007 0.00481
Cl13 0.00250 -0.00148 0.00000
Cl14 -0.00062 -0.01184 -0.00402
Cl15 0.00150 -0.00207 0.00022
Cl16 0.00101 -0.00411 0.00104
Cl17 -0.00112 -0.00103 -0.00085
Cl18 -0.00141 -0.00261 -0.00223
Cl19 0.00062 -0.00089 -0.00027
Cl20 0.00018 0.00026 0.00074
Cl21 -0.00066 -0.00236 -0.00236
Cl22 0.00080 0.00211 -0.00101
Cl23 -0.00242 0.00079 0.00177
Cl24 0.00140 0.00233 0.00016
Cl25 -0.00211 -0.00056 -0.00638
Cl26 -0.00020 0.00138 -0.00075
Cl27 0.00200 -0.00039 0.00183
Cl28 0.00084 0.00203 0.00129
Cl29 0.00035 0.00034 0.00002
Cl30 -0.00019 -0.00001 -0.00182
Cl31 -0.00091 0.00073 0.00042
Cl32 -0.00829 -0.00253 -0.00087
Cl33 -0.00093 -0.00130 -0.00051
Cl34 -0.00258 -0.00239 -0.00108
Cl35 -0.00085 -0.00141 0.00026
Cl36 -0.00092 -0.00144 -0.00005
Co1 0.00087 -0.00017 -0.00078
Co2 -0.00108 0.00403 -0.00001
Cu1 0.00035 -0.00059 -0.00058
Cu2 -0.00002 0.00107 0.00041
Cu3 -0.01726 -0.01072 -0.00604
Cu4 0.00062 0.00025 -0.00110
Cu5 -0.00021 0.00046 0.00117
Cu6 -0.00069 0.00056 0.00141
Cu7 -0.00104 -0.00111 -0.00088
Cu8 0.00387 -0.00038 -0.00084
Cu9 0.00142 0.00372 0.00251

Cl11 moved by 0.00585 0.00434 0.01311
B1 -0.00034 -0.00249 0.00455
B2 0.00259 -0.00008 0.00208
Al1 0.00066 0.00132 -0.00092
Al2 -0.03320 0.00620 0.04456
Al3 -0.00249 0.00361 0.00056
P1 0.00064 -0.00173 -0.00116
P2 -0.00022 -0.00263 -0.00325
Cl1 -0.00110 -0.00290 0.00279
Cl2 0.00172 0.00059 -0.00041
Cl3 -0.00086 0.00293 0.00201
Cl4 -0.00068 0.00131 0.00038
Cl5 0.00017 -0.00128 -0.00127
Cl6 -0.00018 -0.00032 -0.00040
Cl7 -0.00034 0.00100 0.00130
Cl8 0.00089 -0.00019 0.00113
Cl9 -0.00630 0.00382 -0.00013
Cl10 -0.00492 -0.00647 0.00812
Cl11 -0.00204 -0.03620 -0.07693
Cl12 0.00677 0.00250 -0.00349
Cl13 0.00180 -0.00005 -0.00077
Cl14 0.00240 0.00910 -0.00145
Cl15 0.00194 -0.00197 -0.00061
Cl16 -0.00053 -0.00151 -0.00107
Cl17 0.00115 0.00263 0.00395
Cl18 0.00090 0.00154 0.00265
Cl19 -0.00007 -0.00073 0.00039
Cl20 0.00113 0.00101 0.00134
Cl21 -0.00057 -0.00251 -0.00230
Cl22 0.00027 0.00159 -0.00002
Cl23 -0.00262 0.00086 0.00194
Cl24 0.00152 0.00232 0.00039
Cl25 0.00838 -0.00331 0.00657
Cl26 -0.00006 0.00069 -0.00065
Cl27 0.00102 -0.00009 0.00042
Cl28 0.00269 0.00188 0.00057
Cl29 0.00050 0.00042 0.00001
Cl30 0.00016 -0.00049 -0.00189
Cl31 -0.00056 0.00043 -0.00002
Cl32 -0.00126 0.00112 -0.00016
Cl33 -0.00098 -0.00089 -0.00054
Cl34 -0.00269 -0.00225 -0.00148
Cl35 -0.00112 -0.00130 0.00024
Cl36 -0.00107 -0.00146 -0.00015
Co1 0.00088 0.00008 -0.00113
Co2 -0.00090 0.00422 0.00083
Cu1 -0.00192 -0.00028 0.00152
Cu2 -0.00001 0.00103 0.00029
Cu3 0.02554 0.01581 0.00844
Cu4 0.00134 -0.00013 -0.00002
Cu5 -0.00050 0.00078 0.00152
Cu6 -0.00114 0.00058 0.00120
Cu7 -0.00102 -0.00138 -0.00087
Cu8 0.00332 -0.00042 -0.00112
Cu9 0.00133 0.00367 0.00247

Cl11 moved by -0.00585 -0.00434 -0.01311
B1 -0.00339 -0.00140 0.00010
B2 0.00179 0.00116 0.00170
Al1 0.00043 0.00131 -0.00030
Al2 0.02984 -0.00955 -0.04452
Al3 -0.00082 -0.00082 -0.00140
P1 0.00062 -0.00081 0.00065
P2 -0.00054 0.00183 0.00231
Cl1 -0.00093 -0.00289 0.00240
Cl2 0.00151 0.00068 -0.00143
Cl3 -0.00039 0.00282 0.00172
Cl4 -0.00104 0.00077 0.00018
Cl5 0.00046 -0.00140 -0.00090
Cl6 -0.00020 -0.00027 -0.00076
Cl7 -0.00005 0.00128 0.00126
Cl8 0.00082 -0.00024 0.00097
Cl9 0.00305 -0.00347 -0.00258
Cl10 0.00306 0.00006 -0.01005
Cl11 -0.00024 0.03248 0.07646
Cl12 -0.00592 0.00019 0.00516
Cl13 0.00250 -0.00028 0.00006
Cl14 -0.00020 -0.00766 -0.00285
Cl15 0.00177 -0.00203 -0.00008
Cl16 0.00019 0.00172 -0.00031
Cl17 -0.00195 -0.00269 -0.00270
Cl18 -0.00118 -0.00211 -0.00209
Cl19 0.00075 -0.00096 -0.00028
Cl20 0.00002 -0.00028 0.00085
Cl21 -0.00093 -0.00166 -0.00263
Cl22 0.00169 0.00284 -0.00408
Cl23 -0.00237 0.00090 0.00157
Cl24 0.00144 0.00240 0.00008
Cl25 -0.00475 0.00001 -0.01010
Cl26 -0.00030 0.00146 -0.00103
Cl27 -0.00033 0.00276 0.00002
Cl28 0.00118 0.00205 0.00135
Cl29 0.00048 0.00045 0.00016
Cl30 0.00003 -0.00028 -0.00169
Cl31 -0.00065 0.00070 0.00049
Cl32 -0.00425 -0.00182 -0.00143
Cl33 -0.00087 -0.00188 -0.00046
Cl34 -0.00259 -0.00239 -0.00090
Cl35 -0.00056 -0.00156 0.00008
Cl36 -0.00092 -0.00157 -0.00009
Co1 0.00125 -0.00109 -0.00008
Co2 -0.00143 0.00353 0.00106
Cu1 -0.00035 -0.00052 -0.00021
Cu2 -0.00004 0.00108 0.00063
Cu3 -0.01982 -0.01372 -0.00756
Cu4 0.00125 0.00014 -0.00184
Cu5 0.00020 -0.00155 0.00166
Cu6 -0.00096 0.00049 0.00123
Cu7 -0.00103 -0.00141 -0.00104
Cu8 0.00337 -0.00051 -0.00135
Cu9 0.00135 0.00372 0.00262

Cl12 moved by 0.01500 0.00000 0.00000
B1 -0.00155 -0.00400 0.00285
B2 0.00260 0.00083 0.00200
Al1 0.00176 -0.00134 -0.00076
Al2 0.09023 0.05618 0.03995
Al3 -0.00609 0.00301 0.00236
P1 0.00125 -0.00191 -0.00153
P2 -0.00033 -0.00048 0.00020
Cl1 -0.00081 -0.00276 0.00251
Cl2 0.00147 0.00065 -0.00053
Cl3 -0.00120 0.00323 0.00217
Cl4 -0.00080 0.00125 0.00054
Cl5 0.00090 0.00108 -0.00618
Cl6 -0.00034 0.00010 -0.00075
Cl7 -0.00086 0.00034 0.00207
Cl8 0.00105 0.00018 0.00112
Cl9 -0.00204 0.00507 0.00014
Cl10 0.00555 -0.00232 0.00891
Cl11 0.01629 0.00560 -0.00264
Cl12 -0.13858 -0.06263 -0.02852
Cl13 0.00169 0.00120 -0.00037
Cl14 0.00116 0.00143 -0.00256
Cl15 0.00186 -0.00176 -0.00039
Cl16 0.00003 0.00072 -0.00065
Cl17 0.00023 -0.00024 -0.00014
Cl18 0.00044 -0.00036 -0.00093
Cl19 0.00037 -0.00083 0.00026
Cl20 0.00064 0.00043 0.00082
Cl21 -0.00063 -0.00251 -0.00246
Cl22 0.00099 0.00232 -0.00242
Cl23 -0.00244 0.00079 0.00162
Cl24 0.00161 0.00200 -0.00012
Cl25 0.00275 -0.00248 -0.00178
Cl26 0.00030 0.00099 -0.00125
Cl27 0.00212 0.00158 0.00005
Cl28 0.01482 0.00440 -0.00229
Cl29 0.00070 0.00026 0.00023
Cl30 0.00474 -0.00590 -0.00572
Cl31 -0.00042 -0.00160 0.00127
Cl32 -0.00146 0.00007 -0.00090
Cl33 -0.00097 -0.00148 -0.00044
Cl34 -0.00275 -0.00236 -0.00142
Cl35 -0.00100 -0.00144 0.00012
Cl36 -0.00111 -0.00174 -0.00022
Co1 0.00118 -0.00004 -0.00006
Co2 -0.00170 0.00345 0.00150
Cu1 0.00601 -0.00333 -0.00720
Cu2 -0.00021 0.00098 0.00053
Cu3 -0.00031 -0.00090 -0.00094
Cu4 0.00211 -0.00028 -0.00008
Cu5 -0.00066 0.00121 0.00157
Cu6 -0.00152 0.00094 0.00108
Cu7 -0.00107 -0.00126 -0.00089
Cu8 0.00278 -0.00012 -0.00196
Cu9 0.00119 0.00376 0.00224

Cl12 moved by -0.01500 0.00000 0.00000
B1 -0.00216 0.00010 0.00186
B2 0.00179 0.00024 0.00179
Al1 -0.00069 0.00394 -0.00046
Al2 -0.08859 -0.05537 -0.03699
Al3 0.00277 -0.00022 -0.00327
P1 0.00001 -0.00062 0.00104
P2 -0.00043 -0.00039 -0.00121
Cl1 -0.00122 -0.00302 0.00267
Cl2 0.00176 0.00061 -0.00132
Cl3 -0.00005 0.00252 0.00156
Cl4 -0.00092 0.00083 0.00002
Cl5 -0.00026 -0.00374 0.00404
Cl6 -0.00004 -0.00068 -0.00042
Cl7 0.00047 0.00196 0.00048
Cl8 0.00066 -0.00060 0.00097
Cl9 -0.00122 -0.00477 -0.00284
Cl10 -0.00729 -0.00399 -0.01085
Cl11 -0.01722 -0.00815 0.00235
Cl12 0.13613 0.06089 0.02599
Cl13 0.00261 -0.00153 -0.00034
Cl14 0.00103 -0.00011 -0.00177
Cl15 0.00185 -0.00224 -0.00030
Cl16 -0.00040 -0.00050 -0.00076
Cl17 -0.00092 0.00029 0.00158
Cl18 -0.00067 -0.00016 0.00153
Cl19 0.00029 -0.00086 -0.00015
Cl20 0.00052 0.00033 0.00138
Cl21 -0.00088 -0.00166 -0.00247
Cl22 0.00093 0.00208 -0.00162
Cl23 -0.00255 0.00097 0.00190
Cl24 0.00135 0.00273 0.00060
Cl25 0.00071 -0.00080 -0.00196
Cl26 -0.00065 0.00116 -0.00041
Cl27 -0.00147 0.00109 0.00040
Cl28 -0.01131 -0.00058 0.00425
Cl29 0.00027 0.00062 -0.00006
Cl30 -0.00458 0.00520 0.00221
Cl31 -0.00077 0.00272 -0.00079
Cl32 -0.00403 -0.00076 -0.00071
Cl33 -0.00088 -0.00127 -0.00056
Cl34 -0.00253 -0.00227 -0.00097
Cl35 -0.00068 -0.00141 0.00020
Cl36 -0.00088 -0.00129 -0.00003
Co1 0.00094 -0.00097 -0.00116
Co2 -0.00060 0.00430 0.00045
Cu1 -0.00937 0.00276 0.00982
Cu2 0.00015 0.00113 0.00039
Cu3 0.00434 0.00180 0.00146
Cu4 0.00048 0.00030 -0.00178
Cu5 0.00038 -0.00198 0.00161
Cu6 -0.00059 0.00011 0.00134
Cu7 -0.00099 -0.00153 -0.00102
Cu8 0.00390 -0.00081 -0.00052
Cu9 0.00149 0.00363 0.00285

Cl12 moved by 0.00571 0.01387 -0.00002
B1 -0.00179 -0.00420 0.00269
B2 0.00242 0.00046 0.00240
Al1 0.00011 -0.00108 0.00021
Al2 0.09010 0.06919 0.04354
Al3 -0.00488 0.00277 0.00176
P1 0.00080 -0.00184 -0.00205
P2 -0.00037 -0.00047 -0.00188
Cl1 -0.00099 -0.00278 0.00249
Cl2 0.00158 0.00064 -0.00019
Cl3 -0.00092 0.00304 0.00219
Cl4 -0.00073 0.00132 0.00052
Cl5 0.00040 0.00061 -0.00529
Cl6 -0.00025 0.00023 -0.00118
Cl7 -0.00133 0.00355 -0.00067
Cl8 0.00140 0.00028 0.00119
Cl9 0.00220 0.01252 0.00340
Cl10 0.00233 -0.00490 0.00360
Cl11 0.01063 0.00064 -0.00181
Cl12 -0.11187 -0.08938 -0.04445
Cl13 0.00166 0.00148 -0.00030
Cl14 0.00119 0.00120 -0.00261
Cl15 0.00195 -0.00174 -0.00046
Cl16 0.00037 0.00082 -0.00067
Cl17 -0.00013 0.00015 0.00053
Cl18 -0.00008 -0.00007 0.00105
Cl19 0.00022 -0.00078 0.00037
Cl20 0.00069 0.00040 0.00103
Cl21 -0.00075 -0.00228 -0.00247
Cl22 0.00093 0.00226 -0.00227
Cl23 -0.00257 0.00090 0.00181
Cl24 0.00131 0.00239 0.00017
Cl25 0.00244 -0.00238 -0.00181
Cl26 0.00019 0.00104 -0.00120
Cl27 0.00153 0.00145 0.00010
Cl28 0.01094 0.00337 -0.00075
Cl29 0.00053 0.00047 0.00018
Cl30 -0.00055 0.00122 -0.00162
Cl31 -0.00256 0.00366 -0.00247
Cl32 -0.00197 -0.00013 -0.00091
Cl33 -0.00101 -0.00123 -0.00047
Cl34 -0.00279 -0.00225 -0.00172
Cl35 -0.00085 -0.00144 0.00001
Cl36 -0.00110 -0.00143 -0.00034
Co1 0.00139 -0.00044 -0.00040
Co2 -0.00141 0.00358 0.00129
Cu1 -0.00370 -0.00276 0.00297
Cu2 -0.00026 0.00094 0.00047
Cu3 0.00063 -0.00031 -0.00038
Cu4 0.00210 -0.00138 0.00079
Cu5 0.00017 0.00063 0.00188
Cu6 -0.00106 0.00041 0.00114
Cu7 -0.00092 -0.00156 -0.00089
Cu8 0.00336 -0.00023 -0.00161
Cu9 0.00125 0.00343 0.00306

Cl12 moved by -0.00571 -0.01387 0.00002
B1 -0.00194 0.00031 0.00201
B2 0.00198 0.00061 0.00139
Al1 0.00098 0.00370 -0.00146
Al2 -0.08708 -0.06945 -0.04025
Al3 0.00156 0.00003 -0.00263
P1 0.00047 -0.00069 0.00155
P2 -0.00039 -0.00041 0.00090
Cl1 -0.00103 -0.00300 0.00269
Cl2 0.00164 0.00062 -0.00165
Cl3 -0.00032 0.00271 0.00154
Cl4 -0.00099 0.00076 0.00004
Cl5 0.00026 -0.00327 0.00312
Cl6 -0.00013 -0.00082 0.00002
Cl7 0.00099 -0.00133 0.00329
Cl8 0.00030 -0.00070 0.00090
Cl9 -0.00531 -0.01190 -0.00597
Cl10 -0.00415 -0.00148 -0.00572
Cl11 -0.01188 -0.00341 0.00159
Cl12 0.10687 0.08894 0.04299
Cl13 0.00265 -0.00186 -0.00043
Cl14 0.00099 0.00011 -0.00172
Cl15 0.00176 -0.00226 -0.00024
Cl16 -0.00074 -0.00061 -0.00074
Cl17 -0.00057 -0.00009 0.00091
Cl18 -0.00017 -0.00042 -0.00044
Cl19 0.00045 -0.00091 -0.00026
Cl20 0.00047 0.00036 0.00116
Cl21 -0.00075 -0.00189 -0.00246
Cl22 0.00099 0.00213 -0.00177
Cl23 -0.00242 0.00086 0.00171
Cl24 0.00165 0.00233 0.00031
Cl25 0.00102 -0.00090 -0.00194
Cl26 -0.00054 0.00111 -0.00046
Cl27 -0.00086 0.00123 0.00035
Cl28 -0.00718 0.00055 0.00267
Cl29 0.00045 0.00040 -0.00001
Cl30 0.00079 -0.00207 -0.00199
Cl31 0.00131 -0.00248 0.00289
Cl32 -0.00353 -0.00056 -0.00069
Cl33 -0.00084 -0.00153 -0.00053
Cl34 -0.00250 -0.00239 -0.00067
Cl35 -0.00083 -0.00141 0.00031
Cl36 -0.00089 -0.00160 0.00010
Co1 0.00073 -0.00057 -0.00082
Co2 -0.00089 0.00418 0.00066
Cu1 0.00145 0.00202 -0.00167
Cu2 0.00021 0.00118 0.00045
Cu3 0.00343 0.00123 0.00092
Cu4 0.00050 0.00139 -0.00263
Cu5 -0.00046 -0.00141 0.00129
Cu6 -0.00106 0.00066 0.00128
Cu7 -0.00114 -0.00123 -0.00102
Cu8 0.00331 -0.00070 -0.00087
Cu9 0.00142 0.00395 0.00202

Cl12 moved by 0.00585 0.00434 0.01311
B1 -0.00145 -0.00391 0.00265
B2 0.00265 0.00042 0.00202
Al1 0.00036 0.00160 0.00016
Al2 0.09137 0.06470 0.05320
Al3 -0.00451 0.00220 0.00116
P1 0.00065 -0.00221 -0.00216
P2 -0.00007 -0.00253 -0.00277
Cl1 -0.00098 -0.00278 0.00276
Cl2 0.00153 0.00061 -0.00012
Cl3 -0.00105 0.00319 0.00223
Cl4 -0.00049 0.00151 0.00047
Cl5 -0.00028 -0.00370 0.00334
Cl6 -0.00011 -0.00036 -0.00045
Cl7 -0.00037 0.00011 0.00139
Cl8 0.00100 -0.00013 0.00103
Cl9 0.00045 0.00893 0.00006
Cl10 0.01034 -0.00262 0.01063
Cl11 0.00259 -0.00071 -0.00293
Cl12 -0.09757 -0.07691 -0.08192
Cl13 0.00161 0.00121 -0.00034
Cl14 0.00105 0.00106 -0.00260
Cl15 0.00181 -0.00175 -0.00035
Cl16 0.00019 0.00073 -0.00075
Cl17 -0.00133 0.00123 0.00281
Cl18 -0.00013 0.00006 0.00159
Cl19 -0.00004 -0.00056 0.00050
Cl20 0.00085 0.00070 0.00099
Cl21 -0.00058 -0.00265 -0.00233
Cl22 0.00100 0.00217 -0.00202
Cl23 -0.00251 0.00085 0.00176
Cl24 0.00131 0.00229 0.00036
Cl25 0.00238 -0.00205 -0.00212
Cl26 0.00014 0.00110 -0.00110
Cl27 0.00142 0.00133 -0.00001
Cl28 0.00712 0.00329 0.00005
Cl29 0.00061 0.00032 0.00010
Cl30 -0.00238 0.00219 -0.00060
Cl31 -0.00008 -0.00233 0.00113
Cl32 -0.00241 -0.00025 -0.00086
Cl33 -0.00105 -0.00122 -0.00047
Cl34 -0.00277 -0.00234 -0.00153
Cl35 -0.00105 -0.00138 0.00019
Cl36 -0.00110 -0.00166 -0.00006
Co1 0.00111 0.00004 -0.00061
Co2 -0.00133 0.00368 0.00097
Cu1 -0.01287 0.00126 0.01043
Cu2 -0.00015 0.00097 0.00034
Cu3 0.00151 0.00031 0.00024
Cu4 0.00212 -0.00031 0.00054
Cu5 -0.00070 0.00154 0.00164
Cu6 -0.00108 0.00052 0.00121
Cu7 -0.00098 -0.00136 -0.00081
Cu8 0.00302 -0.00024 -0.00105
Cu9 0.00124 0.00385 0.00202

Cl12 moved by -0.00585 -0.00434 -0.01311
B1 -0.00228 0.00004 0.00205
B2 0.00175 0.00064 0.00177
Al1 0.00072 0.00097 -0.00137
Al2 -0.08853 -0.06400 -0.05134
Al3 0.00115 0.00060 -0.00200
P1 0.00063 -0.00032 0.00168
P2 -0.00072 0.00172 0.00181
Cl1 -0.00105 -0.00301 0.00242
Cl2 0.00170 0.00066 -0.00174
Cl3 -0.00020 0.00256 0.00150
Cl4 -0.00123 0.00056 0.00009
Cl5 0.00090 0.00102 -0.00549
Cl6 -0.00027 -0.00022 -0.00072
Cl7 -0.00002 0.00218 0.00116
Cl8 0.00071 -0.00029 0.00107
Cl9 -0.00363 -0.00847 -0.00276
Cl10 -0.01181 -0.00371 -0.01244
Cl11 -0.00409 -0.00210 0.00272
Cl12 0.09294 0.07558 0.08166
Cl13 0.00270 -0.00157 -0.00038
Cl14 0.00114 0.00024 -0.00172
Cl15 0.00191 -0.00226 -0.00035
Cl16 -0.00056 -0.00052 -0.00066
Cl17 0.00068 -0.00121 -0.00146
Cl18 -0.00011 -0.00056 -0.00100
Cl19 0.00072 -0.00114 -0.00040
Cl20 0.00031 0.00006 0.00120
Cl21 -0.00093 -0.00153 -0.00260
Cl22 0.00092 0.00223 -0.00202
Cl23 -0.00247 0.00092 0.00176
Cl24 0.00165 0.00244 0.00011
Cl25 0.00109 -0.00123 -0.00163
Cl26 -0.00048 0.00105 -0.00057
Cl27 -0.00074 0.00135 0.00045
Cl28 -0.00320 0.00066 0.00187
Cl29 0.00037 0.00056 0.00007
Cl30 0.00259 -0.00298 -0.00300
Cl31 -0.00113 0.00347 -0.00065
Cl32 -0.00310 -0.00044 -0.00074
Cl33 -0.00080 -0.00153 -0.00052
Cl34 -0.00252 -0.00230 -0.00086
Cl35 -0.00063 -0.00147 0.00013
Cl36 -0.00089 -0.00137 -0.00018
Co1 0.00101 -0.00104 -0.00061
Co2 -0.00097 0.00409 0.00097
Cu1 0.01025 -0.00207 -0.00906
Cu2 0.00009 0.00114 0.00059
Cu3 0.00256 0.00063 0.00030
Cu4 0.00047 0.00033 -0.00240
Cu5 0.00041 -0.00230 0.00154
Cu6 -0.00103 0.00054 0.00121
Cu7 -0.00108 -0.00143 -0.00111
Cu8 0.00366 -0.00069 -0.00144
Cu9 0.00143 0.00354 0.00307

Cl13 moved by 0.01500 0.00000 0.00000
B1 0.03383 -0.03621 -0.00287
B2 0.00075 0.00132 0.00189
Al1 0.00117 0.00142 -0.00027
Al2 -0.00031 -0.00152 0.00033
Al3 -0.00162 0.00197 -0.00018
P1 0.00094 -0.00115 -0.00033
P2 0.00025 -0.00114 -0.00013
Cl1 0.00029 -0.00319 0.00154
Cl2 0.00155 0.00066 -0.00092
Cl3 -0.00071 0.00290 0.00186
Cl4 -0.00099 0.00092 0.00027
Cl5 0.00032 -0.00138 -0.00110
Cl6 -0.00021 -0.00030 -0.00066
Cl7 0.00097 0.00183 0.00367
Cl8 0.00123 -0.00006 -0.00089
Cl9 -0.00180 0.00016 -0.00149
Cl10 -0.00102 -0.00311 -0.00118
Cl11 -0.00122 -0.00155 -0.00022
Cl12 -0.00004 0.00099 0.00051
Cl13 -0.06080 0.05169 0.00706
Cl14 0.00118 -0.01387 0.00366
Cl15 0.01624 -0.02762 -0.01576
Cl16 0.00000 0.01786 0.00509
Cl17 -0.00052 0.00020 0.00066
Cl18 0.00126 0.00072 -0.00086
Cl19 0.00024 -0.00084 -0.00003
Cl20 0.00104 0.00076 0.00029
Cl21 -0.00083 -0.00201 -0.00251
Cl22 0.00044 0.00164 -0.00247
Cl23 -0.00230 0.00089 0.00159
Cl24 0.00149 0.00240 0.00021
Cl25 0.00190 -0.00219 -0.00167
Cl26 -0.00017 0.00097 -0.00086
Cl27 0.00023 0.00119 0.00013
Cl28 0.00201 0.00189 0.00097
Cl29 0.00078 0.00056 0.00019
Cl30 0.00023 -0.00043 -0.00179
Cl31 -0.00036 0.00057 0.00021
Cl32 -0.00248 -0.00073 -0.00030
Cl33 -0.00074 -0.00181 -0.00054
Cl34 0.00514 -0.00129 -0.00189
Cl35 0.00278 -0.00171 0.00293
Cl36 -0.00045 -0.00129 0.00006
Co1 0.00115 -0.00060 -0.00031
Co2 -0.00214 0.00747 0.00081
Cu1 -0.00141 -0.00033 0.00076
Cu2 -0.00029 0.00109 0.00100
Cu3 0.00174 0.00136 0.00062
Cu4 0.00034 -0.00052 -0.00040
Cu5 -0.00019 -0.00046 0.00163
Cu6 -0.00131 0.00051 0.00111
Cu7 -0.00152 -0.00168 -0.00053
Cu8 0.00299 -0.00049 -0.00130
Cu9 0.00098 0.00357 0.00243

Cl13 moved by -0.01500 0.00000 0.00000
B1 -0.03812 0.03255 0.00764
B2 0.00365 -0.00027 0.00190
Al1 -0.00010 0.00121 -0.00097
Al2 -0.00235 -0.00172 -0.00009
Al3 -0.00170 0.00082 -0.00069
P1 0.00032 -0.00138 -0.00016
P2 -0.00100 0.00028 -0.00086
Cl1 -0.00231 -0.00259 0.00364
Cl2 0.00167 0.00061 -0.00092
Cl3 -0.00053 0.00285 0.00187
Cl4 -0.00072 0.00116 0.00029
Cl5 0.00032 -0.00129 -0.00107
Cl6 -0.00017 -0.00029 -0.00050
Cl7 -0.00133 0.00047 -0.00105
Cl8 0.00048 -0.00037 0.00301
Cl9 -0.00141 0.00018 -0.00121
Cl10 -0.00075 -0.00322 -0.00089
Cl11 -0.00018 -0.00121 0.00000
Cl12 0.00089 0.00169 0.00112
Cl13 0.06603 -0.05201 -0.00745
Cl14 0.00084 0.01525 -0.00804
Cl15 -0.01244 0.02323 0.01477
Cl16 -0.00024 -0.01758 -0.00649
Cl17 -0.00017 -0.00016 0.00077
Cl18 -0.00144 -0.00117 0.00144
Cl19 0.00043 -0.00086 0.00014
Cl20 0.00012 0.00000 0.00191
Cl21 -0.00068 -0.00216 -0.00242
Cl22 0.00148 0.00275 -0.00157
Cl23 -0.00268 0.00087 0.00192
Cl24 0.00147 0.00233 0.00026
Cl25 0.00156 -0.00108 -0.00208
Cl26 -0.00018 0.00118 -0.00080
Cl27 0.00044 0.00149 0.00031
Cl28 0.00184 0.00205 0.00096
Cl29 0.00018 0.00031 -0.00002
Cl30 -0.00004 -0.00034 -0.00179
Cl31 -0.00084 0.00056 0.00026
Cl32 -0.00303 0.00005 -0.00130
Cl33 -0.00111 -0.00094 -0.00046
Cl34 -0.01081 -0.00340 -0.00045
Cl35 -0.00455 -0.00114 -0.00271
Cl36 -0.00154 -0.00175 -0.00030
Co1 0.00097 -0.00041 -0.00092
Co2 -0.00016 0.00027 0.00112
Cu1 -0.00086 -0.00047 0.00055
Cu2 0.00025 0.00103 -0.00008
Cu3 0.00232 -0.00045 -0.00007
Cu4 0.00222 0.00054 -0.00146
Cu5 -0.00010 -0.00032 0.00154
Cu6 -0.00079 0.00055 0.00132
Cu7 -0.00053 -0.00110 -0.00140
Cu8 0.00370 -0.00044 -0.00117
Cu9 0.00170 0.00381 0.00266

Cl13 moved by 0.00571 0.01387 -0.00002
B1 -0.01313 0.14199 0.01814
B2 0.00369 0.00063 0.00137
Al1 0.00084 0.00149 -0.00293
Al2 -0.00348 -0.00357 0.00102
Al3 -0.00016 0.00006 -0.00139
P1 0.00028 -0.00110 0.00046
P2 -0.00178 -0.00389 0.00181
Cl1 -0.00195 -0.00263 0.00353
Cl2 0.00162 0.00044 -0.00126
Cl3 -0.00044 0.00280 0.00183
Cl4 -0.00078 0.00104 0.00023
Cl5 0.00026 -0.00118 -0.00087
Cl6 -0.00019 -0.00062 0.00020
Cl7 0.00133 0.00160 0.00397
Cl8 0.00063 -0.00071 0.00105
Cl9 -0.00128 0.00079 -0.00179
Cl10 -0.00073 -0.00278 -0.00130
Cl11 -0.00001 -0.00049 -0.00073
Cl12 0.00152 0.00238 0.00124
Cl13 0.02416 -0.21511 -0.02723
Cl14 -0.01306 0.02708 -0.01655
Cl15 -0.01224 0.00663 0.00977
Cl16 0.01300 0.03834 0.01353
Cl17 -0.00073 0.00053 0.00055
Cl18 0.00048 0.00129 -0.00169
Cl19 0.00089 -0.00066 -0.00042
Cl20 0.00203 0.00185 0.00049
Cl21 -0.00044 -0.00239 -0.00186
Cl22 0.00100 0.00252 -0.00146
Cl23 -0.00280 0.00083 0.00184
Cl24 0.00142 0.00226 0.00012
Cl25 0.00100 0.00006 -0.00232
Cl26 -0.00038 0.00126 -0.00078
Cl27 0.00026 0.00150 0.00034
Cl28 0.00100 0.00223 0.00167
Cl29 0.00023 0.00013 0.00011
Cl30 0.00007 -0.00007 -0.00205
Cl31 -0.00016 0.00060 0.00019
Cl32 -0.00331 0.00017 -0.00080
Cl33 -0.00100 -0.00145 -0.00045
Cl34 0.00083 -0.00295 -0.00105
Cl35 -0.00108 -0.00188 0.00105
Cl36 -0.00158 -0.00180 -0.00017
Co1 0.00104 -0.00028 -0.00138
Co2 -0.00031 0.00187 0.00022
Cu1 -0.00113 -0.00093 0.00037
Cu2 0.00057 0.00111 -0.00023
Cu3 0.00258 -0.00203 0.00002
Cu4 -0.00125 0.00040 0.00038
Cu5 -0.00080 -0.00081 0.00118
Cu6 -0.00048 0.00083 0.00153
Cu7 -0.00086 -0.00097 -0.00103
Cu8 0.00339 -0.00041 -0.00083
Cu9 0.00143 0.00398 0.00236

Cl13 moved by -0.00571 -0.01387 0.00002
B1 0.01300 -0.15754 -0.01534
B2 0.00067 0.00046 0.00241
Al1 0.00028 0.00117 0.00170
Al2 0.00081 0.00032 -0.00080
Al3 -0.00315 0.00275 0.00052
P1 0.00100 -0.00144 -0.00095
P2 0.00102 0.00301 -0.00274
Cl1 -0.00009 -0.00315 0.00166
Cl2 0.00160 0.00082 -0.00059
Cl3 -0.00081 0.00295 0.00189
Cl4 -0.00094 0.00104 0.00033
Cl5 0.00038 -0.00150 -0.00130
Cl6 -0.00020 0.00003 -0.00136
Cl7 -0.00170 0.00067 -0.00136
Cl8 0.00107 0.00029 0.00101
Cl9 -0.00193 -0.00043 -0.00090
Cl10 -0.00105 -0.00355 -0.00078
Cl11 -0.00138 -0.00226 0.00052
Cl12 -0.00065 0.00034 0.00041
Cl13 -0.02362 0.22759 0.02865
Cl14 0.01557 -0.02612 0.01246
Cl15 0.01599 -0.01041 -0.01046
Cl16 -0.01368 -0.03924 -0.01543
Cl17 0.00004 -0.00049 0.00087
Cl18 -0.00068 -0.00174 0.00226
Cl19 -0.00022 -0.00103 0.00052
Cl20 -0.00086 -0.00110 0.00167
Cl21 -0.00106 -0.00178 -0.00307
Cl22 0.00092 0.00190 -0.00257
Cl23 -0.00218 0.00094 0.00168
Cl24 0.00155 0.00246 0.00036
Cl25 0.00245 -0.00333 -0.00142
Cl26 0.00003 0.00089 -0.00088
Cl27 0.00041 0.00117 0.00010
Cl28 0.00285 0.00170 0.00026
Cl29 0.00075 0.00075 0.00005
Cl30 0.00013 -0.00070 -0.00153
Cl31 -0.00105 0.00053 0.00028
Cl32 -0.00221 -0.00085 -0.00081
Cl33 -0.00084 -0.00132 -0.00055
Cl34 -0.00612 -0.00166 -0.00133
Cl35 -0.00056 -0.00097 -0.00071
Cl36 -0.00039 -0.00123 -0.00006
Co1 0.00107 -0.00073 0.00015
Co2 -0.00197 0.00585 0.00172
Cu1 -0.00115 0.00012 0.00093
Cu2 -0.00063 0.00099 0.00116
Cu3 0.00149 0.00295 0.00054
Cu4 0.00384 -0.00040 -0.00225
Cu5 0.00050 0.00003 0.00199
Cu6 -0.00164 0.00022 0.00090
Cu7 -0.00120 -0.00183 -0.00087
Cu8 0.00330 -0.00053 -0.00164
Cu9 0.00125 0.00340 0.00273

Cl13 moved by 0.00585 0.00434 0.01311
B1 -0.00023 0.05467 0.03371
B2 0.00200 0.00092 0.00284
Al1 0.00080 0.00089 -0.00191
Al2 -0.00157 -0.00227 0.00060
Al3 -0.00140 0.00154 -0.00068
P1 0.00075 -0.00102 0.00008
P2 0.00003 -0.00100 0.00090
Cl1 -0.00190 -0.00257 0.00360
Cl2 0.00157 0.00055 -0.00109
Cl3 -0.00072 0.00292 0.00183
Cl4 -0.00094 0.00090 0.00022
Cl5 0.00025 -0.00110 -0.00095
Cl6 -0.00018 -0.00047 0.00003
Cl7 0.00279 0.00242 0.00575
Cl8 -0.00056 -0.00067 0.00499
Cl9 -0.00158 0.00048 -0.00171
Cl10 -0.00086 -0.00298 -0.00116
Cl11 -0.00089 -0.00138 -0.00055
Cl12 0.00063 0.00164 0.00087
Cl13 -0.00141 -0.08387 -0.05725
Cl14 0.00414 -0.01540 -0.00188
Cl15 -0.01321 0.01301 0.00599
Cl16 0.00827 0.02927 0.00479
Cl17 -0.00058 0.00004 0.00055
Cl18 -0.00010 0.00022 -0.00043
Cl19 0.00026 -0.00081 -0.00016
Cl20 -0.00016 0.00001 0.00217
Cl21 -0.00049 -0.00219 -0.00198
Cl22 0.00103 0.00251 -0.00165
Cl23 -0.00265 0.00087 0.00185
Cl24 0.00158 0.00240 0.00037
Cl25 0.00183 -0.00197 -0.00177
Cl26 -0.00017 0.00098 -0.00061
Cl27 0.00033 0.00132 0.00027
Cl28 0.00171 0.00201 0.00112
Cl29 0.00046 0.00039 -0.00004
Cl30 0.00013 -0.00029 -0.00188
Cl31 -0.00026 0.00060 0.00016
Cl32 -0.00281 -0.00011 -0.00141
Cl33 -0.00091 -0.00162 -0.00059
Cl34 -0.00016 -0.00235 -0.00188
Cl35 0.00318 -0.00194 0.00320
Cl36 -0.00098 -0.00151 -0.00030
Co1 0.00093 -0.00052 -0.00124
Co2 -0.00045 0.00110 0.00109
Cu1 -0.00118 -0.00061 0.00057
Cu2 0.00056 0.00117 -0.00019
Cu3 0.00180 0.00181 0.00081
Cu4 -0.00021 0.00011 0.00007
Cu5 -0.00077 -0.00073 0.00123
Cu6 -0.00127 0.00060 0.00118
Cu7 -0.00107 -0.00123 -0.00088
Cu8 0.00321 -0.00047 -0.00105
Cu9 0.00142 0.00374 0.00240

Cl13 moved by -0.00585 -0.00434 -0.01311
B1 -0.00289 -0.05944 -0.02844
B2 0.00236 0.00015 0.00095
Al1 0.00029 0.00174 0.00067
Al2 -0.00109 -0.00098 -0.00037
Al3 -0.00191 0.00126 -0.00019
P1 0.00050 -0.00150 -0.00058
P2 -0.00077 0.00015 -0.00186
Cl1 -0.00014 -0.00321 0.00159
Cl2 0.00166 0.00071 -0.00075
Cl3 -0.00053 0.00283 0.00190
Cl4 -0.00078 0.00117 0.00034
Cl5 0.00038 -0.00157 -0.00122
Cl6 -0.00020 -0.00012 -0.00117
Cl7 -0.00303 -0.00008 -0.00299
Cl8 0.00220 0.00023 -0.00278
Cl9 -0.00163 -0.00014 -0.00099
Cl10 -0.00091 -0.00335 -0.00092
Cl11 -0.00052 -0.00139 0.00034
Cl12 0.00022 0.00106 0.00077
Cl13 0.00529 0.08473 0.05577
Cl14 -0.00205 0.01683 -0.00259
Cl15 0.01701 -0.01699 -0.00656
Cl16 -0.00874 -0.02958 -0.00617
Cl17 -0.00011 0.00000 0.00088
Cl18 -0.00017 -0.00071 0.00103
Cl19 0.00040 -0.00088 0.00026
Cl20 0.00133 0.00076 -0.00001
Cl21 -0.00101 -0.00198 -0.00294
Cl22 0.00089 0.00190 -0.00238
Cl23 -0.00234 0.00090 0.00167
Cl24 0.00138 0.00233 0.00010
Cl25 0.00163 -0.00130 -0.00198
Cl26 -0.00018 0.00117 -0.00105
Cl27 0.00035 0.00135 0.00017
Cl28 0.00213 0.00193 0.00081
Cl29 0.00051 0.00048 0.00021
Cl30 0.00007 -0.00048 -0.00170
Cl31 -0.00094 0.00053 0.00031
Cl32 -0.00271 -0.00057 -0.00019
Cl33 -0.00094 -0.00114 -0.00041
Cl34 -0.00512 -0.00228 -0.00049
Cl35 -0.00502 -0.00088 -0.00302
Cl36 -0.00100 -0.00153 0.00006
Co1 0.00119 -0.00049 0.00001
Co2 -0.00182 0.00663 0.00086
Cu1 -0.00110 -0.00020 0.00073
Cu2 -0.00059 0.00095 0.00110
Cu3 0.00226 -0.00090 -0.00027
Cu4 0.00278 -0.00010 -0.00193
Cu5 0.00047 -0.00006 0.00193
Cu6 -0.00083 0.00046 0.00125
Cu7 -0.00099 -0.00156 -0.00103
Cu8 0.00348 -0.00047 -0.00142
Cu9 0.00127 0.00364 0.00269

Cl14 moved by 0.01500 0.00000 0.00000
B1 0.02768 -0.00864 0.01700
B2 0.00110 0.00083 0.00221
Al1 0.00054 0.00127 -0.00086
Al2 -0.00056 -0.00194 0.00068
Al3 -0.00201 0.00257 0.00006
P1 0.00198 -0.00153 -0.00046
P2 0.00003 -0.00038 -0.00095
Cl1 -0.00083 -0.00276 0.00250
Cl2 0.00143 0.00072 -0.00075
Cl3 -0.00148 0.00324 0.00198
Cl4 -0.00116 0.00082 0.00025
Cl5 0.00034 -0.00141 -0.00106
Cl6 -0.00011 -0.00036 -0.00037
Cl7 -0.00011 0.00200 0.00168
Cl8 0.00163 -0.00106 0.00024
Cl9 0.00309 0.00275 -0.00272
Cl10 -0.00103 -0.00310 -0.00123
Cl11 0.00091 -0.00014 0.00028
Cl12 0.00048 0.00142 0.00071
Cl13 0.00239 -0.01571 0.00824
Cl14 -0.06311 0.03007 -0.03636
Cl15 0.00023 0.00134 -0.01250
Cl16 0.01799 0.00243 0.02595
Cl17 -0.00052 0.00003 0.00068
Cl18 0.00000 -0.00043 0.00053
Cl19 0.00016 -0.00084 0.00012
Cl20 0.00053 0.00036 0.00100
Cl21 -0.00091 -0.00193 -0.00224
Cl22 0.00071 0.00220 -0.00210
Cl23 -0.00230 0.00093 0.00180
Cl24 0.00192 0.00260 0.00135
Cl25 0.00242 -0.00472 -0.00099
Cl26 -0.00005 0.00076 -0.00065
Cl27 0.00024 0.00119 0.00017
Cl28 0.00215 0.00186 0.00082
Cl29 0.00555 0.00210 -0.00207
Cl30 0.00035 -0.00050 -0.00175
Cl31 -0.00001 0.00067 0.00009
Cl32 0.00315 -0.00390 -0.00532
Cl33 -0.00070 -0.00165 -0.00056
Cl34 -0.00220 -0.00236 -0.00144
Cl35 -0.00023 -0.00164 -0.00009
Cl36 -0.00064 -0.00141 -0.00016
Co1 0.00103 -0.00105 -0.00099
Co2 -0.00051 0.00372 0.00241
Cu1 -0.00132 -0.00031 0.00073
Cu2 -0.00017 0.00103 0.00057
Cu3 0.00180 -0.01107 0.00020
Cu4 -0.00064 0.00001 -0.00017
Cu5 -0.00015 -0.00035 0.00144
Cu6 -0.00087 0.00041 0.00200
Cu7 -0.00170 -0.00143 -0.00093
Cu8 0.00241 -0.00037 -0.00147
Cu9 0.00107 0.00367 0.00253

Cl14 moved by -0.01500 0.00000 0.00000
B1 -0.03134 0.00525 -0.01300
B2 0.00327 0.00023 0.00158
Al1 0.00055 0.00135 -0.00037
Al2 -0.00210 -0.00130 -0.00043
Al3 -0.00133 0.00027 -0.00091
P1 -0.00070 -0.00101 -0.00004
P2 -0.00077 -0.00047 -0.00005
Cl1 -0.00120 -0.00302 0.00269
Cl2 0.00180 0.00055 -0.00109
Cl3 0.00023 0.00252 0.00174
Cl4 -0.00056 0.00126 0.00031
Cl5 0.00030 -0.00127 -0.00111
Cl6 -0.00027 -0.00022 -0.00078
Cl7 -0.00028 0.00029 0.00089
Cl8 0.00005 0.00066 0.00187
Cl9 -0.00651 -0.00251 0.00008
Cl10 -0.00074 -0.00323 -0.00085
Cl11 -0.00226 -0.00258 -0.00047
Cl12 0.00036 0.00126 0.00092
Cl13 0.00205 0.01536 -0.00898
Cl14 0.06552 -0.02896 0.03300
Cl15 0.00334 -0.00535 0.01194
Cl16 -0.01851 -0.00226 -0.02786
Cl17 -0.00017 0.00001 0.00075
Cl18 -0.00025 -0.00007 0.00010
Cl19 0.00050 -0.00085 -0.00001
Cl20 0.00062 0.00039 0.00119
Cl21 -0.00060 -0.00223 -0.00269
Cl22 0.00122 0.00220 -0.00194
Cl23 -0.00268 0.00083 0.00172
Cl24 0.00107 0.00214 -0.00083
Cl25 0.00105 0.00139 -0.00272
Cl26 -0.00029 0.00138 -0.00101
Cl27 0.00044 0.00148 0.00027
Cl28 0.00172 0.00207 0.00110
Cl29 -0.00436 -0.00114 0.00216
Cl30 -0.00016 -0.00028 -0.00182
Cl31 -0.00119 0.00046 0.00038
Cl32 -0.00860 0.00318 0.00366
Cl33 -0.00115 -0.00110 -0.00044
Cl34 -0.00307 -0.00228 -0.00095
Cl35 -0.00144 -0.00122 0.00041
Cl36 -0.00134 -0.00162 -0.00008
Co1 0.00107 0.00002 -0.00025
Co2 -0.00176 0.00399 -0.00046
Cu1 -0.00096 -0.00049 0.00059
Cu2 0.00012 0.00108 0.00035
Cu3 0.00202 0.01182 0.00038
Cu4 0.00322 0.00000 -0.00170
Cu5 -0.00014 -0.00043 0.00173
Cu6 -0.00125 0.00063 0.00047
Cu7 -0.00038 -0.00135 -0.00099
Cu8 0.00427 -0.00056 -0.00101
Cu9 0.00161 0.00371 0.00256

Cl14 moved by 0.00571 0.01387 -0.00002
B1 0.00208 0.02743 -0.00588
B2 0.00267 0.00023 0.00168
Al1 0.00041 0.00150 -0.00101
Al2 -0.00321 -0.00187 0.00199
Al3 -0.00123 0.00066 -0.00079
P1 0.00037 -0.00090 -0.00012
P2 -0.00121 -0.00160 -0.00064
Cl1 -0.00074 -0.00307 0.00239
Cl2 0.00165 0.00055 -0.00096
Cl3 -0.00041 0.00285 0.00162
Cl4 -0.00085 0.00094 0.00029
Cl5 0.00030 -0.00121 -0.00107
Cl6 -0.00011 -0.00039 -0.00048
Cl7 0.00065 0.00357 0.00260
Cl8 0.00032 0.00043 0.00180
Cl9 0.00238 0.00151 -0.00218
Cl10 -0.00086 -0.00288 -0.00149
Cl11 0.00631 0.00892 0.00264
Cl12 0.00115 0.00163 0.00081
Cl13 -0.01145 0.02628 -0.01895
Cl14 0.00366 -0.10173 0.01693
Cl15 0.00464 -0.00327 -0.01453
Cl16 0.00848 -0.00412 0.01193
Cl17 -0.00043 0.00037 0.00073
Cl18 -0.00019 -0.00022 0.00031
Cl19 0.00050 -0.00079 0.00006
Cl20 0.00108 0.00070 0.00147
Cl21 -0.00080 -0.00224 -0.00260
Cl22 0.00077 0.00191 -0.00216
Cl23 -0.00264 0.00083 0.00165
Cl24 0.00109 0.00212 0.00001
Cl25 0.00008 0.00216 -0.00225
Cl26 -0.00037 0.00140 -0.00115
Cl27 0.00028 0.00143 0.00023
Cl28 0.00184 0.00201 0.00106
Cl29 0.00338 0.00100 -0.00077
Cl30 0.00019 -0.00033 -0.00188
Cl31 -0.00051 0.00048 0.00025
Cl32 -0.00654 0.00331 0.00184
Cl33 -0.00099 -0.00121 -0.00048
Cl34 -0.00253 -0.00238 -0.00112
Cl35 -0.00124 -0.00149 0.00019
Cl36 -0.00113 -0.00154 -0.00012
Co1 0.00134 -0.00007 -0.00046
Co2 -0.00175 0.00593 0.00033
Cu1 -0.00123 -0.00056 0.00072
Cu2 0.00017 0.00117 0.00052
Cu3 -0.00937 0.02792 0.00434
Cu4 0.00078 0.00041 -0.00100
Cu5 -0.00034 -0.00062 0.00162
Cu6 0.00012 0.00053 0.00201
Cu7 -0.00109 -0.00124 -0.00120
Cu8 0.00332 -0.00021 -0.00122
Cu9 0.00120 0.00378 0.00250

Cl14 moved by -0.00571 -0.01387 0.00002
B1 -0.00589 -0.03134 0.01032
B2 0.00172 0.00083 0.00211
Al1 0.00067 0.00112 -0.00022
Al2 0.00057 -0.00137 -0.00177
Al3 -0.00210 0.00214 -0.00005
P1 0.00092 -0.00165 -0.00039
P2 0.00045 0.00075 -0.00034
Cl1 -0.00129 -0.00272 0.00280
Cl2 0.00157 0.00072 -0.00087
Cl3 -0.00086 0.00292 0.00212
Cl4 -0.00087 0.00113 0.00027
Cl5 0.00033 -0.00146 -0.00110
Cl6 -0.00028 -0.00020 -0.00067
Cl7 -0.00099 -0.00117 0.00003
Cl8 0.00138 -0.00085 0.00031
Cl9 -0.00572 -0.00120 -0.00048
Cl10 -0.00091 -0.00345 -0.00059
Cl11 -0.00791 -0.01198 -0.00295
Cl12 -0.00032 0.00105 0.00082
Cl13 0.01536 -0.02617 0.01786
Cl14 -0.00208 0.10518 -0.02042
Cl15 -0.00099 -0.00083 0.01386
Cl16 -0.00879 0.00444 -0.01328
Cl17 -0.00027 -0.00033 0.00069
Cl18 -0.00007 -0.00027 0.00031
Cl19 0.00017 -0.00090 0.00005
Cl20 0.00008 0.00005 0.00072
Cl21 -0.00070 -0.00192 -0.00233
Cl22 0.00115 0.00249 -0.00188
Cl23 -0.00235 0.00093 0.00186
Cl24 0.00187 0.00262 0.00046
Cl25 0.00343 -0.00551 -0.00145
Cl26 0.00002 0.00075 -0.00051
Cl27 0.00040 0.00125 0.00021
Cl28 0.00202 0.00192 0.00085
Cl29 -0.00233 -0.00012 0.00093
Cl30 0.00000 -0.00044 -0.00171
Cl31 -0.00070 0.00064 0.00022
Cl32 0.00108 -0.00405 -0.00347
Cl33 -0.00086 -0.00154 -0.00052
Cl34 -0.00275 -0.00226 -0.00127
Cl35 -0.00044 -0.00136 0.00013
Cl36 -0.00086 -0.00149 -0.00012
Co1 0.00077 -0.00094 -0.00078
Co2 -0.00054 0.00183 0.00160
Cu1 -0.00105 -0.00024 0.00060
Cu2 -0.00021 0.00094 0.00040
Cu3 0.01467 -0.02923 -0.00411
Cu4 0.00180 -0.00039 -0.00086
Cu5 0.00004 -0.00016 0.00155
Cu6 -0.00223 0.00051 0.00043
Cu7 -0.00097 -0.00155 -0.00071
Cu8 0.00337 -0.00073 -0.00125
Cu9 0.00148 0.00361 0.00259

Cl14 moved by 0.00585 0.00434 0.01311
B1 0.02509 -0.01070 0.07231
B2 0.00109 0.00104 0.00248
Al1 0.00052 0.00113 -0.00185
Al2 -0.00069 -0.00097 0.00103
Al3 -0.00281 0.00471 0.00015
P1 0.00209 -0.00165 -0.00097
P2 0.00057 0.00030 -0.00121
Cl1 -0.00156 -0.00252 0.00316
Cl2 0.00152 0.00068 -0.00030
Cl3 -0.00191 0.00311 0.00264
Cl4 -0.00109 0.00092 0.00025
Cl5 0.00031 -0.00128 -0.00092
Cl6 -0.00012 -0.00049 0.00002
Cl7 0.00039 0.00340 0.00250
Cl8 0.00014 0.00092 0.00204
Cl9 -0.00082 0.00089 -0.00250
Cl10 -0.00101 -0.00309 -0.00114
Cl11 0.00280 0.00367 0.00072
Cl12 0.00032 0.00117 0.00059
Cl13 0.00317 -0.01209 -0.00039
Cl14 -0.04453 0.00458 -0.14278
Cl15 -0.00905 -0.00799 0.02546
Cl16 0.02998 0.00207 0.03169
Cl17 -0.00060 -0.00018 0.00064
Cl18 0.00002 -0.00048 0.00082
Cl19 -0.00002 -0.00085 0.00014
Cl20 0.00019 0.00028 0.00080
Cl21 -0.00070 -0.00175 -0.00169
Cl22 0.00095 0.00260 -0.00169
Cl23 -0.00220 0.00097 0.00207
Cl24 0.00255 0.00297 0.00248
Cl25 0.00386 -0.00723 0.00151
Cl26 0.00021 0.00020 -0.00005
Cl27 0.00018 0.00087 0.00018
Cl28 0.00239 0.00169 0.00069
Cl29 0.00321 0.00136 -0.00187
Cl30 0.00030 -0.00054 -0.00181
Cl31 0.00009 0.00072 -0.00010
Cl32 -0.00535 0.00155 -0.00095
Cl33 -0.00070 -0.00178 -0.00061
Cl34 -0.00215 -0.00250 -0.00158
Cl35 -0.00017 -0.00178 -0.00014
Cl36 -0.00069 -0.00146 -0.00024
Co1 0.00065 -0.00166 -0.00168
Co2 0.00062 0.00018 0.00207
Cu1 -0.00130 -0.00027 0.00073
Cu2 -0.00004 0.00097 -0.00006
Cu3 -0.00351 0.01682 0.00422
Cu4 -0.00084 -0.00027 0.00082
Cu5 -0.00046 -0.00030 0.00107
Cu6 -0.00308 0.00005 0.00053
Cu7 -0.00180 -0.00141 -0.00068
Cu8 0.00270 -0.00026 -0.00105
Cu9 0.00127 0.00368 0.00249

Cl14 moved by -0.00585 -0.00434 -0.01311
B1 -0.03082 0.01021 -0.07344
B2 0.00329 0.00002 0.00132
Al1 0.00057 0.00148 0.00061
Al2 -0.00199 -0.00228 -0.00076
Al3 -0.00052 -0.00193 -0.00100
P1 -0.00079 -0.00089 0.00044
P2 -0.00132 -0.00115 0.00021
Cl1 -0.00047 -0.00327 0.00204
Cl2 0.00170 0.00059 -0.00152
Cl3 0.00062 0.00265 0.00112
Cl4 -0.00064 0.00115 0.00031
Cl5 0.00032 -0.00139 -0.00125
Cl6 -0.00026 -0.00009 -0.00118
Cl7 -0.00075 -0.00103 0.00010
Cl8 0.00154 -0.00132 0.00006
Cl9 -0.00236 -0.00055 -0.00019
Cl10 -0.00077 -0.00323 -0.00095
Cl11 -0.00421 -0.00643 -0.00092
Cl12 0.00052 0.00151 0.00104
Cl13 0.00123 0.01154 -0.00016
Cl14 0.04915 -0.00666 0.14521
Cl15 0.01299 0.00419 -0.02652
Cl16 -0.03123 -0.00182 -0.03400
Cl17 -0.00010 0.00023 0.00079
Cl18 -0.00028 -0.00002 -0.00019
Cl19 0.00069 -0.00084 -0.00003
Cl20 0.00096 0.00047 0.00139
Cl21 -0.00080 -0.00241 -0.00323
Cl22 0.00098 0.00180 -0.00233
Cl23 -0.00277 0.00079 0.00146
Cl24 0.00047 0.00178 -0.00191
Cl25 -0.00042 0.00399 -0.00526
Cl26 -0.00056 0.00196 -0.00162
Cl27 0.00051 0.00181 0.00026
Cl28 0.00148 0.00224 0.00122
Cl29 -0.00220 -0.00046 0.00199
Cl30 -0.00011 -0.00024 -0.00177
Cl31 -0.00130 0.00040 0.00057
Cl32 -0.00019 -0.00218 -0.00061
Cl33 -0.00115 -0.00097 -0.00039
Cl34 -0.00313 -0.00213 -0.00081
Cl35 -0.00150 -0.00107 0.00046
Cl36 -0.00129 -0.00156 -0.00001
Co1 0.00145 0.00064 0.00043
Co2 -0.00290 0.00757 -0.00018
Cu1 -0.00098 -0.00053 0.00059
Cu2 -0.00001 0.00114 0.00098
Cu3 0.00777 -0.01615 -0.00361
Cu4 0.00342 0.00029 -0.00270
Cu5 0.00016 -0.00048 0.00210
Cu6 0.00087 0.00099 0.00186
Cu7 -0.00027 -0.00138 -0.00123
Cu8 0.00399 -0.00066 -0.00142
Cu9 0.00142 0.00370 0.00260

Cl15 moved by 0.01500 0.00000 0.00000
B1 0.03549 0.00143 -0.01360
B2 0.00060 0.00102 0.00096
Al1 0.00033 0.00150 0.00033
Al2 -0.00100 -0.00289 0.00055
Al3 -0.00150 0.00114 0.00072
P1 -0.00003 0.00009 -0.00032
P2 -0.00023 -0.00129 -0.00090
Cl1 0.00861 -0.00769 -0.00614
Cl2 0.00169 0.00048 -0.00092
Cl3 0.00013 0.00247 0.00164
Cl4 -0.00110 0.00050 0.00029
Cl5 0.00040 -0.00143 -0.00121
Cl6 0.00018 -0.00031 -0.00092
Cl7 -0.00024 0.00106 0.00101
Cl8 0.00125 -0.00017 0.00026
Cl9 -0.00147 0.00096 -0.00216
Cl10 -0.00105 -0.00292 -0.00137
Cl11 -0.00092 -0.00091 -0.00006
Cl12 0.00042 0.00144 0.00072
Cl13 0.01643 -0.02123 -0.01688
Cl14 -0.00040 0.00434 -0.01539
Cl15 -0.11891 0.02003 0.05662
Cl16 0.04573 0.01485 -0.01221
Cl17 -0.00050 0.00020 0.00061
Cl18 0.00037 0.00085 0.00051
Cl19 0.00016 -0.00083 0.00027
Cl20 0.00076 -0.00049 0.00168
Cl21 -0.00009 -0.00175 -0.00052
Cl22 -0.00051 0.00211 -0.00219
Cl23 -0.00212 0.00081 0.00133
Cl24 0.00115 0.00218 -0.00005
Cl25 0.00157 -0.00140 -0.00188
Cl26 -0.00039 0.00132 -0.00160
Cl27 0.00023 0.00132 0.00003
Cl28 0.00229 0.00181 0.00066
Cl29 0.00748 0.00110 0.00667
Cl30 0.00033 -0.00049 -0.00179
Cl31 0.00140 0.00128 0.00051
Cl32 -0.00217 -0.00372 0.00181
Cl33 -0.00061 -0.00171 -0.00040
Cl34 -0.00170 -0.00283 -0.00094
Cl35 -0.00038 -0.00155 0.00020
Cl36 -0.00043 -0.00131 0.00027
Co1 0.00176 -0.00057 0.00017
Co2 0.00860 -0.01188 -0.00362
Cu1 -0.00130 -0.00033 0.00082
Cu2 0.00006 0.00156 0.00250
Cu3 0.00303 -0.00041 0.00031
Cu4 -0.00236 -0.00013 0.00094
Cu5 0.00007 -0.00035 0.00169
Cu6 -0.00047 0.00079 0.00118
Cu7 -0.00263 -0.00113 -0.00058
Cu8 0.00213 -0.00046 -0.00154
Cu9 -0.00011 0.00352 0.00193

Cl15 moved by -0.01500 0.00000 0.00000
B1 -0.04289 -0.00498 0.02223
B2 0.00377 0.00003 0.00283
Al1 0.00075 0.00113 -0.00154
Al2 -0.00165 -0.00033 -0.00032
Al3 -0.00182 0.00166 -0.00157
P1 0.00129 -0.00261 -0.00018
P2 -0.00051 0.00042 -0.00008
Cl1 -0.01044 0.00176 0.01111
Cl2 0.00154 0.00078 -0.00092
Cl3 -0.00136 0.00327 0.00208
Cl4 -0.00062 0.00157 0.00027
Cl5 0.00024 -0.00124 -0.00096
Cl6 -0.00056 -0.00028 -0.00024
Cl7 -0.00013 0.00122 0.00155
Cl8 0.00046 -0.00026 0.00182
Cl9 -0.00173 -0.00062 -0.00052
Cl10 -0.00072 -0.00341 -0.00071
Cl11 -0.00048 -0.00186 -0.00015
Cl12 0.00042 0.00124 0.00091
Cl13 -0.01225 0.02115 0.01644
Cl14 0.00271 -0.00299 0.01085
Cl15 0.12709 -0.02362 -0.06158
Cl16 -0.04735 -0.01509 0.01124
Cl17 -0.00020 -0.00016 0.00081
Cl18 -0.00063 -0.00133 0.00011
Cl19 0.00051 -0.00087 -0.00017
Cl20 0.00040 0.00122 0.00052
Cl21 -0.00141 -0.00242 -0.00444
Cl22 0.00243 0.00231 -0.00185
Cl23 -0.00286 0.00096 0.00220
Cl24 0.00181 0.00255 0.00053
Cl25 0.00189 -0.00187 -0.00187
Cl26 0.00003 0.00083 -0.00007
Cl27 0.00044 0.00135 0.00041
Cl28 0.00157 0.00212 0.00125
Cl29 -0.00632 -0.00020 -0.00629
Cl30 -0.00013 -0.00028 -0.00179
Cl31 -0.00261 -0.00016 -0.00004
Cl32 -0.00335 0.00302 -0.00339
Cl33 -0.00124 -0.00104 -0.00060
Cl34 -0.00357 -0.00181 -0.00144
Cl35 -0.00128 -0.00130 0.00012
Cl36 -0.00155 -0.00171 -0.00051
Co1 0.00037 -0.00045 -0.00141
Co2 -0.01086 0.01920 0.00543
Cu1 -0.00098 -0.00047 0.00050
Cu2 -0.00010 0.00057 -0.00155
Cu3 0.00104 0.00134 0.00023
Cu4 0.00498 0.00013 -0.00285
Cu5 -0.00036 -0.00043 0.00147
Cu6 -0.00163 0.00027 0.00125
Cu7 0.00055 -0.00166 -0.00133
Cu8 0.00455 -0.00047 -0.00094
Cu9 0.00277 0.00386 0.00316

Cl15 moved by 0.00571 0.01387 -0.00002
B1 0.02336 0.02664 -0.01542
B2 0.00252 0.00038 0.00148
Al1 0.00052 0.00138 -0.00107
Al2 -0.00172 -0.00241 0.00037
Al3 -0.00142 0.00093 -0.00015
P1 0.00066 -0.00099 -0.00041
P2 -0.00215 -0.00246 0.00033
Cl1 -0.00047 -0.00450 0.00182
Cl2 0.00165 0.00054 -0.00090
Cl3 -0.00063 0.00287 0.00187
Cl4 -0.00095 0.00087 0.00029
Cl5 0.00031 -0.00131 -0.00104
Cl6 -0.00015 -0.00038 -0.00040
Cl7 -0.00021 0.00113 0.00138
Cl8 0.00084 -0.00034 0.00117
Cl9 -0.00157 0.00057 -0.00168
Cl10 -0.00089 -0.00299 -0.00118
Cl11 -0.00048 -0.00126 -0.00017
Cl12 0.00064 0.00155 0.00089
Cl13 -0.01595 0.00990 0.01362
Cl14 0.00363 -0.00038 -0.01425
Cl15 -0.02520 -0.11065 0.01677
Cl16 0.03029 0.00394 -0.00883
Cl17 -0.00041 0.00068 0.00075
Cl18 0.00070 0.00286 -0.00023
Cl19 0.00076 -0.00082 -0.00021
Cl20 0.00116 0.00465 -0.00046
Cl21 -0.00006 -0.00269 -0.00139
Cl22 0.00117 0.00623 0.00124
Cl23 -0.00242 0.00082 0.00191
Cl24 0.00154 0.00230 0.00034
Cl25 0.00165 -0.00138 -0.00191
Cl26 -0.00026 0.00116 -0.00098
Cl27 0.00037 0.00141 0.00018
Cl28 0.00181 0.00209 0.00091
Cl29 0.00395 -0.00020 0.00326
Cl30 0.00010 -0.00042 -0.00194
Cl31 0.00016 0.00086 0.00033
Cl32 -0.00492 0.00127 -0.00185
Cl33 -0.00099 -0.00132 -0.00042
Cl34 -0.00234 -0.00277 -0.00117
Cl35 -0.00106 -0.00143 0.00038
Cl36 -0.00124 -0.00159 -0.00009
Co1 0.00061 0.00051 -0.00178
Co2 -0.01537 0.06014 0.00459
Cu1 -0.00111 -0.00052 0.00065
Cu2 0.00031 0.00115 0.00057
Cu3 0.00186 0.00079 -0.00048
Cu4 -0.00046 0.00020 0.00026
Cu5 -0.00019 -0.00050 0.00160
Cu6 -0.00080 0.00080 0.00112
Cu7 -0.00175 -0.00114 -0.00107
Cu8 0.00343 0.00002 -0.00095
Cu9 0.00116 0.00380 0.00233

Cl15 moved by -0.00571 -0.01387 0.00002
B1 -0.02738 -0.03020 0.02067
B2 0.00186 0.00067 0.00230
Al1 0.00057 0.00126 -0.00015
Al2 -0.00093 -0.00083 -0.00013
Al3 -0.00190 0.00186 -0.00069
P1 0.00061 -0.00153 -0.00010
P2 0.00136 0.00156 -0.00131
Cl1 -0.00163 -0.00130 0.00340
Cl2 0.00157 0.00073 -0.00094
Cl3 -0.00060 0.00288 0.00186
Cl4 -0.00077 0.00120 0.00027
Cl5 0.00033 -0.00137 -0.00113
Cl6 -0.00023 -0.00021 -0.00075
Cl7 -0.00018 0.00115 0.00118
Cl8 0.00086 -0.00009 0.00092
Cl9 -0.00163 -0.00023 -0.00101
Cl10 -0.00089 -0.00334 -0.00090
Cl11 -0.00092 -0.00151 -0.00004
Cl12 0.00019 0.00113 0.00074
Cl13 0.02011 -0.01037 -0.01430
Cl14 -0.00140 0.00181 0.00982
Cl15 0.02820 0.10842 -0.01756
Cl16 -0.03114 -0.00364 0.00755
Cl17 -0.00029 -0.00062 0.00068
Cl18 -0.00089 -0.00318 0.00084
Cl19 -0.00008 -0.00087 0.00031
Cl20 0.00000 -0.00376 0.00258
Cl21 -0.00145 -0.00148 -0.00356
Cl22 0.00079 -0.00191 -0.00534
Cl23 -0.00256 0.00094 0.00161
Cl24 0.00142 0.00242 0.00014
Cl25 0.00181 -0.00189 -0.00184
Cl26 -0.00010 0.00099 -0.00070
Cl27 0.00030 0.00127 0.00026
Cl28 0.00206 0.00184 0.00100
Cl29 -0.00295 0.00104 -0.00306
Cl30 0.00010 -0.00035 -0.00164
Cl31 -0.00137 0.00026 0.00015
Cl32 -0.00054 -0.00196 0.00025
Cl33 -0.00086 -0.00143 -0.00058
Cl34 -0.00294 -0.00187 -0.00122
Cl35 -0.00062 -0.00142 -0.00006
Cl36 -0.00075 -0.00144 -0.00015
Co1 0.00151 -0.00152 0.00054
Co2 0.01460 -0.05470 -0.00311
Cu1 -0.00117 -0.00028 0.00067
Cu2 -0.00036 0.00096 0.00037
Cu3 0.00221 0.00010 0.00104
Cu4 0.00304 -0.00019 -0.00214
Cu5 -0.00010 -0.00027 0.00156
Cu6 -0.00130 0.00026 0.00131
Cu7 -0.00032 -0.00165 -0.00085
Cu8 0.00325 -0.00095 -0.00152
Cu9 0.00151 0.00359 0.00275

Cl15 moved by 0.00585 0.00434 0.01311
B1 -0.00066 0.00344 0.02491
B2 0.00303 0.00061 0.00228
Al1 0.00030 0.00113 -0.00143
Al2 -0.00128 -0.00142 -0.00007
Al3 -0.00148 0.00179 -0.00066
P1 0.00147 -0.00177 -0.00035
P2 -0.00089 -0.00057 -0.00027
Cl1 -0.00549 -0.00125 0.00525
Cl2 0.00151 0.00069 -0.00080
Cl3 -0.00131 0.00317 0.00204
Cl4 -0.00090 0.00113 0.00025
Cl5 0.00034 -0.00131 -0.00097
Cl6 -0.00032 -0.00034 -0.00021
Cl7 0.00012 0.00125 0.00158
Cl8 0.00078 -0.00014 0.00148
Cl9 -0.00180 0.00019 -0.00165
Cl10 -0.00083 -0.00324 -0.00086
Cl11 -0.00086 -0.00169 -0.00015
Cl12 0.00045 0.00135 0.00086
Cl13 -0.01304 0.01234 0.00672
Cl14 -0.00936 -0.00777 0.02444
Cl15 0.01209 -0.03556 -0.06528
Cl16 0.01326 0.00223 -0.00934
Cl17 -0.00037 0.00002 0.00070
Cl18 0.00048 0.00129 0.00044
Cl19 0.00053 -0.00083 -0.00013
Cl20 0.00094 -0.00086 0.00176
Cl21 0.00191 -0.00193 0.00231
Cl22 0.00178 0.00630 -0.00029
Cl23 -0.00247 0.00093 0.00213
Cl24 0.00170 0.00257 0.00057
Cl25 0.00180 -0.00189 -0.00190
Cl26 -0.00014 0.00099 -0.00074
Cl27 0.00030 0.00126 0.00029
Cl28 0.00182 0.00193 0.00108
Cl29 0.00816 0.00123 0.00572
Cl30 0.00005 -0.00042 -0.00179
Cl31 -0.00044 0.00066 0.00011
Cl32 -0.00259 -0.00167 -0.00153
Cl33 -0.00104 -0.00137 -0.00052
Cl34 -0.00260 -0.00240 -0.00143
Cl35 -0.00127 -0.00139 0.00024
Cl36 -0.00142 -0.00176 -0.00043
Co1 0.00070 -0.00068 -0.00203
Co2 -0.00599 0.01885 0.00533
Cu1 -0.00116 -0.00045 0.00056
Cu2 0.00007 0.00086 -0.00048
Cu3 0.00183 0.00184 0.00025
Cu4 0.00066 0.00021 -0.00018
Cu5 -0.00032 -0.00019 0.00101
Cu6 -0.00141 0.00052 0.00097
Cu7 -0.00171 -0.00133 -0.00128
Cu8 0.00329 -0.00032 -0.00114
Cu9 0.00183 0.00374 0.00265

Cl15 moved by -0.00585 -0.00434 -0.01311
B1 -0.00364 -0.00723 -0.02003
B2 0.00136 0.00045 0.00151
Al1 0.00078 0.00150 0.00021
Al2 -0.00136 -0.00181 0.00031
Al3 -0.00185 0.00101 -0.00018
P1 -0.00021 -0.00076 -0.00015
P2 0.00012 -0.00032 -0.00074
Cl1 0.00354 -0.00458 -0.00012
Cl2 0.00172 0.00058 -0.00104
Cl3 0.00006 0.00257 0.00169
Cl4 -0.00082 0.00094 0.00032
Cl5 0.00030 -0.00137 -0.00120
Cl6 -0.00006 -0.00025 -0.00095
Cl7 -0.00051 0.00102 0.00097
Cl8 0.00093 -0.00029 0.00061
Cl9 -0.00141 0.00015 -0.00104
Cl10 -0.00094 -0.00310 -0.00122
Cl11 -0.00055 -0.00108 -0.00006
Cl12 0.00038 0.00133 0.00077
Cl13 0.01720 -0.01268 -0.00749
Cl14 0.01129 0.00888 -0.02840
Cl15 -0.00793 0.03150 0.06394
Cl16 -0.01347 -0.00195 0.00800
Cl17 -0.00032 0.00003 0.00073
Cl18 -0.00071 -0.00174 0.00018
Cl19 0.00014 -0.00087 0.00024
Cl20 0.00023 0.00163 0.00045
Cl21 -0.00352 -0.00225 -0.00741
Cl22 0.00011 -0.00203 -0.00377
Cl23 -0.00252 0.00083 0.00137
Cl24 0.00124 0.00219 -0.00012
Cl25 0.00166 -0.00139 -0.00185
Cl26 -0.00021 0.00116 -0.00094
Cl27 0.00037 0.00142 0.00014
Cl28 0.00205 0.00201 0.00083
Cl29 -0.00689 -0.00033 -0.00537
Cl30 0.00014 -0.00036 -0.00179
Cl31 -0.00076 0.00047 0.00036
Cl32 -0.00291 0.00101 -0.00006
Cl33 -0.00080 -0.00138 -0.00048
Cl34 -0.00267 -0.00224 -0.00096
Cl35 -0.00041 -0.00147 0.00008
Cl36 -0.00057 -0.00127 0.00018
Co1 0.00143 -0.00031 0.00081
Co2 0.00385 -0.01091 -0.00325
Cu1 -0.00112 -0.00035 0.00075
Cu2 -0.00012 0.00126 0.00142
Cu3 0.00223 -0.00091 0.00029
Cu4 0.00192 -0.00020 -0.00167
Cu5 0.00003 -0.00061 0.00218
Cu6 -0.00071 0.00053 0.00145
Cu7 -0.00036 -0.00146 -0.00063
Cu8 0.00340 -0.00061 -0.00133
Cu9 0.00084 0.00364 0.00243

Cl16 moved by 0.01500 0.00000 0.00000
B1 0.07975 0.03913 0.03280
B2 0.00059 0.00168 -0.00020
Al1 0.00069 0.00108 -0.00222
Al2 -0.00041 -0.00477 0.00003
Al3 -0.00157 0.00222 0.00022
P1 0.00129 -0.00057 -0.00045
P2 -0.00048 -0.00297 0.00020
Cl1 0.00012 -0.00330 0.00156
Cl2 0.00155 0.00047 -0.00070
Cl3 -0.00097 0.00298 0.00187
Cl4 -0.00115 0.00057 0.00015
Cl5 0.00029 -0.00121 -0.00092
Cl6 0.00005 -0.00059 0.00017
Cl7 -0.00023 0.00143 0.00179
Cl8 0.00083 -0.00018 0.00140
Cl9 -0.00114 0.00440 -0.00811
Cl10 -0.00111 -0.00260 -0.00136
Cl11 -0.00181 -0.00223 0.00024
Cl12 0.00063 0.00185 0.00098
Cl13 0.00217 0.01414 0.00454
Cl14 0.01942 0.00254 0.02431
Cl15 0.04911 0.01234 -0.01065
Cl16 -0.16189 -0.06875 -0.04259
Cl17 -0.00083 0.00027 0.00039
Cl18 -0.00056 0.00015 -0.00044
Cl19 0.00023 -0.00066 0.00011
Cl20 0.00134 0.00096 0.00146
Cl21 -0.00081 -0.00198 -0.00299
Cl22 0.00070 0.00117 -0.00290
Cl23 -0.00211 0.00078 0.00137
Cl24 0.00184 0.00252 0.00072
Cl25 0.00184 -0.00219 -0.00192
Cl26 -0.00025 0.00097 -0.00103
Cl27 0.00032 0.00103 -0.00005
Cl28 0.00200 0.00181 0.00085
Cl29 0.00176 -0.00001 0.00046
Cl30 0.00046 -0.00030 -0.00200
Cl31 0.00776 0.00419 0.00054
Cl32 -0.00155 -0.00099 -0.00036
Cl33 -0.00053 -0.00216 -0.00030
Cl34 0.00393 -0.01106 -0.00341
Cl35 0.00020 -0.00392 0.00143
Cl36 -0.00046 -0.00129 0.00040
Co1 0.00100 -0.00084 -0.00061
Co2 -0.00324 0.00910 0.00244
Cu1 -0.00118 -0.00052 0.00065
Cu2 0.00027 0.00127 0.00086
Cu3 0.00191 0.00243 0.00059
Cu4 0.00366 -0.00116 -0.00277
Cu5 -0.00043 -0.00072 0.00154
Cu6 -0.00224 0.00071 0.00070
Cu7 -0.00298 -0.00067 0.00021
Cu8 0.00141 -0.00057 -0.00092
Cu9 0.00076 0.00402 0.00196

Cl16 moved by -0.01500 0.00000 0.00000
B1 -0.07789 -0.03817 -0.02456
B2 0.00379 -0.00065 0.00400
Al1 0.00039 0.00154 0.00103
Al2 -0.00226 0.00156 0.00022
Al3 -0.00176 0.00058 -0.00107
P1 -0.00002 -0.00197 -0.00005
P2 -0.00028 0.00212 -0.00120
Cl1 -0.00215 -0.00249 0.00361
Cl2 0.00168 0.00080 -0.00114
Cl3 -0.00027 0.00277 0.00186
Cl4 -0.00057 0.00150 0.00041
Cl5 0.00035 -0.00146 -0.00125
Cl6 -0.00044 0.00000 -0.00135
Cl7 -0.00015 0.00086 0.00076
Cl8 0.00087 -0.00025 0.00068
Cl9 -0.00205 -0.00410 0.00550
Cl10 -0.00066 -0.00374 -0.00072
Cl11 0.00040 -0.00051 -0.00048
Cl12 0.00020 0.00082 0.00065
Cl13 0.00193 -0.01464 -0.00530
Cl14 -0.01709 -0.00116 -0.02821
Cl15 -0.04397 -0.01575 0.00961
Cl16 0.15586 0.06344 0.03685
Cl17 0.00014 -0.00021 0.00104
Cl18 0.00031 -0.00065 0.00107
Cl19 0.00044 -0.00104 0.00000
Cl20 -0.00019 -0.00021 0.00073
Cl21 -0.00070 -0.00219 -0.00191
Cl22 0.00121 0.00322 -0.00114
Cl23 -0.00288 0.00099 0.00216
Cl24 0.00112 0.00221 -0.00024
Cl25 0.00162 -0.00108 -0.00183
Cl26 -0.00010 0.00118 -0.00064
Cl27 0.00035 0.00165 0.00049
Cl28 0.00186 0.00213 0.00107
Cl29 -0.00081 0.00089 -0.00030
Cl30 -0.00027 -0.00048 -0.00157
Cl31 -0.00924 -0.00319 -0.00006
Cl32 -0.00397 0.00030 -0.00124
Cl33 -0.00131 -0.00058 -0.00069
Cl34 -0.00934 0.00663 0.00111
Cl35 -0.00186 0.00110 -0.00112
Cl36 -0.00153 -0.00174 -0.00064
Co1 0.00112 -0.00018 -0.00063
Co2 0.00098 -0.00130 -0.00048
Cu1 -0.00110 -0.00028 0.00067
Cu2 -0.00032 0.00085 0.00007
Cu3 0.00217 -0.00149 -0.00003
Cu4 -0.00200 0.00124 0.00153
Cu5 0.00014 -0.00006 0.00162
Cu6 0.00012 0.00035 0.00172
Cu7 0.00093 -0.00212 -0.00214
Cu8 0.00530 -0.00036 -0.00157
Cu9 0.00192 0.00335 0.00314

Cl16 moved by 0.00571 0.01387 -0.00002
B1 0.06682 0.06834 0.03883
B2 0.00179 0.00113 0.00105
Al1 0.00052 0.00139 -0.00274
Al2 -0.00204 -0.00425 0.00059
Al3 -0.00119 0.00180 -0.00022
P1 0.00101 -0.00073 -0.00024
P2 -0.00079 -0.00264 0.00048
Cl1 -0.00015 -0.00323 0.00185
Cl2 0.00155 0.00048 -0.00084
Cl3 -0.00084 0.00293 0.00186
Cl4 -0.00103 0.00074 0.00016
Cl5 0.00033 -0.00127 -0.00086
Cl6 0.00009 -0.00069 0.00042
Cl7 -0.00010 0.00135 0.00203
Cl8 0.00087 -0.00024 0.00152
Cl9 -0.00076 0.00281 -0.00692
Cl10 -0.00095 -0.00266 -0.00142
Cl11 -0.00228 0.00298 -0.00268
Cl12 0.00106 0.00202 0.00113
Cl13 0.01879 0.03786 0.01498
Cl14 0.01010 -0.00387 0.01054
Cl15 0.03371 0.00143 -0.00758
Cl16 -0.12552 -0.12100 -0.05325
Cl17 -0.00067 0.00016 0.00048
Cl18 -0.00062 0.00010 -0.00048
Cl19 0.00037 -0.00072 -0.00002
Cl20 0.00123 0.00093 0.00150
Cl21 -0.00074 -0.00211 -0.00245
Cl22 0.00008 0.00208 -0.00201
Cl23 -0.00234 0.00080 0.00158
Cl24 0.00175 0.00250 0.00057
Cl25 0.00174 -0.00198 -0.00184
Cl26 -0.00028 0.00098 -0.00090
Cl27 0.00014 0.00127 0.00014
Cl28 0.00183 0.00190 0.00105
Cl29 0.00135 0.00004 0.00041
Cl30 0.00037 -0.00027 -0.00198
Cl31 0.00632 0.00353 0.00062
Cl32 -0.00193 -0.00085 -0.00052
Cl33 -0.00075 -0.00168 -0.00044
Cl34 -0.00295 -0.00185 -0.00067
Cl35 -0.00250 0.00064 -0.00099
Cl36 -0.00089 -0.00157 0.00006
Co1 0.00112 -0.00091 -0.00115
Co2 -0.00177 0.00777 0.00193
Cu1 -0.00119 -0.00061 0.00055
Cu2 0.00035 0.00125 0.00060
Cu3 0.00246 0.00191 0.00047
Cu4 -0.00172 -0.00117 0.00196
Cu5 -0.00054 -0.00071 0.00129
Cu6 -0.00173 0.00072 0.00087
Cu7 -0.00211 -0.00052 -0.00055
Cu8 0.00199 -0.00036 -0.00082
Cu9 0.00068 0.00406 0.00204

Cl16 moved by -0.00571 -0.01387 0.00002
B1 -0.06363 -0.06822 -0.03024
B2 0.00255 -0.00005 0.00274
Al1 0.00056 0.00124 0.00154
Al2 -0.00058 0.00101 -0.00039
Al3 -0.00214 0.00101 -0.00064
P1 0.00025 -0.00181 -0.00026
P2 0.00003 0.00181 -0.00146
Cl1 -0.00187 -0.00256 0.00333
Cl2 0.00167 0.00079 -0.00100
Cl3 -0.00040 0.00282 0.00187
Cl4 -0.00069 0.00133 0.00040
Cl5 0.00031 -0.00140 -0.00131
Cl6 -0.00048 0.00011 -0.00160
Cl7 -0.00028 0.00093 0.00052
Cl8 0.00082 -0.00019 0.00057
Cl9 -0.00245 -0.00244 0.00426
Cl10 -0.00083 -0.00367 -0.00065
Cl11 0.00094 -0.00591 0.00256
Cl12 -0.00023 0.00066 0.00050
Cl13 -0.01404 -0.03718 -0.01518
Cl14 -0.00807 0.00506 -0.01500
Cl15 -0.02945 -0.00545 0.00678
Cl16 0.11758 0.11656 0.04758
Cl17 -0.00001 -0.00012 0.00095
Cl18 0.00036 -0.00060 0.00110
Cl19 0.00030 -0.00098 0.00013
Cl20 -0.00008 -0.00018 0.00069
Cl21 -0.00076 -0.00206 -0.00246
Cl22 0.00185 0.00231 -0.00204
Cl23 -0.00264 0.00096 0.00193
Cl24 0.00121 0.00223 -0.00010
Cl25 0.00172 -0.00130 -0.00190
Cl26 -0.00007 0.00117 -0.00077
Cl27 0.00054 0.00140 0.00030
Cl28 0.00203 0.00203 0.00087
Cl29 -0.00038 0.00084 -0.00024
Cl30 -0.00018 -0.00050 -0.00160
Cl31 -0.00768 -0.00245 -0.00014
Cl32 -0.00358 0.00017 -0.00108
Cl33 -0.00109 -0.00108 -0.00056
Cl34 -0.00229 -0.00287 -0.00173
Cl35 0.00080 -0.00347 0.00127
Cl36 -0.00108 -0.00145 -0.00030
Co1 0.00100 -0.00010 -0.00007
Co2 -0.00052 -0.00002 0.00002
Cu1 -0.00109 -0.00019 0.00076
Cu2 -0.00040 0.00086 0.00032
Cu3 0.00159 -0.00100 0.00007
Cu4 0.00423 0.00119 -0.00380
Cu5 0.00025 -0.00007 0.00188
Cu6 -0.00038 0.00034 0.00156
Cu7 0.00005 -0.00227 -0.00136
Cu8 0.00471 -0.00058 -0.00166
Cu9 0.00200 0.00331 0.00306

Cl16 moved by 0.00585 0.00434 0.01311
B1 0.07123 0.05687 0.06262
B2 0.00087 0.00109 0.00216
Al1 0.00058 0.00102 -0.00239
Al2 -0.00184 -0.00258 0.00131
Al3 -0.00147 0.00218 -0.00030
P1 0.00128 -0.00108 -0.00076
P2 -0.00044 -0.00234 0.00023
Cl1 -0.00050 -0.00306 0.00229
Cl2 0.00158 0.00050 -0.00059
Cl3 -0.00110 0.00309 0.00194
Cl4 -0.00106 0.00079 0.00036
Cl5 0.00029 -0.00120 -0.00089
Cl6 -0.00005 -0.00053 0.00021
Cl7 -0.00011 0.00143 0.00193
Cl8 0.00081 -0.00019 0.00146
Cl9 -0.00287 -0.00212 0.00243
Cl10 -0.00080 -0.00303 -0.00116
Cl11 -0.00127 -0.00199 -0.00073
Cl12 0.00073 0.00171 0.00089
Cl13 0.01244 0.02728 0.00505
Cl14 0.03288 0.00202 0.03101
Cl15 0.01402 -0.00067 -0.00830
Cl16 -0.11985 -0.09120 -0.10594
Cl17 -0.00083 0.00014 0.00038
Cl18 -0.00050 0.00005 -0.00025
Cl19 0.00028 -0.00072 -0.00001
Cl20 0.00109 0.00094 0.00132
Cl21 -0.00114 -0.00240 0.00019
Cl22 0.00002 0.00237 -0.00169
Cl23 -0.00232 0.00084 0.00166
Cl24 0.00205 0.00268 0.00098
Cl25 0.00184 -0.00222 -0.00189
Cl26 -0.00023 0.00091 -0.00076
Cl27 0.00016 0.00114 0.00027
Cl28 0.00189 0.00186 0.00099
Cl29 0.00141 0.00020 -0.00007
Cl30 0.00030 -0.00032 -0.00198
Cl31 0.00524 0.00330 0.00033
Cl32 -0.00194 -0.00071 -0.00094
Cl33 -0.00057 -0.00188 -0.00070
Cl34 -0.00360 -0.00113 -0.00121
Cl35 0.00045 -0.00370 0.00070
Cl36 -0.00076 -0.00148 0.00002
Co1 0.00087 -0.00126 -0.00157
Co2 -0.00095 0.00595 0.00207
Cu1 -0.00117 -0.00052 0.00059
Cu2 0.00033 0.00117 0.00037
Cu3 0.00187 0.00278 0.00061
Cu4 -0.00686 0.00081 0.00540
Cu5 -0.00070 -0.00046 0.00102
Cu6 -0.00249 0.00060 0.00063
Cu7 -0.00208 -0.00062 -0.00056
Cu8 0.00209 -0.00031 -0.00069
Cu9 0.00088 0.00401 0.00196

Cl16 moved by -0.00585 -0.00434 -0.01311
B1 -0.06795 -0.05561 -0.05524
B2 0.00353 -0.00002 0.00157
Al1 0.00051 0.00160 0.00120
Al2 -0.00080 -0.00070 -0.00108
Al3 -0.00187 0.00063 -0.00055
P1 -0.00001 -0.00146 0.00026
P2 -0.00033 0.00152 -0.00123
Cl1 -0.00153 -0.00273 0.00289
Cl2 0.00164 0.00077 -0.00125
Cl3 -0.00015 0.00267 0.00179
Cl4 -0.00066 0.00129 0.00020
Cl5 0.00034 -0.00147 -0.00129
Cl6 -0.00034 -0.00005 -0.00140
Cl7 -0.00028 0.00085 0.00063
Cl8 0.00088 -0.00024 0.00062
Cl9 -0.00037 0.00247 -0.00515
Cl10 -0.00098 -0.00330 -0.00093
Cl11 -0.00015 -0.00075 0.00051
Cl12 0.00011 0.00098 0.00074
Cl13 -0.00802 -0.02722 -0.00581
Cl14 -0.02974 -0.00070 -0.03444
Cl15 -0.01044 -0.00337 0.00754
Cl16 0.11174 0.08592 0.10124
Cl17 0.00016 -0.00010 0.00105
Cl18 0.00025 -0.00055 0.00088
Cl19 0.00038 -0.00098 0.00012
Cl20 0.00006 -0.00020 0.00087
Cl21 -0.00034 -0.00175 -0.00521
Cl22 0.00193 0.00202 -0.00235
Cl23 -0.00266 0.00093 0.00185
Cl24 0.00091 0.00205 -0.00051
Cl25 0.00162 -0.00107 -0.00186
Cl26 -0.00012 0.00124 -0.00091
Cl27 0.00052 0.00154 0.00016
Cl28 0.00198 0.00207 0.00093
Cl29 -0.00043 0.00068 0.00024
Cl30 -0.00011 -0.00045 -0.00160
Cl31 -0.00648 -0.00218 0.00018
Cl32 -0.00357 0.00003 -0.00066
Cl33 -0.00128 -0.00087 -0.00029
Cl34 -0.00163 -0.00359 -0.00119
Cl35 -0.00215 0.00087 -0.00035
Cl36 -0.00122 -0.00155 -0.00026
Co1 0.00123 0.00026 0.00037
Co2 -0.00135 0.00179 -0.00014
Cu1 -0.00111 -0.00028 0.00073
Cu2 -0.00038 0.00094 0.00056
Cu3 0.00220 -0.00184 -0.00005
Cu4 0.00925 -0.00079 -0.00731
Cu5 0.00042 -0.00032 0.00216
Cu6 0.00035 0.00046 0.00179
Cu7 0.00000 -0.00215 -0.00134
Cu8 0.00459 -0.00064 -0.00180
Cu9 0.00181 0.00337 0.00313

Cl17 moved by 0.01500 0.00000 0.00000
B1 -0.00094 -0.00161 0.00262
B2 0.00130 0.00040 0.00198
Al1 0.00053 0.00177 -0.00052
Al2 -0.00208 -0.00132 0.00118
Al3 -0.00132 0.00124 -0.00024
P1 -0.00019 -0.00114 0.00034
P2 0.05427 -0.07033 -0.00937
Cl1 -0.00122 -0.00301 0.00261
Cl2 0.00508 0.00051 -0.00081
Cl3 0.00116 0.00281 0.00265
Cl4 -0.00078 0.00123 0.00023
Cl5 0.00037 -0.00161 -0.00120
Cl6 -0.00011 -0.00047 -0.00064
Cl7 -0.00013 0.00112 0.00126
Cl8 0.00083 -0.00029 0.00104
Cl9 -0.00131 -0.00015 -0.00139
Cl10 -0.00086 -0.00316 -0.00121
Cl11 0.00042 -0.00100 0.00107
Cl12 0.00100 0.00134 -0.00058
Cl13 0.00198 -0.00051 -0.00043
Cl14 0.00092 0.00064 -0.00237
Cl15 0.00171 -0.00200 -0.00031
Cl16 -0.00066 -0.00005 -0.00100
Cl17 -0.06584 0.08099 0.00955
Cl18 -0.00197 -0.01143 0.00331
Cl19 0.00731 -0.01853 -0.00868
Cl20 -0.00106 0.01638 0.00585
Cl21 -0.00079 -0.00202 -0.00221
Cl22 0.00192 0.00263 -0.00216
Cl23 -0.00267 0.00091 0.00204
Cl24 0.00160 0.00282 -0.00039
Cl25 0.00155 -0.00149 -0.00201
Cl26 -0.00060 0.00087 -0.00096
Cl27 0.00024 0.00142 0.00021
Cl28 0.00190 0.00197 0.00097
Cl29 0.00054 0.00024 0.00028
Cl30 0.00016 -0.00017 -0.00224
Cl31 -0.00058 0.00099 0.00069
Cl32 -0.00315 -0.00040 -0.00102
Cl33 -0.00077 -0.00139 -0.00047
Cl34 -0.00248 -0.00227 -0.00115
Cl35 -0.00046 -0.00148 -0.00006
Cl36 -0.00062 -0.00140 -0.00003
Co1 0.00182 -0.00038 -0.00163
Co2 -0.00045 0.00414 0.00118
Cu1 -0.00138 -0.00034 0.00095
Cu2 -0.00002 0.00107 0.00050
Cu3 0.00241 0.00060 0.00040
Cu4 0.00065 0.00004 -0.00087
Cu5 -0.00017 -0.00045 0.00136
Cu6 -0.00078 0.00034 0.00100
Cu7 -0.00114 -0.00156 -0.00108
Cu8 0.00353 -0.00026 -0.00096
Cu9 0.00134 0.00373 0.00276

Cl17 moved by -0.01500 0.00000 0.00000
B1 -0.00278 -0.00229 0.00208
B2 0.00309 0.00067 0.00179
Al1 0.00056 0.00085 -0.00068
Al2 -0.00059 -0.00192 -0.00096
Al3 -0.00201 0.00156 -0.00061
P1 0.00149 -0.00140 -0.00085
P2 -0.05572 0.06875 0.00831
Cl1 -0.00082 -0.00278 0.00257
Cl2 -0.00205 0.00078 -0.00104
Cl3 -0.00246 0.00294 0.00104
Cl4 -0.00095 0.00085 0.00033
Cl5 0.00026 -0.00105 -0.00097
Cl6 -0.00029 -0.00010 -0.00053
Cl7 -0.00025 0.00116 0.00130
Cl8 0.00087 -0.00014 0.00105
Cl9 -0.00190 0.00049 -0.00130
Cl10 -0.00091 -0.00318 -0.00087
Cl11 -0.00180 -0.00176 -0.00125
Cl12 -0.00016 0.00134 0.00224
Cl13 0.00232 0.00018 -0.00028
Cl14 0.00127 0.00067 -0.00196
Cl15 0.00201 -0.00199 -0.00039
Cl16 0.00030 0.00026 -0.00041
Cl17 0.06584 -0.07965 -0.00770
Cl18 0.00164 0.01076 -0.00251
Cl19 -0.00637 0.01642 0.00835
Cl20 0.00219 -0.01567 -0.00370
Cl21 -0.00071 -0.00215 -0.00271
Cl22 0.00005 0.00178 -0.00189
Cl23 -0.00232 0.00085 0.00148
Cl24 0.00135 0.00191 0.00085
Cl25 0.00191 -0.00179 -0.00174
Cl26 0.00025 0.00128 -0.00071
Cl27 0.00044 0.00125 0.00022
Cl28 0.00196 0.00196 0.00095
Cl29 0.00044 0.00063 -0.00011
Cl30 0.00003 -0.00060 -0.00134
Cl31 -0.00065 0.00014 -0.00021
Cl32 -0.00236 -0.00028 -0.00058
Cl33 -0.00108 -0.00136 -0.00053
Cl34 -0.00280 -0.00238 -0.00123
Cl35 -0.00123 -0.00137 0.00039
Cl36 -0.00137 -0.00164 -0.00021
Co1 0.00029 -0.00062 0.00039
Co2 -0.00182 0.00363 0.00077
Cu1 -0.00089 -0.00047 0.00036
Cu2 -0.00002 0.00104 0.00042
Cu3 0.00165 0.00033 0.00015
Cu4 0.00194 -0.00003 -0.00100
Cu5 -0.00012 -0.00033 0.00181
Cu6 -0.00134 0.00072 0.00143
Cu7 -0.00092 -0.00123 -0.00083
Cu8 0.00317 -0.00069 -0.00153
Cu9 0.00135 0.00365 0.00233

Cl17 moved by 0.00571 0.01387 -0.00002
B1 -0.00224 -0.00255 0.00317
B2 0.00237 0.00108 0.00232
Al1 0.00048 0.00094 -0.00024
Al2 -0.00160 -0.00224 -0.00178
Al3 -0.00165 0.00196 -0.00152
P1 0.00275 -0.00149 0.00261
P2 -0.04046 0.19992 0.02031
Cl1 -0.00102 -0.00255 0.00268
Cl2 0.00161 0.00090 -0.00312
Cl3 -0.00099 0.00316 0.00226
Cl4 -0.00153 0.00040 -0.00009
Cl5 0.00018 -0.00112 -0.00097
Cl6 -0.00043 0.00026 -0.00074
Cl7 0.00002 0.00116 0.00120
Cl8 0.00094 -0.00001 0.00095
Cl9 -0.00173 0.00060 -0.00127
Cl10 -0.00067 -0.00351 -0.00038
Cl11 0.00097 -0.00070 0.00244
Cl12 0.00038 0.00155 0.00159
Cl13 0.00225 0.00014 -0.00058
Cl14 0.00104 0.00099 -0.00257
Cl15 0.00196 -0.00141 -0.00061
Cl16 -0.00015 0.00009 -0.00080
Cl17 0.04604 -0.23846 -0.02435
Cl18 -0.00848 0.00869 -0.00212
Cl19 -0.00281 -0.00116 -0.00102
Cl20 0.00156 0.02731 0.00885
Cl21 -0.00084 -0.00077 -0.00213
Cl22 0.00306 0.00357 -0.00209
Cl23 -0.00255 0.00098 0.00149
Cl24 0.00278 0.00290 -0.00268
Cl25 0.00200 -0.00201 -0.00141
Cl26 -0.00035 0.00115 -0.00001
Cl27 0.00030 0.00118 0.00029
Cl28 0.00161 0.00192 0.00121
Cl29 0.00022 0.00103 -0.00032
Cl30 -0.00015 -0.00046 -0.00139
Cl31 -0.00078 0.00152 0.00063
Cl32 -0.00255 -0.00009 -0.00049
Cl33 -0.00107 -0.00165 -0.00054
Cl34 -0.00265 -0.00228 -0.00132
Cl35 -0.00087 -0.00162 0.00000
Cl36 -0.00123 -0.00143 -0.00020
Co1 0.00072 -0.00215 -0.00016
Co2 -0.00110 0.00256 0.00019
Cu1 -0.00055 -0.00035 0.00017
Cu2 0.00002 0.00096 0.00040
Cu3 0.00147 0.00007 -0.00005
Cu4 0.00111 -0.00040 -0.00099
Cu5 -0.00037 -0.00031 0.00148
Cu6 -0.00139 0.00094 0.00187
Cu7 -0.00086 -0.00131 -0.00074
Cu8 0.00379 -0.00105 -0.00200
Cu9 0.00147 0.00316 0.00257

Cl17 moved by -0.00571 -0.01387 0.00002
B1 -0.00146 -0.00134 0.00151
B2 0.00203 0.00001 0.00144
Al1 0.00062 0.00166 -0.00098
Al2 -0.00096 -0.00098 0.00197
Al3 -0.00171 0.00085 0.00070
P1 -0.00150 -0.00104 -0.00316
P2 0.04520 -0.21273 -0.02305
Cl1 -0.00100 -0.00324 0.00249
Cl2 0.00166 0.00036 0.00132
Cl3 -0.00025 0.00259 0.00148
Cl4 -0.00018 0.00168 0.00066
Cl5 0.00044 -0.00153 -0.00121
Cl6 0.00003 -0.00082 -0.00041
Cl7 -0.00041 0.00113 0.00137
Cl8 0.00076 -0.00041 0.00114
Cl9 -0.00150 -0.00025 -0.00141
Cl10 -0.00112 -0.00282 -0.00170
Cl11 -0.00236 -0.00206 -0.00259
Cl12 0.00043 0.00111 0.00001
Cl13 0.00205 -0.00048 -0.00013
Cl14 0.00115 0.00031 -0.00175
Cl15 0.00174 -0.00258 -0.00009
Cl16 -0.00023 0.00012 -0.00060
Cl17 -0.05256 0.25207 0.02785
Cl18 0.00860 -0.00955 0.00312
Cl19 0.00369 -0.00045 0.00098
Cl20 -0.00080 -0.02793 -0.00717
Cl21 -0.00065 -0.00340 -0.00279
Cl22 -0.00106 0.00085 -0.00195
Cl23 -0.00242 0.00078 0.00201
Cl24 0.00019 0.00183 0.00310
Cl25 0.00146 -0.00127 -0.00234
Cl26 0.00001 0.00100 -0.00167
Cl27 0.00038 0.00150 0.00015
Cl28 0.00226 0.00201 0.00070
Cl29 0.00077 -0.00017 0.00050
Cl30 0.00034 -0.00032 -0.00219
Cl31 -0.00044 -0.00036 -0.00014
Cl32 -0.00293 -0.00059 -0.00110
Cl33 -0.00077 -0.00112 -0.00045
Cl34 -0.00263 -0.00237 -0.00105
Cl35 -0.00081 -0.00123 0.00033
Cl36 -0.00077 -0.00161 -0.00004
Co1 0.00138 0.00114 -0.00103
Co2 -0.00123 0.00519 0.00174
Cu1 -0.00173 -0.00044 0.00115
Cu2 -0.00006 0.00115 0.00053
Cu3 0.00257 0.00085 0.00059
Cu4 0.00149 0.00041 -0.00089
Cu5 0.00008 -0.00048 0.00171
Cu6 -0.00075 0.00014 0.00056
Cu7 -0.00119 -0.00145 -0.00117
Cu8 0.00291 0.00010 -0.00053
Cu9 0.00121 0.00422 0.00252

Cl17 moved by 0.00585 0.00434 0.01311
B1 -0.00145 -0.00186 0.00293
B2 0.00190 0.00077 0.00205
Al1 0.00094 0.00064 0.00073
Al2 -0.00127 -0.00197 0.00052
Al3 -0.00182 0.00141 -0.00117
P1 0.00183 -0.00102 0.00114
P2 -0.00625 0.06929 0.03559
Cl1 -0.00113 -0.00281 0.00271
Cl2 0.00231 0.00063 -0.00183
Cl3 0.00049 0.00321 0.00330
Cl4 -0.00122 0.00060 0.00008
Cl5 0.00014 -0.00088 -0.00117
Cl6 -0.00060 0.00027 -0.00148
Cl7 -0.00008 0.00125 0.00111
Cl8 0.00069 -0.00017 0.00086
Cl9 -0.00164 0.00023 -0.00144
Cl10 -0.00086 -0.00326 -0.00096
Cl11 0.00179 -0.00023 0.00343
Cl12 -0.00020 0.00154 0.00315
Cl13 0.00209 -0.00029 -0.00055
Cl14 0.00100 0.00079 -0.00242
Cl15 0.00176 -0.00175 -0.00042
Cl16 -0.00058 -0.00004 -0.00099
Cl17 0.00457 -0.08262 -0.04577
Cl18 0.00385 -0.01644 0.00239
Cl19 -0.00852 0.00622 -0.00137
Cl20 0.00169 0.02168 0.00136
Cl21 -0.00072 -0.00130 -0.00225
Cl22 0.00178 0.00266 -0.00197
Cl23 -0.00249 0.00094 0.00168
Cl24 0.00098 0.00195 0.00201
Cl25 0.00187 -0.00177 -0.00162
Cl26 -0.00019 0.00114 -0.00032
Cl27 0.00045 0.00144 0.00031
Cl28 0.00184 0.00198 0.00109
Cl29 0.00075 -0.00005 0.00036
Cl30 0.00015 -0.00058 -0.00161
Cl31 -0.00005 0.00032 0.00020
Cl32 -0.00269 -0.00030 -0.00068
Cl33 -0.00087 -0.00153 -0.00055
Cl34 -0.00262 -0.00236 -0.00121
Cl35 -0.00067 -0.00153 0.00000
Cl36 -0.00090 -0.00148 -0.00014
Co1 0.00060 -0.00126 -0.00062
Co2 -0.00097 0.00350 0.00062
Cu1 -0.00092 -0.00043 0.00054
Cu2 0.00007 0.00101 0.00043
Cu3 0.00181 0.00035 0.00016
Cu4 0.00122 0.00004 -0.00086
Cu5 -0.00028 -0.00045 0.00146
Cu6 -0.00117 0.00062 0.00136
Cu7 -0.00113 -0.00131 -0.00091
Cu8 0.00318 -0.00033 -0.00139
Cu9 0.00161 0.00353 0.00209

Cl17 moved by -0.00585 -0.00434 -0.01311
B1 -0.00226 -0.00205 0.00177
B2 0.00250 0.00029 0.00174
Al1 0.00015 0.00199 -0.00193
Al2 -0.00137 -0.00127 -0.00028
Al3 -0.00151 0.00140 0.00031
P1 -0.00060 -0.00151 -0.00162
P2 0.00585 -0.06995 -0.03590
Cl1 -0.00089 -0.00298 0.00247
Cl2 0.00091 0.00064 -0.00003
Cl3 -0.00179 0.00252 0.00034
Cl4 -0.00049 0.00147 0.00048
Cl5 0.00049 -0.00180 -0.00100
Cl6 0.00021 -0.00086 0.00031
Cl7 -0.00030 0.00104 0.00146
Cl8 0.00101 -0.00026 0.00123
Cl9 -0.00158 0.00011 -0.00125
Cl10 -0.00092 -0.00308 -0.00112
Cl11 -0.00306 -0.00248 -0.00346
Cl12 0.00100 0.00114 -0.00144
Cl13 0.00221 -0.00003 -0.00017
Cl14 0.00119 0.00052 -0.00191
Cl15 0.00195 -0.00225 -0.00028
Cl16 0.00022 0.00026 -0.00042
Cl17 -0.00570 0.08304 0.04627
Cl18 -0.00410 0.01586 -0.00171
Cl19 0.00939 -0.00793 0.00147
Cl20 -0.00070 -0.02148 0.00086
Cl21 -0.00078 -0.00287 -0.00269
Cl22 0.00017 0.00176 -0.00208
Cl23 -0.00249 0.00082 0.00183
Cl24 0.00200 0.00280 -0.00158
Cl25 0.00160 -0.00151 -0.00212
Cl26 -0.00016 0.00101 -0.00134
Cl27 0.00022 0.00124 0.00013
Cl28 0.00202 0.00195 0.00083
Cl29 0.00022 0.00094 -0.00019
Cl30 0.00004 -0.00019 -0.00196
Cl31 -0.00116 0.00082 0.00029
Cl32 -0.00281 -0.00038 -0.00092
Cl33 -0.00098 -0.00123 -0.00044
Cl34 -0.00266 -0.00228 -0.00117
Cl35 -0.00102 -0.00132 0.00032
Cl36 -0.00110 -0.00155 -0.00011
Co1 0.00151 0.00025 -0.00058
Co2 -0.00133 0.00425 0.00131
Cu1 -0.00135 -0.00037 0.00077
Cu2 -0.00011 0.00110 0.00049
Cu3 0.00223 0.00056 0.00038
Cu4 0.00137 -0.00003 -0.00101
Cu5 -0.00001 -0.00033 0.00171
Cu6 -0.00094 0.00044 0.00106
Cu7 -0.00093 -0.00147 -0.00100
Cu8 0.00351 -0.00062 -0.00111
Cu9 0.00108 0.00384 0.00301

Cl18 moved by 0.01500 0.00000 0.00000
B1 -0.00147 -0.00066 0.00241
B2 0.00192 0.00038 0.00176
Al1 0.00150 0.00135 -0.00165
Al2 -0.00164 -0.00234 -0.00088
Al3 -0.00097 0.00180 -0.00061
P1 -0.00035 -0.00104 -0.00027
P2 0.05866 -0.02883 0.07026
Cl1 -0.00093 -0.00297 0.00246
Cl2 0.00171 0.00056 -0.00075
Cl3 0.00003 0.00253 0.00172
Cl4 -0.00072 0.00118 0.00033
Cl5 0.00016 -0.00125 -0.00092
Cl6 -0.00017 -0.00055 -0.00004
Cl7 -0.00073 0.00128 0.00193
Cl8 0.00063 -0.00033 0.00115
Cl9 -0.00163 0.00039 -0.00121
Cl10 -0.00070 -0.00323 -0.00060
Cl11 -0.00042 -0.00014 0.00056
Cl12 0.00096 0.00116 0.00062
Cl13 0.00347 -0.00009 -0.00093
Cl14 0.00122 0.00054 -0.00201
Cl15 0.00235 -0.00134 -0.00011
Cl16 -0.00061 -0.00024 -0.00082
Cl17 -0.00212 -0.00836 0.00885
Cl18 -0.07141 0.03382 -0.08372
Cl19 -0.00247 0.00200 -0.01470
Cl20 0.01010 0.00015 0.02228
Cl21 -0.00074 -0.00172 -0.00240
Cl22 0.00085 0.00210 -0.00211
Cl23 -0.00250 0.00090 0.00177
Cl24 0.00140 0.00251 0.00048
Cl25 0.00168 -0.00180 -0.00176
Cl26 -0.00048 0.00105 -0.00077
Cl27 0.00005 0.00107 0.00013
Cl28 0.00166 0.00192 0.00108
Cl29 0.00102 0.00000 0.00043
Cl30 0.00006 -0.00021 -0.00209
Cl31 -0.00057 0.00052 0.00008
Cl32 -0.00260 -0.00034 -0.00071
Cl33 0.00127 -0.00125 -0.00052
Cl34 -0.00262 -0.00229 -0.00116
Cl35 -0.00059 -0.00145 -0.00006
Cl36 0.00173 -0.00345 -0.00096
Co1 0.00119 -0.00073 -0.00060
Co2 -0.00145 0.00429 0.00107
Cu1 -0.00090 -0.00034 0.00052
Cu2 0.00010 0.00108 0.00045
Cu3 0.00175 0.00049 0.00012
Cu4 0.00146 0.00000 -0.00095
Cu5 -0.00063 -0.00064 0.00143
Cu6 -0.00114 0.00063 0.00114
Cu7 -0.00108 -0.00154 -0.00103
Cu8 0.00336 -0.00051 -0.00124
Cu9 0.00137 0.00392 0.00257

Cl18 moved by -0.01500 0.00000 0.00000
B1 -0.00222 -0.00330 0.00229
B2 0.00246 0.00069 0.00201
Al1 -0.00040 0.00127 0.00043
Al2 -0.00095 -0.00089 0.00110
Al3 -0.00239 0.00099 -0.00024
P1 0.00162 -0.00150 -0.00023
P2 -0.05871 0.02841 -0.07222
Cl1 -0.00110 -0.00282 0.00272
Cl2 0.00152 0.00071 -0.00109
Cl3 -0.00127 0.00322 0.00201
Cl4 -0.00100 0.00089 0.00023
Cl5 0.00047 -0.00142 -0.00125
Cl6 -0.00021 -0.00004 -0.00111
Cl7 0.00034 0.00100 0.00063
Cl8 0.00106 -0.00009 0.00094
Cl9 -0.00159 -0.00005 -0.00148
Cl10 -0.00108 -0.00310 -0.00147
Cl11 -0.00101 -0.00261 -0.00075
Cl12 -0.00015 0.00152 0.00102
Cl13 0.00077 -0.00024 0.00024
Cl14 0.00097 0.00078 -0.00232
Cl15 0.00135 -0.00265 -0.00058
Cl16 0.00025 0.00047 -0.00058
Cl17 0.00149 0.00861 -0.00748
Cl18 0.07048 -0.03468 0.08601
Cl19 0.00317 -0.00371 0.01475
Cl20 -0.00925 0.00045 -0.02068
Cl21 -0.00076 -0.00245 -0.00253
Cl22 0.00107 0.00229 -0.00193
Cl23 -0.00248 0.00086 0.00175
Cl24 0.00155 0.00222 -0.00001
Cl25 0.00178 -0.00148 -0.00199
Cl26 0.00013 0.00110 -0.00090
Cl27 0.00064 0.00160 0.00032
Cl28 0.00221 0.00201 0.00084
Cl29 -0.00002 0.00084 -0.00023
Cl30 0.00014 -0.00058 -0.00147
Cl31 -0.00064 0.00060 0.00039
Cl32 -0.00290 -0.00035 -0.00089
Cl33 -0.00299 -0.00150 -0.00048
Cl34 -0.00266 -0.00236 -0.00123
Cl35 -0.00107 -0.00140 0.00038
Cl36 -0.00363 0.00033 0.00068
Co1 0.00093 -0.00027 -0.00062
Co2 -0.00085 0.00347 0.00088
Cu1 -0.00138 -0.00046 0.00080
Cu2 -0.00016 0.00104 0.00047
Cu3 0.00230 0.00043 0.00042
Cu4 0.00113 0.00002 -0.00091
Cu5 0.00035 -0.00014 0.00174
Cu6 -0.00097 0.00043 0.00128
Cu7 -0.00098 -0.00124 -0.00089
Cu8 0.00331 -0.00041 -0.00125
Cu9 0.00131 0.00348 0.00252

Cl18 moved by 0.00571 0.01387 -0.00002
B1 -0.00165 -0.00242 0.00247
B2 0.00234 -0.00061 0.00223
Al1 0.00065 0.00124 -0.00007
Al2 -0.00227 -0.00041 0.00068
Al3 -0.00042 0.00246 -0.00014
P1 0.00064 -0.00107 0.00009
P2 -0.00464 0.04761 -0.04660
Cl1 -0.00102 -0.00289 0.00256
Cl2 0.00147 0.00065 -0.00111
Cl3 -0.00048 0.00265 0.00185
Cl4 -0.00097 0.00096 0.00022
Cl5 0.00030 -0.00135 -0.00113
Cl6 -0.00034 -0.00005 -0.00096
Cl7 -0.00011 0.00121 0.00119
Cl8 0.00081 -0.00022 0.00096
Cl9 -0.00140 -0.00019 -0.00140
Cl10 -0.00076 -0.00334 -0.00109
Cl11 0.00015 0.00115 0.00112
Cl12 0.00054 0.00149 0.00104
Cl13 0.00351 0.00100 -0.00085
Cl14 0.00097 0.00070 -0.00230
Cl15 0.00302 0.00078 0.00002
Cl16 0.00002 0.00017 -0.00066
Cl17 -0.01148 0.01031 -0.01322
Cl18 0.00491 -0.05811 0.05250
Cl19 -0.00220 -0.00450 -0.00856
Cl20 0.01088 -0.00374 0.01585
Cl21 -0.00077 -0.00166 -0.00249
Cl22 0.00105 0.00222 -0.00180
Cl23 -0.00234 0.00103 0.00183
Cl24 0.00172 0.00254 0.00013
Cl25 0.00161 -0.00195 -0.00193
Cl26 -0.00053 0.00091 -0.00110
Cl27 -0.00042 0.00084 -0.00031
Cl28 0.00163 0.00185 0.00103
Cl29 0.00077 0.00049 0.00019
Cl30 0.00039 -0.00063 -0.00211
Cl31 -0.00049 0.00059 0.00024
Cl32 -0.00309 -0.00055 -0.00092
Cl33 -0.00033 -0.00062 -0.00042
Cl34 -0.00259 -0.00199 -0.00156
Cl35 -0.00091 -0.00131 0.00009
Cl36 -0.00179 -0.00072 0.00017
Co1 0.00079 -0.00123 -0.00080
Co2 -0.00090 0.00370 0.00095
Cu1 -0.00122 -0.00021 0.00086
Cu2 -0.00007 0.00100 0.00047
Cu3 0.00228 0.00069 0.00030
Cu4 0.00109 -0.00014 -0.00100
Cu5 -0.00052 -0.00053 0.00180
Cu6 -0.00097 0.00053 0.00120
Cu7 -0.00138 -0.00195 -0.00105
Cu8 0.00313 0.00025 -0.00101
Cu9 0.00143 0.00337 0.00256

Cl18 moved by -0.00571 -0.01387 0.00002
B1 -0.00206 -0.00146 0.00222
B2 0.00202 0.00164 0.00154
Al1 0.00046 0.00138 -0.00117
Al2 -0.00039 -0.00282 -0.00042
Al3 -0.00292 0.00033 -0.00071
P1 0.00064 -0.00146 -0.00059
P2 0.00387 -0.04932 0.04615
Cl1 -0.00101 -0.00289 0.00262
Cl2 0.00175 0.00061 -0.00073
Cl3 -0.00077 0.00310 0.00188
Cl4 -0.00074 0.00112 0.00034
Cl5 0.00033 -0.00131 -0.00104
Cl6 -0.00005 -0.00054 -0.00019
Cl7 -0.00029 0.00108 0.00139
Cl8 0.00089 -0.00021 0.00114
Cl9 -0.00181 0.00053 -0.00129
Cl10 -0.00102 -0.00299 -0.00099
Cl11 -0.00152 -0.00380 -0.00127
Cl12 0.00030 0.00120 0.00059
Cl13 0.00073 -0.00137 0.00016
Cl14 0.00122 0.00060 -0.00202
Cl15 0.00062 -0.00494 -0.00074
Cl16 -0.00039 0.00004 -0.00075
Cl17 0.01042 -0.00989 0.01441
Cl18 -0.00458 0.05827 -0.05203
Cl19 0.00292 0.00270 0.00854
Cl20 -0.00986 0.00449 -0.01375
Cl21 -0.00073 -0.00251 -0.00244
Cl22 0.00086 0.00216 -0.00224
Cl23 -0.00264 0.00073 0.00168
Cl24 0.00124 0.00218 0.00035
Cl25 0.00185 -0.00133 -0.00182
Cl26 0.00019 0.00124 -0.00057
Cl27 0.00111 0.00184 0.00075
Cl28 0.00224 0.00209 0.00088
Cl29 0.00020 0.00037 -0.00001
Cl30 -0.00020 -0.00014 -0.00146
Cl31 -0.00073 0.00054 0.00024
Cl32 -0.00242 -0.00014 -0.00068
Cl33 -0.00150 -0.00213 -0.00058
Cl34 -0.00269 -0.00266 -0.00082
Cl35 -0.00076 -0.00153 0.00023
Cl36 -0.00018 -0.00231 -0.00041
Co1 0.00133 0.00023 -0.00043
Co2 -0.00140 0.00407 0.00099
Cu1 -0.00105 -0.00059 0.00045
Cu2 0.00003 0.00111 0.00046
Cu3 0.00178 0.00025 0.00025
Cu4 0.00150 0.00016 -0.00087
Cu5 0.00023 -0.00026 0.00137
Cu6 -0.00115 0.00053 0.00122
Cu7 -0.00068 -0.00082 -0.00087
Cu8 0.00357 -0.00119 -0.00149
Cu9 0.00125 0.00402 0.00253

Cl18 moved by 0.00585 0.00434 0.01311
B1 -0.00120 -0.00010 0.00198
B2 0.00017 0.00122 0.00174
Al1 0.00090 0.00112 -0.00115
Al2 -0.00110 -0.00211 -0.00192
Al3 -0.00148 0.00122 -0.00143
P1 -0.00046 -0.00065 0.00011
P2 0.07371 -0.05800 0.19659
Cl1 -0.00092 -0.00316 0.00224
Cl2 0.00171 0.00053 -0.00100
Cl3 0.00024 0.00227 0.00168
Cl4 -0.00072 0.00096 0.00031
Cl5 0.00021 -0.00111 -0.00099
Cl6 -0.00009 -0.00055 -0.00033
Cl7 -0.00035 0.00118 0.00158
Cl8 0.00078 -0.00023 0.00114
Cl9 -0.00182 0.00051 -0.00102
Cl10 -0.00069 -0.00339 -0.00030
Cl11 0.00009 0.00196 0.00193
Cl12 -0.00050 0.00249 0.00224
Cl13 0.00195 -0.00122 -0.00048
Cl14 0.00128 0.00057 -0.00172
Cl15 0.00254 -0.00150 0.00007
Cl16 -0.00089 -0.00044 -0.00084
Cl17 -0.00174 -0.00251 0.00073
Cl18 -0.08956 0.06694 -0.23338
Cl19 -0.00098 -0.00798 0.01150
Cl20 0.01652 -0.00325 0.02228
Cl21 -0.00081 -0.00173 -0.00247
Cl22 0.00062 0.00191 -0.00246
Cl23 -0.00254 0.00086 0.00185
Cl24 0.00145 0.00185 0.00053
Cl25 0.00187 -0.00168 -0.00131
Cl26 -0.00027 0.00131 -0.00042
Cl27 0.00038 0.00128 0.00050
Cl28 0.00165 0.00204 0.00127
Cl29 0.00165 -0.00123 0.00195
Cl30 -0.00031 -0.00098 -0.00019
Cl31 -0.00059 0.00022 0.00034
Cl32 -0.00245 -0.00048 -0.00052
Cl33 0.00089 -0.00184 -0.00069
Cl34 -0.00253 -0.00252 -0.00079
Cl35 0.00017 -0.00169 -0.00041
Cl36 -0.00050 -0.00163 0.00006
Co1 0.00158 -0.00038 -0.00036
Co2 -0.00161 0.00495 0.00131
Cu1 -0.00058 -0.00044 0.00005
Cu2 0.00013 0.00110 0.00060
Cu3 0.00128 0.00042 -0.00027
Cu4 0.00161 0.00018 -0.00106
Cu5 -0.00037 -0.00056 0.00133
Cu6 -0.00115 0.00089 0.00043
Cu7 -0.00138 -0.00125 -0.00146
Cu8 0.00288 0.00024 -0.00208
Cu9 0.00132 0.00439 0.00272

Cl18 moved by -0.00585 -0.00434 -0.01311
B1 -0.00254 -0.00380 0.00275
B2 0.00424 -0.00008 0.00204
Al1 0.00021 0.00149 -0.00010
Al2 -0.00149 -0.00115 0.00213
Al3 -0.00188 0.00160 0.00061
P1 0.00176 -0.00191 -0.00061
P2 -0.07878 0.06384 -0.20996
Cl1 -0.00110 -0.00262 0.00294
Cl2 0.00151 0.00074 -0.00085
Cl3 -0.00150 0.00349 0.00206
Cl4 -0.00099 0.00112 0.00025
Cl5 0.00042 -0.00155 -0.00118
Cl6 -0.00029 -0.00004 -0.00080
Cl7 -0.00005 0.00110 0.00101
Cl8 0.00092 -0.00019 0.00096
Cl9 -0.00141 -0.00015 -0.00167
Cl10 -0.00109 -0.00294 -0.00178
Cl11 -0.00147 -0.00461 -0.00208
Cl12 0.00128 0.00020 -0.00059
Cl13 0.00237 0.00090 -0.00025
Cl14 0.00091 0.00075 -0.00261
Cl15 0.00117 -0.00249 -0.00078
Cl16 0.00054 0.00066 -0.00057
Cl17 0.00101 0.00281 0.00080
Cl18 0.09431 -0.07472 0.24787
Cl19 0.00206 0.00659 -0.01211
Cl20 -0.01646 0.00392 -0.02108
Cl21 -0.00069 -0.00245 -0.00246
Cl22 0.00131 0.00249 -0.00158
Cl23 -0.00244 0.00089 0.00165
Cl24 0.00151 0.00288 -0.00008
Cl25 0.00159 -0.00160 -0.00244
Cl26 -0.00007 0.00083 -0.00127
Cl27 0.00031 0.00138 -0.00005
Cl28 0.00222 0.00190 0.00064
Cl29 -0.00063 0.00204 -0.00172
Cl30 0.00049 0.00018 -0.00337
Cl31 -0.00063 0.00091 0.00015
Cl32 -0.00303 -0.00020 -0.00107
Cl33 -0.00270 -0.00095 -0.00032
Cl34 -0.00275 -0.00214 -0.00158
Cl35 -0.00186 -0.00117 0.00075
Cl36 -0.00155 -0.00140 -0.00030
Co1 0.00054 -0.00062 -0.00084
Co2 -0.00070 0.00279 0.00063
Cu1 -0.00168 -0.00034 0.00125
Cu2 -0.00018 0.00101 0.00032
Cu3 0.00275 0.00049 0.00081
Cu4 0.00099 -0.00016 -0.00081
Cu5 0.00008 -0.00022 0.00184
Cu6 -0.00098 0.00018 0.00199
Cu7 -0.00068 -0.00151 -0.00045
Cu8 0.00379 -0.00118 -0.00043
Cu9 0.00136 0.00299 0.00236

Cl19 moved by 0.01500 0.00000 0.00000
B1 -0.00143 -0.00279 0.00267
B2 0.00006 0.00133 0.00213
Al1 0.00039 0.00165 -0.00076
Al2 -0.00078 -0.00144 0.00041
Al3 -0.00113 0.00245 0.00214
P1 0.00004 -0.00054 -0.00099
P2 0.16874 -0.00742 -0.12193
Cl1 -0.00084 -0.00297 0.00262
Cl2 0.00184 0.00041 -0.00029
Cl3 -0.00032 0.00266 0.00191
Cl4 -0.00091 0.00081 0.00036
Cl5 0.00034 -0.00151 -0.00115
Cl6 -0.00015 -0.00046 -0.00018
Cl7 -0.00016 0.00121 0.00118
Cl8 0.00093 -0.00029 0.00105
Cl9 -0.00163 0.00015 -0.00140
Cl10 -0.00106 -0.00315 -0.00109
Cl11 -0.00115 -0.00151 -0.00032
Cl12 0.00045 0.00120 0.00041
Cl13 0.00206 0.00047 -0.00061
Cl14 0.00093 0.00090 -0.00257
Cl15 0.00168 -0.00147 -0.00022
Cl16 -0.00029 0.00019 -0.00074
Cl17 0.00635 -0.00604 -0.01026
Cl18 -0.00287 -0.00189 0.00046
Cl19 -0.19810 0.00794 0.14300
Cl20 0.02262 0.00612 -0.01155
Cl21 -0.00103 -0.00132 -0.00228
Cl22 0.00219 0.00434 -0.00116
Cl23 -0.00226 0.00075 0.00154
Cl24 0.00168 0.00252 0.00010
Cl25 0.00180 -0.00156 -0.00212
Cl26 -0.00093 0.00086 -0.00157
Cl27 -0.00020 0.00092 -0.00021
Cl28 0.00237 0.00187 0.00049
Cl29 0.00052 0.00034 0.00012
Cl30 0.00113 -0.00046 -0.00319
Cl31 -0.00016 -0.00007 0.00002
Cl32 -0.00246 -0.00025 -0.00070
Cl33 0.00022 -0.00218 0.00010
Cl34 -0.00240 -0.00263 -0.00074
Cl35 0.00021 -0.00173 -0.00063
Cl36 0.00070 -0.00254 0.00083
Co1 0.00061 -0.00205 -0.00042
Co2 -0.00171 0.00313 0.00023
Cu1 -0.00155 0.00006 0.00087
Cu2 -0.00017 0.00111 0.00053
Cu3 0.00226 0.00021 0.00088
Cu4 0.00137 0.00019 -0.00089
Cu5 0.00000 -0.00050 0.00153
Cu6 -0.00138 0.00070 0.00171
Cu7 -0.00097 -0.00116 -0.00081
Cu8 0.00334 -0.00082 -0.00102
Cu9 0.00120 0.00424 0.00251

Cl19 moved by -0.01500 0.00000 0.00000
B1 -0.00227 -0.00108 0.00201
B2 0.00432 -0.00022 0.00161
Al1 0.00069 0.00099 -0.00047
Al2 -0.00184 -0.00180 -0.00019
Al3 -0.00220 0.00032 -0.00299
P1 0.00124 -0.00202 0.00050
P2 -0.17788 0.00712 0.13083
Cl1 -0.00118 -0.00281 0.00255
Cl2 0.00138 0.00086 -0.00157
Cl3 -0.00093 0.00310 0.00182
Cl4 -0.00080 0.00128 0.00020
Cl5 0.00029 -0.00117 -0.00103
Cl6 -0.00024 -0.00013 -0.00096
Cl7 -0.00021 0.00106 0.00138
Cl8 0.00077 -0.00014 0.00104
Cl9 -0.00159 0.00020 -0.00129
Cl10 -0.00072 -0.00319 -0.00099
Cl11 -0.00025 -0.00125 0.00013
Cl12 0.00037 0.00148 0.00123
Cl13 0.00224 -0.00081 -0.00010
Cl14 0.00127 0.00040 -0.00174
Cl15 0.00203 -0.00253 -0.00047
Cl16 -0.00008 0.00002 -0.00066
Cl17 -0.00732 0.00666 0.01211
Cl18 0.00278 0.00133 0.00034
Cl19 0.20841 -0.01007 -0.15389
Cl20 -0.02274 -0.00594 0.01413
Cl21 -0.00047 -0.00286 -0.00266
Cl22 -0.00025 0.00010 -0.00287
Cl23 -0.00273 0.00101 0.00196
Cl24 0.00127 0.00214 0.00039
Cl25 0.00166 -0.00171 -0.00161
Cl26 0.00059 0.00132 -0.00008
Cl27 0.00089 0.00176 0.00065
Cl28 0.00150 0.00207 0.00142
Cl29 0.00047 0.00051 0.00008
Cl30 -0.00093 -0.00034 -0.00043
Cl31 -0.00106 0.00119 0.00047
Cl32 -0.00302 -0.00044 -0.00088
Cl33 -0.00202 -0.00060 -0.00106
Cl34 -0.00288 -0.00204 -0.00161
Cl35 -0.00190 -0.00112 0.00097
Cl36 -0.00267 -0.00054 -0.00105
Co1 0.00153 0.00104 -0.00076
Co2 -0.00062 0.00462 0.00169
Cu1 -0.00072 -0.00083 0.00044
Cu2 0.00012 0.00100 0.00039
Cu3 0.00178 0.00072 -0.00035
Cu4 0.00123 -0.00017 -0.00098
Cu5 -0.00029 -0.00028 0.00165
Cu6 -0.00074 0.00038 0.00070
Cu7 -0.00107 -0.00160 -0.00110
Cu8 0.00335 -0.00014 -0.00148
Cu9 0.00148 0.00316 0.00258

Cl19 moved by 0.00571 0.01387 -0.00002
B1 -0.00190 -0.00255 0.00249
B2 0.00083 0.00055 0.00192
Al1 0.00025 0.00242 -0.00028
Al2 -0.00130 -0.00166 -0.00011
Al3 -0.00090 0.00189 0.00121
P1 0.00084 -0.00043 0.00004
P2 0.05908 0.02783 -0.04207
Cl1 -0.00106 -0.00303 0.00265
Cl2 0.00148 0.00056 -0.00115
Cl3 -0.00060 0.00270 0.00188
Cl4 -0.00121 0.00037 0.00024
Cl5 0.00034 -0.00197 -0.00131
Cl6 -0.00014 -0.00046 -0.00055
Cl7 0.00009 0.00103 0.00102
Cl8 0.00076 -0.00043 0.00096
Cl9 -0.00163 0.00022 -0.00129
Cl10 -0.00087 -0.00319 -0.00095
Cl11 -0.00077 -0.00144 -0.00011
Cl12 0.00044 0.00134 0.00094
Cl13 0.00213 0.00026 -0.00048
Cl14 0.00103 0.00081 -0.00235
Cl15 0.00181 -0.00178 -0.00029
Cl16 -0.00004 0.00020 -0.00067
Cl17 -0.01394 0.00396 0.00906
Cl18 0.00149 -0.00553 -0.00696
Cl19 -0.06882 -0.03855 0.04811
Cl20 0.02111 0.00016 -0.00763
Cl21 -0.00088 -0.00193 -0.00237
Cl22 0.00238 0.00482 -0.00117
Cl23 -0.00256 0.00077 0.00176
Cl24 0.00070 0.00621 -0.00253
Cl25 0.00174 -0.00134 -0.00186
Cl26 0.00036 0.00403 0.00054
Cl27 0.00003 0.00110 -0.00002
Cl28 0.00205 0.00201 0.00071
Cl29 0.00045 0.00042 0.00014
Cl30 0.00032 -0.00025 -0.00139
Cl31 -0.00082 0.00067 0.00070
Cl32 -0.00267 -0.00030 -0.00072
Cl33 -0.00051 -0.00145 -0.00024
Cl34 -0.00249 -0.00237 -0.00102
Cl35 -0.00016 -0.00158 -0.00030
Cl36 -0.00087 -0.00072 -0.00044
Co1 0.00080 -0.00035 -0.00055
Co2 -0.00105 0.00370 0.00060
Cu1 -0.00101 -0.00065 0.00088
Cu2 0.00006 0.00114 0.00052
Cu3 0.00205 0.00031 0.00048
Cu4 0.00123 0.00001 -0.00099
Cu5 -0.00014 -0.00043 0.00154
Cu6 -0.00130 0.00081 0.00132
Cu7 -0.00098 -0.00127 -0.00097
Cu8 0.00343 -0.00045 -0.00143
Cu9 0.00135 0.00383 0.00250

Cl19 moved by -0.00571 -0.01387 0.00002
B1 -0.00181 -0.00136 0.00221
B2 0.00356 0.00055 0.00186
Al1 0.00084 0.00021 -0.00094
Al2 -0.00133 -0.00156 0.00034
Al3 -0.00245 0.00094 -0.00212
P1 0.00042 -0.00214 -0.00055
P2 -0.05936 -0.02793 0.04104
Cl1 -0.00096 -0.00275 0.00252
Cl2 0.00175 0.00071 -0.00069
Cl3 -0.00064 0.00306 0.00185
Cl4 -0.00050 0.00173 0.00033
Cl5 0.00029 -0.00070 -0.00086
Cl6 -0.00024 -0.00012 -0.00061
Cl7 -0.00047 0.00126 0.00154
Cl8 0.00094 0.00001 0.00113
Cl9 -0.00159 0.00012 -0.00140
Cl10 -0.00091 -0.00314 -0.00113
Cl11 -0.00064 -0.00133 -0.00009
Cl12 0.00038 0.00133 0.00069
Cl13 0.00217 -0.00059 -0.00024
Cl14 0.00115 0.00051 -0.00198
Cl15 0.00190 -0.00221 -0.00041
Cl16 -0.00032 0.00002 -0.00073
Cl17 0.01314 -0.00383 -0.00762
Cl18 -0.00167 0.00509 0.00771
Cl19 0.06967 0.03585 -0.04807
Cl20 -0.02059 0.00055 0.00992
Cl21 -0.00062 -0.00224 -0.00256
Cl22 -0.00038 -0.00029 -0.00282
Cl23 -0.00242 0.00100 0.00176
Cl24 0.00222 -0.00136 0.00290
Cl25 0.00172 -0.00195 -0.00189
Cl26 -0.00073 -0.00201 -0.00226
Cl27 0.00066 0.00158 0.00046
Cl28 0.00181 0.00192 0.00122
Cl29 0.00052 0.00045 0.00003
Cl30 -0.00012 -0.00050 -0.00223
Cl31 -0.00039 0.00045 -0.00023
Cl32 -0.00283 -0.00038 -0.00088
Cl33 -0.00133 -0.00133 -0.00075
Cl34 -0.00280 -0.00228 -0.00136
Cl35 -0.00152 -0.00128 0.00062
Cl36 -0.00112 -0.00233 0.00020
Co1 0.00130 -0.00066 -0.00067
Co2 -0.00126 0.00405 0.00134
Cu1 -0.00127 -0.00013 0.00044
Cu2 -0.00011 0.00097 0.00040
Cu3 0.00201 0.00061 0.00007
Cu4 0.00136 0.00001 -0.00088
Cu5 -0.00015 -0.00035 0.00163
Cu6 -0.00081 0.00025 0.00112
Cu7 -0.00107 -0.00151 -0.00095
Cu8 0.00326 -0.00049 -0.00103
Cu9 0.00133 0.00356 0.00259

Cl19 moved by 0.00585 0.00434 0.01311
B1 -0.00200 -0.00190 0.00260
B2 0.00264 -0.00041 0.00296
Al1 0.00096 0.00139 -0.00070
Al2 -0.00194 -0.00187 -0.00056
Al3 -0.00135 0.00209 -0.00115
P1 0.00162 0.00025 0.00045
P2 -0.04834 0.01298 0.08268
Cl1 -0.00106 -0.00298 0.00251
Cl2 0.00136 0.00062 -0.00130
Cl3 -0.00101 0.00276 0.00185
Cl4 -0.00143 -0.00026 -0.00023
Cl5 0.00024 -0.00134 -0.00103
Cl6 -0.00025 -0.00026 -0.00067
Cl7 -0.00039 0.00115 0.00151
Cl8 0.00070 -0.00031 0.00108
Cl9 -0.00143 0.00026 -0.00123
Cl10 -0.00079 -0.00323 -0.00071
Cl11 -0.00048 -0.00128 -0.00005
Cl12 0.00061 0.00153 0.00104
Cl13 0.00205 -0.00027 -0.00051
Cl14 0.00109 0.00075 -0.00227
Cl15 0.00198 -0.00212 -0.00046
Cl16 -0.00012 0.00007 -0.00076
Cl17 -0.01028 0.00173 0.00147
Cl18 -0.01342 -0.00525 0.01683
Cl19 0.05427 -0.01791 -0.09546
Cl20 0.01382 0.00367 -0.00807
Cl21 -0.00072 -0.00211 -0.00233
Cl22 0.00136 0.00308 -0.00179
Cl23 -0.00248 0.00100 0.00215
Cl24 0.00177 0.00046 0.00166
Cl25 0.00242 -0.00143 -0.00038
Cl26 0.00092 0.00421 0.00166
Cl27 0.00052 0.00144 0.00041
Cl28 0.00170 0.00183 0.00109
Cl29 0.00055 0.00041 -0.00003
Cl30 0.00010 0.00041 -0.00274
Cl31 -0.00060 0.00085 -0.00013
Cl32 -0.00306 -0.00035 -0.00119
Cl33 -0.00070 -0.00077 -0.00034
Cl34 -0.00274 -0.00191 -0.00184
Cl35 -0.00075 -0.00138 -0.00013
Cl36 -0.00062 -0.00189 0.00007
Co1 0.00096 0.00002 -0.00130
Co2 -0.00062 0.00424 0.00165
Cu1 -0.00103 -0.00016 0.00053
Cu2 -0.00002 0.00103 0.00038
Cu3 0.00197 0.00047 0.00013
Cu4 0.00114 -0.00018 -0.00090
Cu5 -0.00026 -0.00045 0.00138
Cu6 -0.00069 0.00003 0.00108
Cu7 -0.00121 -0.00169 -0.00107
Cu8 0.00359 -0.00034 -0.00050
Cu9 0.00146 0.00334 0.00267

Cl19 moved by -0.00585 -0.00434 -0.01311
B1 -0.00169 -0.00200 0.00210
B2 0.00176 0.00143 0.00082
Al1 0.00012 0.00126 -0.00052
Al2 -0.00069 -0.00137 0.00079
Al3 -0.00200 0.00069 0.00032
P1 -0.00035 -0.00280 -0.00096
P2 0.04644 -0.01408 -0.08392
Cl1 -0.00096 -0.00280 0.00267
Cl2 0.00187 0.00064 -0.00053
Cl3 -0.00024 0.00299 0.00188
Cl4 -0.00030 0.00234 0.00079
Cl5 0.00040 -0.00135 -0.00114
Cl6 -0.00014 -0.00034 -0.00047
Cl7 0.00000 0.00113 0.00105
Cl8 0.00100 -0.00012 0.00101
Cl9 -0.00179 0.00009 -0.00146
Cl10 -0.00099 -0.00310 -0.00137
Cl11 -0.00093 -0.00149 -0.00016
Cl12 0.00022 0.00115 0.00059
Cl13 0.00225 -0.00006 -0.00021
Cl14 0.00110 0.00056 -0.00207
Cl15 0.00172 -0.00188 -0.00024
Cl16 -0.00025 0.00015 -0.00065
Cl17 0.00939 -0.00152 -0.00009
Cl18 0.01289 0.00446 -0.01556
Cl19 -0.05183 0.01682 0.09536
Cl20 -0.01273 -0.00299 0.01025
Cl21 -0.00078 -0.00206 -0.00259
Cl22 0.00058 0.00135 -0.00224
Cl23 -0.00250 0.00076 0.00136
Cl24 0.00120 0.00431 -0.00120
Cl25 0.00099 -0.00186 -0.00346
Cl26 -0.00131 -0.00219 -0.00341
Cl27 0.00015 0.00124 0.00003
Cl28 0.00217 0.00210 0.00082
Cl29 0.00043 0.00046 0.00021
Cl30 0.00007 -0.00121 -0.00085
Cl31 -0.00061 0.00028 0.00062
Cl32 -0.00244 -0.00034 -0.00042
Cl33 -0.00113 -0.00196 -0.00064
Cl34 -0.00254 -0.00273 -0.00055
Cl35 -0.00093 -0.00146 0.00046
Cl36 -0.00136 -0.00114 -0.00031
Co1 0.00113 -0.00104 0.00006
Co2 -0.00168 0.00353 0.00029
Cu1 -0.00124 -0.00063 0.00079
Cu2 -0.00003 0.00109 0.00054
Cu3 0.00209 0.00046 0.00043
Cu4 0.00145 0.00020 -0.00097
Cu5 -0.00004 -0.00034 0.00179
Cu6 -0.00143 0.00104 0.00135
Cu7 -0.00084 -0.00109 -0.00084
Cu8 0.00309 -0.00061 -0.00198
Cu9 0.00122 0.00404 0.00241

Cl20 moved by 0.01500 0.00000 0.00000
B1 -0.00323 -0.00354 0.00324
B2 0.00158 0.00097 0.00159
Al1 0.00094 0.00186 -0.00026
Al2 -0.00146 -0.00176 -0.00097
Al3 -0.00174 0.00094 -0.00329
P1 -0.00252 -0.00166 0.00034
P2 0.18944 0.11199 0.06439
Cl1 -0.00121 -0.00290 0.00253
Cl2 0.00204 0.00037 -0.00094
Cl3 0.00246 -0.00030 0.00334
Cl4 -0.00018 0.00214 0.00040
Cl5 0.00026 -0.00170 -0.00111
Cl6 -0.00026 -0.00034 -0.00088
Cl7 -0.00023 0.00116 0.00135
Cl8 0.00063 -0.00034 0.00091
Cl9 -0.00146 0.00020 -0.00118
Cl10 -0.00086 -0.00331 -0.00066
Cl11 -0.00056 -0.00102 0.00035
Cl12 0.00047 0.00143 0.00107
Cl13 0.00261 0.00119 -0.00186
Cl14 0.00105 0.00121 -0.00277
Cl15 0.00204 -0.00142 -0.00022
Cl16 0.00058 0.00050 -0.00059
Cl17 -0.00206 0.00203 0.00218
Cl18 0.00969 0.00705 0.01280
Cl19 0.02363 0.01264 0.00053
Cl20 -0.22320 -0.13280 -0.07783
Cl21 -0.00053 -0.00067 -0.00182
Cl22 0.00138 0.00301 -0.00183
Cl23 -0.00230 0.00103 0.00201
Cl24 0.00151 0.00288 0.00007
Cl25 0.00179 -0.00172 -0.00117
Cl26 0.00009 0.00015 -0.00045
Cl27 0.00089 0.00181 0.00085
Cl28 0.00151 0.00195 0.00152
Cl29 0.00042 0.00032 0.00002
Cl30 0.00012 -0.00011 -0.00270
Cl31 -0.00064 0.00066 0.00012
Cl32 -0.00311 -0.00019 -0.00095
Cl33 -0.00053 -0.00176 -0.00043
Cl34 -0.00256 -0.00247 -0.00089
Cl35 -0.00019 -0.00112 0.00006
Cl36 -0.00080 -0.00163 -0.00005
Co1 0.00119 -0.00206 -0.00060
Co2 -0.00101 0.00232 0.00053
Cu1 -0.00104 -0.00021 0.00081
Cu2 -0.00006 0.00087 0.00042
Cu3 0.00178 0.00028 -0.00026
Cu4 0.00090 0.00000 -0.00087
Cu5 -0.00034 -0.00041 0.00095
Cu6 -0.00083 0.00039 0.00134
Cu7 -0.00109 -0.00159 -0.00116
Cu8 0.00348 -0.00031 -0.00073
Cu9 0.00155 0.00396 0.00276

Cl20 moved by -0.01500 0.00000 0.00000
B1 -0.00051 -0.00031 0.00146
B2 0.00281 0.00013 0.00219
Al1 0.00015 0.00075 -0.00097
Al2 -0.00116 -0.00148 0.00121
Al3 -0.00164 0.00188 0.00238
P1 0.00384 -0.00091 -0.00083
P2 -0.18039 -0.10402 -0.06028
Cl1 -0.00082 -0.00288 0.00264
Cl2 0.00116 0.00092 -0.00091
Cl3 -0.00372 0.00610 0.00035
Cl4 -0.00154 -0.00006 0.00016
Cl5 0.00037 -0.00097 -0.00106
Cl6 -0.00013 -0.00025 -0.00027
Cl7 -0.00016 0.00112 0.00122
Cl8 0.00107 -0.00008 0.00119
Cl9 -0.00176 0.00015 -0.00151
Cl10 -0.00092 -0.00302 -0.00143
Cl11 -0.00084 -0.00175 -0.00055
Cl12 0.00035 0.00125 0.00057
Cl13 0.00169 -0.00156 0.00117
Cl14 0.00114 0.00010 -0.00156
Cl15 0.00167 -0.00253 -0.00051
Cl16 -0.00095 -0.00029 -0.00082
Cl17 0.00118 -0.00187 -0.00072
Cl18 -0.00966 -0.00745 -0.01150
Cl19 -0.02173 -0.01377 -0.00086
Cl20 0.21329 0.12389 0.07466
Cl21 -0.00096 -0.00354 -0.00313
Cl22 0.00055 0.00139 -0.00221
Cl23 -0.00268 0.00074 0.00149
Cl24 0.00145 0.00185 0.00038
Cl25 0.00168 -0.00157 -0.00256
Cl26 -0.00045 0.00200 -0.00117
Cl27 -0.00019 0.00087 -0.00040
Cl28 0.00235 0.00198 0.00041
Cl29 0.00057 0.00054 0.00017
Cl30 0.00007 -0.00069 -0.00087
Cl31 -0.00057 0.00046 0.00037
Cl32 -0.00238 -0.00049 -0.00065
Cl33 -0.00132 -0.00101 -0.00057
Cl34 -0.00272 -0.00219 -0.00148
Cl35 -0.00151 -0.00176 0.00026
Cl36 -0.00118 -0.00142 -0.00019
Co1 0.00090 0.00107 -0.00062
Co2 -0.00129 0.00542 0.00140
Cu1 -0.00123 -0.00057 0.00050
Cu2 0.00002 0.00123 0.00051
Cu3 0.00227 0.00065 0.00080
Cu4 0.00170 0.00002 -0.00099
Cu5 0.00005 -0.00037 0.00224
Cu6 -0.00129 0.00068 0.00109
Cu7 -0.00097 -0.00118 -0.00076
Cu8 0.00321 -0.00063 -0.00176
Cu9 0.00114 0.00343 0.00233

Cl20 moved by 0.00571 0.01387 -0.00002
B1 -0.00299 -0.00401 0.00239
B2 0.00075 0.00120 0.00264
Al1 0.00121 0.00154 0.00003
Al2 -0.00150 -0.00146 -0.00164
Al3 -0.00183 0.00077 -0.00250
P1 -0.00268 -0.00030 -0.00005
P2 0.17810 0.14629 0.06770
Cl1 -0.00103 -0.00301 0.00246
Cl2 0.00197 0.00046 -0.00066
Cl3 0.00010 0.00325 -0.00004
Cl4 -0.00032 0.00164 0.00032
Cl5 0.00025 -0.00150 -0.00111
Cl6 -0.00041 -0.00023 -0.00109
Cl7 -0.00036 0.00119 0.00123
Cl8 0.00056 -0.00038 0.00088
Cl9 -0.00147 0.00018 -0.00107
Cl10 -0.00079 -0.00340 -0.00033
Cl11 -0.00052 -0.00118 0.00068
Cl12 0.00048 0.00138 0.00123
Cl13 0.00267 0.00169 -0.00191
Cl14 0.00107 0.00119 -0.00259
Cl15 0.00115 0.00266 -0.00271
Cl16 0.00064 0.00059 -0.00040
Cl17 0.01404 0.02297 0.01062
Cl18 0.00342 -0.00164 0.00264
Cl19 0.01489 0.00170 0.00207
Cl20 -0.20790 -0.17793 -0.07721
Cl21 -0.00034 -0.00220 -0.00252
Cl22 0.00171 0.00278 -0.00172
Cl23 -0.00203 0.00092 0.00181
Cl24 0.00147 0.00246 -0.00018
Cl25 0.00174 -0.00147 -0.00112
Cl26 -0.00173 0.00241 0.00179
Cl27 0.00080 0.00177 0.00060
Cl28 0.00157 0.00196 0.00141
Cl29 0.00042 0.00038 0.00005
Cl30 0.00010 -0.00027 -0.00229
Cl31 -0.00091 0.00083 0.00040
Cl32 -0.00305 -0.00026 -0.00084
Cl33 -0.00053 -0.00168 -0.00054
Cl34 -0.00254 -0.00224 -0.00137
Cl35 0.00051 -0.00165 -0.00060
Cl36 -0.00034 -0.00146 -0.00009
Co1 0.00038 -0.00079 -0.00018
Co2 -0.00132 0.00259 0.00029
Cu1 -0.00096 -0.00023 0.00073
Cu2 -0.00013 0.00089 0.00047
Cu3 0.00170 0.00029 -0.00030
Cu4 0.00100 -0.00013 -0.00100
Cu5 -0.00012 -0.00073 0.00149
Cu6 -0.00091 0.00043 0.00142
Cu7 -0.00111 -0.00165 -0.00103
Cu8 0.00354 -0.00031 -0.00092
Cu9 0.00161 0.00368 0.00267

Cl20 moved by -0.00571 -0.01387 0.00002
B1 -0.00069 0.00013 0.00227
B2 0.00366 -0.00015 0.00111
Al1 -0.00012 0.00109 -0.00126
Al2 -0.00111 -0.00179 0.00185
Al3 -0.00150 0.00201 0.00169
P1 0.00386 -0.00224 -0.00043
P2 -0.16636 -0.14007 -0.06315
Cl1 -0.00099 -0.00278 0.00270
Cl2 0.00126 0.00081 -0.00119
Cl3 -0.00130 0.00245 0.00375
Cl4 -0.00138 0.00046 0.00024
Cl5 0.00038 -0.00117 -0.00107
Cl6 0.00003 -0.00036 -0.00006
Cl7 -0.00002 0.00109 0.00134
Cl8 0.00114 -0.00004 0.00122
Cl9 -0.00175 0.00017 -0.00161
Cl10 -0.00099 -0.00293 -0.00175
Cl11 -0.00089 -0.00159 -0.00087
Cl12 0.00034 0.00130 0.00041
Cl13 0.00162 -0.00202 0.00123
Cl14 0.00113 0.00011 -0.00172
Cl15 0.00260 -0.00682 0.00211
Cl16 -0.00102 -0.00037 -0.00100
Cl17 -0.01434 -0.02155 -0.00866
Cl18 -0.00361 0.00098 -0.00182
Cl19 -0.01356 -0.00340 -0.00219
Cl20 0.19543 0.17059 0.07321
Cl21 -0.00119 -0.00193 -0.00241
Cl22 0.00021 0.00161 -0.00233
Cl23 -0.00296 0.00084 0.00170
Cl24 0.00149 0.00228 0.00064
Cl25 0.00172 -0.00180 -0.00262
Cl26 0.00140 -0.00027 -0.00350
Cl27 -0.00012 0.00090 -0.00017
Cl28 0.00230 0.00197 0.00050
Cl29 0.00057 0.00048 0.00014
Cl30 0.00010 -0.00052 -0.00129
Cl31 -0.00031 0.00030 0.00009
Cl32 -0.00244 -0.00043 -0.00075
Cl33 -0.00133 -0.00108 -0.00046
Cl34 -0.00275 -0.00241 -0.00099
Cl35 -0.00223 -0.00119 0.00095
Cl36 -0.00166 -0.00158 -0.00015
Co1 0.00175 -0.00025 -0.00103
Co2 -0.00100 0.00519 0.00166
Cu1 -0.00131 -0.00056 0.00058
Cu2 0.00009 0.00121 0.00046
Cu3 0.00235 0.00063 0.00085
Cu4 0.00160 0.00015 -0.00088
Cu5 -0.00017 -0.00006 0.00170
Cu6 -0.00122 0.00063 0.00100
Cu7 -0.00095 -0.00112 -0.00089
Cu8 0.00315 -0.00064 -0.00158
Cu9 0.00108 0.00371 0.00242

Cl20 moved by 0.00585 0.00434 0.01311
B1 -0.00290 -0.00431 0.00339
B2 0.00001 0.00156 0.00351
Al1 0.00131 0.00159 -0.00033
Al2 -0.00106 -0.00233 -0.00072
Al3 -0.00267 0.00104 -0.00236
P1 -0.00159 -0.00099 -0.00013
P2 0.16337 0.11635 0.08936
Cl1 -0.00115 -0.00295 0.00257
Cl2 0.00191 0.00049 -0.00062
Cl3 0.00217 -0.00037 0.00328
Cl4 -0.00049 0.00155 0.00031
Cl5 0.00022 -0.00149 -0.00105
Cl6 -0.00036 -0.00024 -0.00091
Cl7 -0.00048 0.00115 0.00138
Cl8 0.00056 -0.00036 0.00092
Cl9 -0.00160 0.00048 -0.00120
Cl10 -0.00098 -0.00309 -0.00105
Cl11 -0.00056 -0.00091 0.00038
Cl12 0.00020 0.00142 0.00100
Cl13 0.00173 0.00055 0.00023
Cl14 0.00099 0.00137 -0.00286
Cl15 0.00217 -0.00199 -0.00010
Cl16 0.00061 0.00062 -0.00058
Cl17 0.00787 0.01367 0.00056
Cl18 0.02288 0.00763 0.01600
Cl19 -0.00029 -0.00017 -0.00213
Cl20 -0.19396 -0.13663 -0.10736
Cl21 -0.00040 -0.00189 -0.00207
Cl22 0.00148 0.00265 -0.00182
Cl23 -0.00216 0.00093 0.00191
Cl24 0.00152 0.00252 0.00001
Cl25 0.00174 -0.00157 -0.00077
Cl26 -0.00177 0.00276 0.00229
Cl27 0.00108 0.00181 0.00075
Cl28 0.00175 0.00193 0.00134
Cl29 0.00049 0.00014 0.00013
Cl30 0.00016 -0.00030 -0.00215
Cl31 -0.00071 0.00070 0.00023
Cl32 -0.00303 -0.00021 -0.00098
Cl33 -0.00022 -0.00197 -0.00077
Cl34 -0.00249 -0.00223 -0.00151
Cl35 0.00084 -0.00183 -0.00134
Cl36 -0.00003 -0.00142 -0.00017
Co1 0.00066 -0.00089 -0.00042
Co2 -0.00102 0.00244 0.00062
Cu1 -0.00092 -0.00030 0.00061
Cu2 -0.00010 0.00088 0.00042
Cu3 0.00169 0.00016 -0.00018
Cu4 0.00095 -0.00014 -0.00082
Cu5 -0.00021 -0.00030 0.00121
Cu6 -0.00092 0.00048 0.00127
Cu7 -0.00122 -0.00153 -0.00104
Cu8 0.00339 -0.00019 -0.00093
Cu9 0.00156 0.00373 0.00268

Cl20 moved by -0.00585 -0.00434 -0.01311
B1 -0.00080 0.00034 0.00130
B2 0.00440 -0.00050 0.00023
Al1 -0.00023 0.00103 -0.00089
Al2 -0.00154 -0.00090 0.00094
Al3 -0.00068 0.00177 0.00155
P1 0.00290 -0.00156 -0.00041
P2 -0.15393 -0.10995 -0.08801
Cl1 -0.00088 -0.00283 0.00261
Cl2 0.00132 0.00077 -0.00121
Cl3 -0.00347 0.00619 0.00045
Cl4 -0.00123 0.00053 0.00025
Cl5 0.00041 -0.00118 -0.00113
Cl6 -0.00002 -0.00034 -0.00024
Cl7 0.00009 0.00114 0.00118
Cl8 0.00115 -0.00006 0.00118
Cl9 -0.00162 -0.00014 -0.00150
Cl10 -0.00080 -0.00324 -0.00103
Cl11 -0.00085 -0.00186 -0.00059
Cl12 0.00062 0.00126 0.00063
Cl13 0.00257 -0.00083 -0.00096
Cl14 0.00119 -0.00004 -0.00148
Cl15 0.00152 -0.00197 -0.00061
Cl16 -0.00097 -0.00039 -0.00082
Cl17 -0.00849 -0.01303 0.00084
Cl18 -0.02212 -0.00804 -0.01444
Cl19 0.00098 -0.00156 0.00203
Cl20 0.18377 0.12946 0.10665
Cl21 -0.00111 -0.00230 -0.00288
Cl22 0.00045 0.00175 -0.00222
Cl23 -0.00282 0.00083 0.00160
Cl24 0.00144 0.00221 0.00046
Cl25 0.00173 -0.00170 -0.00303
Cl26 0.00147 -0.00065 -0.00401
Cl27 -0.00040 0.00086 -0.00032
Cl28 0.00213 0.00200 0.00056
Cl29 0.00049 0.00072 0.00006
Cl30 0.00003 -0.00049 -0.00143
Cl31 -0.00050 0.00042 0.00025
Cl32 -0.00246 -0.00047 -0.00063
Cl33 -0.00163 -0.00079 -0.00022
Cl34 -0.00279 -0.00242 -0.00086
Cl35 -0.00254 -0.00100 0.00170
Cl36 -0.00197 -0.00162 -0.00007
Co1 0.00145 -0.00011 -0.00081
Co2 -0.00127 0.00529 0.00132
Cu1 -0.00136 -0.00050 0.00070
Cu2 0.00005 0.00122 0.00051
Cu3 0.00237 0.00076 0.00073
Cu4 0.00164 0.00016 -0.00104
Cu5 -0.00007 -0.00049 0.00198
Cu6 -0.00120 0.00059 0.00116
Cu7 -0.00083 -0.00124 -0.00087
Cu8 0.00329 -0.00075 -0.00157
Cu9 0.00113 0.00366 0.00240

Cl21 moved by 0.01500 0.00000 0.00000
B1 -0.00098 -0.00226 0.00187
B2 0.00168 0.00064 0.00257
Al1 -0.00216 0.00192 -0.00042
Al2 -0.00149 -0.00112 -0.00140
Al3 -0.00106 0.00053 0.00067
P1 0.00020 -0.00072 -0.00022
P2 0.00023 -0.00028 -0.00071
Cl1 -0.00047 -0.00273 0.00248
Cl2 0.00167 0.00055 -0.00082
Cl3 -0.00028 0.00267 0.00173
Cl4 -0.00088 0.00097 0.00027
Cl5 0.00069 -0.00184 -0.00114
Cl6 0.00477 0.00110 -0.00105
Cl7 0.00624 0.00350 0.00574
Cl8 0.00178 0.00014 0.00117
Cl9 -0.00141 -0.00044 -0.00114
Cl10 0.00007 -0.00638 0.00176
Cl11 -0.00096 -0.00138 0.00021
Cl12 0.00054 0.00129 0.00098
Cl13 0.00208 0.00020 -0.00015
Cl14 0.00094 0.00067 -0.00204
Cl15 0.00253 -0.00150 0.00232
Cl16 -0.00024 0.00014 -0.00115
Cl17 -0.00039 -0.00007 0.00079
Cl18 -0.00012 -0.00027 0.00024
Cl19 0.00006 -0.00087 0.00022
Cl20 0.00079 0.00075 0.00129
Cl21 -0.03258 0.02954 -0.01466
Cl22 0.00133 -0.00047 0.00016
Cl23 -0.00009 -0.00175 -0.00155
Cl24 0.00113 0.00416 0.00109
Cl25 0.00151 -0.00132 -0.00191
Cl26 0.00459 0.00383 -0.00349
Cl27 0.00268 0.00169 -0.00193
Cl28 0.00229 0.00202 0.00061
Cl29 0.00051 0.00046 0.00009
Cl30 0.00013 -0.00048 -0.00177
Cl31 -0.00047 0.00052 0.00007
Cl32 -0.00265 -0.00035 -0.00059
Cl33 -0.00073 -0.00170 -0.00070
Cl34 -0.00262 -0.00221 -0.00155
Cl35 0.00017 -0.00175 -0.00062
Cl36 -0.00091 -0.00154 -0.00022
Co1 0.01239 -0.02835 -0.00548
Co2 -0.00208 0.00357 -0.00002
Cu1 -0.00141 -0.00032 0.00057
Cu2 -0.00101 0.00090 0.00040
Cu3 0.00212 0.00041 0.00029
Cu4 0.00124 0.00006 -0.00099
Cu5 -0.00166 -0.00442 0.01547
Cu6 -0.00077 0.00037 0.00103
Cu7 -0.00090 -0.00139 -0.00020
Cu8 0.00323 -0.00046 -0.00122
Cu9 0.00072 0.00379 0.00307

Cl21 moved by -0.01500 0.00000 0.00000
B1 -0.00272 -0.00164 0.00283
B2 0.00272 0.00042 0.00121
Al1 0.00324 0.00070 -0.00079
Al2 -0.00115 -0.00211 0.00163
Al3 -0.00224 0.00229 -0.00151
P1 0.00107 -0.00181 -0.00028
P2 -0.00098 -0.00058 -0.00028
Cl1 -0.00156 -0.00306 0.00270
Cl2 0.00156 0.00072 -0.00102
Cl3 -0.00096 0.00308 0.00200
Cl4 -0.00084 0.00111 0.00029
Cl5 -0.00006 -0.00083 -0.00103
Cl6 -0.00537 -0.00177 -0.00008
Cl7 -0.00666 -0.00124 -0.00322
Cl8 -0.00009 -0.00057 0.00092
Cl9 -0.00181 0.00078 -0.00155
Cl10 -0.00183 0.00006 -0.00383
Cl11 -0.00045 -0.00139 -0.00042
Cl12 0.00029 0.00139 0.00065
Cl13 0.00222 -0.00053 -0.00056
Cl14 0.00125 0.00064 -0.00229
Cl15 0.00120 -0.00248 -0.00297
Cl16 -0.00012 0.00007 -0.00026
Cl17 -0.00031 0.00011 0.00063
Cl18 -0.00013 -0.00022 0.00038
Cl19 0.00061 -0.00082 -0.00011
Cl20 0.00036 0.00001 0.00091
Cl21 0.03123 -0.03360 0.00964
Cl22 0.00056 0.00482 -0.00420
Cl23 -0.00489 0.00347 0.00502
Cl24 0.00182 0.00061 -0.00061
Cl25 0.00194 -0.00196 -0.00184
Cl26 -0.00475 -0.00158 0.00174
Cl27 -0.00203 0.00097 0.00243
Cl28 0.00157 0.00191 0.00131
Cl29 0.00046 0.00041 0.00008
Cl30 0.00007 -0.00030 -0.00181
Cl31 -0.00074 0.00061 0.00041
Cl32 -0.00286 -0.00033 -0.00101
Cl33 -0.00112 -0.00105 -0.00029
Cl34 -0.00267 -0.00243 -0.00083
Cl35 -0.00187 -0.00108 0.00096
Cl36 -0.00108 -0.00150 -0.00002
Co1 -0.01065 0.02728 0.00425
Co2 -0.00021 0.00420 0.00198
Cu1 -0.00087 -0.00048 0.00075
Cu2 0.00096 0.00122 0.00052
Cu3 0.00194 0.00052 0.00025
Cu4 0.00135 -0.00004 -0.00088
Cu5 0.00169 0.00360 -0.01219
Cu6 -0.00134 0.00068 0.00139
Cu7 -0.00115 -0.00140 -0.00172
Cu8 0.00345 -0.00047 -0.00125
Cu9 0.00196 0.00359 0.00201

Cl21 moved by 0.00571 0.01387 -0.00002
B1 -0.00168 -0.00157 0.00163
B2 0.00367 0.00067 0.00060
Al1 0.00079 0.00292 -0.00056
Al2 -0.00063 -0.00258 0.00312
Al3 -0.00245 -0.00018 0.00128
P1 0.00086 -0.00235 -0.00019
P2 -0.00278 -0.00230 -0.00055
Cl1 -0.00128 -0.00312 0.00266
Cl2 0.00152 0.00078 -0.00115
Cl3 -0.00096 0.00300 0.00193
Cl4 -0.00063 0.00139 0.00034
Cl5 0.00038 -0.00168 -0.00115
Cl6 0.00292 -0.00001 -0.00060
Cl7 0.00276 0.00169 0.00231
Cl8 0.00068 -0.00048 0.00111
Cl9 -0.00203 0.00127 -0.00178
Cl10 -0.00396 0.00251 -0.00589
Cl11 -0.00035 -0.00129 -0.00067
Cl12 0.00007 0.00128 0.00047
Cl13 0.00219 -0.00036 -0.00031
Cl14 0.00117 0.00044 -0.00176
Cl15 0.00242 -0.00254 0.00092
Cl16 -0.00010 0.00005 -0.00124
Cl17 -0.00029 0.00130 0.00112
Cl18 0.00022 0.00003 0.00043
Cl19 0.00095 -0.00100 -0.00018
Cl20 0.00201 -0.00017 0.00102
Cl21 0.01536 -0.10078 -0.00752
Cl22 -0.00286 0.00500 -0.00603
Cl23 -0.00515 0.00155 0.00329
Cl24 0.00383 0.00871 0.00388
Cl25 0.00160 -0.00083 -0.00204
Cl26 0.00414 0.00270 -0.00303
Cl27 0.00193 0.00122 -0.00315
Cl28 0.00239 0.00215 0.00049
Cl29 0.00046 0.00035 0.00012
Cl30 -0.00014 0.00025 -0.00187
Cl31 -0.00071 0.00054 0.00017
Cl32 -0.00293 -0.00033 -0.00125
Cl33 -0.00126 -0.00101 -0.00030
Cl34 -0.00270 -0.00264 -0.00056
Cl35 -0.00223 -0.00144 0.00115
Cl36 -0.00139 -0.00168 -0.00013
Co1 -0.01900 0.07925 0.01424
Co2 0.00018 0.00603 0.00225
Cu1 -0.00111 -0.00081 0.00064
Cu2 0.00065 0.00159 0.00069
Cu3 0.00190 0.00029 0.00044
Cu4 0.00149 0.00007 -0.00075
Cu5 -0.00282 -0.00106 -0.00394
Cu6 -0.00072 0.00069 0.00039
Cu7 -0.00107 -0.00090 -0.00171
Cu8 0.00344 -0.00053 -0.00120
Cu9 0.00129 0.00392 0.00281

Cl21 moved by -0.00571 -0.01387 0.00002
B1 -0.00202 -0.00233 0.00306
B2 0.00073 0.00039 0.00317
Al1 0.00025 -0.00027 -0.00065
Al2 -0.00201 -0.00065 -0.00289
Al3 -0.00085 0.00300 -0.00211
P1 0.00041 -0.00019 -0.00031
P2 0.00198 0.00144 -0.00045
Cl1 -0.00075 -0.00267 0.00252
Cl2 0.00171 0.00049 -0.00070
Cl3 -0.00028 0.00275 0.00180
Cl4 -0.00109 0.00069 0.00022
Cl5 0.00026 -0.00100 -0.00102
Cl6 -0.00338 -0.00058 -0.00055
Cl7 -0.00308 0.00061 0.00029
Cl8 0.00103 0.00006 0.00099
Cl9 -0.00118 -0.00093 -0.00092
Cl10 0.00216 -0.00880 0.00380
Cl11 -0.00106 -0.00148 0.00046
Cl12 0.00076 0.00139 0.00116
Cl13 0.00211 0.00003 -0.00040
Cl14 0.00102 0.00087 -0.00257
Cl15 0.00129 -0.00146 -0.00162
Cl16 -0.00026 0.00017 -0.00016
Cl17 -0.00039 -0.00121 0.00031
Cl18 -0.00046 -0.00052 0.00021
Cl19 -0.00027 -0.00070 0.00029
Cl20 -0.00082 0.00091 0.00117
Cl21 -0.01883 0.10119 0.00335
Cl22 0.00481 -0.00063 0.00200
Cl23 0.00016 0.00024 0.00026
Cl24 -0.00090 -0.00410 -0.00347
Cl25 0.00185 -0.00246 -0.00171
Cl26 -0.00438 -0.00053 0.00131
Cl27 -0.00125 0.00143 0.00361
Cl28 0.00147 0.00178 0.00143
Cl29 0.00051 0.00053 0.00005
Cl30 0.00034 -0.00102 -0.00171
Cl31 -0.00050 0.00058 0.00030
Cl32 -0.00257 -0.00035 -0.00035
Cl33 -0.00059 -0.00174 -0.00070
Cl34 -0.00258 -0.00201 -0.00183
Cl35 0.00054 -0.00141 -0.00082
Cl36 -0.00060 -0.00135 -0.00012
Co1 0.02306 -0.08455 -0.01654
Co2 -0.00246 0.00172 -0.00030
Cu1 -0.00117 0.00001 0.00067
Cu2 -0.00070 0.00051 0.00023
Cu3 0.00216 0.00063 0.00011
Cu4 0.00110 -0.00005 -0.00111
Cu5 0.00248 0.00003 0.00739
Cu6 -0.00140 0.00036 0.00205
Cu7 -0.00099 -0.00189 -0.00021
Cu8 0.00324 -0.00041 -0.00127
Cu9 0.00138 0.00346 0.00229

Cl21 moved by 0.00585 0.00434 0.01311
B1 -0.00140 -0.00285 0.00025
B2 0.00311 0.00055 0.00101
Al1 -0.00139 0.00174 0.00170
Al2 -0.00116 -0.00162 -0.00048
Al3 -0.00012 0.00179 0.00128
P1 0.00058 -0.00169 0.00005
P2 -0.00193 -0.00114 -0.00083
Cl1 -0.00070 -0.00293 0.00231
Cl2 0.00153 0.00072 -0.00121
Cl3 -0.00064 0.00287 0.00181
Cl4 -0.00077 0.00116 0.00031
Cl5 0.00051 -0.00164 -0.00134
Cl6 0.00150 0.00023 -0.00148
Cl7 0.00951 0.00351 0.00841
Cl8 0.00112 -0.00014 0.00083
Cl9 -0.00155 -0.00020 -0.00104
Cl10 0.00010 -0.00538 0.00186
Cl11 -0.00078 -0.00141 0.00004
Cl12 0.00035 0.00130 0.00089
Cl13 0.00210 0.00047 0.00002
Cl14 0.00128 0.00038 -0.00125
Cl15 0.00400 -0.00169 0.00487
Cl16 -0.00066 0.00030 0.00190
Cl17 -0.00012 0.00062 0.00092
Cl18 0.00004 -0.00022 0.00031
Cl19 0.00062 -0.00088 0.00007
Cl20 0.00167 0.00002 0.00138
Cl21 -0.01443 -0.02671 -0.09600
Cl22 0.00152 -0.00077 -0.00196
Cl23 -0.00475 0.00181 0.00171
Cl24 0.00270 0.00648 0.00097
Cl25 0.00159 -0.00158 -0.00197
Cl26 0.00106 0.00183 -0.00261
Cl27 -0.00238 -0.00066 0.00664
Cl28 0.00193 0.00199 0.00071
Cl29 0.00058 0.00050 0.00023
Cl30 0.00000 -0.00015 -0.00180
Cl31 -0.00067 0.00055 0.00028
Cl32 -0.00262 -0.00047 -0.00061
Cl33 -0.00120 -0.00109 -0.00022
Cl34 -0.00270 -0.00240 -0.00078
Cl35 -0.00181 -0.00139 0.00093
Cl36 -0.00118 -0.00158 -0.00009
Co1 -0.00738 0.03689 0.01157
Co2 -0.00238 0.00516 0.00046
Cu1 -0.00118 -0.00049 0.00064
Cu2 0.00017 0.00143 0.00102
Cu3 0.00198 0.00056 0.00022
Cu4 0.00176 0.00005 -0.00127
Cu5 0.00990 -0.01605 0.05880
Cu6 -0.00090 0.00048 0.00073
Cu7 -0.00096 -0.00152 -0.00147
Cu8 0.00334 -0.00053 -0.00138
Cu9 0.00120 0.00378 0.00268

Cl21 moved by -0.00585 -0.00434 -0.01311
B1 -0.00229 -0.00108 0.00440
B2 0.00130 0.00051 0.00276
Al1 0.00242 0.00088 -0.00292
Al2 -0.00150 -0.00156 0.00064
Al3 -0.00315 0.00105 -0.00211
P1 0.00069 -0.00084 -0.00054
P2 0.00114 0.00028 -0.00018
Cl1 -0.00132 -0.00284 0.00288
Cl2 0.00169 0.00054 -0.00064
Cl3 -0.00060 0.00288 0.00191
Cl4 -0.00095 0.00091 0.00025
Cl5 0.00013 -0.00104 -0.00083
Cl6 -0.00189 -0.00081 0.00032
Cl7 -0.01013 -0.00130 -0.00604
Cl8 0.00059 -0.00029 0.00126
Cl9 -0.00166 0.00052 -0.00164
Cl10 -0.00186 -0.00095 -0.00392
Cl11 -0.00063 -0.00137 -0.00024
Cl12 0.00049 0.00137 0.00075
Cl13 0.00220 -0.00078 -0.00073
Cl14 0.00092 0.00093 -0.00306
Cl15 -0.00017 -0.00229 -0.00531
Cl16 0.00027 -0.00009 -0.00322
Cl17 -0.00057 -0.00056 0.00052
Cl18 -0.00029 -0.00028 0.00031
Cl19 0.00005 -0.00081 0.00004
Cl20 -0.00048 0.00073 0.00083
Cl21 0.01341 0.02112 0.09491
Cl22 0.00041 0.00519 -0.00210
Cl23 -0.00023 -0.00004 0.00182
Cl24 0.00025 -0.00182 -0.00048
Cl25 0.00186 -0.00171 -0.00178
Cl26 -0.00142 0.00032 0.00091
Cl27 0.00311 0.00336 -0.00633
Cl28 0.00192 0.00194 0.00121
Cl29 0.00039 0.00038 -0.00005
Cl30 0.00019 -0.00062 -0.00178
Cl31 -0.00054 0.00058 0.00019
Cl32 -0.00290 -0.00024 -0.00099
Cl33 -0.00065 -0.00166 -0.00077
Cl34 -0.00258 -0.00223 -0.00160
Cl35 0.00011 -0.00146 -0.00059
Cl36 -0.00082 -0.00145 -0.00015
Co1 0.00977 -0.03808 -0.01244
Co2 0.00008 0.00261 0.00145
Cu1 -0.00110 -0.00031 0.00067
Cu2 -0.00022 0.00068 -0.00009
Cu3 0.00208 0.00037 0.00032
Cu4 0.00084 -0.00003 -0.00060
Cu5 -0.01086 0.01692 -0.05980
Cu6 -0.00121 0.00057 0.00170
Cu7 -0.00109 -0.00128 -0.00045
Cu8 0.00335 -0.00040 -0.00110
Cu9 0.00147 0.00361 0.00241

Cl22 moved by 0.01500 0.00000 0.00000
B1 0.00066 -0.00126 0.00170
B2 0.00137 0.00053 0.00183
Al1 -0.00063 0.00124 -0.00030
Al2 -0.00156 -0.00125 -0.00018
Al3 -0.00110 0.00199 -0.00054
P1 -0.00047 0.00008 0.00068
P2 -0.00099 -0.00277 0.00059
Cl1 0.00534 0.00140 0.00118
Cl2 0.00175 0.00052 -0.00121
Cl3 0.00020 0.00229 0.00149
Cl4 -0.00058 -0.00004 -0.00011
Cl5 0.00046 -0.00132 -0.00114
Cl6 0.00036 -0.00033 -0.00090
Cl7 0.00025 0.00101 0.00118
Cl8 0.00114 -0.00007 0.00090
Cl9 -0.00151 -0.00002 -0.00131
Cl10 -0.00067 -0.00352 -0.00080
Cl11 -0.00034 -0.00137 -0.00108
Cl12 0.00045 0.00130 0.00086
Cl13 0.00163 0.00010 -0.00013
Cl14 0.00084 0.00056 -0.00204
Cl15 0.00037 -0.00122 0.00099
Cl16 -0.00044 -0.00074 -0.00139
Cl17 0.00055 0.00183 0.00061
Cl18 -0.00024 -0.00010 -0.00008
Cl19 0.00154 0.00013 -0.00036
Cl20 0.00099 0.00101 0.00129
Cl21 -0.00034 -0.00639 -0.00055
Cl22 -0.06098 -0.03019 -0.05018
Cl23 -0.00429 0.00104 0.00027
Cl24 0.00513 0.00376 0.00640
Cl25 0.00166 -0.00189 -0.00144
Cl26 -0.00038 0.00107 -0.00087
Cl27 0.00003 0.00117 0.00031
Cl28 0.00186 0.00188 0.00110
Cl29 0.00054 0.00069 0.00020
Cl30 0.00010 -0.00011 -0.00136
Cl31 -0.00019 0.00064 0.00031
Cl32 -0.00012 0.00036 0.00456
Cl33 -0.00060 -0.00166 -0.00040
Cl34 -0.00251 -0.00243 -0.00107
Cl35 -0.00058 -0.00142 0.00007
Cl36 -0.00047 -0.00122 0.00007
Co1 0.01167 -0.00735 0.01317
Co2 0.03673 0.03929 0.02529
Cu1 -0.00126 -0.00052 0.00062
Cu2 0.00051 0.00156 0.00191
Cu3 0.00251 0.00052 0.00015
Cu4 0.00093 -0.00006 -0.00097
Cu5 -0.00038 -0.00013 0.00085
Cu6 -0.00048 0.00041 0.00037
Cu7 -0.00103 -0.00143 -0.00102
Cu8 0.00254 -0.00100 -0.00185
Cu9 0.00005 0.00340 0.00234

Cl22 moved by -0.01500 0.00000 0.00000
B1 -0.00438 -0.00265 0.00301
B2 0.00302 0.00053 0.00195
Al1 0.00171 0.00139 -0.00092
Al2 -0.00108 -0.00197 0.00040
Al3 -0.00222 0.00082 -0.00032
P1 0.00176 -0.00261 -0.00118
P2 0.00023 0.00195 -0.00158
Cl1 -0.00728 -0.00709 0.00400
Cl2 0.00149 0.00074 -0.00064
Cl3 -0.00145 0.00346 0.00224
Cl4 -0.00113 0.00210 0.00066
Cl5 0.00018 -0.00136 -0.00103
Cl6 -0.00074 -0.00026 -0.00026
Cl7 -0.00063 0.00127 0.00138
Cl8 0.00057 -0.00036 0.00119
Cl9 -0.00170 0.00036 -0.00138
Cl10 -0.00110 -0.00282 -0.00127
Cl11 -0.00107 -0.00141 0.00088
Cl12 0.00039 0.00138 0.00077
Cl13 0.00267 -0.00042 -0.00059
Cl14 0.00135 0.00076 -0.00229
Cl15 0.00332 -0.00283 -0.00171
Cl16 0.00007 0.00097 0.00000
Cl17 -0.00132 -0.00185 0.00083
Cl18 -0.00001 -0.00040 0.00070
Cl19 -0.00089 -0.00185 0.00047
Cl20 0.00017 -0.00026 0.00090
Cl21 -0.00113 0.00222 -0.00434
Cl22 0.06168 0.03268 0.04498
Cl23 -0.00072 0.00073 0.00327
Cl24 -0.00222 0.00098 -0.00604
Cl25 0.00180 -0.00139 -0.00231
Cl26 0.00003 0.00107 -0.00080
Cl27 0.00065 0.00151 0.00013
Cl28 0.00200 0.00205 0.00081
Cl29 0.00043 0.00019 -0.00003
Cl30 0.00010 -0.00067 -0.00222
Cl31 -0.00102 0.00048 0.00016
Cl32 -0.00537 -0.00102 -0.00611
Cl33 -0.00125 -0.00110 -0.00060
Cl34 -0.00277 -0.00222 -0.00131
Cl35 -0.00110 -0.00143 0.00026
Cl36 -0.00151 -0.00182 -0.00031
Co1 -0.00943 0.00643 -0.01465
Co2 -0.03790 -0.02971 -0.02192
Cu1 -0.00102 -0.00028 0.00070
Cu2 -0.00055 0.00056 -0.00098
Cu3 0.00155 0.00040 0.00039
Cu4 0.00165 0.00008 -0.00090
Cu5 0.00009 -0.00065 0.00232
Cu6 -0.00164 0.00064 0.00206
Cu7 -0.00103 -0.00136 -0.00090
Cu8 0.00414 0.00006 -0.00063
Cu9 0.00262 0.00398 0.00274

Cl22 moved by 0.00571 0.01387 -0.00002
B1 0.00110 -0.00167 0.00009
B2 0.00208 -0.00112 0.00147
Al1 0.00031 0.00107 -0.00039
Al2 -0.00199 -0.00138 0.00075
Al3 -0.00156 0.00141 -0.00016
P1 0.00149 0.00082 -0.00049
P2 -0.00271 -0.00347 0.00136
Cl1 0.00560 -0.00020 0.00153
Cl2 0.00161 0.00050 -0.00087
Cl3 -0.00040 0.00252 0.00178
Cl4 -0.00199 0.00024 0.00045
Cl5 0.00033 -0.00115 -0.00113
Cl6 0.00022 -0.00032 -0.00083
Cl7 -0.00016 0.00105 0.00117
Cl8 0.00089 -0.00025 0.00099
Cl9 -0.00149 -0.00007 -0.00134
Cl10 -0.00097 -0.00284 -0.00150
Cl11 0.00012 -0.00156 -0.00137
Cl12 0.00054 0.00134 0.00075
Cl13 0.00144 0.00046 0.00011
Cl14 0.00100 0.00033 -0.00160
Cl15 0.00118 0.00244 0.00329
Cl16 -0.00123 0.00006 -0.00045
Cl17 0.00038 0.00191 0.00058
Cl18 -0.00025 -0.00012 -0.00013
Cl19 0.00270 0.00121 -0.00064
Cl20 0.00147 0.00089 0.00122
Cl21 -0.00305 0.00010 -0.00508
Cl22 -0.05279 -0.08391 -0.01562
Cl23 -0.00302 0.00009 -0.00023
Cl24 0.00417 0.00218 0.00432
Cl25 0.00167 -0.00171 -0.00161
Cl26 -0.00019 0.00124 -0.00095
Cl27 0.00026 0.00135 0.00014
Cl28 0.00201 0.00192 0.00097
Cl29 0.00062 0.00051 0.00025
Cl30 0.00008 -0.00035 -0.00146
Cl31 -0.00041 0.00055 0.00037
Cl32 -0.00179 -0.00114 0.00121
Cl33 -0.00129 0.00047 -0.00026
Cl34 -0.00271 -0.00188 -0.00152
Cl35 -0.00095 -0.00124 0.00026
Cl36 -0.00051 -0.00102 0.00013
Co1 -0.00454 0.01923 -0.02437
Co2 0.04856 0.05815 0.03464
Cu1 -0.00122 -0.00056 0.00066
Cu2 0.00036 0.00162 0.00156
Cu3 0.00233 0.00088 0.00068
Cu4 0.00135 -0.00003 -0.00118
Cu5 -0.00010 -0.00049 0.00208
Cu6 -0.00069 0.00060 0.00072
Cu7 -0.00105 -0.00145 -0.00083
Cu8 0.00303 -0.00059 -0.00169
Cu9 0.00019 0.00336 0.00219

Cl22 moved by -0.00571 -0.01387 0.00002
B1 -0.00478 -0.00223 0.00460
B2 0.00230 0.00222 0.00232
Al1 0.00077 0.00157 -0.00083
Al2 -0.00064 -0.00185 -0.00053
Al3 -0.00176 0.00140 -0.00070
P1 -0.00023 -0.00339 0.00000
P2 0.00201 0.00264 -0.00240
Cl1 -0.00752 -0.00554 0.00366
Cl2 0.00161 0.00077 -0.00097
Cl3 -0.00084 0.00324 0.00194
Cl4 0.00029 0.00185 0.00011
Cl5 0.00031 -0.00153 -0.00104
Cl6 -0.00060 -0.00027 -0.00033
Cl7 -0.00022 0.00123 0.00140
Cl8 0.00081 -0.00018 0.00110
Cl9 -0.00172 0.00042 -0.00135
Cl10 -0.00080 -0.00350 -0.00057
Cl11 -0.00153 -0.00120 0.00118
Cl12 0.00029 0.00133 0.00088
Cl13 0.00286 -0.00079 -0.00083
Cl14 0.00119 0.00098 -0.00273
Cl15 0.00253 -0.00636 -0.00392
Cl16 0.00086 0.00015 -0.00096
Cl17 -0.00112 -0.00190 0.00086
Cl18 0.00000 -0.00037 0.00075
Cl19 -0.00213 -0.00304 0.00074
Cl20 -0.00033 -0.00014 0.00098
Cl21 0.00152 -0.00428 0.00012
Cl22 0.05195 0.08610 0.00928
Cl23 -0.00197 0.00166 0.00381
Cl24 -0.00117 0.00258 -0.00384
Cl25 0.00179 -0.00157 -0.00214
Cl26 -0.00016 0.00090 -0.00071
Cl27 0.00042 0.00132 0.00030
Cl28 0.00185 0.00201 0.00095
Cl29 0.00035 0.00036 -0.00008
Cl30 0.00011 -0.00042 -0.00213
Cl31 -0.00080 0.00058 0.00010
Cl32 -0.00375 0.00047 -0.00287
Cl33 -0.00054 -0.00327 -0.00074
Cl34 -0.00257 -0.00277 -0.00086
Cl35 -0.00072 -0.00162 0.00007
Cl36 -0.00148 -0.00202 -0.00037
Co1 0.00643 -0.02046 0.02291
Co2 -0.04783 -0.04795 -0.03016
Cu1 -0.00106 -0.00025 0.00066
Cu2 -0.00040 0.00051 -0.00064
Cu3 0.00172 0.00004 -0.00015
Cu4 0.00123 0.00005 -0.00068
Cu5 -0.00019 -0.00028 0.00108
Cu6 -0.00142 0.00046 0.00171
Cu7 -0.00100 -0.00134 -0.00110
Cu8 0.00365 -0.00035 -0.00078
Cu9 0.00248 0.00402 0.00289

Cl22 moved by 0.00585 0.00434 0.01311
B1 0.00128 -0.00222 0.00011
B2 0.00125 0.00120 0.00168
Al1 -0.00038 0.00156 -0.00024
Al2 -0.00016 -0.00155 -0.00146
Al3 -0.00105 0.00274 -0.00089
P1 0.00085 -0.00053 0.00141
P2 -0.00164 -0.00230 0.00161
Cl1 0.00363 -0.00064 -0.00026
Cl2 0.00149 0.00075 -0.00192
Cl3 -0.00031 0.00255 0.00152
Cl4 -0.00162 0.00069 0.00035
Cl5 0.00043 -0.00141 -0.00112
Cl6 0.00035 -0.00036 -0.00102
Cl7 0.00023 0.00095 0.00127
Cl8 0.00082 -0.00032 0.00088
Cl9 -0.00170 0.00028 -0.00104
Cl10 -0.00078 -0.00361 -0.00020
Cl11 -0.00246 -0.00154 0.00225
Cl12 0.00011 0.00124 0.00099
Cl13 0.00139 0.00079 0.00016
Cl14 0.00092 0.00043 -0.00157
Cl15 0.00109 0.00279 0.00190
Cl16 -0.00135 0.00020 -0.00025
Cl17 0.00002 0.00110 0.00076
Cl18 -0.00027 0.00007 -0.00042
Cl19 0.00215 0.00053 -0.00054
Cl20 0.00114 0.00093 0.00124
Cl21 0.00056 -0.00716 -0.00202
Cl22 -0.07477 -0.03014 -0.10229
Cl23 -0.00624 -0.00075 0.00887
Cl24 0.00799 0.00397 0.00781
Cl25 0.00173 -0.00217 -0.00125
Cl26 -0.00038 0.00082 -0.00075
Cl27 0.00000 0.00085 0.00039
Cl28 0.00183 0.00177 0.00127
Cl29 0.00050 0.00079 0.00041
Cl30 0.00016 0.00012 -0.00115
Cl31 -0.00015 0.00068 0.00022
Cl32 0.00320 0.00046 0.00696
Cl33 -0.00054 -0.00209 -0.00053
Cl34 -0.00261 -0.00262 -0.00038
Cl35 -0.00059 -0.00147 0.00012
Cl36 -0.00067 -0.00149 -0.00001
Co1 0.01698 -0.01864 0.03971
Co2 0.04368 0.05009 0.03701
Cu1 -0.00122 -0.00061 0.00044
Cu2 0.00137 0.00192 0.00232
Cu3 0.00255 0.00047 0.00027
Cu4 0.00143 -0.00008 -0.00121
Cu5 -0.00044 0.00013 0.00077
Cu6 -0.00067 0.00029 -0.00007
Cu7 -0.00133 -0.00164 -0.00249
Cu8 0.00194 -0.00136 -0.00226
Cu9 0.00029 0.00351 0.00265

Cl22 moved by -0.00585 -0.00434 -0.01311
B1 -0.00495 -0.00169 0.00460
B2 0.00314 -0.00015 0.00211
Al1 0.00147 0.00107 -0.00098
Al2 -0.00248 -0.00167 0.00169
Al3 -0.00228 0.00007 0.00003
P1 0.00044 -0.00200 -0.00191
P2 0.00089 0.00142 -0.00262
Cl1 -0.00568 -0.00515 0.00543
Cl2 0.00173 0.00051 0.00007
Cl3 -0.00094 0.00320 0.00221
Cl4 -0.00010 0.00139 0.00021
Cl5 0.00020 -0.00126 -0.00105
Cl6 -0.00073 -0.00023 -0.00013
Cl7 -0.00061 0.00133 0.00130
Cl8 0.00088 -0.00011 0.00121
Cl9 -0.00151 0.00006 -0.00165
Cl10 -0.00099 -0.00273 -0.00187
Cl11 0.00101 -0.00125 -0.00241
Cl12 0.00072 0.00144 0.00064
Cl13 0.00290 -0.00112 -0.00088
Cl14 0.00126 0.00089 -0.00276
Cl15 0.00261 -0.00674 -0.00260
Cl16 0.00097 0.00002 -0.00116
Cl17 -0.00072 -0.00105 0.00068
Cl18 0.00002 -0.00056 0.00104
Cl19 -0.00152 -0.00228 0.00065
Cl20 0.00002 -0.00018 0.00096
Cl21 -0.00204 0.00297 -0.00287
Cl22 0.07443 0.02958 0.09882
Cl23 0.00131 0.00256 -0.00541
Cl24 -0.00518 0.00075 -0.00751
Cl25 0.00173 -0.00112 -0.00250
Cl26 0.00003 0.00132 -0.00092
Cl27 0.00068 0.00182 0.00005
Cl28 0.00204 0.00216 0.00065
Cl29 0.00048 0.00009 -0.00024
Cl30 0.00004 -0.00089 -0.00242
Cl31 -0.00105 0.00045 0.00025
Cl32 -0.00858 -0.00112 -0.00843
Cl33 -0.00131 -0.00066 -0.00047
Cl34 -0.00268 -0.00202 -0.00202
Cl35 -0.00109 -0.00137 0.00020
Cl36 -0.00133 -0.00154 -0.00024
Co1 -0.01580 0.01937 -0.04343
Co2 -0.04274 -0.03909 -0.03313
Cu1 -0.00105 -0.00019 0.00087
Cu2 -0.00142 0.00019 -0.00140
Cu3 0.00153 0.00046 0.00028
Cu4 0.00116 0.00010 -0.00065
Cu5 0.00015 -0.00092 0.00240
Cu6 -0.00145 0.00076 0.00251
Cu7 -0.00072 -0.00115 0.00058
Cu8 0.00473 0.00041 -0.00021
Cu9 0.00238 0.00387 0.00244

Cl23 moved by 0.01500 0.00000 0.00000
B1 -0.00239 -0.00126 0.00236
B2 0.00283 -0.00003 0.00350
Al1 -0.00351 -0.00075 -0.00288
Al2 -0.00199 -0.00021 0.00011
Al3 -0.00008 0.00085 0.00039
P1 0.00555 0.00301 0.00309
P2 -0.00088 -0.00087 -0.00036
Cl1 0.00062 -0.00219 0.00590
Cl2 0.00221 -0.00145 0.00245
Cl3 0.00205 0.00012 0.00051
Cl4 -0.00130 0.00089 -0.00010
Cl5 0.00055 -0.00067 -0.00094
Cl6 0.00038 -0.00029 -0.00012
Cl7 0.00180 0.00130 0.00087
Cl8 0.01598 0.00594 0.00008
Cl9 -0.00092 -0.00159 -0.00195
Cl10 -0.00060 -0.00366 -0.00065
Cl11 -0.00035 -0.00162 -0.00033
Cl12 0.00047 0.00124 0.00080
Cl13 0.00234 -0.00058 -0.00048
Cl14 0.00128 0.00042 -0.00185
Cl15 0.00222 -0.00207 -0.00046
Cl16 0.00020 0.00011 -0.00068
Cl17 -0.00052 0.00002 0.00079
Cl18 -0.00014 -0.00008 0.00020
Cl19 0.00057 -0.00102 0.00002
Cl20 0.00077 0.00080 0.00125
Cl21 0.00165 -0.00593 -0.00482
Cl22 -0.00080 0.00236 -0.00562
Cl23 -0.11987 0.00414 0.00077
Cl24 0.00822 0.00512 -0.00094
Cl25 0.00153 -0.00148 -0.00202
Cl26 -0.00053 0.00248 -0.00077
Cl27 0.00015 -0.00054 0.00065
Cl28 0.00168 0.00220 0.00101
Cl29 0.00359 0.00145 0.00457
Cl30 -0.00024 0.00088 -0.00153
Cl31 -0.00057 0.00052 0.00043
Cl32 -0.00297 -0.00024 -0.00076
Cl33 -0.00112 -0.00098 -0.00058
Cl34 -0.00129 -0.00030 -0.00469
Cl35 -0.00056 -0.00136 -0.00044
Cl36 -0.00105 -0.00146 -0.00027
Co1 0.04658 -0.00529 -0.03183
Co2 0.00098 0.00481 0.00058
Cu1 -0.00110 -0.00082 0.00071
Cu2 0.02504 -0.00375 0.01561
Cu3 0.00199 0.00042 0.00023
Cu4 0.00138 -0.00024 -0.00109
Cu5 -0.00009 -0.00086 0.00095
Cu6 0.00234 0.00239 0.00240
Cu7 0.00284 -0.00334 0.01392
Cu8 0.00424 -0.00007 -0.00049
Cu9 0.00085 0.00354 0.00252

Cl23 moved by -0.01500 0.00000 0.00000
B1 -0.00131 -0.00264 0.00235
B2 0.00154 0.00110 0.00026
Al1 0.00458 0.00335 0.00161
Al2 -0.00065 -0.00301 0.00012
Al3 -0.00325 0.00196 -0.00125
P1 -0.00414 -0.00572 -0.00344
P2 0.00012 0.00002 -0.00063
Cl1 -0.00262 -0.00357 -0.00067
Cl2 0.00102 0.00270 -0.00425
Cl3 -0.00329 0.00563 0.00320
Cl4 -0.00042 0.00124 0.00065
Cl5 0.00009 -0.00199 -0.00123
Cl6 -0.00076 -0.00030 -0.00103
Cl7 -0.00216 0.00099 0.00169
Cl8 -0.01383 -0.00618 0.00193
Cl9 -0.00228 0.00190 -0.00075
Cl10 -0.00117 -0.00267 -0.00143
Cl11 -0.00106 -0.00116 0.00012
Cl12 0.00036 0.00144 0.00083
Cl13 0.00196 0.00025 -0.00024
Cl14 0.00090 0.00089 -0.00249
Cl15 0.00149 -0.00192 -0.00024
Cl16 -0.00057 0.00011 -0.00072
Cl17 -0.00017 0.00002 0.00063
Cl18 -0.00012 -0.00041 0.00041
Cl19 0.00010 -0.00067 0.00009
Cl20 0.00039 -0.00005 0.00095
Cl21 -0.00315 0.00180 -0.00006
Cl22 0.00275 0.00205 0.00153
Cl23 0.11439 -0.00269 -0.00124
Cl24 -0.00548 -0.00048 0.00151
Cl25 0.00193 -0.00180 -0.00173
Cl26 0.00018 -0.00034 -0.00090
Cl27 0.00054 0.00321 -0.00021
Cl28 0.00219 0.00173 0.00091
Cl29 -0.00271 -0.00059 -0.00447
Cl30 0.00045 -0.00165 -0.00205
Cl31 -0.00064 0.00060 0.00004
Cl32 -0.00254 -0.00044 -0.00084
Cl33 -0.00073 -0.00178 -0.00042
Cl34 -0.00400 -0.00436 0.00238
Cl35 -0.00112 -0.00149 0.00077
Cl36 -0.00093 -0.00157 0.00003
Co1 -0.04695 0.00462 0.03300
Co2 -0.00327 0.00295 0.00138
Cu1 -0.00117 0.00002 0.00061
Cu2 -0.02264 0.00587 -0.01303
Cu3 0.00207 0.00051 0.00031
Cu4 0.00120 0.00026 -0.00075
Cu5 -0.00021 0.00008 0.00222
Cu6 -0.00448 -0.00136 0.00000
Cu7 -0.00468 0.00057 -0.01605
Cu8 0.00245 -0.00085 -0.00198
Cu9 0.00183 0.00385 0.00257

Cl23 moved by 0.00571 0.01387 -0.00002
B1 -0.00199 -0.00151 0.00221
B2 0.00264 0.00015 0.00247
Al1 -0.00101 0.00026 -0.00183
Al2 -0.00122 -0.00160 0.00027
Al3 -0.00189 -0.00006 0.00069
P1 0.00048 0.00180 -0.00070
P2 -0.00062 -0.00096 -0.00049
Cl1 0.00017 -0.00206 0.00547
Cl2 0.00153 0.00032 -0.00076
Cl3 -0.00055 0.00245 0.00168
Cl4 -0.00094 0.00073 0.00031
Cl5 0.00036 -0.00089 -0.00102
Cl6 0.00000 -0.00033 -0.00033
Cl7 0.00059 0.00121 0.00114
Cl8 0.00913 0.00251 0.00008
Cl9 -0.00191 0.00049 -0.00117
Cl10 -0.00092 -0.00314 -0.00108
Cl11 -0.00068 -0.00134 -0.00021
Cl12 0.00035 0.00136 0.00079
Cl13 0.00223 -0.00038 -0.00040
Cl14 0.00121 0.00050 -0.00195
Cl15 0.00193 -0.00206 -0.00030
Cl16 -0.00013 0.00007 -0.00069
Cl17 -0.00038 0.00012 0.00076
Cl18 -0.00011 -0.00004 0.00020
Cl19 0.00030 -0.00098 0.00024
Cl20 0.00079 0.00052 0.00115
Cl21 -0.00224 -0.00192 -0.00187
Cl22 0.00043 0.00142 -0.00493
Cl23 -0.04412 -0.01266 -0.00365
Cl24 0.00565 0.00304 -0.00049
Cl25 0.00161 -0.00110 -0.00200
Cl26 0.00057 0.00526 -0.00029
Cl27 -0.00079 0.00391 -0.00109
Cl28 0.00227 0.00227 0.00084
Cl29 0.00209 -0.00012 0.00250
Cl30 0.00075 0.00297 -0.00099
Cl31 -0.00059 0.00045 0.00038
Cl32 -0.00267 -0.00034 -0.00065
Cl33 -0.00098 -0.00124 -0.00048
Cl34 -0.00145 -0.00157 -0.00332
Cl35 -0.00076 -0.00139 -0.00015
Cl36 -0.00101 -0.00147 -0.00016
Co1 0.01501 0.00059 -0.00941
Co2 -0.00015 0.00459 0.00045
Cu1 -0.00101 -0.00102 0.00064
Cu2 0.00911 -0.00265 0.00677
Cu3 0.00196 0.00038 0.00035
Cu4 0.00115 0.00036 -0.00062
Cu5 0.00021 -0.00045 0.00154
Cu6 0.00100 0.00146 0.00173
Cu7 -0.00041 -0.00209 0.00645
Cu8 0.00401 0.00052 -0.00049
Cu9 0.00100 0.00366 0.00241

Cl23 moved by -0.00571 -0.01387 0.00002
B1 -0.00171 -0.00239 0.00249
B2 0.00174 0.00091 0.00131
Al1 0.00208 0.00236 0.00060
Al2 -0.00142 -0.00162 -0.00005
Al3 -0.00142 0.00287 -0.00153
P1 0.00075 -0.00432 0.00017
P2 -0.00013 0.00010 -0.00050
Cl1 -0.00219 -0.00372 -0.00026
Cl2 0.00169 0.00095 -0.00109
Cl3 -0.00071 0.00330 0.00205
Cl4 -0.00077 0.00132 0.00026
Cl5 0.00028 -0.00179 -0.00115
Cl6 -0.00038 -0.00025 -0.00083
Cl7 -0.00096 0.00108 0.00142
Cl8 -0.00730 -0.00292 0.00199
Cl9 -0.00129 -0.00016 -0.00153
Cl10 -0.00085 -0.00319 -0.00100
Cl11 -0.00073 -0.00144 0.00000
Cl12 0.00048 0.00132 0.00084
Cl13 0.00207 0.00005 -0.00031
Cl14 0.00097 0.00081 -0.00238
Cl15 0.00178 -0.00194 -0.00041
Cl16 -0.00023 0.00015 -0.00072
Cl17 -0.00031 -0.00007 0.00067
Cl18 -0.00015 -0.00045 0.00042
Cl19 0.00036 -0.00071 -0.00013
Cl20 0.00037 0.00023 0.00104
Cl21 0.00077 -0.00226 -0.00304
Cl22 0.00149 0.00296 0.00087
Cl23 0.03874 0.01432 0.00688
Cl24 -0.00279 0.00171 0.00100
Cl25 0.00185 -0.00218 -0.00175
Cl26 -0.00089 -0.00295 -0.00133
Cl27 0.00144 -0.00121 0.00150
Cl28 0.00159 0.00166 0.00108
Cl29 -0.00114 0.00101 -0.00234
Cl30 -0.00060 -0.00389 -0.00263
Cl31 -0.00062 0.00067 0.00009
Cl32 -0.00284 -0.00035 -0.00095
Cl33 -0.00087 -0.00151 -0.00052
Cl34 -0.00384 -0.00308 0.00096
Cl35 -0.00092 -0.00146 0.00048
Cl36 -0.00098 -0.00156 -0.00009
Co1 -0.01272 -0.00142 0.00808
Co2 -0.00213 0.00318 0.00150
Cu1 -0.00127 0.00023 0.00068
Cu2 -0.00906 0.00453 -0.00572
Cu3 0.00210 0.00055 0.00019
Cu4 0.00143 -0.00034 -0.00124
Cu5 -0.00050 -0.00033 0.00163
Cu6 -0.00312 -0.00040 0.00069
Cu7 -0.00150 -0.00062 -0.00809
Cu8 0.00267 -0.00146 -0.00199
Cu9 0.00168 0.00372 0.00268

Cl23 moved by 0.00585 0.00434 0.01311
B1 -0.00142 -0.00153 0.00177
B2 0.00035 0.00179 -0.00097
Al1 -0.00060 0.00017 -0.00090
Al2 -0.00089 -0.00220 0.00024
Al3 -0.00051 0.00161 0.00173
P1 0.00582 0.00194 0.00141
P2 -0.00081 -0.00026 -0.00113
Cl1 0.00285 -0.00044 0.00859
Cl2 0.00185 -0.00077 0.00121
Cl3 0.00131 0.00056 0.00100
Cl4 -0.00118 0.00098 0.00019
Cl5 0.00029 -0.00080 -0.00115
Cl6 -0.00009 -0.00011 -0.00056
Cl7 0.00044 0.00122 0.00093
Cl8 0.00610 0.00135 0.00053
Cl9 -0.00209 0.00120 -0.00117
Cl10 -0.00098 -0.00303 -0.00134
Cl11 -0.00086 -0.00134 0.00007
Cl12 0.00029 0.00141 0.00083
Cl13 0.00208 -0.00020 -0.00029
Cl14 0.00122 0.00043 -0.00169
Cl15 0.00159 -0.00174 0.00009
Cl16 -0.00041 0.00008 -0.00062
Cl17 -0.00016 -0.00030 0.00068
Cl18 -0.00012 -0.00007 0.00032
Cl19 0.00020 -0.00086 0.00056
Cl20 0.00092 0.00049 0.00122
Cl21 -0.00344 -0.00045 -0.00257
Cl22 -0.00102 0.00059 0.00433
Cl23 -0.04663 -0.00777 -0.10486
Cl24 0.00285 0.00239 -0.00187
Cl25 0.00162 -0.00169 -0.00217
Cl26 0.00006 0.00370 -0.00145
Cl27 0.00075 -0.00211 0.00033
Cl28 0.00201 0.00213 0.00078
Cl29 0.00162 0.00046 0.00652
Cl30 0.00053 0.00221 -0.00192
Cl31 -0.00044 0.00051 0.00052
Cl32 -0.00211 -0.00030 0.00019
Cl33 -0.00061 -0.00197 -0.00025
Cl34 -0.00206 -0.00403 0.00621
Cl35 -0.00141 -0.00162 0.00145
Cl36 -0.00037 -0.00121 0.00027
Co1 -0.00765 0.00248 0.01519
Co2 -0.00134 0.00309 -0.00176
Cu1 -0.00091 -0.00093 0.00068
Cu2 0.01968 -0.00255 0.01659
Cu3 0.00192 0.00035 0.00032
Cu4 0.00080 0.00059 0.00046
Cu5 -0.00009 -0.00077 0.00223
Cu6 0.00183 0.00269 0.00126
Cu7 0.01430 -0.00004 0.04550
Cu8 0.00448 0.00131 0.00042
Cu9 0.00043 0.00336 0.00206

Cl23 moved by -0.00585 -0.00434 -0.01311
B1 -0.00228 -0.00239 0.00292
B2 0.00404 -0.00071 0.00475
Al1 0.00170 0.00247 -0.00032
Al2 -0.00174 -0.00102 -0.00002
Al3 -0.00282 0.00119 -0.00258
P1 -0.00444 -0.00461 -0.00187
P2 0.00006 -0.00059 0.00014
Cl1 -0.00476 -0.00524 -0.00320
Cl2 0.00137 0.00204 -0.00304
Cl3 -0.00255 0.00517 0.00272
Cl4 -0.00053 0.00114 0.00037
Cl5 0.00035 -0.00188 -0.00102
Cl6 -0.00029 -0.00047 -0.00060
Cl7 -0.00083 0.00107 0.00163
Cl8 -0.00442 -0.00179 0.00156
Cl9 -0.00111 -0.00088 -0.00152
Cl10 -0.00079 -0.00331 -0.00073
Cl11 -0.00055 -0.00143 -0.00028
Cl12 0.00055 0.00126 0.00080
Cl13 0.00222 -0.00012 -0.00042
Cl14 0.00097 0.00088 -0.00265
Cl15 0.00211 -0.00225 -0.00079
Cl16 0.00004 0.00014 -0.00078
Cl17 -0.00053 0.00034 0.00075
Cl18 -0.00014 -0.00043 0.00030
Cl19 0.00046 -0.00083 -0.00045
Cl20 0.00024 0.00026 0.00098
Cl21 0.00193 -0.00370 -0.00237
Cl22 0.00289 0.00374 -0.00827
Cl23 0.04099 0.00981 0.11255
Cl24 0.00011 0.00235 0.00235
Cl25 0.00184 -0.00158 -0.00158
Cl26 -0.00040 -0.00150 -0.00022
Cl27 -0.00007 0.00482 0.00011
Cl28 0.00186 0.00180 0.00114
Cl29 -0.00082 0.00042 -0.00658
Cl30 -0.00035 -0.00305 -0.00165
Cl31 -0.00077 0.00062 -0.00004
Cl32 -0.00339 -0.00039 -0.00179
Cl33 -0.00124 -0.00079 -0.00075
Cl34 -0.00319 -0.00056 -0.00873
Cl35 -0.00026 -0.00123 -0.00113
Cl36 -0.00161 -0.00182 -0.00051
Co1 0.00966 -0.00357 -0.01651
Co2 -0.00096 0.00467 0.00369
Cu1 -0.00137 0.00013 0.00064
Cu2 -0.01776 0.00457 -0.01474
Cu3 0.00214 0.00057 0.00022
Cu4 0.00180 -0.00060 -0.00234
Cu5 -0.00020 -0.00001 0.00094
Cu6 -0.00400 -0.00166 0.00120
Cu7 -0.01756 -0.00277 -0.05238
Cu8 0.00218 -0.00229 -0.00293
Cu9 0.00223 0.00402 0.00303

Cl24 moved by 0.01500 0.00000 0.00000
B1 -0.00197 -0.00136 0.00076
B2 0.00262 0.00071 0.00240
Al1 -0.00102 0.00248 -0.00108
Al2 -0.00137 -0.00147 0.00038
Al3 -0.00121 -0.00025 -0.00031
P1 -0.00165 0.00070 0.00046
P2 -0.00014 -0.00243 0.00011
Cl1 -0.00047 -0.00274 0.00246
Cl2 0.00180 0.00041 -0.00080
Cl3 0.00248 0.00201 0.00071
Cl4 -0.00015 0.00124 0.00019
Cl5 0.00056 -0.00182 -0.00104
Cl6 0.00279 -0.00309 -0.00266
Cl7 0.00043 -0.00115 0.00223
Cl8 0.00175 0.00018 0.00113
Cl9 -0.00158 0.00008 -0.00138
Cl10 -0.00100 -0.00303 -0.00127
Cl11 -0.00064 -0.00134 -0.00010
Cl12 0.00054 0.00111 0.00064
Cl13 0.00216 -0.00023 -0.00022
Cl14 0.00152 0.00006 -0.00097
Cl15 0.00152 -0.00180 0.00001
Cl16 0.00018 0.00025 -0.00025
Cl17 -0.00022 0.00135 -0.00037
Cl18 -0.00020 0.00004 0.00021
Cl19 0.00054 -0.00175 0.00059
Cl20 0.00061 0.00036 0.00113
Cl21 -0.00109 0.00059 -0.00181
Cl22 0.00464 0.00359 0.00344
Cl23 0.00444 0.00265 -0.00031
Cl24 -0.08222 -0.03944 0.01748
Cl25 0.00148 -0.00004 -0.00140
Cl26 -0.00019 0.00150 -0.00101
Cl27 0.00039 0.00177 0.00024
Cl28 0.00180 0.00201 0.00100
Cl29 -0.00168 -0.00039 -0.00084
Cl30 0.00240 -0.00412 -0.00367
Cl31 -0.00049 0.00050 0.00005
Cl32 -0.00251 -0.00029 -0.00029
Cl33 -0.00100 -0.00143 -0.00062
Cl34 -0.00282 -0.00222 -0.00158
Cl35 -0.00086 -0.00150 0.00004
Cl36 -0.00113 -0.00175 -0.00024
Co1 0.05302 0.03818 0.02160
Co2 -0.00254 0.00239 -0.00001
Cu1 -0.00126 0.00025 0.00071
Cu2 -0.00134 0.00043 -0.00008
Cu3 0.00198 0.00024 -0.00010
Cu4 0.00126 0.00009 -0.00085
Cu5 0.00042 0.00017 0.00199
Cu6 0.01385 0.00663 -0.03719
Cu7 0.00099 -0.00085 -0.00076
Cu8 0.00383 -0.00120 -0.00189
Cu9 0.00076 0.00371 0.00312

Cl24 moved by -0.01500 0.00000 0.00000
B1 -0.00174 -0.00256 0.00394
B2 0.00177 0.00035 0.00138
Al1 0.00210 0.00012 -0.00012
Al2 -0.00126 -0.00175 -0.00015
Al3 -0.00213 0.00307 -0.00055
P1 0.00296 -0.00326 -0.00099
P2 -0.00066 0.00163 -0.00109
Cl1 -0.00156 -0.00304 0.00272
Cl2 0.00142 0.00086 -0.00103
Cl3 -0.00384 0.00373 0.00305
Cl4 -0.00160 0.00082 0.00038
Cl5 0.00008 -0.00085 -0.00113
Cl6 -0.00324 0.00259 0.00157
Cl7 -0.00079 0.00345 0.00032
Cl8 -0.00004 -0.00060 0.00096
Cl9 -0.00164 0.00025 -0.00131
Cl10 -0.00077 -0.00331 -0.00080
Cl11 -0.00077 -0.00144 -0.00011
Cl12 0.00029 0.00157 0.00099
Cl13 0.00214 -0.00009 -0.00050
Cl14 0.00067 0.00126 -0.00337
Cl15 0.00219 -0.00219 -0.00070
Cl16 -0.00055 -0.00003 -0.00115
Cl17 -0.00046 -0.00135 0.00181
Cl18 -0.00005 -0.00054 0.00040
Cl19 0.00014 0.00006 -0.00049
Cl20 0.00056 0.00040 0.00106
Cl21 -0.00042 -0.00481 -0.00312
Cl22 -0.00271 0.00082 -0.00743
Cl23 -0.00926 -0.00082 0.00380
Cl24 0.08340 0.04165 -0.01823
Cl25 0.00198 -0.00326 -0.00235
Cl26 -0.00016 0.00065 -0.00066
Cl27 0.00028 0.00090 0.00020
Cl28 0.00207 0.00192 0.00091
Cl29 0.00263 0.00130 0.00095
Cl30 -0.00219 0.00330 0.00005
Cl31 -0.00072 0.00063 0.00042
Cl32 -0.00300 -0.00040 -0.00132
Cl33 -0.00085 -0.00132 -0.00038
Cl34 -0.00246 -0.00242 -0.00081
Cl35 -0.00082 -0.00135 0.00028
Cl36 -0.00086 -0.00128 0.00000
Co1 -0.04866 -0.03671 -0.02150
Co2 0.00026 0.00537 0.00196
Cu1 -0.00102 -0.00106 0.00060
Cu2 0.00128 0.00168 0.00100
Cu3 0.00207 0.00068 0.00064
Cu4 0.00133 -0.00007 -0.00102
Cu5 -0.00071 -0.00095 0.00119
Cu6 -0.01641 -0.00558 0.03950
Cu7 -0.00305 -0.00194 -0.00114
Cu8 0.00285 0.00027 -0.00059
Cu9 0.00193 0.00367 0.00196

Cl24 moved by 0.00571 0.01387 -0.00002
B1 -0.00201 -0.00135 0.00077
B2 0.00267 0.00052 0.00212
Al1 0.00108 0.00168 -0.00171
Al2 -0.00096 -0.00178 0.00080
Al3 -0.00173 -0.00084 -0.00021
P1 -0.00143 0.00090 0.00047
P2 -0.00259 -0.00148 0.00155
Cl1 -0.00072 -0.00288 0.00252
Cl2 0.00179 0.00038 -0.00085
Cl3 0.00205 0.00184 0.00082
Cl4 -0.00025 0.00098 0.00024
Cl5 0.00017 -0.00094 -0.00100
Cl6 -0.00132 0.00027 0.00031
Cl7 -0.00212 0.00359 0.00035
Cl8 0.00125 -0.00007 0.00113
Cl9 -0.00172 0.00016 -0.00137
Cl10 -0.00110 -0.00276 -0.00158
Cl11 -0.00065 -0.00135 -0.00017
Cl12 0.00013 0.00142 0.00076
Cl13 0.00218 -0.00030 -0.00024
Cl14 0.00147 0.00009 -0.00106
Cl15 0.00156 -0.00191 0.00005
Cl16 0.00010 0.00024 -0.00029
Cl17 0.00012 0.00089 -0.00045
Cl18 -0.00003 -0.00001 -0.00037
Cl19 0.00060 0.00247 -0.00304
Cl20 0.00107 0.00026 0.00110
Cl21 0.00078 0.00472 -0.00042
Cl22 0.00362 0.00198 0.00139
Cl23 0.00273 0.00114 -0.00003
Cl24 -0.06922 -0.06505 0.00202
Cl25 0.00175 0.00103 -0.00106
Cl26 -0.00006 0.00159 -0.00108
Cl27 0.00071 0.00195 0.00026
Cl28 0.00200 0.00223 0.00096
Cl29 0.00039 -0.00183 -0.00295
Cl30 -0.00212 0.00195 -0.00082
Cl31 -0.00055 0.00043 0.00030
Cl32 -0.00249 -0.00042 -0.00029
Cl33 -0.00104 -0.00129 -0.00057
Cl34 -0.00274 -0.00222 -0.00150
Cl35 -0.00096 -0.00149 0.00014
Cl36 -0.00113 -0.00153 -0.00016
Co1 0.05605 0.04519 0.02414
Co2 -0.00231 0.00306 -0.00015
Cu1 -0.00112 -0.00109 0.00060
Cu2 -0.00097 0.00054 0.00004
Cu3 0.00191 0.00039 -0.00015
Cu4 0.00138 0.00014 -0.00096
Cu5 -0.00006 0.00003 0.00242
Cu6 0.00978 0.00602 -0.02311
Cu7 0.00015 -0.00105 -0.00081
Cu8 0.00276 -0.00015 -0.00130
Cu9 0.00116 0.00368 0.00246

Cl24 moved by -0.00571 -0.01387 0.00002
B1 -0.00170 -0.00255 0.00392
B2 0.00171 0.00054 0.00167
Al1 -0.00002 0.00096 0.00049
Al2 -0.00167 -0.00145 -0.00057
Al3 -0.00162 0.00367 -0.00064
P1 0.00273 -0.00346 -0.00100
P2 0.00186 0.00064 -0.00257
Cl1 -0.00131 -0.00290 0.00267
Cl2 0.00144 0.00089 -0.00099
Cl3 -0.00336 0.00393 0.00293
Cl4 -0.00148 0.00109 0.00033
Cl5 0.00047 -0.00174 -0.00117
Cl6 0.00094 -0.00087 -0.00148
Cl7 0.00171 -0.00128 0.00218
Cl8 0.00046 -0.00036 0.00096
Cl9 -0.00149 0.00017 -0.00132
Cl10 -0.00067 -0.00358 -0.00050
Cl11 -0.00076 -0.00143 -0.00004
Cl12 0.00070 0.00126 0.00087
Cl13 0.00212 -0.00002 -0.00047
Cl14 0.00073 0.00122 -0.00326
Cl15 0.00215 -0.00209 -0.00074
Cl16 -0.00046 -0.00002 -0.00111
Cl17 -0.00081 -0.00086 0.00189
Cl18 -0.00023 -0.00048 0.00100
Cl19 0.00009 -0.00427 0.00325
Cl20 0.00008 0.00049 0.00109
Cl21 -0.00224 -0.00879 -0.00446
Cl22 -0.00172 0.00241 -0.00547
Cl23 -0.00766 0.00061 0.00355
Cl24 0.06888 0.06807 -0.00382
Cl25 0.00170 -0.00441 -0.00274
Cl26 -0.00029 0.00055 -0.00058
Cl27 -0.00004 0.00072 0.00017
Cl28 0.00187 0.00170 0.00096
Cl29 0.00057 0.00274 0.00307
Cl30 0.00232 -0.00269 -0.00277
Cl31 -0.00065 0.00070 0.00017
Cl32 -0.00302 -0.00027 -0.00132
Cl33 -0.00081 -0.00147 -0.00043
Cl34 -0.00254 -0.00242 -0.00090
Cl35 -0.00072 -0.00136 0.00019
Cl36 -0.00086 -0.00150 -0.00008
Co1 -0.05038 -0.04401 -0.02362
Co2 0.00003 0.00469 0.00209
Cu1 -0.00116 0.00028 0.00072
Cu2 0.00091 0.00156 0.00089
Cu3 0.00215 0.00053 0.00070
Cu4 0.00120 -0.00012 -0.00090
Cu5 -0.00022 -0.00079 0.00076
Cu6 -0.01211 -0.00542 0.02606
Cu7 -0.00222 -0.00174 -0.00109
Cu8 0.00392 -0.00078 -0.00116
Cu9 0.00151 0.00370 0.00264

Cl24 moved by 0.00585 0.00434 0.01311
B1 -0.00197 -0.00092 -0.00032
B2 0.00244 0.00094 0.00174
Al1 -0.00046 0.00116 0.00114
Al2 -0.00069 -0.00169 0.00034
Al3 -0.00154 -0.00043 0.00012
P1 -0.00071 -0.00010 0.00042
P2 -0.00059 0.00098 -0.00072
Cl1 -0.00055 -0.00271 0.00234
Cl2 0.00168 0.00049 -0.00112
Cl3 0.00094 0.00223 0.00126
Cl4 -0.00046 0.00104 0.00030
Cl5 0.00034 -0.00094 -0.00142
Cl6 -0.00176 0.00109 -0.00069
Cl7 0.00136 -0.00185 0.00118
Cl8 0.00124 0.00002 0.00087
Cl9 -0.00174 0.00022 -0.00134
Cl10 -0.00113 -0.00289 -0.00145
Cl11 -0.00076 -0.00125 0.00004
Cl12 0.00005 0.00137 0.00099
Cl13 0.00214 -0.00033 -0.00010
Cl14 0.00226 -0.00027 0.00045
Cl15 0.00141 -0.00172 0.00027
Cl16 0.00042 0.00034 0.00006
Cl17 -0.00072 -0.00188 0.00295
Cl18 0.00010 -0.00028 0.00034
Cl19 0.00033 -0.00255 0.00153
Cl20 0.00060 0.00000 0.00105
Cl21 0.00039 0.00396 -0.00232
Cl22 0.00831 0.00415 0.00530
Cl23 -0.00009 0.00116 -0.00091
Cl24 -0.02938 -0.03475 -0.12046
Cl25 0.00172 0.00069 -0.00123
Cl26 -0.00012 0.00148 -0.00135
Cl27 0.00051 0.00183 0.00012
Cl28 0.00201 0.00222 0.00092
Cl29 -0.00265 0.00076 0.00221
Cl30 -0.00301 0.00347 -0.00105
Cl31 -0.00067 0.00059 0.00051
Cl32 -0.00217 -0.00032 0.00018
Cl33 -0.00091 -0.00156 -0.00055
Cl34 -0.00263 -0.00237 -0.00122
Cl35 -0.00097 -0.00151 0.00024
Cl36 -0.00114 -0.00163 0.00004
Co1 0.04762 0.03654 0.02542
Co2 -0.00338 0.00153 -0.00090
Cu1 -0.00116 -0.00134 0.00049
Cu2 -0.00053 0.00084 0.00054
Cu3 0.00196 0.00013 -0.00008
Cu4 0.00141 0.00008 -0.00107
Cu5 0.00054 -0.00038 0.00258
Cu6 -0.01965 -0.00772 0.08013
Cu7 -0.00167 -0.00146 0.00044
Cu8 0.00219 -0.00011 -0.00041
Cu9 0.00124 0.00365 0.00224

Cl24 moved by -0.00585 -0.00434 -0.01311
B1 -0.00174 -0.00301 0.00504
B2 0.00195 0.00012 0.00204
Al1 0.00154 0.00147 -0.00236
Al2 -0.00194 -0.00153 -0.00011
Al3 -0.00180 0.00326 -0.00097
P1 0.00198 -0.00245 -0.00091
P2 -0.00018 -0.00181 -0.00025
Cl1 -0.00147 -0.00307 0.00283
Cl2 0.00154 0.00077 -0.00072
Cl3 -0.00219 0.00352 0.00247
Cl4 -0.00126 0.00104 0.00027
Cl5 0.00029 -0.00173 -0.00075
Cl6 0.00137 -0.00167 -0.00049
Cl7 -0.00174 0.00415 0.00139
Cl8 0.00046 -0.00044 0.00123
Cl9 -0.00147 0.00012 -0.00135
Cl10 -0.00065 -0.00345 -0.00062
Cl11 -0.00065 -0.00152 -0.00024
Cl12 0.00078 0.00131 0.00064
Cl13 0.00216 0.00001 -0.00061
Cl14 -0.00010 0.00160 -0.00483
Cl15 0.00230 -0.00227 -0.00096
Cl16 -0.00079 -0.00012 -0.00147
Cl17 0.00000 0.00186 -0.00146
Cl18 -0.00035 -0.00021 0.00028
Cl19 0.00033 0.00085 -0.00143
Cl20 0.00056 0.00075 0.00114
Cl21 -0.00188 -0.00807 -0.00263
Cl22 -0.00622 0.00028 -0.00919
Cl23 -0.00492 0.00059 0.00440
Cl24 0.02737 0.03652 0.12419
Cl25 0.00174 -0.00404 -0.00253
Cl26 -0.00023 0.00066 -0.00031
Cl27 0.00017 0.00084 0.00031
Cl28 0.00186 0.00171 0.00100
Cl29 0.00373 0.00022 -0.00220
Cl30 0.00321 -0.00423 -0.00252
Cl31 -0.00054 0.00054 -0.00004
Cl32 -0.00333 -0.00037 -0.00177
Cl33 -0.00094 -0.00120 -0.00045
Cl34 -0.00264 -0.00227 -0.00117
Cl35 -0.00071 -0.00134 0.00009
Cl36 -0.00085 -0.00140 -0.00028
Co1 -0.04263 -0.03527 -0.02585
Co2 0.00106 0.00619 0.00284
Cu1 -0.00112 0.00053 0.00083
Cu2 0.00049 0.00127 0.00038
Cu3 0.00209 0.00080 0.00063
Cu4 0.00118 -0.00006 -0.00080
Cu5 -0.00082 -0.00040 0.00060
Cu6 0.01945 0.00939 -0.08170
Cu7 -0.00038 -0.00132 -0.00235
Cu8 0.00451 -0.00084 -0.00208
Cu9 0.00143 0.00373 0.00286

Cl25 moved by 0.01500 0.00000 0.00000
B1 -0.00212 -0.00161 0.00081
B2 0.00199 0.00061 0.00204
Al1 -0.00024 0.00170 -0.00051
Al2 -0.00383 -0.00098 0.00009
Al3 0.01784 -0.03343 -0.00371
P1 -0.00013 -0.00131 0.00014
P2 0.00032 -0.00090 -0.00124
Cl1 -0.00095 -0.00321 0.00288
Cl2 0.00162 0.00058 -0.00115
Cl3 0.00217 0.00142 0.00001
Cl4 -0.00086 0.00109 0.00024
Cl5 0.00074 -0.00153 -0.00106
Cl6 -0.00008 -0.00040 -0.00052
Cl7 0.00003 0.00114 0.00113
Cl8 0.00101 -0.00032 0.00111
Cl9 -0.00126 -0.00023 -0.00143
Cl10 0.00573 -0.00127 -0.00143
Cl11 0.00496 0.00043 0.00423
Cl12 0.00144 0.00168 0.00098
Cl13 0.00232 -0.00101 -0.00004
Cl14 0.00178 -0.00142 0.00067
Cl15 0.00170 -0.00202 -0.00019
Cl16 -0.00007 0.00008 -0.00061
Cl17 -0.00052 0.00038 0.00083
Cl18 -0.00018 -0.00036 0.00053
Cl19 0.00041 -0.00086 0.00085
Cl20 0.00064 0.00037 0.00108
Cl21 -0.00097 -0.00213 -0.00251
Cl22 0.00089 0.00216 -0.00197
Cl23 -0.00270 0.00084 0.00174
Cl24 0.00123 0.00250 0.00029
Cl25 -0.04228 0.04490 -0.00745
Cl26 -0.00041 -0.00571 0.00316
Cl27 -0.00050 0.00525 0.00112
Cl28 0.00758 -0.00440 -0.00300
Cl29 0.00040 0.00061 0.00005
Cl30 0.00529 0.00172 -0.00225
Cl31 -0.00050 0.00056 0.00022
Cl32 -0.00157 -0.00015 -0.00335
Cl33 -0.00091 -0.00145 -0.00057
Cl34 -0.00266 -0.00237 -0.00111
Cl35 -0.00071 -0.00145 0.00012
Cl36 -0.00097 -0.00152 -0.00015
Co1 0.00147 -0.00032 -0.00068
Co2 -0.00054 0.00389 0.00060
Cu1 -0.00252 -0.00054 0.00019
Cu2 0.00006 0.00127 0.00046
Cu3 0.00181 -0.00299 0.00646
Cu4 0.00108 0.00011 -0.00101
Cu5 -0.00013 -0.00112 0.00189
Cu6 -0.00060 0.00057 0.00123
Cu7 -0.00085 -0.00163 -0.00094
Cu8 0.00337 -0.00090 -0.00076
Cu9 0.00122 0.00370 0.00252

Cl25 moved by -0.01500 0.00000 0.00000
B1 -0.00158 -0.00230 0.00391
B2 0.00240 0.00045 0.00175
Al1 0.00132 0.00093 -0.00071
Al2 0.00118 -0.00225 0.00014
Al3 -0.02159 0.03598 0.00286
P1 0.00141 -0.00122 -0.00065
P2 -0.00108 0.00005 0.00025
Cl1 -0.00107 -0.00257 0.00230
Cl2 0.00160 0.00069 -0.00068
Cl3 -0.00348 0.00439 0.00377
Cl4 -0.00085 0.00098 0.00032
Cl5 -0.00010 -0.00115 -0.00111
Cl6 -0.00030 -0.00019 -0.00064
Cl7 -0.00041 0.00115 0.00143
Cl8 0.00070 -0.00010 0.00098
Cl9 -0.00195 0.00057 -0.00126
Cl10 -0.00779 -0.00516 -0.00060
Cl11 -0.00643 -0.00323 -0.00450
Cl12 -0.00061 0.00099 0.00065
Cl13 0.00198 0.00069 -0.00068
Cl14 0.00040 0.00277 -0.00500
Cl15 0.00202 -0.00198 -0.00051
Cl16 -0.00029 0.00014 -0.00079
Cl17 -0.00017 -0.00034 0.00060
Cl18 -0.00008 -0.00013 0.00009
Cl19 0.00027 -0.00083 -0.00072
Cl20 0.00052 0.00039 0.00111
Cl21 -0.00054 -0.00204 -0.00242
Cl22 0.00103 0.00224 -0.00207
Cl23 -0.00229 0.00093 0.00178
Cl24 0.00173 0.00224 0.00019
Cl25 0.04620 -0.04791 0.00369
Cl26 0.00000 0.00784 -0.00482
Cl27 0.00121 -0.00254 -0.00067
Cl28 -0.00366 0.00824 0.00486
Cl29 0.00057 0.00026 0.00012
Cl30 -0.00490 -0.00242 -0.00134
Cl31 -0.00071 0.00057 0.00025
Cl32 -0.00398 -0.00054 0.00178
Cl33 -0.00094 -0.00130 -0.00043
Cl34 -0.00262 -0.00227 -0.00128
Cl35 -0.00097 -0.00140 0.00020
Cl36 -0.00102 -0.00151 -0.00009
Co1 0.00065 -0.00070 -0.00055
Co2 -0.00176 0.00386 0.00134
Cu1 0.00025 -0.00026 0.00111
Cu2 -0.00011 0.00084 0.00046
Cu3 0.00243 0.00395 -0.00595
Cu4 0.00151 -0.00010 -0.00085
Cu5 -0.00018 0.00035 0.00128
Cu6 -0.00151 0.00049 0.00120
Cu7 -0.00121 -0.00117 -0.00097
Cu8 0.00332 -0.00004 -0.00171
Cu9 0.00146 0.00368 0.00257

Cl25 moved by 0.00571 0.01387 -0.00002
B1 -0.00094 -0.00245 0.00585
B2 0.00239 0.00036 0.00146
Al1 0.00062 0.00056 -0.00018
Al2 -0.00019 -0.00010 -0.00069
Al3 -0.02655 0.09889 0.00928
P1 0.00304 -0.00174 -0.00078
P2 -0.00039 0.00030 -0.00138
Cl1 -0.00087 -0.00210 0.00166
Cl2 0.00143 0.00081 -0.00063
Cl3 -0.00333 0.00329 0.00273
Cl4 -0.00121 0.00081 0.00022
Cl5 0.00011 -0.00121 -0.00115
Cl6 -0.00024 -0.00007 -0.00084
Cl7 0.00016 0.00129 0.00108
Cl8 0.00087 0.00010 0.00100
Cl9 -0.00164 -0.00005 -0.00135
Cl10 0.00334 -0.00307 -0.00086
Cl11 0.00024 -0.00124 0.00056
Cl12 0.00004 0.00105 0.00093
Cl13 0.00170 0.00142 -0.00099
Cl14 -0.00150 0.00489 -0.00744
Cl15 0.00201 -0.00184 -0.00070
Cl16 -0.00065 -0.00003 -0.00101
Cl17 -0.00028 -0.00026 0.00070
Cl18 -0.00029 -0.00054 0.00050
Cl19 0.00043 -0.00058 0.00046
Cl20 0.00053 0.00056 0.00113
Cl21 -0.00054 -0.00141 -0.00278
Cl22 0.00071 0.00221 -0.00246
Cl23 -0.00242 0.00135 0.00147
Cl24 0.00290 0.00457 0.00144
Cl25 0.02652 -0.13307 -0.00300
Cl26 -0.00606 0.00966 -0.00736
Cl27 0.00465 0.01484 0.00438
Cl28 -0.00260 0.00363 0.00337
Cl29 0.00068 0.00100 0.00021
Cl30 0.00405 0.00023 -0.00206
Cl31 -0.00052 0.00072 0.00013
Cl32 -0.00060 0.00034 -0.00670
Cl33 -0.00096 -0.00121 -0.00030
Cl34 -0.00281 -0.00216 -0.00101
Cl35 -0.00105 -0.00137 0.00033
Cl36 -0.00098 -0.00150 -0.00006
Co1 0.00027 -0.00205 -0.00037
Co2 -0.00085 0.00300 0.00302
Cu1 -0.00065 0.00062 0.00078
Cu2 0.00001 0.00077 0.00060
Cu3 -0.00049 0.00184 -0.00240
Cu4 0.00152 -0.00030 -0.00093
Cu5 -0.00169 -0.00047 0.00263
Cu6 -0.00135 -0.00002 0.00118
Cu7 -0.00096 -0.00276 -0.00108
Cu8 0.00293 -0.00108 -0.00123
Cu9 0.00144 0.00356 0.00268

Cl25 moved by -0.00571 -0.01387 0.00002
B1 -0.00277 -0.00146 -0.00112
B2 0.00200 0.00070 0.00234
Al1 0.00046 0.00206 -0.00104
Al2 -0.00249 -0.00311 0.00092
Al3 0.02591 -0.10157 -0.01085
P1 -0.00176 -0.00079 0.00027
P2 -0.00035 -0.00115 0.00039
Cl1 -0.00116 -0.00368 0.00352
Cl2 0.00180 0.00046 -0.00120
Cl3 0.00208 0.00245 0.00098
Cl4 -0.00051 0.00127 0.00034
Cl5 0.00052 -0.00147 -0.00103
Cl6 -0.00014 -0.00052 -0.00032
Cl7 -0.00055 0.00100 0.00148
Cl8 0.00083 -0.00052 0.00110
Cl9 -0.00157 0.00038 -0.00134
Cl10 -0.00519 -0.00326 -0.00121
Cl11 -0.00158 -0.00150 -0.00073
Cl12 0.00080 0.00163 0.00070
Cl13 0.00260 -0.00174 0.00027
Cl14 0.00363 -0.00350 0.00307
Cl15 0.00170 -0.00216 0.00000
Cl16 0.00029 0.00025 -0.00040
Cl17 -0.00042 0.00031 0.00073
Cl18 0.00004 0.00005 0.00012
Cl19 0.00024 -0.00112 -0.00035
Cl20 0.00062 0.00019 0.00107
Cl21 -0.00097 -0.00275 -0.00215
Cl22 0.00122 0.00219 -0.00158
Cl23 -0.00256 0.00042 0.00205
Cl24 0.00011 0.00026 -0.00090
Cl25 -0.02572 0.13554 0.00003
Cl26 0.00582 -0.00760 0.00577
Cl27 -0.00405 -0.01249 -0.00405
Cl28 0.00645 0.00035 -0.00143
Cl29 0.00029 -0.00013 -0.00004
Cl30 -0.00376 -0.00100 -0.00152
Cl31 -0.00069 0.00040 0.00034
Cl32 -0.00492 -0.00107 0.00513
Cl33 -0.00089 -0.00154 -0.00070
Cl34 -0.00247 -0.00248 -0.00139
Cl35 -0.00063 -0.00148 -0.00001
Cl36 -0.00101 -0.00154 -0.00019
Co1 0.00183 0.00103 -0.00087
Co2 -0.00145 0.00476 -0.00109
Cu1 -0.00163 -0.00142 0.00054
Cu2 -0.00006 0.00134 0.00032
Cu3 0.00446 -0.00100 0.00281
Cu4 0.00106 0.00032 -0.00093
Cu5 0.00141 -0.00033 0.00053
Cu6 -0.00077 0.00107 0.00124
Cu7 -0.00111 -0.00001 -0.00083
Cu8 0.00376 0.00015 -0.00124
Cu9 0.00124 0.00383 0.00241

Cl25 moved by 0.00585 0.00434 0.01311
B1 -0.00164 -0.00249 0.00226
B2 0.00217 0.00011 0.00146
Al1 0.00018 0.00131 -0.00029
Al2 -0.00273 -0.00114 0.00218
Al3 -0.00916 0.03955 0.01519
P1 0.00170 -0.00104 -0.00112
P2 -0.00008 -0.00163 -0.00334
Cl1 -0.00109 -0.00311 0.00342
Cl2 0.00164 0.00063 -0.00040
Cl3 -0.00294 0.00347 0.00296
Cl4 -0.00100 0.00088 0.00027
Cl5 0.00039 -0.00139 -0.00126
Cl6 -0.00018 -0.00026 -0.00061
Cl7 0.00010 0.00118 0.00108
Cl8 0.00101 -0.00016 0.00096
Cl9 -0.00141 -0.00012 -0.00161
Cl10 0.00111 -0.00271 -0.00206
Cl11 0.00773 0.00065 0.00603
Cl12 0.00065 0.00137 0.00061
Cl13 0.00224 -0.00041 -0.00028
Cl14 0.00124 0.00072 0.00024
Cl15 0.00185 -0.00199 -0.00043
Cl16 -0.00033 0.00010 -0.00079
Cl17 -0.00049 0.00052 0.00088
Cl18 -0.00009 -0.00047 0.00099
Cl19 0.00017 -0.00065 0.00205
Cl20 0.00119 0.00089 0.00183
Cl21 -0.00077 -0.00202 -0.00261
Cl22 0.00125 0.00228 -0.00172
Cl23 -0.00265 0.00095 0.00145
Cl24 0.00228 0.00373 0.00089
Cl25 -0.00679 -0.03123 -0.06803
Cl26 0.00214 -0.00814 0.00140
Cl27 0.00256 0.01045 0.00110
Cl28 -0.00165 0.00436 0.00110
Cl29 0.00055 0.00062 0.00006
Cl30 0.00276 0.00041 -0.00269
Cl31 -0.00068 0.00057 0.00025
Cl32 -0.00712 -0.00309 0.00877
Cl33 -0.00096 -0.00115 -0.00040
Cl34 -0.00270 -0.00228 -0.00100
Cl35 -0.00095 -0.00134 0.00032
Cl36 -0.00086 -0.00138 -0.00004
Co1 0.00067 -0.00069 -0.00087
Co2 -0.00218 0.00447 -0.00018
Cu1 -0.00092 0.00011 0.00102
Cu2 -0.00011 0.00118 0.00050
Cu3 0.01047 -0.01238 0.02664
Cu4 0.00130 -0.00006 -0.00091
Cu5 -0.00090 -0.00044 0.00233
Cu6 -0.00112 0.00013 0.00139
Cu7 -0.00089 -0.00207 -0.00081
Cu8 0.00379 -0.00050 -0.00061
Cu9 0.00128 0.00369 0.00242

Cl25 moved by -0.00585 -0.00434 -0.01311
B1 -0.00208 -0.00139 0.00240
B2 0.00222 0.00095 0.00233
Al1 0.00091 0.00132 -0.00093
Al2 0.00005 -0.00209 -0.00194
Al3 0.00604 -0.03652 -0.01560
P1 -0.00039 -0.00150 0.00060
P2 -0.00066 0.00076 0.00229
Cl1 -0.00094 -0.00266 0.00176
Cl2 0.00158 0.00064 -0.00143
Cl3 0.00166 0.00228 0.00077
Cl4 -0.00073 0.00120 0.00029
Cl5 0.00025 -0.00129 -0.00091
Cl6 -0.00020 -0.00032 -0.00054
Cl7 -0.00048 0.00110 0.00148
Cl8 0.00070 -0.00027 0.00113
Cl9 -0.00180 0.00046 -0.00109
Cl10 -0.00289 -0.00362 -0.00001
Cl11 -0.00935 -0.00348 -0.00641
Cl12 0.00018 0.00131 0.00102
Cl13 0.00207 0.00006 -0.00043
Cl14 0.00096 0.00059 -0.00455
Cl15 0.00186 -0.00202 -0.00026
Cl16 -0.00002 0.00012 -0.00061
Cl17 -0.00020 -0.00047 0.00055
Cl18 -0.00016 -0.00003 -0.00035
Cl19 0.00052 -0.00103 -0.00183
Cl20 -0.00003 -0.00013 0.00040
Cl21 -0.00073 -0.00214 -0.00232
Cl22 0.00069 0.00212 -0.00231
Cl23 -0.00233 0.00082 0.00207
Cl24 0.00071 0.00106 -0.00039
Cl25 0.01055 0.02669 0.06595
Cl26 -0.00250 0.01023 -0.00309
Cl27 -0.00192 -0.00793 -0.00066
Cl28 0.00553 -0.00042 0.00084
Cl29 0.00042 0.00025 0.00011
Cl30 -0.00253 -0.00117 -0.00092
Cl31 -0.00053 0.00056 0.00023
Cl32 0.00171 0.00245 -0.01050
Cl33 -0.00089 -0.00161 -0.00060
Cl34 -0.00258 -0.00236 -0.00139
Cl35 -0.00073 -0.00151 0.00000
Cl36 -0.00113 -0.00165 -0.00020
Co1 0.00143 -0.00033 -0.00037
Co2 -0.00010 0.00329 0.00207
Cu1 -0.00136 -0.00091 0.00030
Cu2 0.00005 0.00093 0.00042
Cu3 -0.00686 0.01449 -0.02798
Cu4 0.00128 0.00008 -0.00095
Cu5 0.00062 -0.00034 0.00083
Cu6 -0.00099 0.00092 0.00104
Cu7 -0.00117 -0.00071 -0.00110
Cu8 0.00291 -0.00043 -0.00185
Cu9 0.00140 0.00370 0.00267

Cl26 moved by 0.01500 0.00000 0.00000
B1 -0.00160 -0.00164 0.00187
B2 0.00193 0.00030 0.00165
Al1 -0.00149 0.00302 -0.00034
Al2 -0.00257 -0.00149 -0.00023
Al3 0.01903 -0.01200 0.04012
P1 0.00003 -0.00075 -0.00010
P2 0.00212 0.00022 -0.00172
Cl1 -0.00042 -0.00669 0.00660
Cl2 0.00167 0.00053 -0.00092
Cl3 -0.00028 0.00277 0.00178
Cl4 -0.00085 0.00088 0.00024
Cl5 0.00543 -0.00165 -0.00181
Cl6 0.00016 -0.00055 -0.00034
Cl7 0.00065 0.00093 0.00078
Cl8 0.00216 -0.00137 0.00063
Cl9 -0.00143 0.00001 -0.00132
Cl10 -0.00050 -0.00338 -0.00084
Cl11 -0.00035 -0.00151 -0.00008
Cl12 0.00089 0.00153 0.00089
Cl13 0.00215 -0.00039 -0.00027
Cl14 0.00121 0.00040 -0.00169
Cl15 0.00164 -0.00200 -0.00021
Cl16 -0.00025 0.00002 -0.00070
Cl17 -0.00077 0.00000 0.00089
Cl18 -0.00043 -0.00051 0.00042
Cl19 -0.00043 0.00006 0.00138
Cl20 0.00084 -0.00141 -0.00025
Cl21 0.00383 0.00055 -0.00398
Cl22 0.00076 0.00227 -0.00219
Cl23 -0.00285 0.00182 0.00187
Cl24 0.00146 0.00250 0.00027
Cl25 0.00156 -0.00798 0.00298
Cl26 -0.03677 0.01967 -0.04755
Cl27 0.00499 0.00324 0.00836
Cl28 0.00210 0.00312 -0.00594
Cl29 0.00046 0.00071 0.00005
Cl30 -0.00009 0.00005 -0.00199
Cl31 -0.00058 0.00060 0.00032
Cl32 -0.00298 -0.00044 -0.00037
Cl33 -0.00102 -0.00132 -0.00044
Cl34 -0.00264 -0.00229 -0.00096
Cl35 -0.00080 -0.00137 0.00022
Cl36 -0.00090 -0.00140 -0.00017
Co1 0.00152 -0.00168 -0.00054
Co2 -0.00051 0.00420 0.00048
Cu1 -0.00139 -0.00116 0.00093
Cu2 0.00052 0.00141 0.00043
Cu3 0.00174 0.00075 -0.00070
Cu4 0.00122 -0.00001 -0.00098
Cu5 -0.00093 -0.00008 0.00203
Cu6 -0.00093 0.00043 0.00125
Cu7 -0.00082 -0.00197 -0.00107
Cu8 0.00348 -0.00067 -0.00106
Cu9 0.00106 0.00370 0.00237

Cl26 moved by -0.01500 0.00000 0.00000
B1 -0.00211 -0.00226 0.00282
B2 0.00245 0.00076 0.00213
Al1 0.00257 -0.00036 -0.00088
Al2 -0.00007 -0.00174 0.00047
Al3 -0.02165 0.01472 -0.04069
P1 0.00122 -0.00178 -0.00040
P2 -0.00286 -0.00108 0.00073
Cl1 -0.00163 0.00086 -0.00138
Cl2 0.00156 0.00074 -0.00092
Cl3 -0.00096 0.00298 0.00195
Cl4 -0.00087 0.00120 0.00032
Cl5 -0.00457 -0.00101 -0.00039
Cl6 -0.00054 -0.00004 -0.00081
Cl7 -0.00102 0.00135 0.00177
Cl8 -0.00043 0.00091 0.00145
Cl9 -0.00178 0.00032 -0.00138
Cl10 -0.00126 -0.00296 -0.00124
Cl11 -0.00105 -0.00127 -0.00012
Cl12 -0.00006 0.00114 0.00074
Cl13 0.00215 0.00006 -0.00044
Cl14 0.00098 0.00091 -0.00264
Cl15 0.00206 -0.00200 -0.00048
Cl16 -0.00011 0.00020 -0.00070
Cl17 0.00007 0.00005 0.00054
Cl18 0.00018 0.00002 0.00020
Cl19 0.00109 -0.00175 -0.00126
Cl20 0.00030 0.00220 0.00249
Cl21 -0.00551 -0.00481 -0.00088
Cl22 0.00116 0.00212 -0.00186
Cl23 -0.00213 -0.00005 0.00165
Cl24 0.00149 0.00224 0.00021
Cl25 0.00197 0.00468 -0.00671
Cl26 0.03567 -0.01729 0.04560
Cl27 -0.00433 -0.00060 -0.00803
Cl28 0.00172 0.00080 0.00786
Cl29 0.00052 0.00016 0.00012
Cl30 0.00028 -0.00083 -0.00160
Cl31 -0.00063 0.00052 0.00015
Cl32 -0.00253 -0.00025 -0.00122
Cl33 -0.00083 -0.00143 -0.00056
Cl34 -0.00264 -0.00235 -0.00142
Cl35 -0.00088 -0.00148 0.00010
Cl36 -0.00108 -0.00163 -0.00007
Co1 0.00059 0.00067 -0.00068
Co2 -0.00176 0.00356 0.00146
Cu1 -0.00087 0.00036 0.00040
Cu2 -0.00056 0.00070 0.00050
Cu3 0.00232 0.00018 0.00123
Cu4 0.00137 0.00003 -0.00088
Cu5 0.00061 -0.00070 0.00113
Cu6 -0.00118 0.00062 0.00117
Cu7 -0.00124 -0.00082 -0.00085
Cu8 0.00321 -0.00026 -0.00141
Cu9 0.00162 0.00368 0.00272

Cl26 moved by 0.00571 0.01387 -0.00002
B1 -0.00171 -0.00190 0.00320
B2 0.00224 0.00089 0.00171
Al1 0.00079 0.00262 -0.00029
Al2 -0.00125 -0.00176 -0.00037
Al3 -0.00650 0.02234 -0.03515
P1 0.00139 -0.00231 -0.00005
P2 0.00135 0.00005 -0.00255
Cl1 -0.00381 0.00111 -0.00279
Cl2 0.00144 0.00082 -0.00113
Cl3 -0.00114 0.00305 0.00193
Cl4 -0.00084 0.00125 0.00024
Cl5 0.00249 -0.00209 -0.00130
Cl6 -0.00013 -0.00040 -0.00061
Cl7 -0.00003 0.00098 0.00118
Cl8 -0.00014 0.00010 0.00123
Cl9 -0.00163 0.00036 -0.00131
Cl10 -0.00079 -0.00346 -0.00081
Cl11 -0.00106 -0.00154 -0.00026
Cl12 0.00052 0.00141 0.00091
Cl13 0.00205 -0.00002 -0.00046
Cl14 0.00085 0.00100 -0.00293
Cl15 0.00200 -0.00201 -0.00048
Cl16 -0.00031 0.00003 -0.00082
Cl17 -0.00070 0.00017 0.00088
Cl18 -0.00027 -0.00050 0.00066
Cl19 -0.00015 0.00269 0.00306
Cl20 -0.00019 0.00138 0.00220
Cl21 0.00347 -0.00049 -0.00355
Cl22 0.00088 0.00240 -0.00240
Cl23 -0.00135 0.00472 0.00276
Cl24 0.00187 0.00277 0.00039
Cl25 -0.00467 0.00719 -0.01072
Cl26 0.00328 -0.03926 0.04173
Cl27 0.00463 0.00064 0.00619
Cl28 0.00225 0.00012 -0.00288
Cl29 0.00046 0.00065 0.00006
Cl30 0.00017 0.00008 -0.00199
Cl31 -0.00064 0.00068 0.00006
Cl32 -0.00267 -0.00005 -0.00141
Cl33 -0.00095 -0.00158 -0.00050
Cl34 -0.00265 -0.00240 -0.00103
Cl35 -0.00091 -0.00142 0.00024
Cl36 -0.00111 -0.00162 -0.00016
Co1 0.00017 -0.00212 0.00000
Co2 -0.00138 0.00358 0.00195
Cu1 -0.00115 -0.00046 0.00044
Cu2 0.00040 0.00108 0.00081
Cu3 0.00250 -0.00007 0.00214
Cu4 0.00133 -0.00008 -0.00090
Cu5 -0.00095 0.00010 0.00162
Cu6 -0.00120 0.00017 0.00120
Cu7 -0.00111 -0.00188 -0.00167
Cu8 0.00327 -0.00077 -0.00098
Cu9 0.00162 0.00376 0.00271

Cl26 moved by -0.00571 -0.01387 0.00002
B1 -0.00199 -0.00201 0.00149
B2 0.00215 0.00016 0.00207
Al1 0.00029 0.00000 -0.00093
Al2 -0.00139 -0.00146 0.00060
Al3 0.00310 -0.02024 0.03481
P1 -0.00013 -0.00021 -0.00045
P2 -0.00208 -0.00088 0.00156
Cl1 0.00185 -0.00695 0.00808
Cl2 0.00179 0.00044 -0.00070
Cl3 -0.00010 0.00270 0.00180
Cl4 -0.00088 0.00083 0.00032
Cl5 -0.00181 -0.00059 -0.00088
Cl6 -0.00025 -0.00018 -0.00055
Cl7 -0.00035 0.00130 0.00138
Cl8 0.00186 -0.00053 0.00086
Cl9 -0.00158 -0.00003 -0.00138
Cl10 -0.00098 -0.00287 -0.00127
Cl11 -0.00035 -0.00124 0.00005
Cl12 0.00031 0.00126 0.00072
Cl13 0.00225 -0.00030 -0.00026
Cl14 0.00134 0.00031 -0.00140
Cl15 0.00170 -0.00199 -0.00021
Cl16 -0.00005 0.00019 -0.00058
Cl17 0.00000 -0.00012 0.00055
Cl18 0.00002 0.00000 -0.00004
Cl19 0.00085 -0.00422 -0.00284
Cl20 0.00133 -0.00063 0.00000
Cl21 -0.00509 -0.00370 -0.00135
Cl22 0.00104 0.00200 -0.00164
Cl23 -0.00368 -0.00313 0.00070
Cl24 0.00109 0.00196 0.00008
Cl25 0.00802 -0.01040 0.00686
Cl26 -0.00341 0.04213 -0.04405
Cl27 -0.00395 0.00207 -0.00576
Cl28 0.00158 0.00377 0.00485
Cl29 0.00051 0.00023 0.00011
Cl30 0.00002 -0.00086 -0.00159
Cl31 -0.00057 0.00045 0.00041
Cl32 -0.00284 -0.00064 -0.00019
Cl33 -0.00090 -0.00116 -0.00050
Cl34 -0.00263 -0.00223 -0.00136
Cl35 -0.00077 -0.00143 0.00009
Cl36 -0.00087 -0.00141 -0.00008
Co1 0.00195 0.00112 -0.00123
Co2 -0.00090 0.00419 -0.00002
Cu1 -0.00111 -0.00033 0.00088
Cu2 -0.00045 0.00102 0.00012
Cu3 0.00156 0.00100 -0.00159
Cu4 0.00126 0.00010 -0.00097
Cu5 0.00065 -0.00088 0.00156
Cu6 -0.00091 0.00088 0.00122
Cu7 -0.00094 -0.00092 -0.00023
Cu8 0.00341 -0.00016 -0.00149
Cu9 0.00105 0.00362 0.00238

Cl26 moved by 0.00585 0.00434 0.01311
B1 -0.00098 -0.00201 0.00108
B2 0.00150 -0.00073 0.00055
Al1 -0.00061 0.00261 0.00079
Al2 -0.00189 -0.00100 0.00016
Al3 0.03611 -0.03959 0.14513
P1 0.00025 -0.00058 -0.00034
P2 0.00041 -0.00246 -0.00537
Cl1 0.00148 -0.00987 0.00860
Cl2 0.00173 0.00052 -0.00099
Cl3 -0.00033 0.00280 0.00184
Cl4 -0.00099 0.00076 0.00031
Cl5 0.00267 -0.00169 -0.00211
Cl6 -0.00003 -0.00035 -0.00085
Cl7 0.00057 0.00101 0.00062
Cl8 0.00071 -0.00019 0.00065
Cl9 -0.00148 -0.00012 -0.00132
Cl10 -0.00047 -0.00342 -0.00119
Cl11 -0.00051 -0.00163 0.00001
Cl12 0.00021 0.00122 0.00083
Cl13 0.00209 -0.00012 -0.00015
Cl14 0.00121 0.00032 -0.00143
Cl15 0.00117 -0.00185 0.00000
Cl16 -0.00041 0.00006 -0.00059
Cl17 -0.00069 0.00090 0.00110
Cl18 -0.00020 -0.00066 0.00094
Cl19 -0.00068 0.00214 0.00367
Cl20 0.00071 0.00260 0.00331
Cl21 -0.00041 -0.00195 -0.00361
Cl22 0.00085 0.00218 -0.00206
Cl23 -0.00216 0.00282 0.00132
Cl24 0.00145 0.00236 -0.00010
Cl25 0.00320 -0.00826 -0.00006
Cl26 -0.04876 0.04848 -0.17656
Cl27 0.01068 0.00382 0.01153
Cl28 -0.00358 -0.00104 0.01025
Cl29 0.00059 0.00067 0.00019
Cl30 -0.00013 -0.00050 -0.00219
Cl31 -0.00054 0.00062 0.00065
Cl32 -0.00268 -0.00080 0.00008
Cl33 -0.00093 -0.00075 -0.00010
Cl34 -0.00257 -0.00229 -0.00060
Cl35 -0.00090 -0.00123 0.00049
Cl36 -0.00044 -0.00093 0.00001
Co1 0.00118 -0.00029 0.00018
Co2 -0.00017 0.00481 -0.00085
Cu1 0.00009 -0.00004 0.00194
Cu2 0.00007 0.00204 0.00154
Cu3 0.00178 0.00086 -0.00034
Cu4 0.00132 -0.00019 -0.00113
Cu5 -0.00145 -0.00025 0.00316
Cu6 -0.00109 0.00055 0.00134
Cu7 -0.00091 -0.00251 -0.00105
Cu8 0.00352 -0.00048 -0.00135
Cu9 0.00045 0.00364 0.00210

Cl26 moved by -0.00585 -0.00434 -0.01311
B1 -0.00272 -0.00190 0.00360
B2 0.00287 0.00178 0.00323
Al1 0.00172 0.00004 -0.00200
Al2 -0.00075 -0.00223 0.00007
Al3 -0.04118 0.04646 -0.15439
P1 0.00102 -0.00198 -0.00015
P2 -0.00112 0.00159 0.00434
Cl1 -0.00347 0.00392 -0.00335
Cl2 0.00150 0.00075 -0.00086
Cl3 -0.00091 0.00295 0.00188
Cl4 -0.00072 0.00132 0.00025
Cl5 -0.00202 -0.00100 -0.00008
Cl6 -0.00035 -0.00024 -0.00032
Cl7 -0.00096 0.00127 0.00194
Cl8 0.00097 -0.00023 0.00145
Cl9 -0.00173 0.00045 -0.00137
Cl10 -0.00131 -0.00291 -0.00088
Cl11 -0.00090 -0.00114 -0.00021
Cl12 0.00062 0.00146 0.00080
Cl13 0.00220 -0.00021 -0.00056
Cl14 0.00098 0.00098 -0.00289
Cl15 0.00253 -0.00214 -0.00068
Cl16 0.00005 0.00015 -0.00081
Cl17 -0.00001 -0.00084 0.00033
Cl18 -0.00005 0.00017 -0.00032
Cl19 0.00135 -0.00371 -0.00349
Cl20 0.00041 -0.00181 -0.00109
Cl21 -0.00105 -0.00219 -0.00133
Cl22 0.00107 0.00222 -0.00199
Cl23 -0.00282 -0.00108 0.00221
Cl24 0.00151 0.00238 0.00058
Cl25 0.00031 0.00494 -0.00361
Cl26 0.05019 -0.05034 0.18345
Cl27 -0.01025 -0.00118 -0.01137
Cl28 0.00751 0.00503 -0.00840
Cl29 0.00038 0.00020 -0.00002
Cl30 0.00033 -0.00028 -0.00139
Cl31 -0.00067 0.00050 -0.00017
Cl32 -0.00283 0.00011 -0.00168
Cl33 -0.00091 -0.00200 -0.00089
Cl34 -0.00270 -0.00235 -0.00178
Cl35 -0.00077 -0.00162 -0.00016
Cl36 -0.00153 -0.00209 -0.00025
Co1 0.00092 -0.00075 -0.00138
Co2 -0.00210 0.00296 0.00279
Cu1 -0.00237 -0.00077 -0.00062
Cu2 -0.00012 0.00007 -0.00059
Cu3 0.00227 0.00007 0.00087
Cu4 0.00126 0.00021 -0.00074
Cu5 0.00116 -0.00053 -0.00002
Cu6 -0.00102 0.00050 0.00109
Cu7 -0.00115 -0.00027 -0.00088
Cu8 0.00317 -0.00045 -0.00113
Cu9 0.00221 0.00375 0.00299

Cl27 moved by 0.01500 0.00000 0.00000
B1 -0.00151 -0.00164 0.00247
B2 0.00200 0.00085 0.00211
Al1 -0.00284 0.00292 0.00216
Al2 -0.00344 -0.00054 -0.00306
Al3 0.06972 0.04702 0.03428
P1 0.00088 -0.00074 0.00018
P2 -0.00015 -0.00028 -0.00259
Cl1 -0.00098 -0.00316 0.00276
Cl2 0.00148 0.00060 -0.00112
Cl3 -0.00059 0.00268 0.00174
Cl4 -0.00099 0.00057 0.00007
Cl5 0.00119 -0.00212 -0.00115
Cl6 0.00009 -0.00040 -0.00092
Cl7 0.00992 0.00329 -0.00240
Cl8 0.00222 0.00005 0.00088
Cl9 -0.00126 -0.00040 -0.00107
Cl10 0.00580 -0.01206 -0.00291
Cl11 -0.00008 -0.00340 0.00106
Cl12 0.00222 0.00190 0.00107
Cl13 0.00204 -0.00020 -0.00031
Cl14 0.00100 0.00063 -0.00231
Cl15 0.00175 -0.00192 -0.00037
Cl16 -0.00020 -0.00011 -0.00083
Cl17 -0.00045 0.00003 0.00089
Cl18 -0.00042 -0.00094 0.00072
Cl19 -0.00021 -0.00096 0.00054
Cl20 0.00111 0.00065 0.00160
Cl21 0.00160 -0.00132 -0.00690
Cl22 0.00065 0.00224 -0.00229
Cl23 -0.00270 -0.00024 0.00268
Cl24 0.00153 0.00275 0.00028
Cl25 0.00085 0.00340 -0.00061
Cl26 0.00449 0.00382 0.00821
Cl27 -0.12543 -0.05017 -0.01413
Cl28 0.01821 0.00803 -0.00052
Cl29 0.00083 0.00228 0.00050
Cl30 0.00033 0.00055 -0.00188
Cl31 -0.00054 0.00065 0.00026
Cl32 -0.00285 -0.00002 -0.00110
Cl33 -0.00049 -0.00177 -0.00189
Cl34 -0.00082 -0.00432 -0.00284
Cl35 -0.00058 -0.00144 0.00001
Cl36 -0.00101 -0.00157 -0.00023
Co1 0.00185 -0.00215 -0.00026
Co2 -0.00058 0.00380 0.00124
Cu1 -0.00324 -0.00147 -0.00026
Cu2 -0.00005 0.00138 0.00063
Cu3 0.00280 0.00027 0.00104
Cu4 0.00116 0.00026 -0.00119
Cu5 0.01229 0.00382 -0.01637
Cu6 -0.00080 0.00001 0.00145
Cu7 -0.00033 -0.00354 -0.00095
Cu8 0.00343 -0.00125 -0.00095
Cu9 0.00108 0.00371 0.00259

Cl27 moved by -0.01500 0.00000 0.00000
B1 -0.00219 -0.00226 0.00223
B2 0.00238 0.00021 0.00167
Al1 0.00392 -0.00030 -0.00342
Al2 0.00079 -0.00270 0.00328
Al3 -0.06974 -0.04092 -0.03281
P1 0.00038 -0.00180 -0.00068
P2 -0.00060 -0.00059 0.00163
Cl1 -0.00105 -0.00263 0.00242
Cl2 0.00175 0.00067 -0.00072
Cl3 -0.00065 0.00308 0.00199
Cl4 -0.00073 0.00150 0.00049
Cl5 -0.00055 -0.00056 -0.00101
Cl6 -0.00047 -0.00019 -0.00023
Cl7 -0.01057 -0.00110 0.00500
Cl8 -0.00054 -0.00048 0.00122
Cl9 -0.00195 0.00075 -0.00162
Cl10 -0.00766 0.00589 0.00091
Cl11 -0.00132 0.00066 -0.00128
Cl12 -0.00137 0.00079 0.00056
Cl13 0.00225 -0.00013 -0.00041
Cl14 0.00119 0.00068 -0.00203
Cl15 0.00196 -0.00208 -0.00033
Cl16 -0.00017 0.00032 -0.00057
Cl17 -0.00025 0.00002 0.00054
Cl18 0.00017 0.00047 -0.00010
Cl19 0.00088 -0.00073 -0.00044
Cl20 0.00003 0.00010 0.00058
Cl21 -0.00312 -0.00281 0.00197
Cl22 0.00127 0.00216 -0.00176
Cl23 -0.00231 0.00201 0.00083
Cl24 0.00143 0.00199 0.00020
Cl25 0.00257 -0.00672 -0.00315
Cl26 -0.00483 -0.00165 -0.00976
Cl27 0.12399 0.04954 0.01040
Cl28 -0.01388 -0.00390 0.00241
Cl29 0.00016 -0.00143 -0.00033
Cl30 -0.00013 -0.00132 -0.00170
Cl31 -0.00067 0.00047 0.00021
Cl32 -0.00266 -0.00067 -0.00051
Cl33 -0.00136 -0.00099 0.00088
Cl34 -0.00444 -0.00036 0.00043
Cl35 -0.00110 -0.00141 0.00032
Cl36 -0.00098 -0.00146 -0.00001
Co1 0.00027 0.00111 -0.00097
Co2 -0.00171 0.00396 0.00071
Cu1 0.00094 0.00065 0.00155
Cu2 0.00001 0.00073 0.00029
Cu3 0.00126 0.00065 -0.00051
Cu4 0.00143 -0.00024 -0.00067
Cu5 -0.01382 -0.00476 0.02134
Cu6 -0.00132 0.00105 0.00097
Cu7 -0.00174 0.00071 -0.00097
Cu8 0.00325 0.00032 -0.00152
Cu9 0.00160 0.00368 0.00250

Cl27 moved by 0.00571 0.01387 -0.00002
B1 -0.00138 -0.00196 0.00305
B2 0.00176 0.00136 0.00084
Al1 -0.00225 0.00285 0.00173
Al2 -0.00141 -0.00154 -0.00087
Al3 0.06830 0.05965 0.03715
P1 0.00139 -0.00185 -0.00018
P2 -0.00049 -0.00005 -0.00283
Cl1 -0.00096 -0.00308 0.00268
Cl2 0.00144 0.00074 -0.00111
Cl3 -0.00119 0.00295 0.00193
Cl4 -0.00093 0.00103 0.00024
Cl5 0.00100 -0.00214 -0.00111
Cl6 0.00005 -0.00037 -0.00087
Cl7 0.00784 0.00244 -0.00114
Cl8 0.00184 -0.00011 0.00087
Cl9 -0.00168 0.00056 -0.00129
Cl10 -0.00188 -0.00265 -0.00075
Cl11 -0.00241 0.00036 -0.00115
Cl12 0.00133 0.00157 0.00079
Cl13 0.00197 0.00005 -0.00036
Cl14 0.00092 0.00079 -0.00271
Cl15 0.00180 -0.00189 -0.00046
Cl16 -0.00047 0.00008 -0.00085
Cl17 -0.00030 -0.00017 0.00091
Cl18 -0.00048 -0.00091 0.00066
Cl19 -0.00026 -0.00097 0.00055
Cl20 0.00122 0.00074 0.00151
Cl21 0.00050 -0.00202 -0.00637
Cl22 0.00068 0.00229 -0.00259
Cl23 -0.00427 0.00370 -0.00181
Cl24 0.00190 0.00297 0.00045
Cl25 0.00504 0.01263 0.00275
Cl26 0.00335 0.00064 0.00489
Cl27 -0.09560 -0.08067 -0.03605
Cl28 0.01347 0.00406 -0.00010
Cl29 0.00209 0.00371 0.00141
Cl30 0.00047 0.00067 -0.00211
Cl31 -0.00058 0.00084 0.00031
Cl32 -0.00260 0.00016 -0.00135
Cl33 -0.00068 -0.00204 -0.00105
Cl34 -0.00479 -0.00153 0.00135
Cl35 -0.00089 -0.00151 0.00049
Cl36 -0.00084 -0.00155 -0.00010
Co1 0.00066 -0.00203 0.00019
Co2 -0.00063 0.00358 0.00171
Cu1 -0.00256 -0.00118 0.00005
Cu2 0.00060 0.00162 0.00083
Cu3 0.00260 -0.00064 0.00209
Cu4 0.00158 -0.00037 -0.00104
Cu5 0.00280 0.00145 -0.00308
Cu6 -0.00101 0.00005 0.00150
Cu7 -0.00030 -0.00419 -0.00107
Cu8 0.00317 -0.00170 -0.00104
Cu9 0.00112 0.00363 0.00254

Cl27 moved by -0.00571 -0.01387 0.00002
B1 -0.00232 -0.00194 0.00166
B2 0.00263 -0.00032 0.00296
Al1 0.00334 -0.00023 -0.00297
Al2 -0.00127 -0.00165 0.00107
Al3 -0.06682 -0.05409 -0.03520
P1 -0.00011 -0.00068 -0.00032
P2 -0.00026 -0.00081 0.00185
Cl1 -0.00107 -0.00270 0.00250
Cl2 0.00179 0.00053 -0.00073
Cl3 -0.00005 0.00280 0.00180
Cl4 -0.00079 0.00104 0.00032
Cl5 -0.00037 -0.00053 -0.00105
Cl6 -0.00043 -0.00021 -0.00029
Cl7 -0.00833 -0.00017 0.00370
Cl8 -0.00014 -0.00031 0.00123
Cl9 -0.00152 -0.00025 -0.00139
Cl10 0.00016 -0.00378 -0.00132
Cl11 0.00097 -0.00312 0.00092
Cl12 -0.00049 0.00111 0.00084
Cl13 0.00233 -0.00037 -0.00035
Cl14 0.00126 0.00052 -0.00163
Cl15 0.00191 -0.00210 -0.00023
Cl16 0.00011 0.00014 -0.00055
Cl17 -0.00039 0.00022 0.00051
Cl18 0.00023 0.00042 -0.00003
Cl19 0.00093 -0.00072 -0.00044
Cl20 -0.00007 0.00001 0.00068
Cl21 -0.00197 -0.00211 0.00142
Cl22 0.00124 0.00211 -0.00145
Cl23 -0.00066 -0.00199 0.00543
Cl24 0.00106 0.00177 0.00003
Cl25 -0.00149 -0.01559 -0.00637
Cl26 -0.00373 0.00146 -0.00659
Cl27 0.09152 0.08039 0.03341
Cl28 -0.00945 -0.00012 0.00203
Cl29 -0.00119 -0.00297 -0.00131
Cl30 -0.00027 -0.00145 -0.00146
Cl31 -0.00062 0.00028 0.00016
Cl32 -0.00291 -0.00085 -0.00026
Cl33 -0.00118 -0.00071 0.00006
Cl34 -0.00046 -0.00309 -0.00377
Cl35 -0.00079 -0.00134 -0.00017
Cl36 -0.00114 -0.00147 -0.00015
Co1 0.00147 0.00099 -0.00143
Co2 -0.00165 0.00417 0.00024
Cu1 0.00028 0.00038 0.00125
Cu2 -0.00066 0.00048 0.00009
Cu3 0.00148 0.00158 -0.00153
Cu4 0.00100 0.00039 -0.00082
Cu5 -0.00326 -0.00208 0.00646
Cu6 -0.00111 0.00099 0.00092
Cu7 -0.00177 0.00145 -0.00085
Cu8 0.00352 0.00079 -0.00143
Cu9 0.00155 0.00375 0.00255

Cl27 moved by 0.00585 0.00434 0.01311
B1 -0.00128 -0.00202 0.00246
B2 0.00213 -0.00029 0.00068
Al1 -0.00197 0.00233 0.00126
Al2 -0.00236 -0.00141 0.00073
Al3 0.07398 0.05747 0.04971
P1 0.00100 -0.00114 -0.00042
P2 -0.00054 -0.00040 -0.00328
Cl1 -0.00097 -0.00323 0.00294
Cl2 0.00157 0.00060 -0.00085
Cl3 -0.00087 0.00281 0.00189
Cl4 -0.00100 0.00089 0.00028
Cl5 0.00097 -0.00192 -0.00131
Cl6 0.00001 -0.00031 -0.00081
Cl7 0.00494 0.00251 0.00053
Cl8 0.00163 -0.00015 0.00087
Cl9 -0.00151 0.00020 -0.00144
Cl10 -0.00315 -0.00122 -0.00091
Cl11 0.00002 -0.00333 0.00026
Cl12 0.00103 0.00150 0.00074
Cl13 0.00199 0.00004 -0.00031
Cl14 0.00097 0.00072 -0.00241
Cl15 0.00165 -0.00191 -0.00025
Cl16 -0.00051 0.00006 -0.00063
Cl17 -0.00037 0.00004 0.00089
Cl18 -0.00040 -0.00110 0.00098
Cl19 -0.00037 -0.00099 0.00072
Cl20 0.00147 0.00070 0.00160
Cl21 -0.00163 -0.00427 0.00325
Cl22 0.00087 0.00213 -0.00211
Cl23 -0.00274 0.00010 0.00126
Cl24 0.00164 0.00270 0.00020
Cl25 0.00332 0.00786 -0.00079
Cl26 0.00950 0.00443 0.01090
Cl27 -0.07580 -0.06774 -0.08552
Cl28 0.00663 0.00317 -0.00165
Cl29 0.00168 0.00325 0.00107
Cl30 0.00030 0.00032 -0.00213
Cl31 -0.00059 0.00080 0.00039
Cl32 -0.00262 -0.00003 -0.00102
Cl33 -0.00213 -0.00112 0.00200
Cl34 -0.00467 -0.00097 0.00069
Cl35 -0.00118 -0.00126 0.00059
Cl36 -0.00065 -0.00130 -0.00004
Co1 0.00105 -0.00038 0.00001
Co2 -0.00074 0.00393 0.00088
Cu1 -0.00189 -0.00075 0.00062
Cu2 0.00012 0.00152 0.00071
Cu3 0.00281 0.00012 0.00162
Cu4 0.00153 -0.00041 -0.00105
Cu5 -0.01608 -0.00015 0.01430
Cu6 -0.00105 -0.00003 0.00155
Cu7 -0.00010 -0.00453 -0.00098
Cu8 0.00334 -0.00141 -0.00105
Cu9 0.00104 0.00358 0.00237

Cl27 moved by -0.00585 -0.00434 -0.01311
B1 -0.00242 -0.00189 0.00224
B2 0.00224 0.00137 0.00312
Al1 0.00302 0.00030 -0.00246
Al2 -0.00028 -0.00180 -0.00056
Al3 -0.07249 -0.05100 -0.04880
P1 0.00026 -0.00140 -0.00008
P2 -0.00020 -0.00049 0.00232
Cl1 -0.00105 -0.00255 0.00224
Cl2 0.00165 0.00066 -0.00100
Cl3 -0.00038 0.00295 0.00184
Cl4 -0.00072 0.00119 0.00028
Cl5 -0.00033 -0.00076 -0.00086
Cl6 -0.00039 -0.00027 -0.00035
Cl7 -0.00528 -0.00022 0.00202
Cl8 0.00008 -0.00027 0.00122
Cl9 -0.00170 0.00013 -0.00125
Cl10 0.00141 -0.00517 -0.00117
Cl11 -0.00144 0.00058 -0.00045
Cl12 -0.00021 0.00117 0.00090
Cl13 0.00231 -0.00037 -0.00041
Cl14 0.00122 0.00060 -0.00193
Cl15 0.00206 -0.00208 -0.00044
Cl16 0.00015 0.00016 -0.00078
Cl17 -0.00033 0.00002 0.00053
Cl18 0.00015 0.00064 -0.00039
Cl19 0.00104 -0.00070 -0.00061
Cl20 -0.00033 0.00005 0.00058
Cl21 0.00014 0.00009 -0.00817
Cl22 0.00105 0.00227 -0.00194
Cl23 -0.00225 0.00168 0.00224
Cl24 0.00132 0.00204 0.00028
Cl25 0.00017 -0.01104 -0.00297
Cl26 -0.00958 -0.00221 -0.01228
Cl27 0.07177 0.06672 0.08408
Cl28 -0.00284 0.00073 0.00356
Cl29 -0.00073 -0.00247 -0.00093
Cl30 -0.00011 -0.00109 -0.00145
Cl31 -0.00061 0.00032 0.00008
Cl32 -0.00289 -0.00066 -0.00059
Cl33 0.00033 -0.00164 -0.00307
Cl34 -0.00059 -0.00368 -0.00307
Cl35 -0.00049 -0.00159 -0.00027
Cl36 -0.00134 -0.00173 -0.00021
Co1 0.00107 -0.00068 -0.00122
Co2 -0.00154 0.00382 0.00108
Cu1 -0.00038 -0.00005 0.00069
Cu2 -0.00017 0.00060 0.00022
Cu3 0.00125 0.00081 -0.00107
Cu4 0.00105 0.00043 -0.00082
Cu5 0.01538 -0.00066 -0.01112
Cu6 -0.00106 0.00109 0.00087
Cu7 -0.00197 0.00178 -0.00095
Cu8 0.00333 0.00049 -0.00143
Cu9 0.00164 0.00381 0.00273

Cl28 moved by 0.01500 0.00000 0.00000
B1 -0.00241 -0.00068 0.00220
B2 0.00274 0.00005 0.00177
Al1 -0.00155 0.00444 -0.00014
Al2 -0.00571 -0.00363 -0.00270
Al3 0.08739 -0.00892 -0.06613
P1 -0.00022 -0.00141 0.00077
P2 -0.00033 0.00064 0.00024
Cl1 -0.00125 -0.00272 0.00247
Cl2 0.00149 0.00056 -0.00125
Cl3 0.00005 0.00282 0.00161
Cl4 -0.00068 0.00110 0.00012
Cl5 0.00523 -0.00309 0.00516
Cl6 0.00005 -0.00078 -0.00025
Cl7 0.00159 0.00107 0.00061
Cl8 0.00110 -0.00157 0.00190
Cl9 -0.00130 0.00045 -0.00113
Cl10 0.00024 -0.00374 -0.00020
Cl11 0.00130 -0.00102 -0.00025
Cl12 0.01366 0.00580 -0.00062
Cl13 0.00224 -0.00121 -0.00029
Cl14 0.00131 0.00047 -0.00168
Cl15 0.00222 -0.00228 -0.00055
Cl16 -0.00011 -0.00003 -0.00074
Cl17 -0.00037 -0.00032 0.00073
Cl18 -0.00040 -0.00047 0.00018
Cl19 0.00077 -0.00090 -0.00039
Cl20 0.00016 0.00015 0.00114
Cl21 -0.00040 -0.00174 -0.00273
Cl22 0.00089 0.00232 -0.00214
Cl23 -0.00275 0.00135 0.00181
Cl24 0.00134 0.00249 0.00035
Cl25 0.00733 -0.00881 -0.00607
Cl26 0.00005 0.00135 -0.00736
Cl27 0.01615 0.00703 -0.00337
Cl28 -0.14139 -0.00688 0.05902
Cl29 0.00033 0.00092 -0.00002
Cl30 0.00192 0.00639 0.00090
Cl31 -0.00071 0.00077 0.00014
Cl32 -0.00272 -0.00194 0.00038
Cl33 0.00004 -0.00024 0.00212
Cl34 -0.00248 -0.00089 -0.00041
Cl35 -0.00107 -0.00132 0.00044
Cl36 -0.00104 -0.00144 -0.00008
Co1 0.00119 -0.00151 -0.00053
Co2 -0.00120 0.00382 0.00093
Cu1 0.01251 0.01145 0.01099
Cu2 0.00062 0.00099 0.00014
Cu3 0.00138 0.00112 -0.00122
Cu4 0.00121 -0.00019 -0.00086
Cu5 -0.00235 -0.00005 0.00282
Cu6 -0.00071 0.00018 0.00129
Cu7 -0.00071 -0.00257 -0.00119
Cu8 0.00378 -0.00106 -0.00051
Cu9 0.00159 0.00366 0.00263

Cl28 moved by -0.01500 0.00000 0.00000
B1 -0.00130 -0.00320 0.00251
B2 0.00165 0.00100 0.00201
Al1 0.00265 -0.00182 -0.00110
Al2 0.00308 0.00037 0.00289
Al3 -0.09541 0.01248 0.07020
P1 0.00150 -0.00112 -0.00126
P2 -0.00043 -0.00149 -0.00122
Cl1 -0.00077 -0.00307 0.00271
Cl2 0.00173 0.00071 -0.00059
Cl3 -0.00130 0.00293 0.00212
Cl4 -0.00104 0.00097 0.00044
Cl5 -0.00453 0.00040 -0.00718
Cl6 -0.00044 0.00020 -0.00090
Cl7 -0.00199 0.00121 0.00196
Cl8 0.00059 0.00114 0.00020
Cl9 -0.00192 -0.00010 -0.00156
Cl10 -0.00202 -0.00258 -0.00187
Cl11 -0.00269 -0.00174 0.00004
Cl12 -0.01247 -0.00303 0.00216
Cl13 0.00206 0.00086 -0.00042
Cl14 0.00088 0.00084 -0.00265
Cl15 0.00150 -0.00172 -0.00015
Cl16 -0.00025 0.00024 -0.00067
Cl17 -0.00032 0.00036 0.00069
Cl18 0.00015 -0.00002 0.00044
Cl19 -0.00010 -0.00079 0.00051
Cl20 0.00100 0.00060 0.00105
Cl21 -0.00111 -0.00243 -0.00220
Cl22 0.00103 0.00209 -0.00189
Cl23 -0.00224 0.00041 0.00171
Cl24 0.00162 0.00223 0.00013
Cl25 -0.00391 0.00563 0.00239
Cl26 -0.00033 0.00081 0.00567
Cl27 -0.01594 -0.00453 0.00395
Cl28 0.14852 0.00874 -0.06327
Cl29 0.00064 -0.00005 0.00019
Cl30 -0.00173 -0.00717 -0.00444
Cl31 -0.00050 0.00036 0.00033
Cl32 -0.00277 0.00124 -0.00197
Cl33 -0.00190 -0.00252 -0.00316
Cl34 -0.00279 -0.00373 -0.00198
Cl35 -0.00061 -0.00153 -0.00011
Cl36 -0.00095 -0.00159 -0.00016
Co1 0.00093 0.00050 -0.00070
Co2 -0.00109 0.00394 0.00101
Cu1 -0.01339 -0.01090 -0.00859
Cu2 -0.00067 0.00112 0.00078
Cu3 0.00266 -0.00019 0.00177
Cu4 0.00138 0.00020 -0.00100
Cu5 0.00208 -0.00074 0.00031
Cu6 -0.00140 0.00088 0.00114
Cu7 -0.00136 -0.00020 -0.00072
Cu8 0.00290 0.00014 -0.00198
Cu9 0.00109 0.00372 0.00246

Cl28 moved by 0.00571 0.01387 -0.00002
B1 -0.00178 -0.00167 0.00257
B2 0.00250 0.00006 0.00121
Al1 0.00046 0.00301 -0.00008
Al2 -0.00282 -0.00242 -0.00138
Al3 0.02014 0.00821 -0.01567
P1 0.00072 -0.00174 -0.00019
P2 -0.00026 0.00016 -0.00051
Cl1 -0.00089 -0.00272 0.00229
Cl2 0.00158 0.00071 -0.00090
Cl3 -0.00075 0.00291 0.00187
Cl4 -0.00077 0.00122 0.00020
Cl5 0.00290 -0.00167 0.00160
Cl6 -0.00024 -0.00038 -0.00074
Cl7 0.00062 0.00114 0.00100
Cl8 -0.00023 0.00115 -0.00028
Cl9 -0.00150 0.00032 -0.00123
Cl10 -0.00049 -0.00368 -0.00068
Cl11 0.00000 -0.00129 -0.00021
Cl12 0.00776 0.00348 0.00049
Cl13 0.00211 -0.00027 -0.00035
Cl14 0.00108 0.00067 -0.00225
Cl15 0.00185 -0.00192 -0.00046
Cl16 -0.00030 0.00005 -0.00075
Cl17 -0.00035 -0.00015 0.00075
Cl18 -0.00027 -0.00043 0.00038
Cl19 0.00041 -0.00078 -0.00025
Cl20 0.00041 0.00029 0.00109
Cl21 -0.00057 -0.00178 -0.00262
Cl22 0.00085 0.00223 -0.00224
Cl23 -0.00237 0.00128 0.00179
Cl24 0.00147 0.00266 0.00045
Cl25 -0.00198 -0.00034 0.00031
Cl26 0.00100 -0.00107 -0.00628
Cl27 0.01185 0.00335 -0.00226
Cl28 -0.06161 -0.04062 0.00030
Cl29 0.00044 0.00083 -0.00002
Cl30 0.00245 0.01180 0.00223
Cl31 -0.00056 0.00079 0.00014
Cl32 -0.00455 0.00331 -0.00373
Cl33 0.00011 -0.00057 0.00173
Cl34 -0.00139 0.00207 0.00074
Cl35 -0.00111 -0.00136 0.00041
Cl36 -0.00082 -0.00137 0.00004
Co1 0.00096 -0.00141 -0.00054
Co2 -0.00096 0.00369 0.00197
Cu1 0.01983 0.01172 0.01451
Cu2 -0.00013 0.00091 0.00068
Cu3 0.00250 0.00022 0.00046
Cu4 0.00140 -0.00050 -0.00079
Cu5 -0.00148 -0.00011 0.00251
Cu6 -0.00078 -0.00004 0.00135
Cu7 -0.00116 -0.00243 -0.00094
Cu8 0.00334 -0.00107 -0.00038
Cu9 0.00138 0.00358 0.00265

Cl28 moved by -0.00571 -0.01387 0.00002
B1 -0.00193 -0.00223 0.00213
B2 0.00189 0.00101 0.00259
Al1 0.00063 -0.00042 -0.00116
Al2 0.00020 -0.00080 0.00159
Al3 -0.02296 -0.00517 0.01447
P1 0.00055 -0.00079 -0.00030
P2 -0.00049 -0.00101 -0.00047
Cl1 -0.00114 -0.00307 0.00289
Cl2 0.00164 0.00056 -0.00095
Cl3 -0.00049 0.00284 0.00186
Cl4 -0.00095 0.00085 0.00037
Cl5 -0.00225 -0.00098 -0.00374
Cl6 -0.00015 -0.00019 -0.00042
Cl7 -0.00101 0.00114 0.00157
Cl8 0.00196 -0.00160 0.00241
Cl9 -0.00171 0.00001 -0.00146
Cl10 -0.00129 -0.00265 -0.00140
Cl11 -0.00140 -0.00148 0.00000
Cl12 -0.00680 -0.00080 0.00112
Cl13 0.00219 -0.00006 -0.00036
Cl14 0.00110 0.00064 -0.00208
Cl15 0.00186 -0.00207 -0.00023
Cl16 -0.00006 0.00017 -0.00065
Cl17 -0.00034 0.00019 0.00068
Cl18 0.00002 -0.00006 0.00023
Cl19 0.00026 -0.00091 0.00036
Cl20 0.00075 0.00046 0.00111
Cl21 -0.00094 -0.00238 -0.00232
Cl22 0.00107 0.00217 -0.00181
Cl23 -0.00261 0.00049 0.00173
Cl24 0.00149 0.00206 0.00003
Cl25 0.00542 -0.00294 -0.00405
Cl26 -0.00131 0.00326 0.00460
Cl27 -0.01140 -0.00068 0.00274
Cl28 0.06335 0.04340 0.00089
Cl29 0.00054 0.00004 0.00019
Cl30 -0.00223 -0.01230 -0.00570
Cl31 -0.00065 0.00032 0.00034
Cl32 -0.00102 -0.00391 0.00205
Cl33 -0.00197 -0.00218 -0.00276
Cl34 -0.00395 -0.00691 -0.00323
Cl35 -0.00057 -0.00149 -0.00009
Cl36 -0.00118 -0.00167 -0.00028
Co1 0.00116 0.00040 -0.00069
Co2 -0.00133 0.00407 -0.00002
Cu1 -0.02039 -0.01178 -0.01207
Cu2 0.00008 0.00120 0.00024
Cu3 0.00156 0.00071 0.00008
Cu4 0.00118 0.00053 -0.00108
Cu5 0.00120 -0.00067 0.00064
Cu6 -0.00133 0.00110 0.00108
Cu7 -0.00090 -0.00035 -0.00098
Cu8 0.00334 0.00015 -0.00210
Cu9 0.00130 0.00381 0.00245

Cl28 moved by 0.00585 0.00434 0.01311
B1 -0.00154 -0.00240 0.00241
B2 0.00261 -0.00128 0.00094
Al1 0.00005 0.00327 0.00032
Al2 -0.00137 -0.00168 -0.00004
Al3 -0.03420 0.00897 0.03889
P1 0.00070 -0.00119 -0.00072
P2 -0.00045 -0.00074 -0.00149
Cl1 -0.00100 -0.00305 0.00297
Cl2 0.00176 0.00067 -0.00082
Cl3 -0.00078 0.00287 0.00194
Cl4 -0.00087 0.00098 0.00027
Cl5 0.00562 -0.00322 0.00527
Cl6 -0.00018 -0.00052 -0.00050
Cl7 0.00042 0.00108 0.00090
Cl8 0.00121 -0.00112 0.00123
Cl9 -0.00161 0.00014 -0.00135
Cl10 -0.00085 -0.00334 -0.00118
Cl11 -0.00050 -0.00135 -0.00029
Cl12 0.00337 0.00277 0.00085
Cl13 0.00216 0.00019 -0.00040
Cl14 0.00103 0.00076 -0.00232
Cl15 0.00170 -0.00199 -0.00022
Cl16 -0.00030 0.00018 -0.00070
Cl17 -0.00035 0.00012 0.00078
Cl18 -0.00014 -0.00034 0.00055
Cl19 0.00007 -0.00092 0.00018
Cl20 0.00090 0.00052 0.00120
Cl21 -0.00091 -0.00221 -0.00260
Cl22 0.00103 0.00220 -0.00185
Cl23 -0.00248 0.00100 0.00163
Cl24 0.00148 0.00247 0.00029
Cl25 -0.00135 0.00050 -0.00190
Cl26 -0.00585 -0.00071 0.00818
Cl27 0.00703 0.00305 -0.00341
Cl28 -0.00423 -0.03630 -0.07668
Cl29 0.00052 0.00045 0.00002
Cl30 0.00251 0.00908 0.00058
Cl31 -0.00057 0.00079 0.00030
Cl32 -0.00187 -0.00264 0.00047
Cl33 0.00183 0.00101 0.00442
Cl34 -0.00174 0.00123 -0.00005
Cl35 -0.00120 -0.00126 0.00051
Cl36 -0.00059 -0.00095 0.00013
Co1 0.00107 -0.00052 -0.00073
Co2 -0.00120 0.00407 0.00017
Cu1 0.02394 0.01698 0.01632
Cu2 -0.00011 0.00122 0.00053
Cu3 0.00189 0.00036 0.00084
Cu4 0.00146 -0.00046 -0.00082
Cu5 -0.00091 -0.00017 0.00243
Cu6 -0.00095 0.00029 0.00138
Cu7 -0.00119 -0.00191 -0.00061
Cu8 0.00369 -0.00051 -0.00056
Cu9 0.00126 0.00358 0.00234

Cl28 moved by -0.00585 -0.00434 -0.01311
B1 -0.00217 -0.00148 0.00228
B2 0.00176 0.00239 0.00286
Al1 0.00104 -0.00067 -0.00153
Al2 -0.00122 -0.00152 0.00027
Al3 0.03058 -0.00632 -0.04029
P1 0.00057 -0.00133 0.00024
P2 -0.00030 -0.00012 0.00050
Cl1 -0.00103 -0.00273 0.00221
Cl2 0.00146 0.00060 -0.00103
Cl3 -0.00046 0.00288 0.00178
Cl4 -0.00085 0.00109 0.00030
Cl5 -0.00485 0.00050 -0.00726
Cl6 -0.00020 -0.00006 -0.00067
Cl7 -0.00081 0.00120 0.00167
Cl8 0.00050 0.00070 0.00087
Cl9 -0.00160 0.00019 -0.00134
Cl10 -0.00093 -0.00299 -0.00090
Cl11 -0.00092 -0.00143 0.00009
Cl12 -0.00255 -0.00009 0.00078
Cl13 0.00214 -0.00053 -0.00031
Cl14 0.00116 0.00055 -0.00201
Cl15 0.00202 -0.00201 -0.00048
Cl16 -0.00006 0.00004 -0.00071
Cl17 -0.00034 -0.00007 0.00065
Cl18 -0.00011 -0.00015 0.00006
Cl19 0.00060 -0.00078 -0.00006
Cl20 0.00026 0.00024 0.00099
Cl21 -0.00060 -0.00196 -0.00234
Cl22 0.00089 0.00220 -0.00219
Cl23 -0.00250 0.00076 0.00189
Cl24 0.00148 0.00225 0.00019
Cl25 0.00479 -0.00377 -0.00186
Cl26 0.00540 0.00281 -0.00969
Cl27 -0.00637 -0.00038 0.00389
Cl28 0.00649 0.03907 0.07818
Cl29 0.00046 0.00042 0.00016
Cl30 -0.00229 -0.00969 -0.00412
Cl31 -0.00064 0.00032 0.00018
Cl32 -0.00364 0.00198 -0.00208
Cl33 -0.00383 -0.00386 -0.00567
Cl34 -0.00357 -0.00599 -0.00236
Cl35 -0.00047 -0.00159 -0.00019
Cl36 -0.00141 -0.00210 -0.00038
Co1 0.00105 -0.00049 -0.00050
Co2 -0.00109 0.00368 0.00178
Cu1 -0.02419 -0.01638 -0.01418
Cu2 0.00006 0.00089 0.00040
Cu3 0.00217 0.00057 -0.00030
Cu4 0.00112 0.00050 -0.00105
Cu5 0.00063 -0.00061 0.00074
Cu6 -0.00116 0.00078 0.00105
Cu7 -0.00086 -0.00087 -0.00131
Cu8 0.00299 -0.00042 -0.00194
Cu9 0.00142 0.00380 0.00275

Cl29 moved by 0.01500 0.00000 0.00000
B1 -0.00403 -0.00129 0.00129
B2 0.00343 0.00000 0.00448
Al1 -0.00048 0.00154 0.00038
Al2 -0.00196 -0.00146 0.00013
Al3 -0.00157 0.00132 -0.00086
P1 0.00051 -0.00121 -0.00006
P2 -0.00073 -0.00010 -0.00176
Cl1 -0.00124 -0.00285 0.00285
Cl2 0.00164 0.00067 -0.00100
Cl3 -0.00050 0.00281 0.00184
Cl4 -0.00084 0.00112 0.00021
Cl5 0.00069 -0.00204 -0.00113
Cl6 -0.00019 -0.00025 -0.00077
Cl7 0.00126 0.00032 -0.00012
Cl8 0.00104 -0.00016 0.00098
Cl9 -0.00145 0.00023 -0.00149
Cl10 -0.00082 -0.00330 -0.00096
Cl11 -0.00049 -0.00133 -0.00021
Cl12 0.00063 0.00129 0.00087
Cl13 0.00245 -0.00057 -0.00039
Cl14 0.00597 0.00168 -0.00162
Cl15 0.00866 -0.00112 0.00478
Cl16 0.00110 0.00052 -0.00036
Cl17 -0.00029 -0.00030 0.00109
Cl18 0.00039 -0.00016 0.00134
Cl19 0.00036 -0.00089 0.00013
Cl20 0.00050 0.00033 0.00115
Cl21 -0.00072 -0.00213 -0.00236
Cl22 0.00101 0.00232 -0.00208
Cl23 0.00069 0.00134 0.00163
Cl24 -0.00067 0.00316 -0.00267
Cl25 0.00165 -0.00139 -0.00184
Cl26 -0.00021 0.00106 -0.00070
Cl27 0.00068 0.00298 0.00091
Cl28 0.00178 0.00198 0.00106
Cl29 -0.08007 -0.00578 -0.01720
Cl30 0.00045 -0.00303 -0.00172
Cl31 0.00336 -0.00274 -0.00319
Cl32 -0.00295 0.00158 -0.00072
Cl33 -0.00122 -0.00114 -0.00067
Cl34 0.00945 0.00227 -0.00605
Cl35 -0.00095 -0.00146 -0.00026
Cl36 0.00036 -0.00030 -0.00498
Co1 0.00066 -0.00070 -0.00121
Co2 -0.00112 0.00292 0.00012
Cu1 -0.00130 -0.00031 0.00062
Cu2 -0.00013 0.00084 0.00033
Cu3 0.00210 -0.00013 0.00052
Cu4 0.00426 -0.00043 -0.00190
Cu5 0.00018 -0.00013 0.00161
Cu6 0.00143 0.00379 -0.00998
Cu7 0.03969 0.00624 0.03354
Cu8 0.00580 -0.00900 0.00366
Cu9 0.00178 0.00340 0.00274

Cl29 moved by -0.01500 0.00000 0.00000
B1 0.00035 -0.00263 0.00342
B2 0.00097 0.00107 -0.00069
Al1 0.00158 0.00108 -0.00161
Al2 -0.00067 -0.00177 0.00009
Al3 -0.00177 0.00149 0.00000
P1 0.00076 -0.00133 -0.00043
P2 -0.00002 -0.00076 0.00080
Cl1 -0.00078 -0.00293 0.00233
Cl2 0.00158 0.00060 -0.00084
Cl3 -0.00075 0.00294 0.00189
Cl4 -0.00088 0.00096 0.00035
Cl5 -0.00006 -0.00063 -0.00104
Cl6 -0.00019 -0.00034 -0.00039
Cl7 -0.00166 0.00198 0.00271
Cl8 0.00065 -0.00027 0.00112
Cl9 -0.00177 0.00011 -0.00120
Cl10 -0.00095 -0.00303 -0.00112
Cl11 -0.00092 -0.00145 0.00000
Cl12 0.00020 0.00139 0.00076
Cl13 0.00185 0.00024 -0.00033
Cl14 -0.00394 -0.00042 -0.00269
Cl15 -0.00514 -0.00291 -0.00569
Cl16 -0.00147 -0.00030 -0.00105
Cl17 -0.00040 0.00034 0.00033
Cl18 -0.00065 -0.00034 -0.00074
Cl19 0.00031 -0.00080 -0.00002
Cl20 0.00066 0.00043 0.00104
Cl21 -0.00078 -0.00204 -0.00257
Cl22 0.00091 0.00207 -0.00197
Cl23 -0.00562 0.00044 0.00195
Cl24 0.00363 0.00159 0.00322
Cl25 0.00181 -0.00189 -0.00190
Cl26 -0.00014 0.00109 -0.00097
Cl27 0.00000 -0.00029 -0.00046
Cl28 0.00209 0.00195 0.00086
Cl29 0.07755 0.00630 0.01554
Cl30 -0.00029 0.00226 -0.00186
Cl31 -0.00452 0.00380 0.00360
Cl32 -0.00253 -0.00226 -0.00087
Cl33 -0.00064 -0.00161 -0.00033
Cl34 -0.01437 -0.00674 0.00353
Cl35 -0.00073 -0.00139 0.00058
Cl36 -0.00232 -0.00269 0.00463
Co1 0.00143 -0.00030 0.00000
Co2 -0.00118 0.00486 0.00184
Cu1 -0.00098 -0.00050 0.00069
Cu2 0.00009 0.00128 0.00060
Cu3 0.00195 0.00107 0.00002
Cu4 -0.00160 0.00042 0.00002
Cu5 -0.00047 -0.00065 0.00156
Cu6 -0.00311 -0.00264 0.01190
Cu7 -0.03886 -0.00861 -0.03292
Cu8 0.00088 0.00780 -0.00602
Cu9 0.00090 0.00398 0.00235

Cl29 moved by 0.00571 0.01387 -0.00002
B1 -0.00204 -0.00085 0.00147
B2 0.00215 -0.00049 0.00326
Al1 0.00113 0.00092 -0.00112
Al2 -0.00089 -0.00197 0.00050
Al3 -0.00362 0.00022 -0.00079
P1 0.00076 -0.00089 -0.00066
P2 -0.00017 -0.00039 0.00074
Cl1 -0.00113 -0.00304 0.00276
Cl2 0.00166 0.00047 -0.00068
Cl3 -0.00069 0.00287 0.00196
Cl4 -0.00092 0.00089 0.00039
Cl5 0.00000 -0.00059 -0.00130
Cl6 -0.00025 -0.00025 -0.00051
Cl7 -0.00072 0.00123 0.00182
Cl8 0.00079 -0.00021 0.00110
Cl9 -0.00167 0.00028 -0.00146
Cl10 -0.00107 -0.00294 -0.00124
Cl11 -0.00062 -0.00126 -0.00019
Cl12 0.00033 0.00143 0.00075
Cl13 0.00238 -0.00068 -0.00035
Cl14 0.00445 0.00100 -0.00164
Cl15 0.00506 -0.00251 0.00247
Cl16 -0.00011 0.00003 -0.00057
Cl17 -0.00051 0.00059 0.00019
Cl18 -0.00032 0.00001 -0.00094
Cl19 0.00027 -0.00085 0.00009
Cl20 0.00044 0.00035 0.00086
Cl21 -0.00072 -0.00221 -0.00234
Cl22 0.00121 0.00223 -0.00177
Cl23 -0.00036 0.00009 0.00162
Cl24 -0.00012 0.00074 0.00043
Cl25 0.00186 -0.00104 -0.00190
Cl26 0.00007 0.00117 -0.00068
Cl27 0.00221 0.00464 0.00190
Cl28 0.00233 0.00218 0.00074
Cl29 -0.03565 -0.04143 0.03073
Cl30 -0.00312 0.00411 -0.00401
Cl31 -0.00435 0.00296 0.00237
Cl32 0.00156 0.00778 0.00221
Cl33 -0.00112 -0.00113 -0.00050
Cl34 0.00623 0.00016 -0.00466
Cl35 -0.00059 -0.00139 -0.00021
Cl36 0.00149 -0.00051 -0.00478
Co1 0.00045 -0.00054 -0.00128
Co2 -0.00167 0.00473 -0.00038
Cu1 -0.00110 -0.00077 0.00071
Cu2 -0.00020 0.00089 0.00037
Cu3 0.00157 0.00028 0.00095
Cu4 0.00164 0.00069 -0.00082
Cu5 0.00014 -0.00051 0.00119
Cu6 0.00984 0.01275 -0.03858
Cu7 0.01195 0.00088 0.01343
Cu8 0.00058 0.00569 -0.00405
Cu9 0.00120 0.00421 0.00242

Cl29 moved by -0.00571 -0.01387 0.00002
B1 -0.00166 -0.00305 0.00322
B2 0.00222 0.00154 0.00052
Al1 -0.00004 0.00171 -0.00010
Al2 -0.00173 -0.00126 -0.00027
Al3 0.00025 0.00257 -0.00008
P1 0.00051 -0.00165 0.00016
P2 -0.00058 -0.00047 -0.00170
Cl1 -0.00090 -0.00275 0.00242
Cl2 0.00157 0.00080 -0.00116
Cl3 -0.00056 0.00288 0.00177
Cl4 -0.00080 0.00119 0.00017
Cl5 0.00063 -0.00208 -0.00087
Cl6 -0.00013 -0.00033 -0.00064
Cl7 0.00033 0.00105 0.00074
Cl8 0.00091 -0.00022 0.00099
Cl9 -0.00155 0.00007 -0.00123
Cl10 -0.00071 -0.00339 -0.00084
Cl11 -0.00079 -0.00151 -0.00001
Cl12 0.00050 0.00125 0.00088
Cl13 0.00192 0.00035 -0.00036
Cl14 -0.00232 0.00031 -0.00268
Cl15 -0.00138 -0.00145 -0.00319
Cl16 -0.00026 0.00018 -0.00084
Cl17 -0.00019 -0.00052 0.00123
Cl18 0.00006 -0.00049 0.00152
Cl19 0.00040 -0.00085 0.00002
Cl20 0.00071 0.00040 0.00133
Cl21 -0.00079 -0.00197 -0.00259
Cl22 0.00071 0.00217 -0.00228
Cl23 -0.00463 0.00166 0.00192
Cl24 0.00308 0.00405 0.00011
Cl25 0.00160 -0.00223 -0.00185
Cl26 -0.00042 0.00098 -0.00098
Cl27 -0.00148 -0.00187 -0.00140
Cl28 0.00155 0.00175 0.00118
Cl29 0.03547 0.04299 -0.03167
Cl30 0.00335 -0.00492 0.00048
Cl31 0.00318 -0.00186 -0.00192
Cl32 -0.00718 -0.00876 -0.00390
Cl33 -0.00072 -0.00163 -0.00050
Cl34 -0.01138 -0.00478 0.00223
Cl35 -0.00108 -0.00146 0.00053
Cl36 -0.00342 -0.00252 0.00444
Co1 0.00166 -0.00046 0.00007
Co2 -0.00062 0.00301 0.00233
Cu1 -0.00117 -0.00004 0.00061
Cu2 0.00015 0.00122 0.00055
Cu3 0.00248 0.00063 -0.00042
Cu4 0.00094 -0.00066 -0.00104
Cu5 -0.00042 -0.00027 0.00197
Cu6 -0.01180 -0.01140 0.04155
Cu7 -0.01353 -0.00395 -0.01487
Cu8 0.00659 -0.00718 0.00180
Cu9 0.00148 0.00319 0.00267

Cl29 moved by 0.00585 0.00434 0.01311
B1 -0.00369 -0.00190 0.00347
B2 0.00401 0.00089 0.00402
Al1 0.00059 0.00174 -0.00113
Al2 -0.00173 -0.00176 0.00046
Al3 -0.00218 0.00109 -0.00087
P1 0.00050 -0.00062 -0.00068
P2 -0.00057 -0.00014 -0.00209
Cl1 -0.00102 -0.00273 0.00326
Cl2 0.00176 0.00047 -0.00046
Cl3 -0.00048 0.00273 0.00186
Cl4 -0.00083 0.00108 0.00022
Cl5 0.00043 -0.00174 -0.00079
Cl6 -0.00011 -0.00042 -0.00034
Cl7 -0.00114 0.00194 0.00219
Cl8 0.00089 -0.00023 0.00113
Cl9 -0.00159 0.00030 -0.00156
Cl10 -0.00088 -0.00313 -0.00110
Cl11 -0.00050 -0.00133 -0.00029
Cl12 0.00057 0.00139 0.00075
Cl13 0.00239 -0.00044 -0.00052
Cl14 0.00165 0.00100 -0.00294
Cl15 0.01021 -0.00127 0.00466
Cl16 0.00051 0.00036 -0.00092
Cl17 -0.00021 -0.00034 0.00101
Cl18 0.00024 -0.00017 0.00191
Cl19 0.00033 -0.00081 -0.00006
Cl20 0.00045 0.00034 0.00110
Cl21 -0.00073 -0.00211 -0.00227
Cl22 0.00115 0.00235 -0.00172
Cl23 0.00305 0.00143 0.00634
Cl24 -0.00044 -0.00048 0.00297
Cl25 0.00171 -0.00125 -0.00192
Cl26 -0.00014 0.00109 -0.00062
Cl27 0.00138 0.00397 0.00139
Cl28 0.00192 0.00197 0.00091
Cl29 -0.04711 0.02143 -0.13218
Cl30 0.00067 -0.00387 0.00156
Cl31 -0.00249 0.00134 0.00120
Cl32 -0.00091 0.00446 -0.00023
Cl33 -0.00112 -0.00151 -0.00069
Cl34 0.00372 -0.00055 -0.00326
Cl35 -0.00144 -0.00148 0.00000
Cl36 -0.00538 -0.00412 0.00423
Co1 0.00126 -0.00060 -0.00128
Co2 -0.00162 0.00271 -0.00037
Cu1 -0.00131 -0.00013 0.00068
Cu2 -0.00084 0.00040 0.00003
Cu3 0.00167 0.00018 0.00066
Cu4 0.00250 0.00006 -0.00097
Cu5 -0.00012 -0.00021 0.00140
Cu6 -0.02126 -0.02153 0.08500
Cu7 0.04576 0.00818 0.02771
Cu8 0.00914 -0.01139 -0.00339
Cu9 0.00134 0.00336 0.00254

Cl29 moved by -0.00585 -0.00434 -0.01311
B1 0.00004 -0.00200 0.00118
B2 0.00031 0.00016 -0.00033
Al1 0.00049 0.00088 -0.00009
Al2 -0.00089 -0.00147 -0.00024
Al3 -0.00115 0.00172 0.00002
P1 0.00077 -0.00191 0.00018
P2 -0.00018 -0.00073 0.00115
Cl1 -0.00101 -0.00307 0.00189
Cl2 0.00146 0.00079 -0.00138
Cl3 -0.00076 0.00302 0.00186
Cl4 -0.00089 0.00099 0.00034
Cl5 0.00021 -0.00092 -0.00139
Cl6 -0.00027 -0.00017 -0.00082
Cl7 0.00075 0.00035 0.00038
Cl8 0.00081 -0.00020 0.00096
Cl9 -0.00163 0.00005 -0.00113
Cl10 -0.00090 -0.00320 -0.00098
Cl11 -0.00092 -0.00145 0.00009
Cl12 0.00026 0.00129 0.00088
Cl13 0.00190 0.00012 -0.00018
Cl14 0.00055 0.00031 -0.00138
Cl15 -0.00687 -0.00274 -0.00555
Cl16 -0.00090 -0.00015 -0.00047
Cl17 -0.00048 0.00039 0.00041
Cl18 -0.00050 -0.00033 -0.00132
Cl19 0.00033 -0.00088 0.00017
Cl20 0.00071 0.00041 0.00109
Cl21 -0.00078 -0.00207 -0.00266
Cl22 0.00076 0.00204 -0.00234
Cl23 -0.00790 0.00035 -0.00262
Cl24 0.00330 0.00517 -0.00232
Cl25 0.00175 -0.00203 -0.00182
Cl26 -0.00021 0.00106 -0.00105
Cl27 -0.00069 -0.00123 -0.00093
Cl28 0.00195 0.00196 0.00101
Cl29 0.04639 -0.01932 0.12777
Cl30 -0.00048 0.00311 -0.00514
Cl31 0.00128 -0.00022 -0.00071
Cl32 -0.00461 -0.00524 -0.00135
Cl33 -0.00072 -0.00124 -0.00030
Cl34 -0.00891 -0.00408 0.00087
Cl35 -0.00022 -0.00137 0.00034
Cl36 0.00351 0.00117 -0.00452
Co1 0.00086 -0.00040 0.00009
Co2 -0.00065 0.00510 0.00236
Cu1 -0.00097 -0.00068 0.00064
Cu2 0.00078 0.00171 0.00092
Cu3 0.00240 0.00076 -0.00013
Cu4 0.00009 -0.00005 -0.00091
Cu5 -0.00016 -0.00056 0.00177
Cu6 0.01785 0.02084 -0.07936
Cu7 -0.04455 -0.01071 -0.02822
Cu8 -0.00261 0.01064 0.00076
Cu9 0.00132 0.00404 0.00255

Cl30 moved by 0.01500 0.00000 0.00000
B1 -0.00249 -0.00201 0.00224
B2 0.00239 0.00033 0.00185
Al1 -0.00007 0.00259 0.00017
Al2 -0.00388 -0.00070 -0.00008
Al3 -0.00145 -0.00011 -0.00008
P1 -0.00046 -0.00273 -0.00016
P2 -0.00092 -0.00008 -0.00028
Cl1 -0.00129 -0.00291 0.00280
Cl2 0.00194 0.00090 -0.00048
Cl3 -0.00030 0.00289 0.00176
Cl4 0.00194 0.00226 0.00197
Cl5 0.00109 -0.00536 0.00027
Cl6 0.00007 -0.00073 -0.00056
Cl7 0.00022 0.00089 0.00103
Cl8 0.00080 -0.00032 0.00094
Cl9 0.00428 0.00114 -0.00311
Cl10 -0.00039 -0.00344 -0.00062
Cl11 0.00019 -0.00145 -0.00041
Cl12 0.00509 -0.00132 -0.00325
Cl13 0.00229 -0.00025 -0.00035
Cl14 0.00135 0.00066 -0.00205
Cl15 0.00208 -0.00209 -0.00047
Cl16 0.00018 0.00025 -0.00068
Cl17 -0.00028 -0.00027 0.00084
Cl18 -0.00017 0.00009 -0.00025
Cl19 0.00137 -0.00104 -0.00032
Cl20 0.00061 0.00037 0.00116
Cl21 -0.00072 -0.00236 -0.00250
Cl22 0.00096 0.00218 -0.00195
Cl23 -0.00284 0.00175 0.00212
Cl24 0.00374 -0.00094 -0.00319
Cl25 0.00671 0.00044 -0.00182
Cl26 -0.00036 0.00123 -0.00106
Cl27 0.00057 0.00164 0.00025
Cl28 0.00379 0.00377 0.00231
Cl29 0.00085 -0.00320 0.00179
Cl30 -0.02694 0.02339 -0.00604
Cl31 0.00076 0.00005 -0.00274
Cl32 -0.00023 0.00008 0.00230
Cl33 -0.00101 -0.00121 -0.00045
Cl34 -0.00273 -0.00234 -0.00122
Cl35 -0.00096 -0.00140 0.00025
Cl36 -0.00106 -0.00149 -0.00011
Co1 0.00207 0.00018 -0.00031
Co2 -0.00114 0.00457 0.00015
Cu1 -0.00029 -0.01576 -0.00277
Cu2 0.00009 0.00103 0.00032
Cu3 0.00123 0.00070 -0.00018
Cu4 0.00173 -0.00035 -0.00066
Cu5 -0.00033 -0.00020 0.00162
Cu6 -0.00112 0.00073 0.00138
Cu7 -0.00080 -0.00195 -0.00082
Cu8 0.00235 -0.00162 0.00863
Cu9 0.00147 0.00351 0.00282

Cl30 moved by -0.01500 0.00000 0.00000
B1 -0.00121 -0.00191 0.00246
B2 0.00200 0.00073 0.00194
Al1 0.00116 0.00003 -0.00139
Al2 0.00125 -0.00250 0.00031
Al3 -0.00192 0.00293 -0.00075
P1 0.00173 0.00018 -0.00034
P2 0.00017 -0.00078 -0.00071
Cl1 -0.00073 -0.00287 0.00237
Cl2 0.00129 0.00037 -0.00135
Cl3 -0.00095 0.00286 0.00197
Cl4 -0.00359 -0.00017 -0.00134
Cl5 -0.00047 0.00268 -0.00241
Cl6 -0.00046 0.00014 -0.00060
Cl7 -0.00061 0.00139 0.00153
Cl8 0.00091 -0.00010 0.00115
Cl9 -0.00724 -0.00074 0.00034
Cl10 -0.00139 -0.00289 -0.00146
Cl11 -0.00160 -0.00132 0.00020
Cl12 -0.00423 0.00398 0.00483
Cl13 0.00201 -0.00008 -0.00036
Cl14 0.00084 0.00066 -0.00229
Cl15 0.00163 -0.00190 -0.00023
Cl16 -0.00055 -0.00004 -0.00073
Cl17 -0.00041 0.00031 0.00059
Cl18 -0.00009 -0.00058 0.00086
Cl19 -0.00069 -0.00066 0.00045
Cl20 0.00055 0.00039 0.00103
Cl21 -0.00078 -0.00181 -0.00243
Cl22 0.00096 0.00221 -0.00209
Cl23 -0.00215 0.00001 0.00139
Cl24 -0.00085 0.00576 0.00375
Cl25 -0.00347 -0.00382 -0.00192
Cl26 0.00001 0.00092 -0.00060
Cl27 0.00011 0.00103 0.00019
Cl28 0.00014 0.00020 -0.00037
Cl29 0.00011 0.00410 -0.00160
Cl30 0.02716 -0.02402 0.00193
Cl31 -0.00198 0.00107 0.00325
Cl32 -0.00528 -0.00076 -0.00392
Cl33 -0.00084 -0.00154 -0.00055
Cl34 -0.00255 -0.00230 -0.00117
Cl35 -0.00072 -0.00145 0.00007
Cl36 -0.00093 -0.00155 -0.00013
Co1 0.00003 -0.00120 -0.00092
Co2 -0.00115 0.00319 0.00181
Cu1 -0.00232 0.01496 0.00408
Cu2 -0.00014 0.00109 0.00060
Cu3 0.00283 0.00023 0.00073
Cu4 0.00086 0.00037 -0.00119
Cu5 0.00004 -0.00058 0.00155
Cu6 -0.00096 0.00031 0.00103
Cu7 -0.00126 -0.00085 -0.00110
Cu8 0.00454 0.00045 -0.01070
Cu9 0.00121 0.00387 0.00227

Cl30 moved by 0.00571 0.01387 -0.00002
B1 -0.00190 -0.00267 0.00226
B2 0.00225 -0.00028 0.00256
Al1 0.00153 -0.00179 -0.00190
Al2 -0.00012 0.00086 0.00033
Al3 -0.00525 0.00024 0.00110
P1 0.00071 -0.00062 -0.00063
P2 -0.00107 -0.00008 -0.00006
Cl1 -0.00098 -0.00287 0.00265
Cl2 0.00167 0.00056 -0.00074
Cl3 -0.00055 0.00287 0.00191
Cl4 -0.00012 0.00050 0.00126
Cl5 -0.00284 0.00688 -0.00283
Cl6 -0.00060 0.00083 -0.00143
Cl7 -0.00075 0.00161 0.00170
Cl8 0.00113 0.00024 0.00117
Cl9 0.00199 -0.00044 -0.00239
Cl10 -0.00094 -0.00327 -0.00110
Cl11 -0.00068 -0.00167 -0.00010
Cl12 -0.00294 0.00407 0.00304
Cl13 0.00216 0.00014 -0.00034
Cl14 0.00109 0.00076 -0.00227
Cl15 0.00184 -0.00203 -0.00038
Cl16 0.00005 0.00025 -0.00069
Cl17 -0.00013 -0.00023 0.00052
Cl18 0.00003 -0.00044 -0.00047
Cl19 0.00069 -0.00077 0.00072
Cl20 0.00085 0.00038 0.00110
Cl21 -0.00083 -0.00152 -0.00241
Cl22 0.00122 0.00212 -0.00154
Cl23 -0.00143 0.00425 0.00322
Cl24 -0.00110 0.00483 0.00331
Cl25 0.00554 -0.00101 -0.00181
Cl26 0.00017 0.00144 -0.00132
Cl27 0.00129 0.00216 0.00036
Cl28 0.00882 0.01199 0.00539
Cl29 -0.00185 0.00461 -0.00372
Cl30 0.01111 -0.09419 0.01150
Cl31 -0.00080 0.00060 -0.00233
Cl32 -0.00198 -0.00051 0.00002
Cl33 -0.00098 -0.00088 -0.00045
Cl34 -0.00276 -0.00200 -0.00169
Cl35 -0.00069 -0.00137 -0.00007
Cl36 -0.00088 -0.00134 -0.00027
Co1 0.00086 -0.00164 -0.00198
Co2 -0.00142 0.00422 0.00052
Cu1 -0.01653 0.04889 0.01109
Cu2 -0.00075 0.00070 0.00030
Cu3 0.00164 0.00093 -0.00013
Cu4 0.00180 0.00013 -0.00098
Cu5 -0.00019 -0.00062 0.00170
Cu6 -0.00152 0.00041 0.00233
Cu7 -0.00003 0.00034 -0.00135
Cu8 0.00286 0.01081 -0.02747
Cu9 0.00131 0.00360 0.00283

Cl30 moved by -0.00571 -0.01387 0.00002
B1 -0.00181 -0.00124 0.00244
B2 0.00214 0.00133 0.00124
Al1 -0.00043 0.00437 0.00069
Al2 -0.00245 -0.00404 -0.00008
Al3 0.00189 0.00255 -0.00194
P1 0.00057 -0.00189 0.00013
P2 0.00032 -0.00078 -0.00092
Cl1 -0.00104 -0.00292 0.00254
Cl2 0.00155 0.00070 -0.00110
Cl3 -0.00069 0.00288 0.00182
Cl4 -0.00161 0.00156 -0.00069
Cl5 0.00354 -0.00965 0.00073
Cl6 0.00021 -0.00141 0.00027
Cl7 0.00036 0.00068 0.00086
Cl8 0.00058 -0.00066 0.00092
Cl9 -0.00512 0.00075 -0.00033
Cl10 -0.00084 -0.00306 -0.00099
Cl11 -0.00075 -0.00111 -0.00010
Cl12 0.00376 -0.00143 -0.00143
Cl13 0.00214 -0.00046 -0.00037
Cl14 0.00110 0.00056 -0.00207
Cl15 0.00186 -0.00197 -0.00031
Cl16 -0.00040 -0.00003 -0.00072
Cl17 -0.00058 0.00030 0.00091
Cl18 -0.00028 -0.00007 0.00112
Cl19 0.00001 -0.00092 -0.00066
Cl20 0.00029 0.00036 0.00109
Cl21 -0.00068 -0.00265 -0.00252
Cl22 0.00070 0.00228 -0.00249
Cl23 -0.00351 -0.00231 0.00037
Cl24 0.00401 -0.00009 -0.00278
Cl25 -0.00217 -0.00228 -0.00194
Cl26 -0.00051 0.00071 -0.00035
Cl27 -0.00061 0.00052 0.00008
Cl28 -0.00511 -0.00830 -0.00363
Cl29 0.00275 -0.00364 0.00385
Cl30 -0.01221 0.09729 -0.01347
Cl31 -0.00041 0.00049 0.00280
Cl32 -0.00350 -0.00017 -0.00161
Cl33 -0.00087 -0.00187 -0.00055
Cl34 -0.00253 -0.00263 -0.00071
Cl35 -0.00099 -0.00148 0.00039
Cl36 -0.00111 -0.00169 0.00002
Co1 0.00126 0.00061 0.00073
Co2 -0.00087 0.00354 0.00141
Cu1 0.01584 -0.05328 -0.01071
Cu2 0.00068 0.00140 0.00062
Cu3 0.00241 0.00000 0.00068
Cu4 0.00079 -0.00011 -0.00089
Cu5 -0.00010 -0.00016 0.00147
Cu6 -0.00059 0.00063 0.00011
Cu7 -0.00200 -0.00312 -0.00059
Cu8 0.00364 -0.01188 0.02439
Cu9 0.00137 0.00378 0.00226

Cl30 moved by 0.00585 0.00434 0.01311
B1 -0.00197 -0.00173 0.00239
B2 0.00241 0.00063 0.00125
Al1 -0.00009 0.00310 -0.00019
Al2 -0.00127 -0.00084 0.00101
Al3 -0.00247 0.00142 0.00136
P1 -0.00113 -0.00408 -0.00063
P2 0.00145 -0.00096 -0.00177
Cl1 -0.00118 -0.00285 0.00307
Cl2 0.00214 0.00099 0.00016
Cl3 -0.00014 0.00305 0.00171
Cl4 0.00321 0.00348 0.00235
Cl5 0.00151 -0.00433 0.00105
Cl6 -0.00017 -0.00071 0.00019
Cl7 0.00015 0.00094 0.00107
Cl8 0.00084 -0.00034 0.00094
Cl9 -0.00052 0.00023 -0.00220
Cl10 -0.00082 -0.00321 -0.00126
Cl11 -0.00048 -0.00145 -0.00028
Cl12 -0.00283 0.00309 0.00263
Cl13 0.00219 -0.00034 -0.00036
Cl14 0.00119 0.00059 -0.00217
Cl15 0.00192 -0.00218 -0.00035
Cl16 -0.00020 0.00009 -0.00076
Cl17 -0.00066 0.00041 0.00086
Cl18 -0.00036 -0.00041 0.00170
Cl19 -0.00049 0.00003 -0.00054
Cl20 -0.00014 0.00023 0.00116
Cl21 -0.00075 -0.00207 -0.00244
Cl22 0.00141 0.00233 -0.00144
Cl23 -0.00202 0.00286 0.00184
Cl24 -0.00034 0.00382 0.00118
Cl25 0.00391 -0.00096 -0.00251
Cl26 -0.00029 0.00111 -0.00134
Cl27 0.00062 0.00140 0.00006
Cl28 0.00691 0.00838 0.00311
Cl29 -0.00006 -0.00141 0.00341
Cl30 -0.00722 -0.01152 -0.07913
Cl31 -0.00282 -0.00082 0.00612
Cl32 0.00233 0.00021 0.00512
Cl33 -0.00092 -0.00142 -0.00036
Cl34 -0.00258 -0.00233 -0.00104
Cl35 -0.00106 -0.00143 0.00042
Cl36 -0.00105 -0.00152 0.00015
Co1 0.00123 -0.00114 -0.00099
Co2 -0.00148 0.00494 -0.00054
Cu1 -0.01058 0.02748 0.00406
Cu2 -0.00016 0.00094 0.00015
Cu3 0.00130 0.00055 0.00050
Cu4 0.00128 -0.00012 -0.00043
Cu5 -0.00027 -0.00032 0.00168
Cu6 0.00025 -0.00033 0.00034
Cu7 -0.00122 -0.00184 -0.00081
Cu8 0.01027 -0.02553 0.04851
Cu9 0.00126 0.00389 0.00198

Cl30 moved by -0.00585 -0.00434 -0.01311
B1 -0.00173 -0.00217 0.00231
B2 0.00198 0.00045 0.00252
Al1 0.00118 -0.00050 -0.00104
Al2 -0.00135 -0.00238 -0.00077
Al3 -0.00087 0.00138 -0.00221
P1 0.00236 0.00147 0.00013
P2 -0.00217 0.00009 0.00076
Cl1 -0.00084 -0.00293 0.00211
Cl2 0.00110 0.00029 -0.00198
Cl3 -0.00109 0.00271 0.00200
Cl4 -0.00476 -0.00134 -0.00169
Cl5 -0.00089 0.00171 -0.00325
Cl6 -0.00021 0.00013 -0.00136
Cl7 -0.00053 0.00134 0.00149
Cl8 0.00087 -0.00007 0.00115
Cl9 -0.00271 0.00010 -0.00050
Cl10 -0.00095 -0.00313 -0.00082
Cl11 -0.00093 -0.00132 0.00008
Cl12 0.00368 -0.00041 -0.00101
Cl13 0.00211 0.00001 -0.00035
Cl14 0.00099 0.00072 -0.00216
Cl15 0.00179 -0.00181 -0.00035
Cl16 -0.00016 0.00013 -0.00064
Cl17 -0.00004 -0.00036 0.00057
Cl18 0.00010 -0.00008 -0.00105
Cl19 0.00115 -0.00170 0.00064
Cl20 0.00127 0.00052 0.00103
Cl21 -0.00076 -0.00210 -0.00249
Cl22 0.00051 0.00207 -0.00261
Cl23 -0.00294 -0.00103 0.00168
Cl24 0.00327 0.00092 -0.00071
Cl25 -0.00047 -0.00233 -0.00122
Cl26 -0.00006 0.00104 -0.00033
Cl27 0.00006 0.00127 0.00038
Cl28 -0.00310 -0.00452 -0.00121
Cl29 0.00106 0.00227 -0.00321
Cl30 0.00707 0.00925 0.07821
Cl31 0.00168 0.00196 -0.00575
Cl32 -0.00797 -0.00092 -0.00688
Cl33 -0.00092 -0.00134 -0.00064
Cl34 -0.00271 -0.00231 -0.00134
Cl35 -0.00062 -0.00143 -0.00010
Cl36 -0.00094 -0.00152 -0.00039
Co1 0.00090 0.00012 -0.00024
Co2 -0.00082 0.00279 0.00249
Cu1 0.00865 -0.02870 -0.00248
Cu2 0.00010 0.00117 0.00077
Cu3 0.00277 0.00037 0.00003
Cu4 0.00132 0.00014 -0.00144
Cu5 -0.00001 -0.00046 0.00149
Cu6 -0.00232 0.00136 0.00211
Cu7 -0.00083 -0.00095 -0.00108
Cu8 -0.00365 0.02655 -0.05376
Cu9 0.00142 0.00350 0.00311

Cl31 moved by 0.01500 0.00000 0.00000
B1 -0.00444 -0.00420 -0.00016
B2 0.00303 -0.00016 0.00209
Al1 0.00103 0.00059 0.00041
Al2 -0.00211 0.00059 0.00020
Al3 -0.00168 0.00112 -0.00043
P1 0.00092 -0.00142 -0.00154
P2 -0.00092 0.00057 -0.00071
Cl1 0.00406 -0.00273 0.00677
Cl2 0.00247 0.00200 0.00136
Cl3 -0.00101 0.00306 0.00231
Cl4 -0.00055 0.00133 0.00067
Cl5 0.00024 -0.00116 -0.00112
Cl6 0.00047 -0.00062 -0.00400
Cl7 0.00001 0.00116 0.00098
Cl8 0.00059 -0.00027 0.00098
Cl9 0.00339 -0.00159 0.00697
Cl10 -0.00071 -0.00352 -0.00082
Cl11 0.00015 -0.00141 -0.00043
Cl12 0.00059 -0.00083 0.00206
Cl13 0.00239 0.00023 -0.00020
Cl14 0.00168 0.00052 -0.00159
Cl15 0.00387 -0.00200 -0.00106
Cl16 0.00843 0.00423 0.00086
Cl17 -0.00031 -0.00017 0.00140
Cl18 -0.00009 -0.00013 0.00028
Cl19 0.00079 -0.00127 -0.00001
Cl20 0.00054 0.00006 0.00110
Cl21 -0.00061 -0.00225 -0.00254
Cl22 0.00137 0.00225 -0.00171
Cl23 -0.00245 0.00088 0.00193
Cl24 0.00159 0.00237 0.00011
Cl25 0.00183 -0.00159 -0.00202
Cl26 -0.00015 0.00102 -0.00075
Cl27 0.00040 0.00133 0.00020
Cl28 0.00183 0.00206 0.00101
Cl29 0.00439 -0.00520 -0.00192
Cl30 0.00147 -0.00116 -0.00472
Cl31 -0.06505 -0.01447 -0.01585
Cl32 0.00814 0.00216 -0.00092
Cl33 -0.00105 -0.00150 -0.00045
Cl34 -0.00119 -0.00034 0.00130
Cl35 -0.00115 -0.00131 0.00029
Cl36 -0.00168 -0.00377 0.00056
Co1 0.00068 -0.00018 -0.00058
Co2 -0.00271 0.00484 0.00003
Cu1 -0.00086 -0.00050 0.00055
Cu2 0.00017 0.00086 -0.00019
Cu3 0.00090 0.00071 0.00102
Cu4 0.01724 0.02709 0.01134
Cu5 -0.00027 -0.00031 0.00168
Cu6 -0.00126 0.00030 0.00198
Cu7 -0.00080 -0.00171 -0.00121
Cu8 0.01361 -0.00175 -0.01837
Cu9 0.00279 -0.00381 0.01286

Cl31 moved by -0.01500 0.00000 0.00000
B1 0.00072 0.00026 0.00482
B2 0.00136 0.00124 0.00166
Al1 0.00004 0.00204 -0.00164
Al2 -0.00053 -0.00383 0.00001
Al3 -0.00165 0.00169 -0.00042
P1 0.00035 -0.00112 0.00105
P2 0.00015 -0.00141 -0.00028
Cl1 -0.00614 -0.00306 -0.00165
Cl2 0.00075 -0.00075 -0.00324
Cl3 -0.00023 0.00269 0.00141
Cl4 -0.00118 0.00074 -0.00012
Cl5 0.00039 -0.00151 -0.00105
Cl6 -0.00086 0.00003 0.00290
Cl7 -0.00040 0.00112 0.00159
Cl8 0.00112 -0.00016 0.00112
Cl9 -0.00655 0.00193 -0.00953
Cl10 -0.00107 -0.00281 -0.00126
Cl11 -0.00157 -0.00137 0.00023
Cl12 0.00023 0.00349 -0.00041
Cl13 0.00191 -0.00054 -0.00051
Cl14 0.00051 0.00079 -0.00274
Cl15 -0.00014 -0.00200 0.00036
Cl16 -0.00857 -0.00392 -0.00226
Cl17 -0.00037 0.00022 0.00004
Cl18 -0.00016 -0.00037 0.00034
Cl19 -0.00011 -0.00043 0.00011
Cl20 0.00062 0.00068 0.00110
Cl21 -0.00089 -0.00191 -0.00239
Cl22 0.00055 0.00214 -0.00234
Cl23 -0.00253 0.00088 0.00158
Cl24 0.00136 0.00236 0.00036
Cl25 0.00163 -0.00169 -0.00172
Cl26 -0.00020 0.00112 -0.00092
Cl27 0.00028 0.00134 0.00024
Cl28 0.00204 0.00187 0.00091
Cl29 -0.00349 0.00619 0.00213
Cl30 -0.00127 0.00041 0.00113
Cl31 0.06379 0.01395 0.01398
Cl32 -0.01398 -0.00295 -0.00064
Cl33 -0.00079 -0.00126 -0.00054
Cl34 -0.00410 -0.00430 -0.00365
Cl35 -0.00054 -0.00154 0.00004
Cl36 -0.00028 0.00072 -0.00077
Co1 0.00144 -0.00082 -0.00063
Co2 0.00041 0.00292 0.00194
Cu1 -0.00141 -0.00031 0.00076
Cu2 -0.00022 0.00125 0.00112
Cu3 0.00317 0.00021 -0.00049
Cu4 -0.01413 -0.02569 -0.01234
Cu5 -0.00002 -0.00047 0.00149
Cu6 -0.00087 0.00078 0.00045
Cu7 -0.00126 -0.00107 -0.00071
Cu8 -0.00745 0.00110 0.01711
Cu9 0.00015 0.01114 -0.00768

Cl31 moved by 0.00571 0.01387 -0.00002
B1 -0.00318 -0.00363 0.00045
B2 0.00145 -0.00147 0.00278
Al1 0.00093 0.00070 -0.00053
Al2 -0.00041 0.00058 0.00128
Al3 -0.00191 0.00084 -0.00056
P1 0.00049 -0.00048 -0.00295
P2 -0.00006 -0.00162 -0.00020
Cl1 0.00007 -0.00273 0.00255
Cl2 0.00356 0.00264 0.00377
Cl3 -0.00088 0.00293 0.00231
Cl4 -0.00019 0.00151 0.00105
Cl5 0.00029 -0.00117 -0.00113
Cl6 -0.00050 0.00030 -0.00382
Cl7 -0.00016 0.00129 0.00105
Cl8 0.00073 -0.00023 0.00109
Cl9 0.00214 -0.00138 0.00375
Cl10 -0.00105 -0.00331 -0.00121
Cl11 -0.00047 -0.00152 -0.00028
Cl12 -0.00147 0.00437 -0.00214
Cl13 0.00224 0.00002 -0.00027
Cl14 0.00141 0.00049 -0.00178
Cl15 0.00329 -0.00197 -0.00082
Cl16 0.00654 0.00326 0.00074
Cl17 0.00006 0.00072 0.00028
Cl18 -0.00015 -0.00017 -0.00006
Cl19 -0.00007 -0.00066 0.00047
Cl20 0.00066 0.00048 0.00113
Cl21 -0.00074 -0.00215 -0.00249
Cl22 0.00119 0.00217 -0.00180
Cl23 -0.00251 0.00079 0.00182
Cl24 0.00146 0.00226 0.00028
Cl25 0.00176 -0.00146 -0.00198
Cl26 -0.00013 0.00115 -0.00079
Cl27 0.00045 0.00158 0.00035
Cl28 0.00208 0.00216 0.00109
Cl29 -0.00103 0.00192 0.00027
Cl30 0.00016 -0.00044 -0.00426
Cl31 -0.03936 -0.08249 -0.00011
Cl32 0.00374 0.00042 -0.00111
Cl33 -0.00093 -0.00069 -0.00041
Cl34 -0.00063 0.00677 0.00166
Cl35 -0.00044 -0.00138 -0.00021
Cl36 -0.00304 0.00607 -0.00201
Co1 0.00109 -0.00028 -0.00083
Co2 -0.00206 0.00481 0.00037
Cu1 -0.00152 -0.00062 0.00085
Cu2 -0.00010 0.00098 0.00018
Cu3 0.00135 0.00075 0.00087
Cu4 0.03255 0.03719 0.02237
Cu5 -0.00006 -0.00046 0.00159
Cu6 -0.00131 0.00112 0.00121
Cu7 -0.00132 -0.00004 -0.00016
Cu8 0.00205 -0.00059 0.00106
Cu9 -0.00606 0.02069 -0.02477

Cl31 moved by -0.00571 -0.01387 0.00002
B1 -0.00051 -0.00029 0.00425
B2 0.00294 0.00255 0.00099
Al1 0.00016 0.00194 -0.00071
Al2 -0.00225 -0.00388 -0.00109
Al3 -0.00141 0.00197 -0.00031
P1 0.00079 -0.00210 0.00253
P2 -0.00070 0.00079 -0.00079
Cl1 -0.00203 -0.00304 0.00264
Cl2 -0.00042 -0.00146 -0.00581
Cl3 -0.00036 0.00282 0.00141
Cl4 -0.00155 0.00055 -0.00052
Cl5 0.00035 -0.00152 -0.00104
Cl6 0.00011 -0.00091 0.00266
Cl7 -0.00023 0.00099 0.00152
Cl8 0.00097 -0.00019 0.00100
Cl9 -0.00535 0.00176 -0.00642
Cl10 -0.00073 -0.00301 -0.00087
Cl11 -0.00094 -0.00125 0.00008
Cl12 0.00238 -0.00177 0.00386
Cl13 0.00205 -0.00035 -0.00044
Cl14 0.00077 0.00083 -0.00255
Cl15 0.00043 -0.00202 0.00012
Cl16 -0.00676 -0.00301 -0.00215
Cl17 -0.00076 -0.00068 0.00116
Cl18 -0.00011 -0.00033 0.00068
Cl19 0.00075 -0.00104 -0.00037
Cl20 0.00050 0.00027 0.00107
Cl21 -0.00076 -0.00202 -0.00244
Cl22 0.00073 0.00222 -0.00225
Cl23 -0.00247 0.00098 0.00170
Cl24 0.00149 0.00248 0.00020
Cl25 0.00170 -0.00182 -0.00177
Cl26 -0.00022 0.00099 -0.00088
Cl27 0.00023 0.00109 0.00009
Cl28 0.00178 0.00177 0.00083
Cl29 0.00200 -0.00105 -0.00010
Cl30 0.00005 -0.00034 0.00067
Cl31 0.03595 0.08110 -0.00045
Cl32 -0.00935 -0.00109 -0.00047
Cl33 -0.00092 -0.00207 -0.00059
Cl34 -0.00464 -0.01108 -0.00398
Cl35 -0.00124 -0.00148 0.00054
Cl36 0.00101 -0.00898 0.00176
Co1 0.00102 -0.00074 -0.00040
Co2 -0.00023 0.00293 0.00161
Cu1 -0.00075 -0.00019 0.00046
Cu2 0.00005 0.00113 0.00074
Cu3 0.00272 0.00018 -0.00034
Cu4 -0.02762 -0.03496 -0.02211
Cu5 -0.00023 -0.00032 0.00158
Cu6 -0.00080 -0.00007 0.00123
Cu7 -0.00076 -0.00274 -0.00175
Cu8 0.00481 -0.00039 -0.00380
Cu9 0.00833 -0.01318 0.02901

Cl31 moved by 0.00585 0.00434 0.01311
B1 -0.00270 -0.00311 0.00149
B2 0.00327 0.00024 0.00401
Al1 -0.00086 0.00332 -0.00322
Al2 -0.00197 0.00177 0.00095
Al3 -0.00175 0.00147 -0.00106
P1 0.00041 -0.00166 -0.00346
P2 0.00001 -0.00166 -0.00019
Cl1 0.00613 -0.00309 0.00761
Cl2 0.00383 0.00324 0.00398
Cl3 -0.00097 0.00312 0.00248
Cl4 0.00000 0.00204 0.00105
Cl5 0.00052 -0.00197 -0.00087
Cl6 -0.00179 -0.00277 0.00948
Cl7 -0.00079 0.00083 0.00242
Cl8 0.00122 -0.00020 0.00152
Cl9 0.00703 -0.00333 0.01037
Cl10 -0.00071 -0.00378 -0.00065
Cl11 -0.00035 -0.00163 -0.00046
Cl12 0.00076 -0.00121 0.00166
Cl13 0.00222 -0.00004 -0.00034
Cl14 0.00122 0.00064 -0.00219
Cl15 0.00308 -0.00200 -0.00091
Cl16 0.00449 0.00245 0.00004
Cl17 0.00017 0.00039 0.00048
Cl18 -0.00026 -0.00014 0.00033
Cl19 0.00014 -0.00038 -0.00030
Cl20 0.00048 0.00051 0.00108
Cl21 -0.00086 -0.00215 -0.00239
Cl22 0.00121 0.00230 -0.00193
Cl23 -0.00232 0.00092 0.00200
Cl24 0.00134 0.00246 0.00053
Cl25 0.00175 -0.00167 -0.00190
Cl26 -0.00008 0.00089 -0.00036
Cl27 0.00041 0.00147 0.00038
Cl28 0.00187 0.00199 0.00113
Cl29 -0.00190 0.00261 0.00080
Cl30 -0.00215 -0.00198 0.00424
Cl31 -0.04357 -0.02562 -0.09902
Cl32 -0.00105 -0.00011 -0.00203
Cl33 -0.00108 -0.00132 -0.00077
Cl34 -0.00007 0.00385 0.00029
Cl35 -0.00083 -0.00144 -0.00019
Cl36 -0.00102 -0.00370 0.00185
Co1 0.00118 -0.00065 -0.00102
Co2 -0.00287 0.00378 0.00206
Cu1 -0.00115 0.00003 0.00052
Cu2 -0.00033 0.00060 -0.00058
Cu3 0.00164 0.00058 0.00051
Cu4 0.02961 0.03981 0.01738
Cu5 -0.00001 -0.00014 0.00147
Cu6 -0.00075 0.00022 0.00061
Cu7 -0.00150 0.00009 0.00017
Cu8 -0.00879 0.00291 0.01550
Cu9 0.00851 -0.01880 0.02546

Cl31 moved by -0.00585 -0.00434 -0.01311
B1 -0.00097 -0.00079 0.00322
B2 0.00115 0.00085 -0.00024
Al1 0.00196 -0.00070 0.00201
Al2 -0.00066 -0.00498 -0.00071
Al3 -0.00158 0.00134 0.00021
P1 0.00087 -0.00091 0.00301
P2 -0.00077 0.00082 -0.00080
Cl1 -0.00834 -0.00269 -0.00255
Cl2 -0.00070 -0.00212 -0.00599
Cl3 -0.00027 0.00263 0.00124
Cl4 -0.00174 0.00002 -0.00051
Cl5 0.00012 -0.00071 -0.00130
Cl6 0.00148 0.00221 -0.01082
Cl7 0.00041 0.00145 0.00013
Cl8 0.00048 -0.00022 0.00057
Cl9 -0.00999 0.00359 -0.01272
Cl10 -0.00106 -0.00256 -0.00143
Cl11 -0.00106 -0.00115 0.00025
Cl12 0.00007 0.00385 -0.00003
Cl13 0.00207 -0.00029 -0.00037
Cl14 0.00096 0.00068 -0.00214
Cl15 0.00062 -0.00199 0.00022
Cl16 -0.00481 -0.00222 -0.00146
Cl17 -0.00089 -0.00034 0.00096
Cl18 0.00001 -0.00036 0.00030
Cl19 0.00055 -0.00132 0.00039
Cl20 0.00067 0.00023 0.00111
Cl21 -0.00064 -0.00202 -0.00254
Cl22 0.00071 0.00209 -0.00210
Cl23 -0.00267 0.00085 0.00150
Cl24 0.00162 0.00227 -0.00005
Cl25 0.00171 -0.00162 -0.00185
Cl26 -0.00027 0.00126 -0.00131
Cl27 0.00027 0.00120 0.00006
Cl28 0.00200 0.00194 0.00079
Cl29 0.00286 -0.00174 -0.00063
Cl30 0.00232 0.00115 -0.00772
Cl31 0.04097 0.02246 0.09907
Cl32 -0.00444 -0.00056 0.00045
Cl33 -0.00077 -0.00146 -0.00023
Cl34 -0.00517 -0.00832 -0.00266
Cl35 -0.00086 -0.00141 0.00052
Cl36 -0.00096 0.00063 -0.00209
Co1 0.00094 -0.00036 -0.00021
Co2 0.00060 0.00398 -0.00013
Cu1 -0.00113 -0.00083 0.00080
Cu2 0.00029 0.00151 0.00152
Cu3 0.00242 0.00035 0.00003
Cu4 -0.02490 -0.03706 -0.01804
Cu5 -0.00028 -0.00064 0.00170
Cu6 -0.00138 0.00085 0.00182
Cu7 -0.00057 -0.00286 -0.00207
Cu8 0.01484 -0.00375 -0.01760
Cu9 -0.00604 0.02774 -0.02157

Cl32 moved by 0.01500 0.00000 0.00000
B1 -0.00388 -0.00082 0.00114
B2 0.00209 -0.00005 0.00233
Al1 0.00050 0.00161 -0.00020
Al2 -0.00378 -0.00049 0.00273
Al3 -0.00023 0.00043 -0.00134
P1 0.00133 -0.00202 0.00164
P2 -0.00017 -0.00018 -0.00056
Cl1 -0.00177 -0.00220 0.00156
Cl2 0.00208 -0.00008 -0.00428
Cl3 -0.00013 0.00283 0.00121
Cl4 -0.00099 0.00114 0.00005
Cl5 0.00040 -0.00153 -0.00114
Cl6 -0.00028 -0.00026 -0.00081
Cl7 -0.00014 0.00110 0.00120
Cl8 0.00086 -0.00032 0.00091
Cl9 -0.00104 -0.00050 -0.00142
Cl10 -0.00078 -0.00320 -0.00137
Cl11 0.00887 0.00062 -0.00339
Cl12 0.00171 0.00165 0.00053
Cl13 0.00243 -0.00088 -0.00030
Cl14 0.00693 -0.00581 -0.00552
Cl15 0.00245 -0.00460 0.00044
Cl16 0.00104 0.00051 -0.00044
Cl17 -0.00074 0.00040 0.00084
Cl18 0.00003 -0.00068 0.00072
Cl19 0.00062 -0.00087 -0.00042
Cl20 0.00021 0.00020 0.00100
Cl21 -0.00064 -0.00232 -0.00227
Cl22 0.00357 0.00218 0.00352
Cl23 -0.00271 0.00107 0.00253
Cl24 0.00172 0.00255 0.00073
Cl25 0.00293 0.00022 -0.00806
Cl26 -0.00040 0.00127 -0.00071
Cl27 0.00025 0.00155 0.00034
Cl28 0.00194 0.00004 0.00261
Cl29 0.00026 0.00527 0.00070
Cl30 0.00265 -0.00060 0.00310
Cl31 0.01065 0.00314 -0.00365
Cl32 -0.09377 0.02477 -0.00481
Cl33 -0.00098 -0.00082 -0.00048
Cl34 -0.00252 -0.00204 -0.00154
Cl35 -0.00070 -0.00138 0.00005
Cl36 -0.00095 -0.00136 -0.00022
Co1 0.00076 0.00030 -0.00269
Co2 0.01980 -0.01449 0.03527
Cu1 -0.00159 0.00001 0.00080
Cu2 -0.00017 0.00108 0.00025
Cu3 0.04264 -0.00526 -0.02203
Cu4 -0.00031 -0.00067 -0.00121
Cu5 -0.00016 -0.00043 0.00146
Cu6 -0.00047 0.00052 0.00131
Cu7 -0.00150 -0.00271 -0.00155
Cu8 0.00070 -0.00095 -0.00186
Cu9 0.00138 0.00309 0.00337

Cl32 moved by -0.01500 0.00000 0.00000
B1 0.00015 -0.00308 0.00349
B2 0.00229 0.00111 0.00146
Al1 0.00058 0.00103 -0.00101
Al2 0.00108 -0.00275 -0.00251
Al3 -0.00305 0.00230 0.00046
P1 -0.00006 -0.00053 -0.00210
P2 -0.00058 -0.00067 -0.00042
Cl1 -0.00027 -0.00359 0.00365
Cl2 0.00114 0.00133 0.00237
Cl3 -0.00110 0.00292 0.00251
Cl4 -0.00073 0.00094 0.00050
Cl5 0.00024 -0.00115 -0.00103
Cl6 -0.00010 -0.00033 -0.00036
Cl7 -0.00024 0.00118 0.00136
Cl8 0.00084 -0.00010 0.00118
Cl9 -0.00216 0.00083 -0.00127
Cl10 -0.00099 -0.00313 -0.00071
Cl11 -0.01051 -0.00350 0.00320
Cl12 -0.00087 0.00103 0.00110
Cl13 0.00188 0.00054 -0.00041
Cl14 -0.00481 0.00727 0.00130
Cl15 0.00127 0.00064 -0.00113
Cl16 -0.00138 -0.00028 -0.00096
Cl17 0.00005 -0.00035 0.00059
Cl18 -0.00028 0.00018 -0.00009
Cl19 0.00006 -0.00082 0.00053
Cl20 0.00094 0.00055 0.00120
Cl21 -0.00086 -0.00184 -0.00265
Cl22 -0.00167 0.00221 -0.00762
Cl23 -0.00228 0.00070 0.00099
Cl24 0.00123 0.00218 -0.00026
Cl25 0.00052 -0.00345 0.00433
Cl26 0.00005 0.00090 -0.00097
Cl27 0.00043 0.00114 0.00010
Cl28 0.00189 0.00388 -0.00066
Cl29 0.00069 -0.00436 -0.00053
Cl30 -0.00241 -0.00017 -0.00657
Cl31 -0.01147 -0.00190 0.00400
Cl32 0.09084 -0.02660 0.00135
Cl33 -0.00087 -0.00193 -0.00052
Cl34 -0.00276 -0.00259 -0.00085
Cl35 -0.00098 -0.00148 0.00027
Cl36 -0.00104 -0.00166 -0.00003
Co1 0.00136 -0.00132 0.00147
Co2 -0.02186 0.02258 -0.03401
Cu1 -0.00069 -0.00081 0.00052
Cu2 0.00012 0.00103 0.00068
Cu3 -0.04163 0.00671 0.02494
Cu4 0.00287 0.00067 -0.00067
Cu5 -0.00013 -0.00035 0.00172
Cu6 -0.00163 0.00054 0.00112
Cu7 -0.00056 -0.00010 -0.00036
Cu8 0.00617 0.00020 -0.00044
Cu9 0.00130 0.00428 0.00174

Cl32 moved by 0.00571 0.01387 -0.00002
B1 -0.00047 -0.00179 0.00127
B2 0.00251 -0.00113 0.00207
Al1 0.00059 0.00103 -0.00045
Al2 -0.00322 -0.00073 0.00225
Al3 -0.00147 -0.00020 0.00000
P1 0.00006 -0.00066 -0.00098
P2 -0.00049 -0.00075 -0.00028
Cl1 -0.00009 -0.00256 -0.00095
Cl2 0.00127 0.00079 0.00027
Cl3 -0.00045 0.00283 0.00205
Cl4 -0.00090 0.00092 0.00029
Cl5 0.00028 -0.00121 -0.00116
Cl6 -0.00016 -0.00022 -0.00072
Cl7 -0.00019 0.00121 0.00130
Cl8 0.00090 -0.00017 0.00088
Cl9 -0.00125 -0.00048 -0.00141
Cl10 -0.00078 -0.00308 -0.00138
Cl11 0.00624 0.00022 -0.00155
Cl12 0.00129 0.00152 0.00062
Cl13 0.00189 0.00022 -0.00015
Cl14 0.00008 0.00316 -0.00170
Cl15 -0.00105 -0.00008 -0.00103
Cl16 -0.00032 0.00000 -0.00064
Cl17 -0.00055 0.00043 0.00074
Cl18 -0.00007 -0.00061 0.00037
Cl19 0.00052 -0.00085 -0.00017
Cl20 0.00058 0.00034 0.00112
Cl21 -0.00073 -0.00217 -0.00253
Cl22 0.00259 0.00114 0.00100
Cl23 -0.00248 0.00092 0.00207
Cl24 0.00163 0.00233 0.00047
Cl25 0.00238 -0.00030 -0.00746
Cl26 -0.00035 0.00148 -0.00133
Cl27 0.00061 0.00179 0.00034
Cl28 0.00049 0.00541 -0.00156
Cl29 0.00221 0.00998 0.00220
Cl30 0.00145 -0.00080 0.00059
Cl31 0.00603 0.00131 -0.00198
Cl32 -0.01442 -0.03753 0.03466
Cl33 -0.00152 0.00022 -0.00041
Cl34 -0.00254 -0.00202 -0.00154
Cl35 -0.00091 -0.00122 0.00020
Cl36 -0.00068 -0.00097 0.00001
Co1 0.00101 -0.00003 -0.00150
Co2 -0.01168 0.02142 -0.02497
Cu1 -0.00098 -0.00016 0.00092
Cu2 0.00003 0.00127 0.00098
Cu3 0.00980 -0.00423 -0.00394
Cu4 0.00070 -0.00025 -0.00115
Cu5 -0.00025 -0.00060 0.00164
Cu6 -0.00094 0.00163 0.00162
Cu7 -0.00201 -0.00193 -0.00159
Cu8 0.00483 0.00186 -0.00013
Cu9 0.00097 0.00329 0.00276

Cl32 moved by -0.00571 -0.01387 0.00002
B1 -0.00324 -0.00211 0.00342
B2 0.00186 0.00221 0.00171
Al1 0.00049 0.00160 -0.00077
Al2 0.00060 -0.00250 -0.00204
Al3 -0.00186 0.00300 -0.00087
P1 0.00120 -0.00188 0.00048
P2 -0.00026 -0.00011 -0.00070
Cl1 -0.00193 -0.00323 0.00611
Cl2 0.00195 0.00049 -0.00211
Cl3 -0.00080 0.00292 0.00168
Cl4 -0.00082 0.00116 0.00027
Cl5 0.00035 -0.00146 -0.00101
Cl6 -0.00023 -0.00036 -0.00044
Cl7 -0.00020 0.00107 0.00127
Cl8 0.00081 -0.00026 0.00121
Cl9 -0.00196 0.00082 -0.00128
Cl10 -0.00099 -0.00326 -0.00069
Cl11 -0.00771 -0.00302 0.00134
Cl12 -0.00046 0.00116 0.00101
Cl13 0.00241 -0.00055 -0.00056
Cl14 0.00214 -0.00190 -0.00264
Cl15 0.00473 -0.00389 0.00032
Cl16 -0.00004 0.00022 -0.00076
Cl17 -0.00014 -0.00039 0.00069
Cl18 -0.00019 0.00012 0.00024
Cl19 0.00014 -0.00084 0.00028
Cl20 0.00058 0.00042 0.00107
Cl21 -0.00078 -0.00200 -0.00240
Cl22 -0.00066 0.00327 -0.00504
Cl23 -0.00250 0.00084 0.00145
Cl24 0.00133 0.00240 0.00001
Cl25 0.00110 -0.00296 0.00373
Cl26 0.00000 0.00067 -0.00033
Cl27 0.00007 0.00088 0.00010
Cl28 0.00342 -0.00157 0.00356
Cl29 -0.00117 -0.00877 -0.00196
Cl30 -0.00125 0.00003 -0.00416
Cl31 -0.00711 -0.00018 0.00241
Cl32 0.00837 0.03666 -0.03653
Cl33 -0.00032 -0.00304 -0.00060
Cl34 -0.00274 -0.00263 -0.00085
Cl35 -0.00076 -0.00164 0.00012
Cl36 -0.00131 -0.00207 -0.00026
Co1 0.00111 -0.00097 0.00027
Co2 0.00922 -0.01408 0.02692
Cu1 -0.00130 -0.00065 0.00039
Cu2 -0.00008 0.00084 -0.00006
Cu3 -0.00560 0.00539 0.00446
Cu4 0.00189 0.00026 -0.00072
Cu5 -0.00004 -0.00018 0.00152
Cu6 -0.00118 -0.00055 0.00082
Cu7 -0.00006 -0.00084 -0.00033
Cu8 0.00223 -0.00264 -0.00210
Cu9 0.00171 0.00410 0.00233

Cl32 moved by 0.00585 0.00434 0.01311
B1 -0.00346 -0.00239 0.00568
B2 0.00275 -0.00028 0.00263
Al1 0.00083 0.00192 -0.00106
Al2 -0.00270 -0.00120 0.00113
Al3 -0.00157 0.00333 -0.00117
P1 0.00084 -0.00235 -0.00131
P2 -0.00020 -0.00078 -0.00054
Cl1 -0.00352 -0.00527 0.00715
Cl2 -0.00005 0.00211 0.00180
Cl3 -0.00129 0.00316 0.00234
Cl4 -0.00055 0.00169 0.00022
Cl5 0.00039 -0.00170 -0.00098
Cl6 -0.00040 -0.00042 -0.00039
Cl7 -0.00032 0.00111 0.00147
Cl8 0.00057 -0.00040 0.00139
Cl9 -0.00121 -0.00018 -0.00137
Cl10 -0.00084 -0.00318 -0.00111
Cl11 0.00286 0.00028 -0.00045
Cl12 0.00097 0.00141 0.00067
Cl13 0.00258 -0.00041 -0.00103
Cl14 -0.00155 0.00380 -0.00274
Cl15 0.00340 -0.00404 -0.00145
Cl16 0.00049 0.00029 -0.00096
Cl17 -0.00071 0.00062 0.00084
Cl18 0.00001 -0.00063 0.00074
Cl19 0.00055 -0.00082 -0.00058
Cl20 0.00035 0.00033 0.00096
Cl21 -0.00053 -0.00267 -0.00215
Cl22 0.00678 0.00187 0.00596
Cl23 -0.00251 0.00108 0.00299
Cl24 0.00204 0.00272 0.00110
Cl25 -0.00001 -0.00540 0.00691
Cl26 0.00008 0.00052 0.00000
Cl27 0.00014 0.00112 0.00032
Cl28 0.00251 -0.00063 0.00246
Cl29 0.00103 0.00760 0.00048
Cl30 0.00399 -0.00093 0.00527
Cl31 0.00433 0.00122 -0.00260
Cl32 -0.03352 0.02830 -0.09464
Cl33 -0.00131 -0.00053 -0.00040
Cl34 -0.00255 -0.00191 -0.00183
Cl35 -0.00083 -0.00134 0.00003
Cl36 -0.00121 -0.00141 -0.00032
Co1 0.00022 0.00094 -0.00392
Co2 0.03003 -0.02849 0.06559
Cu1 -0.00169 0.00015 0.00065
Cu2 -0.00016 0.00072 -0.00094
Cu3 -0.00626 0.00008 0.00069
Cu4 0.00016 -0.00036 -0.00065
Cu5 -0.00013 -0.00033 0.00127
Cu6 -0.00067 0.00100 0.00177
Cu7 -0.00179 -0.00273 -0.00181
Cu8 0.00134 -0.00038 -0.00139
Cu9 0.00230 0.00377 0.00326

Cl32 moved by -0.00585 -0.00434 -0.01311
B1 -0.00026 -0.00151 -0.00100
B2 0.00164 0.00133 0.00116
Al1 0.00025 0.00071 -0.00016
Al2 0.00003 -0.00202 -0.00087
Al3 -0.00176 -0.00053 0.00031
P1 0.00041 -0.00019 0.00080
P2 -0.00055 -0.00008 -0.00046
Cl1 0.00151 -0.00049 -0.00197
Cl2 0.00333 -0.00087 -0.00367
Cl3 0.00005 0.00258 0.00138
Cl4 -0.00116 0.00039 0.00034
Cl5 0.00024 -0.00098 -0.00119
Cl6 0.00002 -0.00017 -0.00077
Cl7 -0.00006 0.00118 0.00109
Cl8 0.00113 -0.00002 0.00070
Cl9 -0.00200 0.00051 -0.00132
Cl10 -0.00093 -0.00315 -0.00098
Cl11 -0.00420 -0.00304 0.00022
Cl12 -0.00012 0.00127 0.00095
Cl13 0.00172 0.00008 0.00032
Cl14 0.00377 -0.00250 -0.00162
Cl15 0.00034 0.00004 0.00077
Cl16 -0.00085 -0.00007 -0.00044
Cl17 0.00001 -0.00057 0.00058
Cl18 -0.00026 0.00013 -0.00011
Cl19 0.00012 -0.00087 0.00069
Cl20 0.00081 0.00043 0.00123
Cl21 -0.00097 -0.00149 -0.00276
Cl22 -0.00499 0.00252 -0.01017
Cl23 -0.00247 0.00069 0.00052
Cl24 0.00091 0.00203 -0.00065
Cl25 0.00342 0.00208 -0.01059
Cl26 -0.00043 0.00163 -0.00167
Cl27 0.00054 0.00155 0.00012
Cl28 0.00135 0.00453 -0.00055
Cl29 -0.00004 -0.00660 -0.00033
Cl30 -0.00367 0.00013 -0.00863
Cl31 -0.00553 -0.00010 0.00305
Cl32 0.02902 -0.03170 0.09620
Cl33 -0.00054 -0.00224 -0.00061
Cl34 -0.00273 -0.00273 -0.00056
Cl35 -0.00085 -0.00151 0.00029
Cl36 -0.00078 -0.00162 0.00008
Co1 0.00191 -0.00197 0.00272
Co2 -0.03394 0.03874 -0.06681
Cu1 -0.00059 -0.00094 0.00067
Cu2 0.00010 0.00139 0.00187
Cu3 0.01042 0.00079 -0.00038
Cu4 0.00241 0.00038 -0.00121
Cu5 -0.00016 -0.00045 0.00190
Cu6 -0.00144 0.00007 0.00067
Cu7 -0.00027 -0.00006 -0.00011
Cu8 0.00571 -0.00030 -0.00090
Cu9 0.00038 0.00362 0.00183

Cl33 moved by 0.01500 0.00000 0.00000
B1 -0.00284 -0.00175 0.00216
B2 0.04144 -0.03465 -0.00755
Al1 0.00054 0.00140 -0.00060
Al2 -0.00142 -0.00116 0.00050
Al3 -0.00107 0.00154 -0.00016
P1 0.00075 -0.00131 -0.00013
P2 -0.00265 0.00021 -0.00182
Cl1 -0.00048 -0.00242 0.00293
Cl2 0.00388 0.00241 -0.00236
Cl3 -0.00071 0.00286 0.00190
Cl4 -0.00053 0.00112 -0.00051
Cl5 0.00029 -0.00134 -0.00112
Cl6 -0.00038 -0.00017 -0.00042
Cl7 -0.00014 0.00111 0.00125
Cl8 0.00088 -0.00017 0.00109
Cl9 -0.00144 -0.00040 -0.00131
Cl10 -0.00089 -0.00325 -0.00108
Cl11 -0.00059 -0.00142 -0.00020
Cl12 0.00037 0.00126 0.00072
Cl13 0.00233 -0.00032 -0.00037
Cl14 0.00132 0.00049 -0.00195
Cl15 0.00217 -0.00219 -0.00056
Cl16 0.00020 0.00014 -0.00048
Cl17 -0.00019 -0.00020 0.00078
Cl18 0.00194 -0.00049 0.00148
Cl19 0.00144 -0.00087 -0.00019
Cl20 0.00097 0.00065 0.00164
Cl21 -0.00056 -0.00253 -0.00272
Cl22 0.00128 0.00167 -0.00155
Cl23 -0.00268 0.00090 0.00220
Cl24 0.00140 0.00227 0.00032
Cl25 0.00174 -0.00168 -0.00190
Cl26 -0.00027 0.00108 -0.00080
Cl27 0.00078 0.00142 -0.00139
Cl28 0.00291 0.00270 0.00355
Cl29 0.00020 0.00034 0.00001
Cl30 0.00002 -0.00041 -0.00175
Cl31 -0.00074 0.00061 0.00010
Cl32 -0.00280 -0.00096 -0.00101
Cl33 -0.05919 0.04886 0.00911
Cl34 -0.00308 -0.01404 0.00678
Cl35 0.01331 -0.02675 -0.01350
Cl36 -0.00285 0.01825 0.00536
Co1 0.00111 -0.00003 -0.00098
Co2 -0.00145 0.00452 0.00085
Cu1 -0.00121 -0.00048 0.00070
Cu2 -0.00003 0.00098 0.00013
Cu3 0.00177 0.00063 0.00041
Cu4 0.00110 0.00112 -0.00057
Cu5 -0.00041 -0.00035 0.00191
Cu6 -0.00092 0.00058 0.00121
Cu7 -0.00012 -0.00152 -0.00142
Cu8 0.00363 -0.00037 -0.00104
Cu9 0.00186 0.00209 0.00237

Cl33 moved by -0.01500 0.00000 0.00000
B1 -0.00085 -0.00216 0.00254
B2 -0.03760 0.03538 0.01136
Al1 0.00055 0.00123 -0.00063
Al2 -0.00121 -0.00207 -0.00028
Al3 -0.00228 0.00127 -0.00071
P1 0.00051 -0.00121 -0.00039
P2 0.00192 -0.00109 0.00087
Cl1 -0.00153 -0.00335 0.00225
Cl2 -0.00058 -0.00107 0.00048
Cl3 -0.00054 0.00289 0.00183
Cl4 -0.00119 0.00095 0.00107
Cl5 0.00035 -0.00134 -0.00105
Cl6 0.00000 -0.00042 -0.00074
Cl7 -0.00024 0.00117 0.00132
Cl8 0.00082 -0.00025 0.00100
Cl9 -0.00178 0.00076 -0.00139
Cl10 -0.00089 -0.00308 -0.00099
Cl11 -0.00083 -0.00134 0.00000
Cl12 0.00046 0.00141 0.00091
Cl13 0.00196 0.00000 -0.00035
Cl14 0.00087 0.00083 -0.00238
Cl15 0.00154 -0.00180 -0.00013
Cl16 -0.00057 0.00009 -0.00092
Cl17 -0.00050 0.00025 0.00065
Cl18 -0.00232 0.00000 -0.00089
Cl19 -0.00081 -0.00082 0.00029
Cl20 0.00018 0.00010 0.00055
Cl21 -0.00095 -0.00164 -0.00221
Cl22 0.00064 0.00275 -0.00251
Cl23 -0.00229 0.00086 0.00132
Cl24 0.00155 0.00246 0.00016
Cl25 0.00172 -0.00160 -0.00184
Cl26 -0.00008 0.00107 -0.00086
Cl27 -0.00010 0.00125 0.00186
Cl28 0.00097 0.00125 -0.00158
Cl29 0.00078 0.00054 0.00015
Cl30 0.00018 -0.00036 -0.00183
Cl31 -0.00047 0.00052 0.00037
Cl32 -0.00269 0.00029 -0.00059
Cl33 0.05782 -0.05111 -0.00978
Cl34 -0.00232 0.00949 -0.00924
Cl35 -0.01489 0.02347 0.01355
Cl36 0.00101 -0.02119 -0.00560
Co1 0.00101 -0.00098 -0.00023
Co2 -0.00085 0.00321 0.00110
Cu1 -0.00107 -0.00032 0.00061
Cu2 -0.00002 0.00113 0.00079
Cu3 0.00229 0.00029 0.00012
Cu4 0.00149 -0.00112 -0.00129
Cu5 0.00013 -0.00043 0.00125
Cu6 -0.00120 0.00047 0.00122
Cu7 -0.00194 -0.00127 -0.00049
Cu8 0.00305 -0.00057 -0.00143
Cu9 0.00082 0.00528 0.00272

Cl33 moved by 0.00571 0.01387 -0.00002
B1 -0.00102 -0.00186 0.00300
B2 -0.01657 0.14210 0.02613
Al1 0.00049 0.00169 -0.00196
Al2 -0.00014 -0.00251 -0.00090
Al3 -0.00119 0.00132 -0.00265
P1 0.00016 -0.00313 0.00263
P2 0.00123 0.00002 -0.00038
Cl1 0.00101 -0.00113 0.00315
Cl2 0.00377 0.00273 -0.00415
Cl3 -0.00031 0.00289 0.00140
Cl4 0.00021 0.00221 -0.00072
Cl5 0.00053 -0.00165 -0.00055
Cl6 -0.00022 0.00003 0.00014
Cl7 -0.00050 0.00109 0.00159
Cl8 0.00095 -0.00014 0.00115
Cl9 -0.00219 0.00156 -0.00156
Cl10 -0.00102 -0.00310 -0.00091
Cl11 -0.00136 -0.00119 0.00062
Cl12 0.00030 0.00150 0.00092
Cl13 0.00181 -0.00012 -0.00047
Cl14 0.00092 0.00086 -0.00250
Cl15 0.00166 -0.00189 -0.00034
Cl16 -0.00077 0.00012 -0.00083
Cl17 -0.00029 -0.00033 0.00067
Cl18 0.00079 0.00036 0.00002
Cl19 0.00004 -0.00061 0.00083
Cl20 0.00039 0.00033 0.00089
Cl21 -0.00098 -0.00176 -0.00229
Cl22 0.00081 0.00398 -0.00315
Cl23 -0.00220 0.00087 0.00114
Cl24 0.00140 0.00244 0.00007
Cl25 0.00166 -0.00146 -0.00167
Cl26 -0.00017 0.00085 -0.00010
Cl27 0.00015 0.00086 0.00019
Cl28 0.00336 0.00261 0.00394
Cl29 0.00059 0.00057 -0.00023
Cl30 0.00022 0.00004 -0.00203
Cl31 -0.00076 0.00132 0.00006
Cl32 -0.00225 0.00087 -0.00067
Cl33 0.02109 -0.21706 -0.02817
Cl34 -0.01112 0.01888 -0.01714
Cl35 -0.01339 0.00409 0.00598
Cl36 0.01016 0.04413 0.01389
Co1 0.00120 -0.00094 0.00047
Co2 -0.00208 0.00220 0.00168
Cu1 -0.00184 -0.00074 0.00019
Cu2 0.00000 0.00094 -0.00007
Cu3 0.00202 -0.00014 0.00003
Cu4 0.00175 -0.00164 -0.00108
Cu5 0.00032 -0.00033 0.00122
Cu6 -0.00124 0.00025 0.00146
Cu7 -0.00184 -0.00131 0.00014
Cu8 0.00278 -0.00095 -0.00096
Cu9 0.00168 0.00030 0.00186

Cl33 moved by -0.00571 -0.01387 0.00002
B1 -0.00268 -0.00205 0.00171
B2 0.02510 -0.15141 -0.02436
Al1 0.00059 0.00094 0.00074
Al2 -0.00249 -0.00071 0.00112
Al3 -0.00210 0.00151 0.00178
P1 0.00113 0.00061 -0.00306
P2 -0.00204 -0.00084 -0.00065
Cl1 -0.00305 -0.00467 0.00202
Cl2 -0.00045 -0.00139 0.00220
Cl3 -0.00093 0.00285 0.00232
Cl4 -0.00194 -0.00015 0.00127
Cl5 0.00011 -0.00102 -0.00161
Cl6 -0.00015 -0.00061 -0.00130
Cl7 0.00012 0.00119 0.00097
Cl8 0.00076 -0.00028 0.00094
Cl9 -0.00102 -0.00122 -0.00113
Cl10 -0.00075 -0.00324 -0.00116
Cl11 -0.00006 -0.00158 -0.00082
Cl12 0.00053 0.00118 0.00071
Cl13 0.00248 -0.00020 -0.00024
Cl14 0.00126 0.00045 -0.00184
Cl15 0.00205 -0.00210 -0.00035
Cl16 0.00040 0.00010 -0.00058
Cl17 -0.00039 0.00036 0.00076
Cl18 -0.00106 -0.00087 0.00063
Cl19 0.00064 -0.00108 -0.00073
Cl20 0.00078 0.00043 0.00131
Cl21 -0.00053 -0.00240 -0.00265
Cl22 0.00108 0.00045 -0.00093
Cl23 -0.00279 0.00089 0.00237
Cl24 0.00156 0.00228 0.00041
Cl25 0.00180 -0.00183 -0.00207
Cl26 -0.00019 0.00130 -0.00156
Cl27 0.00053 0.00181 0.00022
Cl28 0.00051 0.00132 -0.00197
Cl29 0.00038 0.00032 0.00040
Cl30 -0.00002 -0.00081 -0.00155
Cl31 -0.00044 -0.00018 0.00041
Cl32 -0.00324 -0.00150 -0.00092
Cl33 -0.02697 0.22605 0.02944
Cl34 0.00606 -0.02380 0.01504
Cl35 0.01167 -0.00671 -0.00559
Cl36 -0.01250 -0.04865 -0.01469
Co1 0.00093 -0.00008 -0.00167
Co2 -0.00022 0.00553 0.00027
Cu1 -0.00045 -0.00007 0.00112
Cu2 -0.00006 0.00118 0.00099
Cu3 0.00205 0.00106 0.00050
Cu4 0.00084 0.00165 -0.00077
Cu5 -0.00062 -0.00045 0.00195
Cu6 -0.00088 0.00080 0.00096
Cu7 -0.00021 -0.00149 -0.00205
Cu8 0.00390 0.00000 -0.00152
Cu9 0.00096 0.00711 0.00322

Cl33 moved by 0.00585 0.00434 0.01311
B1 -0.00186 -0.00195 0.00270
B2 0.00040 0.05644 0.03425
Al1 0.00043 0.00138 -0.00167
Al2 -0.00111 -0.00150 -0.00003
Al3 -0.00126 0.00082 -0.00162
P1 0.00126 -0.00083 0.00111
P2 -0.00063 0.00006 0.00009
Cl1 0.00039 -0.00176 0.00304
Cl2 0.00188 0.00101 -0.00207
Cl3 -0.00076 0.00285 0.00172
Cl4 -0.00201 0.00025 0.00190
Cl5 0.00051 -0.00150 -0.00071
Cl6 -0.00014 -0.00012 -0.00011
Cl7 -0.00041 0.00114 0.00154
Cl8 0.00099 -0.00012 0.00122
Cl9 -0.00153 -0.00020 -0.00126
Cl10 -0.00093 -0.00319 -0.00091
Cl11 -0.00080 -0.00136 0.00004
Cl12 0.00042 0.00138 0.00082
Cl13 0.00206 -0.00013 -0.00049
Cl14 0.00105 0.00072 -0.00231
Cl15 0.00197 -0.00198 -0.00047
Cl16 -0.00009 0.00011 -0.00096
Cl17 -0.00026 -0.00020 0.00067
Cl18 0.00072 -0.00004 0.00033
Cl19 0.00103 -0.00074 0.00013
Cl20 0.00068 0.00037 0.00090
Cl21 -0.00095 -0.00184 -0.00221
Cl22 0.00109 0.00280 -0.00238
Cl23 -0.00252 0.00093 0.00195
Cl24 0.00133 0.00234 0.00022
Cl25 0.00165 -0.00138 -0.00176
Cl26 -0.00015 0.00099 -0.00021
Cl27 -0.00084 0.00118 0.00289
Cl28 0.00503 0.00358 0.00633
Cl29 0.00029 0.00051 -0.00018
Cl30 0.00016 -0.00023 -0.00174
Cl31 -0.00065 0.00088 -0.00017
Cl32 -0.00260 -0.00005 -0.00074
Cl33 -0.00122 -0.08733 -0.05176
Cl34 -0.00017 -0.01709 0.00281
Cl35 -0.01309 0.00751 0.00070
Cl36 0.00617 0.03280 0.00486
Co1 0.00138 -0.00072 -0.00021
Co2 -0.00194 0.00305 0.00125
Cu1 -0.00185 -0.00071 0.00028
Cu2 -0.00012 0.00088 -0.00007
Cu3 0.00196 0.00025 0.00025
Cu4 0.00108 0.00144 -0.00021
Cu5 0.00038 -0.00039 0.00121
Cu6 -0.00094 0.00046 0.00128
Cu7 -0.00042 -0.00124 -0.00132
Cu8 0.00322 -0.00053 -0.00094
Cu9 0.00174 0.00099 0.00203

Cl33 moved by -0.00585 -0.00434 -0.01311
B1 -0.00184 -0.00196 0.00201
B2 0.00456 -0.05604 -0.02983
Al1 0.00066 0.00126 0.00044
Al2 -0.00152 -0.00173 0.00025
Al3 -0.00205 0.00198 0.00075
P1 0.00002 -0.00170 -0.00159
P2 -0.00013 -0.00091 -0.00107
Cl1 -0.00242 -0.00402 0.00214
Cl2 0.00133 0.00025 0.00021
Cl3 -0.00048 0.00290 0.00200
Cl4 0.00032 0.00184 -0.00140
Cl5 0.00013 -0.00118 -0.00145
Cl6 -0.00024 -0.00047 -0.00105
Cl7 0.00002 0.00115 0.00103
Cl8 0.00071 -0.00030 0.00087
Cl9 -0.00168 0.00055 -0.00143
Cl10 -0.00085 -0.00314 -0.00117
Cl11 -0.00062 -0.00141 -0.00023
Cl12 0.00041 0.00130 0.00081
Cl13 0.00223 -0.00019 -0.00022
Cl14 0.00113 0.00060 -0.00202
Cl15 0.00174 -0.00201 -0.00023
Cl16 -0.00028 0.00011 -0.00045
Cl17 -0.00043 0.00024 0.00076
Cl18 -0.00098 -0.00045 0.00029
Cl19 -0.00040 -0.00095 -0.00005
Cl20 0.00048 0.00038 0.00129
Cl21 -0.00056 -0.00233 -0.00271
Cl22 0.00083 0.00159 -0.00167
Cl23 -0.00246 0.00083 0.00156
Cl24 0.00162 0.00239 0.00026
Cl25 0.00181 -0.00190 -0.00198
Cl26 -0.00020 0.00116 -0.00144
Cl27 0.00147 0.00148 -0.00238
Cl28 -0.00101 0.00042 -0.00416
Cl29 0.00068 0.00037 0.00035
Cl30 0.00004 -0.00054 -0.00183
Cl31 -0.00056 0.00024 0.00064
Cl32 -0.00290 -0.00061 -0.00085
Cl33 -0.00110 0.08563 0.04980
Cl34 -0.00517 0.01251 -0.00534
Cl35 0.01140 -0.01026 -0.00022
Cl36 -0.00825 -0.03646 -0.00505
Co1 0.00074 -0.00030 -0.00102
Co2 -0.00035 0.00468 0.00071
Cu1 -0.00044 -0.00010 0.00103
Cu2 0.00006 0.00123 0.00100
Cu3 0.00210 0.00067 0.00028
Cu4 0.00151 -0.00143 -0.00165
Cu5 -0.00066 -0.00039 0.00195
Cu6 -0.00117 0.00059 0.00114
Cu7 -0.00164 -0.00155 -0.00059
Cu8 0.00346 -0.00041 -0.00153
Cu9 0.00092 0.00641 0.00307

Cl34 moved by 0.01500 0.00000 0.00000
B1 -0.00400 -0.00237 0.00172
B2 0.02269 0.00133 0.00446
Al1 0.00059 0.00116 -0.00082
Al2 -0.00140 -0.00084 0.00052
Al3 -0.00112 0.00150 -0.00051
P1 0.00056 -0.00128 -0.00065
P2 -0.00115 -0.00041 -0.00044
Cl1 -0.00068 -0.00262 0.00274
Cl2 0.00165 0.00057 -0.00061
Cl3 -0.00067 0.00288 0.00191
Cl4 -0.00076 0.00119 0.00034
Cl5 0.00024 -0.00128 -0.00093
Cl6 -0.00024 -0.00023 -0.00036
Cl7 -0.00023 0.00115 0.00132
Cl8 0.00129 -0.00007 0.00148
Cl9 -0.00115 -0.00216 -0.00034
Cl10 -0.00075 -0.00350 -0.00097
Cl11 -0.00063 -0.00148 -0.00016
Cl12 0.00031 0.00122 0.00076
Cl13 0.01033 0.00031 -0.00126
Cl14 0.00153 0.00059 -0.00177
Cl15 0.00279 -0.00206 -0.00071
Cl16 0.00648 -0.00302 -0.00378
Cl17 -0.00019 -0.00006 0.00069
Cl18 -0.00011 -0.00020 0.00041
Cl19 0.00058 -0.00078 -0.00019
Cl20 0.00066 0.00046 0.00120
Cl21 -0.00073 -0.00216 -0.00251
Cl22 0.00109 0.00206 -0.00200
Cl23 -0.00113 0.00162 0.00155
Cl24 0.00130 0.00233 0.00033
Cl25 0.00171 -0.00181 -0.00188
Cl26 -0.00018 0.00107 -0.00075
Cl27 0.00213 -0.00172 -0.00187
Cl28 0.00208 0.00329 0.00151
Cl29 0.01223 0.00500 0.00046
Cl30 0.00000 -0.00047 -0.00165
Cl31 0.00085 0.00217 0.00199
Cl32 -0.00263 -0.00029 -0.00077
Cl33 -0.00125 -0.01054 0.00556
Cl34 -0.08139 -0.00409 0.00691
Cl35 0.00029 0.00137 -0.01574
Cl36 0.01046 -0.00004 0.01879
Co1 0.00112 -0.00033 -0.00081
Co2 -0.00164 0.00406 0.00097
Cu1 -0.00120 -0.00036 0.00057
Cu2 -0.00034 0.00090 0.00021
Cu3 0.00187 0.00054 0.00029
Cu4 -0.00269 -0.00321 -0.00128
Cu5 -0.00032 -0.00034 0.00181
Cu6 -0.00084 0.00036 0.00217
Cu7 0.01658 0.00744 -0.01906
Cu8 0.00444 0.00012 -0.00113
Cu9 0.00156 0.00304 0.00234

Cl34 moved by -0.01500 0.00000 0.00000
B1 0.00029 -0.00152 0.00298
B2 -0.01830 0.00000 -0.00106
Al1 0.00048 0.00146 -0.00041
Al2 -0.00125 -0.00235 -0.00028
Al3 -0.00219 0.00130 -0.00036
P1 0.00071 -0.00125 0.00014
P2 0.00039 -0.00045 -0.00054
Cl1 -0.00135 -0.00316 0.00244
Cl2 0.00157 0.00070 -0.00123
Cl3 -0.00058 0.00287 0.00182
Cl4 -0.00096 0.00089 0.00022
Cl5 0.00040 -0.00139 -0.00124
Cl6 -0.00014 -0.00036 -0.00079
Cl7 -0.00015 0.00113 0.00125
Cl8 0.00043 -0.00034 0.00064
Cl9 -0.00204 0.00245 -0.00231
Cl10 -0.00102 -0.00284 -0.00110
Cl11 -0.00078 -0.00129 -0.00005
Cl12 0.00052 0.00145 0.00087
Cl13 -0.00563 -0.00062 0.00050
Cl14 0.00065 0.00072 -0.00256
Cl15 0.00092 -0.00194 0.00001
Cl16 -0.00679 0.00318 0.00234
Cl17 -0.00050 0.00010 0.00074
Cl18 -0.00015 -0.00029 0.00020
Cl19 0.00009 -0.00092 0.00030
Cl20 0.00050 0.00029 0.00099
Cl21 -0.00078 -0.00202 -0.00241
Cl22 0.00083 0.00233 -0.00205
Cl23 -0.00384 0.00015 0.00195
Cl24 0.00166 0.00240 0.00014
Cl25 0.00175 -0.00147 -0.00187
Cl26 -0.00018 0.00108 -0.00091
Cl27 -0.00149 0.00446 0.00236
Cl28 0.00177 0.00065 0.00042
Cl29 -0.01159 -0.00424 -0.00031
Cl30 0.00019 -0.00030 -0.00193
Cl31 -0.00205 -0.00098 -0.00150
Cl32 -0.00288 -0.00040 -0.00083
Cl33 -0.00050 0.00771 -0.00654
Cl34 0.07719 -0.00023 -0.00991
Cl35 -0.00210 -0.00424 0.01607
Cl36 -0.01254 -0.00303 -0.01939
Co1 0.00099 -0.00067 -0.00041
Co2 -0.00066 0.00370 0.00098
Cu1 -0.00108 -0.00045 0.00075
Cu2 0.00030 0.00122 0.00071
Cu3 0.00218 0.00039 0.00025
Cu4 0.00511 0.00366 -0.00054
Cu5 0.00003 -0.00043 0.00136
Cu6 -0.00132 0.00068 0.00024
Cu7 -0.01950 -0.01108 0.01844
Cu8 0.00225 -0.00106 -0.00134
Cu9 0.00112 0.00434 0.00276

Cl34 moved by 0.00571 0.01387 -0.00002
B1 -0.00111 -0.00002 0.00283
B2 0.01481 0.01042 0.02323
Al1 0.00091 0.00199 -0.00032
Al2 -0.00101 -0.00181 0.00010
Al3 -0.00156 0.00147 -0.00090
P1 0.00004 -0.00246 -0.00007
P2 -0.00007 -0.00098 -0.00063
Cl1 -0.00103 -0.00285 0.00260
Cl2 0.00157 0.00068 -0.00101
Cl3 -0.00050 0.00294 0.00184
Cl4 -0.00024 0.00183 0.00045
Cl5 0.00027 -0.00153 -0.00124
Cl6 -0.00025 -0.00042 -0.00067
Cl7 -0.00026 0.00106 0.00125
Cl8 0.00062 -0.00043 0.00093
Cl9 -0.00187 0.00255 -0.00029
Cl10 -0.00109 -0.00297 -0.00125
Cl11 -0.00072 -0.00134 -0.00006
Cl12 0.00034 0.00139 0.00076
Cl13 0.00621 -0.00106 -0.00082
Cl14 0.00122 0.00058 -0.00218
Cl15 0.00174 -0.00228 -0.00028
Cl16 -0.00580 0.00280 0.00177
Cl17 -0.00023 0.00002 0.00063
Cl18 -0.00009 0.00010 0.00002
Cl19 0.00015 -0.00075 0.00050
Cl20 0.00048 0.00055 0.00125
Cl21 -0.00064 -0.00247 -0.00251
Cl22 0.00091 0.00264 -0.00244
Cl23 -0.00010 0.00115 -0.00097
Cl24 0.00150 0.00241 0.00016
Cl25 0.00167 -0.00152 -0.00187
Cl26 -0.00015 0.00098 -0.00075
Cl27 -0.00081 0.00169 0.00116
Cl28 0.00334 0.00653 0.00315
Cl29 0.00912 0.00295 -0.00001
Cl30 0.00005 -0.00009 -0.00185
Cl31 0.00172 0.00922 0.00375
Cl32 -0.00245 -0.00012 -0.00054
Cl33 -0.01210 0.02114 -0.01773
Cl34 -0.03462 -0.11416 0.01152
Cl35 0.00317 -0.00315 -0.01482
Cl36 0.00310 -0.00382 0.00802
Co1 0.00040 -0.00019 -0.00002
Co2 -0.00125 0.00348 0.00068
Cu1 -0.00144 -0.00071 0.00065
Cu2 0.00002 0.00116 0.00068
Cu3 0.00197 0.00027 0.00031
Cu4 -0.00586 0.05252 -0.00255
Cu5 0.00006 -0.00023 0.00152
Cu6 -0.00154 0.00015 0.00205
Cu7 0.01416 0.00565 -0.01741
Cu8 0.00542 0.00094 -0.00141
Cu9 0.00184 0.00412 0.00278

Cl34 moved by -0.00571 -0.01387 0.00002
B1 -0.00259 -0.00384 0.00189
B2 -0.01024 -0.00901 -0.01957
Al1 0.00017 0.00064 -0.00091
Al2 -0.00162 -0.00145 0.00013
Al3 -0.00177 0.00133 0.00003
P1 0.00123 -0.00007 -0.00042
P2 -0.00068 0.00012 -0.00036
Cl1 -0.00099 -0.00294 0.00258
Cl2 0.00166 0.00058 -0.00084
Cl3 -0.00074 0.00281 0.00189
Cl4 -0.00148 0.00024 0.00011
Cl5 0.00037 -0.00115 -0.00093
Cl6 -0.00013 -0.00017 -0.00048
Cl7 -0.00013 0.00122 0.00131
Cl8 0.00109 0.00000 0.00117
Cl9 -0.00131 -0.00226 -0.00236
Cl10 -0.00069 -0.00336 -0.00083
Cl11 -0.00070 -0.00143 -0.00015
Cl12 0.00050 0.00129 0.00087
Cl13 -0.00183 0.00068 0.00010
Cl14 0.00096 0.00073 -0.00215
Cl15 0.00197 -0.00173 -0.00042
Cl16 0.00550 -0.00261 -0.00322
Cl17 -0.00046 0.00002 0.00079
Cl18 -0.00017 -0.00059 0.00059
Cl19 0.00051 -0.00094 -0.00038
Cl20 0.00068 0.00020 0.00095
Cl21 -0.00087 -0.00170 -0.00243
Cl22 0.00101 0.00176 -0.00160
Cl23 -0.00490 0.00063 0.00453
Cl24 0.00146 0.00232 0.00031
Cl25 0.00178 -0.00175 -0.00188
Cl26 -0.00020 0.00117 -0.00091
Cl27 0.00147 0.00098 -0.00071
Cl28 0.00060 -0.00238 -0.00111
Cl29 -0.00829 -0.00209 0.00018
Cl30 0.00015 -0.00067 -0.00174
Cl31 -0.00303 -0.00833 -0.00340
Cl32 -0.00305 -0.00056 -0.00107
Cl33 0.00996 -0.02355 0.01637
Cl34 0.02929 0.11349 -0.01458
Cl35 -0.00491 0.00018 0.01516
Cl36 -0.00505 0.00084 -0.00822
Co1 0.00173 -0.00082 -0.00120
Co2 -0.00105 0.00428 0.00127
Cu1 -0.00086 -0.00010 0.00066
Cu2 -0.00007 0.00096 0.00024
Cu3 0.00209 0.00066 0.00023
Cu4 0.00950 -0.05677 0.00082
Cu5 -0.00034 -0.00055 0.00164
Cu6 -0.00059 0.00090 0.00037
Cu7 -0.01701 -0.00860 0.01644
Cu8 0.00122 -0.00191 -0.00106
Cu9 0.00083 0.00325 0.00229

Cl34 moved by 0.00585 0.00434 0.01311
B1 -0.00244 -0.00191 0.00300
B2 0.00764 0.01889 0.00203
Al1 0.00013 0.00013 -0.00207
Al2 -0.00192 0.00164 0.00109
Al3 -0.00250 0.00085 -0.00115
P1 0.00122 0.00012 -0.00154
P2 -0.00122 0.00042 -0.00002
Cl1 -0.00037 -0.00229 0.00287
Cl2 0.00179 0.00039 -0.00004
Cl3 -0.00078 0.00283 0.00212
Cl4 -0.00134 0.00031 0.00034
Cl5 0.00030 -0.00099 -0.00043
Cl6 -0.00007 -0.00009 0.00013
Cl7 -0.00042 0.00124 0.00161
Cl8 0.00222 0.00041 0.00224
Cl9 0.00090 -0.00554 0.00127
Cl10 -0.00065 -0.00387 -0.00046
Cl11 -0.00041 -0.00162 -0.00045
Cl12 0.00017 0.00091 0.00067
Cl13 0.00494 0.00007 -0.00130
Cl14 0.00104 0.00077 -0.00240
Cl15 0.00229 -0.00217 -0.00074
Cl16 -0.00215 0.00144 -0.00030
Cl17 -0.00024 -0.00014 0.00069
Cl18 -0.00008 -0.00049 0.00075
Cl19 0.00072 -0.00080 -0.00069
Cl20 0.00083 0.00017 0.00083
Cl21 -0.00102 -0.00149 -0.00219
Cl22 0.00109 0.00194 -0.00125
Cl23 -0.00447 0.00042 0.01000
Cl24 0.00110 0.00222 0.00041
Cl25 0.00178 -0.00150 -0.00176
Cl26 0.00003 0.00112 -0.00031
Cl27 -0.00097 0.00363 0.00146
Cl28 0.00310 0.00537 0.00211
Cl29 0.00229 0.00095 0.00048
Cl30 0.00003 -0.00077 -0.00146
Cl31 0.00267 0.00551 0.00174
Cl32 -0.00293 -0.00046 -0.00114
Cl33 0.00254 -0.01499 0.00280
Cl34 -0.02643 -0.02980 -0.07132
Cl35 -0.01404 -0.00680 0.02548
Cl36 0.02256 0.00092 0.02850
Co1 0.00279 -0.00101 -0.00180
Co2 -0.00159 0.00380 0.00141
Cu1 -0.00142 -0.00006 0.00022
Cu2 -0.00092 0.00052 -0.00048
Cu3 0.00193 0.00053 0.00032
Cu4 -0.00347 0.01822 -0.00038
Cu5 0.00014 -0.00034 0.00123
Cu6 -0.00003 0.00079 0.00121
Cu7 0.00021 -0.00160 -0.00559
Cu8 0.00374 0.00017 -0.00062
Cu9 0.00168 0.00200 0.00288

Cl34 moved by -0.00585 -0.00434 -0.01311
B1 -0.00125 -0.00196 0.00171
B2 -0.00373 -0.01693 -0.00074
Al1 0.00093 0.00248 0.00083
Al2 -0.00072 -0.00488 -0.00087
Al3 -0.00082 0.00194 0.00029
P1 0.00005 -0.00264 0.00102
P2 0.00047 -0.00128 -0.00097
Cl1 -0.00166 -0.00349 0.00232
Cl2 0.00144 0.00087 -0.00180
Cl3 -0.00046 0.00292 0.00161
Cl4 -0.00038 0.00176 0.00022
Cl5 0.00034 -0.00168 -0.00174
Cl6 -0.00031 -0.00050 -0.00128
Cl7 0.00004 0.00105 0.00096
Cl8 -0.00045 -0.00082 -0.00008
Cl9 -0.00412 0.00593 -0.00394
Cl10 -0.00113 -0.00245 -0.00162
Cl11 -0.00100 -0.00115 0.00024
Cl12 0.00067 0.00177 0.00096
Cl13 -0.00063 -0.00042 0.00056
Cl14 0.00115 0.00054 -0.00193
Cl15 0.00142 -0.00183 0.00004
Cl16 0.00174 -0.00120 -0.00107
Cl17 -0.00046 0.00019 0.00073
Cl18 -0.00017 0.00000 -0.00013
Cl19 -0.00005 -0.00090 0.00080
Cl20 0.00033 0.00059 0.00137
Cl21 -0.00048 -0.00267 -0.00274
Cl22 0.00083 0.00245 -0.00278
Cl23 -0.00051 0.00134 -0.00636
Cl24 0.00185 0.00251 0.00006
Cl25 0.00168 -0.00178 -0.00198
Cl26 -0.00039 0.00103 -0.00135
Cl27 0.00162 -0.00095 -0.00102
Cl28 0.00079 -0.00132 -0.00017
Cl29 -0.00124 -0.00006 -0.00029
Cl30 0.00016 0.00000 -0.00212
Cl31 -0.00393 -0.00438 -0.00129
Cl32 -0.00257 -0.00023 -0.00046
Cl33 -0.00435 0.01214 -0.00369
Cl34 0.02182 0.02405 0.07225
Cl35 0.01259 0.00408 -0.02548
Cl36 -0.02525 -0.00398 -0.02958
Co1 -0.00066 -0.00001 0.00056
Co2 -0.00070 0.00396 0.00053
Cu1 -0.00086 -0.00075 0.00110
Cu2 0.00086 0.00159 0.00140
Cu3 0.00213 0.00040 0.00022
Cu4 0.00620 -0.01828 -0.00136
Cu5 -0.00043 -0.00044 0.00193
Cu6 -0.00209 0.00026 0.00123
Cu7 -0.00225 -0.00116 0.00357
Cu8 0.00298 -0.00109 -0.00186
Cu9 0.00097 0.00539 0.00219

Cl35 moved by 0.01500 0.00000 0.00000
B1 -0.00406 0.00025 0.00226
B2 0.13793 -0.02394 -0.06454
Al1 0.00125 0.00191 -0.00048
Al2 -0.00095 -0.00241 0.00132
Al3 -0.00168 0.00201 0.00017
P1 0.00025 -0.00347 0.00043
P2 -0.00387 -0.00112 -0.00238
Cl1 -0.00054 -0.00217 0.00290
Cl2 0.00153 0.00109 -0.00120
Cl3 -0.00079 0.00306 0.00189
Cl4 -0.00041 0.00121 0.00083
Cl5 0.00039 -0.00123 -0.00076
Cl6 -0.00044 -0.00015 -0.00017
Cl7 -0.00023 0.00105 0.00132
Cl8 0.00061 -0.00030 0.00100
Cl9 -0.00190 0.00071 -0.00153
Cl10 -0.00122 -0.00281 -0.00179
Cl11 -0.00045 -0.00148 -0.00050
Cl12 0.00026 0.00140 0.00062
Cl13 0.00586 -0.00196 0.00335
Cl14 0.00170 -0.00003 -0.00145
Cl15 0.00230 -0.00243 -0.00090
Cl16 0.00084 -0.00212 0.00106
Cl17 0.00004 -0.00016 0.00081
Cl18 0.00012 -0.00043 0.00143
Cl19 0.00140 -0.00054 -0.00042
Cl20 0.00125 0.00161 0.00235
Cl21 0.00028 -0.00403 -0.00340
Cl22 0.00122 0.00196 -0.00177
Cl23 -0.00221 0.00085 0.00098
Cl24 0.00146 0.00224 0.00013
Cl25 0.00186 -0.00192 -0.00196
Cl26 -0.00013 0.00099 -0.00090
Cl27 0.00060 0.00117 -0.00024
Cl28 0.00171 0.00177 0.00071
Cl29 0.00039 0.00075 -0.00067
Cl30 -0.00002 -0.00017 -0.00206
Cl31 -0.00091 0.00112 0.00020
Cl32 -0.00261 -0.00048 -0.00081
Cl33 0.01316 -0.02063 -0.01428
Cl34 -0.00138 0.00154 -0.01826
Cl35 -0.20425 0.03190 0.10025
Cl36 0.04724 0.01052 -0.00894
Co1 0.00045 0.00093 -0.00045
Co2 -0.00186 0.00423 0.00115
Cu1 -0.00086 -0.00048 0.00082
Cu2 0.00024 0.00103 0.00002
Cu3 0.00179 0.00075 0.00041
Cu4 0.00252 -0.00052 -0.00110
Cu5 -0.00054 -0.00013 0.00239
Cu6 -0.00136 0.00030 0.00152
Cu7 -0.00144 -0.00183 -0.00015
Cu8 0.00341 -0.00081 -0.00098
Cu9 0.00206 0.00139 0.00176

Cl35 moved by -0.01500 0.00000 0.00000
B1 0.00036 -0.00411 0.00244
B2 -0.14303 0.02757 0.07632
Al1 -0.00015 0.00069 -0.00078
Al2 -0.00168 -0.00083 -0.00109
Al3 -0.00166 0.00080 -0.00101
P1 0.00108 0.00096 -0.00091
P2 0.00307 0.00021 0.00137
Cl1 -0.00148 -0.00362 0.00227
Cl2 0.00169 0.00018 -0.00066
Cl3 -0.00047 0.00270 0.00184
Cl4 -0.00133 0.00081 -0.00026
Cl5 0.00024 -0.00144 -0.00140
Cl6 0.00006 -0.00042 -0.00098
Cl7 -0.00016 0.00123 0.00126
Cl8 0.00109 -0.00012 0.00110
Cl9 -0.00132 -0.00036 -0.00116
Cl10 -0.00056 -0.00352 -0.00030
Cl11 -0.00096 -0.00130 0.00030
Cl12 0.00057 0.00128 0.00101
Cl13 -0.00146 0.00160 -0.00394
Cl14 0.00049 0.00133 -0.00288
Cl15 0.00140 -0.00158 0.00020
Cl16 -0.00122 0.00230 -0.00245
Cl17 -0.00073 0.00021 0.00062
Cl18 -0.00036 -0.00007 -0.00080
Cl19 -0.00071 -0.00114 0.00052
Cl20 -0.00007 -0.00081 -0.00012
Cl21 -0.00176 -0.00019 -0.00156
Cl22 0.00070 0.00243 -0.00227
Cl23 -0.00276 0.00091 0.00252
Cl24 0.00150 0.00249 0.00034
Cl25 0.00160 -0.00136 -0.00179
Cl26 -0.00021 0.00116 -0.00077
Cl27 0.00008 0.00150 0.00068
Cl28 0.00216 0.00216 0.00121
Cl29 0.00060 0.00013 0.00084
Cl30 0.00022 -0.00060 -0.00152
Cl31 -0.00029 0.00000 0.00027
Cl32 -0.00289 -0.00021 -0.00080
Cl33 -0.01504 0.01812 0.01349
Cl34 -0.00377 -0.00617 0.01581
Cl35 0.21337 -0.03706 -0.10855
Cl36 -0.05075 -0.01399 0.00902
Co1 0.00166 -0.00191 -0.00077
Co2 -0.00044 0.00353 0.00080
Cu1 -0.00142 -0.00032 0.00049
Cu2 -0.00029 0.00108 0.00091
Cu3 0.00226 0.00018 0.00013
Cu4 0.00008 0.00054 -0.00076
Cu5 0.00025 -0.00065 0.00079
Cu6 -0.00076 0.00075 0.00091
Cu7 -0.00063 -0.00097 -0.00174
Cu8 0.00328 -0.00013 -0.00149
Cu9 0.00058 0.00599 0.00333

Cl35 moved by 0.00571 0.01387 -0.00002
B1 -0.00185 -0.00070 0.00271
B2 0.03512 0.02335 -0.01026
Al1 0.00071 0.00148 -0.00122
Al2 -0.00103 -0.00181 0.00024
Al3 -0.00175 0.00153 -0.00077
P1 -0.00048 -0.00272 0.00057
P2 -0.00081 -0.00012 -0.00067
Cl1 -0.00080 -0.00251 0.00266
Cl2 0.00160 0.00141 -0.00128
Cl3 -0.00035 0.00279 0.00170
Cl4 -0.00139 0.00505 -0.00243
Cl5 0.00061 -0.00132 -0.00052
Cl6 -0.00001 0.00037 0.00016
Cl7 -0.00036 0.00111 0.00140
Cl8 0.00090 -0.00016 0.00109
Cl9 -0.00170 0.00035 -0.00141
Cl10 -0.00097 -0.00310 -0.00112
Cl11 -0.00079 -0.00136 -0.00006
Cl12 0.00034 0.00136 0.00080
Cl13 0.00328 -0.00120 0.00070
Cl14 0.00113 0.00041 -0.00218
Cl15 0.00191 -0.00212 -0.00048
Cl16 -0.00209 0.00225 -0.00239
Cl17 -0.00025 -0.00022 0.00072
Cl18 -0.00005 -0.00020 0.00043
Cl19 0.00046 -0.00076 0.00006
Cl20 0.00113 0.00049 0.00112
Cl21 -0.00067 -0.00271 -0.00268
Cl22 0.00106 0.00230 -0.00204
Cl23 -0.00232 0.00088 0.00122
Cl24 0.00140 0.00228 0.00015
Cl25 0.00175 -0.00169 -0.00183
Cl26 -0.00010 0.00103 -0.00067
Cl27 0.00042 0.00120 0.00025
Cl28 0.00194 0.00191 0.00098
Cl29 0.00042 0.00061 -0.00027
Cl30 0.00008 -0.00026 -0.00192
Cl31 -0.00062 0.00079 0.00016
Cl32 -0.00265 -0.00021 -0.00079
Cl33 -0.01878 0.00616 0.00899
Cl34 0.00047 -0.00352 -0.01381
Cl35 -0.04874 -0.03590 0.02310
Cl36 0.03019 -0.00074 -0.00566
Co1 0.00090 0.00017 -0.00034
Co2 -0.00149 0.00351 0.00113
Cu1 -0.00120 -0.00040 0.00052
Cu2 0.00004 0.00105 0.00024
Cu3 0.00200 0.00041 0.00026
Cu4 0.00143 -0.00042 -0.00053
Cu5 -0.00003 -0.00040 0.00184
Cu6 -0.00117 0.00039 0.00138
Cu7 -0.00135 -0.00177 -0.00047
Cu8 0.00321 -0.00071 -0.00111
Cu9 0.00136 0.00242 0.00236

Cl35 moved by -0.00571 -0.01387 0.00002
B1 -0.00186 -0.00318 0.00198
B2 -0.02999 -0.02213 0.01373
Al1 0.00038 0.00116 -0.00001
Al2 -0.00160 -0.00143 0.00001
Al3 -0.00158 0.00128 -0.00008
P1 0.00173 0.00017 -0.00106
P2 0.00003 -0.00075 -0.00033
Cl1 -0.00122 -0.00327 0.00252
Cl2 0.00164 -0.00009 -0.00057
Cl3 -0.00089 0.00296 0.00203
Cl4 -0.00036 -0.00289 0.00291
Cl5 0.00002 -0.00136 -0.00165
Cl6 -0.00039 -0.00099 -0.00134
Cl7 -0.00003 0.00117 0.00117
Cl8 0.00080 -0.00027 0.00100
Cl9 -0.00151 -0.00001 -0.00129
Cl10 -0.00081 -0.00322 -0.00097
Cl11 -0.00062 -0.00141 -0.00015
Cl12 0.00049 0.00132 0.00083
Cl13 0.00102 0.00085 -0.00141
Cl14 0.00106 0.00090 -0.00215
Cl15 0.00180 -0.00188 -0.00022
Cl16 0.00177 -0.00209 0.00103
Cl17 -0.00044 0.00027 0.00071
Cl18 -0.00020 -0.00029 0.00019
Cl19 0.00022 -0.00093 0.00005
Cl20 0.00004 0.00026 0.00108
Cl21 -0.00083 -0.00148 -0.00225
Cl22 0.00086 0.00209 -0.00200
Cl23 -0.00265 0.00088 0.00229
Cl24 0.00156 0.00245 0.00033
Cl25 0.00171 -0.00160 -0.00192
Cl26 -0.00024 0.00112 -0.00100
Cl27 0.00026 0.00148 0.00019
Cl28 0.00192 0.00202 0.00094
Cl29 0.00056 0.00027 0.00043
Cl30 0.00012 -0.00051 -0.00166
Cl31 -0.00059 0.00035 0.00031
Cl32 -0.00285 -0.00048 -0.00081
Cl33 0.01688 -0.00902 -0.01001
Cl34 -0.00568 -0.00100 0.01128
Cl35 0.04678 0.03274 -0.02229
Cl36 -0.03259 -0.00212 0.00548
Co1 0.00120 -0.00116 -0.00088
Co2 -0.00081 0.00425 0.00082
Cu1 -0.00107 -0.00040 0.00079
Cu2 -0.00008 0.00106 0.00068
Cu3 0.00206 0.00052 0.00029
Cu4 0.00117 0.00042 -0.00132
Cu5 -0.00026 -0.00037 0.00133
Cu6 -0.00094 0.00066 0.00105
Cu7 -0.00072 -0.00103 -0.00143
Cu8 0.00347 -0.00023 -0.00136
Cu9 0.00130 0.00493 0.00273

Cl35 moved by 0.00585 0.00434 0.01311
B1 -0.00188 -0.00147 0.00307
B2 -0.01779 0.01805 0.04189
Al1 0.00050 0.00056 -0.00171
Al2 -0.00115 -0.00119 0.00001
Al3 -0.00188 0.00108 -0.00110
P1 0.00147 -0.00055 0.00036
P2 0.00060 0.00045 0.00039
Cl1 -0.00080 -0.00278 0.00256
Cl2 0.00154 0.00087 -0.00125
Cl3 -0.00064 0.00289 0.00188
Cl4 -0.00102 -0.00182 0.00150
Cl5 0.00121 -0.00101 0.00048
Cl6 0.00011 0.00035 0.00007
Cl7 -0.00039 0.00121 0.00155
Cl8 0.00112 0.00002 0.00126
Cl9 -0.00148 -0.00019 -0.00131
Cl10 -0.00087 -0.00322 -0.00100
Cl11 -0.00080 -0.00144 -0.00005
Cl12 0.00031 0.00123 0.00084
Cl13 0.00604 -0.00116 0.00310
Cl14 0.00105 0.00052 -0.00222
Cl15 0.00203 -0.00195 -0.00054
Cl16 0.00061 -0.00134 -0.00023
Cl17 -0.00041 -0.00018 0.00069
Cl18 -0.00023 -0.00027 0.00015
Cl19 -0.00004 -0.00089 -0.00001
Cl20 0.00083 0.00004 0.00018
Cl21 -0.00113 -0.00159 -0.00212
Cl22 0.00098 0.00228 -0.00200
Cl23 -0.00289 0.00080 0.00293
Cl24 0.00134 0.00233 0.00029
Cl25 0.00174 -0.00156 -0.00177
Cl26 -0.00009 0.00108 -0.00052
Cl27 0.00030 0.00162 0.00047
Cl28 0.00211 0.00203 0.00109
Cl29 0.00007 0.00037 -0.00017
Cl30 0.00014 -0.00054 -0.00160
Cl31 -0.00058 0.00038 -0.00007
Cl32 -0.00278 -0.00026 -0.00091
Cl33 -0.01453 0.00605 0.00095
Cl34 -0.01541 -0.01016 0.02491
Cl35 0.01901 -0.01885 -0.06536
Cl36 0.01761 0.00090 -0.00878
Co1 0.00158 -0.00075 -0.00077
Co2 -0.00135 0.00353 0.00124
Cu1 -0.00139 -0.00020 0.00021
Cu2 -0.00035 0.00086 0.00018
Cu3 0.00201 0.00046 0.00022
Cu4 0.00093 0.00081 -0.00078
Cu5 0.00007 -0.00040 0.00135
Cu6 -0.00072 0.00061 0.00117
Cu7 0.00082 -0.00013 -0.00238
Cu8 0.00329 -0.00036 -0.00117
Cu9 0.00119 0.00286 0.00280

Cl35 moved by -0.00585 -0.00434 -0.01311
B1 -0.00181 -0.00246 0.00164
B2 0.02209 -0.01717 -0.03876
Al1 0.00058 0.00208 0.00049
Al2 -0.00149 -0.00205 0.00024
Al3 -0.00145 0.00173 0.00025
P1 -0.00022 -0.00200 -0.00088
P2 -0.00138 -0.00131 -0.00139
Cl1 -0.00123 -0.00300 0.00263
Cl2 0.00169 0.00040 -0.00058
Cl3 -0.00060 0.00286 0.00184
Cl4 -0.00068 0.00395 -0.00094
Cl5 -0.00063 -0.00168 -0.00274
Cl6 -0.00050 -0.00096 -0.00124
Cl7 0.00001 0.00107 0.00101
Cl8 0.00057 -0.00045 0.00083
Cl9 -0.00173 0.00053 -0.00138
Cl10 -0.00090 -0.00311 -0.00109
Cl11 -0.00061 -0.00133 -0.00016
Cl12 0.00052 0.00144 0.00078
Cl13 -0.00158 0.00081 -0.00368
Cl14 0.00114 0.00080 -0.00211
Cl15 0.00168 -0.00204 -0.00016
Cl16 -0.00097 0.00155 -0.00118
Cl17 -0.00028 0.00022 0.00074
Cl18 -0.00002 -0.00023 0.00047
Cl19 0.00071 -0.00081 0.00012
Cl20 0.00030 0.00071 0.00201
Cl21 -0.00036 -0.00261 -0.00282
Cl22 0.00095 0.00211 -0.00203
Cl23 -0.00209 0.00097 0.00059
Cl24 0.00162 0.00240 0.00019
Cl25 0.00172 -0.00172 -0.00198
Cl26 -0.00026 0.00107 -0.00115
Cl27 0.00038 0.00106 -0.00004
Cl28 0.00175 0.00190 0.00082
Cl29 0.00090 0.00050 0.00034
Cl30 0.00006 -0.00024 -0.00198
Cl31 -0.00063 0.00075 0.00054
Cl32 -0.00273 -0.00043 -0.00070
Cl33 0.01266 -0.00891 -0.00211
Cl34 0.00985 0.00535 -0.02698
Cl35 -0.02051 0.01647 0.06604
Cl36 -0.01949 -0.00389 0.00866
Co1 0.00053 -0.00024 -0.00046
Co2 -0.00094 0.00422 0.00070
Cu1 -0.00089 -0.00061 0.00111
Cu2 0.00030 0.00124 0.00074
Cu3 0.00204 0.00047 0.00032
Cu4 0.00166 -0.00080 -0.00107
Cu5 -0.00036 -0.00038 0.00183
Cu6 -0.00139 0.00044 0.00126
Cu7 -0.00285 -0.00265 0.00046
Cu8 0.00340 -0.00058 -0.00130
Cu9 0.00149 0.00450 0.00229

Cl36 moved by 0.01500 0.00000 0.00000
B1 -0.00356 -0.00080 0.00255
B2 0.09415 0.03802 0.02325
Al1 0.00082 0.00038 -0.00152
Al2 -0.00107 -0.00129 0.00050
Al3 -0.00165 0.00120 -0.00182
P1 0.00052 -0.00292 0.00070
P2 -0.00331 -0.00056 -0.00155
Cl1 0.00725 0.00490 0.00671
Cl2 0.00146 0.00088 -0.00139
Cl3 -0.00092 0.00314 0.00181
Cl4 -0.00031 0.00182 0.00028
Cl5 0.00014 -0.00115 -0.00126
Cl6 0.00093 -0.00210 -0.00305
Cl7 -0.00038 0.00120 0.00154
Cl8 0.00108 0.00011 0.00139
Cl9 -0.00160 -0.00018 -0.00139
Cl10 -0.00103 -0.00317 -0.00111
Cl11 -0.00068 -0.00147 -0.00017
Cl12 0.00030 0.00127 0.00077
Cl13 0.00269 -0.00103 -0.00030
Cl14 0.00144 0.00036 -0.00189
Cl15 0.00242 -0.00250 -0.00092
Cl16 0.00035 -0.00001 -0.00064
Cl17 0.00003 -0.00037 0.00079
Cl18 0.00251 -0.00218 0.00037
Cl19 0.00201 -0.00139 -0.00009
Cl20 0.00076 0.00101 0.00191
Cl21 -0.00067 -0.00255 -0.00255
Cl22 0.00148 0.00251 -0.00198
Cl23 -0.00255 0.00090 0.00250
Cl24 0.00134 0.00227 0.00016
Cl25 0.00176 -0.00163 -0.00174
Cl26 -0.00009 0.00091 -0.00020
Cl27 0.00033 0.00151 0.00056
Cl28 0.00189 0.00218 0.00137
Cl29 0.00183 0.00251 -0.00623
Cl30 0.00004 -0.00024 -0.00188
Cl31 -0.00131 -0.00130 0.00114
Cl32 -0.00271 -0.00002 -0.00117
Cl33 -0.00291 0.01159 0.00427
Cl34 0.00891 -0.00262 0.02130
Cl35 0.04887 0.01257 -0.00512
Cl36 -0.16966 -0.05612 -0.03890
Co1 0.00105 0.00000 -0.00074
Co2 -0.00264 0.00342 0.00282
Cu1 -0.00141 -0.00045 0.00030
Cu2 0.00019 0.00062 -0.00131
Cu3 0.00191 0.00049 0.00028
Cu4 0.00161 0.00146 -0.00066
Cu5 0.00001 -0.00029 0.00168
Cu6 -0.00068 0.00022 0.00174
Cu7 0.00025 -0.00076 -0.00178
Cu8 0.00340 -0.00074 -0.00076
Cu9 0.00545 -0.00963 0.00143

Cl36 moved by -0.01500 0.00000 0.00000
B1 -0.00013 -0.00310 0.00214
B2 -0.08348 -0.03201 -0.01633
Al1 0.00026 0.00225 0.00026
Al2 -0.00156 -0.00194 -0.00028
Al3 -0.00169 0.00160 0.00099
P1 0.00075 0.00038 -0.00121
P2 0.00260 -0.00034 0.00059
Cl1 -0.00926 -0.01079 -0.00158
Cl2 0.00177 0.00038 -0.00045
Cl3 -0.00032 0.00262 0.00192
Cl4 -0.00141 0.00025 0.00029
Cl5 0.00049 -0.00153 -0.00088
Cl6 -0.00132 0.00155 0.00192
Cl7 -0.00001 0.00108 0.00103
Cl8 0.00063 -0.00054 0.00071
Cl9 -0.00162 0.00052 -0.00130
Cl10 -0.00074 -0.00316 -0.00097
Cl11 -0.00073 -0.00130 -0.00003
Cl12 0.00053 0.00141 0.00086
Cl13 0.00160 0.00071 -0.00041
Cl14 0.00074 0.00095 -0.00245
Cl15 0.00129 -0.00150 0.00023
Cl16 -0.00072 0.00022 -0.00077
Cl17 -0.00072 0.00043 0.00063
Cl18 -0.00286 0.00177 0.00026
Cl19 -0.00137 -0.00028 0.00019
Cl20 0.00038 -0.00026 0.00029
Cl21 -0.00084 -0.00162 -0.00238
Cl22 0.00044 0.00189 -0.00206
Cl23 -0.00243 0.00087 0.00103
Cl24 0.00162 0.00246 0.00032
Cl25 0.00170 -0.00165 -0.00201
Cl26 -0.00027 0.00124 -0.00148
Cl27 0.00035 0.00117 -0.00013
Cl28 0.00198 0.00175 0.00054
Cl29 -0.00085 -0.00168 0.00651
Cl30 0.00016 -0.00054 -0.00170
Cl31 0.00009 0.00249 -0.00067
Cl32 -0.00280 -0.00067 -0.00043
Cl33 0.00094 -0.01454 -0.00532
Cl34 -0.01410 -0.00202 -0.02335
Cl35 -0.04912 -0.01496 0.00527
Cl36 0.16033 0.04787 0.03529
Co1 0.00107 -0.00101 -0.00049
Co2 0.00035 0.00434 -0.00088
Cu1 -0.00087 -0.00035 0.00101
Cu2 -0.00025 0.00149 0.00224
Cu3 0.00215 0.00044 0.00027
Cu4 0.00098 -0.00143 -0.00119
Cu5 -0.00030 -0.00049 0.00149
Cu6 -0.00143 0.00084 0.00068
Cu7 -0.00231 -0.00202 -0.00013
Cu8 0.00327 -0.00019 -0.00170
Cu9 -0.00298 0.01692 0.00365

Cl36 moved by 0.00571 0.01387 -0.00002
B1 -0.00305 -0.00090 0.00273
B2 0.06728 0.06089 0.02150
Al1 0.00055 0.00129 -0.00248
Al2 -0.00065 -0.00155 0.00028
Al3 -0.00157 0.00133 -0.00228
P1 0.00039 -0.00302 0.00139
P2 -0.00151 -0.00059 -0.00053
Cl1 0.00984 0.00842 0.00826
Cl2 0.00131 0.00084 -0.00188
Cl3 -0.00075 0.00310 0.00165
Cl4 -0.00032 0.00184 0.00037
Cl5 0.00029 -0.00157 -0.00087
Cl6 -0.00226 0.00366 0.00241
Cl7 -0.00042 0.00115 0.00153
Cl8 0.00113 0.00005 0.00140
Cl9 -0.00169 0.00007 -0.00137
Cl10 -0.00106 -0.00315 -0.00109
Cl11 -0.00085 -0.00143 0.00000
Cl12 0.00016 0.00148 0.00068
Cl13 0.00257 -0.00086 -0.00029
Cl14 0.00133 0.00048 -0.00203
Cl15 0.00225 -0.00234 -0.00085
Cl16 0.00023 -0.00008 -0.00069
Cl17 -0.00009 -0.00009 0.00071
Cl18 -0.00085 0.00051 0.00049
Cl19 0.00005 0.00013 -0.00038
Cl20 0.00055 0.00072 0.00152
Cl21 -0.00074 -0.00242 -0.00251
Cl22 0.00143 0.00270 -0.00223
Cl23 -0.00247 0.00091 0.00233
Cl24 0.00121 0.00240 0.00016
Cl25 0.00174 -0.00161 -0.00168
Cl26 -0.00003 0.00086 0.00002
Cl27 0.00028 0.00138 0.00061
Cl28 0.00199 0.00217 0.00165
Cl29 0.00210 0.00179 -0.00579
Cl30 0.00010 -0.00017 -0.00189
Cl31 -0.00291 0.00813 -0.00350
Cl32 -0.00260 0.00027 -0.00105
Cl33 0.01685 0.04319 0.01726
Cl34 0.00305 -0.00538 0.01018
Cl35 0.02929 -0.00024 -0.00301
Cl36 -0.11586 -0.16254 -0.04765
Co1 0.00119 -0.00022 -0.00041
Co2 -0.00229 0.00311 0.00280
Cu1 -0.00159 -0.00051 0.00027
Cu2 0.00022 0.00068 -0.00116
Cu3 0.00200 0.00035 0.00020
Cu4 0.00145 0.00116 -0.00109
Cu5 0.00013 -0.00029 0.00155
Cu6 -0.00073 0.00007 0.00168
Cu7 -0.00020 -0.00077 -0.00146
Cu8 0.00295 -0.00097 -0.00031
Cu9 -0.00944 0.03556 0.00483

Cl36 moved by -0.00571 -0.01387 0.00002
B1 -0.00064 -0.00301 0.00196
B2 -0.05625 -0.05607 -0.01477
Al1 0.00052 0.00134 0.00124
Al2 -0.00198 -0.00168 -0.00006
Al3 -0.00176 0.00147 0.00142
P1 0.00087 0.00050 -0.00189
P2 0.00073 -0.00026 -0.00046
Cl1 -0.01220 -0.01456 -0.00331
Cl2 0.00191 0.00042 0.00004
Cl3 -0.00049 0.00265 0.00207
Cl4 -0.00140 0.00023 0.00019
Cl5 0.00034 -0.00110 -0.00127
Cl6 0.00195 -0.00432 -0.00361
Cl7 0.00003 0.00114 0.00104
Cl8 0.00058 -0.00047 0.00069
Cl9 -0.00152 0.00027 -0.00133
Cl10 -0.00071 -0.00318 -0.00099
Cl11 -0.00056 -0.00134 -0.00021
Cl12 0.00067 0.00119 0.00095
Cl13 0.00173 0.00054 -0.00042
Cl14 0.00086 0.00083 -0.00230
Cl15 0.00145 -0.00165 0.00017
Cl16 -0.00059 0.00030 -0.00072
Cl17 -0.00060 0.00013 0.00071
Cl18 0.00060 -0.00102 0.00013
Cl19 0.00061 -0.00181 0.00047
Cl20 0.00061 0.00003 0.00068
Cl21 -0.00077 -0.00175 -0.00243
Cl22 0.00048 0.00169 -0.00181
Cl23 -0.00252 0.00085 0.00118
Cl24 0.00175 0.00232 0.00032
Cl25 0.00172 -0.00166 -0.00207
Cl26 -0.00032 0.00129 -0.00169
Cl27 0.00040 0.00129 -0.00017
Cl28 0.00188 0.00176 0.00027
Cl29 -0.00114 -0.00090 0.00603
Cl30 0.00010 -0.00061 -0.00169
Cl31 0.00178 -0.00718 0.00409
Cl32 -0.00291 -0.00096 -0.00055
Cl33 -0.01812 -0.04453 -0.01763
Cl34 -0.00842 0.00064 -0.01263
Cl35 -0.03069 -0.00278 0.00333
Cl36 0.10578 0.15843 0.04445
Co1 0.00093 -0.00079 -0.00082
Co2 0.00000 0.00464 -0.00087
Cu1 -0.00069 -0.00029 0.00105
Cu2 -0.00028 0.00143 0.00211
Cu3 0.00206 0.00058 0.00034
Cu4 0.00114 -0.00114 -0.00077
Cu5 -0.00042 -0.00049 0.00162
Cu6 -0.00138 0.00099 0.00075
Cu7 -0.00186 -0.00201 -0.00045
Cu8 0.00373 0.00004 -0.00217
Cu9 0.01303 -0.03139 -0.00021

Cl36 moved by 0.00585 0.00434 0.01311
B1 -0.00338 -0.00120 0.00298
B2 0.07060 0.04473 0.03926
Al1 0.00010 0.00078 -0.00273
Al2 -0.00108 -0.00100 0.00023
Al3 -0.00157 0.00106 -0.00194
P1 0.00052 -0.00257 0.00096
P2 -0.00219 -0.00017 -0.00043
Cl1 0.00849 0.00657 0.00684
Cl2 0.00146 0.00087 -0.00159
Cl3 -0.00079 0.00307 0.00173
Cl4 -0.00038 0.00181 0.00019
Cl5 -0.00049 -0.00110 0.00302
Cl6 -0.00238 0.00249 0.00304
Cl7 -0.00063 0.00123 0.00183
Cl8 0.00146 0.00026 0.00158
Cl9 -0.00149 -0.00035 -0.00131
Cl10 -0.00098 -0.00326 -0.00096
Cl11 -0.00075 -0.00149 -0.00010
Cl12 0.00022 0.00120 0.00091
Cl13 0.00258 -0.00073 -0.00054
Cl14 0.00123 0.00053 -0.00215
Cl15 0.00247 -0.00235 -0.00108
Cl16 0.00054 0.00000 -0.00074
Cl17 -0.00008 -0.00023 0.00072
Cl18 -0.00034 0.00002 0.00070
Cl19 0.00152 -0.00133 -0.00008
Cl20 0.00069 0.00066 0.00137
Cl21 -0.00081 -0.00228 -0.00244
Cl22 0.00141 0.00260 -0.00209
Cl23 -0.00264 0.00092 0.00257
Cl24 0.00125 0.00236 0.00039
Cl25 0.00171 -0.00156 -0.00171
Cl26 -0.00015 0.00094 -0.00024
Cl27 0.00022 0.00146 0.00054
Cl28 0.00197 0.00222 0.00148
Cl29 -0.00287 -0.00120 0.00362
Cl30 0.00009 -0.00042 -0.00154
Cl31 -0.00095 0.00047 0.00164
Cl32 -0.00277 0.00010 -0.00119
Cl33 0.00891 0.02765 0.00525
Cl34 0.01932 -0.00253 0.03021
Cl35 0.01383 0.00062 -0.00682
Cl36 -0.11612 -0.09812 -0.07985
Co1 0.00134 -0.00036 -0.00075
Co2 -0.00235 0.00304 0.00284
Cu1 -0.00165 -0.00023 -0.00003
Cu2 0.00008 0.00062 -0.00126
Cu3 0.00200 0.00044 0.00022
Cu4 0.00123 0.00169 -0.00074
Cu5 0.00015 -0.00028 0.00149
Cu6 -0.00104 0.00034 0.00109
Cu7 0.00058 -0.00032 -0.00277
Cu8 0.00344 -0.00062 -0.00106
Cu9 -0.00155 0.01294 -0.00056

Cl36 moved by -0.00585 -0.00434 -0.01311
B1 -0.00031 -0.00271 0.00172
B2 -0.06011 -0.03950 -0.03403
Al1 0.00097 0.00186 0.00151
Al2 -0.00156 -0.00223 0.00000
Al3 -0.00175 0.00174 0.00110
P1 0.00074 0.00006 -0.00148
P2 0.00145 -0.00069 -0.00059
Cl1 -0.01072 -0.01259 -0.00174
Cl2 0.00176 0.00039 -0.00024
Cl3 -0.00045 0.00267 0.00199
Cl4 -0.00135 0.00026 0.00037
Cl5 0.00117 -0.00157 -0.00535
Cl6 0.00204 -0.00309 -0.00423
Cl7 0.00025 0.00105 0.00073
Cl8 0.00025 -0.00069 0.00051
Cl9 -0.00172 0.00069 -0.00139
Cl10 -0.00079 -0.00307 -0.00112
Cl11 -0.00066 -0.00128 -0.00011
Cl12 0.00061 0.00148 0.00071
Cl13 0.00171 0.00041 -0.00018
Cl14 0.00096 0.00078 -0.00218
Cl15 0.00123 -0.00164 0.00039
Cl16 -0.00091 0.00021 -0.00067
Cl17 -0.00061 0.00027 0.00071
Cl18 0.00010 -0.00053 -0.00007
Cl19 -0.00087 -0.00035 0.00019
Cl20 0.00048 0.00009 0.00082
Cl21 -0.00070 -0.00188 -0.00249
Cl22 0.00050 0.00179 -0.00195
Cl23 -0.00235 0.00085 0.00094
Cl24 0.00170 0.00237 0.00008
Cl25 0.00175 -0.00172 -0.00204
Cl26 -0.00021 0.00121 -0.00144
Cl27 0.00046 0.00121 -0.00011
Cl28 0.00189 0.00171 0.00043
Cl29 0.00379 0.00206 -0.00347
Cl30 0.00010 -0.00035 -0.00205
Cl31 -0.00027 0.00074 -0.00123
Cl32 -0.00273 -0.00078 -0.00040
Cl33 -0.01058 -0.02995 -0.00627
Cl34 -0.02389 -0.00215 -0.03168
Cl35 -0.01577 -0.00355 0.00707
Cl36 0.10745 0.09100 0.07751
Co1 0.00078 -0.00065 -0.00047
Co2 0.00008 0.00472 -0.00092
Cu1 -0.00062 -0.00059 0.00136
Cu2 -0.00013 0.00149 0.00221
Cu3 0.00206 0.00049 0.00033
Cu4 0.00137 -0.00165 -0.00112
Cu5 -0.00045 -0.00050 0.00168
Cu6 -0.00107 0.00070 0.00134
Cu7 -0.00261 -0.00246 0.00086
Cu8 0.00324 -0.00033 -0.00140
Cu9 0.00430 -0.00582 0.00583

Co1 moved by 0.01500 0.00000 0.00000
B1 -0.00260 -0.00248 0.00353
B2 0.00205 0.00043 -0.00029
Al1 0.00556 0.00062 0.00059
Al2 -0.00144 -0.00336 0.00116
Al3 -0.00288 0.00338 -0.00120
P1 0.00441 -0.00549 0.00017
P2 -0.00119 0.00149 -0.00152
Cl1 -0.00264 -0.00344 0.00188
Cl2 0.00101 0.00135 -0.00204
Cl3 -0.00317 0.00474 0.00282
Cl4 -0.00131 0.00153 0.00024
Cl5 -0.00030 -0.00089 -0.00114
Cl6 -0.00177 0.00037 -0.00073
Cl7 -0.00198 0.00183 0.00132
Cl8 -0.00159 -0.00137 0.00060
Cl9 -0.00181 0.00132 -0.00133
Cl10 -0.00122 -0.00236 -0.00201
Cl11 -0.00035 -0.00133 -0.00050
Cl12 0.00053 0.00165 0.00071
Cl13 0.00224 -0.00022 -0.00052
Cl14 0.00108 0.00097 -0.00272
Cl15 0.00255 -0.00276 -0.00082
Cl16 -0.00024 0.00019 -0.00091
Cl17 0.00041 -0.00064 0.00008
Cl18 0.00000 -0.00059 0.00096
Cl19 -0.00013 -0.00092 0.00019
Cl20 0.00072 -0.00042 0.00085
Cl21 0.01098 -0.02954 -0.00832
Cl22 0.01143 -0.00809 0.01553
Cl23 0.04553 -0.00360 -0.02884
Cl24 0.05117 0.03778 0.01635
Cl25 0.00214 -0.00265 -0.00216
Cl26 0.00029 -0.00008 -0.00051
Cl27 0.00114 0.00057 0.00011
Cl28 0.00206 0.00180 0.00097
Cl29 0.00010 -0.00006 0.00064
Cl30 0.00112 -0.00102 -0.00184
Cl31 -0.00098 0.00075 0.00047
Cl32 -0.00305 -0.00027 -0.00165
Cl33 -0.00088 -0.00125 -0.00020
Cl34 -0.00258 -0.00306 0.00100
Cl35 -0.00145 -0.00134 0.00101
Cl36 -0.00101 -0.00137 0.00015
Co1 -0.12128 0.00688 -0.00398
Co2 0.00146 0.00594 0.00603
Cu1 -0.00083 -0.00024 0.00081
Cu2 0.00536 0.00276 0.00160
Cu3 0.00212 0.00066 0.00065
Cu4 0.00153 -0.00007 -0.00101
Cu5 -0.00007 -0.00166 0.00386
Cu6 -0.00389 0.00129 0.00633
Cu7 -0.00261 -0.00125 -0.00704
Cu8 0.00342 -0.00020 -0.00114
Cu9 0.00284 0.00373 0.00181

Co1 moved by -0.01500 0.00000 0.00000
B1 -0.00110 -0.00143 0.00116
B2 0.00235 0.00065 0.00408
Al1 -0.00450 0.00203 -0.00184
Al2 -0.00119 0.00014 -0.00093
Al3 -0.00046 -0.00057 0.00033
P1 -0.00314 0.00292 -0.00067
P2 0.00044 -0.00236 0.00052
Cl1 0.00061 -0.00234 0.00328
Cl2 0.00222 -0.00008 0.00019
Cl3 0.00191 0.00102 0.00091
Cl4 -0.00041 0.00056 0.00032
Cl5 0.00094 -0.00179 -0.00102
Cl6 0.00141 -0.00098 -0.00041
Cl7 0.00159 0.00045 0.00124
Cl8 0.00332 0.00096 0.00150
Cl9 -0.00141 -0.00098 -0.00136
Cl10 -0.00055 -0.00398 -0.00007
Cl11 -0.00106 -0.00145 0.00029
Cl12 0.00030 0.00103 0.00091
Cl13 0.00206 -0.00010 -0.00019
Cl14 0.00111 0.00034 -0.00161
Cl15 0.00115 -0.00122 0.00013
Cl16 -0.00012 0.00002 -0.00049
Cl17 -0.00111 0.00070 0.00135
Cl18 -0.00026 0.00010 -0.00034
Cl19 0.00079 -0.00076 -0.00008
Cl20 0.00043 0.00117 0.00134
Cl21 -0.01204 0.02537 0.00339
Cl22 -0.00967 0.01240 -0.01935
Cl23 -0.04800 0.00501 0.02988
Cl24 -0.05051 -0.03549 -0.01730
Cl25 0.00132 -0.00064 -0.00159
Cl26 -0.00064 0.00222 -0.00115
Cl27 -0.00045 0.00210 0.00033
Cl28 0.00180 0.00213 0.00095
Cl29 0.00087 0.00094 -0.00049
Cl30 -0.00092 0.00025 -0.00173
Cl31 -0.00023 0.00037 -0.00001
Cl32 -0.00245 -0.00040 0.00006
Cl33 -0.00097 -0.00151 -0.00080
Cl34 -0.00270 -0.00158 -0.00339
Cl35 -0.00024 -0.00152 -0.00068
Cl36 -0.00099 -0.00167 -0.00040
Co1 0.12288 -0.00497 0.00639
Co2 -0.00380 0.00176 -0.00405
Cu1 -0.00145 -0.00056 0.00051
Cu2 -0.00540 -0.00064 -0.00072
Cu3 0.00194 0.00027 -0.00011
Cu4 0.00107 0.00009 -0.00085
Cu5 -0.00020 0.00086 -0.00064
Cu6 0.00179 -0.00024 -0.00387
Cu7 0.00055 -0.00154 0.00513
Cu8 0.00326 -0.00073 -0.00133
Cu9 -0.00016 0.00366 0.00329

Co1 moved by 0.00571 0.01387 -0.00002
B1 -0.00152 -0.00260 0.00473
B2 0.00030 0.00081 0.00259
Al1 -0.00055 0.00023 0.00021
Al2 -0.00206 -0.00082 -0.00296
Al3 0.00004 0.00574 -0.00261
P1 0.00179 -0.00325 -0.00023
P2 0.00306 0.00401 -0.00253
Cl1 -0.00081 -0.00226 0.00172
Cl2 0.00141 0.00097 -0.00127
Cl3 -0.00159 0.00394 0.00234
Cl4 -0.00096 0.00144 0.00023
Cl5 0.00046 -0.00166 -0.00105
Cl6 -0.00007 0.00043 -0.00083
Cl7 0.00109 0.00233 0.00155
Cl8 0.00121 0.00010 0.00083
Cl9 -0.00130 -0.00017 -0.00104
Cl10 0.00013 -0.00494 0.00133
Cl11 -0.00122 -0.00143 0.00068
Cl12 0.00089 0.00134 0.00119
Cl13 0.00209 0.00008 -0.00049
Cl14 0.00059 0.00141 -0.00358
Cl15 0.00207 -0.00124 -0.00104
Cl16 -0.00050 -0.00014 -0.00135
Cl17 0.00006 -0.00192 0.00018
Cl18 -0.00029 -0.00102 0.00099
Cl19 -0.00126 -0.00013 0.00104
Cl20 -0.00081 0.00039 0.00113
Cl21 -0.02310 0.08209 0.01630
Cl22 -0.00131 0.02088 -0.02006
Cl23 0.01067 0.00205 -0.00510
Cl24 0.05365 0.04552 0.01823
Cl25 0.00206 -0.00364 -0.00172
Cl26 -0.00109 -0.00054 0.00042
Cl27 -0.00087 0.00015 0.00131
Cl28 0.00105 0.00138 0.00154
Cl29 0.00016 0.00029 0.00025
Cl30 0.00112 -0.00201 -0.00230
Cl31 -0.00045 0.00074 0.00000
Cl32 -0.00212 -0.00015 0.00003
Cl33 -0.00047 -0.00194 -0.00060
Cl34 -0.00246 -0.00235 -0.00105
Cl35 0.00025 -0.00127 -0.00042
Cl36 -0.00054 -0.00136 -0.00011
Co1 -0.03711 -0.14582 -0.01360
Co2 -0.00294 -0.00184 0.00234
Cu1 -0.00120 0.00079 0.00066
Cu2 0.00108 0.00118 0.00091
Cu3 0.00233 0.00067 0.00024
Cu4 0.00081 -0.00012 -0.00090
Cu5 -0.00247 0.00158 -0.00413
Cu6 -0.00237 0.00077 0.00716
Cu7 -0.00164 -0.00190 -0.00298
Cu8 0.00305 -0.00047 -0.00089
Cu9 0.00167 0.00369 0.00268

Co1 moved by -0.00571 -0.01387 0.00002
B1 -0.00219 -0.00132 -0.00004
B2 0.00410 0.00026 0.00121
Al1 0.00162 0.00239 -0.00143
Al2 -0.00057 -0.00239 0.00317
Al3 -0.00337 -0.00291 0.00172
P1 -0.00053 0.00074 -0.00028
P2 -0.00384 -0.00487 0.00157
Cl1 -0.00122 -0.00352 0.00346
Cl2 0.00182 0.00029 -0.00056
Cl3 0.00036 0.00181 0.00138
Cl4 -0.00076 0.00063 0.00033
Cl5 0.00017 -0.00101 -0.00112
Cl6 -0.00030 -0.00102 -0.00033
Cl7 -0.00146 -0.00006 0.00101
Cl8 0.00051 -0.00051 0.00126
Cl9 -0.00191 0.00050 -0.00165
Cl10 -0.00190 -0.00140 -0.00340
Cl11 -0.00019 -0.00134 -0.00088
Cl12 -0.00006 0.00133 0.00044
Cl13 0.00221 -0.00040 -0.00022
Cl14 0.00160 -0.00010 -0.00075
Cl15 0.00163 -0.00274 0.00035
Cl16 0.00015 0.00036 -0.00005
Cl17 -0.00075 0.00198 0.00124
Cl18 0.00004 0.00053 -0.00038
Cl19 0.00195 -0.00156 -0.00095
Cl20 0.00197 0.00035 0.00106
Cl21 0.01965 -0.08197 -0.02023
Cl22 0.00341 -0.01628 0.01613
Cl23 -0.01585 -0.00046 0.00876
Cl24 -0.05426 -0.04304 -0.01953
Cl25 0.00140 0.00034 -0.00202
Cl26 0.00073 0.00267 -0.00206
Cl27 0.00154 0.00252 -0.00086
Cl28 0.00281 0.00255 0.00039
Cl29 0.00082 0.00060 -0.00011
Cl30 -0.00093 0.00125 -0.00127
Cl31 -0.00076 0.00038 0.00047
Cl32 -0.00339 -0.00053 -0.00163
Cl33 -0.00138 -0.00082 -0.00040
Cl34 -0.00282 -0.00228 -0.00136
Cl35 -0.00193 -0.00158 0.00074
Cl36 -0.00146 -0.00167 -0.00014
Co1 0.04481 0.14280 0.01287
Co2 0.00063 0.00953 -0.00042
Cu1 -0.00107 -0.00159 0.00065
Cu2 -0.00116 0.00090 -0.00001
Cu3 0.00173 0.00026 0.00030
Cu4 0.00178 0.00013 -0.00097
Cu5 0.00219 -0.00236 0.00733
Cu6 0.00026 0.00029 -0.00471
Cu7 -0.00041 -0.00090 0.00110
Cu8 0.00363 -0.00046 -0.00158
Cu9 0.00101 0.00369 0.00241

Co1 moved by 0.00585 0.00434 0.01311
B1 -0.00227 -0.00160 0.00580
B2 0.00207 -0.00133 0.00268
Al1 0.00127 0.00014 -0.00183
Al2 -0.00320 -0.00124 0.00045
Al3 -0.00196 0.00209 -0.00161
P1 0.00296 -0.00039 -0.00211
P2 0.00043 0.00000 -0.00154
Cl1 -0.00366 -0.00356 0.00385
Cl2 0.00167 0.00041 0.00025
Cl3 -0.00161 0.00358 0.00251
Cl4 -0.00168 0.00063 0.00029
Cl5 0.00025 -0.00127 -0.00086
Cl6 -0.00062 0.00003 0.00032
Cl7 -0.00014 0.00199 0.00204
Cl8 0.00175 0.00033 0.00128
Cl9 -0.00120 -0.00039 -0.00158
Cl10 -0.00022 -0.00419 -0.00025
Cl11 0.00004 -0.00156 -0.00080
Cl12 0.00108 0.00142 0.00069
Cl13 0.00242 -0.00094 -0.00091
Cl14 0.00060 0.00126 -0.00376
Cl15 0.00280 -0.00336 -0.00197
Cl16 -0.00029 -0.00046 -0.00177
Cl17 -0.00089 0.00001 0.00049
Cl18 -0.00013 -0.00076 0.00100
Cl19 -0.00015 -0.00065 -0.00034
Cl20 0.00019 0.00056 0.00110
Cl21 -0.00873 0.03259 0.01000
Cl22 0.01570 -0.02293 0.04348
Cl23 -0.01392 0.00359 0.01909
Cl24 0.04949 0.03980 0.02262
Cl25 0.00188 -0.00227 -0.00222
Cl26 -0.00027 0.00082 0.00021
Cl27 0.00049 0.00140 0.00079
Cl28 0.00177 0.00178 0.00098
Cl29 -0.00025 -0.00016 -0.00003
Cl30 0.00096 -0.00245 -0.00201
Cl31 -0.00063 0.00046 -0.00012
Cl32 -0.00446 -0.00034 -0.00326
Cl33 -0.00110 -0.00037 -0.00028
Cl34 -0.00274 -0.00191 -0.00187
Cl35 -0.00052 -0.00116 -0.00007
Cl36 -0.00097 -0.00119 -0.00021
Co1 -0.04827 -0.05290 -0.10711
Co2 0.00819 0.00908 0.00943
Cu1 -0.00128 0.00057 0.00086
Cu2 -0.00130 -0.00047 -0.00266
Cu3 0.00245 0.00074 0.00076
Cu4 0.00048 0.00001 -0.00038
Cu5 -0.00127 -0.00016 -0.00118
Cu6 0.00018 0.00215 0.00730
Cu7 -0.00133 -0.00157 0.00034
Cu8 0.00364 0.00033 -0.00036
Cu9 0.00228 0.00376 0.00250

Co1 moved by -0.00585 -0.00434 -0.01311
B1 -0.00144 -0.00231 -0.00109
B2 0.00233 0.00239 0.00111
Al1 -0.00020 0.00249 0.00062
Al2 0.00057 -0.00198 -0.00022
Al3 -0.00137 0.00071 0.00077
P1 -0.00170 -0.00215 0.00161
P2 -0.00120 -0.00086 0.00054
Cl1 0.00161 -0.00222 0.00134
Cl2 0.00156 0.00086 -0.00208
Cl3 0.00037 0.00217 0.00122
Cl4 -0.00004 0.00145 0.00028
Cl5 0.00038 -0.00140 -0.00131
Cl6 0.00023 -0.00062 -0.00148
Cl7 -0.00025 0.00029 0.00051
Cl8 -0.00004 -0.00076 0.00082
Cl9 -0.00201 0.00073 -0.00111
Cl10 -0.00155 -0.00215 -0.00182
Cl11 -0.00145 -0.00122 0.00059
Cl12 -0.00025 0.00125 0.00094
Cl13 0.00188 0.00061 0.00020
Cl14 0.00159 0.00005 -0.00057
Cl15 0.00091 -0.00064 0.00127
Cl16 -0.00007 0.00068 0.00036
Cl17 0.00021 0.00003 0.00093
Cl18 -0.00012 0.00027 -0.00038
Cl19 0.00081 -0.00104 0.00046
Cl20 0.00097 0.00019 0.00109
Cl21 0.00695 -0.03650 -0.01527
Cl22 -0.01285 0.02561 -0.04504
Cl23 0.00910 -0.00174 -0.01541
Cl24 -0.04952 -0.03742 -0.02297
Cl25 0.00158 -0.00101 -0.00154
Cl26 -0.00007 0.00133 -0.00188
Cl27 0.00020 0.00128 -0.00036
Cl28 0.00210 0.00216 0.00093
Cl29 0.00122 0.00105 0.00018
Cl30 -0.00077 0.00169 -0.00158
Cl31 -0.00058 0.00067 0.00059
Cl32 -0.00104 -0.00033 0.00167
Cl33 -0.00076 -0.00239 -0.00072
Cl34 -0.00254 -0.00273 -0.00053
Cl35 -0.00116 -0.00169 0.00040
Cl36 -0.00103 -0.00184 -0.00003
Co1 0.05257 0.05574 0.10435
Co2 -0.01043 -0.00140 -0.00743
Cu1 -0.00100 -0.00138 0.00046
Cu2 0.00123 0.00257 0.00356
Cu3 0.00161 0.00019 -0.00022
Cu4 0.00211 0.00001 -0.00148
Cu5 0.00101 -0.00068 0.00438
Cu6 -0.00234 -0.00113 -0.00490
Cu7 -0.00072 -0.00121 -0.00223
Cu8 0.00304 -0.00128 -0.00212
Cu9 0.00041 0.00363 0.00259

Co2 moved by 0.01500 0.00000 0.00000
B1 0.00429 -0.00595 -0.00412
B2 0.00462 0.00184 0.00284
Al1 0.00283 0.00190 -0.00232
Al2 0.00057 -0.00190 -0.00088
Al3 -0.00288 0.00080 -0.00101
P1 0.00069 -0.00594 -0.00241
P2 0.00028 -0.00041 -0.00050
Cl1 0.04560 0.02042 -0.03683
Cl2 0.00158 0.00103 0.00078
Cl3 -0.00260 0.00413 0.00268
Cl4 0.00077 0.00341 0.00040
Cl5 0.00006 -0.00159 -0.00081
Cl6 -0.00108 -0.00048 0.00013
Cl7 -0.00113 0.00118 0.00169
Cl8 -0.00008 -0.00036 0.00221
Cl9 -0.00217 0.00052 -0.00115
Cl10 -0.00115 -0.00294 -0.00093
Cl11 -0.00128 -0.00124 0.00040
Cl12 -0.00013 0.00129 0.00087
Cl13 0.00114 0.00116 0.00045
Cl14 0.00171 -0.00025 -0.00011
Cl15 0.01159 -0.02198 -0.00354
Cl16 -0.00230 0.00029 0.00040
Cl17 0.00034 -0.00019 0.00068
Cl18 -0.00043 0.00015 -0.00021
Cl19 -0.00021 -0.00051 0.00079
Cl20 0.00072 0.00015 0.00125
Cl21 -0.00168 -0.00027 -0.00404
Cl22 0.03768 0.03806 0.01788
Cl23 -0.00037 0.00107 0.00053
Cl24 0.00007 0.00168 -0.00145
Cl25 0.00234 -0.00157 -0.00336
Cl26 0.00045 0.00055 0.00017
Cl27 0.00091 0.00166 0.00032
Cl28 0.00188 0.00218 0.00085
Cl29 0.00051 -0.00014 -0.00029
Cl30 0.00011 -0.00069 -0.00206
Cl31 -0.00217 0.00021 -0.00094
Cl32 0.01798 -0.02037 0.03345
Cl33 -0.00122 -0.00226 -0.00098
Cl34 -0.00313 -0.00223 -0.00152
Cl35 -0.00155 -0.00150 0.00027
Cl36 -0.00249 -0.00213 -0.00064
Co1 0.00369 -0.00352 0.00984
Co2 -0.12350 -0.00912 -0.01211
Cu1 -0.00088 -0.00025 0.00053
Cu2 -0.00113 -0.00142 -0.00568
Cu3 -0.00059 0.00107 0.00216
Cu4 0.00327 0.00044 -0.00107
Cu5 0.00008 -0.00070 0.00252
Cu6 -0.00155 0.00060 0.00168
Cu7 -0.00066 -0.00131 -0.00078
Cu8 0.00488 0.00042 0.00050
Cu9 0.00574 0.00500 0.00349

Co2 moved by -0.01500 0.00000 0.00000
B1 -0.00787 0.00217 0.00881
B2 -0.00023 -0.00076 0.00095
Al1 -0.00176 0.00073 0.00109
Al2 -0.00322 -0.00133 0.00112
Al3 -0.00044 0.00200 0.00014
P1 0.00057 0.00342 0.00187
P2 -0.00103 -0.00046 -0.00049
Cl1 -0.04568 -0.02495 0.03954
Cl2 0.00164 0.00024 -0.00259
Cl3 0.00136 0.00162 0.00105
Cl4 -0.00248 -0.00134 0.00016
Cl5 0.00058 -0.00109 -0.00136
Cl6 0.00071 -0.00012 -0.00128
Cl7 0.00075 0.00111 0.00087
Cl8 0.00179 -0.00006 -0.00012
Cl9 -0.00104 -0.00018 -0.00154
Cl10 -0.00062 -0.00339 -0.00115
Cl11 -0.00013 -0.00155 -0.00062
Cl12 0.00097 0.00139 0.00075
Cl13 0.00312 -0.00146 -0.00113
Cl14 0.00046 0.00157 -0.00420
Cl15 -0.00786 0.01840 0.00300
Cl16 0.00192 -0.00010 -0.00182
Cl17 -0.00103 0.00024 0.00075
Cl18 0.00017 -0.00065 0.00083
Cl19 0.00088 -0.00118 -0.00068
Cl20 0.00044 0.00061 0.00094
Cl21 0.00017 -0.00390 -0.00089
Cl22 -0.03695 -0.03549 -0.02334
Cl23 -0.00461 0.00069 0.00298
Cl24 0.00289 0.00305 0.00192
Cl25 0.00112 -0.00171 -0.00039
Cl26 -0.00080 0.00159 -0.00183
Cl27 -0.00023 0.00102 0.00012
Cl28 0.00199 0.00174 0.00108
Cl29 0.00046 0.00102 0.00045
Cl30 0.00010 -0.00009 -0.00151
Cl31 0.00095 0.00091 0.00140
Cl32 -0.02368 0.01931 -0.03431
Cl33 -0.00062 -0.00050 -0.00002
Cl34 -0.00215 -0.00241 -0.00087
Cl35 -0.00013 -0.00135 0.00005
Cl36 0.00050 -0.00089 0.00040
Co1 -0.00157 0.00246 -0.01107
Co2 0.12058 0.01730 0.01712
Cu1 -0.00140 -0.00056 0.00079
Cu2 0.00108 0.00355 0.00663
Cu3 0.00468 -0.00013 -0.00169
Cu4 -0.00069 -0.00042 -0.00079
Cu5 -0.00037 -0.00008 0.00064
Cu6 -0.00056 0.00045 0.00075
Cu7 -0.00140 -0.00148 -0.00113
Cu8 0.00177 -0.00138 -0.00297
Cu9 -0.00308 0.00238 0.00157

Co2 moved by 0.00571 0.01387 -0.00002
B1 -0.01660 -0.00574 0.01616
B2 0.00272 0.00432 0.00322
Al1 0.00176 0.00229 -0.00136
Al2 0.00086 -0.00231 -0.00131
Al3 -0.00255 0.00277 -0.00227
P1 0.00041 -0.00487 0.00372
P2 0.00205 0.00366 -0.00209
Cl1 0.03655 0.01811 -0.02866
Cl2 0.00144 0.00118 -0.00245
Cl3 -0.00125 0.00345 0.00153
Cl4 0.00036 0.00300 -0.00007
Cl5 0.00027 -0.00187 -0.00091
Cl6 -0.00116 -0.00040 0.00003
Cl7 -0.00064 0.00110 0.00146
Cl8 0.00035 -0.00010 0.00189
Cl9 -0.00188 0.00088 -0.00143
Cl10 -0.00111 -0.00324 -0.00070
Cl11 -0.00214 -0.00098 0.00088
Cl12 -0.00018 0.00118 0.00084
Cl13 0.00509 -0.00303 -0.00334
Cl14 0.00121 0.00241 -0.00594
Cl15 -0.00954 0.05486 -0.00018
Cl16 0.00382 0.00209 -0.00086
Cl17 0.00015 -0.00147 0.00067
Cl18 0.00014 -0.00044 0.00120
Cl19 -0.00056 -0.00061 0.00098
Cl20 -0.00080 -0.00042 0.00052
Cl21 -0.00140 0.00088 -0.00234
Cl22 0.04551 0.05485 0.02421
Cl23 -0.00082 0.00130 -0.00004
Cl24 -0.00043 0.00185 -0.00217
Cl25 0.00197 -0.00250 -0.00152
Cl26 0.00036 0.00045 0.00054
Cl27 0.00048 0.00119 0.00044
Cl28 0.00186 0.00188 0.00121
Cl29 -0.00040 0.00145 -0.00134
Cl30 0.00074 -0.00042 -0.00107
Cl31 -0.00031 0.00101 -0.00090
Cl32 -0.01193 0.01715 -0.02412
Cl33 -0.00043 -0.00362 -0.00118
Cl34 -0.00266 -0.00275 -0.00132
Cl35 -0.00079 -0.00196 -0.00014
Cl36 -0.00199 -0.00234 -0.00082
Co1 0.00399 -0.00811 0.01020
Co2 -0.05828 -0.13431 0.01814
Cu1 -0.00126 0.00004 0.00045
Cu2 -0.00220 -0.00123 -0.00455
Cu3 0.00354 -0.00031 -0.00100
Cu4 0.00075 -0.00013 -0.00026
Cu5 0.00010 -0.00015 0.00165
Cu6 -0.00107 -0.00025 0.00221
Cu7 -0.00029 -0.00177 -0.00023
Cu8 0.00144 -0.00240 -0.00115
Cu9 0.00478 0.00436 0.00362

Co2 moved by -0.00571 -0.01387 0.00002
B1 0.01288 0.00184 -0.01144
B2 0.00168 -0.00327 0.00057
Al1 -0.00068 0.00034 0.00014
Al2 -0.00351 -0.00092 0.00154
Al3 -0.00078 0.00004 0.00141
P1 0.00087 0.00235 -0.00421
P2 -0.00280 -0.00451 0.00109
Cl1 -0.03719 -0.02378 0.03247
Cl2 0.00178 0.00009 0.00061
Cl3 0.00000 0.00230 0.00220
Cl4 -0.00208 -0.00093 0.00063
Cl5 0.00036 -0.00081 -0.00126
Cl6 0.00079 -0.00019 -0.00119
Cl7 0.00026 0.00118 0.00111
Cl8 0.00136 -0.00032 0.00020
Cl9 -0.00133 -0.00055 -0.00126
Cl10 -0.00066 -0.00309 -0.00138
Cl11 0.00073 -0.00180 -0.00109
Cl12 0.00102 0.00150 0.00079
Cl13 -0.00081 0.00271 0.00264
Cl14 0.00098 -0.00109 0.00161
Cl15 0.01183 -0.05644 -0.00004
Cl16 -0.00418 -0.00187 -0.00054
Cl17 -0.00084 0.00151 0.00076
Cl18 -0.00039 -0.00005 -0.00058
Cl19 0.00123 -0.00108 -0.00087
Cl20 0.00196 0.00117 0.00167
Cl21 -0.00010 -0.00505 -0.00259
Cl22 -0.04665 -0.05298 -0.03083
Cl23 -0.00416 0.00046 0.00356
Cl24 0.00339 0.00288 0.00264
Cl25 0.00148 -0.00079 -0.00222
Cl26 -0.00071 0.00170 -0.00220
Cl27 0.00020 0.00148 0.00000
Cl28 0.00201 0.00205 0.00072
Cl29 0.00136 -0.00057 0.00148
Cl30 -0.00054 -0.00035 -0.00251
Cl31 -0.00090 0.00012 0.00138
Cl32 0.00656 -0.01737 0.02245
Cl33 -0.00142 0.00088 0.00018
Cl34 -0.00262 -0.00188 -0.00107
Cl35 -0.00090 -0.00089 0.00047
Cl36 0.00000 -0.00068 0.00058
Co1 -0.00187 0.00711 -0.01142
Co2 0.05901 0.14155 -0.01263
Cu1 -0.00102 -0.00084 0.00086
Cu2 0.00212 0.00336 0.00549
Cu3 0.00056 0.00124 0.00151
Cu4 0.00185 0.00015 -0.00161
Cu5 -0.00039 -0.00063 0.00152
Cu6 -0.00104 0.00130 0.00022
Cu7 -0.00175 -0.00102 -0.00168
Cu8 0.00524 0.00144 -0.00133
Cu9 -0.00213 0.00301 0.00144

Co2 moved by 0.00585 0.00434 0.01311
B1 -0.00794 -0.00035 0.00324
B2 0.00172 0.00118 0.00145
Al1 0.00062 0.00060 0.00067
Al2 -0.00179 -0.00182 0.00170
Al3 -0.00213 -0.00218 0.00183
P1 -0.00246 0.00046 -0.00105
P2 0.00165 0.00261 -0.00231
Cl1 -0.01063 -0.00684 0.01684
Cl2 0.00266 -0.00009 0.00013
Cl3 0.00056 0.00230 0.00195
Cl4 -0.00036 0.00100 0.00045
Cl5 0.00021 -0.00094 -0.00136
Cl6 0.00042 -0.00013 -0.00127
Cl7 -0.00018 0.00117 0.00074
Cl8 0.00100 0.00003 0.00085
Cl9 -0.00157 0.00012 -0.00162
Cl10 -0.00102 -0.00280 -0.00174
Cl11 0.00032 -0.00097 -0.00058
Cl12 0.00054 0.00139 0.00060
Cl13 0.00266 -0.00136 -0.00067
Cl14 0.00255 -0.00016 -0.00184
Cl15 -0.00286 0.01518 0.00296
Cl16 0.00176 0.00115 -0.00003
Cl17 0.00018 -0.00131 0.00054
Cl18 -0.00004 -0.00025 0.00076
Cl19 -0.00073 -0.00077 0.00154
Cl20 -0.00019 -0.00043 0.00095
Cl21 -0.00208 0.00088 -0.00349
Cl22 0.04450 0.04958 0.02972
Cl23 -0.00175 0.00071 -0.00158
Cl24 -0.00035 0.00131 -0.00222
Cl25 0.00164 0.00019 -0.00385
Cl26 -0.00027 0.00185 -0.00213
Cl27 0.00077 0.00197 -0.00009
Cl28 0.00185 0.00295 -0.00010
Cl29 -0.00054 -0.00038 -0.00118
Cl30 -0.00042 -0.00060 -0.00278
Cl31 -0.00177 0.00036 0.00111
Cl32 0.03106 -0.03850 0.06760
Cl33 -0.00096 -0.00161 -0.00076
Cl34 -0.00279 -0.00271 -0.00078
Cl35 -0.00086 -0.00153 0.00027
Cl36 -0.00010 -0.00087 0.00032
Co1 0.00705 -0.00423 0.01221
Co2 -0.06432 -0.02024 -0.13048
Cu1 -0.00061 -0.00051 0.00118
Cu2 -0.00163 0.00079 0.00252
Cu3 -0.00196 -0.00016 0.00288
Cu4 0.00153 0.00031 -0.00088
Cu5 0.00000 -0.00068 0.00255
Cu6 -0.00083 0.00077 0.00266
Cu7 0.00024 -0.00099 0.00063
Cu8 0.00781 0.00106 0.00118
Cu9 -0.00011 0.00345 0.00074

Co2 moved by -0.00585 -0.00434 -0.01311
B1 0.00429 -0.00353 0.00132
B2 0.00267 -0.00012 0.00233
Al1 0.00046 0.00203 -0.00188
Al2 -0.00086 -0.00140 -0.00147
Al3 -0.00118 0.00497 -0.00268
P1 0.00374 -0.00299 0.00058
P2 -0.00241 -0.00347 0.00132
Cl1 0.00846 0.00103 -0.01124
Cl2 0.00057 0.00135 -0.00199
Cl3 -0.00180 0.00345 0.00177
Cl4 -0.00136 0.00107 0.00011
Cl5 0.00043 -0.00174 -0.00081
Cl6 -0.00080 -0.00046 0.00011
Cl7 -0.00020 0.00111 0.00182
Cl8 0.00071 -0.00046 0.00124
Cl9 -0.00164 0.00022 -0.00107
Cl10 -0.00075 -0.00353 -0.00034
Cl11 -0.00173 -0.00181 0.00037
Cl12 0.00030 0.00129 0.00103
Cl13 0.00162 0.00105 -0.00001
Cl14 -0.00036 0.00146 -0.00245
Cl15 0.00648 -0.01928 -0.00385
Cl16 -0.00215 -0.00094 -0.00136
Cl17 -0.00086 0.00136 0.00089
Cl18 -0.00021 -0.00024 -0.00015
Cl19 0.00139 -0.00092 -0.00142
Cl20 0.00135 0.00118 0.00125
Cl21 0.00059 -0.00507 -0.00143
Cl22 -0.04585 -0.04846 -0.03575
Cl23 -0.00325 0.00105 0.00510
Cl24 0.00331 0.00343 0.00269
Cl25 0.00181 -0.00346 0.00009
Cl26 -0.00009 0.00031 0.00046
Cl27 -0.00009 0.00070 0.00052
Cl28 0.00201 0.00098 0.00202
Cl29 0.00149 0.00125 0.00132
Cl30 0.00062 -0.00017 -0.00078
Cl31 0.00055 0.00076 -0.00064
Cl32 -0.03501 0.03534 -0.06604
Cl33 -0.00089 -0.00114 -0.00024
Cl34 -0.00250 -0.00193 -0.00160
Cl35 -0.00082 -0.00132 0.00006
Cl36 -0.00190 -0.00217 -0.00057
Co1 -0.00501 0.00316 -0.01347
Co2 0.06405 0.03397 0.13114
Cu1 -0.00167 -0.00030 0.00013
Cu2 0.00159 0.00133 -0.00156
Cu3 0.00605 0.00109 -0.00235
Cu4 0.00107 -0.00029 -0.00099
Cu5 -0.00030 -0.00010 0.00062
Cu6 -0.00128 0.00027 -0.00023
Cu7 -0.00228 -0.00180 -0.00254
Cu8 -0.00112 -0.00203 -0.00366
Cu9 0.00276 0.00393 0.00433

Cu1 moved by 0.01500 0.00000 0.00000
B1 -0.00140 -0.00200 0.00231
B2 0.00214 0.00163 0.00293
Al1 0.00076 -0.00301 -0.00131
Al2 0.00643 0.00426 0.00372
Al3 0.00753 0.00059 -0.00688
P1 0.00074 -0.00086 -0.00009
P2 0.00014 -0.00157 -0.00202
Cl1 -0.00081 -0.00292 0.00254
Cl2 0.00147 0.00056 -0.00090
Cl3 -0.00054 0.00274 0.00176
Cl4 -0.00097 0.00097 0.00026
Cl5 0.00128 -0.00286 0.00733
Cl6 -0.00034 0.00036 -0.00092
Cl7 -0.00080 0.00197 0.00123
Cl8 0.00154 0.00015 0.00151
Cl9 -0.00159 -0.00116 -0.00187
Cl10 -0.00201 -0.00329 -0.00211
Cl11 -0.00286 -0.00209 0.00020
Cl12 0.00861 -0.00471 -0.01444
Cl13 0.00188 -0.00004 -0.00032
Cl14 0.00092 0.00063 -0.00226
Cl15 0.00170 -0.00190 -0.00034
Cl16 -0.00022 0.00007 -0.00070
Cl17 -0.00059 0.00075 0.00082
Cl18 0.00011 -0.00043 0.00089
Cl19 -0.00008 -0.00054 0.00026
Cl20 0.00068 0.00053 0.00126
Cl21 -0.00102 -0.00194 -0.00244
Cl22 0.00084 0.00216 -0.00205
Cl23 -0.00246 0.00100 0.00196
Cl24 0.00135 0.00243 0.00024
Cl25 0.00032 -0.00053 -0.00137
Cl26 -0.00045 0.00116 0.00069
Cl27 -0.00177 0.00066 0.00052
Cl28 0.01427 0.01781 0.01682
Cl29 0.00034 0.00053 -0.00006
Cl30 0.00131 -0.01835 -0.00724
Cl31 -0.00033 0.00003 0.00028
Cl32 -0.00321 0.00002 -0.00135
Cl33 -0.00099 -0.00210 -0.00104
Cl34 -0.00270 -0.00261 -0.00139
Cl35 -0.00056 -0.00161 -0.00019
Cl36 -0.00126 -0.00189 -0.00046
Co1 0.00137 -0.00070 -0.00084
Co2 -0.00089 0.00364 0.00154
Cu1 -0.03506 0.00907 -0.00089
Cu2 -0.00020 0.00106 0.00041
Cu3 0.00289 0.00050 0.00070
Cu4 0.00114 0.00055 -0.00110
Cu5 0.00074 -0.00069 0.00144
Cu6 -0.00075 0.00024 0.00137
Cu7 -0.00090 -0.00121 -0.00096
Cu8 0.00317 -0.00086 0.00009
Cu9 0.00111 0.00378 0.00251

Cu1 moved by -0.01500 0.00000 0.00000
B1 -0.00231 -0.00190 0.00239
B2 0.00225 -0.00057 0.00085
Al1 0.00033 0.00564 0.00007
Al2 -0.00908 -0.00752 -0.00352
Al3 -0.01085 0.00221 0.00598
P1 0.00053 -0.00167 -0.00041
P2 -0.00090 0.00072 0.00105
Cl1 -0.00122 -0.00287 0.00264
Cl2 0.00176 0.00070 -0.00095
Cl3 -0.00071 0.00301 0.00197
Cl4 -0.00074 0.00110 0.00031
Cl5 -0.00074 0.00016 -0.00922
Cl6 -0.00004 -0.00094 -0.00024
Cl7 0.00042 0.00032 0.00134
Cl8 0.00016 -0.00058 0.00059
Cl9 -0.00160 0.00154 -0.00082
Cl10 0.00028 -0.00306 0.00006
Cl11 0.00147 -0.00067 -0.00041
Cl12 -0.00677 0.00723 0.01492
Cl13 0.00242 -0.00029 -0.00039
Cl14 0.00127 0.00068 -0.00207
Cl15 0.00202 -0.00210 -0.00036
Cl16 -0.00014 0.00015 -0.00070
Cl17 -0.00010 -0.00072 0.00061
Cl18 -0.00037 -0.00006 -0.00028
Cl19 0.00074 -0.00116 -0.00014
Cl20 0.00049 0.00023 0.00094
Cl21 -0.00048 -0.00223 -0.00249
Cl22 0.00108 0.00224 -0.00199
Cl23 -0.00253 0.00075 0.00155
Cl24 0.00160 0.00229 0.00022
Cl25 0.00310 -0.00273 -0.00238
Cl26 0.00008 0.00097 -0.00231
Cl27 0.00242 0.00201 -0.00007
Cl28 -0.01163 -0.01507 -0.01582
Cl29 0.00065 0.00032 0.00025
Cl30 -0.00072 0.01744 0.00380
Cl31 -0.00088 0.00109 0.00020
Cl32 -0.00230 -0.00070 -0.00026
Cl33 -0.00085 -0.00066 0.00004
Cl34 -0.00258 -0.00203 -0.00099
Cl35 -0.00112 -0.00124 0.00051
Cl36 -0.00073 -0.00114 0.00022
Co1 0.00075 -0.00030 -0.00038
Co2 -0.00141 0.00411 0.00041
Cu1 0.03271 -0.00838 0.00387
Cu2 0.00015 0.00106 0.00051
Cu3 0.00116 0.00043 -0.00015
Cu4 0.00145 -0.00053 -0.00076
Cu5 -0.00103 -0.00009 0.00173
Cu6 -0.00138 0.00082 0.00106
Cu7 -0.00116 -0.00156 -0.00095
Cu8 0.00351 -0.00007 -0.00259
Cu9 0.00157 0.00361 0.00258

Cu1 moved by 0.00571 0.01387 -0.00002
B1 -0.00180 -0.00119 0.00231
B2 0.00211 0.00131 0.00175
Al1 -0.00124 0.00556 -0.00027
Al2 0.00165 -0.00093 0.00147
Al3 0.00677 -0.00091 -0.00650
P1 0.00092 -0.00029 0.00001
P2 -0.00094 -0.00105 -0.00067
Cl1 -0.00111 -0.00305 0.00274
Cl2 0.00146 0.00046 -0.00106
Cl3 -0.00070 0.00274 0.00182
Cl4 -0.00108 0.00026 0.00035
Cl5 -0.00160 -0.00205 -0.00850
Cl6 0.00011 -0.00121 0.00018
Cl7 0.00045 0.00073 0.00079
Cl8 0.00070 -0.00124 0.00119
Cl9 -0.00191 0.00011 -0.00154
Cl10 -0.00099 -0.00283 -0.00168
Cl11 -0.00144 -0.00152 0.00005
Cl12 0.00046 -0.00223 -0.00130
Cl13 0.00211 -0.00066 -0.00041
Cl14 0.00110 0.00046 -0.00204
Cl15 0.00186 -0.00210 -0.00038
Cl16 -0.00031 -0.00006 -0.00072
Cl17 -0.00038 0.00033 0.00069
Cl18 0.00002 -0.00016 0.00041
Cl19 0.00059 -0.00115 0.00033
Cl20 0.00078 0.00053 0.00116
Cl21 -0.00079 -0.00247 -0.00244
Cl22 0.00081 0.00207 -0.00217
Cl23 -0.00286 0.00047 0.00160
Cl24 0.00204 0.00146 -0.00071
Cl25 0.00106 -0.00014 -0.00143
Cl26 -0.00098 0.00133 0.00037
Cl27 -0.00144 0.00070 0.00053
Cl28 0.01639 0.01533 0.01717
Cl29 0.00051 0.00008 0.00040
Cl30 -0.01444 0.05147 0.01381
Cl31 -0.00058 0.00018 0.00079
Cl32 -0.00255 -0.00012 -0.00064
Cl33 -0.00102 -0.00196 -0.00089
Cl34 -0.00262 -0.00275 -0.00082
Cl35 -0.00081 -0.00147 0.00027
Cl36 -0.00114 -0.00175 -0.00001
Co1 0.00132 0.00055 -0.00011
Co2 -0.00091 0.00417 0.00089
Cu1 -0.00448 -0.06541 -0.01472
Cu2 0.00056 0.00130 0.00031
Cu3 0.00220 0.00045 0.00045
Cu4 0.00134 0.00058 -0.00117
Cu5 0.00016 -0.00052 0.00137
Cu6 -0.00239 0.00232 0.00072
Cu7 -0.00088 -0.00081 -0.00113
Cu8 0.00258 0.00109 -0.00469
Cu9 0.00132 0.00400 0.00205

Cu1 moved by -0.00571 -0.01387 0.00002
B1 -0.00190 -0.00272 0.00239
B2 0.00227 -0.00025 0.00205
Al1 0.00233 -0.00299 -0.00097
Al2 -0.00422 -0.00223 -0.00121
Al3 -0.01010 0.00370 0.00562
P1 0.00036 -0.00224 -0.00051
P2 0.00019 0.00019 -0.00033
Cl1 -0.00092 -0.00273 0.00243
Cl2 0.00177 0.00081 -0.00078
Cl3 -0.00055 0.00301 0.00190
Cl4 -0.00064 0.00182 0.00021
Cl5 0.00240 -0.00052 0.00646
Cl6 -0.00050 0.00064 -0.00136
Cl7 -0.00083 0.00155 0.00178
Cl8 0.00100 0.00081 0.00091
Cl9 -0.00126 0.00024 -0.00116
Cl10 -0.00079 -0.00350 -0.00040
Cl11 0.00001 -0.00126 -0.00025
Cl12 0.00022 0.00478 0.00306
Cl13 0.00219 0.00034 -0.00030
Cl14 0.00108 0.00086 -0.00230
Cl15 0.00185 -0.00189 -0.00032
Cl16 -0.00005 0.00028 -0.00068
Cl17 -0.00031 -0.00027 0.00074
Cl18 -0.00028 -0.00034 0.00023
Cl19 0.00009 -0.00054 -0.00025
Cl20 0.00037 0.00022 0.00103
Cl21 -0.00072 -0.00170 -0.00250
Cl22 0.00111 0.00232 -0.00187
Cl23 -0.00212 0.00130 0.00192
Cl24 0.00091 0.00327 0.00119
Cl25 0.00238 -0.00312 -0.00231
Cl26 0.00062 0.00081 -0.00201
Cl27 0.00210 0.00197 -0.00009
Cl28 -0.01410 -0.01219 -0.01632
Cl29 0.00046 0.00080 -0.00024
Cl30 0.01324 -0.04879 -0.01641
Cl31 -0.00062 0.00095 -0.00034
Cl32 -0.00297 -0.00057 -0.00097
Cl33 -0.00082 -0.00080 -0.00011
Cl34 -0.00266 -0.00189 -0.00158
Cl35 -0.00087 -0.00139 0.00005
Cl36 -0.00085 -0.00128 -0.00024
Co1 0.00080 -0.00157 -0.00112
Co2 -0.00139 0.00359 0.00107
Cu1 0.00511 0.06196 0.01585
Cu2 -0.00062 0.00081 0.00061
Cu3 0.00187 0.00047 0.00010
Cu4 0.00124 -0.00056 -0.00069
Cu5 -0.00045 -0.00026 0.00180
Cu6 0.00029 -0.00128 0.00171
Cu7 -0.00117 -0.00199 -0.00079
Cu8 0.00411 -0.00202 0.00222
Cu9 0.00136 0.00338 0.00304

Cu1 moved by 0.00585 0.00434 0.01311
B1 -0.00193 -0.00131 0.00247
B2 0.00230 0.00186 0.00324
Al1 0.00266 -0.00899 -0.00413
Al2 -0.00371 -0.00411 -0.00301
Al3 0.00644 -0.00022 -0.00868
P1 0.00170 -0.00048 0.00054
P2 -0.00109 -0.00049 0.00051
Cl1 -0.00075 -0.00290 0.00233
Cl2 0.00131 0.00058 -0.00155
Cl3 -0.00085 0.00285 0.00184
Cl4 -0.00151 0.00040 0.00028
Cl5 0.00452 -0.00447 0.01666
Cl6 -0.00056 0.00132 -0.00129
Cl7 -0.00131 0.00186 0.00209
Cl8 0.00165 0.00088 0.00171
Cl9 -0.00137 0.00095 -0.00109
Cl10 -0.00067 -0.00333 -0.00008
Cl11 -0.00022 -0.00100 0.00010
Cl12 -0.00478 0.00394 0.00747
Cl13 0.00216 -0.00059 -0.00038
Cl14 0.00111 0.00062 -0.00212
Cl15 0.00195 -0.00207 -0.00049
Cl16 -0.00024 -0.00005 -0.00074
Cl17 -0.00016 -0.00026 0.00069
Cl18 -0.00014 -0.00002 -0.00014
Cl19 0.00048 -0.00074 -0.00005
Cl20 0.00081 0.00048 0.00105
Cl21 -0.00092 -0.00215 -0.00244
Cl22 0.00085 0.00216 -0.00228
Cl23 -0.00256 0.00074 0.00178
Cl24 0.00167 0.00202 -0.00022
Cl25 0.00074 -0.00058 -0.00114
Cl26 -0.00027 0.00088 0.00124
Cl27 -0.00159 0.00071 0.00080
Cl28 0.01779 0.01913 0.01862
Cl29 0.00043 0.00040 0.00017
Cl30 -0.00705 0.02215 0.00208
Cl31 -0.00061 0.00052 0.00025
Cl32 -0.00269 0.00003 -0.00103
Cl33 -0.00093 -0.00221 -0.00101
Cl34 -0.00273 -0.00251 -0.00154
Cl35 -0.00061 -0.00168 -0.00035
Cl36 -0.00143 -0.00193 -0.00066
Co1 0.00136 -0.00027 -0.00036
Co2 -0.00111 0.00376 0.00173
Cu1 -0.01321 -0.03072 -0.03383
Cu2 -0.00017 0.00104 0.00050
Cu3 0.00212 0.00022 0.00025
Cu4 0.00127 0.00019 -0.00096
Cu5 0.00049 -0.00038 0.00130
Cu6 -0.00163 0.00124 0.00094
Cu7 -0.00095 -0.00121 -0.00109
Cu8 0.00284 0.00019 -0.00295
Cu9 0.00111 0.00354 0.00302

Cu1 moved by -0.00585 -0.00434 -0.01311
B1 -0.00178 -0.00259 0.00223
B2 0.00209 -0.00079 0.00055
Al1 -0.00157 0.01157 0.00288
Al2 0.00113 0.00090 0.00322
Al3 -0.00975 0.00301 0.00777
P1 -0.00043 -0.00204 -0.00104
P2 0.00034 -0.00037 -0.00150
Cl1 -0.00128 -0.00289 0.00286
Cl2 0.00191 0.00069 -0.00028
Cl3 -0.00039 0.00290 0.00189
Cl4 -0.00021 0.00167 0.00028
Cl5 -0.00345 0.00099 -0.01767
Cl6 0.00017 -0.00190 0.00013
Cl7 0.00094 0.00041 0.00046
Cl8 0.00005 -0.00132 0.00038
Cl9 -0.00184 -0.00061 -0.00159
Cl10 -0.00110 -0.00299 -0.00199
Cl11 -0.00119 -0.00177 -0.00031
Cl12 0.00586 -0.00117 -0.00586
Cl13 0.00214 0.00027 -0.00033
Cl14 0.00108 0.00069 -0.00221
Cl15 0.00176 -0.00193 -0.00021
Cl16 -0.00012 0.00027 -0.00066
Cl17 -0.00052 0.00029 0.00073
Cl18 -0.00012 -0.00046 0.00074
Cl19 0.00017 -0.00097 0.00017
Cl20 0.00036 0.00028 0.00115
Cl21 -0.00059 -0.00202 -0.00249
Cl22 0.00107 0.00223 -0.00176
Cl23 -0.00243 0.00102 0.00174
Cl24 0.00129 0.00270 0.00070
Cl25 0.00271 -0.00267 -0.00259
Cl26 -0.00009 0.00127 -0.00287
Cl27 0.00224 0.00195 -0.00035
Cl28 -0.01589 -0.01650 -0.01758
Cl29 0.00056 0.00045 0.00001
Cl30 0.00706 -0.02260 -0.00596
Cl31 -0.00060 0.00060 0.00021
Cl32 -0.00282 -0.00071 -0.00058
Cl33 -0.00092 -0.00055 0.00001
Cl34 -0.00255 -0.00213 -0.00084
Cl35 -0.00107 -0.00118 0.00067
Cl36 -0.00056 -0.00110 0.00041
Co1 0.00077 -0.00073 -0.00087
Co2 -0.00118 0.00400 0.00022
Cu1 0.01234 0.03164 0.03526
Cu2 0.00012 0.00107 0.00042
Cu3 0.00194 0.00070 0.00030
Cu4 0.00132 -0.00017 -0.00091
Cu5 -0.00078 -0.00041 0.00187
Cu6 -0.00049 -0.00016 0.00149
Cu7 -0.00110 -0.00156 -0.00082
Cu8 0.00384 -0.00113 0.00044
Cu9 0.00157 0.00384 0.00207

Cu2 moved by 0.01500 0.00000 0.00000
B1 -0.00177 -0.00336 0.00186
B2 0.00229 0.00053 0.00281
Al1 0.01160 0.00813 0.00269
Al2 -0.00082 -0.00128 0.00009
Al3 -0.00299 0.00099 0.00023
P1 0.01610 -0.03102 0.00994
P2 -0.00016 -0.00039 -0.00083
Cl1 0.00096 -0.00166 0.00018
Cl2 0.00101 -0.00047 -0.00140
Cl3 0.00196 -0.00240 0.00309
Cl4 -0.00058 0.00638 -0.00039
Cl5 -0.00010 -0.00352 -0.00141
Cl6 -0.00080 -0.00020 -0.00217
Cl7 -0.00283 0.00077 0.00188
Cl8 0.00619 0.00522 -0.01651
Cl9 -0.00168 -0.00004 -0.00134
Cl10 -0.00110 -0.00320 -0.00108
Cl11 -0.00084 -0.00133 -0.00004
Cl12 0.00024 0.00116 0.00082
Cl13 0.00188 0.00059 0.00017
Cl14 0.00095 0.00092 -0.00221
Cl15 0.00194 -0.00167 -0.00039
Cl16 0.00011 0.00040 -0.00053
Cl17 -0.00035 0.00007 0.00080
Cl18 0.00000 -0.00035 0.00046
Cl19 0.00019 -0.00070 0.00007
Cl20 0.00054 0.00028 0.00106
Cl21 -0.00174 -0.00094 -0.00217
Cl22 0.00148 0.00238 -0.00071
Cl23 0.02015 0.00089 0.01181
Cl24 0.00015 0.00188 0.00040
Cl25 0.00181 -0.00163 -0.00200
Cl26 0.00036 0.00131 -0.00104
Cl27 0.00031 0.00203 0.00017
Cl28 0.00258 0.00159 0.00069
Cl29 0.00037 0.00029 -0.00075
Cl30 0.00021 -0.00121 -0.00171
Cl31 -0.00041 0.00039 -0.00015
Cl32 -0.00289 -0.00023 -0.00093
Cl33 -0.00093 -0.00134 -0.00062
Cl34 -0.00296 -0.00214 -0.00214
Cl35 -0.00057 -0.00147 -0.00031
Cl36 -0.00077 -0.00134 -0.00017
Co1 0.00645 -0.00151 -0.00417
Co2 -0.00225 0.00200 0.00025
Cu1 -0.00132 0.00031 0.00033
Cu2 -0.05831 0.02166 -0.00417
Cu3 0.00212 0.00021 0.00035
Cu4 0.00106 0.00000 -0.00092
Cu5 0.00060 -0.00013 0.00180
Cu6 -0.00026 0.00050 0.00165
Cu7 -0.00130 -0.00104 0.00428
Cu8 0.00320 -0.00026 -0.00120
Cu9 0.00090 0.00395 0.00358

Cu2 moved by -0.01500 0.00000 0.00000
B1 -0.00194 -0.00055 0.00285
B2 0.00209 0.00052 0.00100
Al1 -0.01051 -0.00545 -0.00404
Al2 -0.00182 -0.00194 0.00013
Al3 -0.00035 0.00180 -0.00107
P1 -0.01484 0.02767 -0.01008
P2 -0.00059 -0.00048 -0.00016
Cl1 -0.00286 -0.00436 0.00479
Cl2 0.00218 0.00173 -0.00043
Cl3 -0.00314 0.00803 0.00061
Cl4 -0.00110 -0.00412 0.00093
Cl5 0.00074 0.00085 -0.00075
Cl6 0.00045 -0.00040 0.00103
Cl7 0.00247 0.00152 0.00069
Cl8 -0.00388 -0.00510 0.01774
Cl9 -0.00153 0.00037 -0.00134
Cl10 -0.00067 -0.00313 -0.00099
Cl11 -0.00057 -0.00144 -0.00017
Cl12 0.00060 0.00152 0.00081
Cl13 0.00242 -0.00092 -0.00088
Cl14 0.00124 0.00039 -0.00212
Cl15 0.00178 -0.00233 -0.00031
Cl16 -0.00047 -0.00018 -0.00088
Cl17 -0.00035 -0.00001 0.00063
Cl18 -0.00026 -0.00014 0.00016
Cl19 0.00048 -0.00100 0.00003
Cl20 0.00062 0.00047 0.00114
Cl21 0.00023 -0.00321 -0.00275
Cl22 0.00043 0.00199 -0.00330
Cl23 -0.02753 0.00083 -0.00975
Cl24 0.00278 0.00283 0.00009
Cl25 0.00165 -0.00164 -0.00175
Cl26 -0.00071 0.00085 -0.00063
Cl27 0.00037 0.00065 0.00027
Cl28 0.00129 0.00234 0.00122
Cl29 0.00060 0.00059 0.00090
Cl30 -0.00001 0.00042 -0.00186
Cl31 -0.00080 0.00073 0.00062
Cl32 -0.00261 -0.00046 -0.00068
Cl33 -0.00092 -0.00141 -0.00039
Cl34 -0.00233 -0.00249 -0.00027
Cl35 -0.00110 -0.00138 0.00063
Cl36 -0.00121 -0.00169 -0.00008
Co1 -0.00432 0.00051 0.00286
Co2 -0.00004 0.00576 0.00170
Cu1 -0.00096 -0.00111 0.00098
Cu2 0.05983 -0.01907 0.00739
Cu3 0.00194 0.00072 0.00020
Cu4 0.00152 0.00002 -0.00094
Cu5 -0.00089 -0.00066 0.00137
Cu6 -0.00184 0.00056 0.00078
Cu7 -0.00075 -0.00176 -0.00617
Cu8 0.00348 -0.00066 -0.00128
Cu9 0.00175 0.00344 0.00153

Cu2 moved by 0.00571 0.01387 -0.00002
B1 -0.00222 -0.00286 0.00246
B2 0.00279 0.00069 0.00290
Al1 0.00695 0.00531 0.00001
Al2 -0.00119 -0.00097 0.00021
Al3 -0.00299 0.00159 -0.00176
P1 -0.01874 0.06900 -0.02410
P2 -0.00023 -0.00008 -0.00054
Cl1 0.00028 0.01156 0.02242
Cl2 0.00157 0.00078 0.00137
Cl3 0.00115 0.00238 0.00050
Cl4 -0.00320 0.00531 -0.00171
Cl5 -0.00010 -0.00247 -0.00094
Cl6 -0.00066 -0.00012 -0.00112
Cl7 -0.00150 0.00089 0.00166
Cl8 0.01380 0.00783 -0.01948
Cl9 -0.00161 -0.00005 -0.00121
Cl10 -0.00100 -0.00321 -0.00101
Cl11 -0.00069 -0.00140 -0.00013
Cl12 0.00029 0.00118 0.00079
Cl13 0.00207 0.00017 -0.00006
Cl14 0.00101 0.00088 -0.00230
Cl15 0.00234 -0.00197 -0.00074
Cl16 0.00012 0.00033 -0.00064
Cl17 -0.00033 -0.00006 0.00073
Cl18 -0.00006 -0.00035 0.00042
Cl19 0.00034 -0.00073 -0.00002
Cl20 0.00040 0.00025 0.00101
Cl21 -0.00127 -0.00106 -0.00209
Cl22 0.00163 0.00263 -0.00095
Cl23 0.00206 -0.00082 0.00459
Cl24 0.00041 0.00191 0.00042
Cl25 0.00196 -0.00200 -0.00176
Cl26 0.00036 0.00107 0.00001
Cl27 0.00063 0.00204 0.00041
Cl28 0.00212 0.00169 0.00110
Cl29 0.00024 0.00030 -0.00080
Cl30 0.00012 -0.00103 -0.00176
Cl31 -0.00071 0.00050 -0.00031
Cl32 -0.00278 -0.00010 -0.00127
Cl33 -0.00100 -0.00145 -0.00066
Cl34 -0.00291 -0.00209 -0.00209
Cl35 -0.00076 -0.00144 -0.00021
Cl36 -0.00131 -0.00166 -0.00034
Co1 0.00464 -0.00140 -0.00406
Co2 -0.00384 0.00183 0.00188
Cu1 -0.00121 0.00011 0.00045
Cu2 -0.00481 -0.09662 0.02067
Cu3 0.00202 0.00034 0.00027
Cu4 0.00120 -0.00001 -0.00070
Cu5 0.00021 -0.00025 0.00168
Cu6 -0.00036 0.00056 0.00163
Cu7 -0.00126 -0.00087 0.00261
Cu8 0.00331 -0.00024 -0.00102
Cu9 0.00272 0.00415 0.00360

Cu2 moved by -0.00571 -0.01387 0.00002
B1 -0.00148 -0.00104 0.00224
B2 0.00159 0.00037 0.00086
Al1 -0.00594 -0.00272 -0.00128
Al2 -0.00145 -0.00228 0.00002
Al3 -0.00033 0.00123 0.00089
P1 0.02208 -0.07605 0.02556
P2 -0.00053 -0.00078 -0.00044
Cl1 -0.00250 -0.01720 -0.01636
Cl2 0.00169 0.00051 -0.00318
Cl3 -0.00237 0.00343 0.00323
Cl4 0.00139 -0.00370 0.00234
Cl5 0.00073 -0.00020 -0.00123
Cl6 0.00033 -0.00047 -0.00001
Cl7 0.00115 0.00139 0.00090
Cl8 -0.01145 -0.00809 0.02055
Cl9 -0.00160 0.00040 -0.00148
Cl10 -0.00078 -0.00312 -0.00107
Cl11 -0.00072 -0.00137 -0.00008
Cl12 0.00055 0.00151 0.00084
Cl13 0.00223 -0.00050 -0.00065
Cl14 0.00118 0.00043 -0.00202
Cl15 0.00136 -0.00203 0.00005
Cl16 -0.00049 -0.00011 -0.00076
Cl17 -0.00036 0.00010 0.00069
Cl18 -0.00020 -0.00014 0.00019
Cl19 0.00033 -0.00097 0.00013
Cl20 0.00076 0.00051 0.00119
Cl21 -0.00022 -0.00312 -0.00284
Cl22 0.00029 0.00175 -0.00312
Cl23 -0.00716 0.00268 -0.00119
Cl24 0.00255 0.00283 0.00005
Cl25 0.00150 -0.00128 -0.00199
Cl26 -0.00072 0.00110 -0.00168
Cl27 0.00005 0.00062 0.00004
Cl28 0.00174 0.00224 0.00082
Cl29 0.00073 0.00058 0.00098
Cl30 0.00008 0.00027 -0.00182
Cl31 -0.00050 0.00063 0.00079
Cl32 -0.00273 -0.00059 -0.00032
Cl33 -0.00085 -0.00130 -0.00033
Cl34 -0.00237 -0.00255 -0.00028
Cl35 -0.00092 -0.00141 0.00055
Cl36 -0.00068 -0.00138 0.00010
Co1 -0.00259 0.00039 0.00287
Co2 0.00159 0.00596 0.00007
Cu1 -0.00107 -0.00092 0.00088
Cu2 0.00241 0.10323 -0.02154
Cu3 0.00205 0.00059 0.00027
Cu4 0.00138 0.00003 -0.00117
Cu5 -0.00051 -0.00053 0.00149
Cu6 -0.00176 0.00049 0.00079
Cu7 -0.00079 -0.00194 -0.00456
Cu8 0.00337 -0.00071 -0.00146
Cu9 -0.00005 0.00323 0.00149

Cu2 moved by 0.00585 0.00434 0.01311
B1 -0.00354 -0.00216 0.00428
B2 0.00433 0.00087 0.00401
Al1 -0.00124 0.00090 -0.00623
Al2 -0.00165 -0.00070 0.00062
Al3 -0.00220 0.00044 -0.00147
P1 0.00736 -0.01626 0.00603
P2 -0.00042 -0.00014 -0.00060
Cl1 -0.00101 0.02510 0.03023
Cl2 0.00333 -0.00365 0.00219
Cl3 -0.00050 0.00304 0.00165
Cl4 -0.00140 0.00447 -0.00062
Cl5 0.00041 -0.00106 -0.00040
Cl6 -0.00017 -0.00054 0.00096
Cl7 0.00041 0.00132 0.00168
Cl8 -0.00609 -0.00561 0.01746
Cl9 -0.00155 -0.00035 -0.00145
Cl10 -0.00090 -0.00318 -0.00108
Cl11 -0.00043 -0.00146 -0.00037
Cl12 0.00039 0.00123 0.00066
Cl13 0.00253 -0.00071 -0.00070
Cl14 0.00113 0.00082 -0.00279
Cl15 0.00380 -0.00254 -0.00202
Cl16 0.00033 0.00025 -0.00088
Cl17 -0.00031 -0.00007 0.00072
Cl18 -0.00008 -0.00030 0.00053
Cl19 0.00035 -0.00073 -0.00008
Cl20 0.00047 0.00033 0.00102
Cl21 -0.00123 -0.00121 -0.00177
Cl22 0.00257 0.00291 -0.00020
Cl23 0.01695 0.00113 0.01493
Cl24 0.00031 0.00188 0.00070
Cl25 0.00182 -0.00161 -0.00188
Cl26 0.00011 0.00147 0.00034
Cl27 0.00057 0.00204 0.00035
Cl28 0.00189 0.00210 0.00102
Cl29 0.00026 0.00032 -0.00081
Cl30 0.00001 -0.00092 -0.00198
Cl31 -0.00115 0.00046 -0.00082
Cl32 -0.00298 0.00033 -0.00249
Cl33 -0.00123 -0.00177 -0.00086
Cl34 -0.00303 -0.00190 -0.00267
Cl35 -0.00113 -0.00149 -0.00018
Cl36 -0.00258 -0.00242 -0.00094
Co1 0.00468 -0.00105 -0.00623
Co2 -0.00767 0.00020 0.00635
Cu1 -0.00125 -0.00017 0.00061
Cu2 -0.02120 -0.00392 -0.06665
Cu3 0.00178 0.00046 0.00046
Cu4 0.00148 0.00011 -0.00031
Cu5 -0.00013 -0.00043 0.00143
Cu6 -0.00044 0.00055 0.00161
Cu7 -0.00076 -0.00104 0.00291
Cu8 0.00346 -0.00023 -0.00055
Cu9 0.00553 0.00488 0.00430

Cu2 moved by -0.00585 -0.00434 -0.01311
B1 -0.00016 -0.00174 0.00042
B2 0.00005 0.00017 -0.00021
Al1 0.00227 0.00169 0.00495
Al2 -0.00098 -0.00255 -0.00040
Al3 -0.00112 0.00234 0.00062
P1 -0.00613 0.01365 -0.00674
P2 -0.00032 -0.00073 -0.00038
Cl1 -0.00128 -0.02883 -0.02229
Cl2 -0.00011 0.00487 -0.00404
Cl3 -0.00081 0.00278 0.00208
Cl4 -0.00030 -0.00230 0.00120
Cl5 0.00023 -0.00161 -0.00176
Cl6 -0.00018 -0.00006 -0.00211
Cl7 -0.00077 0.00098 0.00088
Cl8 0.00808 0.00532 -0.01533
Cl9 -0.00167 0.00070 -0.00124
Cl10 -0.00088 -0.00314 -0.00099
Cl11 -0.00099 -0.00131 0.00017
Cl12 0.00045 0.00146 0.00097
Cl13 0.00177 0.00038 -0.00002
Cl14 0.00106 0.00049 -0.00154
Cl15 -0.00010 -0.00145 0.00132
Cl16 -0.00070 -0.00003 -0.00052
Cl17 -0.00039 0.00012 0.00070
Cl18 -0.00018 -0.00019 0.00009
Cl19 0.00031 -0.00096 0.00018
Cl20 0.00068 0.00042 0.00117
Cl21 -0.00027 -0.00295 -0.00315
Cl22 -0.00066 0.00147 -0.00383
Cl23 -0.02387 0.00067 -0.01239
Cl24 0.00263 0.00284 -0.00022
Cl25 0.00163 -0.00166 -0.00187
Cl26 -0.00046 0.00068 -0.00202
Cl27 0.00011 0.00064 0.00009
Cl28 0.00198 0.00183 0.00090
Cl29 0.00071 0.00056 0.00096
Cl30 0.00019 0.00014 -0.00160
Cl31 -0.00005 0.00066 0.00129
Cl32 -0.00252 -0.00102 0.00089
Cl33 -0.00061 -0.00097 -0.00014
Cl34 -0.00226 -0.00273 0.00028
Cl35 -0.00054 -0.00136 0.00049
Cl36 0.00060 -0.00061 0.00070
Co1 -0.00253 0.00003 0.00499
Co2 0.00539 0.00756 -0.00439
Cu1 -0.00103 -0.00063 0.00071
Cu2 0.02314 0.00382 0.06591
Cu3 0.00228 0.00047 0.00008
Cu4 0.00111 -0.00008 -0.00156
Cu5 -0.00016 -0.00036 0.00173
Cu6 -0.00167 0.00051 0.00082
Cu7 -0.00132 -0.00175 -0.00477
Cu8 0.00322 -0.00070 -0.00192
Cu9 -0.00287 0.00252 0.00082

Cu3 moved by 0.01500 0.00000 0.00000
B1 -0.00105 -0.00422 0.00514
B2 0.00277 0.00036 0.00182
Al1 0.00090 0.00124 -0.00105
Al2 0.00703 -0.00214 -0.00752
Al3 -0.00151 -0.00274 -0.00049
P1 0.00040 -0.00154 -0.00155
P2 -0.00037 0.00055 0.00145
Cl1 -0.00142 -0.00320 0.00324
Cl2 0.00186 0.00051 0.00002
Cl3 -0.00100 0.00314 0.00225
Cl4 -0.00068 0.00125 0.00044
Cl5 0.00014 -0.00125 -0.00098
Cl6 -0.00025 -0.00031 -0.00043
Cl7 -0.00026 0.00114 0.00147
Cl8 0.00069 -0.00020 0.00119
Cl9 -0.00284 0.00135 -0.00061
Cl10 -0.00104 -0.00368 0.00075
Cl11 0.01333 0.01380 0.01363
Cl12 -0.00192 0.00078 0.00144
Cl13 0.00187 0.00053 -0.00072
Cl14 0.00111 -0.01221 -0.00420
Cl15 0.00284 -0.00260 -0.00082
Cl16 -0.00031 0.00064 -0.00100
Cl17 0.00003 -0.00073 0.00056
Cl18 -0.00041 0.00014 -0.00053
Cl19 0.00057 -0.00092 -0.00010
Cl20 0.00033 0.00012 0.00090
Cl21 -0.00067 -0.00226 -0.00250
Cl22 0.00144 0.00233 -0.00170
Cl23 -0.00253 0.00082 0.00167
Cl24 0.00143 0.00226 0.00022
Cl25 0.00132 -0.00414 0.00907
Cl26 -0.00047 0.00171 -0.00120
Cl27 0.00111 0.00163 0.00067
Cl28 0.00129 0.00274 0.00084
Cl29 0.00057 -0.00007 -0.00020
Cl30 -0.00070 -0.00048 -0.00224
Cl31 -0.00173 0.00029 0.00039
Cl32 0.04089 -0.00961 -0.02733
Cl33 -0.00119 -0.00129 -0.00049
Cl34 -0.00280 -0.00232 -0.00124
Cl35 -0.00107 -0.00136 0.00023
Cl36 -0.00112 -0.00150 -0.00010
Co1 0.00115 -0.00022 -0.00026
Co2 -0.00375 0.00656 -0.00333
Cu1 -0.00027 -0.00058 0.00043
Cu2 0.00007 0.00100 0.00016
Cu3 -0.06054 0.01086 0.00919
Cu4 0.00223 -0.00007 -0.00059
Cu5 -0.00031 -0.00011 0.00151
Cu6 -0.00174 0.00033 0.00105
Cu7 -0.00079 -0.00112 -0.00090
Cu8 0.00580 0.00095 -0.00005
Cu9 0.00156 0.00383 0.00240

Cu3 moved by -0.01500 0.00000 0.00000
B1 -0.00268 0.00032 -0.00054
B2 0.00161 0.00071 0.00197
Al1 0.00019 0.00139 -0.00016
Al2 -0.00969 -0.00111 0.00771
Al3 -0.00181 0.00551 -0.00038
P1 0.00086 -0.00099 0.00106
P2 -0.00038 -0.00139 -0.00244
Cl1 -0.00060 -0.00258 0.00193
Cl2 0.00136 0.00076 -0.00187
Cl3 -0.00023 0.00261 0.00147
Cl4 -0.00103 0.00083 0.00012
Cl5 0.00050 -0.00142 -0.00119
Cl6 -0.00014 -0.00028 -0.00073
Cl7 -0.00012 0.00114 0.00109
Cl8 0.00101 -0.00022 0.00090
Cl9 -0.00041 -0.00099 -0.00207
Cl10 -0.00074 -0.00267 -0.00280
Cl11 -0.01623 -0.01792 -0.01459
Cl12 0.00274 0.00189 0.00019
Cl13 0.00244 -0.00089 0.00002
Cl14 0.00133 0.01365 0.00003
Cl15 0.00085 -0.00139 0.00014
Cl16 -0.00004 -0.00040 -0.00040
Cl17 -0.00072 0.00077 0.00087
Cl18 0.00015 -0.00063 0.00115
Cl19 0.00010 -0.00077 0.00021
Cl20 0.00082 0.00063 0.00129
Cl21 -0.00084 -0.00191 -0.00242
Cl22 0.00047 0.00206 -0.00235
Cl23 -0.00246 0.00094 0.00184
Cl24 0.00152 0.00248 0.00025
Cl25 0.00194 0.00093 -0.01271
Cl26 0.00011 0.00045 -0.00048
Cl27 -0.00043 0.00105 -0.00023
Cl28 0.00257 0.00120 0.00109
Cl29 0.00042 0.00098 0.00036
Cl30 0.00090 -0.00030 -0.00133
Cl31 0.00054 0.00084 0.00008
Cl32 -0.04338 0.00850 0.02339
Cl33 -0.00066 -0.00147 -0.00051
Cl34 -0.00248 -0.00232 -0.00115
Cl35 -0.00060 -0.00149 0.00010
Cl36 -0.00087 -0.00154 -0.00014
Co1 0.00097 -0.00079 -0.00096
Co2 0.00153 0.00116 0.00527
Cu1 -0.00200 -0.00022 0.00088
Cu2 -0.00012 0.00110 0.00077
Cu3 0.06305 -0.00832 -0.00574
Cu4 0.00034 0.00008 -0.00127
Cu5 0.00002 -0.00067 0.00166
Cu6 -0.00036 0.00071 0.00138
Cu7 -0.00127 -0.00168 -0.00102
Cu8 0.00087 -0.00190 -0.00244
Cu9 0.00111 0.00355 0.00270

Cu3 moved by 0.00571 0.01387 -0.00002
B1 -0.00595 0.00235 -0.00930
B2 0.00204 0.00131 0.00182
Al1 0.00074 0.00228 -0.00022
Al2 0.00698 -0.00368 -0.00769
Al3 -0.00333 0.00401 -0.00132
P1 0.00039 -0.00163 -0.00066
P2 0.00005 0.00060 0.00031
Cl1 -0.00133 -0.00296 0.00292
Cl2 0.00170 0.00063 -0.00063
Cl3 -0.00068 0.00283 0.00198
Cl4 -0.00064 0.00134 0.00034
Cl5 0.00029 -0.00171 -0.00103
Cl6 -0.00023 -0.00038 -0.00063
Cl7 -0.00044 0.00077 0.00117
Cl8 0.00083 -0.00046 0.00078
Cl9 -0.00234 0.00196 -0.00073
Cl10 -0.00161 -0.00368 0.00056
Cl11 0.01416 0.01163 0.01345
Cl12 -0.00173 0.00087 0.00152
Cl13 0.00287 -0.00272 0.00149
Cl14 -0.01008 0.02980 0.00845
Cl15 0.00143 -0.00154 0.00103
Cl16 0.00157 0.00102 0.00057
Cl17 -0.00007 -0.00071 0.00063
Cl18 -0.00021 0.00011 -0.00013
Cl19 0.00019 -0.00093 0.00012
Cl20 0.00031 0.00018 0.00081
Cl21 -0.00077 -0.00231 -0.00231
Cl22 0.00121 0.00266 -0.00204
Cl23 -0.00255 0.00079 0.00166
Cl24 0.00126 0.00234 -0.00003
Cl25 -0.00152 0.00021 -0.01142
Cl26 -0.00002 0.00067 -0.00046
Cl27 0.00046 0.00040 0.00046
Cl28 0.00230 0.00176 0.00070
Cl29 -0.00003 0.00030 -0.00011
Cl30 0.00001 -0.00004 -0.00209
Cl31 -0.00081 0.00065 0.00025
Cl32 0.00768 -0.00646 -0.00744
Cl33 -0.00087 -0.00201 -0.00056
Cl34 -0.00263 -0.00254 -0.00110
Cl35 -0.00067 -0.00156 0.00012
Cl36 -0.00102 -0.00163 -0.00011
Co1 0.00127 -0.00026 -0.00032
Co2 -0.00161 0.00393 -0.00130
Cu1 -0.00077 -0.00049 0.00031
Cu2 -0.00022 0.00100 0.00045
Cu3 -0.01117 -0.04082 0.00635
Cu4 0.00115 -0.00014 -0.00058
Cu5 0.00019 0.00021 0.00135
Cu6 -0.00065 -0.00024 0.00152
Cu7 -0.00078 -0.00107 -0.00077
Cu8 0.00422 -0.00038 -0.00069
Cu9 0.00140 0.00374 0.00256

Cu3 moved by -0.00571 -0.01387 0.00002
B1 0.00225 -0.00622 0.01404
B2 0.00236 -0.00025 0.00196
Al1 0.00035 0.00035 -0.00101
Al2 -0.00959 0.00044 0.00788
Al3 0.00001 -0.00122 0.00046
P1 0.00088 -0.00091 0.00015
P2 -0.00081 -0.00145 -0.00128
Cl1 -0.00071 -0.00283 0.00228
Cl2 0.00153 0.00063 -0.00120
Cl3 -0.00058 0.00293 0.00176
Cl4 -0.00108 0.00074 0.00022
Cl5 0.00034 -0.00096 -0.00114
Cl6 -0.00015 -0.00021 -0.00052
Cl7 0.00005 0.00152 0.00140
Cl8 0.00086 0.00004 0.00132
Cl9 -0.00089 -0.00160 -0.00195
Cl10 -0.00016 -0.00266 -0.00261
Cl11 -0.01739 -0.01542 -0.01450
Cl12 0.00253 0.00180 0.00011
Cl13 0.00142 0.00241 -0.00223
Cl14 0.01121 -0.02624 -0.01244
Cl15 0.00230 -0.00244 -0.00178
Cl16 -0.00195 -0.00080 -0.00199
Cl17 -0.00061 0.00075 0.00079
Cl18 -0.00005 -0.00060 0.00074
Cl19 0.00048 -0.00077 -0.00002
Cl20 0.00084 0.00057 0.00138
Cl21 -0.00073 -0.00187 -0.00262
Cl22 0.00073 0.00175 -0.00199
Cl23 -0.00244 0.00097 0.00187
Cl24 0.00170 0.00239 0.00052
Cl25 0.00515 -0.00332 0.00769
Cl26 -0.00033 0.00148 -0.00121
Cl27 0.00022 0.00226 -0.00001
Cl28 0.00157 0.00217 0.00122
Cl29 0.00102 0.00059 0.00026
Cl30 0.00018 -0.00073 -0.00149
Cl31 -0.00041 0.00048 0.00022
Cl32 -0.01339 0.00550 0.00602
Cl33 -0.00099 -0.00074 -0.00044
Cl34 -0.00265 -0.00210 -0.00129
Cl35 -0.00102 -0.00129 0.00021
Cl36 -0.00097 -0.00140 -0.00013
Co1 0.00085 -0.00074 -0.00092
Co2 -0.00071 0.00388 0.00315
Cu1 -0.00150 -0.00031 0.00100
Cu2 0.00018 0.00110 0.00046
Cu3 0.01813 0.04051 -0.00541
Cu4 0.00144 0.00016 -0.00128
Cu5 -0.00048 -0.00099 0.00182
Cu6 -0.00148 0.00128 0.00090
Cu7 -0.00128 -0.00172 -0.00115
Cu8 0.00248 -0.00055 -0.00177
Cu9 0.00129 0.00364 0.00253

Cu3 moved by 0.00585 0.00434 0.01311
B1 -0.00358 -0.00290 -0.00280
B2 0.00209 0.00112 0.00190
Al1 0.00076 0.00140 -0.00047
Al2 0.00614 -0.00297 -0.00904
Al3 0.00095 -0.00904 -0.00363
P1 -0.00027 -0.00134 0.00040
P2 -0.00018 0.00102 0.00200
Cl1 -0.00082 -0.00272 0.00220
Cl2 0.00156 0.00073 -0.00133
Cl3 0.00015 0.00282 0.00159
Cl4 -0.00070 0.00119 0.00028
Cl5 0.00021 -0.00135 -0.00102
Cl6 -0.00021 -0.00028 -0.00073
Cl7 -0.00018 0.00107 0.00129
Cl8 0.00077 -0.00021 0.00098
Cl9 -0.00255 0.00134 -0.00050
Cl10 -0.00066 -0.00366 0.00088
Cl11 0.01171 0.01127 0.01244
Cl12 -0.00193 0.00086 0.00170
Cl13 0.00260 -0.00115 0.00066
Cl14 -0.00236 0.00997 0.00310
Cl15 0.00203 -0.00276 0.00016
Cl16 0.00060 0.00062 -0.00020
Cl17 -0.00005 -0.00076 0.00060
Cl18 -0.00036 0.00005 -0.00056
Cl19 0.00089 -0.00092 -0.00035
Cl20 -0.00003 -0.00010 0.00082
Cl21 -0.00071 -0.00205 -0.00253
Cl22 0.00107 0.00280 -0.00206
Cl23 -0.00256 0.00093 0.00174
Cl24 0.00107 0.00207 0.00003
Cl25 0.00625 -0.00693 0.02539
Cl26 -0.00105 0.00323 -0.00173
Cl27 0.00126 0.00255 0.00098
Cl28 0.00057 0.00283 0.00175
Cl29 0.00057 0.00082 0.00006
Cl30 -0.00054 -0.00052 -0.00152
Cl31 -0.00032 0.00082 0.00013
Cl32 -0.00868 -0.00009 -0.00145
Cl33 -0.00085 -0.00182 -0.00050
Cl34 -0.00266 -0.00236 -0.00115
Cl35 -0.00072 -0.00152 0.00008
Cl36 -0.00103 -0.00162 -0.00015
Co1 0.00148 -0.00051 -0.00003
Co2 -0.00033 0.00274 0.00155
Cu1 -0.00042 -0.00046 0.00029
Cu2 0.00000 0.00100 0.00055
Cu3 -0.01212 -0.00592 -0.03331
Cu4 0.00144 -0.00026 -0.00084
Cu5 -0.00030 -0.00023 0.00157
Cu6 -0.00139 -0.00007 0.00095
Cu7 -0.00094 -0.00155 -0.00108
Cu8 0.00295 -0.00078 -0.00186
Cu9 0.00140 0.00363 0.00276

Cu3 moved by -0.00585 -0.00434 -0.01311
B1 -0.00012 -0.00100 0.00749
B2 0.00230 -0.00006 0.00189
Al1 0.00033 0.00124 -0.00076
Al2 -0.00879 -0.00023 0.00929
Al3 -0.00428 0.01186 0.00278
P1 0.00154 -0.00120 -0.00092
P2 -0.00057 -0.00188 -0.00299
Cl1 -0.00121 -0.00306 0.00299
Cl2 0.00166 0.00054 -0.00050
Cl3 -0.00140 0.00293 0.00214
Cl4 -0.00102 0.00089 0.00028
Cl5 0.00043 -0.00132 -0.00115
Cl6 -0.00017 -0.00031 -0.00042
Cl7 -0.00020 0.00121 0.00127
Cl8 0.00093 -0.00021 0.00112
Cl9 -0.00067 -0.00099 -0.00219
Cl10 -0.00112 -0.00268 -0.00294
Cl11 -0.01461 -0.01506 -0.01312
Cl12 0.00276 0.00181 -0.00008
Cl13 0.00170 0.00080 -0.00137
Cl14 0.00452 -0.00862 -0.00753
Cl15 0.00169 -0.00124 -0.00087
Cl16 -0.00097 -0.00039 -0.00121
Cl17 -0.00064 0.00080 0.00083
Cl18 0.00010 -0.00054 0.00118
Cl19 -0.00023 -0.00077 0.00046
Cl20 0.00119 0.00086 0.00137
Cl21 -0.00079 -0.00212 -0.00240
Cl22 0.00086 0.00159 -0.00200
Cl23 -0.00243 0.00084 0.00178
Cl24 0.00189 0.00267 0.00046
Cl25 -0.00234 0.00269 -0.02741
Cl26 0.00070 -0.00109 0.00008
Cl27 -0.00059 0.00011 -0.00054
Cl28 0.00331 0.00109 0.00015
Cl29 0.00042 0.00007 0.00010
Cl30 0.00074 -0.00025 -0.00206
Cl31 -0.00090 0.00031 0.00035
Cl32 0.00295 -0.00043 0.00008
Cl33 -0.00100 -0.00093 -0.00050
Cl34 -0.00262 -0.00228 -0.00124
Cl35 -0.00095 -0.00134 0.00024
Cl36 -0.00096 -0.00142 -0.00010
Co1 0.00063 -0.00049 -0.00120
Co2 -0.00198 0.00502 0.00029
Cu1 -0.00186 -0.00034 0.00102
Cu2 -0.00005 0.00111 0.00037
Cu3 0.01750 0.00863 0.03259
Cu4 0.00114 0.00028 -0.00102
Cu5 0.00001 -0.00054 0.00160
Cu6 -0.00074 0.00109 0.00147
Cu7 -0.00112 -0.00123 -0.00084
Cu8 0.00374 -0.00015 -0.00061
Cu9 0.00128 0.00375 0.00233

Cu4 moved by 0.01500 0.00000 0.00000
B1 0.00841 0.00532 0.00709
B2 0.00185 -0.00064 0.00500
Al1 0.00074 0.00139 0.00046
Al2 -0.00128 -0.00682 -0.00072
Al3 -0.00129 0.00098 -0.00080
P1 0.00075 -0.00075 0.00176
P2 0.00023 0.00025 -0.00078
Cl1 -0.00186 -0.00301 0.00250
Cl2 0.00137 0.00086 -0.00220
Cl3 -0.00018 0.00264 0.00149
Cl4 -0.00119 0.00066 -0.00023
Cl5 0.00036 -0.00147 -0.00121
Cl6 -0.00029 -0.00011 -0.00138
Cl7 -0.00006 0.00115 0.00101
Cl8 0.00071 -0.00031 0.00070
Cl9 0.00009 -0.00146 0.00661
Cl10 -0.00122 -0.00225 -0.00146
Cl11 -0.00107 -0.00051 -0.00019
Cl12 0.00123 0.00186 0.00122
Cl13 0.00122 -0.00252 -0.00087
Cl14 -0.00083 0.00090 -0.00382
Cl15 -0.00180 -0.00238 0.00069
Cl16 0.00308 -0.00429 -0.01002
Cl17 -0.00099 0.00008 0.00089
Cl18 0.00003 -0.00054 0.00068
Cl19 0.00040 -0.00095 -0.00012
Cl20 0.00019 0.00022 0.00093
Cl21 -0.00081 -0.00185 -0.00200
Cl22 0.00060 0.00242 -0.00178
Cl23 -0.00240 0.00069 0.00120
Cl24 0.00145 0.00247 0.00036
Cl25 0.00151 -0.00130 -0.00188
Cl26 -0.00025 0.00114 -0.00079
Cl27 0.00020 0.00170 0.00043
Cl28 0.00185 0.00212 0.00115
Cl29 0.00337 -0.00038 0.00043
Cl30 0.00053 -0.00002 -0.00212
Cl31 0.01477 0.02605 0.01540
Cl32 -0.00434 -0.00033 -0.00138
Cl33 -0.00112 -0.00081 -0.00085
Cl34 -0.00650 -0.00918 -0.00270
Cl35 0.00038 -0.00179 -0.00067
Cl36 -0.00068 -0.00146 -0.00036
Co1 0.00128 -0.00112 -0.00144
Co2 0.00083 0.00247 0.00082
Cu1 -0.00129 -0.00029 0.00065
Cu2 -0.00025 0.00105 0.00078
Cu3 0.00297 -0.00008 0.00020
Cu4 -0.03016 -0.00738 -0.01188
Cu5 -0.00004 -0.00054 0.00127
Cu6 0.00001 0.00022 0.00118
Cu7 0.00314 -0.00298 -0.00509
Cu8 0.00469 -0.00128 -0.00336
Cu9 0.00165 0.00217 0.00518

Cu4 moved by -0.01500 0.00000 0.00000
B1 -0.01206 -0.00925 -0.00244
B2 0.00254 0.00171 -0.00125
Al1 0.00034 0.00124 -0.00169
Al2 -0.00138 0.00371 0.00098
Al3 -0.00204 0.00183 -0.00005
P1 0.00053 -0.00180 -0.00227
P2 -0.00099 -0.00110 -0.00021
Cl1 -0.00016 -0.00277 0.00268
Cl2 0.00185 0.00041 0.00035
Cl3 -0.00107 0.00311 0.00224
Cl4 -0.00053 0.00142 0.00080
Cl5 0.00027 -0.00121 -0.00096
Cl6 -0.00009 -0.00048 0.00022
Cl7 -0.00033 0.00113 0.00156
Cl8 0.00100 -0.00011 0.00139
Cl9 -0.00330 0.00155 -0.00900
Cl10 -0.00055 -0.00411 -0.00061
Cl11 -0.00033 -0.00227 -0.00003
Cl12 -0.00040 0.00080 0.00040
Cl13 0.00309 0.00221 0.00015
Cl14 0.00302 0.00041 -0.00050
Cl15 0.00554 -0.00162 -0.00139
Cl16 -0.00258 0.00449 0.00804
Cl17 0.00030 -0.00004 0.00053
Cl18 -0.00029 0.00005 -0.00007
Cl19 0.00026 -0.00074 0.00023
Cl20 0.00098 0.00054 0.00126
Cl21 -0.00069 -0.00232 -0.00294
Cl22 0.00132 0.00198 -0.00227
Cl23 -0.00258 0.00107 0.00229
Cl24 0.00151 0.00225 0.00012
Cl25 0.00195 -0.00198 -0.00187
Cl26 -0.00010 0.00100 -0.00088
Cl27 0.00048 0.00096 0.00001
Cl28 0.00202 0.00182 0.00077
Cl29 -0.00249 0.00129 -0.00026
Cl30 -0.00035 -0.00075 -0.00144
Cl31 -0.01660 -0.02613 -0.01566
Cl32 -0.00115 -0.00035 -0.00021
Cl33 -0.00073 -0.00195 -0.00015
Cl34 0.00130 0.00416 0.00045
Cl35 -0.00207 -0.00106 0.00101
Cl36 -0.00131 -0.00154 0.00011
Co1 0.00083 0.00012 0.00022
Co2 -0.00313 0.00530 0.00113
Cu1 -0.00098 -0.00052 0.00066
Cu2 0.00021 0.00106 0.00014
Cu3 0.00108 0.00101 0.00034
Cu4 0.03291 0.00887 0.01059
Cu5 -0.00026 -0.00023 0.00190
Cu6 -0.00213 0.00084 0.00125
Cu7 -0.00553 0.00053 0.00348
Cu8 0.00189 0.00028 0.00090
Cu9 0.00102 0.00520 -0.00008

Cu4 moved by 0.00571 0.01387 -0.00002
B1 0.00282 -0.00049 0.00363
B2 -0.00030 0.00370 -0.00748
Al1 0.00099 0.00138 0.00016
Al2 -0.00319 0.00141 -0.00090
Al3 -0.00160 0.00218 0.00007
P1 0.00109 -0.00154 0.00057
P2 -0.00052 0.00087 -0.00063
Cl1 -0.00151 -0.00280 0.00239
Cl2 0.00143 0.00085 -0.00179
Cl3 -0.00058 0.00292 0.00189
Cl4 -0.00117 0.00080 0.00012
Cl5 0.00026 -0.00144 -0.00107
Cl6 -0.00031 -0.00002 -0.00141
Cl7 -0.00013 0.00108 0.00110
Cl8 0.00063 -0.00034 0.00075
Cl9 -0.00761 0.00371 -0.01328
Cl10 -0.00060 -0.00368 -0.00067
Cl11 -0.00006 -0.00161 -0.00044
Cl12 0.00046 0.00027 0.00118
Cl13 0.00131 -0.00047 -0.00042
Cl14 0.00036 0.00115 -0.00323
Cl15 0.00033 -0.00189 0.00025
Cl16 -0.00020 -0.00231 -0.00255
Cl17 -0.00056 -0.00037 0.00094
Cl18 -0.00008 -0.00050 0.00069
Cl19 0.00052 -0.00096 -0.00026
Cl20 0.00042 0.00018 0.00093
Cl21 -0.00073 -0.00195 -0.00227
Cl22 0.00076 0.00226 -0.00199
Cl23 -0.00269 0.00125 0.00213
Cl24 0.00154 0.00251 0.00028
Cl25 0.00174 -0.00186 -0.00188
Cl26 -0.00022 0.00102 -0.00099
Cl27 0.00052 0.00100 -0.00009
Cl28 0.00172 0.00159 0.00075
Cl29 0.00122 0.00096 0.00018
Cl30 -0.00007 0.00001 -0.00198
Cl31 0.02861 0.03547 0.02622
Cl32 -0.00398 -0.00034 -0.00114
Cl33 0.00003 -0.00321 0.00110
Cl34 -0.00783 0.05329 0.00037
Cl35 -0.00085 -0.00178 0.00096
Cl36 0.00045 -0.00090 0.00075
Co1 0.00107 -0.00083 -0.00086
Co2 0.00001 0.00304 0.00116
Cu1 -0.00070 0.00001 0.00050
Cu2 -0.00012 0.00104 0.00069
Cu3 0.00232 0.00013 0.00003
Cu4 -0.01666 -0.09097 -0.01180
Cu5 -0.00043 -0.00020 0.00159
Cu6 -0.00084 -0.00002 0.00123
Cu7 -0.00417 -0.00361 0.00249
Cu8 0.00526 -0.00164 -0.00374
Cu9 0.00185 0.00168 0.00578

Cu4 moved by -0.00571 -0.01387 0.00002
B1 -0.00647 -0.00340 0.00105
B2 0.00471 -0.00263 0.01136
Al1 0.00010 0.00125 -0.00136
Al2 0.00057 -0.00471 0.00110
Al3 -0.00172 0.00062 -0.00093
P1 0.00018 -0.00100 -0.00104
P2 -0.00023 -0.00173 -0.00036
Cl1 -0.00053 -0.00298 0.00278
Cl2 0.00179 0.00042 -0.00007
Cl3 -0.00065 0.00283 0.00183
Cl4 -0.00055 0.00127 0.00043
Cl5 0.00037 -0.00123 -0.00110
Cl6 -0.00007 -0.00057 0.00023
Cl7 -0.00025 0.00121 0.00146
Cl8 0.00107 -0.00009 0.00134
Cl9 0.00460 -0.00315 0.01079
Cl10 -0.00118 -0.00263 -0.00142
Cl11 -0.00135 -0.00116 0.00024
Cl12 0.00038 0.00243 0.00046
Cl13 0.00300 0.00014 -0.00029
Cl14 0.00183 0.00016 -0.00111
Cl15 0.00338 -0.00210 -0.00093
Cl16 -0.00014 0.00249 0.00117
Cl17 -0.00013 0.00042 0.00049
Cl18 -0.00018 0.00001 -0.00007
Cl19 0.00014 -0.00074 0.00037
Cl20 0.00074 0.00058 0.00127
Cl21 -0.00077 -0.00222 -0.00266
Cl22 0.00116 0.00213 -0.00205
Cl23 -0.00229 0.00050 0.00138
Cl24 0.00142 0.00222 0.00019
Cl25 0.00171 -0.00142 -0.00187
Cl26 -0.00013 0.00113 -0.00067
Cl27 0.00016 0.00168 0.00053
Cl28 0.00215 0.00235 0.00117
Cl29 -0.00024 -0.00008 0.00001
Cl30 0.00026 -0.00078 -0.00157
Cl31 -0.03212 -0.03646 -0.02787
Cl32 -0.00152 -0.00035 -0.00046
Cl33 -0.00190 0.00049 -0.00212
Cl34 0.00155 -0.05355 -0.00285
Cl35 -0.00080 -0.00107 -0.00068
Cl36 -0.00247 -0.00214 -0.00102
Co1 0.00104 -0.00018 -0.00036
Co2 -0.00229 0.00472 0.00079
Cu1 -0.00158 -0.00081 0.00081
Cu2 0.00007 0.00108 0.00024
Cu3 0.00174 0.00079 0.00051
Cu4 0.02231 0.08851 0.01193
Cu5 0.00014 -0.00058 0.00157
Cu6 -0.00127 0.00108 0.00119
Cu7 0.00209 0.00089 -0.00442
Cu8 0.00136 0.00066 0.00127
Cu9 0.00082 0.00569 -0.00068

Cu4 moved by 0.00585 0.00434 0.01311
B1 -0.00217 -0.00362 -0.00068
B2 0.00131 -0.00130 -0.00238
Al1 0.00125 0.00086 0.00107
Al2 0.00019 -0.01329 -0.00457
Al3 -0.00124 0.00137 -0.00019
P1 0.00089 -0.00025 0.00267
P2 -0.00048 0.00043 -0.00053
Cl1 -0.00159 -0.00320 0.00209
Cl2 0.00127 0.00096 -0.00267
Cl3 -0.00020 0.00256 0.00117
Cl4 -0.00139 0.00035 -0.00035
Cl5 0.00024 -0.00118 -0.00130
Cl6 -0.00047 0.00020 -0.00185
Cl7 -0.00001 0.00132 0.00094
Cl8 0.00034 -0.00044 0.00052
Cl9 0.00099 0.00102 0.01392
Cl10 -0.00176 -0.00067 -0.00207
Cl11 -0.00177 -0.00058 0.00099
Cl12 0.00139 0.00245 0.00174
Cl13 0.00210 0.00016 -0.00007
Cl14 0.00102 0.00054 -0.00137
Cl15 0.00205 -0.00161 -0.00003
Cl16 -0.00128 0.00171 0.00234
Cl17 -0.00054 -0.00015 0.00091
Cl18 -0.00009 -0.00046 0.00043
Cl19 0.00045 -0.00098 -0.00005
Cl20 0.00047 0.00019 0.00111
Cl21 -0.00081 -0.00178 -0.00265
Cl22 0.00077 0.00205 -0.00214
Cl23 -0.00268 0.00131 0.00309
Cl24 0.00156 0.00238 0.00013
Cl25 0.00161 -0.00159 -0.00184
Cl26 -0.00025 0.00113 -0.00106
Cl27 0.00013 0.00132 0.00017
Cl28 0.00190 0.00200 0.00100
Cl29 0.00067 0.00083 0.00041
Cl30 0.00039 -0.00030 -0.00149
Cl31 0.02245 0.03438 0.01982
Cl32 -0.00381 -0.00044 -0.00065
Cl33 -0.00036 -0.00210 0.00059
Cl34 -0.00549 0.01101 -0.00002
Cl35 -0.00067 -0.00119 0.00027
Cl36 -0.00023 -0.00152 0.00025
Co1 0.00106 -0.00071 -0.00035
Co2 -0.00037 0.00392 0.00088
Cu1 -0.00119 -0.00041 0.00070
Cu2 -0.00011 0.00128 0.00117
Cu3 0.00267 0.00042 0.00007
Cu4 -0.02232 -0.03580 -0.03429
Cu5 -0.00001 -0.00104 0.00165
Cu6 -0.00105 0.00036 0.00109
Cu7 -0.00216 -0.00175 0.00077
Cu8 0.00598 -0.00142 -0.00457
Cu9 0.00131 0.00125 0.00525

Cu4 moved by -0.00585 -0.00434 -0.01311
B1 -0.00154 -0.00032 0.00533
B2 0.00306 0.00236 0.00602
Al1 -0.00016 0.00176 -0.00228
Al2 -0.00283 0.01003 0.00475
Al3 -0.00209 0.00144 -0.00066
P1 0.00038 -0.00229 -0.00315
P2 -0.00028 -0.00128 -0.00046
Cl1 -0.00043 -0.00259 0.00308
Cl2 0.00195 0.00031 0.00082
Cl3 -0.00104 0.00319 0.00256
Cl4 -0.00034 0.00172 0.00091
Cl5 0.00039 -0.00150 -0.00087
Cl6 0.00009 -0.00079 0.00066
Cl7 -0.00037 0.00096 0.00162
Cl8 0.00136 0.00002 0.00158
Cl9 -0.00378 -0.00138 -0.01556
Cl10 -0.00002 -0.00565 -0.00001
Cl11 0.00037 -0.00220 -0.00119
Cl12 -0.00056 0.00022 -0.00011
Cl13 0.00221 -0.00047 -0.00064
Cl14 0.00118 0.00078 -0.00295
Cl15 0.00168 -0.00238 -0.00067
Cl16 0.00096 -0.00143 -0.00367
Cl17 -0.00016 0.00020 0.00052
Cl18 -0.00017 -0.00003 0.00019
Cl19 0.00022 -0.00072 0.00016
Cl20 0.00068 0.00056 0.00108
Cl21 -0.00069 -0.00238 -0.00228
Cl22 0.00115 0.00234 -0.00191
Cl23 -0.00231 0.00047 0.00045
Cl24 0.00139 0.00235 0.00034
Cl25 0.00185 -0.00169 -0.00191
Cl26 -0.00010 0.00102 -0.00061
Cl27 0.00055 0.00135 0.00026
Cl28 0.00196 0.00193 0.00092
Cl29 0.00032 0.00006 -0.00023
Cl30 -0.00020 -0.00047 -0.00207
Cl31 -0.02578 -0.03582 -0.02061
Cl32 -0.00171 -0.00025 -0.00096
Cl33 -0.00148 -0.00070 -0.00157
Cl34 0.00018 -0.01587 -0.00241
Cl35 -0.00102 -0.00164 0.00007
Cl36 -0.00178 -0.00144 -0.00051
Co1 0.00106 -0.00030 -0.00087
Co2 -0.00192 0.00384 0.00108
Cu1 -0.00109 -0.00039 0.00061
Cu2 0.00006 0.00084 -0.00024
Cu3 0.00139 0.00051 0.00047
Cu4 0.02664 0.03916 0.03274
Cu5 -0.00028 0.00025 0.00152
Cu6 -0.00107 0.00069 0.00134
Cu7 0.00002 -0.00098 -0.00264
Cu8 0.00071 0.00046 0.00207
Cu9 0.00140 0.00613 -0.00010

Cu5 moved by 0.01500 0.00000 0.00000
B1 -0.00180 -0.00100 0.00337
B2 0.00244 -0.00050 0.00116
Al1 0.00895 0.00088 -0.00808
Al2 -0.00109 -0.00349 0.00409
Al3 0.00658 0.00775 0.00293
P1 0.00075 -0.00162 -0.00072
P2 -0.00028 0.00005 -0.00023
Cl1 -0.00129 -0.00284 0.00269
Cl2 0.00169 0.00063 -0.00068
Cl3 -0.00087 0.00321 0.00212
Cl4 -0.00082 0.00112 0.00033
Cl5 -0.00105 -0.00028 -0.00039
Cl6 -0.00063 -0.00062 0.00109
Cl7 0.01576 0.01423 0.01732
Cl8 -0.00123 -0.00094 0.00161
Cl9 -0.00190 0.00098 -0.00181
Cl10 -0.00098 -0.01004 -0.00359
Cl11 0.00003 -0.00162 -0.00076
Cl12 -0.00010 0.00189 0.00023
Cl13 0.00210 -0.00085 -0.00082
Cl14 0.00109 0.00045 -0.00245
Cl15 0.00208 -0.00213 -0.00061
Cl16 -0.00047 -0.00020 -0.00112
Cl17 -0.00038 -0.00021 0.00065
Cl18 -0.00062 -0.00045 0.00034
Cl19 0.00048 -0.00090 -0.00012
Cl20 0.00038 0.00049 0.00107
Cl21 -0.00260 -0.00413 0.01075
Cl22 0.00072 0.00234 -0.00231
Cl23 -0.00243 0.00124 0.00169
Cl24 0.00206 0.00223 0.00082
Cl25 0.00176 -0.00332 -0.00219
Cl26 -0.00092 0.00053 -0.00178
Cl27 0.01397 -0.00074 -0.02368
Cl28 -0.00028 0.00144 0.00124
Cl29 0.00081 0.00061 -0.00009
Cl30 -0.00009 -0.00036 -0.00187
Cl31 -0.00072 0.00070 0.00040
Cl32 -0.00277 -0.00045 -0.00075
Cl33 -0.00120 -0.00076 0.00002
Cl34 -0.00281 -0.00203 -0.00089
Cl35 -0.00123 -0.00114 0.00049
Cl36 -0.00084 -0.00128 0.00007
Co1 0.00114 -0.00310 -0.00111
Co2 -0.00091 0.00406 0.00099
Cu1 -0.00025 -0.00044 0.00100
Cu2 0.00072 0.00115 0.00012
Cu3 0.00186 0.00090 0.00003
Cu4 0.00140 -0.00035 -0.00071
Cu5 -0.03877 -0.00246 -0.00099
Cu6 -0.00162 0.00126 0.00127
Cu7 -0.00086 -0.00289 -0.00115
Cu8 0.00342 -0.00054 -0.00121
Cu9 0.00162 0.00355 0.00223

Cu5 moved by -0.01500 0.00000 0.00000
B1 -0.00191 -0.00290 0.00135
B2 0.00194 0.00155 0.00264
Al1 -0.00783 0.00173 0.00678
Al2 -0.00155 0.00025 -0.00384
Al3 -0.00988 -0.00494 -0.00383
P1 0.00052 -0.00091 0.00021
P2 -0.00047 -0.00091 -0.00074
Cl1 -0.00074 -0.00295 0.00249
Cl2 0.00154 0.00064 -0.00116
Cl3 -0.00038 0.00254 0.00160
Cl4 -0.00089 0.00096 0.00023
Cl5 0.00166 -0.00237 -0.00177
Cl6 0.00023 0.00002 -0.00221
Cl7 -0.01787 -0.01317 -0.01568
Cl8 0.00289 0.00050 0.00049
Cl9 -0.00131 -0.00064 -0.00089
Cl10 -0.00069 0.00394 0.00157
Cl11 -0.00144 -0.00115 0.00055
Cl12 0.00094 0.00079 0.00141
Cl13 0.00220 0.00052 0.00010
Cl14 0.00110 0.00086 -0.00189
Cl15 0.00164 -0.00186 -0.00010
Cl16 0.00010 0.00042 -0.00029
Cl17 -0.00032 0.00025 0.00078
Cl18 0.00036 -0.00004 0.00028
Cl19 0.00019 -0.00080 0.00023
Cl20 0.00077 0.00027 0.00112
Cl21 0.00075 0.00018 -0.01593
Cl22 0.00119 0.00206 -0.00175
Cl23 -0.00255 0.00051 0.00185
Cl24 0.00092 0.00252 -0.00033
Cl25 0.00171 0.00006 -0.00155
Cl26 0.00063 0.00163 0.00014
Cl27 -0.01214 0.00352 0.02257
Cl28 0.00416 0.00250 0.00068
Cl29 0.00017 0.00027 0.00026
Cl30 0.00028 -0.00041 -0.00171
Cl31 -0.00048 0.00042 0.00007
Cl32 -0.00274 -0.00024 -0.00086
Cl33 -0.00065 -0.00199 -0.00102
Cl34 -0.00247 -0.00261 -0.00150
Cl35 -0.00044 -0.00171 -0.00017
Cl36 -0.00115 -0.00175 -0.00032
Co1 0.00101 0.00199 -0.00014
Co2 -0.00136 0.00370 0.00097
Cu1 -0.00202 -0.00037 0.00032
Cu2 -0.00076 0.00097 0.00080
Cu3 0.00220 0.00003 0.00052
Cu4 0.00118 0.00036 -0.00116
Cu5 0.03918 0.00244 0.00685
Cu6 -0.00050 -0.00021 0.00115
Cu7 -0.00120 0.00011 -0.00077
Cu8 0.00326 -0.00039 -0.00126
Cu9 0.00106 0.00383 0.00286

Cu5 moved by 0.00571 0.01387 -0.00002
B1 -0.00168 -0.00103 0.00249
B2 0.00203 0.00004 0.00161
Al1 0.00899 -0.00075 -0.00849
Al2 -0.00499 0.00166 -0.00943
Al3 0.00177 0.00224 -0.00011
P1 0.00042 0.00053 0.00030
P2 0.00011 -0.00029 -0.00020
Cl1 -0.00111 -0.00300 0.00261
Cl2 0.00162 0.00050 -0.00105
Cl3 -0.00019 0.00241 0.00157
Cl4 -0.00119 0.00004 0.00001
Cl5 -0.00041 0.00036 -0.00050
Cl6 -0.00102 -0.00053 0.00102
Cl7 0.01263 0.01179 0.01728
Cl8 -0.00133 -0.00099 0.00178
Cl9 -0.00080 -0.00171 -0.00023
Cl10 -0.00641 0.01357 0.00661
Cl11 -0.00105 -0.00207 0.00135
Cl12 0.00169 0.00196 0.00182
Cl13 0.00207 -0.00081 -0.00073
Cl14 0.00113 0.00033 -0.00212
Cl15 0.00197 -0.00218 -0.00019
Cl16 -0.00060 -0.00020 -0.00073
Cl17 -0.00041 0.00004 0.00061
Cl18 -0.00055 -0.00036 0.00026
Cl19 0.00029 -0.00087 -0.00002
Cl20 0.00049 0.00009 0.00130
Cl21 -0.00504 -0.00180 -0.01374
Cl22 0.00111 0.00205 -0.00162
Cl23 -0.00291 0.00114 0.00148
Cl24 0.00221 0.00249 0.00018
Cl25 0.00107 -0.00207 -0.00182
Cl26 -0.00018 0.00124 -0.00130
Cl27 0.00941 0.00054 -0.01021
Cl28 0.00141 0.00192 0.00111
Cl29 0.00085 0.00028 0.00016
Cl30 0.00020 -0.00068 -0.00172
Cl31 -0.00057 0.00052 0.00056
Cl32 -0.00279 -0.00058 -0.00064
Cl33 -0.00099 -0.00110 -0.00033
Cl34 -0.00266 -0.00207 -0.00109
Cl35 -0.00075 -0.00143 0.00021
Cl36 -0.00084 -0.00136 0.00001
Co1 -0.00007 0.00094 -0.00081
Co2 -0.00134 0.00430 0.00069
Cu1 -0.00108 -0.00043 0.00093
Cu2 0.00051 0.00113 0.00017
Cu3 0.00222 0.00112 0.00006
Cu4 0.00119 0.00012 -0.00154
Cu5 -0.01637 -0.02929 0.01166
Cu6 -0.00181 0.00081 0.00103
Cu7 -0.00106 -0.00192 -0.00099
Cu8 0.00327 -0.00024 -0.00131
Cu9 0.00160 0.00361 0.00208

Cu5 moved by -0.00571 -0.01387 0.00002
B1 -0.00203 -0.00287 0.00222
B2 0.00236 0.00102 0.00218
Al1 -0.00790 0.00337 0.00728
Al2 0.00237 -0.00489 0.00968
Al3 -0.00510 0.00055 -0.00078
P1 0.00085 -0.00307 -0.00080
P2 -0.00086 -0.00057 -0.00078
Cl1 -0.00092 -0.00278 0.00257
Cl2 0.00161 0.00077 -0.00079
Cl3 -0.00106 0.00334 0.00216
Cl4 -0.00052 0.00204 0.00055
Cl5 0.00103 -0.00303 -0.00167
Cl6 0.00063 -0.00007 -0.00216
Cl7 -0.01446 -0.01017 -0.01557
Cl8 0.00302 0.00057 0.00031
Cl9 -0.00242 0.00206 -0.00246
Cl10 0.00399 -0.01856 -0.00863
Cl11 -0.00035 -0.00071 -0.00157
Cl12 -0.00087 0.00072 -0.00020
Cl13 0.00223 0.00049 0.00002
Cl14 0.00105 0.00098 -0.00222
Cl15 0.00174 -0.00182 -0.00051
Cl16 0.00023 0.00042 -0.00067
Cl17 -0.00028 0.00000 0.00081
Cl18 0.00029 -0.00013 0.00036
Cl19 0.00038 -0.00083 0.00013
Cl20 0.00067 0.00067 0.00089
Cl21 0.00367 -0.00210 0.00842
Cl22 0.00081 0.00235 -0.00244
Cl23 -0.00209 0.00063 0.00204
Cl24 0.00075 0.00221 0.00032
Cl25 0.00240 -0.00119 -0.00194
Cl26 -0.00016 0.00091 -0.00035
Cl27 -0.00851 0.00191 0.01054
Cl28 0.00246 0.00202 0.00081
Cl29 0.00013 0.00059 0.00000
Cl30 0.00000 -0.00009 -0.00186
Cl31 -0.00063 0.00061 -0.00009
Cl32 -0.00271 -0.00011 -0.00097
Cl33 -0.00085 -0.00166 -0.00067
Cl34 -0.00262 -0.00257 -0.00131
Cl35 -0.00092 -0.00142 0.00012
Cl36 -0.00114 -0.00167 -0.00025
Co1 0.00221 -0.00204 -0.00040
Co2 -0.00095 0.00346 0.00127
Cu1 -0.00120 -0.00037 0.00038
Cu2 -0.00055 0.00099 0.00075
Cu3 0.00183 -0.00020 0.00048
Cu4 0.00140 -0.00011 -0.00032
Cu5 0.01779 0.02789 -0.00721
Cu6 -0.00030 0.00026 0.00140
Cu7 -0.00100 -0.00086 -0.00093
Cu8 0.00342 -0.00070 -0.00116
Cu9 0.00108 0.00378 0.00301

Cu5 moved by 0.00585 0.00434 0.01311
B1 -0.00179 -0.00082 0.00385
B2 0.00135 0.00054 0.00255
Al1 0.00738 0.00013 -0.00911
Al2 -0.00239 -0.00209 -0.00322
Al3 -0.00328 -0.00035 -0.00384
P1 0.00059 -0.00082 -0.00020
P2 0.00090 -0.00025 0.00059
Cl1 -0.00127 -0.00293 0.00271
Cl2 0.00164 0.00059 -0.00088
Cl3 -0.00054 0.00283 0.00184
Cl4 -0.00100 0.00079 0.00022
Cl5 -0.00052 -0.00036 -0.00033
Cl6 -0.00022 -0.00063 0.00094
Cl7 0.01495 0.01432 0.01485
Cl8 -0.00101 -0.00085 0.00188
Cl9 -0.00138 -0.00013 -0.00102
Cl10 -0.00163 -0.00128 0.00011
Cl11 -0.00071 -0.00123 0.00001
Cl12 0.00066 0.00198 0.00094
Cl13 0.00215 -0.00095 -0.00083
Cl14 0.00098 0.00059 -0.00271
Cl15 0.00205 -0.00211 -0.00098
Cl16 -0.00042 -0.00034 -0.00129
Cl17 -0.00057 -0.00006 0.00063
Cl18 -0.00053 -0.00008 0.00003
Cl19 0.00030 -0.00089 -0.00019
Cl20 -0.00007 0.00044 0.00097
Cl21 0.00991 -0.01368 0.05707
Cl22 0.00031 0.00293 -0.00273
Cl23 -0.00316 0.00124 0.00248
Cl24 0.00222 0.00300 0.00100
Cl25 0.00180 -0.00136 -0.00160
Cl26 0.00002 0.00085 0.00022
Cl27 -0.00970 0.00290 0.01006
Cl28 0.00226 0.00224 0.00129
Cl29 0.00071 0.00006 -0.00001
Cl30 0.00011 -0.00038 -0.00173
Cl31 -0.00055 0.00055 0.00024
Cl32 -0.00288 -0.00035 -0.00103
Cl33 -0.00073 -0.00158 -0.00065
Cl34 -0.00250 -0.00230 -0.00147
Cl35 -0.00022 -0.00140 -0.00027
Cl36 -0.00082 -0.00147 -0.00014
Co1 0.00269 -0.00696 -0.00238
Co2 -0.00033 0.00378 0.00157
Cu1 -0.00101 -0.00057 0.00066
Cu2 0.00053 0.00111 0.00004
Cu3 0.00198 0.00059 0.00022
Cu4 0.00102 0.00007 -0.00092
Cu5 -0.01918 0.00153 -0.07056
Cu6 -0.00154 0.00082 0.00097
Cu7 -0.00123 -0.00107 -0.00114
Cu8 0.00327 -0.00028 -0.00116
Cu9 0.00144 0.00370 0.00251

Cu5 moved by -0.00585 -0.00434 -0.01311
B1 -0.00191 -0.00309 0.00084
B2 0.00304 0.00052 0.00124
Al1 -0.00630 0.00249 0.00790
Al2 -0.00026 -0.00111 0.00338
Al3 0.00004 0.00321 0.00300
P1 0.00068 -0.00170 -0.00030
P2 -0.00165 -0.00060 -0.00158
Cl1 -0.00076 -0.00285 0.00247
Cl2 0.00159 0.00068 -0.00096
Cl3 -0.00070 0.00291 0.00189
Cl4 -0.00072 0.00128 0.00034
Cl5 0.00115 -0.00230 -0.00184
Cl6 -0.00017 0.00004 -0.00208
Cl7 -0.01705 -0.01304 -0.01283
Cl8 0.00271 0.00042 0.00022
Cl9 -0.00183 0.00045 -0.00166
Cl10 -0.00008 -0.00518 -0.00222
Cl11 -0.00070 -0.00153 -0.00022
Cl12 0.00017 0.00071 0.00070
Cl13 0.00215 0.00062 0.00012
Cl14 0.00121 0.00072 -0.00162
Cl15 0.00166 -0.00189 0.00030
Cl16 0.00006 0.00056 -0.00011
Cl17 -0.00012 0.00011 0.00079
Cl18 0.00027 -0.00042 0.00060
Cl19 0.00037 -0.00080 0.00030
Cl20 0.00122 0.00030 0.00122
Cl21 -0.01062 0.00796 -0.05787
Cl22 0.00162 0.00146 -0.00129
Cl23 -0.00182 0.00052 0.00103
Cl24 0.00075 0.00172 -0.00052
Cl25 0.00167 -0.00193 -0.00214
Cl26 -0.00035 0.00131 -0.00189
Cl27 0.01058 -0.00012 -0.00954
Cl28 0.00159 0.00169 0.00063
Cl29 0.00027 0.00082 0.00017
Cl30 0.00009 -0.00040 -0.00184
Cl31 -0.00066 0.00057 0.00024
Cl32 -0.00262 -0.00034 -0.00057
Cl33 -0.00112 -0.00117 -0.00035
Cl34 -0.00278 -0.00234 -0.00092
Cl35 -0.00146 -0.00145 0.00060
Cl36 -0.00117 -0.00156 -0.00010
Co1 -0.00057 0.00595 0.00120
Co2 -0.00197 0.00398 0.00036
Cu1 -0.00127 -0.00023 0.00066
Cu2 -0.00058 0.00100 0.00088
Cu3 0.00208 0.00034 0.00032
Cu4 0.00157 -0.00005 -0.00095
Cu5 0.01950 0.00022 0.07005
Cu6 -0.00058 0.00024 0.00146
Cu7 -0.00083 -0.00173 -0.00078
Cu8 0.00341 -0.00065 -0.00131
Cu9 0.00124 0.00368 0.00258

Cu6 moved by 0.01500 0.00000 0.00000
B1 -0.00071 -0.00408 0.00671
B2 0.00156 0.00093 0.00041
Al1 0.00270 0.00037 -0.00225
Al2 -0.00019 -0.00194 -0.00011
Al3 -0.00251 0.00225 -0.00012
P1 0.00155 -0.00165 -0.00034
P2 -0.00055 -0.00019 -0.00060
Cl1 -0.00089 -0.00291 0.00238
Cl2 0.00147 0.00067 -0.00103
Cl3 -0.00124 0.00321 0.00204
Cl4 -0.00107 0.00077 0.00037
Cl5 -0.00019 -0.00029 -0.00099
Cl6 -0.00036 -0.00025 -0.00019
Cl7 -0.00066 0.00100 0.00239
Cl8 0.00025 -0.00032 0.00119
Cl9 -0.00214 0.00052 -0.00130
Cl10 -0.00101 -0.00288 -0.00114
Cl11 -0.00118 -0.00158 0.00007
Cl12 -0.00005 0.00154 0.00093
Cl13 0.00189 0.00056 -0.00073
Cl14 0.00130 0.00184 -0.00486
Cl15 0.00243 -0.00197 -0.00100
Cl16 -0.00135 -0.00014 -0.00170
Cl17 -0.00006 -0.00045 0.00061
Cl18 -0.00021 -0.00012 0.00020
Cl19 0.00001 -0.00098 0.00067
Cl20 0.00080 0.00044 0.00113
Cl21 -0.00046 -0.00183 -0.00250
Cl22 0.00155 0.00236 -0.00187
Cl23 0.00091 0.00172 0.00329
Cl24 0.01677 0.00794 -0.03044
Cl25 0.00218 -0.00214 -0.00199
Cl26 -0.00005 0.00086 -0.00086
Cl27 0.00060 0.00129 0.00013
Cl28 0.00228 0.00212 0.00088
Cl29 0.00255 0.01115 -0.02672
Cl30 0.00000 -0.00082 -0.00011
Cl31 -0.00080 0.00036 0.00074
Cl32 -0.00218 -0.00045 -0.00058
Cl33 -0.00078 -0.00163 -0.00035
Cl34 -0.00239 -0.00293 0.00008
Cl35 -0.00114 -0.00142 0.00068
Cl36 -0.00061 -0.00131 -0.00034
Co1 -0.00185 -0.00078 0.00217
Co2 -0.00163 0.00406 0.00138
Cu1 -0.00082 -0.00200 0.00039
Cu2 0.00078 0.00148 0.00068
Cu3 0.00135 0.00119 -0.00003
Cu4 0.00236 -0.00020 -0.00133
Cu5 -0.00070 -0.00098 0.00148
Cu6 -0.03948 -0.01268 0.06214
Cu7 0.01048 0.00373 -0.00378
Cu8 0.01014 -0.00723 -0.00802
Cu9 0.00133 0.00380 0.00218

Cu6 moved by -0.01500 0.00000 0.00000
B1 -0.00301 0.00023 -0.00213
B2 0.00279 0.00012 0.00337
Al1 -0.00161 0.00225 0.00107
Al2 -0.00245 -0.00129 0.00034
Al3 -0.00084 0.00056 -0.00073
P1 -0.00027 -0.00091 -0.00016
P2 -0.00020 -0.00062 -0.00039
Cl1 -0.00114 -0.00288 0.00279
Cl2 0.00175 0.00061 -0.00082
Cl3 -0.00001 0.00255 0.00169
Cl4 -0.00065 0.00131 0.00020
Cl5 0.00082 -0.00237 -0.00119
Cl6 -0.00004 -0.00032 -0.00098
Cl7 0.00029 0.00128 0.00015
Cl8 0.00144 -0.00011 0.00090
Cl9 -0.00107 -0.00018 -0.00139
Cl10 -0.00077 -0.00345 -0.00095
Cl11 -0.00023 -0.00119 -0.00028
Cl12 0.00088 0.00114 0.00070
Cl13 0.00241 -0.00090 0.00003
Cl14 0.00093 -0.00055 0.00061
Cl15 0.00127 -0.00202 0.00033
Cl16 0.00101 0.00036 0.00033
Cl17 -0.00063 0.00048 0.00082
Cl18 -0.00004 -0.00039 0.00042
Cl19 0.00065 -0.00072 -0.00055
Cl20 0.00035 0.00030 0.00106
Cl21 -0.00104 -0.00233 -0.00243
Cl22 0.00039 0.00205 -0.00216
Cl23 -0.00591 0.00006 0.00021
Cl24 -0.01348 -0.00318 0.03137
Cl25 0.00128 -0.00114 -0.00176
Cl26 -0.00030 0.00129 -0.00081
Cl27 0.00008 0.00139 0.00031
Cl28 0.00159 0.00182 0.00105
Cl29 -0.00199 -0.01031 0.02708
Cl30 0.00015 0.00012 -0.00344
Cl31 -0.00040 0.00075 -0.00029
Cl32 -0.00334 -0.00023 -0.00102
Cl33 -0.00106 -0.00112 -0.00065
Cl34 -0.00288 -0.00170 -0.00246
Cl35 -0.00053 -0.00143 -0.00035
Cl36 -0.00136 -0.00170 0.00009
Co1 0.00383 -0.00028 -0.00340
Co2 -0.00065 0.00369 0.00056
Cu1 -0.00145 0.00117 0.00092
Cu2 -0.00080 0.00063 0.00026
Cu3 0.00273 -0.00028 0.00058
Cu4 0.00022 0.00022 -0.00054
Cu5 0.00042 0.00020 0.00170
Cu6 0.03626 0.01358 -0.05949
Cu7 -0.01155 -0.00608 0.00140
Cu8 -0.00319 0.00598 0.00514
Cu9 0.00135 0.00358 0.00291

Cu6 moved by 0.00571 0.01387 -0.00002
B1 -0.00164 -0.00324 0.00469
B2 0.00206 0.00128 0.00105
Al1 -0.00126 0.00183 0.00102
Al2 -0.00143 -0.00142 -0.00052
Al3 -0.00114 0.00355 -0.00028
P1 0.00069 -0.00209 -0.00005
P2 -0.00030 -0.00049 -0.00098
Cl1 -0.00093 -0.00276 0.00252
Cl2 0.00158 0.00077 -0.00099
Cl3 -0.00078 0.00296 0.00181
Cl4 -0.00068 0.00140 0.00020
Cl5 0.00074 -0.00221 -0.00115
Cl6 -0.00016 -0.00021 -0.00090
Cl7 0.00012 0.00146 0.00012
Cl8 0.00104 -0.00018 0.00097
Cl9 -0.00156 0.00031 -0.00132
Cl10 -0.00082 -0.00351 -0.00071
Cl11 -0.00094 -0.00147 0.00004
Cl12 0.00062 0.00113 0.00077
Cl13 0.00203 0.00042 -0.00052
Cl14 0.00107 0.00117 -0.00366
Cl15 0.00231 -0.00181 -0.00077
Cl16 -0.00046 0.00014 -0.00113
Cl17 -0.00041 0.00031 0.00069
Cl18 -0.00006 -0.00024 0.00061
Cl19 0.00036 -0.00068 -0.00039
Cl20 0.00053 0.00036 0.00112
Cl21 -0.00079 -0.00175 -0.00254
Cl22 0.00108 0.00237 -0.00219
Cl23 0.00054 0.00141 0.00379
Cl24 0.01306 0.00812 -0.02446
Cl25 0.00193 -0.00239 -0.00216
Cl26 -0.00022 0.00068 -0.00067
Cl27 -0.00004 0.00106 -0.00010
Cl28 0.00174 0.00159 0.00096
Cl29 0.00436 0.01527 -0.03798
Cl30 0.00024 -0.00072 -0.00209
Cl31 -0.00090 0.00117 -0.00003
Cl32 -0.00254 0.00070 -0.00059
Cl33 -0.00082 -0.00177 -0.00044
Cl34 -0.00269 -0.00287 -0.00025
Cl35 -0.00116 -0.00147 0.00056
Cl36 -0.00113 -0.00177 -0.00016
Co1 0.00064 -0.00069 0.00188
Co2 -0.00127 0.00315 0.00162
Cu1 -0.00129 0.00090 0.00078
Cu2 0.00025 0.00127 0.00056
Cu3 0.00160 0.00007 -0.00014
Cu4 0.00142 -0.00050 -0.00099
Cu5 0.00033 -0.00064 0.00154
Cu6 -0.02809 -0.02556 0.05749
Cu7 0.00949 0.00201 -0.00164
Cu8 0.00222 0.00018 0.00241
Cu9 0.00144 0.00343 0.00260

Cu6 moved by -0.00571 -0.01387 0.00002
B1 -0.00207 -0.00066 -0.00001
B2 0.00230 -0.00023 0.00272
Al1 0.00234 0.00077 -0.00220
Al2 -0.00121 -0.00180 0.00075
Al3 -0.00219 -0.00077 -0.00057
P1 0.00059 -0.00046 -0.00045
P2 -0.00045 -0.00034 0.00000
Cl1 -0.00110 -0.00303 0.00266
Cl2 0.00164 0.00050 -0.00085
Cl3 -0.00047 0.00280 0.00192
Cl4 -0.00104 0.00068 0.00036
Cl5 -0.00011 -0.00045 -0.00102
Cl6 -0.00023 -0.00036 -0.00027
Cl7 -0.00049 0.00081 0.00241
Cl8 0.00066 -0.00024 0.00112
Cl9 -0.00165 0.00002 -0.00137
Cl10 -0.00095 -0.00283 -0.00137
Cl11 -0.00046 -0.00130 -0.00025
Cl12 0.00021 0.00155 0.00086
Cl13 0.00227 -0.00075 -0.00019
Cl14 0.00114 0.00015 -0.00065
Cl15 0.00140 -0.00218 0.00008
Cl16 0.00010 0.00008 -0.00027
Cl17 -0.00028 -0.00028 0.00073
Cl18 -0.00018 -0.00027 0.00000
Cl19 0.00031 -0.00102 0.00050
Cl20 0.00062 0.00039 0.00107
Cl21 -0.00072 -0.00240 -0.00239
Cl22 0.00085 0.00203 -0.00183
Cl23 -0.00552 0.00034 -0.00029
Cl24 -0.00986 -0.00290 0.02473
Cl25 0.00152 -0.00088 -0.00158
Cl26 -0.00014 0.00147 -0.00100
Cl27 0.00073 0.00164 0.00054
Cl28 0.00212 0.00235 0.00096
Cl29 -0.00335 -0.01462 0.03741
Cl30 -0.00009 0.00002 -0.00152
Cl31 -0.00030 -0.00005 0.00050
Cl32 -0.00297 -0.00140 -0.00102
Cl33 -0.00103 -0.00098 -0.00056
Cl34 -0.00258 -0.00178 -0.00213
Cl35 -0.00051 -0.00138 -0.00023
Cl36 -0.00084 -0.00125 -0.00010
Co1 0.00140 -0.00039 -0.00311
Co2 -0.00103 0.00461 0.00031
Cu1 -0.00099 -0.00172 0.00053
Cu2 -0.00029 0.00085 0.00037
Cu3 0.00248 0.00089 0.00070
Cu4 0.00117 0.00052 -0.00088
Cu5 -0.00061 -0.00017 0.00162
Cu6 0.02519 0.02613 -0.05375
Cu7 -0.01106 -0.00464 -0.00048
Cu8 0.00448 -0.00104 -0.00497
Cu9 0.00124 0.00396 0.00249

Cu6 moved by 0.00585 0.00434 0.01311
B1 -0.00085 -0.00362 0.00536
B2 0.00150 0.00028 0.00149
Al1 0.00048 0.00161 -0.00119
Al2 -0.00086 -0.00139 -0.00047
Al3 -0.00199 0.00211 -0.00058
P1 0.00051 -0.00151 0.00031
P2 -0.00067 -0.00176 0.00103
Cl1 -0.00095 -0.00302 0.00216
Cl2 0.00152 0.00073 -0.00126
Cl3 -0.00051 0.00273 0.00163
Cl4 -0.00078 0.00105 0.00027
Cl5 0.00028 -0.00125 -0.00103
Cl6 0.00008 -0.00053 -0.00073
Cl7 -0.00070 0.00146 0.00133
Cl8 0.00075 -0.00027 0.00115
Cl9 -0.00176 0.00016 -0.00120
Cl10 -0.00087 -0.00325 -0.00080
Cl11 -0.00107 -0.00158 0.00009
Cl12 0.00024 0.00131 0.00089
Cl13 0.00195 0.00055 -0.00061
Cl14 0.00180 0.00160 -0.00447
Cl15 0.00212 -0.00201 -0.00085
Cl16 -0.00103 -0.00009 -0.00144
Cl17 -0.00048 0.00068 0.00068
Cl18 -0.00019 -0.00019 -0.00038
Cl19 0.00069 -0.00092 -0.00021
Cl20 0.00073 0.00054 0.00107
Cl21 -0.00084 -0.00262 -0.00267
Cl22 0.00042 0.00214 -0.00294
Cl23 0.00047 0.00134 0.00232
Cl24 -0.02548 -0.00406 0.08522
Cl25 0.00193 -0.00204 -0.00181
Cl26 -0.00012 0.00087 -0.00067
Cl27 0.00050 0.00142 0.00028
Cl28 0.00203 0.00199 0.00104
Cl29 -0.00657 -0.02494 0.07698
Cl30 0.00027 0.00037 -0.00273
Cl31 -0.00008 0.00042 -0.00051
Cl32 -0.00246 0.00028 -0.00029
Cl33 -0.00085 -0.00133 -0.00045
Cl34 -0.00174 -0.00221 -0.00109
Cl35 -0.00076 -0.00139 0.00025
Cl36 -0.00046 -0.00129 -0.00061
Co1 0.00460 0.00315 0.00380
Co2 -0.00090 0.00446 0.00229
Cu1 -0.00096 -0.00094 0.00046
Cu2 0.00067 0.00148 0.00070
Cu3 0.00157 0.00088 -0.00025
Cu4 0.00159 -0.00017 -0.00118
Cu5 -0.00010 -0.00083 0.00134
Cu6 0.03388 0.01887 -0.16398
Cu7 -0.00459 -0.00113 -0.00307
Cu8 -0.00318 0.00808 0.00238
Cu9 0.00122 0.00381 0.00299

Cu6 moved by -0.00585 -0.00434 -0.01311
B1 -0.00286 -0.00025 -0.00073
B2 0.00287 0.00077 0.00228
Al1 0.00064 0.00101 -0.00002
Al2 -0.00179 -0.00185 0.00070
Al3 -0.00134 0.00069 -0.00027
P1 0.00077 -0.00104 -0.00081
P2 -0.00008 0.00094 -0.00202
Cl1 -0.00108 -0.00277 0.00301
Cl2 0.00171 0.00054 -0.00059
Cl3 -0.00075 0.00303 0.00211
Cl4 -0.00094 0.00103 0.00029
Cl5 0.00036 -0.00142 -0.00114
Cl6 -0.00047 -0.00005 -0.00044
Cl7 0.00031 0.00084 0.00122
Cl8 0.00094 -0.00016 0.00094
Cl9 -0.00145 0.00019 -0.00149
Cl10 -0.00090 -0.00308 -0.00128
Cl11 -0.00033 -0.00119 -0.00030
Cl12 0.00059 0.00137 0.00074
Cl13 0.00235 -0.00089 -0.00010
Cl14 0.00038 -0.00031 0.00020
Cl15 0.00159 -0.00198 0.00018
Cl16 0.00068 0.00031 0.00005
Cl17 -0.00021 -0.00066 0.00074
Cl18 -0.00006 -0.00031 0.00100
Cl19 -0.00003 -0.00078 0.00033
Cl20 0.00043 0.00021 0.00113
Cl21 -0.00066 -0.00152 -0.00225
Cl22 0.00152 0.00227 -0.00109
Cl23 -0.00537 0.00044 0.00112
Cl24 0.02631 0.00811 -0.08063
Cl25 0.00153 -0.00123 -0.00194
Cl26 -0.00023 0.00128 -0.00100
Cl27 0.00018 0.00125 0.00016
Cl28 0.00183 0.00194 0.00088
Cl29 0.00898 0.02756 -0.08023
Cl30 -0.00010 -0.00111 -0.00089
Cl31 -0.00112 0.00071 0.00099
Cl32 -0.00307 -0.00100 -0.00134
Cl33 -0.00099 -0.00142 -0.00055
Cl34 -0.00352 -0.00242 -0.00130
Cl35 -0.00092 -0.00146 0.00008
Cl36 -0.00150 -0.00173 0.00036
Co1 -0.00254 -0.00418 -0.00500
Co2 -0.00139 0.00328 -0.00036
Cu1 -0.00131 0.00014 0.00086
Cu2 -0.00069 0.00064 0.00023
Cu3 0.00251 0.00004 0.00080
Cu4 0.00100 0.00019 -0.00069
Cu5 -0.00019 0.00003 0.00183
Cu6 -0.03543 -0.01874 0.16597
Cu7 0.00237 -0.00170 0.00112
Cu8 0.01007 -0.00914 -0.00495
Cu9 0.00146 0.00358 0.00209

Cu7 moved by 0.01500 0.00000 0.00000
B1 0.00066 -0.00213 0.00298
B2 -0.00285 0.00309 -0.00682
Al1 0.00161 0.00151 -0.00106
Al2 -0.00076 -0.00271 0.00002
Al3 -0.00352 0.00141 -0.00067
P1 0.00111 -0.00088 -0.00030
P2 -0.00005 -0.00072 0.00048
Cl1 -0.00074 -0.00291 0.00236
Cl2 0.00158 0.00060 -0.00082
Cl3 -0.00071 0.00285 0.00183
Cl4 -0.00102 0.00084 0.00026
Cl5 0.00017 -0.00128 -0.00098
Cl6 -0.00028 -0.00030 -0.00048
Cl7 -0.00083 0.00126 0.00177
Cl8 0.00017 -0.00057 0.00086
Cl9 -0.00089 -0.00029 -0.00075
Cl10 -0.00103 -0.00295 -0.00112
Cl11 -0.00097 -0.00126 -0.00002
Cl12 0.00038 0.00147 0.00085
Cl13 0.00165 0.00022 -0.00031
Cl14 0.00044 0.00086 -0.00280
Cl15 0.00026 -0.00212 -0.00037
Cl16 -0.00214 -0.00026 -0.00090
Cl17 -0.00046 0.00025 0.00057
Cl18 -0.00018 -0.00061 0.00005
Cl19 0.00038 -0.00082 -0.00019
Cl20 0.00052 0.00031 0.00092
Cl21 -0.00062 -0.00219 -0.00242
Cl22 0.00096 0.00217 -0.00237
Cl23 0.00112 -0.00008 0.01855
Cl24 0.00348 0.00280 -0.00151
Cl25 0.00191 -0.00163 -0.00180
Cl26 0.00003 0.00090 -0.00073
Cl27 0.00104 0.00185 0.00081
Cl28 0.00226 0.00169 0.00072
Cl29 0.03829 -0.00211 0.03384
Cl30 0.00033 0.00059 -0.00244
Cl31 -0.00038 0.00016 -0.00027
Cl32 -0.00322 -0.00121 -0.00118
Cl33 -0.00001 -0.00263 0.00021
Cl34 0.01581 0.00741 -0.01145
Cl35 -0.00124 -0.00160 0.00249
Cl36 0.00028 -0.00114 0.00100
Co1 -0.00056 -0.00052 -0.00024
Co2 -0.00078 0.00452 0.00205
Cu1 -0.00101 -0.00030 0.00065
Cu2 -0.00028 0.00092 0.00097
Cu3 0.00227 0.00063 0.00021
Cu4 0.00579 -0.00530 -0.00253
Cu5 0.00002 -0.00049 0.00131
Cu6 0.00938 0.00683 -0.00957
Cu7 -0.07083 -0.01943 -0.02342
Cu8 0.00235 0.00962 -0.00071
Cu9 0.00111 0.00364 0.00249

Cu7 moved by -0.01500 0.00000 0.00000
B1 -0.00435 -0.00176 0.00171
B2 0.00720 -0.00206 0.01061
Al1 -0.00051 0.00113 -0.00015
Al2 -0.00188 -0.00053 0.00021
Al3 0.00019 0.00140 -0.00020
P1 0.00016 -0.00170 -0.00019
P2 -0.00070 -0.00015 -0.00145
Cl1 -0.00130 -0.00288 0.00280
Cl2 0.00164 0.00068 -0.00103
Cl3 -0.00054 0.00291 0.00190
Cl4 -0.00069 0.00124 0.00030
Cl5 0.00047 -0.00140 -0.00119
Cl6 -0.00010 -0.00029 -0.00068
Cl7 0.00043 0.00102 0.00079
Cl8 0.00152 0.00014 0.00123
Cl9 -0.00231 0.00060 -0.00193
Cl10 -0.00074 -0.00339 -0.00096
Cl11 -0.00044 -0.00151 -0.00018
Cl12 0.00046 0.00121 0.00078
Cl13 0.00265 -0.00055 -0.00040
Cl14 0.00176 0.00045 -0.00152
Cl15 0.00344 -0.00188 -0.00033
Cl16 0.00177 0.00048 -0.00050
Cl17 -0.00024 -0.00020 0.00085
Cl18 -0.00008 0.00011 0.00057
Cl19 0.00028 -0.00087 0.00030
Cl20 0.00064 0.00044 0.00127
Cl21 -0.00087 -0.00200 -0.00251
Cl22 0.00096 0.00222 -0.00169
Cl23 -0.00640 0.00180 -0.01514
Cl24 -0.00055 0.00192 0.00206
Cl25 0.00155 -0.00165 -0.00195
Cl26 -0.00038 0.00125 -0.00093
Cl27 -0.00036 0.00084 -0.00036
Cl28 0.00161 0.00224 0.00120
Cl29 -0.04027 0.00256 -0.03601
Cl30 -0.00013 -0.00136 -0.00114
Cl31 -0.00084 0.00095 0.00074
Cl32 -0.00229 0.00052 -0.00043
Cl33 -0.00183 -0.00012 -0.00121
Cl34 -0.02027 -0.01141 0.00807
Cl35 -0.00043 -0.00125 -0.00218
Cl36 -0.00228 -0.00189 -0.00128
Co1 0.00260 -0.00049 -0.00097
Co2 -0.00151 0.00324 -0.00009
Cu1 -0.00127 -0.00051 0.00066
Cu2 0.00027 0.00121 -0.00002
Cu3 0.00179 0.00029 0.00033
Cu4 -0.00289 0.00505 0.00041
Cu5 -0.00031 -0.00029 0.00185
Cu6 -0.01266 -0.00629 0.01256
Cu7 0.07212 0.01740 0.02459
Cu8 0.00436 -0.01063 -0.00180
Cu9 0.00157 0.00375 0.00261

Cu7 moved by 0.00571 0.01387 -0.00002
B1 -0.00113 -0.00329 0.00221
B2 -0.00145 0.00322 -0.00504
Al1 0.00088 0.00154 -0.00023
Al2 -0.00220 -0.00038 -0.00034
Al3 0.00189 0.00503 0.00154
P1 0.00073 -0.00132 -0.00021
P2 -0.00018 0.00008 -0.00038
Cl1 -0.00084 -0.00273 0.00245
Cl2 0.00156 0.00078 -0.00111
Cl3 -0.00074 0.00301 0.00190
Cl4 -0.00099 0.00100 0.00019
Cl5 0.00030 -0.00156 -0.00104
Cl6 -0.00024 -0.00021 -0.00085
Cl7 -0.00014 0.00126 0.00123
Cl8 0.00050 -0.00039 0.00077
Cl9 -0.00163 -0.00027 -0.00138
Cl10 -0.00040 -0.00377 -0.00074
Cl11 -0.00059 -0.00171 -0.00003
Cl12 0.00053 0.00117 0.00088
Cl13 0.00170 0.00052 -0.00023
Cl14 0.00081 0.00090 -0.00246
Cl15 0.00149 -0.00190 -0.00045
Cl16 -0.00025 0.00057 -0.00047
Cl17 -0.00054 0.00024 0.00077
Cl18 -0.00029 -0.00089 0.00058
Cl19 0.00056 -0.00080 -0.00046
Cl20 0.00037 0.00016 0.00102
Cl21 -0.00071 -0.00162 -0.00274
Cl22 0.00093 0.00215 -0.00237
Cl23 -0.00298 0.00048 0.01025
Cl24 0.00275 0.00267 -0.00078
Cl25 0.00159 -0.00293 -0.00205
Cl26 -0.00063 0.00075 -0.00166
Cl27 -0.00138 -0.00050 -0.00136
Cl28 0.00095 0.00127 0.00100
Cl29 0.02198 -0.00076 0.02022
Cl30 -0.00031 0.00191 -0.00291
Cl31 -0.00080 0.00188 0.00124
Cl32 -0.00413 -0.00073 -0.00180
Cl33 -0.00070 -0.00170 -0.00006
Cl34 0.01318 0.00500 -0.01061
Cl35 -0.00138 -0.00169 0.00262
Cl36 0.00007 -0.00099 0.00105
Co1 0.00061 -0.00107 -0.00055
Co2 -0.00093 0.00372 0.00191
Cu1 -0.00092 0.00016 0.00059
Cu2 0.00019 0.00140 0.00074
Cu3 0.00238 0.00075 -0.00011
Cu4 0.00132 -0.00353 -0.00065
Cu5 -0.00148 -0.00038 0.00244
Cu6 0.00734 0.00441 -0.00509
Cu7 -0.04463 -0.02974 -0.01260
Cu8 0.00669 0.01548 0.00223
Cu9 0.00133 0.00336 0.00292

Cu7 moved by -0.00571 -0.01387 0.00002
B1 -0.00257 -0.00061 0.00248
B2 0.00588 -0.00221 0.00893
Al1 0.00019 0.00108 -0.00099
Al2 -0.00044 -0.00284 0.00056
Al3 -0.00516 -0.00219 -0.00236
P1 0.00053 -0.00120 -0.00029
P2 -0.00057 -0.00094 -0.00060
Cl1 -0.00119 -0.00305 0.00273
Cl2 0.00166 0.00049 -0.00073
Cl3 -0.00050 0.00274 0.00183
Cl4 -0.00072 0.00108 0.00037
Cl5 0.00033 -0.00111 -0.00114
Cl6 -0.00014 -0.00037 -0.00031
Cl7 -0.00023 0.00102 0.00133
Cl8 0.00120 -0.00003 0.00132
Cl9 -0.00158 0.00061 -0.00131
Cl10 -0.00137 -0.00256 -0.00134
Cl11 -0.00082 -0.00107 -0.00018
Cl12 0.00031 0.00150 0.00075
Cl13 0.00261 -0.00086 -0.00048
Cl14 0.00139 0.00040 -0.00186
Cl15 0.00221 -0.00210 -0.00025
Cl16 -0.00011 -0.00035 -0.00094
Cl17 -0.00015 -0.00019 0.00066
Cl18 0.00003 0.00040 0.00004
Cl19 0.00011 -0.00089 0.00057
Cl20 0.00079 0.00059 0.00117
Cl21 -0.00080 -0.00255 -0.00219
Cl22 0.00099 0.00225 -0.00167
Cl23 -0.00220 0.00117 -0.00696
Cl24 0.00020 0.00206 0.00127
Cl25 0.00187 -0.00036 -0.00170
Cl26 0.00028 0.00140 -0.00002
Cl27 0.00201 0.00314 0.00178
Cl28 0.00290 0.00266 0.00092
Cl29 -0.02156 0.00184 -0.02043
Cl30 0.00053 -0.00272 -0.00064
Cl31 -0.00039 -0.00076 -0.00078
Cl32 -0.00136 0.00003 0.00021
Cl33 -0.00117 -0.00101 -0.00095
Cl34 -0.01772 -0.00938 0.00733
Cl35 -0.00028 -0.00116 -0.00232
Cl36 -0.00207 -0.00204 -0.00132
Co1 0.00153 0.00006 -0.00068
Co2 -0.00136 0.00405 0.00004
Cu1 -0.00135 -0.00097 0.00072
Cu2 -0.00026 0.00071 0.00018
Cu3 0.00168 0.00018 0.00065
Cu4 0.00124 0.00359 -0.00121
Cu5 0.00117 -0.00040 0.00074
Cu6 -0.01013 -0.00349 0.00774
Cu7 0.04377 0.02819 0.01234
Cu8 -0.00054 -0.01785 -0.00517
Cu9 0.00135 0.00403 0.00218

Cu7 moved by 0.00585 0.00434 0.01311
B1 -0.00172 -0.00225 0.00210
B2 0.00143 -0.00037 0.00360
Al1 0.00163 0.00202 -0.00012
Al2 -0.00162 -0.00145 -0.00046
Al3 -0.00061 0.00334 -0.00090
P1 0.00133 -0.00393 0.00089
P2 0.00002 -0.00074 0.00073
Cl1 -0.00141 -0.00335 0.00133
Cl2 0.00123 0.00118 -0.00210
Cl3 -0.00141 0.00354 0.00199
Cl4 -0.00073 0.00155 0.00024
Cl5 0.00023 -0.00156 -0.00114
Cl6 -0.00033 -0.00035 -0.00096
Cl7 -0.00054 0.00115 0.00152
Cl8 -0.00033 -0.00083 0.00071
Cl9 -0.00135 -0.00005 -0.00126
Cl10 -0.00068 -0.00341 -0.00071
Cl11 -0.00077 -0.00152 0.00006
Cl12 0.00049 0.00136 0.00096
Cl13 0.00225 -0.00007 -0.00032
Cl14 0.00085 0.00055 -0.00209
Cl15 0.00163 -0.00224 -0.00078
Cl16 0.00029 0.00011 -0.00074
Cl17 -0.00055 0.00040 0.00070
Cl18 -0.00025 -0.00061 -0.00013
Cl19 0.00055 -0.00089 -0.00032
Cl20 0.00032 0.00030 0.00102
Cl21 -0.00004 -0.00294 -0.00302
Cl22 0.00090 0.00232 -0.00377
Cl23 0.01209 0.00207 0.05414
Cl24 0.00259 0.00264 0.00074
Cl25 0.00175 -0.00217 -0.00173
Cl26 -0.00036 0.00028 -0.00089
Cl27 0.00001 0.00082 -0.00010
Cl28 0.00151 0.00178 0.00132
Cl29 0.04539 0.00072 0.02972
Cl30 0.00015 0.00019 -0.00210
Cl31 -0.00081 0.00170 0.00135
Cl32 -0.00383 -0.00108 -0.00170
Cl33 -0.00101 -0.00063 -0.00075
Cl34 -0.00936 -0.00683 -0.00069
Cl35 -0.00043 -0.00139 -0.00020
Cl36 -0.00102 -0.00142 -0.00088
Co1 -0.00480 -0.00042 0.00307
Co2 -0.00083 0.00462 0.00286
Cu1 -0.00104 -0.00036 0.00056
Cu2 0.00451 0.00262 0.00199
Cu3 0.00226 0.00075 -0.00006
Cu4 -0.00122 0.00229 0.00053
Cu5 -0.00068 -0.00038 0.00166
Cu6 0.00237 0.00391 -0.00497
Cu7 -0.05407 -0.01824 -0.08392
Cu8 0.00446 0.01312 -0.00015
Cu9 0.00160 0.00414 0.00321

Cu7 moved by -0.00585 -0.00434 -0.01311
B1 -0.00196 -0.00166 0.00260
B2 0.00292 0.00148 0.00007
Al1 -0.00054 0.00060 -0.00111
Al2 -0.00101 -0.00179 0.00069
Al3 -0.00273 -0.00054 0.00005
P1 -0.00007 0.00145 -0.00141
P2 -0.00078 -0.00012 -0.00173
Cl1 -0.00060 -0.00242 0.00387
Cl2 0.00200 0.00007 0.00028
Cl3 0.00018 0.00220 0.00173
Cl4 -0.00099 0.00052 0.00032
Cl5 0.00041 -0.00111 -0.00103
Cl6 -0.00005 -0.00024 -0.00019
Cl7 0.00016 0.00113 0.00105
Cl8 0.00205 0.00041 0.00139
Cl9 -0.00187 0.00041 -0.00144
Cl10 -0.00110 -0.00292 -0.00137
Cl11 -0.00065 -0.00125 -0.00027
Cl12 0.00034 0.00132 0.00067
Cl13 0.00204 -0.00025 -0.00039
Cl14 0.00134 0.00076 -0.00224
Cl15 0.00206 -0.00176 0.00008
Cl16 -0.00066 0.00010 -0.00067
Cl17 -0.00014 -0.00036 0.00073
Cl18 0.00000 0.00011 0.00076
Cl19 0.00012 -0.00081 0.00043
Cl20 0.00084 0.00045 0.00118
Cl21 -0.00147 -0.00121 -0.00190
Cl22 0.00102 0.00207 -0.00024
Cl23 -0.01592 -0.00027 -0.04559
Cl24 0.00036 0.00208 -0.00026
Cl25 0.00171 -0.00111 -0.00202
Cl26 0.00001 0.00187 -0.00078
Cl27 0.00067 0.00190 0.00053
Cl28 0.00236 0.00215 0.00060
Cl29 -0.04762 -0.00009 -0.03100
Cl30 0.00005 -0.00097 -0.00147
Cl31 -0.00037 -0.00060 -0.00088
Cl32 -0.00167 0.00039 0.00011
Cl33 -0.00083 -0.00215 -0.00024
Cl34 0.00397 0.00206 -0.00139
Cl35 -0.00126 -0.00146 0.00056
Cl36 -0.00094 -0.00159 0.00064
Co1 0.00699 -0.00060 -0.00431
Co2 -0.00147 0.00313 -0.00093
Cu1 -0.00123 -0.00045 0.00076
Cu2 -0.00462 -0.00054 -0.00106
Cu3 0.00180 0.00017 0.00060
Cu4 0.00390 -0.00231 -0.00242
Cu5 0.00039 -0.00041 0.00151
Cu6 -0.00454 -0.00288 0.00745
Cu7 0.05430 0.01636 0.07821
Cu8 0.00205 -0.01462 -0.00238
Cu9 0.00107 0.00324 0.00187

Cu8 moved by 0.01500 0.00000 0.00000
B1 0.00065 -0.00152 0.00335
B2 0.00210 0.00174 0.00170
Al1 0.00061 0.00135 -0.00188
Al2 0.00114 -0.00281 -0.00003
Al3 -0.00211 0.00228 -0.00084
P1 0.00079 -0.00101 -0.00026
P2 -0.00029 -0.00146 0.00022
Cl1 0.00015 -0.00253 0.00177
Cl2 0.00149 0.00053 -0.00077
Cl3 -0.00061 0.00283 0.00171
Cl4 -0.00078 0.00103 0.00037
Cl5 0.00026 -0.00113 -0.00096
Cl6 -0.00011 -0.00059 0.00065
Cl7 -0.00063 0.00125 0.00177
Cl8 0.00099 -0.00015 0.00119
Cl9 -0.00038 0.00001 -0.00066
Cl10 -0.00122 -0.00292 -0.00123
Cl11 -0.00204 -0.00141 0.00047
Cl12 -0.00014 0.00159 0.00061
Cl13 0.00179 0.00003 -0.00041
Cl14 0.00016 0.00101 -0.00261
Cl15 0.00065 -0.00141 -0.00007
Cl16 -0.00214 -0.00056 -0.00104
Cl17 -0.00016 0.00042 0.00031
Cl18 -0.00011 -0.00049 -0.00015
Cl19 0.00032 -0.00076 0.00032
Cl20 0.00072 0.00054 0.00104
Cl21 -0.00086 -0.00193 -0.00247
Cl22 0.00016 0.00219 -0.00325
Cl23 -0.00160 0.00124 0.00254
Cl24 0.00197 0.00154 -0.00101
Cl25 0.00175 -0.00210 -0.00123
Cl26 -0.00004 0.00095 -0.00065
Cl27 0.00043 0.00111 0.00026
Cl28 0.00237 0.00178 0.00122
Cl29 0.00289 -0.00362 0.00711
Cl30 -0.00112 -0.00017 0.00643
Cl31 0.01020 -0.00540 -0.01657
Cl32 -0.00561 0.00209 -0.00299
Cl33 -0.00063 -0.00210 -0.00052
Cl34 -0.00154 -0.00048 -0.00185
Cl35 -0.00077 -0.00160 0.00013
Cl36 -0.00093 -0.00196 0.00012
Co1 0.00113 -0.00085 -0.00019
Co2 0.00040 0.00120 0.00627
Cu1 -0.00131 -0.00115 0.00041
Cu2 -0.00016 0.00108 0.00066
Cu3 0.00449 0.00039 -0.00125
Cu4 0.00274 0.00156 0.00093
Cu5 -0.00007 -0.00050 0.00151
Cu6 0.00546 -0.00325 -0.00781
Cu7 -0.00207 0.00300 -0.00055
Cu8 -0.01864 0.00605 0.00809
Cu9 0.00026 0.00508 0.00014

Cu8 moved by -0.01500 0.00000 0.00000
B1 -0.00435 -0.00238 0.00136
B2 0.00227 -0.00068 0.00208
Al1 0.00049 0.00128 0.00067
Al2 -0.00377 -0.00043 0.00026
Al3 -0.00122 0.00052 -0.00001
P1 0.00048 -0.00153 -0.00024
P2 -0.00046 0.00061 -0.00120
Cl1 -0.00218 -0.00326 0.00341
Cl2 0.00173 0.00074 -0.00107
Cl3 -0.00063 0.00292 0.00202
Cl4 -0.00094 0.00105 0.00019
Cl5 0.00038 -0.00153 -0.00122
Cl6 -0.00027 0.00000 -0.00181
Cl7 0.00024 0.00103 0.00080
Cl8 0.00071 -0.00028 0.00091
Cl9 -0.00275 0.00031 -0.00198
Cl10 -0.00056 -0.00341 -0.00085
Cl11 0.00063 -0.00136 -0.00068
Cl12 0.00098 0.00108 0.00102
Cl13 0.00251 -0.00036 -0.00030
Cl14 0.00202 0.00030 -0.00173
Cl15 0.00307 -0.00260 -0.00062
Cl16 0.00175 0.00078 -0.00036
Cl17 -0.00053 -0.00038 0.00111
Cl18 -0.00015 0.00000 0.00075
Cl19 0.00033 -0.00094 -0.00019
Cl20 0.00045 0.00022 0.00115
Cl21 -0.00064 -0.00224 -0.00246
Cl22 0.00177 0.00220 -0.00078
Cl23 -0.00339 0.00052 0.00095
Cl24 0.00099 0.00320 0.00152
Cl25 0.00170 -0.00118 -0.00252
Cl26 -0.00031 0.00120 -0.00101
Cl27 0.00025 0.00156 0.00018
Cl28 0.00149 0.00215 0.00070
Cl29 -0.00202 0.00488 -0.00695
Cl30 0.00107 -0.00024 -0.01047
Cl31 -0.01086 0.00631 0.01599
Cl32 -0.00014 -0.00297 0.00124
Cl33 -0.00121 -0.00065 -0.00048
Cl34 -0.00372 -0.00413 -0.00054
Cl35 -0.00090 -0.00126 0.00020
Cl36 -0.00106 -0.00106 -0.00036
Co1 0.00097 -0.00016 -0.00104
Co2 -0.00270 0.00657 -0.00434
Cu1 -0.00097 0.00036 0.00090
Cu2 0.00011 0.00103 0.00027
Cu3 -0.00045 0.00054 0.00181
Cu4 -0.00006 -0.00151 -0.00283
Cu5 -0.00022 -0.00028 0.00166
Cu6 -0.00787 0.00471 0.01065
Cu7 -0.00007 -0.00564 -0.00135
Cu8 0.02560 -0.00791 -0.00937
Cu9 0.00242 0.00230 0.00497

Cu8 moved by 0.00571 0.01387 -0.00002
B1 -0.00116 -0.00174 0.00292
B2 0.00248 0.00213 0.00111
Al1 -0.00020 0.00194 -0.00037
Al2 -0.00121 -0.00242 -0.00053
Al3 -0.00013 0.00321 -0.00090
P1 0.00045 -0.00197 0.00045
P2 -0.00042 -0.00035 -0.00188
Cl1 -0.00045 -0.00248 0.00201
Cl2 0.00149 0.00088 -0.00123
Cl3 -0.00046 0.00285 0.00163
Cl4 -0.00059 0.00150 0.00019
Cl5 0.00045 -0.00171 -0.00121
Cl6 -0.00002 -0.00041 -0.00060
Cl7 0.00019 0.00102 0.00099
Cl8 0.00095 -0.00025 0.00100
Cl9 -0.00095 0.00042 -0.00089
Cl10 -0.00084 -0.00326 -0.00087
Cl11 -0.00139 -0.00140 0.00024
Cl12 0.00054 0.00154 0.00079
Cl13 0.00199 -0.00002 -0.00039
Cl14 0.00083 0.00101 -0.00224
Cl15 0.00139 -0.00129 -0.00024
Cl16 -0.00103 0.00000 -0.00067
Cl17 -0.00008 -0.00048 0.00084
Cl18 -0.00016 0.00040 0.00067
Cl19 0.00001 -0.00066 0.00038
Cl20 0.00078 0.00054 0.00127
Cl21 -0.00079 -0.00209 -0.00252
Cl22 0.00017 0.00229 -0.00323
Cl23 -0.00177 0.00187 0.00354
Cl24 0.00099 0.00264 0.00026
Cl25 0.00134 -0.00226 -0.00134
Cl26 -0.00032 0.00080 -0.00062
Cl27 -0.00035 0.00030 -0.00014
Cl28 0.00154 0.00150 0.00139
Cl29 -0.00656 0.00877 -0.00870
Cl30 -0.00116 0.01144 -0.02930
Cl31 0.00208 -0.00124 -0.00194
Cl32 -0.00443 0.00303 -0.00229
Cl33 -0.00072 -0.00217 -0.00044
Cl34 -0.00166 -0.00041 -0.00142
Cl35 -0.00113 -0.00160 0.00045
Cl36 -0.00122 -0.00208 0.00006
Co1 0.00133 -0.00075 0.00032
Co2 0.00028 0.00060 0.00499
Cu1 -0.00157 0.00104 0.00085
Cu2 0.00011 0.00122 0.00066
Cu3 0.00428 -0.00002 -0.00108
Cu4 0.00114 -0.00026 -0.00063
Cu5 -0.00019 -0.00018 0.00170
Cu6 -0.00467 0.00215 0.00855
Cu7 0.00821 0.01384 0.00570
Cu8 0.00131 -0.04094 0.02068
Cu9 0.00134 0.00353 0.00206

Cu8 moved by -0.00571 -0.01387 0.00002
B1 -0.00254 -0.00216 0.00178
B2 0.00190 -0.00107 0.00266
Al1 0.00129 0.00069 -0.00085
Al2 -0.00144 -0.00083 0.00076
Al3 -0.00319 -0.00040 0.00005
P1 0.00081 -0.00057 -0.00095
P2 -0.00032 -0.00049 0.00089
Cl1 -0.00158 -0.00330 0.00317
Cl2 0.00174 0.00038 -0.00061
Cl3 -0.00078 0.00290 0.00210
Cl4 -0.00113 0.00059 0.00037
Cl5 0.00019 -0.00097 -0.00096
Cl6 -0.00036 -0.00017 -0.00056
Cl7 -0.00057 0.00126 0.00158
Cl8 0.00075 -0.00018 0.00109
Cl9 -0.00228 -0.00006 -0.00180
Cl10 -0.00093 -0.00307 -0.00121
Cl11 -0.00002 -0.00137 -0.00045
Cl12 0.00032 0.00113 0.00083
Cl13 0.00231 -0.00031 -0.00032
Cl14 0.00136 0.00030 -0.00209
Cl15 0.00231 -0.00270 -0.00044
Cl16 0.00065 0.00021 -0.00073
Cl17 -0.00062 0.00052 0.00059
Cl18 -0.00009 -0.00090 -0.00005
Cl19 0.00065 -0.00103 -0.00028
Cl20 0.00038 0.00021 0.00092
Cl21 -0.00071 -0.00208 -0.00242
Cl22 0.00176 0.00212 -0.00081
Cl23 -0.00318 -0.00010 0.00001
Cl24 0.00197 0.00208 0.00023
Cl25 0.00212 -0.00102 -0.00241
Cl26 -0.00003 0.00135 -0.00105
Cl27 0.00103 0.00237 0.00057
Cl28 0.00231 0.00241 0.00053
Cl29 0.00713 -0.00725 0.00869
Cl30 0.00161 -0.01206 0.02636
Cl31 -0.00335 0.00235 0.00259
Cl32 -0.00127 -0.00383 0.00055
Cl33 -0.00113 -0.00059 -0.00055
Cl34 -0.00358 -0.00420 -0.00098
Cl35 -0.00055 -0.00125 -0.00012
Cl36 -0.00076 -0.00094 -0.00030
Co1 0.00078 -0.00027 -0.00155
Co2 -0.00257 0.00717 -0.00307
Cu1 -0.00071 -0.00180 0.00044
Cu2 -0.00016 0.00088 0.00028
Cu3 -0.00023 0.00095 0.00163
Cu4 0.00152 0.00028 -0.00129
Cu5 -0.00011 -0.00060 0.00147
Cu6 0.00245 -0.00108 -0.00599
Cu7 -0.00976 -0.01508 -0.00712
Cu8 0.00528 0.03772 -0.02421
Cu9 0.00133 0.00383 0.00305

Cu8 moved by 0.00585 0.00434 0.01311
B1 -0.00092 -0.00237 0.00225
B2 0.00131 0.00094 0.00114
Al1 0.00077 -0.00037 -0.00024
Al2 0.00059 -0.00202 -0.00101
Al3 -0.00241 0.00176 -0.00051
P1 0.00163 -0.00015 0.00128
P2 -0.00165 0.00006 0.00030
Cl1 -0.00075 -0.00277 0.00126
Cl2 0.00118 0.00082 -0.00214
Cl3 -0.00051 0.00271 0.00159
Cl4 -0.00149 -0.00002 0.00032
Cl5 -0.00019 0.00027 -0.00133
Cl6 -0.00034 0.00024 -0.00127
Cl7 -0.00019 0.00127 0.00124
Cl8 0.00098 0.00001 0.00096
Cl9 -0.00080 0.00009 -0.00031
Cl10 -0.00106 -0.00312 -0.00098
Cl11 -0.00190 -0.00151 0.00059
Cl12 -0.00032 0.00138 0.00126
Cl13 0.00194 0.00034 -0.00030
Cl14 0.00056 0.00096 -0.00206
Cl15 0.00112 -0.00124 -0.00014
Cl16 -0.00069 0.00018 -0.00045
Cl17 0.00004 -0.00082 0.00066
Cl18 -0.00013 0.00011 -0.00060
Cl19 0.00044 -0.00103 0.00096
Cl20 0.00112 0.00060 0.00121
Cl21 -0.00078 -0.00202 -0.00265
Cl22 -0.00004 0.00202 -0.00345
Cl23 -0.00136 0.00174 0.00378
Cl24 0.00088 0.00240 0.00095
Cl25 0.00203 -0.00213 -0.00104
Cl26 -0.00003 0.00113 -0.00095
Cl27 0.00040 0.00103 0.00017
Cl28 0.00257 0.00233 0.00139
Cl29 0.00332 -0.00278 -0.00307
Cl30 0.00785 -0.02555 0.04987
Cl31 -0.01205 0.00709 0.01550
Cl32 -0.00478 0.00250 -0.00226
Cl33 -0.00061 -0.00163 -0.00033
Cl34 -0.00195 -0.00145 -0.00079
Cl35 -0.00069 -0.00150 0.00020
Cl36 -0.00063 -0.00110 -0.00024
Co1 0.00124 -0.00038 0.00053
Co2 0.00124 0.00158 0.00558
Cu1 -0.00015 -0.00391 -0.00033
Cu2 0.00002 0.00131 0.00118
Cu3 0.00444 0.00037 -0.00168
Cu4 -0.00026 -0.00128 -0.00229
Cu5 -0.00012 -0.00044 0.00169
Cu6 -0.00624 0.00593 0.00534
Cu7 0.00205 0.00792 0.00098
Cu8 0.00411 0.00780 -0.07602
Cu9 0.00123 0.00269 0.00425

Cu8 moved by -0.00585 -0.00434 -0.01311
B1 -0.00279 -0.00154 0.00244
B2 0.00307 0.00012 0.00262
Al1 0.00032 0.00300 -0.00097
Al2 -0.00324 -0.00123 0.00123
Al3 -0.00091 0.00105 -0.00034
P1 -0.00037 -0.00240 -0.00178
P2 0.00091 -0.00091 -0.00130
Cl1 -0.00128 -0.00301 0.00392
Cl2 0.00205 0.00045 0.00030
Cl3 -0.00073 0.00305 0.00214
Cl4 -0.00022 0.00211 0.00023
Cl5 0.00083 -0.00294 -0.00085
Cl6 -0.00004 -0.00083 0.00010
Cl7 -0.00019 0.00102 0.00132
Cl8 0.00072 -0.00044 0.00113
Cl9 -0.00239 0.00027 -0.00238
Cl10 -0.00072 -0.00321 -0.00110
Cl11 0.00049 -0.00126 -0.00080
Cl12 0.00117 0.00130 0.00037
Cl13 0.00236 -0.00067 -0.00041
Cl14 0.00163 0.00035 -0.00227
Cl15 0.00259 -0.00276 -0.00054
Cl16 0.00033 0.00004 -0.00095
Cl17 -0.00073 0.00087 0.00077
Cl18 -0.00013 -0.00061 0.00122
Cl19 0.00024 -0.00066 -0.00087
Cl20 0.00003 0.00015 0.00098
Cl21 -0.00073 -0.00215 -0.00229
Cl22 0.00196 0.00238 -0.00059
Cl23 -0.00359 0.00004 -0.00023
Cl24 0.00205 0.00233 -0.00044
Cl25 0.00143 -0.00115 -0.00271
Cl26 -0.00032 0.00102 -0.00072
Cl27 0.00028 0.00164 0.00027
Cl28 0.00129 0.00161 0.00053
Cl29 -0.00218 0.00353 0.00351
Cl30 -0.00757 0.02297 -0.05056
Cl31 0.01158 -0.00604 -0.01545
Cl32 -0.00106 -0.00340 0.00050
Cl33 -0.00123 -0.00113 -0.00066
Cl34 -0.00333 -0.00322 -0.00158
Cl35 -0.00099 -0.00135 0.00013
Cl36 -0.00135 -0.00193 0.00001
Co1 0.00086 -0.00063 -0.00176
Co2 -0.00354 0.00616 -0.00365
Cu1 -0.00213 0.00312 0.00163
Cu2 -0.00006 0.00081 -0.00025
Cu3 -0.00040 0.00056 0.00223
Cu4 0.00282 0.00127 0.00040
Cu5 -0.00017 -0.00034 0.00148
Cu6 0.00389 -0.00467 -0.00280
Cu7 -0.00398 -0.01006 -0.00287
Cu8 0.00204 -0.00735 0.07076
Cu9 0.00146 0.00469 0.00086

Cu9 moved by 0.01500 0.00000 0.00000
B1 0.00027 -0.00146 0.00164
B2 -0.00144 0.00196 0.00172
Al1 -0.00336 0.00576 -0.00820
Al2 -0.00088 -0.00164 0.00002
Al3 -0.00143 0.00135 0.00077
P1 -0.00051 0.00084 -0.00076
P2 -0.00027 -0.00129 -0.00093
Cl1 0.01446 -0.00130 0.01092
Cl2 0.00185 0.00018 -0.00089
Cl3 0.00055 0.00230 0.00160
Cl4 -0.00128 0.00007 0.00037
Cl5 0.00088 -0.00236 -0.00041
Cl6 0.01384 -0.00867 -0.01073
Cl7 -0.00061 0.00073 0.00239
Cl8 0.00243 -0.00001 0.00142
Cl9 -0.00172 0.00029 -0.00143
Cl10 -0.00095 -0.00320 -0.00105
Cl11 -0.00094 -0.00137 -0.00002
Cl12 0.00026 0.00131 0.00078
Cl13 0.00179 0.00008 -0.00019
Cl14 0.00082 0.00061 -0.00212
Cl15 0.00041 -0.00159 0.00073
Cl16 -0.00076 -0.00037 -0.00082
Cl17 -0.00035 0.00016 0.00097
Cl18 -0.00010 -0.00016 0.00024
Cl19 0.00019 -0.00078 0.00023
Cl20 0.00079 0.00058 0.00119
Cl21 -0.00137 -0.00187 -0.00241
Cl22 -0.00033 0.00148 -0.00241
Cl23 -0.00298 0.00071 0.00100
Cl24 0.00089 0.00242 0.00037
Cl25 0.00161 -0.00149 -0.00194
Cl26 -0.00045 0.00149 -0.00185
Cl27 0.00008 0.00121 0.00004
Cl28 0.00218 0.00191 0.00077
Cl29 0.00092 0.00011 0.00002
Cl30 0.00023 -0.00047 -0.00192
Cl31 0.00063 -0.00764 0.01069
Cl32 -0.00271 -0.00076 0.00042
Cl33 -0.00039 -0.00119 -0.00032
Cl34 -0.00242 -0.00186 -0.00103
Cl35 -0.00009 -0.00170 -0.00026
Cl36 0.00338 -0.01541 -0.00071
Co1 0.00256 -0.00076 -0.00012
Co2 0.00327 0.00579 -0.00329
Cu1 -0.00137 -0.00033 0.00047
Cu2 -0.00045 0.00273 0.00490
Cu3 0.00226 0.00043 0.00025
Cu4 0.00161 0.00043 -0.00127
Cu5 0.00013 -0.00022 0.00152
Cu6 -0.00107 0.00064 0.00104
Cu7 -0.00126 -0.00130 -0.00057
Cu8 0.00226 -0.00002 -0.00104
Cu9 -0.03106 0.02363 0.00020

Cu9 moved by -0.01500 0.00000 0.00000
B1 -0.00396 -0.00244 0.00307
B2 0.00576 -0.00085 0.00209
Al1 0.00445 -0.00312 0.00699
Al2 -0.00176 -0.00159 0.00021
Al3 -0.00189 0.00145 -0.00163
P1 0.00178 -0.00335 0.00027
P2 -0.00049 0.00044 -0.00006
Cl1 -0.01844 -0.00497 -0.00663
Cl2 0.00138 0.00108 -0.00096
Cl3 -0.00178 0.00344 0.00212
Cl4 -0.00045 0.00199 0.00019
Cl5 -0.00025 -0.00030 -0.00177
Cl6 -0.01366 0.00773 0.00863
Cl7 0.00023 0.00155 0.00016
Cl8 -0.00073 -0.00042 0.00066
Cl9 -0.00150 0.00006 -0.00126
Cl10 -0.00082 -0.00313 -0.00103
Cl11 -0.00047 -0.00140 -0.00019
Cl12 0.00057 0.00137 0.00084
Cl13 0.00250 -0.00041 -0.00052
Cl14 0.00136 0.00070 -0.00222
Cl15 0.00329 -0.00240 -0.00142
Cl16 0.00040 0.00058 -0.00059
Cl17 -0.00033 -0.00013 0.00045
Cl18 -0.00016 -0.00033 0.00037
Cl19 0.00047 -0.00091 -0.00012
Cl20 0.00037 0.00018 0.00101
Cl21 -0.00013 -0.00229 -0.00252
Cl22 0.00224 0.00291 -0.00164
Cl23 -0.00200 0.00105 0.00251
Cl24 0.00206 0.00231 0.00010
Cl25 0.00185 -0.00179 -0.00180
Cl26 0.00011 0.00066 0.00019
Cl27 0.00060 0.00146 0.00040
Cl28 0.00169 0.00202 0.00115
Cl29 0.00004 0.00077 0.00017
Cl30 -0.00004 -0.00030 -0.00167
Cl31 -0.00201 0.00898 -0.01028
Cl32 -0.00279 0.00007 -0.00201
Cl33 -0.00143 -0.00154 -0.00067
Cl34 -0.00286 -0.00277 -0.00135
Cl35 -0.00157 -0.00115 0.00057
Cl36 -0.00505 0.01232 0.00055
Co1 -0.00044 -0.00025 -0.00110
Co2 -0.00555 0.00196 0.00520
Cu1 -0.00091 -0.00048 0.00085
Cu2 0.00040 -0.00062 -0.00397
Cu3 0.00181 0.00049 0.00030
Cu4 0.00098 -0.00043 -0.00060
Cu5 -0.00043 -0.00056 0.00165
Cu6 -0.00105 0.00042 0.00139
Cu7 -0.00080 -0.00148 -0.00133
Cu8 0.00442 -0.00092 -0.00144
Cu9 0.03499 -0.01566 0.00669

Cu9 moved by 0.00571 0.01387 -0.00002
B1 -0.00101 -0.00222 0.00199
B2 0.01156 0.00837 0.00759
Al1 0.00000 0.00084 -0.00151
Al2 -0.00168 -0.00118 -0.00021
Al3 -0.00155 0.00173 0.00021
P1 0.00063 0.00066 0.00020
P2 -0.00183 0.00083 -0.00098
Cl1 0.00623 -0.00503 0.00675
Cl2 0.00170 0.00079 -0.00150
Cl3 0.00008 0.00243 0.00168
Cl4 -0.00159 -0.00012 0.00013
Cl5 0.00045 -0.00108 -0.00066
Cl6 -0.00285 -0.00132 0.00403
Cl7 -0.00033 0.00115 0.00147
Cl8 0.00157 0.00002 0.00082
Cl9 -0.00128 0.00015 -0.00093
Cl10 -0.00082 -0.00331 -0.00093
Cl11 -0.00072 -0.00144 -0.00011
Cl12 0.00042 0.00104 0.00104
Cl13 0.00190 0.00026 -0.00030
Cl14 0.00097 0.00073 -0.00218
Cl15 0.00116 -0.00167 0.00013
Cl16 -0.00009 0.00018 -0.00062
Cl17 -0.00031 -0.00047 0.00082
Cl18 0.00009 -0.00062 0.00106
Cl19 0.00078 -0.00090 -0.00044
Cl20 0.00090 0.00034 0.00110
Cl21 -0.00089 -0.00181 -0.00246
Cl22 0.00020 0.00170 -0.00217
Cl23 -0.00282 0.00085 0.00117
Cl24 0.00128 0.00237 0.00024
Cl25 0.00169 -0.00172 -0.00186
Cl26 -0.00027 0.00130 -0.00130
Cl27 0.00025 0.00122 0.00005
Cl28 0.00200 0.00184 0.00082
Cl29 0.00038 0.00093 -0.00038
Cl30 -0.00002 -0.00044 -0.00155
Cl31 -0.00679 0.01708 -0.02347
Cl32 -0.00329 -0.00068 0.00004
Cl33 -0.00218 -0.00406 -0.00169
Cl34 -0.00314 -0.00146 -0.00286
Cl35 -0.00265 -0.00189 0.00020
Cl36 -0.01200 0.03331 0.00255
Co1 0.00167 -0.00062 -0.00037
Co2 0.00174 0.00479 -0.00148
Cu1 -0.00115 -0.00009 0.00030
Cu2 0.00004 0.00206 0.00317
Cu3 0.00225 0.00045 0.00014
Cu4 0.00000 -0.00127 -0.00254
Cu5 -0.00016 -0.00036 0.00164
Cu6 -0.00096 0.00026 0.00132
Cu7 -0.00117 -0.00167 -0.00022
Cu8 0.00422 -0.00098 -0.00257
Cu9 0.00740 -0.05126 0.01465

Cu9 moved by -0.00571 -0.01387 0.00002
B1 -0.00269 -0.00168 0.00271
B2 -0.00739 -0.00719 -0.00384
Al1 0.00106 0.00183 0.00023
Al2 -0.00097 -0.00206 0.00043
Al3 -0.00178 0.00107 -0.00108
P1 0.00063 -0.00321 -0.00071
P2 0.00110 -0.00170 0.00000
Cl1 -0.00873 -0.00071 -0.00185
Cl2 0.00151 0.00044 -0.00034
Cl3 -0.00132 0.00332 0.00204
Cl4 -0.00012 0.00220 0.00044
Cl5 0.00020 -0.00160 -0.00152
Cl6 0.00238 0.00079 -0.00491
Cl7 -0.00006 0.00113 0.00112
Cl8 0.00014 -0.00045 0.00128
Cl9 -0.00194 0.00020 -0.00177
Cl10 -0.00095 -0.00302 -0.00115
Cl11 -0.00069 -0.00133 -0.00010
Cl12 0.00042 0.00163 0.00059
Cl13 0.00240 -0.00059 -0.00041
Cl14 0.00122 0.00058 -0.00216
Cl15 0.00256 -0.00232 -0.00082
Cl16 -0.00027 0.00004 -0.00078
Cl17 -0.00038 0.00052 0.00061
Cl18 -0.00034 0.00013 -0.00045
Cl19 -0.00012 -0.00080 0.00056
Cl20 0.00025 0.00042 0.00110
Cl21 -0.00061 -0.00236 -0.00247
Cl22 0.00172 0.00270 -0.00187
Cl23 -0.00216 0.00092 0.00235
Cl24 0.00168 0.00236 0.00024
Cl25 0.00177 -0.00156 -0.00189
Cl26 -0.00008 0.00085 -0.00036
Cl27 0.00042 0.00145 0.00040
Cl28 0.00186 0.00209 0.00110
Cl29 0.00059 -0.00006 0.00056
Cl30 0.00021 -0.00033 -0.00203
Cl31 0.00606 -0.01617 0.02474
Cl32 -0.00222 -0.00001 -0.00165
Cl33 0.00037 0.00140 0.00073
Cl34 -0.00211 -0.00317 0.00052
Cl35 0.00104 -0.00093 0.00010
Cl36 0.00937 -0.03318 -0.00229
Co1 0.00045 -0.00039 -0.00086
Co2 -0.00404 0.00296 0.00344
Cu1 -0.00113 -0.00071 0.00102
Cu2 -0.00010 0.00005 -0.00225
Cu3 0.00181 0.00048 0.00040
Cu4 0.00258 0.00127 0.00068
Cu5 -0.00012 -0.00042 0.00153
Cu6 -0.00115 0.00079 0.00110
Cu7 -0.00089 -0.00111 -0.00171
Cu8 0.00246 0.00005 0.00009
Cu9 -0.00385 0.05539 -0.01085

Cu9 moved by 0.00585 0.00434 0.01311
B1 -0.00029 -0.00143 0.00226
B2 0.00586 0.00482 0.00413
Al1 0.00139 -0.00200 0.00553
Al2 -0.00032 -0.00236 0.00094
Al3 -0.00155 0.00121 0.00080
P1 0.00053 0.00128 -0.00131
P2 -0.00120 -0.00021 -0.00102
Cl1 0.01231 -0.00197 0.00933
Cl2 0.00182 0.00013 -0.00036
Cl3 -0.00015 0.00238 0.00186
Cl4 -0.00145 -0.00024 0.00036
Cl5 0.00000 -0.00015 -0.00135
Cl6 -0.01321 0.00651 0.00815
Cl7 0.00051 0.00149 0.00002
Cl8 0.00058 -0.00034 -0.00035
Cl9 -0.00204 0.00049 -0.00178
Cl10 -0.00106 -0.00290 -0.00149
Cl11 -0.00090 -0.00131 -0.00013
Cl12 0.00011 0.00184 0.00027
Cl13 0.00187 -0.00009 -0.00035
Cl14 0.00096 0.00063 -0.00219
Cl15 0.00071 -0.00176 0.00044
Cl16 -0.00082 -0.00027 -0.00097
Cl17 -0.00015 -0.00015 0.00029
Cl18 -0.00003 -0.00034 0.00070
Cl19 0.00041 -0.00088 0.00009
Cl20 0.00093 0.00046 0.00116
Cl21 -0.00050 -0.00188 -0.00253
Cl22 0.00020 0.00159 -0.00191
Cl23 -0.00275 0.00071 0.00092
Cl24 0.00176 0.00209 -0.00017
Cl25 0.00166 -0.00149 -0.00205
Cl26 -0.00043 0.00148 -0.00171
Cl27 0.00028 0.00125 -0.00007
Cl28 0.00210 0.00198 0.00060
Cl29 0.00073 0.00032 -0.00009
Cl30 0.00034 -0.00026 -0.00248
Cl31 0.00686 -0.02632 0.02524
Cl32 -0.00220 -0.00065 0.00022
Cl33 -0.00134 -0.00276 -0.00109
Cl34 -0.00292 -0.00158 -0.00134
Cl35 -0.00190 -0.00154 0.00059
Cl36 -0.00419 0.00793 -0.00330
Co1 0.00101 -0.00021 -0.00029
Co2 0.00180 0.00537 -0.00334
Cu1 -0.00123 -0.00074 0.00113
Cu2 0.00078 0.00245 0.00365
Cu3 0.00203 0.00052 0.00047
Cu4 0.00327 0.00184 -0.00059
Cu5 -0.00035 -0.00067 0.00178
Cu6 -0.00135 0.00066 0.00173
Cu7 -0.00119 -0.00108 -0.00005
Cu8 0.00121 -0.00010 0.00090
Cu9 -0.00850 0.00629 -0.04123

Cu9 moved by -0.00585 -0.00434 -0.01311
B1 -0.00341 -0.00247 0.00244
B2 -0.00144 -0.00368 -0.00029
Al1 -0.00028 0.00459 -0.00672
Al2 -0.00232 -0.00087 -0.00071
Al3 -0.00178 0.00160 -0.00165
P1 0.00074 -0.00379 0.00082
P2 0.00043 -0.00064 0.00003
Cl1 -0.01573 -0.00403 -0.00452
Cl2 0.00141 0.00112 -0.00148
Cl3 -0.00110 0.00337 0.00187
Cl4 -0.00027 0.00232 0.00020
Cl5 0.00063 -0.00251 -0.00084
Cl6 0.01361 -0.00726 -0.00984
Cl7 -0.00089 0.00080 0.00254
Cl8 0.00112 -0.00008 0.00246
Cl9 -0.00118 -0.00014 -0.00091
Cl10 -0.00071 -0.00343 -0.00059
Cl11 -0.00051 -0.00146 -0.00007
Cl12 0.00072 0.00084 0.00136
Cl13 0.00242 -0.00023 -0.00036
Cl14 0.00122 0.00068 -0.00214
Cl15 0.00300 -0.00223 -0.00113
Cl16 0.00047 0.00049 -0.00043
Cl17 -0.00054 0.00019 0.00114
Cl18 -0.00023 -0.00016 -0.00008
Cl19 0.00026 -0.00082 0.00001
Cl20 0.00023 0.00029 0.00103
Cl21 -0.00100 -0.00228 -0.00239
Cl22 0.00172 0.00280 -0.00214
Cl23 -0.00224 0.00106 0.00258
Cl24 0.00119 0.00264 0.00064
Cl25 0.00180 -0.00179 -0.00170
Cl26 0.00008 0.00067 0.00005
Cl27 0.00040 0.00143 0.00051
Cl28 0.00177 0.00196 0.00132
Cl29 0.00022 0.00057 0.00028
Cl30 -0.00014 -0.00051 -0.00110
Cl31 -0.00779 0.02598 -0.02365
Cl32 -0.00331 -0.00004 -0.00182
Cl33 -0.00051 0.00001 0.00009
Cl34 -0.00235 -0.00297 -0.00103
Cl35 0.00022 -0.00131 -0.00027
Cl36 0.00215 -0.01090 0.00288
Co1 0.00111 -0.00080 -0.00093
Co2 -0.00408 0.00240 0.00529
Cu1 -0.00105 -0.00006 0.00019
Cu2 -0.00083 -0.00035 -0.00271
Cu3 0.00203 0.00041 0.00007
Cu4 -0.00069 -0.00182 -0.00131
Cu5 0.00006 -0.00012 0.00139
Cu6 -0.00077 0.00040 0.00070
Cu7 -0.00087 -0.00170 -0.00186
Cu8 0.00547 -0.00084 -0.00338
Cu9 0.01153 0.00267 0.04621
```

### The stretched cell

Its vectors, as rows in Å, are:

```
11.4255   0.0013   0.0063
 4.4163  10.7632   0.0104
 4.6296   3.4695  10.4015
```

It returned this stress in GPa, positive in tension:

```
 0.1677   0.0001  -0.0008
 0.0001   0.1673  -0.0002
-0.0008  -0.0002   0.1692
```

So its pressure is -0.1674 GPa from the relaxed cell's -0.0006, at a volume +1.20% from it. The largest force left on an atom is 4.6 meV/Å. Its displaced cells returned these forces in eV/Å, with the shifts in Å:

```
at rest
B1 -0.00190 -0.00212 0.00222
B2 0.00223 0.00040 0.00178
Al1 0.00061 0.00113 -0.00073
Al2 -0.00133 -0.00176 0.00009
Al3 -0.00167 0.00124 -0.00060
P1 0.00065 -0.00142 -0.00028
P2 -0.00036 -0.00067 -0.00059
Cl1 -0.00111 -0.00281 0.00251
Cl2 0.00168 0.00059 -0.00071
Cl3 -0.00053 0.00284 0.00181
Cl4 -0.00094 0.00103 0.00026
Cl5 0.00026 -0.00113 -0.00093
Cl6 -0.00008 -0.00044 -0.00057
Cl7 -0.00019 0.00109 0.00122
Cl8 0.00090 -0.00021 0.00100
Cl9 -0.00168 0.00037 -0.00130
Cl10 -0.00096 -0.00301 -0.00107
Cl11 -0.00068 -0.00141 -0.00018
Cl12 0.00048 0.00128 0.00076
Cl13 0.00211 0.00005 -0.00031
Cl14 0.00108 0.00082 -0.00205
Cl15 0.00190 -0.00186 -0.00037
Cl16 -0.00013 0.00012 -0.00071
Cl17 -0.00044 0.00023 0.00078
Cl18 -0.00011 -0.00030 0.00031
Cl19 0.00028 -0.00079 0.00009
Cl20 0.00068 0.00047 0.00111
Cl21 -0.00092 -0.00206 -0.00252
Cl22 0.00085 0.00224 -0.00167
Cl23 -0.00234 0.00089 0.00202
Cl24 0.00150 0.00216 0.00044
Cl25 0.00166 -0.00145 -0.00174
Cl26 -0.00012 0.00098 -0.00069
Cl27 0.00040 0.00134 0.00019
Cl28 0.00193 0.00192 0.00093
Cl29 0.00046 0.00058 -0.00015
Cl30 0.00007 -0.00025 -0.00166
Cl31 -0.00055 0.00042 0.00026
Cl32 -0.00257 -0.00036 -0.00081
Cl33 -0.00099 -0.00115 -0.00042
Cl34 -0.00271 -0.00211 -0.00107
Cl35 -0.00082 -0.00135 0.00011
Cl36 -0.00100 -0.00138 -0.00018
Co1 0.00090 -0.00069 -0.00084
Co2 -0.00114 0.00374 0.00100
Cu1 -0.00112 -0.00051 0.00061
Cu2 -0.00006 0.00119 0.00036
Cu3 0.00209 0.00040 0.00023
Cu4 0.00132 -0.00013 -0.00095
Cu5 -0.00019 -0.00031 0.00142
Cu6 -0.00098 0.00050 0.00135
Cu7 -0.00103 -0.00140 -0.00097
Cu8 0.00322 -0.00054 -0.00132
Cu9 0.00136 0.00362 0.00253

B1 moved by 0.01500 0.00000 0.00001
B1 -0.19801 0.00041 -0.02327
B2 0.00694 -0.00099 0.00265
Al1 0.00061 0.00110 0.00005
Al2 -0.00285 0.00093 -0.00128
Al3 -0.00164 -0.00023 -0.00252
P1 -0.00073 -0.00244 0.00043
P2 -0.00071 0.00298 -0.00009
Cl1 -0.00552 -0.00161 0.00594
Cl2 0.00182 0.00070 -0.00121
Cl3 0.00016 0.00267 0.00171
Cl4 -0.00027 0.00190 0.00034
Cl5 0.00014 -0.00100 -0.00100
Cl6 -0.00055 -0.00011 -0.00113
Cl7 0.00037 0.00100 0.00130
Cl8 0.00064 -0.00050 0.00123
Cl9 -0.00120 -0.00175 0.00115
Cl10 -0.00057 -0.00359 -0.00035
Cl11 0.00116 -0.00154 0.00077
Cl12 0.00073 0.00118 0.00107
Cl13 0.03827 -0.02869 -0.00532
Cl14 0.03127 -0.00751 0.02039
Cl15 0.04014 0.00950 -0.01915
Cl16 0.07705 0.03622 0.02977
Cl17 0.00042 -0.00055 0.00107
Cl18 0.00022 -0.00023 0.00084
Cl19 0.00068 -0.00102 -0.00020
Cl20 -0.00065 -0.00017 0.00075
Cl21 -0.00006 -0.00226 -0.00231
Cl22 0.00336 0.00440 0.00012
Cl23 -0.00287 0.00096 0.00274
Cl24 0.00140 0.00205 0.00038
Cl25 0.00138 -0.00032 -0.00174
Cl26 0.00012 0.00104 0.00015
Cl27 0.00075 0.00172 0.00057
Cl28 0.00135 0.00224 0.00143
Cl29 -0.00169 0.00127 -0.00150
Cl30 -0.00058 -0.00004 -0.00159
Cl31 -0.00316 0.00003 0.00051
Cl32 -0.00460 0.00202 -0.00254
Cl33 -0.00198 0.00015 -0.00041
Cl34 -0.00487 -0.00041 -0.00132
Cl35 -0.00306 -0.00045 0.00077
Cl36 -0.00274 -0.00199 -0.00096
Co1 0.00017 -0.00003 -0.00128
Co2 0.00497 -0.01466 -0.00277
Cu1 -0.00066 -0.00064 0.00038
Cu2 0.00004 0.00075 -0.00147
Cu3 0.00281 -0.00442 -0.00056
Cu4 0.01150 0.00062 -0.00616
Cu5 -0.00019 -0.00014 0.00138
Cu6 0.00009 0.00024 0.00203
Cu7 0.00144 -0.00165 -0.00188
Cu8 0.00573 -0.00080 -0.00128
Cu9 0.00342 0.00365 0.00337

B1 moved by -0.01500 0.00000 -0.00001
B1 0.19529 0.00156 0.03472
B2 -0.00251 0.00179 0.00087
Al1 0.00060 0.00116 -0.00151
Al2 0.00019 -0.00448 0.00145
Al3 -0.00168 0.00272 0.00134
P1 0.00204 -0.00038 -0.00099
P2 -0.00002 -0.00431 -0.00111
Cl1 0.00333 -0.00405 -0.00096
Cl2 0.00155 0.00048 -0.00020
Cl3 -0.00122 0.00302 0.00191
Cl4 -0.00162 0.00016 0.00018
Cl5 0.00038 -0.00126 -0.00086
Cl6 0.00040 -0.00078 -0.00002
Cl7 -0.00074 0.00118 0.00114
Cl8 0.00116 0.00008 0.00076
Cl9 -0.00214 0.00252 -0.00376
Cl10 -0.00135 -0.00244 -0.00179
Cl11 -0.00252 -0.00126 -0.00115
Cl12 0.00025 0.00139 0.00045
Cl13 -0.03344 0.02770 0.00444
Cl14 -0.02919 0.00882 -0.02422
Cl15 -0.03246 -0.01351 0.01479
Cl16 -0.08280 -0.04052 -0.03455
Cl17 -0.00130 0.00102 0.00048
Cl18 -0.00045 -0.00038 -0.00021
Cl19 -0.00013 -0.00057 0.00039
Cl20 0.00203 0.00110 0.00147
Cl21 -0.00177 -0.00185 -0.00270
Cl22 -0.00168 0.00008 -0.00345
Cl23 -0.00180 0.00082 0.00130
Cl24 0.00161 0.00227 0.00050
Cl25 0.00194 -0.00262 -0.00172
Cl26 -0.00035 0.00091 -0.00154
Cl27 0.00003 0.00095 -0.00018
Cl28 0.00251 0.00161 0.00042
Cl29 0.00261 -0.00011 0.00118
Cl30 0.00072 -0.00046 -0.00174
Cl31 0.00207 0.00083 0.00003
Cl32 -0.00053 -0.00274 0.00092
Cl33 0.00000 -0.00247 -0.00043
Cl34 -0.00052 -0.00382 -0.00082
Cl35 0.00143 -0.00225 -0.00054
Cl36 0.00074 -0.00077 0.00062
Co1 0.00164 -0.00137 -0.00039
Co2 -0.00716 0.02219 0.00472
Cu1 -0.00159 -0.00039 0.00084
Cu2 -0.00014 0.00163 0.00222
Cu3 0.00135 0.00531 0.00104
Cu4 -0.00891 -0.00092 0.00424
Cu5 -0.00020 -0.00048 0.00144
Cu6 -0.00208 0.00074 0.00067
Cu7 -0.00351 -0.00115 -0.00004
Cu8 0.00070 -0.00029 -0.00136
Cu9 -0.00072 0.00359 0.00168

B1 moved by 0.00569 0.01388 0.00001
B1 -0.07185 -0.28620 -0.02641
B2 0.00156 -0.00013 0.00315
Al1 0.00116 0.00082 0.00326
Al2 0.00163 0.00369 -0.00168
Al3 -0.00384 0.00212 -0.00034
P1 0.00146 -0.00293 -0.00125
P2 0.00190 0.00524 -0.00303
Cl1 -0.00372 -0.00183 0.00432
Cl2 0.00169 0.00093 -0.00020
Cl3 -0.00115 0.00326 0.00204
Cl4 -0.00083 0.00157 0.00038
Cl5 0.00023 -0.00137 -0.00131
Cl6 -0.00062 0.00031 -0.00212
Cl7 -0.00056 0.00091 -0.00016
Cl8 0.00093 0.00024 -0.00032
Cl9 -0.00235 -0.00235 0.00081
Cl10 -0.00102 -0.00403 -0.00031
Cl11 -0.00169 -0.00315 0.00094
Cl12 -0.00126 -0.00021 0.00018
Cl13 -0.01744 0.15767 0.01996
Cl14 0.00569 0.03048 -0.01298
Cl15 0.01876 0.02980 -0.01159
Cl16 0.06271 0.06610 0.03531
Cl17 0.00020 -0.00082 0.00108
Cl18 0.00125 -0.00122 0.00223
Cl19 -0.00038 -0.00115 0.00050
Cl20 -0.00127 -0.00120 -0.00035
Cl21 -0.00089 -0.00164 -0.00336
Cl22 0.00243 0.00310 -0.00157
Cl23 -0.00191 0.00110 0.00240
Cl24 0.00197 0.00248 0.00110
Cl25 0.00188 -0.00169 -0.00223
Cl26 0.00026 0.00091 -0.00049
Cl27 0.00079 0.00133 0.00018
Cl28 0.00282 0.00181 0.00023
Cl29 0.00024 0.00168 -0.00114
Cl30 -0.00023 -0.00085 -0.00116
Cl31 -0.00357 -0.00047 0.00029
Cl32 -0.00227 0.00028 -0.00238
Cl33 -0.00119 -0.00061 -0.00049
Cl34 -0.00390 0.00060 -0.00163
Cl35 0.00025 -0.00062 -0.00016
Cl36 -0.00061 -0.00100 -0.00036
Co1 0.00017 -0.00090 -0.00029
Co2 -0.00240 -0.00565 0.00364
Cu1 -0.00099 0.00021 0.00090
Cu2 -0.00132 0.00063 0.00016
Cu3 0.00028 0.00378 -0.00177
Cu4 0.01188 -0.00119 -0.00722
Cu5 0.00068 0.00033 0.00201
Cu6 -0.00243 -0.00006 0.00092
Cu7 -0.00028 -0.00273 -0.00113
Cu8 0.00457 -0.00060 -0.00194
Cu9 0.00257 0.00317 0.00338

B1 moved by -0.00569 -0.01388 -0.00001
B1 0.07833 0.27439 0.03280
B2 0.00284 0.00093 0.00040
Al1 0.00004 0.00145 -0.00469
Al2 -0.00430 -0.00722 0.00187
Al3 0.00051 0.00037 -0.00084
P1 -0.00013 0.00010 0.00069
P2 -0.00262 -0.00655 0.00182
Cl1 0.00153 -0.00381 0.00067
Cl2 0.00168 0.00025 -0.00121
Cl3 0.00008 0.00243 0.00158
Cl4 -0.00106 0.00048 0.00014
Cl5 0.00028 -0.00089 -0.00055
Cl6 0.00047 -0.00119 0.00096
Cl7 0.00017 0.00126 0.00258
Cl8 0.00087 -0.00066 0.00229
Cl9 -0.00100 0.00310 -0.00343
Cl10 -0.00090 -0.00200 -0.00183
Cl11 0.00034 0.00035 -0.00132
Cl12 0.00223 0.00277 0.00134
Cl13 0.01827 -0.14604 -0.01868
Cl14 -0.00358 -0.02873 0.00877
Cl15 -0.01504 -0.03349 0.01079
Cl16 -0.06980 -0.07002 -0.04043
Cl17 -0.00108 0.00128 0.00047
Cl18 -0.00148 0.00060 -0.00158
Cl19 0.00093 -0.00044 -0.00032
Cl20 0.00263 0.00212 0.00257
Cl21 -0.00096 -0.00248 -0.00168
Cl22 -0.00075 0.00136 -0.00177
Cl23 -0.00277 0.00068 0.00164
Cl24 0.00103 0.00184 -0.00022
Cl25 0.00144 -0.00124 -0.00124
Cl26 -0.00049 0.00105 -0.00090
Cl27 0.00000 0.00134 0.00020
Cl28 0.00105 0.00203 0.00161
Cl29 0.00069 -0.00051 0.00085
Cl30 0.00037 0.00034 -0.00216
Cl31 0.00246 0.00131 0.00025
Cl32 -0.00285 -0.00102 0.00076
Cl33 -0.00078 -0.00170 -0.00035
Cl34 -0.00145 -0.00482 -0.00052
Cl35 -0.00183 -0.00209 0.00041
Cl36 -0.00137 -0.00176 0.00002
Co1 0.00164 -0.00050 -0.00138
Co2 0.00015 0.01321 -0.00162
Cu1 -0.00126 -0.00124 0.00032
Cu2 0.00121 0.00174 0.00059
Cu3 0.00392 -0.00291 0.00226
Cu4 -0.00924 0.00091 0.00530
Cu5 -0.00106 -0.00094 0.00083
Cu6 0.00044 0.00104 0.00177
Cu7 -0.00180 -0.00009 -0.00080
Cu8 0.00186 -0.00048 -0.00071
Cu9 0.00014 0.00407 0.00168

B1 moved by 0.00583 0.00437 0.01311
B1 -0.10133 -0.10392 -0.18308
B2 0.00340 -0.00116 0.00125
Al1 0.00094 0.00211 0.00356
Al2 -0.00256 0.00015 -0.00039
Al3 -0.00129 -0.00255 -0.00039
P1 -0.00204 -0.00101 0.00033
P2 -0.00069 0.00067 -0.00141
Cl1 -0.00024 -0.00368 0.00064
Cl2 0.00195 0.00065 -0.00125
Cl3 0.00142 0.00200 0.00154
Cl4 -0.00044 0.00142 0.00039
Cl5 0.00030 -0.00151 -0.00147
Cl6 -0.00031 0.00008 -0.00247
Cl7 -0.00032 0.00045 -0.00011
Cl8 0.00089 -0.00063 -0.00051
Cl9 -0.00089 -0.00151 0.00165
Cl10 -0.00086 -0.00334 -0.00108
Cl11 0.00154 -0.00023 0.00113
Cl12 0.00044 0.00093 0.00071
Cl13 0.00142 0.05834 0.03164
Cl14 0.02564 -0.00710 0.07522
Cl15 0.00372 0.00038 0.02250
Cl16 0.06422 0.05170 0.05909
Cl17 0.00022 0.00037 0.00118
Cl18 0.00047 -0.00050 0.00063
Cl19 0.00046 -0.00095 0.00027
Cl20 0.00048 -0.00050 0.00131
Cl21 -0.00109 -0.00243 -0.00440
Cl22 0.00143 0.00119 -0.00256
Cl23 -0.00234 0.00084 0.00180
Cl24 0.00031 0.00133 -0.00101
Cl25 0.00028 0.00266 -0.00263
Cl26 -0.00037 0.00196 -0.00182
Cl27 0.00075 0.00207 0.00014
Cl28 0.00190 0.00224 0.00087
Cl29 -0.00114 0.00069 0.00072
Cl30 -0.00030 -0.00045 -0.00137
Cl31 -0.00431 -0.00080 0.00073
Cl32 -0.00407 -0.00017 0.00244
Cl33 -0.00147 0.00005 -0.00024
Cl34 -0.00422 -0.00012 -0.00064
Cl35 -0.00118 -0.00051 0.00079
Cl36 -0.00114 -0.00112 0.00001
Co1 0.00147 0.00115 0.00157
Co2 -0.00561 0.01139 -0.00059
Cu1 -0.00099 -0.00034 0.00080
Cu2 -0.00085 0.00118 0.00183
Cu3 0.00424 -0.01201 -0.00303
Cu4 0.01161 -0.00075 -0.00902
Cu5 0.00092 -0.00031 0.00276
Cu6 0.00237 0.00087 0.00242
Cu7 0.00044 -0.00223 -0.00162
Cu8 0.00519 -0.00047 -0.00206
Cu9 0.00166 0.00341 0.00323

B1 moved by -0.00583 -0.00437 -0.01311
B1 0.10254 0.10761 0.18535
B2 0.00101 0.00195 0.00230
Al1 0.00026 0.00016 -0.00500
Al2 -0.00014 -0.00370 0.00059
Al3 -0.00202 0.00501 -0.00079
P1 0.00335 -0.00181 -0.00088
P2 -0.00004 -0.00202 0.00023
Cl1 -0.00194 -0.00197 0.00434
Cl2 0.00142 0.00053 -0.00017
Cl3 -0.00247 0.00369 0.00208
Cl4 -0.00144 0.00063 0.00013
Cl5 0.00022 -0.00075 -0.00040
Cl6 0.00016 -0.00096 0.00131
Cl7 -0.00006 0.00172 0.00254
Cl8 0.00091 0.00020 0.00250
Cl9 -0.00244 0.00228 -0.00429
Cl10 -0.00105 -0.00268 -0.00106
Cl11 -0.00287 -0.00252 -0.00151
Cl12 0.00054 0.00165 0.00081
Cl13 0.00241 -0.05795 -0.03276
Cl14 -0.02140 0.00562 -0.07362
Cl15 0.00029 -0.00428 -0.02334
Cl16 -0.07140 -0.05646 -0.06337
Cl17 -0.00109 0.00010 0.00037
Cl18 -0.00070 -0.00010 -0.00001
Cl19 0.00010 -0.00064 -0.00008
Cl20 0.00090 0.00143 0.00091
Cl21 -0.00075 -0.00168 -0.00063
Cl22 0.00024 0.00327 -0.00078
Cl23 -0.00234 0.00095 0.00224
Cl24 0.00270 0.00299 0.00189
Cl25 0.00303 -0.00556 -0.00083
Cl26 0.00013 0.00000 0.00042
Cl27 0.00004 0.00061 0.00024
Cl28 0.00195 0.00161 0.00098
Cl29 0.00205 0.00047 -0.00102
Cl30 0.00044 -0.00005 -0.00195
Cl31 0.00322 0.00164 -0.00019
Cl32 -0.00109 -0.00055 -0.00402
Cl33 -0.00050 -0.00236 -0.00060
Cl34 -0.00116 -0.00411 -0.00151
Cl35 -0.00043 -0.00219 -0.00057
Cl36 -0.00085 -0.00164 -0.00036
Co1 0.00034 -0.00256 -0.00323
Co2 0.00333 -0.00376 0.00255
Cu1 -0.00126 -0.00069 0.00042
Cu2 0.00075 0.00119 -0.00108
Cu3 -0.00003 0.01278 0.00346
Cu4 -0.00900 0.00049 0.00712
Cu5 -0.00130 -0.00030 0.00008
Cu6 -0.00437 0.00011 0.00028
Cu7 -0.00250 -0.00057 -0.00032
Cu8 0.00125 -0.00061 -0.00058
Cu9 0.00105 0.00383 0.00182

B2 moved by 0.01500 0.00000 0.00001
B1 0.00284 -0.00477 0.00236
B2 -0.28443 0.02765 0.07405
Al1 -0.00010 0.00089 0.00092
Al2 -0.00193 -0.00204 -0.00170
Al3 -0.00141 0.00095 -0.00001
P1 0.00182 0.00165 -0.00010
P2 0.00677 -0.00041 0.00158
Cl1 -0.00506 -0.00675 0.00073
Cl2 0.00176 0.00040 -0.00108
Cl3 -0.00009 0.00244 0.00172
Cl4 -0.00242 -0.00100 0.00027
Cl5 0.00086 -0.00130 -0.00131
Cl6 0.00083 -0.00100 -0.00212
Cl7 0.00021 0.00115 0.00077
Cl8 0.00076 -0.00050 0.00062
Cl9 -0.00159 0.00083 -0.00096
Cl10 -0.00050 -0.00322 -0.00032
Cl11 -0.00097 -0.00116 0.00032
Cl12 0.00089 0.00136 0.00107
Cl13 0.00067 0.00222 -0.00058
Cl14 -0.00001 0.00177 -0.00313
Cl15 0.00025 -0.00086 0.00099
Cl16 -0.00178 0.00032 -0.00160
Cl17 -0.00132 0.00079 0.00065
Cl18 -0.00035 -0.00005 -0.00195
Cl19 -0.00177 -0.00138 0.00169
Cl20 0.00003 -0.00081 -0.00062
Cl21 -0.00144 -0.00034 -0.00188
Cl22 0.00003 0.00244 -0.00244
Cl23 -0.00170 0.00108 -0.00047
Cl24 0.00192 0.00250 0.00044
Cl25 0.00144 -0.00115 -0.00178
Cl26 -0.00038 0.00113 -0.00141
Cl27 0.00017 0.00099 0.00034
Cl28 0.00244 0.00203 0.00112
Cl29 0.00175 0.00003 0.00159
Cl30 0.00026 -0.00028 -0.00148
Cl31 0.00042 -0.00079 0.00175
Cl32 -0.00271 -0.00003 -0.00029
Cl33 0.03855 -0.03932 -0.00770
Cl34 0.01770 0.00307 -0.00615
Cl35 0.14532 -0.02606 -0.08252
Cl36 0.08453 0.02596 0.02259
Co1 0.00077 -0.00262 -0.00026
Co2 0.00131 0.00338 -0.00051
Cu1 -0.00120 -0.00057 0.00075
Cu2 0.00003 0.00182 0.00258
Cu3 0.00266 -0.00001 0.00000
Cu4 0.00090 -0.00276 -0.00094
Cu5 0.00005 -0.00058 0.00046
Cu6 -0.00163 0.00063 0.00079
Cu7 -0.00609 -0.00327 0.00110
Cu8 0.00315 -0.00019 -0.00242
Cu9 -0.00218 0.01574 0.00448

B2 moved by -0.01500 0.00000 -0.00001
B1 -0.00662 0.00049 0.00208
B2 0.28525 -0.01901 -0.05956
Al1 0.00129 0.00136 -0.00242
Al2 -0.00073 -0.00147 0.00188
Al3 -0.00193 0.00151 -0.00120
P1 -0.00052 -0.00447 -0.00048
P2 -0.00748 -0.00092 -0.00278
Cl1 0.00284 0.00112 0.00427
Cl2 0.00161 0.00077 -0.00032
Cl3 -0.00097 0.00324 0.00191
Cl4 0.00054 0.00305 0.00027
Cl5 -0.00034 -0.00096 -0.00052
Cl6 -0.00098 0.00013 0.00101
Cl7 -0.00059 0.00103 0.00168
Cl8 0.00105 0.00008 0.00138
Cl9 -0.00175 -0.00012 -0.00163
Cl10 -0.00141 -0.00281 -0.00181
Cl11 -0.00039 -0.00165 -0.00068
Cl12 0.00007 0.00120 0.00044
Cl13 0.00353 -0.00210 -0.00005
Cl14 0.00216 -0.00012 -0.00098
Cl15 0.00355 -0.00284 -0.00173
Cl16 0.00153 -0.00007 0.00018
Cl17 0.00044 -0.00033 0.00091
Cl18 0.00014 -0.00055 0.00258
Cl19 0.00233 -0.00021 -0.00150
Cl20 0.00132 0.00173 0.00283
Cl21 -0.00040 -0.00378 -0.00316
Cl22 0.00167 0.00203 -0.00091
Cl23 -0.00297 0.00070 0.00453
Cl24 0.00107 0.00182 0.00043
Cl25 0.00187 -0.00175 -0.00170
Cl26 0.00015 0.00083 0.00003
Cl27 0.00062 0.00169 0.00005
Cl28 0.00143 0.00182 0.00073
Cl29 -0.00080 0.00114 -0.00192
Cl30 -0.00012 -0.00023 -0.00184
Cl31 -0.00151 0.00164 -0.00124
Cl32 -0.00243 -0.00068 -0.00133
Cl33 -0.03991 0.03656 0.00676
Cl34 -0.02300 -0.00741 0.00395
Cl35 -0.13758 0.02083 0.07494
Cl36 -0.09301 -0.03349 -0.02595
Co1 0.00105 0.00123 -0.00141
Co2 -0.00359 0.00409 0.00251
Cu1 -0.00105 -0.00046 0.00047
Cu2 -0.00015 0.00054 -0.00185
Cu3 0.00152 0.00081 0.00046
Cu4 0.00173 0.00261 -0.00094
Cu5 -0.00043 -0.00003 0.00237
Cu6 -0.00034 0.00036 0.00191
Cu7 0.00405 0.00045 -0.00302
Cu8 0.00329 -0.00088 -0.00021
Cu9 0.00487 -0.00853 0.00058

B2 moved by 0.00569 0.01388 0.00001
B1 -0.00140 -0.00312 0.00120
B2 -0.07796 -0.25222 -0.04066
Al1 -0.00004 0.00065 0.00174
Al2 -0.00332 -0.00080 0.00070
Al3 -0.00170 0.00111 0.00343
P1 0.00266 0.00308 -0.00391
P2 -0.00031 -0.00141 -0.00092
Cl1 -0.00296 -0.00523 0.00218
Cl2 0.00225 0.00007 0.00168
Cl3 -0.00106 0.00261 0.00244
Cl4 -0.00314 -0.00178 0.00002
Cl5 0.00027 -0.00089 -0.00209
Cl6 0.00046 -0.00101 -0.00249
Cl7 0.00059 0.00118 0.00054
Cl8 0.00087 -0.00036 0.00086
Cl9 -0.00124 -0.00031 -0.00130
Cl10 -0.00058 -0.00308 -0.00102
Cl11 0.00011 -0.00152 -0.00096
Cl12 0.00088 0.00111 0.00069
Cl13 0.00227 0.00067 -0.00025
Cl14 0.00095 0.00076 -0.00191
Cl15 0.00171 -0.00181 0.00015
Cl16 0.00031 0.00035 -0.00098
Cl17 -0.00087 0.00099 0.00083
Cl18 -0.00037 -0.00130 0.00058
Cl19 0.00021 -0.00131 -0.00051
Cl20 0.00086 0.00046 0.00118
Cl21 -0.00101 -0.00131 -0.00237
Cl22 0.00051 0.00072 -0.00076
Cl23 -0.00260 0.00081 0.00274
Cl24 0.00180 0.00220 0.00084
Cl25 0.00166 -0.00159 -0.00216
Cl26 -0.00043 0.00147 -0.00236
Cl27 0.00062 0.00182 -0.00102
Cl28 0.00170 0.00160 -0.00065
Cl29 0.00047 -0.00041 0.00139
Cl30 -0.00004 -0.00104 -0.00117
Cl31 -0.00083 -0.00178 0.00140
Cl32 -0.00312 -0.00166 -0.00069
Cl33 -0.01982 0.15067 0.01944
Cl34 0.00567 0.00893 0.01333
Cl35 0.02766 0.02282 -0.01033
Cl36 0.06144 0.05314 0.02246
Co1 0.00081 -0.00114 -0.00256
Co2 0.00094 0.00677 -0.00051
Cu1 -0.00012 -0.00013 0.00149
Cu2 -0.00005 0.00158 0.00153
Cu3 0.00216 0.00108 0.00052
Cu4 0.00011 0.00232 -0.00352
Cu5 -0.00106 -0.00052 0.00155
Cu6 -0.00087 0.00115 0.00050
Cu7 -0.00055 -0.00038 -0.00284
Cu8 0.00426 0.00071 -0.00222
Cu9 0.00124 0.01523 0.00477

B2 moved by -0.00569 -0.01388 -0.00001
B1 -0.00242 -0.00112 0.00324
B2 0.09476 0.24699 0.04439
Al1 0.00125 0.00162 -0.00321
Al2 0.00066 -0.00270 -0.00051
Al3 -0.00165 0.00136 -0.00460
P1 -0.00136 -0.00589 0.00329
P2 -0.00045 0.00008 -0.00028
Cl1 0.00073 -0.00042 0.00282
Cl2 0.00112 0.00110 -0.00305
Cl3 0.00001 0.00307 0.00119
Cl4 0.00125 0.00383 0.00052
Cl5 0.00024 -0.00137 0.00024
Cl6 -0.00061 0.00013 0.00136
Cl7 -0.00097 0.00100 0.00191
Cl8 0.00093 -0.00006 0.00114
Cl9 -0.00210 0.00101 -0.00128
Cl10 -0.00133 -0.00295 -0.00112
Cl11 -0.00145 -0.00130 0.00059
Cl12 0.00008 0.00145 0.00082
Cl13 0.00196 -0.00058 -0.00036
Cl14 0.00121 0.00087 -0.00219
Cl15 0.00210 -0.00190 -0.00089
Cl16 -0.00055 -0.00012 -0.00044
Cl17 -0.00001 -0.00052 0.00072
Cl18 0.00016 0.00068 0.00006
Cl19 0.00036 -0.00029 0.00068
Cl20 0.00051 0.00047 0.00104
Cl21 -0.00083 -0.00282 -0.00268
Cl22 0.00118 0.00374 -0.00257
Cl23 -0.00209 0.00097 0.00134
Cl24 0.00120 0.00211 0.00004
Cl25 0.00165 -0.00132 -0.00132
Cl26 0.00020 0.00049 0.00096
Cl27 0.00018 0.00086 0.00139
Cl28 0.00216 0.00224 0.00248
Cl29 0.00046 0.00157 -0.00170
Cl30 0.00018 0.00052 -0.00216
Cl31 -0.00025 0.00263 -0.00088
Cl32 -0.00202 0.00094 -0.00093
Cl33 0.01403 -0.14275 -0.01836
Cl34 -0.01133 -0.01345 -0.01543
Cl35 -0.03070 -0.02543 0.01140
Cl36 -0.07032 -0.05984 -0.02578
Co1 0.00101 -0.00023 0.00088
Co2 -0.00322 0.00072 0.00250
Cu1 -0.00212 -0.00089 -0.00027
Cu2 -0.00007 0.00078 -0.00079
Cu3 0.00203 -0.00027 -0.00007
Cu4 0.00256 -0.00256 0.00166
Cu5 0.00066 -0.00010 0.00129
Cu6 -0.00109 -0.00015 0.00220
Cu7 -0.00144 -0.00240 0.00087
Cu8 0.00218 -0.00178 -0.00041
Cu9 0.00138 -0.00800 0.00025

B2 moved by 0.00583 0.00437 0.01311
B1 0.00031 -0.00217 0.00073
B2 -0.04024 -0.13378 -0.10748
Al1 0.00153 0.00328 0.00384
Al2 -0.00134 -0.00481 -0.00012
Al3 -0.00148 0.00259 0.00308
P1 -0.00005 -0.00214 -0.00111
P2 0.00067 -0.00305 -0.00174
Cl1 -0.00399 -0.00574 0.00130
Cl2 0.00175 0.00063 -0.00033
Cl3 -0.00033 0.00281 0.00181
Cl4 -0.00056 0.00123 0.00093
Cl5 0.00011 -0.00175 -0.00267
Cl6 -0.00021 -0.00132 -0.00309
Cl7 0.00055 0.00089 0.00017
Cl8 -0.00046 -0.00128 -0.00014
Cl9 -0.00272 0.00401 -0.00156
Cl10 -0.00103 -0.00237 -0.00181
Cl11 -0.00066 -0.00112 -0.00012
Cl12 0.00083 0.00170 0.00077
Cl13 0.00175 0.00037 0.00069
Cl14 0.00102 0.00074 -0.00172
Cl15 0.00056 -0.00163 0.00094
Cl16 -0.00225 0.00018 0.00011
Cl17 -0.00075 0.00102 0.00076
Cl18 -0.00035 -0.00019 -0.00046
Cl19 -0.00007 -0.00119 0.00127
Cl20 0.00032 0.00091 0.00206
Cl21 -0.00048 -0.00280 -0.00296
Cl22 0.00044 0.00148 -0.00172
Cl23 -0.00086 0.00085 -0.00195
Cl24 0.00215 0.00228 0.00019
Cl25 0.00172 -0.00185 -0.00220
Cl26 -0.00050 0.00109 -0.00260
Cl27 0.00057 0.00037 -0.00105
Cl28 0.00191 0.00130 -0.00019
Cl29 0.00309 0.00052 0.00179
Cl30 0.00006 0.00016 -0.00224
Cl31 -0.00006 0.00020 0.00306
Cl32 -0.00239 -0.00068 -0.00006
Cl33 -0.00430 0.06293 0.03017
Cl34 0.00758 0.02239 -0.00511
Cl35 -0.01579 0.01452 0.03958
Cl36 0.05717 0.03214 0.03839
Co1 -0.00108 0.00009 0.00000
Co2 0.00098 0.00551 -0.00098
Cu1 0.00004 -0.00095 0.00200
Cu2 0.00080 0.00212 0.00288
Cu3 0.00220 0.00047 0.00031
Cu4 0.00349 -0.01023 -0.00397
Cu5 -0.00102 -0.00046 0.00212
Cu6 -0.00241 0.00047 0.00122
Cu7 -0.00988 -0.00497 0.00537
Cu8 0.00335 -0.00076 -0.00238
Cu9 0.00027 0.01601 0.00417

B2 moved by -0.00583 -0.00437 -0.01311
B1 -0.00411 -0.00208 0.00370
B2 0.05096 0.13873 0.11000
Al1 -0.00032 -0.00103 -0.00532
Al2 -0.00130 0.00129 0.00030
Al3 -0.00187 -0.00012 -0.00427
P1 0.00135 -0.00070 0.00056
P2 -0.00141 0.00170 0.00056
Cl1 0.00175 0.00009 0.00369
Cl2 0.00162 0.00055 -0.00109
Cl3 -0.00072 0.00288 0.00181
Cl4 -0.00131 0.00085 -0.00042
Cl5 0.00040 -0.00049 0.00083
Cl6 0.00005 0.00044 0.00196
Cl7 -0.00093 0.00129 0.00228
Cl8 0.00226 0.00087 0.00214
Cl9 -0.00063 -0.00327 -0.00103
Cl10 -0.00089 -0.00366 -0.00033
Cl11 -0.00070 -0.00169 -0.00024
Cl12 0.00013 0.00086 0.00074
Cl13 0.00246 -0.00027 -0.00132
Cl14 0.00113 0.00090 -0.00239
Cl15 0.00324 -0.00208 -0.00167
Cl16 0.00198 0.00006 -0.00152
Cl17 -0.00013 -0.00055 0.00079
Cl18 0.00014 -0.00041 0.00108
Cl19 0.00064 -0.00040 -0.00110
Cl20 0.00104 0.00002 0.00016
Cl21 -0.00135 -0.00134 -0.00210
Cl22 0.00125 0.00299 -0.00162
Cl23 -0.00381 0.00093 0.00601
Cl24 0.00085 0.00202 0.00068
Cl25 0.00159 -0.00106 -0.00128
Cl26 0.00027 0.00086 0.00121
Cl27 0.00022 0.00231 0.00143
Cl28 0.00196 0.00255 0.00203
Cl29 -0.00212 0.00066 -0.00214
Cl30 0.00008 -0.00067 -0.00109
Cl31 -0.00104 0.00068 -0.00254
Cl32 -0.00274 -0.00002 -0.00155
Cl33 0.00182 -0.06508 -0.03161
Cl34 -0.01238 -0.02710 0.00536
Cl35 0.01355 -0.01704 -0.03839
Cl36 -0.06489 -0.03885 -0.04045
Co1 0.00290 -0.00147 -0.00166
Co2 -0.00326 0.00196 0.00297
Cu1 -0.00229 -0.00007 -0.00078
Cu2 -0.00092 0.00025 -0.00215
Cu3 0.00198 0.00034 0.00014
Cu4 -0.00081 0.00990 0.00203
Cu5 0.00063 -0.00015 0.00072
Cu6 0.00044 0.00052 0.00149
Cu7 0.00779 0.00216 -0.00727
Cu8 0.00310 -0.00031 -0.00025
Cu9 0.00239 -0.00876 0.00089

Al1 moved by 0.01500 0.00000 0.00001
B1 -0.00190 -0.00152 0.00241
B2 0.00153 -0.00003 0.00328
Al1 -0.21964 0.01034 0.00739
Al2 -0.00313 0.00223 -0.00203
Al3 0.00502 0.00115 0.00143
P1 -0.00456 0.00597 -0.00250
P2 -0.00086 -0.00072 -0.00303
Cl1 -0.00142 -0.00270 0.00471
Cl2 0.00310 -0.00064 0.00215
Cl3 0.00152 0.00132 0.00142
Cl4 -0.00139 -0.00191 0.00007
Cl5 0.01857 -0.03625 -0.00802
Cl6 0.02102 -0.01647 0.02878
Cl7 0.08282 -0.01066 -0.07082
Cl8 0.08417 0.04661 0.04654
Cl9 -0.00099 -0.00154 -0.00151
Cl10 0.00007 -0.00602 0.00024
Cl11 -0.00067 -0.00177 0.00008
Cl12 0.00176 0.00036 0.00032
Cl13 0.00268 0.00009 -0.00031
Cl14 0.00104 0.00069 -0.00205
Cl15 0.00169 -0.00180 -0.00054
Cl16 0.00001 0.00004 -0.00072
Cl17 -0.00047 0.00016 0.00123
Cl18 0.00081 -0.00060 0.00041
Cl19 0.00013 -0.00107 0.00071
Cl20 0.00106 0.00099 0.00161
Cl21 -0.00371 -0.00058 -0.00401
Cl22 -0.00032 0.00248 -0.00230
Cl23 -0.00638 0.00089 0.00248
Cl24 -0.00006 0.00336 -0.00032
Cl25 0.00088 -0.00107 -0.00194
Cl26 -0.00212 0.00204 -0.00149
Cl27 -0.00301 -0.00032 -0.00061
Cl28 -0.00019 0.00268 0.00105
Cl29 -0.00054 0.00160 -0.00005
Cl30 -0.00052 0.00106 -0.00256
Cl31 -0.00006 0.00062 -0.00161
Cl32 -0.00263 -0.00031 -0.00048
Cl33 -0.00098 -0.00123 -0.00054
Cl34 -0.00268 -0.00177 -0.00168
Cl35 -0.00013 -0.00146 -0.00023
Cl36 -0.00071 -0.00147 -0.00074
Co1 0.00589 -0.00397 -0.00122
Co2 0.00114 0.00413 -0.00004
Cu1 -0.00086 -0.00256 0.00366
Cu2 0.01102 0.00366 -0.00735
Cu3 0.00246 0.00047 0.00029
Cu4 0.00152 0.00027 -0.00039
Cu5 0.00831 0.00546 0.00365
Cu6 0.00103 -0.00207 0.00125
Cu7 0.00002 -0.00144 -0.00017
Cu8 0.00328 -0.00135 -0.00080
Cu9 -0.00263 0.00466 0.00486

Al1 moved by -0.01500 0.00000 -0.00001
B1 -0.00191 -0.00273 0.00203
B2 0.00292 0.00080 0.00026
Al1 0.22140 -0.00340 -0.00075
Al2 0.00044 -0.00574 0.00218
Al3 -0.00835 0.00135 -0.00265
P1 0.00589 -0.00884 0.00196
P2 0.00015 -0.00059 0.00186
Cl1 -0.00079 -0.00291 0.00029
Cl2 0.00026 0.00183 -0.00357
Cl3 -0.00259 0.00437 0.00220
Cl4 -0.00048 0.00399 0.00044
Cl5 -0.01756 0.03382 0.00605
Cl6 -0.02172 0.01563 -0.03010
Cl7 -0.07916 0.01214 0.06846
Cl8 -0.08695 -0.05083 -0.04757
Cl9 -0.00235 0.00227 -0.00109
Cl10 -0.00198 -0.00002 -0.00235
Cl11 -0.00068 -0.00104 -0.00044
Cl12 -0.00077 0.00220 0.00119
Cl13 0.00154 0.00000 -0.00029
Cl14 0.00111 0.00095 -0.00205
Cl15 0.00212 -0.00192 -0.00021
Cl16 -0.00026 0.00019 -0.00070
Cl17 -0.00041 0.00031 0.00031
Cl18 -0.00104 0.00000 0.00022
Cl19 0.00043 -0.00053 -0.00054
Cl20 0.00030 -0.00006 0.00060
Cl21 0.00186 -0.00352 -0.00105
Cl22 0.00202 0.00200 -0.00105
Cl23 0.00169 0.00090 0.00158
Cl24 0.00306 0.00097 0.00119
Cl25 0.00244 -0.00185 -0.00153
Cl26 0.00189 -0.00010 0.00012
Cl27 0.00380 0.00299 0.00100
Cl28 0.00404 0.00116 0.00081
Cl29 0.00146 -0.00045 -0.00025
Cl30 0.00065 -0.00155 -0.00078
Cl31 -0.00103 0.00023 0.00215
Cl32 -0.00252 -0.00041 -0.00115
Cl33 -0.00100 -0.00107 -0.00031
Cl34 -0.00274 -0.00244 -0.00046
Cl35 -0.00150 -0.00123 0.00046
Cl36 -0.00129 -0.00128 0.00040
Co1 -0.00407 0.00254 -0.00046
Co2 -0.00343 0.00335 0.00205
Cu1 -0.00135 0.00151 -0.00237
Cu2 -0.01117 -0.00130 0.00806
Cu3 0.00173 0.00034 0.00016
Cu4 0.00113 -0.00052 -0.00151
Cu5 -0.00871 -0.00607 -0.00082
Cu6 -0.00300 0.00307 0.00145
Cu7 -0.00207 -0.00138 -0.00178
Cu8 0.00317 0.00027 -0.00183
Cu9 0.00539 0.00259 0.00015

Al1 moved by 0.00569 0.01388 0.00001
B1 -0.00193 -0.00219 0.00344
B2 0.00173 -0.00017 0.00487
Al1 -0.07251 -0.22015 -0.00305
Al2 0.00099 0.00438 -0.00241
Al3 -0.00251 0.00102 0.00007
P1 0.00134 0.00861 -0.00292
P2 -0.00265 0.00014 -0.00004
Cl1 -0.00265 -0.00307 0.00482
Cl2 0.00243 -0.00074 0.00148
Cl3 -0.00050 0.00181 0.00221
Cl4 -0.00390 -0.00338 0.00040
Cl5 -0.02559 0.12118 0.02254
Cl6 -0.00851 0.02628 -0.03359
Cl7 0.02163 0.00759 -0.01599
Cl8 0.07687 0.05467 0.04503
Cl9 -0.00125 -0.00216 -0.00127
Cl10 -0.00155 -0.00422 0.00037
Cl11 -0.00181 -0.00216 0.00063
Cl12 -0.00154 -0.00051 0.00249
Cl13 0.00244 0.00010 -0.00081
Cl14 0.00103 0.00088 -0.00229
Cl15 0.00198 -0.00186 -0.00068
Cl16 -0.00029 0.00021 -0.00096
Cl17 -0.00002 -0.00033 0.00024
Cl18 0.00027 -0.00050 0.00015
Cl19 0.00053 0.00006 -0.00006
Cl20 0.00132 0.00069 0.00136
Cl21 -0.00144 -0.00016 -0.00332
Cl22 0.00032 0.00210 -0.00155
Cl23 -0.00583 0.00062 0.00189
Cl24 0.00194 0.00246 -0.00047
Cl25 0.00172 -0.00219 -0.00167
Cl26 0.00071 0.00203 -0.00057
Cl27 0.00062 0.00166 0.00000
Cl28 0.00411 0.00271 0.00163
Cl29 0.00032 0.00044 0.00039
Cl30 0.00099 -0.00331 0.00058
Cl31 -0.00101 0.00020 0.00205
Cl32 -0.00233 -0.00075 -0.00001
Cl33 -0.00092 -0.00080 -0.00056
Cl34 -0.00283 -0.00128 -0.00268
Cl35 0.00001 -0.00143 -0.00103
Cl36 -0.00169 -0.00105 -0.00063
Co1 0.00227 -0.00272 -0.00167
Co2 0.00030 0.00464 -0.00070
Cu1 -0.00510 0.00471 -0.00940
Cu2 0.01053 0.00367 -0.00632
Cu3 0.00217 0.00141 0.00004
Cu4 0.00146 0.00007 -0.00127
Cu5 0.00253 -0.00011 0.00178
Cu6 -0.00105 0.00046 0.00170
Cu7 -0.00044 -0.00123 -0.00002
Cu8 0.00328 -0.00021 -0.00313
Cu9 0.00397 0.00190 -0.00112

Al1 moved by -0.00569 -0.01388 -0.00001
B1 -0.00188 -0.00204 0.00099
B2 0.00270 0.00095 -0.00131
Al1 0.08205 0.21776 0.00274
Al2 -0.00366 -0.00787 0.00255
Al3 -0.00083 0.00145 -0.00126
P1 -0.00005 -0.01145 0.00239
P2 0.00194 -0.00146 -0.00113
Cl1 0.00042 -0.00255 0.00018
Cl2 0.00094 0.00192 -0.00291
Cl3 -0.00054 0.00387 0.00140
Cl4 0.00202 0.00544 0.00012
Cl5 0.02329 -0.11659 -0.02316
Cl6 0.00851 -0.02672 0.03257
Cl7 -0.02253 -0.00565 0.01876
Cl8 -0.08015 -0.05744 -0.04585
Cl9 -0.00209 0.00289 -0.00132
Cl10 -0.00037 -0.00180 -0.00248
Cl11 0.00045 -0.00065 -0.00099
Cl12 0.00251 0.00307 -0.00096
Cl13 0.00178 -0.00001 0.00020
Cl14 0.00112 0.00076 -0.00181
Cl15 0.00182 -0.00185 -0.00006
Cl16 0.00004 0.00002 -0.00045
Cl17 -0.00086 0.00081 0.00131
Cl18 -0.00050 -0.00011 0.00048
Cl19 0.00003 -0.00166 0.00023
Cl20 0.00003 0.00023 0.00085
Cl21 -0.00039 -0.00395 -0.00172
Cl22 0.00138 0.00236 -0.00178
Cl23 0.00114 0.00117 0.00216
Cl24 0.00105 0.00185 0.00134
Cl25 0.00158 -0.00071 -0.00180
Cl26 -0.00093 -0.00007 -0.00082
Cl27 0.00019 0.00103 0.00039
Cl28 -0.00023 0.00113 0.00023
Cl29 0.00060 0.00072 -0.00069
Cl30 -0.00085 0.00280 -0.00390
Cl31 -0.00009 0.00065 -0.00149
Cl32 -0.00281 0.00003 -0.00161
Cl33 -0.00106 -0.00150 -0.00029
Cl34 -0.00258 -0.00293 0.00053
Cl35 -0.00163 -0.00127 0.00124
Cl36 -0.00031 -0.00171 0.00027
Co1 -0.00047 0.00133 -0.00001
Co2 -0.00258 0.00285 0.00269
Cu1 0.00283 -0.00571 0.01061
Cu2 -0.01068 -0.00129 0.00704
Cu3 0.00202 -0.00061 0.00041
Cu4 0.00119 -0.00032 -0.00063
Cu5 -0.00298 -0.00056 0.00105
Cu6 -0.00092 0.00055 0.00100
Cu7 -0.00161 -0.00158 -0.00192
Cu8 0.00317 -0.00086 0.00049
Cu9 -0.00121 0.00533 0.00613

Al1 moved by 0.00583 0.00437 0.01311
B1 -0.00123 0.00147 0.00548
B2 0.00333 0.00184 0.00652
Al1 -0.07732 -0.06658 -0.20772
Al2 -0.00142 -0.00089 -0.00031
Al3 -0.00136 -0.00040 -0.00171
P1 -0.00346 0.00563 -0.00310
P2 -0.00055 -0.00330 -0.00033
Cl1 0.00089 -0.00187 0.00379
Cl2 0.00316 -0.00069 0.00256
Cl3 0.00056 0.00216 0.00191
Cl4 -0.00209 -0.00183 0.00028
Cl5 -0.00720 0.04555 0.01829
Cl6 0.03376 -0.04212 0.09535
Cl7 -0.02648 0.00968 0.04083
Cl8 0.08129 0.05087 0.05976
Cl9 -0.00170 -0.00022 -0.00172
Cl10 -0.00082 -0.00220 -0.00040
Cl11 -0.00077 -0.00168 -0.00030
Cl12 0.00004 0.00132 0.00169
Cl13 0.00267 -0.00221 -0.00114
Cl14 0.00085 0.00051 -0.00314
Cl15 0.00268 -0.00260 -0.00143
Cl16 -0.00153 -0.00127 -0.00147
Cl17 -0.00026 0.00033 0.00182
Cl18 -0.00062 0.00042 -0.00011
Cl19 0.00019 -0.00026 0.00006
Cl20 0.00129 0.00114 0.00130
Cl21 -0.00160 -0.00112 -0.00087
Cl22 0.00066 0.00237 -0.00156
Cl23 -0.00645 0.00047 0.00276
Cl24 0.00083 0.00176 0.00201
Cl25 0.00156 -0.00120 -0.00163
Cl26 -0.00016 0.00179 0.00032
Cl27 0.00193 0.00220 0.00031
Cl28 0.00247 0.00272 0.00178
Cl29 0.00098 -0.00001 -0.00051
Cl30 0.00085 -0.00228 -0.00065
Cl31 0.00032 0.00007 -0.00264
Cl32 -0.00216 -0.00044 -0.00108
Cl33 -0.00095 -0.00237 -0.00113
Cl34 -0.00293 -0.00141 -0.00325
Cl35 -0.00020 -0.00205 -0.00133
Cl36 -0.00192 -0.00276 -0.00182
Co1 0.00362 -0.00185 -0.00297
Co2 -0.00159 0.00403 0.00216
Cu1 -0.00288 0.00109 -0.00510
Cu2 0.00933 0.00207 -0.01057
Cu3 0.00183 0.00123 0.00035
Cu4 0.00237 0.00037 0.00025
Cu5 -0.00357 -0.00351 -0.00192
Cu6 -0.00176 0.00167 0.00086
Cu7 -0.00094 -0.00086 0.00006
Cu8 0.00216 0.00003 -0.00107
Cu9 -0.00569 0.00522 0.01046

Al1 moved by -0.00583 -0.00437 -0.01311
B1 -0.00257 -0.00575 -0.00103
B2 0.00110 -0.00105 -0.00294
Al1 0.08295 0.07559 0.20335
Al2 -0.00125 -0.00264 0.00050
Al3 -0.00199 0.00287 0.00053
P1 0.00478 -0.00848 0.00253
P2 -0.00015 0.00198 -0.00085
Cl1 -0.00308 -0.00374 0.00121
Cl2 0.00021 0.00187 -0.00398
Cl3 -0.00161 0.00353 0.00171
Cl4 0.00021 0.00390 0.00023
Cl5 0.00737 -0.04770 -0.02063
Cl6 -0.03274 0.03792 -0.09151
Cl7 0.02657 -0.00741 -0.03809
Cl8 -0.08514 -0.05487 -0.05970
Cl9 -0.00165 0.00095 -0.00088
Cl10 -0.00108 -0.00382 -0.00173
Cl11 -0.00058 -0.00113 -0.00007
Cl12 0.00092 0.00125 -0.00019
Cl13 0.00155 0.00233 0.00052
Cl14 0.00130 0.00114 -0.00097
Cl15 0.00112 -0.00110 0.00070
Cl16 0.00128 0.00151 0.00005
Cl17 -0.00063 0.00015 -0.00027
Cl18 0.00039 -0.00102 0.00074
Cl19 0.00036 -0.00134 0.00011
Cl20 0.00007 -0.00021 0.00091
Cl21 -0.00025 -0.00299 -0.00417
Cl22 0.00104 0.00210 -0.00178
Cl23 0.00177 0.00132 0.00129
Cl24 0.00217 0.00256 -0.00112
Cl25 0.00175 -0.00170 -0.00185
Cl26 -0.00008 0.00017 -0.00172
Cl27 -0.00112 0.00048 0.00007
Cl28 0.00140 0.00112 0.00006
Cl29 -0.00005 0.00117 0.00021
Cl30 -0.00072 0.00178 -0.00268
Cl31 -0.00141 0.00077 0.00318
Cl32 -0.00299 -0.00027 -0.00054
Cl33 -0.00103 0.00006 0.00029
Cl34 -0.00248 -0.00280 0.00109
Cl35 -0.00142 -0.00065 0.00153
Cl36 -0.00008 -0.00001 0.00147
Co1 -0.00181 0.00044 0.00128
Co2 -0.00069 0.00345 -0.00016
Cu1 0.00066 -0.00214 0.00636
Cu2 -0.00948 0.00030 0.01131
Cu3 0.00235 -0.00043 0.00010
Cu4 0.00028 -0.00062 -0.00214
Cu5 0.00313 0.00289 0.00474
Cu6 -0.00022 -0.00066 0.00185
Cu7 -0.00111 -0.00196 -0.00200
Cu8 0.00429 -0.00110 -0.00156
Cu9 0.00839 0.00201 -0.00540

Al2 moved by 0.01500 0.00000 0.00001
B1 -0.00344 0.00171 0.00022
B2 0.00163 -0.00151 0.00266
Al1 -0.00117 0.00436 -0.00112
Al2 -0.22003 -0.00297 -0.00424
Al3 0.00671 -0.00226 -0.00180
P1 -0.00202 -0.00101 0.00085
P2 -0.00096 0.00016 -0.00082
Cl1 -0.00205 -0.00299 0.00296
Cl2 0.00221 0.00060 -0.00131
Cl3 0.00151 0.00230 0.00171
Cl4 -0.00051 0.00109 -0.00036
Cl5 0.00113 -0.00300 0.00053
Cl6 0.00017 -0.00100 -0.00024
Cl7 0.00173 0.00114 0.00158
Cl8 0.00095 -0.00061 0.00112
Cl9 0.01413 -0.02918 -0.00673
Cl10 0.02025 -0.01845 0.03747
Cl11 0.07858 -0.01037 -0.06965
Cl12 0.08836 0.05748 0.04258
Cl13 0.00307 -0.00261 -0.00014
Cl14 0.00184 -0.00159 -0.00087
Cl15 0.00221 -0.00240 -0.00027
Cl16 0.00085 -0.00102 -0.00131
Cl17 -0.00119 0.00016 0.00117
Cl18 -0.00045 -0.00116 0.00099
Cl19 0.00080 -0.00100 -0.00074
Cl20 0.00053 0.00033 0.00148
Cl21 -0.00109 -0.00124 -0.00250
Cl22 0.00062 0.00164 -0.00009
Cl23 -0.00300 0.00128 0.00269
Cl24 0.00145 0.00258 0.00106
Cl25 -0.00090 0.00086 -0.00299
Cl26 -0.00137 0.00157 -0.00100
Cl27 -0.00173 0.00213 -0.00031
Cl28 -0.00245 0.00213 0.00277
Cl29 -0.00020 0.00132 -0.00060
Cl30 -0.00252 0.00211 -0.00124
Cl31 -0.00136 0.00170 -0.00060
Cl32 -0.00492 -0.00145 -0.00090
Cl33 -0.00109 0.00011 -0.00057
Cl34 -0.00279 -0.00173 -0.00186
Cl35 -0.00046 -0.00119 0.00007
Cl36 -0.00077 -0.00077 -0.00021
Co1 0.00080 -0.00146 -0.00268
Co2 0.00067 0.00528 -0.00091
Cu1 0.00687 -0.00048 -0.00573
Cu2 0.00044 0.00111 -0.00022
Cu3 0.01044 0.00593 0.00318
Cu4 0.00142 -0.00216 0.00143
Cu5 0.00004 -0.00436 0.00144
Cu6 0.00013 -0.00015 0.00155
Cu7 -0.00049 -0.00254 -0.00118
Cu8 0.00561 -0.00146 0.00005
Cu9 0.00181 0.00307 0.00363

Al2 moved by -0.01500 0.00000 -0.00001
B1 -0.00040 -0.00595 0.00419
B2 0.00284 0.00230 0.00090
Al1 0.00240 -0.00213 -0.00035
Al2 0.21829 0.00447 0.01180
Al3 -0.01005 0.00468 0.00062
P1 0.00331 -0.00183 -0.00143
P2 0.00023 -0.00149 -0.00035
Cl1 -0.00017 -0.00262 0.00206
Cl2 0.00116 0.00058 -0.00010
Cl3 -0.00256 0.00339 0.00192
Cl4 -0.00137 0.00097 0.00089
Cl5 -0.00063 0.00076 -0.00240
Cl6 -0.00033 0.00012 -0.00091
Cl7 -0.00212 0.00104 0.00087
Cl8 0.00085 0.00019 0.00088
Cl9 -0.01704 0.02971 0.00401
Cl10 -0.02265 0.01226 -0.03944
Cl11 -0.07636 0.00707 0.06475
Cl12 -0.09188 -0.05908 -0.04399
Cl13 0.00116 0.00270 -0.00047
Cl14 0.00032 0.00322 -0.00322
Cl15 0.00160 -0.00132 -0.00047
Cl16 -0.00108 0.00125 -0.00011
Cl17 0.00032 0.00031 0.00039
Cl18 0.00022 0.00057 -0.00036
Cl19 -0.00023 -0.00059 0.00092
Cl20 0.00083 0.00060 0.00073
Cl21 -0.00074 -0.00290 -0.00254
Cl22 0.00108 0.00284 -0.00324
Cl23 -0.00169 0.00051 0.00136
Cl24 0.00155 0.00172 -0.00019
Cl25 0.00421 -0.00374 -0.00049
Cl26 0.00114 0.00040 -0.00040
Cl27 0.00254 0.00056 0.00068
Cl28 0.00632 0.00173 -0.00092
Cl29 0.00113 -0.00017 0.00031
Cl30 0.00267 -0.00265 -0.00209
Cl31 0.00026 -0.00087 0.00113
Cl32 -0.00021 0.00073 -0.00071
Cl33 -0.00090 -0.00241 -0.00027
Cl34 -0.00263 -0.00247 -0.00030
Cl35 -0.00118 -0.00150 0.00015
Cl36 -0.00124 -0.00200 -0.00014
Co1 0.00101 0.00009 0.00101
Co2 -0.00296 0.00220 0.00288
Cu1 -0.00909 -0.00054 0.00695
Cu2 -0.00055 0.00125 0.00094
Cu3 -0.00627 -0.00511 -0.00272
Cu4 0.00127 0.00189 -0.00326
Cu5 -0.00046 0.00382 0.00142
Cu6 -0.00210 0.00115 0.00116
Cu7 -0.00156 -0.00026 -0.00076
Cu8 0.00083 0.00039 -0.00271
Cu9 0.00090 0.00418 0.00142

Al2 moved by 0.00569 0.01388 0.00001
B1 0.00002 0.00377 0.00091
B2 0.00174 0.00074 -0.00136
Al1 0.00360 0.00697 -0.00312
Al2 -0.08362 -0.22045 -0.00813
Al3 0.00087 -0.00125 -0.00266
P1 -0.00014 -0.00085 0.00404
P2 -0.00089 -0.00059 0.00188
Cl1 -0.00119 -0.00306 0.00256
Cl2 0.00172 0.00075 -0.00222
Cl3 0.00022 0.00298 0.00126
Cl4 -0.00067 0.00132 -0.00059
Cl5 -0.00022 -0.00352 0.00073
Cl6 -0.00023 -0.00153 0.00075
Cl7 -0.00092 -0.00011 0.00259
Cl8 -0.00096 -0.00170 0.00066
Cl9 -0.02215 0.11054 0.02304
Cl10 -0.00765 0.01905 -0.03136
Cl11 0.02338 0.00623 -0.01841
Cl12 0.08285 0.06917 0.04426
Cl13 0.00253 -0.00290 -0.00032
Cl14 0.00105 -0.00019 -0.00074
Cl15 0.00079 -0.00234 0.00053
Cl16 -0.00275 -0.00174 -0.00014
Cl17 -0.00047 -0.00054 0.00075
Cl18 -0.00088 0.00076 -0.00010
Cl19 0.00065 -0.00101 -0.00054
Cl20 0.00050 0.00060 0.00051
Cl21 -0.00051 -0.00294 -0.00236
Cl22 0.00109 0.00211 -0.00116
Cl23 -0.00135 0.00051 0.00126
Cl24 0.00161 0.00211 0.00059
Cl25 0.00128 0.00069 -0.00238
Cl26 -0.00047 0.00102 -0.00015
Cl27 0.00064 0.00128 -0.00012
Cl28 -0.00150 0.00198 0.00237
Cl29 0.00036 0.00048 -0.00040
Cl30 -0.00009 0.00285 -0.00173
Cl31 0.00122 0.00220 0.00221
Cl32 -0.00242 -0.00028 -0.00103
Cl33 -0.00060 -0.00180 -0.00016
Cl34 -0.00202 -0.00245 0.00194
Cl35 -0.00138 -0.00120 0.00086
Cl36 -0.00061 -0.00120 0.00034
Co1 -0.00074 0.00049 -0.00088
Co2 -0.00070 0.00370 0.00036
Cu1 0.00738 -0.00213 -0.00637
Cu2 0.00045 0.00168 0.00076
Cu3 0.00467 0.00055 0.00069
Cu4 -0.00358 0.00423 -0.01195
Cu5 -0.00181 0.00216 0.00036
Cu6 -0.00086 0.00051 0.00170
Cu7 -0.00183 -0.00025 -0.00094
Cu8 0.00302 -0.00128 -0.00061
Cu9 0.00154 0.00388 0.00202

Al2 moved by -0.00569 -0.01388 -0.00001
B1 -0.00382 -0.00800 0.00351
B2 0.00272 0.00006 0.00491
Al1 -0.00241 -0.00472 0.00169
Al2 0.08954 0.21316 0.00989
Al3 -0.00423 0.00372 0.00146
P1 0.00141 -0.00198 -0.00460
P2 0.00016 -0.00072 -0.00307
Cl1 -0.00103 -0.00256 0.00245
Cl2 0.00166 0.00043 0.00080
Cl3 -0.00126 0.00270 0.00235
Cl4 -0.00119 0.00076 0.00110
Cl5 0.00074 0.00127 -0.00260
Cl6 0.00008 0.00064 -0.00191
Cl7 0.00054 0.00229 -0.00016
Cl8 0.00277 0.00128 0.00133
Cl9 0.01631 -0.10329 -0.02429
Cl10 0.00582 -0.02459 0.02904
Cl11 -0.02518 -0.00933 0.01831
Cl12 -0.08755 -0.06958 -0.04575
Cl13 0.00170 0.00299 -0.00030
Cl14 0.00110 0.00183 -0.00335
Cl15 0.00300 -0.00137 -0.00126
Cl16 0.00249 0.00197 -0.00127
Cl17 -0.00041 0.00100 0.00082
Cl18 0.00066 -0.00136 0.00074
Cl19 -0.00009 -0.00058 0.00072
Cl20 0.00087 0.00033 0.00170
Cl21 -0.00133 -0.00120 -0.00267
Cl22 0.00061 0.00237 -0.00218
Cl23 -0.00334 0.00128 0.00279
Cl24 0.00138 0.00220 0.00028
Cl25 0.00205 -0.00358 -0.00108
Cl26 0.00024 0.00094 -0.00124
Cl27 0.00016 0.00138 0.00050
Cl28 0.00536 0.00186 -0.00052
Cl29 0.00056 0.00068 0.00010
Cl30 0.00026 -0.00337 -0.00160
Cl31 -0.00229 -0.00136 -0.00167
Cl32 -0.00271 -0.00043 -0.00059
Cl33 -0.00139 -0.00050 -0.00068
Cl34 -0.00340 -0.00174 -0.00409
Cl35 -0.00025 -0.00149 -0.00063
Cl36 -0.00140 -0.00157 -0.00069
Co1 0.00255 -0.00187 -0.00079
Co2 -0.00159 0.00377 0.00163
Cu1 -0.00965 0.00110 0.00760
Cu2 -0.00057 0.00068 -0.00003
Cu3 -0.00055 0.00020 -0.00023
Cu4 0.00619 -0.00447 0.01005
Cu5 0.00143 -0.00271 0.00248
Cu6 -0.00110 0.00048 0.00100
Cu7 -0.00022 -0.00257 -0.00100
Cu8 0.00343 0.00021 -0.00202
Cu9 0.00117 0.00337 0.00304

Al2 moved by 0.00583 0.00437 0.01311
B1 -0.00290 -0.00042 0.00172
B2 0.00035 0.00120 0.00112
Al1 -0.00077 0.00226 -0.00065
Al2 -0.09281 -0.07293 -0.22048
Al3 0.00442 0.00071 -0.00336
P1 -0.00009 0.00335 0.00488
P2 0.00060 0.00355 0.00465
Cl1 -0.00090 -0.00314 0.00164
Cl2 0.00137 0.00055 -0.00334
Cl3 0.00194 0.00169 0.00070
Cl4 -0.00256 -0.00127 -0.00013
Cl5 0.00114 -0.00229 0.00111
Cl6 0.00003 -0.00066 -0.00088
Cl7 0.00196 0.00271 0.00208
Cl8 0.00072 -0.00057 0.00102
Cl9 -0.00696 0.04570 0.01970
Cl10 0.03539 -0.04028 0.11018
Cl11 -0.02624 0.00743 0.04180
Cl12 0.08226 0.06213 0.05448
Cl13 0.00266 -0.00077 -0.00014
Cl14 0.00174 0.00145 -0.00119
Cl15 0.00201 -0.00206 -0.00045
Cl16 -0.00078 -0.00025 0.00037
Cl17 0.00026 -0.00211 0.00154
Cl18 -0.00127 0.00063 -0.00150
Cl19 0.00080 -0.00123 -0.00102
Cl20 -0.00035 -0.00076 0.00101
Cl21 -0.00217 0.00128 -0.00347
Cl22 0.00060 0.00273 -0.00278
Cl23 -0.00219 0.00102 0.00205
Cl24 0.00174 0.00280 0.00061
Cl25 0.00084 -0.00094 0.00008
Cl26 -0.00088 0.00081 -0.00030
Cl27 -0.00295 0.00174 0.00176
Cl28 -0.00274 0.00160 0.00294
Cl29 0.00027 0.00110 -0.00013
Cl30 -0.00087 0.00169 -0.00068
Cl31 -0.00014 0.00231 0.00107
Cl32 -0.00092 0.00049 -0.00131
Cl33 -0.00056 -0.00207 -0.00031
Cl34 -0.00215 -0.00228 0.00054
Cl35 0.00011 -0.00157 -0.00014
Cl36 -0.00048 -0.00111 -0.00007
Co1 0.00128 -0.00376 -0.00038
Co2 -0.00134 0.00318 0.00262
Cu1 0.00690 -0.00107 -0.00785
Cu2 0.00020 0.00142 0.00081
Cu3 -0.00159 -0.00274 -0.00352
Cu4 -0.00092 0.00014 -0.00792
Cu5 0.00286 -0.01123 -0.00030
Cu6 -0.00081 -0.00015 0.00121
Cu7 -0.00122 -0.00173 -0.00142
Cu8 0.00366 -0.00159 -0.00157
Cu9 0.00146 0.00331 0.00360

Al2 moved by -0.00583 -0.00437 -0.01311
B1 -0.00091 -0.00383 0.00273
B2 0.00411 -0.00041 0.00245
Al1 0.00198 0.00000 -0.00081
Al2 0.09370 0.07644 0.21700
Al3 -0.00776 0.00174 0.00216
P1 0.00135 -0.00613 -0.00542
P2 -0.00131 -0.00493 -0.00583
Cl1 -0.00131 -0.00248 0.00337
Cl2 0.00200 0.00062 0.00191
Cl3 -0.00296 0.00398 0.00291
Cl4 0.00068 0.00332 0.00065
Cl5 -0.00061 0.00005 -0.00299
Cl6 -0.00019 -0.00022 -0.00027
Cl7 -0.00232 -0.00050 0.00036
Cl8 0.00108 0.00015 0.00098
Cl9 0.00321 -0.04463 -0.02273
Cl10 -0.03554 0.03067 -0.10675
Cl11 0.02547 -0.01014 -0.04201
Cl12 -0.08679 -0.06340 -0.05465
Cl13 0.00157 0.00086 -0.00048
Cl14 0.00041 0.00020 -0.00292
Cl15 0.00180 -0.00165 -0.00029
Cl16 0.00053 0.00049 -0.00178
Cl17 -0.00115 0.00260 0.00001
Cl18 0.00104 -0.00123 0.00212
Cl19 -0.00025 -0.00035 0.00120
Cl20 0.00171 0.00169 0.00120
Cl21 0.00034 -0.00541 -0.00156
Cl22 0.00109 0.00174 -0.00056
Cl23 -0.00249 0.00076 0.00200
Cl24 0.00125 0.00151 0.00026
Cl25 0.00245 -0.00196 -0.00355
Cl26 0.00065 0.00116 -0.00108
Cl27 0.00373 0.00095 -0.00136
Cl28 0.00660 0.00224 -0.00109
Cl29 0.00065 0.00006 -0.00017
Cl30 0.00101 -0.00221 -0.00265
Cl31 -0.00093 -0.00149 -0.00054
Cl32 -0.00421 -0.00121 -0.00031
Cl33 -0.00142 -0.00024 -0.00053
Cl34 -0.00327 -0.00192 -0.00270
Cl35 -0.00174 -0.00112 0.00035
Cl36 -0.00153 -0.00166 -0.00029
Co1 0.00054 0.00237 -0.00129
Co2 -0.00095 0.00430 -0.00062
Cu1 -0.00917 0.00005 0.00910
Cu2 -0.00032 0.00094 -0.00008
Cu3 0.00572 0.00354 0.00397
Cu4 0.00359 -0.00040 0.00605
Cu5 -0.00324 0.01060 0.00314
Cu6 -0.00115 0.00114 0.00149
Cu7 -0.00083 -0.00108 -0.00052
Cu8 0.00278 0.00051 -0.00106
Cu9 0.00125 0.00394 0.00146

Al3 moved by 0.01500 0.00000 0.00001
B1 -0.00187 -0.00449 0.00342
B2 0.00248 0.00026 0.00193
Al1 0.00729 -0.00254 -0.00212
Al2 0.00705 -0.00243 0.00353
Al3 -0.21836 0.01724 0.00181
P1 0.00215 -0.00245 -0.00206
P2 -0.00101 -0.00119 0.00194
Cl1 -0.00107 -0.00262 0.00226
Cl2 0.00192 0.00077 -0.00003
Cl3 -0.00156 0.00318 0.00224
Cl4 -0.00097 0.00142 0.00056
Cl5 -0.00196 0.00105 -0.00170
Cl6 -0.00089 0.00026 -0.00096
Cl7 -0.00391 0.00136 0.00320
Cl8 -0.00041 0.00040 0.00034
Cl9 -0.00272 0.00114 -0.00157
Cl10 -0.00365 -0.00091 -0.00292
Cl11 -0.00302 -0.00080 -0.00030
Cl12 -0.00397 -0.00039 0.00000
Cl13 0.00213 0.00158 -0.00055
Cl14 0.00073 0.00145 -0.00341
Cl15 0.00209 -0.00169 -0.00033
Cl16 -0.00004 0.00057 -0.00069
Cl17 -0.00010 0.00010 0.00047
Cl18 0.00054 0.00073 -0.00013
Cl19 0.00079 -0.00020 -0.00002
Cl20 0.00060 0.00033 0.00009
Cl21 -0.00032 -0.00324 -0.00060
Cl22 0.00141 0.00211 -0.00117
Cl23 -0.00078 0.00002 0.00289
Cl24 0.00192 0.00185 0.00043
Cl25 0.02188 -0.03754 -0.00677
Cl26 0.02032 -0.01235 0.03893
Cl27 0.06796 0.04424 0.03616
Cl28 0.09479 -0.01281 -0.07368
Cl29 0.00063 -0.00148 -0.00001
Cl30 0.00027 -0.00428 -0.00134
Cl31 -0.00056 0.00016 0.00026
Cl32 -0.00118 -0.00070 -0.00123
Cl33 -0.00046 -0.00089 -0.00034
Cl34 -0.00222 -0.00219 -0.00216
Cl35 -0.00083 -0.00143 -0.00009
Cl36 -0.00099 -0.00128 -0.00013
Co1 -0.00028 0.00166 -0.00138
Co2 -0.00233 0.00328 0.00116
Cu1 0.00818 0.00490 0.00402
Cu2 -0.00138 0.00030 0.00061
Cu3 0.00228 -0.00148 0.00384
Cu4 0.00171 -0.00021 -0.00061
Cu5 0.00809 0.00000 -0.00432
Cu6 -0.00185 0.00141 0.00105
Cu7 -0.00280 0.00290 -0.00048
Cu8 0.00275 0.00127 -0.00260
Cu9 0.00158 0.00365 0.00255

Al3 moved by -0.01500 0.00000 -0.00001
B1 -0.00191 0.00024 0.00104
B2 0.00196 0.00052 0.00162
Al1 -0.00608 0.00477 0.00068
Al2 -0.00970 -0.00105 -0.00340
Al3 0.21394 -0.01084 0.00492
P1 -0.00083 -0.00036 0.00150
P2 0.00030 -0.00016 -0.00315
Cl1 -0.00114 -0.00301 0.00276
Cl2 0.00144 0.00041 -0.00139
Cl3 0.00050 0.00250 0.00138
Cl4 -0.00091 0.00063 -0.00004
Cl5 0.00248 -0.00329 -0.00016
Cl6 0.00074 -0.00114 -0.00020
Cl7 0.00354 0.00083 -0.00075
Cl8 0.00221 -0.00080 0.00164
Cl9 -0.00063 -0.00042 -0.00102
Cl10 0.00175 -0.00513 0.00081
Cl11 0.00165 -0.00203 -0.00006
Cl12 0.00492 0.00295 0.00152
Cl13 0.00209 -0.00148 -0.00007
Cl14 0.00141 0.00020 -0.00071
Cl15 0.00171 -0.00202 -0.00041
Cl16 -0.00021 -0.00034 -0.00072
Cl17 -0.00078 0.00037 0.00108
Cl18 -0.00076 -0.00133 0.00076
Cl19 -0.00024 -0.00139 0.00021
Cl20 0.00078 0.00061 0.00213
Cl21 -0.00153 -0.00086 -0.00446
Cl22 0.00028 0.00236 -0.00217
Cl23 -0.00390 0.00176 0.00115
Cl24 0.00109 0.00247 0.00045
Cl25 -0.01817 0.03489 0.00325
Cl26 -0.02124 0.01441 -0.04073
Cl27 -0.07058 -0.04499 -0.03823
Cl28 -0.08614 0.01581 0.07046
Cl29 0.00029 0.00263 -0.00028
Cl30 -0.00013 0.00374 -0.00198
Cl31 -0.00053 0.00069 0.00027
Cl32 -0.00395 -0.00003 -0.00039
Cl33 -0.00151 -0.00142 -0.00048
Cl34 -0.00319 -0.00200 0.00002
Cl35 -0.00080 -0.00126 0.00031
Cl36 -0.00101 -0.00148 -0.00022
Co1 0.00211 -0.00306 -0.00030
Co2 0.00007 0.00421 0.00084
Cu1 -0.01044 -0.00591 -0.00280
Cu2 0.00126 0.00207 0.00013
Cu3 0.00193 0.00227 -0.00332
Cu4 0.00094 -0.00004 -0.00129
Cu5 -0.00848 -0.00063 0.00717
Cu6 -0.00012 -0.00041 0.00165
Cu7 0.00073 -0.00569 -0.00146
Cu8 0.00369 -0.00234 -0.00005
Cu9 0.00113 0.00359 0.00250

Al3 moved by 0.00569 0.01388 0.00001
B1 -0.00325 -0.00157 -0.00120
B2 0.00206 0.00034 0.00338
Al1 0.00304 -0.00042 -0.00289
Al2 -0.00137 -0.00319 0.00267
Al3 -0.06654 -0.19276 0.00645
P1 -0.00281 0.00022 -0.00010
P2 -0.00032 -0.00243 0.00304
Cl1 -0.00176 -0.00312 0.00317
Cl2 0.00216 0.00026 -0.00061
Cl3 0.00178 0.00267 0.00157
Cl4 -0.00052 0.00118 0.00045
Cl5 -0.00006 0.00023 -0.00117
Cl6 -0.00034 -0.00047 -0.00003
Cl7 -0.00320 0.00100 0.00279
Cl8 0.00065 -0.00014 0.00121
Cl9 -0.00179 0.00031 -0.00148
Cl10 -0.00179 0.00020 -0.00207
Cl11 0.00143 0.00011 0.00038
Cl12 0.00028 0.00141 0.00039
Cl13 0.00266 -0.00098 0.00004
Cl14 0.00206 -0.00019 0.00087
Cl15 0.00174 -0.00216 0.00031
Cl16 0.00068 0.00037 -0.00024
Cl17 -0.00047 0.00080 0.00053
Cl18 0.00049 0.00096 -0.00049
Cl19 0.00140 -0.00052 0.00032
Cl20 0.00026 -0.00001 0.00068
Cl21 -0.00148 -0.00381 -0.00056
Cl22 0.00161 0.00197 -0.00020
Cl23 -0.00222 -0.00070 0.00318
Cl24 0.00020 0.00046 -0.00026
Cl25 -0.02409 0.10039 0.01250
Cl26 -0.00440 0.02212 -0.03324
Cl27 0.06486 0.05773 0.03873
Cl28 0.02616 0.00741 -0.01731
Cl29 0.00045 -0.00133 -0.00001
Cl30 -0.00124 -0.00234 -0.00070
Cl31 -0.00081 -0.00013 0.00060
Cl32 -0.00289 -0.00178 0.00198
Cl33 -0.00065 -0.00128 -0.00097
Cl34 -0.00242 -0.00222 -0.00209
Cl35 -0.00028 -0.00150 -0.00050
Cl36 -0.00117 -0.00137 -0.00041
Co1 0.00216 0.00379 -0.00233
Co2 -0.00217 0.00513 -0.00300
Cu1 0.00159 -0.00050 0.00115
Cu2 -0.00092 0.00116 -0.00049
Cu3 -0.00170 0.00389 -0.00923
Cu4 0.00107 0.00077 -0.00098
Cu5 0.00890 -0.00180 -0.00488
Cu6 -0.00055 0.00262 0.00105
Cu7 -0.00168 0.00365 0.00005
Cu8 0.00382 0.00159 -0.00227
Cu9 0.00141 0.00399 0.00222

Al3 moved by -0.00569 -0.01388 -0.00001
B1 -0.00054 -0.00266 0.00564
B2 0.00238 0.00047 0.00015
Al1 -0.00185 0.00270 0.00144
Al2 -0.00130 -0.00034 -0.00250
Al3 0.07148 0.19217 -0.00499
P1 0.00412 -0.00305 -0.00045
P2 -0.00043 0.00107 -0.00421
Cl1 -0.00047 -0.00251 0.00185
Cl2 0.00120 0.00092 -0.00081
Cl3 -0.00283 0.00300 0.00204
Cl4 -0.00136 0.00088 0.00007
Cl5 0.00059 -0.00249 -0.00068
Cl6 0.00019 -0.00042 -0.00112
Cl7 0.00283 0.00118 -0.00035
Cl8 0.00114 -0.00029 0.00079
Cl9 -0.00156 0.00043 -0.00112
Cl10 -0.00010 -0.00624 -0.00007
Cl11 -0.00276 -0.00293 -0.00074
Cl12 0.00069 0.00117 0.00113
Cl13 0.00156 0.00107 -0.00066
Cl14 0.00009 0.00183 -0.00497
Cl15 0.00206 -0.00155 -0.00105
Cl16 -0.00094 -0.00014 -0.00118
Cl17 -0.00041 -0.00033 0.00102
Cl18 -0.00071 -0.00156 0.00112
Cl19 -0.00083 -0.00107 -0.00013
Cl20 0.00112 0.00094 0.00153
Cl21 -0.00036 -0.00031 -0.00450
Cl22 0.00008 0.00250 -0.00314
Cl23 -0.00245 0.00250 0.00084
Cl24 0.00281 0.00385 0.00113
Cl25 0.02472 -0.09768 -0.01531
Cl26 0.00412 -0.01945 0.03109
Cl27 -0.06896 -0.05798 -0.04119
Cl28 -0.02284 -0.00385 0.01944
Cl29 0.00048 0.00248 -0.00028
Cl30 0.00137 0.00182 -0.00261
Cl31 -0.00028 0.00098 -0.00007
Cl32 -0.00226 0.00106 -0.00358
Cl33 -0.00133 -0.00103 0.00014
Cl34 -0.00299 -0.00199 -0.00004
Cl35 -0.00135 -0.00119 0.00072
Cl36 -0.00083 -0.00139 0.00007
Co1 -0.00037 -0.00518 0.00068
Co2 -0.00010 0.00237 0.00498
Cu1 -0.00391 -0.00059 0.00006
Cu2 0.00082 0.00123 0.00122
Cu3 0.00588 -0.00307 0.00967
Cu4 0.00158 -0.00102 -0.00092
Cu5 -0.00932 0.00119 0.00774
Cu6 -0.00142 -0.00162 0.00165
Cu7 -0.00038 -0.00646 -0.00200
Cu8 0.00262 -0.00266 -0.00038
Cu9 0.00130 0.00326 0.00283

Al3 moved by 0.00583 0.00437 0.01311
B1 -0.00400 -0.00166 0.00211
B2 0.00277 0.00390 0.00458
Al1 0.00496 -0.00046 -0.00367
Al2 -0.00015 -0.00390 0.00006
Al3 -0.08142 -0.04544 -0.25068
P1 -0.00002 -0.00275 0.00064
P2 -0.00024 0.00185 0.00731
Cl1 -0.00135 -0.00181 0.00077
Cl2 0.00160 0.00075 -0.00109
Cl3 -0.00008 0.00302 0.00178
Cl4 -0.00046 0.00182 0.00028
Cl5 -0.00063 -0.00020 0.00054
Cl6 -0.00047 -0.00042 -0.00014
Cl7 -0.00400 0.00087 0.00339
Cl8 -0.00063 -0.00005 0.00170
Cl9 -0.00199 0.00107 -0.00127
Cl10 -0.00231 -0.00092 -0.00068
Cl11 -0.00017 -0.00028 0.00054
Cl12 0.00163 0.00192 0.00059
Cl13 0.00251 -0.00079 -0.00030
Cl14 0.00171 0.00017 -0.00098
Cl15 0.00288 -0.00203 -0.00080
Cl16 0.00071 0.00030 -0.00067
Cl17 -0.00018 -0.00076 0.00017
Cl18 0.00008 0.00070 -0.00112
Cl19 0.00296 0.00010 -0.00179
Cl20 -0.00193 -0.00068 0.00018
Cl21 0.00005 -0.00173 -0.00042
Cl22 0.00116 0.00242 -0.00157
Cl23 -0.00122 0.00088 0.00417
Cl24 0.00131 0.00171 0.00068
Cl25 -0.00322 0.02938 0.01422
Cl26 0.04041 -0.04432 0.15292
Cl27 0.06634 0.05182 0.05042
Cl28 -0.02445 0.01023 0.03822
Cl29 0.00015 -0.00073 -0.00026
Cl30 0.00003 -0.00065 -0.00009
Cl31 -0.00065 0.00006 -0.00022
Cl32 -0.00304 -0.00013 -0.00074
Cl33 -0.00052 -0.00327 -0.00113
Cl34 -0.00256 -0.00260 -0.00223
Cl35 -0.00017 -0.00195 -0.00083
Cl36 -0.00228 -0.00258 -0.00081
Co1 0.00033 -0.00044 -0.00178
Co2 -0.00229 0.00255 0.00276
Cu1 -0.00348 -0.00250 -0.00296
Cu2 -0.00015 -0.00046 -0.00068
Cu3 0.00088 0.00015 -0.00460
Cu4 0.00104 0.00070 -0.00068
Cu5 0.00784 -0.00159 -0.00661
Cu6 -0.00081 0.00140 0.00089
Cu7 -0.00191 0.00312 -0.00150
Cu8 0.00295 0.00033 -0.00176
Cu9 0.00248 0.00392 0.00314

Al3 moved by -0.00583 -0.00437 -0.01311
B1 0.00021 -0.00258 0.00235
B2 0.00169 -0.00314 -0.00102
Al1 -0.00375 0.00270 0.00221
Al2 -0.00253 0.00038 0.00013
Al3 0.08110 0.05579 0.24257
P1 0.00134 -0.00007 -0.00120
P2 -0.00051 -0.00318 -0.00845
Cl1 -0.00086 -0.00383 0.00425
Cl2 0.00176 0.00043 -0.00033
Cl3 -0.00099 0.00267 0.00185
Cl4 -0.00142 0.00024 0.00024
Cl5 0.00114 -0.00205 -0.00239
Cl6 0.00031 -0.00046 -0.00100
Cl7 0.00362 0.00131 -0.00095
Cl8 0.00243 -0.00037 0.00030
Cl9 -0.00136 -0.00033 -0.00133
Cl10 0.00041 -0.00512 -0.00146
Cl11 -0.00117 -0.00254 -0.00092
Cl12 -0.00065 0.00065 0.00092
Cl13 0.00171 0.00088 -0.00032
Cl14 0.00044 0.00148 -0.00313
Cl15 0.00092 -0.00168 0.00006
Cl16 -0.00096 -0.00007 -0.00075
Cl17 -0.00069 0.00122 0.00138
Cl18 -0.00030 -0.00130 0.00175
Cl19 -0.00238 -0.00168 0.00195
Cl20 0.00329 0.00160 0.00203
Cl21 -0.00186 -0.00238 -0.00465
Cl22 0.00053 0.00205 -0.00176
Cl23 -0.00346 0.00091 -0.00012
Cl24 0.00169 0.00260 0.00020
Cl25 0.00642 -0.03266 -0.01802
Cl26 -0.03888 0.04237 -0.14583
Cl27 -0.07037 -0.05282 -0.05183
Cl28 0.02853 -0.00626 -0.03589
Cl29 0.00077 0.00188 -0.00004
Cl30 0.00011 0.00015 -0.00323
Cl31 -0.00043 0.00079 0.00075
Cl32 -0.00211 -0.00059 -0.00089
Cl33 -0.00147 0.00100 0.00029
Cl34 -0.00286 -0.00161 0.00008
Cl35 -0.00147 -0.00073 0.00106
Cl36 0.00028 -0.00018 0.00045
Co1 0.00148 -0.00096 0.00010
Co2 0.00002 0.00494 -0.00076
Cu1 0.00115 0.00146 0.00418
Cu2 0.00004 0.00284 0.00141
Cu3 0.00333 0.00063 0.00509
Cu4 0.00160 -0.00096 -0.00122
Cu5 -0.00826 0.00099 0.00948
Cu6 -0.00116 -0.00041 0.00180
Cu7 -0.00015 -0.00592 -0.00043
Cu8 0.00349 -0.00140 -0.00088
Cu9 0.00023 0.00332 0.00192

P1 moved by 0.01500 0.00000 0.00001
B1 -0.00329 -0.00069 -0.00073
B2 0.00339 0.00209 -0.00011
Al1 -0.00461 0.00405 -0.00408
Al2 -0.00401 -0.00150 0.00035
Al3 -0.00016 -0.00312 -0.00059
P1 -0.28498 0.01131 -0.00659
P2 0.00807 -0.00299 0.00019
Cl1 -0.00315 -0.00556 0.00388
Cl2 0.03489 -0.00795 0.03593
Cl3 0.14116 -0.05591 -0.04779
Cl4 0.08310 0.08620 0.00902
Cl5 0.00127 -0.00260 -0.00107
Cl6 0.00106 -0.00251 0.00082
Cl7 0.00118 0.00094 0.00111
Cl8 0.00596 0.00344 -0.00277
Cl9 -0.00054 -0.00021 -0.00121
Cl10 0.00094 -0.00251 -0.00116
Cl11 -0.00015 -0.00141 -0.00040
Cl12 0.00109 0.00122 0.00052
Cl13 0.00240 -0.00046 -0.00012
Cl14 0.00238 -0.00003 -0.00072
Cl15 0.00124 -0.00156 0.00079
Cl16 0.00054 0.00026 -0.00031
Cl17 -0.00128 0.00285 0.00167
Cl18 -0.00109 0.00012 -0.00065
Cl19 -0.00034 -0.00033 0.00131
Cl20 -0.00238 -0.00170 0.00073
Cl21 -0.00134 -0.00164 -0.00253
Cl22 -0.00023 0.00361 -0.00138
Cl23 0.00236 -0.00119 0.00631
Cl24 -0.00076 0.00090 0.00038
Cl25 0.00090 0.00138 -0.00117
Cl26 -0.00070 0.00201 -0.00119
Cl27 0.00064 0.00204 0.00028
Cl28 0.00107 0.00237 0.00122
Cl29 0.00032 0.00076 -0.00031
Cl30 -0.00096 0.00025 -0.00327
Cl31 -0.00028 0.00016 -0.00002
Cl32 -0.00190 -0.00124 -0.00054
Cl33 -0.00094 -0.00179 0.00038
Cl34 -0.00277 -0.00271 -0.00019
Cl35 -0.00127 -0.00228 0.00148
Cl36 -0.00114 -0.00160 -0.00018
Co1 0.00458 -0.00099 0.00020
Co2 -0.00108 0.00353 -0.00240
Cu1 -0.00102 -0.00027 0.00166
Cu2 0.01566 -0.02659 0.01027
Cu3 0.00187 0.00023 -0.00064
Cu4 0.00141 0.00031 -0.00086
Cu5 -0.00010 -0.00059 0.00141
Cu6 -0.00009 0.00017 0.00092
Cu7 -0.00055 -0.00148 -0.00035
Cu8 0.00337 -0.00082 -0.00023
Cu9 0.00023 0.00407 0.00274

P1 moved by -0.01500 0.00000 -0.00001
B1 -0.00052 -0.00355 0.00517
B2 0.00106 -0.00129 0.00366
Al1 0.00583 -0.00175 0.00263
Al2 0.00131 -0.00201 -0.00021
Al3 -0.00315 0.00560 -0.00061
P1 0.28019 -0.00470 0.01217
P2 -0.00876 0.00165 -0.00136
Cl1 0.00097 -0.00013 0.00110
Cl2 -0.03184 0.00898 -0.03740
Cl3 -0.13276 0.05738 0.04639
Cl4 -0.08821 -0.08950 -0.00938
Cl5 -0.00075 0.00032 -0.00079
Cl6 -0.00121 0.00161 -0.00197
Cl7 -0.00155 0.00124 0.00133
Cl8 -0.00418 -0.00392 0.00477
Cl9 -0.00279 0.00094 -0.00135
Cl10 -0.00285 -0.00346 -0.00091
Cl11 -0.00120 -0.00141 0.00004
Cl12 -0.00011 0.00135 0.00100
Cl13 0.00183 0.00055 -0.00050
Cl14 -0.00023 0.00166 -0.00338
Cl15 0.00256 -0.00215 -0.00153
Cl16 -0.00079 -0.00002 -0.00111
Cl17 0.00037 -0.00237 -0.00012
Cl18 0.00086 -0.00072 0.00128
Cl19 0.00090 -0.00126 -0.00114
Cl20 0.00372 0.00263 0.00148
Cl21 -0.00050 -0.00248 -0.00252
Cl22 0.00193 0.00084 -0.00196
Cl23 -0.00715 0.00301 -0.00237
Cl24 0.00374 0.00341 0.00050
Cl25 0.00241 -0.00428 -0.00230
Cl26 0.00046 -0.00005 -0.00019
Cl27 0.00014 0.00063 0.00011
Cl28 0.00278 0.00148 0.00063
Cl29 0.00059 0.00040 0.00001
Cl30 0.00110 -0.00074 -0.00004
Cl31 -0.00081 0.00070 0.00056
Cl32 -0.00325 0.00052 -0.00108
Cl33 -0.00104 -0.00051 -0.00123
Cl34 -0.00264 -0.00150 -0.00195
Cl35 -0.00037 -0.00041 -0.00127
Cl36 -0.00087 -0.00116 -0.00018
Co1 -0.00277 -0.00039 -0.00189
Co2 -0.00116 0.00395 0.00442
Cu1 -0.00123 -0.00076 -0.00044
Cu2 -0.01554 0.02930 -0.00965
Cu3 0.00233 0.00058 0.00110
Cu4 0.00123 -0.00056 -0.00105
Cu5 -0.00029 -0.00003 0.00142
Cu6 -0.00187 0.00082 0.00177
Cu7 -0.00151 -0.00132 -0.00159
Cu8 0.00308 -0.00026 -0.00242
Cu9 0.00248 0.00317 0.00232

P1 moved by 0.00569 0.01388 0.00001
B1 -0.00337 -0.00271 0.00234
B2 0.00549 0.00437 -0.00206
Al1 0.00550 0.00947 0.00001
Al2 -0.00197 -0.00124 0.00489
Al3 -0.00207 0.00165 -0.00226
P1 -0.09262 -0.30717 0.01692
P2 0.00264 -0.00190 -0.00288
Cl1 -0.00271 0.00563 0.00463
Cl2 0.00687 0.02681 -0.00729
Cl3 0.00276 0.02881 0.00102
Cl4 0.10242 0.16591 0.01298
Cl5 0.00080 -0.00459 -0.00137
Cl6 -0.00087 -0.00207 -0.00056
Cl7 -0.00186 0.00003 0.00167
Cl8 -0.00182 0.00102 -0.00391
Cl9 -0.00191 0.00146 -0.00327
Cl10 0.00026 -0.00420 -0.00274
Cl11 0.00009 -0.00134 -0.00104
Cl12 0.00011 0.00091 0.00006
Cl13 0.00232 0.00000 -0.00011
Cl14 0.00133 0.00098 -0.00202
Cl15 0.00291 -0.00199 -0.00097
Cl16 0.00076 0.00045 -0.00074
Cl17 -0.00065 0.00094 0.00139
Cl18 -0.00026 -0.00005 0.00049
Cl19 0.00071 -0.00006 0.00165
Cl20 -0.00080 0.00073 0.00106
Cl21 -0.00056 -0.00319 -0.00279
Cl22 0.00169 0.00433 -0.00190
Cl23 0.00375 0.00149 0.00505
Cl24 0.00242 0.00307 0.00034
Cl25 0.00141 -0.00094 -0.00119
Cl26 0.00012 0.00016 0.00002
Cl27 0.00097 0.00082 0.00038
Cl28 0.00149 0.00166 0.00129
Cl29 0.00049 0.00102 0.00035
Cl30 -0.00155 0.00108 -0.00482
Cl31 -0.00064 0.00106 -0.00052
Cl32 -0.00294 0.00019 -0.00186
Cl33 -0.00103 -0.00329 0.00088
Cl34 -0.00273 -0.00348 0.00110
Cl35 -0.00296 -0.00225 0.00242
Cl36 -0.00258 -0.00260 -0.00051
Co1 -0.00163 -0.00118 0.00237
Co2 -0.00539 0.00185 0.00403
Cu1 -0.00070 0.00039 0.00135
Cu2 -0.02170 0.07535 -0.02746
Cu3 0.00174 0.00009 0.00005
Cu4 0.00188 -0.00044 0.00012
Cu5 -0.00048 0.00153 0.00138
Cu6 -0.00101 -0.00030 0.00131
Cu7 -0.00051 -0.00172 -0.00373
Cu8 0.00351 -0.00145 0.00040
Cu9 0.00286 0.00493 0.00405

P1 moved by -0.00569 -0.01388 -0.00001
B1 -0.00042 -0.00154 0.00213
B2 -0.00106 -0.00356 0.00563
Al1 -0.00423 -0.00715 -0.00146
Al2 -0.00070 -0.00226 -0.00475
Al3 -0.00126 0.00089 0.00105
P1 0.10723 0.31238 -0.01327
P2 -0.00345 0.00062 0.00168
Cl1 0.00042 -0.01113 0.00044
Cl2 -0.00373 -0.02561 0.00495
Cl3 -0.00454 -0.02291 0.00294
Cl4 -0.11477 -0.17616 -0.01438
Cl5 -0.00028 0.00231 -0.00048
Cl6 0.00071 0.00118 -0.00059
Cl7 0.00147 0.00214 0.00079
Cl8 0.00359 -0.00139 0.00580
Cl9 -0.00146 -0.00073 0.00069
Cl10 -0.00219 -0.00182 0.00064
Cl11 -0.00144 -0.00148 0.00068
Cl12 0.00086 0.00166 0.00147
Cl13 0.00190 0.00009 -0.00051
Cl14 0.00081 0.00067 -0.00210
Cl15 0.00090 -0.00172 0.00022
Cl16 -0.00102 -0.00021 -0.00068
Cl17 -0.00022 -0.00052 0.00016
Cl18 0.00004 -0.00056 0.00014
Cl19 -0.00013 -0.00154 -0.00148
Cl20 0.00219 0.00022 0.00116
Cl21 -0.00128 -0.00094 -0.00226
Cl22 0.00001 0.00015 -0.00146
Cl23 -0.00826 0.00024 -0.00093
Cl24 0.00061 0.00126 0.00053
Cl25 0.00191 -0.00201 -0.00229
Cl26 -0.00035 0.00178 -0.00139
Cl27 -0.00019 0.00184 0.00001
Cl28 0.00237 0.00218 0.00057
Cl29 0.00043 0.00015 -0.00064
Cl30 0.00172 -0.00157 0.00153
Cl31 -0.00045 -0.00020 0.00104
Cl32 -0.00222 -0.00088 0.00023
Cl33 -0.00094 0.00098 -0.00175
Cl34 -0.00268 -0.00072 -0.00325
Cl35 0.00134 -0.00042 -0.00223
Cl36 0.00057 -0.00017 0.00015
Co1 0.00338 -0.00022 -0.00401
Co2 0.00311 0.00558 -0.00198
Cu1 -0.00154 -0.00142 -0.00014
Cu2 0.01967 -0.06909 0.02643
Cu3 0.00246 0.00072 0.00041
Cu4 0.00077 0.00018 -0.00202
Cu5 0.00009 -0.00214 0.00145
Cu6 -0.00096 0.00129 0.00140
Cu7 -0.00155 -0.00110 0.00176
Cu8 0.00293 0.00037 -0.00305
Cu9 -0.00014 0.00232 0.00102

P1 moved by 0.00583 0.00437 0.01311
B1 -0.00211 -0.00310 0.00219
B2 0.00375 -0.00138 0.00030
Al1 -0.00122 0.00282 -0.00279
Al2 -0.00124 0.00210 0.00518
Al3 -0.00296 0.00100 0.00024
P1 -0.11461 -0.07617 -0.24460
P2 0.00387 -0.00531 -0.00342
Cl1 -0.00309 0.00417 0.01290
Cl2 0.04516 -0.01701 0.17028
Cl3 -0.00510 0.01470 0.02850
Cl4 0.06319 0.08770 0.02774
Cl5 0.00077 -0.00228 -0.00103
Cl6 0.00056 -0.00139 0.00137
Cl7 -0.00010 0.00072 0.00133
Cl8 -0.00024 -0.00238 0.00191
Cl9 -0.00198 -0.00047 -0.00316
Cl10 -0.00046 -0.00415 -0.00272
Cl11 0.00021 -0.00180 -0.00149
Cl12 -0.00058 -0.00004 -0.00053
Cl13 0.00218 0.00054 -0.00009
Cl14 0.00134 0.00082 -0.00237
Cl15 0.00199 -0.00196 -0.00028
Cl16 0.00017 0.00034 -0.00105
Cl17 -0.00017 0.00361 0.00152
Cl18 -0.00044 0.00023 0.00036
Cl19 -0.00040 0.00011 0.00171
Cl20 -0.00009 0.00000 0.00092
Cl21 -0.00089 -0.00227 -0.00234
Cl22 0.00166 0.00269 -0.00016
Cl23 0.00352 -0.00103 0.00495
Cl24 0.00175 0.00251 0.00063
Cl25 0.00172 -0.00116 -0.00220
Cl26 -0.00006 0.00113 -0.00081
Cl27 0.00101 0.00129 -0.00002
Cl28 0.00243 0.00167 0.00035
Cl29 0.00059 0.00031 -0.00041
Cl30 -0.00066 -0.00007 -0.00341
Cl31 -0.00158 -0.00143 -0.00208
Cl32 -0.00086 -0.00180 -0.00238
Cl33 -0.00096 0.00057 0.00063
Cl34 -0.00308 -0.00241 -0.00135
Cl35 -0.00114 -0.00139 0.00139
Cl36 -0.00075 -0.00066 0.00016
Co1 0.00149 -0.00106 -0.00153
Co2 -0.00431 0.00761 -0.00046
Cu1 -0.00083 0.00001 0.00178
Cu2 0.00639 -0.01045 0.00634
Cu3 0.00080 0.00035 0.00109
Cu4 0.00323 -0.00009 0.00147
Cu5 -0.00065 0.00085 0.00141
Cu6 -0.00082 0.00037 0.00174
Cu7 -0.00077 -0.00145 -0.00050
Cu8 0.00333 -0.00025 0.00081
Cu9 0.00106 0.00477 0.00201

P1 moved by -0.00583 -0.00437 -0.01311
B1 -0.00167 -0.00115 0.00227
B2 0.00072 0.00214 0.00324
Al1 0.00242 -0.00056 0.00132
Al2 -0.00139 -0.00570 -0.00498
Al3 -0.00039 0.00151 -0.00142
P1 0.11680 0.07893 0.22953
P2 -0.00459 0.00393 0.00220
Cl1 0.00086 -0.00977 -0.00786
Cl2 -0.03921 0.01660 -0.15851
Cl3 0.00355 -0.00880 -0.02430
Cl4 -0.06815 -0.08956 -0.02674
Cl5 -0.00025 0.00001 -0.00083
Cl6 -0.00070 0.00050 -0.00250
Cl7 -0.00027 0.00146 0.00112
Cl8 0.00205 0.00195 0.00010
Cl9 -0.00139 0.00124 0.00056
Cl10 -0.00147 -0.00186 0.00057
Cl11 -0.00157 -0.00100 0.00113
Cl12 0.00155 0.00262 0.00204
Cl13 0.00204 -0.00045 -0.00053
Cl14 0.00080 0.00082 -0.00175
Cl15 0.00181 -0.00175 -0.00046
Cl16 -0.00044 -0.00011 -0.00037
Cl17 -0.00073 -0.00313 0.00004
Cl18 0.00022 -0.00082 0.00027
Cl19 0.00095 -0.00169 -0.00152
Cl20 0.00146 0.00095 0.00130
Cl21 -0.00095 -0.00185 -0.00270
Cl22 0.00005 0.00179 -0.00316
Cl23 -0.00828 0.00283 -0.00093
Cl24 0.00126 0.00182 0.00024
Cl25 0.00160 -0.00178 -0.00129
Cl26 -0.00016 0.00083 -0.00058
Cl27 -0.00022 0.00138 0.00040
Cl28 0.00145 0.00217 0.00149
Cl29 0.00034 0.00084 0.00011
Cl30 0.00082 -0.00042 0.00008
Cl31 0.00049 0.00225 0.00259
Cl32 -0.00426 0.00107 0.00074
Cl33 -0.00101 -0.00284 -0.00149
Cl34 -0.00234 -0.00179 -0.00080
Cl35 -0.00049 -0.00128 -0.00117
Cl36 -0.00125 -0.00210 -0.00051
Co1 0.00031 -0.00034 -0.00016
Co2 0.00200 -0.00012 0.00246
Cu1 -0.00141 -0.00103 -0.00055
Cu2 -0.00632 0.01253 -0.00529
Cu3 0.00339 0.00046 -0.00061
Cu4 -0.00058 -0.00016 -0.00337
Cu5 0.00026 -0.00146 0.00143
Cu6 -0.00115 0.00063 0.00097
Cu7 -0.00129 -0.00135 -0.00143
Cu8 0.00311 -0.00083 -0.00343
Cu9 0.00165 0.00248 0.00303

P2 moved by 0.01500 0.00000 0.00001
B1 -0.00224 0.00045 0.00113
B2 0.00935 -0.00247 0.00075
Al1 0.00011 -0.00114 0.00003
Al2 -0.00193 -0.00209 0.00155
Al3 -0.00234 0.00157 -0.00028
P1 0.00906 -0.00158 0.00086
P2 -0.47367 0.00116 0.00925
Cl1 -0.00115 -0.00236 0.00273
Cl2 0.00055 0.00118 -0.00280
Cl3 -0.00588 0.00498 0.00293
Cl4 -0.00269 -0.00144 -0.00032
Cl5 0.00016 0.00014 -0.00076
Cl6 -0.00031 0.00030 -0.00118
Cl7 0.00008 0.00098 0.00090
Cl8 0.00120 0.00033 0.00108
Cl9 -0.00194 0.00058 -0.00154
Cl10 -0.00095 -0.00276 -0.00202
Cl11 0.00029 -0.00178 -0.00034
Cl12 0.00048 0.00130 0.00116
Cl13 0.00270 -0.00168 0.00042
Cl14 0.00147 -0.00022 -0.00084
Cl15 0.00204 -0.00374 -0.00036
Cl16 -0.00027 -0.00028 -0.00059
Cl17 0.05527 -0.06853 -0.00783
Cl18 0.05878 -0.02930 0.07176
Cl19 0.17790 -0.00836 -0.13393
Cl20 0.18050 0.10639 0.06096
Cl21 -0.00033 -0.00475 -0.00359
Cl22 0.00023 0.00003 -0.00206
Cl23 -0.00286 0.00083 0.00175
Cl24 0.00171 -0.00035 0.00090
Cl25 0.00233 -0.00176 -0.00165
Cl26 0.00229 0.00179 -0.00118
Cl27 0.00060 0.00112 -0.00004
Cl28 0.00199 0.00203 0.00079
Cl29 0.00011 0.00094 -0.00033
Cl30 -0.00045 -0.00076 0.00072
Cl31 -0.00109 0.00103 0.00077
Cl32 -0.00236 -0.00058 -0.00063
Cl33 -0.00323 0.00159 -0.00059
Cl34 -0.00348 -0.00144 -0.00192
Cl35 -0.00423 -0.00037 0.00241
Cl36 -0.00391 -0.00134 -0.00092
Co1 0.00019 0.00322 -0.00086
Co2 -0.00055 0.00603 0.00222
Cu1 -0.00059 -0.00130 -0.00017
Cu2 0.00016 0.00124 0.00021
Cu3 0.00208 0.00085 0.00029
Cu4 0.00195 -0.00054 -0.00119
Cu5 -0.00011 0.00017 0.00262
Cu6 -0.00113 0.00066 0.00105
Cu7 -0.00070 -0.00132 -0.00067
Cu8 0.00333 -0.00061 -0.00274
Cu9 0.00146 0.00202 0.00210

P2 moved by -0.01500 0.00000 -0.00001
B1 -0.00156 -0.00472 0.00330
B2 -0.00489 0.00323 0.00281
Al1 0.00113 0.00341 -0.00148
Al2 -0.00073 -0.00145 -0.00139
Al3 -0.00102 0.00091 -0.00095
P1 -0.00777 -0.00125 -0.00143
P2 0.47444 0.00658 0.00336
Cl1 -0.00107 -0.00326 0.00228
Cl2 0.00283 -0.00001 0.00140
Cl3 0.00484 0.00068 0.00070
Cl4 0.00081 0.00351 0.00084
Cl5 0.00035 -0.00239 -0.00110
Cl6 0.00014 -0.00118 0.00003
Cl7 -0.00047 0.00120 0.00156
Cl8 0.00058 -0.00075 0.00091
Cl9 -0.00141 0.00017 -0.00106
Cl10 -0.00096 -0.00327 -0.00011
Cl11 -0.00163 -0.00102 -0.00002
Cl12 0.00047 0.00127 0.00037
Cl13 0.00153 0.00181 -0.00106
Cl14 0.00068 0.00187 -0.00327
Cl15 0.00176 0.00006 -0.00039
Cl16 0.00002 0.00052 -0.00082
Cl17 -0.05556 0.06985 0.00946
Cl18 -0.05959 0.02819 -0.07001
Cl19 -0.16887 0.00620 0.12418
Cl20 -0.18911 -0.11435 -0.06386
Cl21 -0.00151 0.00063 -0.00147
Cl22 0.00146 0.00442 -0.00128
Cl23 -0.00182 0.00096 0.00229
Cl24 0.00131 0.00463 -0.00001
Cl25 0.00099 -0.00114 -0.00181
Cl26 -0.00253 0.00022 -0.00014
Cl27 0.00020 0.00157 0.00044
Cl28 0.00187 0.00182 0.00107
Cl29 0.00082 0.00021 0.00004
Cl30 0.00058 0.00026 -0.00405
Cl31 -0.00001 -0.00017 -0.00024
Cl32 -0.00278 -0.00014 -0.00099
Cl33 0.00123 -0.00387 -0.00027
Cl34 -0.00194 -0.00277 -0.00023
Cl35 0.00261 -0.00232 -0.00219
Cl36 0.00190 -0.00141 0.00057
Co1 0.00160 -0.00460 -0.00081
Co2 -0.00172 0.00146 -0.00022
Cu1 -0.00164 0.00028 0.00140
Cu2 -0.00027 0.00113 0.00052
Cu3 0.00210 -0.00005 0.00016
Cu4 0.00071 0.00028 -0.00071
Cu5 -0.00029 -0.00078 0.00021
Cu6 -0.00084 0.00035 0.00166
Cu7 -0.00136 -0.00148 -0.00127
Cu8 0.00312 -0.00046 0.00010
Cu9 0.00126 0.00522 0.00296

P2 moved by 0.00569 0.01388 0.00001
B1 0.00132 0.00337 0.00024
B2 0.00516 -0.00152 -0.00097
Al1 0.00036 0.00111 -0.00348
Al2 -0.00081 -0.00214 0.00489
Al3 -0.00240 -0.00019 0.00292
P1 0.00168 -0.00186 -0.00366
P2 -0.17351 -0.43221 0.00263
Cl1 -0.00098 -0.00337 0.00238
Cl2 0.00277 0.00042 0.00161
Cl3 -0.00194 0.00420 0.00200
Cl4 -0.00061 0.00107 0.00056
Cl5 0.00048 -0.00086 -0.00085
Cl6 0.00045 -0.00110 0.00077
Cl7 -0.00080 0.00100 0.00186
Cl8 0.00119 -0.00020 0.00158
Cl9 -0.00178 0.00003 -0.00174
Cl10 -0.00145 -0.00202 -0.00301
Cl11 -0.00102 -0.00160 -0.00230
Cl12 0.00045 0.00124 -0.00131
Cl13 0.00173 -0.00376 0.00066
Cl14 0.00127 -0.00078 -0.00047
Cl15 0.00118 -0.00429 0.00038
Cl16 -0.00249 -0.00129 -0.00122
Cl17 -0.04668 0.21363 0.02361
Cl18 -0.00411 0.04868 -0.04484
Cl19 0.05932 0.02698 -0.04191
Cl20 0.16458 0.14171 0.06346
Cl21 -0.00055 -0.00503 -0.00309
Cl22 -0.00152 -0.00077 -0.00208
Cl23 -0.00294 0.00051 0.00239
Cl24 -0.00031 0.00092 0.00297
Cl25 0.00148 -0.00068 -0.00303
Cl26 0.00136 0.00147 -0.00337
Cl27 0.00059 0.00157 -0.00003
Cl28 0.00292 0.00215 0.00005
Cl29 0.00066 0.00055 0.00005
Cl30 0.00019 -0.00025 -0.00144
Cl31 0.00010 -0.00086 -0.00068
Cl32 -0.00227 -0.00087 -0.00107
Cl33 -0.00124 0.00001 -0.00030
Cl34 -0.00296 -0.00242 -0.00031
Cl35 -0.00267 -0.00045 0.00195
Cl36 -0.00214 -0.00151 -0.00010
Co1 0.00232 0.00442 -0.00234
Co2 -0.00089 0.00862 0.00331
Cu1 -0.00199 -0.00101 0.00080
Cu2 0.00008 0.00153 0.00050
Cu3 0.00298 0.00124 0.00116
Cu4 0.00215 0.00074 -0.00078
Cu5 0.00029 -0.00018 0.00186
Cu6 -0.00082 0.00035 -0.00021
Cu7 -0.00115 -0.00079 -0.00129
Cu8 0.00237 -0.00009 -0.00112
Cu9 0.00062 0.00458 0.00242

P2 moved by -0.00569 -0.01388 -0.00001
B1 -0.00516 -0.00761 0.00422
B2 -0.00074 0.00232 0.00450
Al1 0.00087 0.00118 0.00203
Al2 -0.00188 -0.00140 -0.00470
Al3 -0.00095 0.00267 -0.00414
P1 -0.00042 -0.00098 0.00309
P2 0.19115 0.42599 0.00046
Cl1 -0.00125 -0.00225 0.00263
Cl2 0.00064 0.00076 -0.00301
Cl3 0.00094 0.00144 0.00166
Cl4 -0.00125 0.00101 -0.00003
Cl5 0.00003 -0.00141 -0.00101
Cl6 -0.00061 0.00020 -0.00191
Cl7 0.00042 0.00118 0.00059
Cl8 0.00059 -0.00023 0.00041
Cl9 -0.00156 0.00071 -0.00086
Cl10 -0.00046 -0.00400 0.00087
Cl11 -0.00033 -0.00122 0.00190
Cl12 0.00052 0.00133 0.00281
Cl13 0.00251 0.00386 -0.00130
Cl14 0.00088 0.00242 -0.00365
Cl15 0.00264 0.00060 -0.00115
Cl16 0.00225 0.00152 -0.00020
Cl17 0.04033 -0.20102 -0.02031
Cl18 0.00390 -0.04851 0.04506
Cl19 -0.05907 -0.02928 0.04200
Cl20 -0.17585 -0.14809 -0.06680
Cl21 -0.00128 0.00091 -0.00195
Cl22 0.00320 0.00523 -0.00124
Cl23 -0.00174 0.00127 0.00166
Cl24 0.00330 0.00339 -0.00207
Cl25 0.00183 -0.00223 -0.00044
Cl26 -0.00160 0.00051 0.00203
Cl27 0.00022 0.00112 0.00043
Cl28 0.00094 0.00170 0.00181
Cl29 0.00027 0.00060 -0.00034
Cl30 -0.00005 -0.00025 -0.00189
Cl31 -0.00119 0.00170 0.00121
Cl32 -0.00287 0.00015 -0.00056
Cl33 -0.00072 -0.00232 -0.00054
Cl34 -0.00245 -0.00180 -0.00182
Cl35 0.00105 -0.00224 -0.00173
Cl36 0.00015 -0.00126 -0.00024
Co1 -0.00052 -0.00580 0.00065
Co2 -0.00138 -0.00114 -0.00131
Cu1 -0.00025 -0.00001 0.00042
Cu2 -0.00019 0.00083 0.00024
Cu3 0.00120 -0.00043 -0.00070
Cu4 0.00049 -0.00099 -0.00112
Cu5 -0.00067 -0.00043 0.00097
Cu6 -0.00115 0.00064 0.00291
Cu7 -0.00091 -0.00201 -0.00066
Cu8 0.00408 -0.00099 -0.00151
Cu9 0.00210 0.00267 0.00264

P2 moved by 0.00583 0.00437 0.01311
B1 -0.00053 -0.00218 0.00110
B2 0.00698 -0.00207 -0.00101
Al1 -0.00174 0.00190 -0.00064
Al2 -0.00155 0.00046 0.00653
Al3 0.00015 0.00337 0.00666
P1 0.00391 -0.00403 -0.00331
P2 -0.18029 -0.12920 -0.41696
Cl1 -0.00100 -0.00249 0.00313
Cl2 0.00197 0.00084 0.00057
Cl3 -0.00343 0.00463 0.00319
Cl4 -0.00111 0.00173 0.00068
Cl5 0.00078 -0.00179 -0.00130
Cl6 0.00031 -0.00065 0.00013
Cl7 0.00061 0.00083 0.00034
Cl8 0.00162 0.00001 0.00106
Cl9 -0.00148 -0.00069 -0.00223
Cl10 -0.00148 -0.00249 -0.00350
Cl11 -0.00092 -0.00332 -0.00285
Cl12 0.00109 -0.00023 -0.00175
Cl13 0.00246 0.00041 0.00074
Cl14 0.00086 0.00008 -0.00175
Cl15 0.00135 -0.00221 0.00001
Cl16 -0.00031 0.00023 -0.00060
Cl17 -0.00713 0.07051 0.03667
Cl18 0.07925 -0.06513 0.21016
Cl19 -0.04421 0.01234 0.08316
Cl20 0.15321 0.11164 0.08862
Cl21 -0.00084 -0.00367 -0.00324
Cl22 0.00084 0.00201 -0.00071
Cl23 -0.00254 0.00072 0.00141
Cl24 0.00154 0.00285 0.00031
Cl25 0.00114 -0.00183 -0.00440
Cl26 -0.00007 -0.00011 -0.00555
Cl27 -0.00132 -0.00008 -0.00143
Cl28 0.00286 0.00174 -0.00056
Cl29 -0.00067 0.00220 -0.00174
Cl30 0.00017 -0.00001 -0.00245
Cl31 -0.00062 0.00050 0.00032
Cl32 -0.00249 -0.00038 -0.00091
Cl33 -0.00285 0.00058 0.00046
Cl34 -0.00297 -0.00215 -0.00060
Cl35 -0.00391 -0.00029 0.00269
Cl36 -0.00308 -0.00104 0.00004
Co1 0.00025 0.00044 -0.00146
Co2 -0.00089 0.00443 0.00074
Cu1 -0.00255 -0.00050 0.00189
Cu2 -0.00023 0.00136 0.00037
Cu3 0.00403 0.00084 0.00220
Cu4 0.00151 0.00001 -0.00088
Cu5 0.00021 0.00003 0.00280
Cu6 -0.00107 0.00008 0.00246
Cu7 -0.00016 -0.00142 -0.00006
Cu8 0.00359 -0.00195 -0.00062
Cu9 0.00078 0.00315 0.00210

P2 moved by -0.00583 -0.00437 -0.01311
B1 -0.00328 -0.00209 0.00333
B2 -0.00253 0.00284 0.00455
Al1 0.00296 0.00037 -0.00079
Al2 -0.00114 -0.00397 -0.00632
Al3 -0.00348 -0.00092 -0.00786
P1 -0.00264 0.00119 0.00279
P2 0.18466 0.14165 0.40632
Cl1 -0.00122 -0.00313 0.00188
Cl2 0.00141 0.00035 -0.00201
Cl3 0.00242 0.00103 0.00043
Cl4 -0.00076 0.00035 -0.00016
Cl5 -0.00027 -0.00047 -0.00057
Cl6 -0.00048 -0.00023 -0.00129
Cl7 -0.00098 0.00135 0.00210
Cl8 0.00017 -0.00043 0.00093
Cl9 -0.00187 0.00143 -0.00037
Cl10 -0.00044 -0.00353 0.00136
Cl11 -0.00042 0.00049 0.00246
Cl12 -0.00011 0.00279 0.00325
Cl13 0.00179 -0.00028 -0.00139
Cl14 0.00130 0.00156 -0.00236
Cl15 0.00246 -0.00145 -0.00076
Cl16 0.00008 0.00001 -0.00081
Cl17 0.00583 -0.07006 -0.03573
Cl18 -0.07510 0.05785 -0.19701
Cl19 0.04600 -0.01373 -0.08289
Cl20 -0.16212 -0.11806 -0.08892
Cl21 -0.00100 -0.00045 -0.00181
Cl22 0.00088 0.00248 -0.00261
Cl23 -0.00213 0.00106 0.00264
Cl24 0.00147 0.00146 0.00055
Cl25 0.00217 -0.00106 0.00094
Cl26 -0.00018 0.00208 0.00417
Cl27 0.00211 0.00277 0.00181
Cl28 0.00099 0.00211 0.00241
Cl29 0.00159 -0.00104 0.00144
Cl30 -0.00004 -0.00050 -0.00088
Cl31 -0.00047 0.00035 0.00022
Cl32 -0.00266 -0.00034 -0.00070
Cl33 0.00085 -0.00287 -0.00129
Cl34 -0.00244 -0.00206 -0.00154
Cl35 0.00228 -0.00239 -0.00247
Cl36 0.00105 -0.00171 -0.00038
Co1 0.00154 -0.00186 -0.00021
Co2 -0.00138 0.00303 0.00123
Cu1 0.00031 -0.00052 -0.00066
Cu2 0.00013 0.00100 0.00037
Cu3 0.00016 -0.00003 -0.00174
Cu4 0.00114 -0.00026 -0.00103
Cu5 -0.00060 -0.00065 0.00004
Cu6 -0.00090 0.00092 0.00025
Cu7 -0.00190 -0.00139 -0.00187
Cu8 0.00286 0.00087 -0.00202
Cu9 0.00194 0.00409 0.00296

Cl1 moved by 0.01500 0.00000 0.00001
B1 -0.00631 -0.00314 0.00550
B2 -0.00172 0.00004 0.00039
Al1 0.00029 -0.00040 0.00220
Al2 -0.00227 -0.00146 0.00065
Al3 -0.00163 0.00052 -0.00066
P1 -0.00143 -0.00222 -0.00131
P2 -0.00040 -0.00051 -0.00050
Cl1 -0.09933 -0.02658 0.03269
Cl2 0.00215 -0.00029 -0.00055
Cl3 0.00065 0.00242 0.00163
Cl4 -0.00169 -0.00078 0.00049
Cl5 0.00017 -0.00061 -0.00125
Cl6 0.01070 -0.00082 -0.00667
Cl7 0.00054 0.00118 0.00050
Cl8 0.00238 0.00011 -0.00263
Cl9 -0.00122 0.00003 -0.00107
Cl10 -0.00081 -0.00308 -0.00116
Cl11 -0.00014 -0.00141 -0.00053
Cl12 0.00069 0.00124 0.00072
Cl13 0.00336 -0.00145 -0.00136
Cl14 0.00127 0.00104 -0.00282
Cl15 0.01070 -0.00485 -0.00816
Cl16 0.00100 0.00056 -0.00078
Cl17 -0.00064 0.00030 0.00070
Cl18 -0.00003 -0.00034 0.00039
Cl19 0.00044 -0.00093 0.00000
Cl20 0.00050 0.00053 0.00103
Cl21 -0.00035 -0.00260 -0.00224
Cl22 0.00728 0.00682 -0.00066
Cl23 -0.00076 0.00150 0.00544
Cl24 0.00204 0.00227 0.00071
Cl25 0.00170 -0.00130 -0.00190
Cl26 0.00043 -0.00198 0.00255
Cl27 0.00043 0.00138 0.00022
Cl28 0.00169 0.00215 0.00097
Cl29 0.00024 0.00056 -0.00004
Cl30 -0.00020 -0.00011 -0.00178
Cl31 0.00448 -0.00025 0.00634
Cl32 -0.00331 0.00092 -0.00379
Cl33 -0.00046 0.00073 0.00026
Cl34 -0.00237 -0.00228 -0.00043
Cl35 -0.00037 -0.00133 0.00014
Cl36 0.00691 0.00643 0.00414
Co1 -0.00073 0.00018 -0.00346
Co2 0.04186 0.02295 -0.03476
Cu1 -0.00092 -0.00071 0.00090
Cu2 0.00222 0.00185 -0.00056
Cu3 0.00169 0.00024 0.00069
Cu4 0.00049 -0.00032 -0.00113
Cu5 -0.00048 -0.00030 0.00124
Cu6 -0.00086 0.00053 0.00134
Cu7 -0.00076 -0.00135 -0.00159
Cu8 0.00435 -0.00040 -0.00156
Cu9 0.01855 0.00533 0.01157

Cl1 moved by -0.01500 0.00000 -0.00001
B1 0.00255 -0.00109 -0.00107
B2 0.00618 0.00079 0.00318
Al1 0.00092 0.00266 -0.00365
Al2 -0.00039 -0.00206 -0.00046
Al3 -0.00170 0.00195 -0.00054
P1 0.00269 -0.00055 0.00081
P2 -0.00032 -0.00082 -0.00068
Cl1 0.09642 0.02133 -0.03151
Cl2 0.00123 0.00146 -0.00085
Cl3 -0.00171 0.00327 0.00199
Cl4 -0.00018 0.00285 0.00003
Cl5 0.00035 -0.00165 -0.00061
Cl6 -0.01049 -0.00011 0.00535
Cl7 -0.00092 0.00101 0.00195
Cl8 -0.00058 -0.00051 0.00460
Cl9 -0.00214 0.00071 -0.00153
Cl10 -0.00111 -0.00294 -0.00098
Cl11 -0.00122 -0.00140 0.00016
Cl12 0.00028 0.00133 0.00080
Cl13 0.00085 0.00155 0.00074
Cl14 0.00089 0.00060 -0.00128
Cl15 -0.00703 0.00123 0.00758
Cl16 -0.00126 -0.00033 -0.00063
Cl17 -0.00023 0.00015 0.00085
Cl18 -0.00020 -0.00026 0.00024
Cl19 0.00011 -0.00066 0.00019
Cl20 0.00087 0.00040 0.00119
Cl21 -0.00149 -0.00152 -0.00282
Cl22 -0.00572 -0.00245 -0.00266
Cl23 -0.00392 0.00028 -0.00141
Cl24 0.00096 0.00204 0.00016
Cl25 0.00161 -0.00161 -0.00158
Cl26 -0.00063 0.00395 -0.00394
Cl27 0.00036 0.00130 0.00017
Cl28 0.00217 0.00170 0.00088
Cl29 0.00069 0.00060 -0.00025
Cl30 0.00035 -0.00040 -0.00155
Cl31 -0.00548 0.00107 -0.00569
Cl32 -0.00181 -0.00162 0.00215
Cl33 -0.00152 -0.00303 -0.00110
Cl34 -0.00304 -0.00193 -0.00172
Cl35 -0.00127 -0.00137 0.00008
Cl36 -0.00887 -0.00907 -0.00442
Co1 0.00255 -0.00157 0.00182
Co2 -0.04595 -0.01668 0.03909
Cu1 -0.00132 -0.00032 0.00033
Cu2 -0.00231 0.00064 0.00150
Cu3 0.00250 0.00057 -0.00024
Cu4 0.00217 0.00007 -0.00076
Cu5 0.00009 -0.00031 0.00160
Cu6 -0.00111 0.00046 0.00136
Cu7 -0.00130 -0.00146 -0.00035
Cu8 0.00208 -0.00067 -0.00107
Cu9 -0.01365 0.00245 -0.00544

Cl1 moved by 0.00569 0.01388 0.00001
B1 -0.00246 -0.00199 0.00188
B2 -0.00295 -0.00066 0.00007
Al1 0.00059 0.00026 0.00145
Al2 -0.00186 -0.00183 0.00009
Al3 -0.00147 0.00058 0.00050
P1 -0.00257 0.00754 0.00469
P2 0.00005 -0.00134 -0.00016
Cl1 -0.06018 -0.06795 0.00469
Cl2 0.00145 0.00175 -0.00032
Cl3 -0.00407 0.00492 0.00205
Cl4 0.00080 0.00376 -0.00037
Cl5 0.00011 -0.00078 -0.00113
Cl6 0.00512 -0.00098 -0.00354
Cl7 0.00023 0.00117 0.00078
Cl8 0.00151 0.00042 -0.00042
Cl9 -0.00142 0.00024 -0.00098
Cl10 -0.00089 -0.00293 -0.00104
Cl11 -0.00043 -0.00142 -0.00033
Cl12 0.00068 0.00133 0.00079
Cl13 0.00231 -0.00015 -0.00038
Cl14 0.00127 0.00067 -0.00193
Cl15 0.00118 -0.00289 0.00009
Cl16 -0.00007 0.00010 -0.00068
Cl17 -0.00063 0.00065 0.00076
Cl18 -0.00015 -0.00028 0.00007
Cl19 0.00026 -0.00095 0.00003
Cl20 0.00060 0.00038 0.00105
Cl21 -0.00055 -0.00256 -0.00241
Cl22 0.00724 0.00502 -0.00103
Cl23 -0.00111 0.00170 0.00537
Cl24 0.00184 0.00217 0.00068
Cl25 0.00139 -0.00053 -0.00221
Cl26 -0.00312 0.00490 -0.00636
Cl27 0.00017 0.00127 -0.00001
Cl28 0.00199 0.00211 0.00068
Cl29 0.00042 0.00040 0.00009
Cl30 -0.00005 -0.00016 -0.00166
Cl31 0.00155 0.00028 0.00220
Cl32 -0.00221 0.00013 -0.00462
Cl33 -0.00034 0.00113 0.00030
Cl34 -0.00233 -0.00223 -0.00028
Cl35 0.00001 -0.00124 -0.00008
Cl36 0.00891 0.00964 0.00540
Co1 -0.00023 0.00048 -0.00258
Co2 0.03473 0.02324 -0.02915
Cu1 -0.00107 -0.00074 0.00078
Cu2 0.00197 0.01483 0.02133
Cu3 0.00166 0.00039 0.00069
Cu4 0.00090 -0.00007 -0.00132
Cu5 -0.00025 -0.00044 0.00133
Cu6 -0.00095 0.00064 0.00117
Cu7 -0.00094 -0.00123 -0.00177
Cu8 0.00396 -0.00023 -0.00153
Cu9 0.00938 0.00151 0.00725

Cl1 moved by -0.00569 -0.01388 -0.00001
B1 -0.00136 -0.00227 0.00257
B2 0.00733 0.00145 0.00346
Al1 0.00064 0.00203 -0.00287
Al2 -0.00080 -0.00170 0.00009
Al3 -0.00186 0.00188 -0.00168
P1 0.00403 -0.01064 -0.00526
P2 -0.00076 0.00001 -0.00102
Cl1 0.05834 0.06281 -0.00024
Cl2 0.00194 -0.00062 -0.00111
Cl3 0.00303 0.00075 0.00156
Cl4 -0.00268 -0.00168 0.00089
Cl5 0.00041 -0.00148 -0.00074
Cl6 -0.00523 0.00006 0.00236
Cl7 -0.00061 0.00101 0.00166
Cl8 0.00024 -0.00086 0.00244
Cl9 -0.00193 0.00050 -0.00161
Cl10 -0.00102 -0.00309 -0.00109
Cl11 -0.00093 -0.00139 -0.00003
Cl12 0.00029 0.00124 0.00073
Cl13 0.00192 0.00024 -0.00025
Cl14 0.00089 0.00097 -0.00218
Cl15 0.00269 -0.00085 -0.00088
Cl16 -0.00019 0.00013 -0.00073
Cl17 -0.00026 -0.00019 0.00079
Cl18 -0.00008 -0.00032 0.00055
Cl19 0.00029 -0.00064 0.00015
Cl20 0.00076 0.00055 0.00116
Cl21 -0.00129 -0.00156 -0.00262
Cl22 -0.00570 -0.00063 -0.00230
Cl23 -0.00359 0.00008 -0.00138
Cl24 0.00116 0.00215 0.00018
Cl25 0.00192 -0.00237 -0.00128
Cl26 0.00282 -0.00291 0.00488
Cl27 0.00062 0.00141 0.00039
Cl28 0.00187 0.00174 0.00117
Cl29 0.00051 0.00075 -0.00039
Cl30 0.00019 -0.00034 -0.00166
Cl31 -0.00265 0.00056 -0.00171
Cl32 -0.00292 -0.00082 0.00300
Cl33 -0.00163 -0.00340 -0.00114
Cl34 -0.00308 -0.00198 -0.00186
Cl35 -0.00163 -0.00145 0.00030
Cl36 -0.01066 -0.01208 -0.00559
Co1 0.00204 -0.00187 0.00093
Co2 -0.03832 -0.01580 0.03246
Cu1 -0.00118 -0.00029 0.00044
Cu2 -0.00199 -0.01273 -0.02165
Cu3 0.00254 0.00041 -0.00024
Cu4 0.00175 -0.00018 -0.00058
Cu5 -0.00013 -0.00018 0.00151
Cu6 -0.00101 0.00036 0.00153
Cu7 -0.00112 -0.00157 -0.00018
Cu8 0.00248 -0.00084 -0.00110
Cu9 -0.00605 0.00564 -0.00187

Cl1 moved by 0.00583 0.00437 0.01311
B1 -0.00025 -0.00187 -0.00036
B2 -0.00202 0.00031 0.00024
Al1 0.00244 0.00185 0.00070
Al2 -0.00136 -0.00181 -0.00077
Al3 -0.00181 0.00155 -0.00214
P1 0.00032 0.00258 0.01034
P2 -0.00005 -0.00104 0.00017
Cl1 -0.01915 -0.03809 -0.07736
Cl2 0.00195 -0.00063 -0.00185
Cl3 -0.00500 0.00538 0.00146
Cl4 0.00122 0.00492 -0.00108
Cl5 0.00014 -0.00130 -0.00103
Cl6 0.00252 -0.00042 -0.00220
Cl7 -0.00049 0.00104 0.00123
Cl8 -0.00199 0.00032 0.00509
Cl9 -0.00141 0.00038 -0.00062
Cl10 -0.00091 -0.00304 -0.00078
Cl11 -0.00089 -0.00143 0.00008
Cl12 0.00052 0.00122 0.00097
Cl13 0.00160 0.00085 0.00037
Cl14 0.00110 0.00067 -0.00157
Cl15 -0.00318 -0.00079 0.00279
Cl16 -0.00070 -0.00009 -0.00051
Cl17 -0.00053 0.00047 0.00083
Cl18 -0.00021 -0.00027 -0.00005
Cl19 0.00034 -0.00083 -0.00006
Cl20 0.00057 0.00036 0.00110
Cl21 -0.00074 -0.00225 -0.00269
Cl22 0.00336 0.00384 -0.00339
Cl23 0.00131 0.00282 0.00802
Cl24 0.00165 0.00217 0.00039
Cl25 0.00183 -0.00208 -0.00091
Cl26 0.00218 -0.00444 0.00428
Cl27 0.00046 0.00133 0.00039
Cl28 0.00180 0.00181 0.00134
Cl29 0.00061 0.00057 0.00046
Cl30 0.00014 -0.00022 -0.00129
Cl31 0.00515 -0.00127 0.00646
Cl32 -0.00361 -0.00278 0.00304
Cl33 -0.00035 0.00050 0.00017
Cl34 -0.00236 -0.00223 -0.00040
Cl35 -0.00015 -0.00136 -0.00008
Cl36 0.00784 0.00802 0.00411
Co1 -0.00054 -0.00066 -0.00035
Co2 -0.00990 0.00100 0.01487
Cu1 -0.00110 -0.00046 0.00044
Cu2 -0.00077 0.02274 0.02451
Cu3 0.00244 0.00042 -0.00019
Cu4 0.00089 -0.00032 -0.00154
Cu5 -0.00019 -0.00036 0.00143
Cu6 -0.00112 0.00055 0.00095
Cu7 -0.00112 -0.00141 -0.00257
Cu8 0.00306 -0.00066 -0.00237
Cu9 0.01648 0.00441 0.00991

Cl1 moved by -0.00583 -0.00437 -0.01311
B1 -0.00355 -0.00239 0.00480
B2 0.00645 0.00050 0.00330
Al1 -0.00123 0.00044 -0.00217
Al2 -0.00130 -0.00171 0.00094
Al3 -0.00152 0.00092 0.00096
P1 0.00108 -0.00563 -0.01091
P2 -0.00066 -0.00030 -0.00135
Cl1 0.01475 0.03426 0.08502
Cl2 0.00139 0.00187 0.00038
Cl3 0.00398 0.00030 0.00217
Cl4 -0.00312 -0.00285 0.00161
Cl5 0.00038 -0.00096 -0.00083
Cl6 -0.00268 -0.00047 0.00107
Cl7 0.00010 0.00114 0.00123
Cl8 0.00385 -0.00075 -0.00320
Cl9 -0.00195 0.00036 -0.00198
Cl10 -0.00100 -0.00299 -0.00136
Cl11 -0.00046 -0.00138 -0.00045
Cl12 0.00045 0.00134 0.00054
Cl13 0.00262 -0.00075 -0.00099
Cl14 0.00106 0.00097 -0.00254
Cl15 0.00699 -0.00290 -0.00356
Cl16 0.00044 0.00032 -0.00090
Cl17 -0.00035 -0.00001 0.00072
Cl18 -0.00001 -0.00032 0.00067
Cl19 0.00021 -0.00076 0.00024
Cl20 0.00080 0.00057 0.00111
Cl21 -0.00111 -0.00187 -0.00239
Cl22 -0.00169 0.00064 0.00009
Cl23 -0.00613 -0.00110 -0.00419
Cl24 0.00135 0.00213 0.00049
Cl25 0.00148 -0.00082 -0.00257
Cl26 -0.00244 0.00650 -0.00571
Cl27 0.00033 0.00135 0.00000
Cl28 0.00207 0.00203 0.00051
Cl29 0.00032 0.00059 -0.00076
Cl30 0.00000 -0.00029 -0.00203
Cl31 -0.00610 0.00204 -0.00578
Cl32 -0.00155 0.00202 -0.00461
Cl33 -0.00163 -0.00279 -0.00101
Cl34 -0.00306 -0.00198 -0.00175
Cl35 -0.00148 -0.00134 0.00030
Cl36 -0.00970 -0.01055 -0.00440
Co1 0.00236 -0.00074 -0.00132
Co2 0.00776 0.00647 -0.01323
Cu1 -0.00115 -0.00056 0.00078
Cu2 0.00098 -0.02242 -0.02636
Cu3 0.00176 0.00039 0.00065
Cu4 0.00176 0.00006 -0.00036
Cu5 -0.00020 -0.00026 0.00140
Cu6 -0.00083 0.00044 0.00175
Cu7 -0.00094 -0.00140 0.00066
Cu8 0.00337 -0.00042 -0.00027
Cu9 -0.01223 0.00306 -0.00443

Cl2 moved by 0.01500 0.00000 0.00001
B1 -0.00177 -0.00216 0.00248
B2 0.00231 0.00097 0.00162
Al1 0.00204 0.00137 0.00027
Al2 -0.00081 -0.00195 -0.00045
Al3 -0.00142 0.00166 -0.00094
P1 0.03423 -0.00944 0.03599
P2 -0.00151 0.00098 -0.00029
Cl1 -0.00065 -0.00325 0.00277
Cl2 -0.04107 0.00055 -0.03682
Cl3 -0.00284 0.00408 -0.01726
Cl4 0.00582 0.00806 0.01595
Cl5 0.00011 -0.00117 -0.00099
Cl6 -0.00035 -0.00027 -0.00109
Cl7 -0.00053 0.00109 0.00124
Cl8 -0.00065 -0.00192 0.00177
Cl9 -0.00178 0.00050 -0.00113
Cl10 -0.00118 -0.00297 -0.00091
Cl11 -0.00089 -0.00137 0.00002
Cl12 0.00035 0.00132 0.00072
Cl13 0.00206 0.00008 -0.00035
Cl14 0.00089 0.00094 -0.00212
Cl15 0.00197 -0.00184 -0.00052
Cl16 -0.00019 0.00008 -0.00071
Cl17 0.00266 -0.00123 0.00049
Cl18 -0.00002 -0.00050 0.00045
Cl19 0.00051 -0.00103 -0.00023
Cl20 0.00105 0.00070 0.00119
Cl21 -0.00086 -0.00218 -0.00259
Cl22 0.00098 0.00217 -0.00186
Cl23 -0.00174 0.00056 0.00214
Cl24 0.00170 0.00227 0.00039
Cl25 0.00167 -0.00166 -0.00164
Cl26 -0.00006 0.00078 -0.00052
Cl27 0.00026 0.00121 0.00025
Cl28 0.00182 0.00193 0.00114
Cl29 0.00049 0.00062 0.00000
Cl30 0.00036 -0.00031 -0.00122
Cl31 0.00018 0.00190 0.00164
Cl32 -0.00224 -0.00077 -0.00251
Cl33 0.00072 -0.00017 -0.00130
Cl34 -0.00266 -0.00217 -0.00087
Cl35 -0.00088 -0.00137 0.00006
Cl36 -0.00114 -0.00163 -0.00020
Co1 0.00030 -0.00066 -0.00052
Co2 -0.00115 0.00357 0.00226
Cu1 -0.00127 -0.00062 0.00037
Cu2 -0.00064 0.00138 0.00265
Cu3 0.00235 0.00040 0.00006
Cu4 0.00109 -0.00021 -0.00120
Cu5 -0.00012 -0.00033 0.00142
Cu6 -0.00111 0.00052 0.00130
Cu7 -0.00107 -0.00145 -0.00138
Cu8 0.00311 -0.00062 -0.00171
Cu9 0.00159 0.00363 0.00265

Cl2 moved by -0.01500 0.00000 -0.00001
B1 -0.00204 -0.00207 0.00196
B2 0.00215 -0.00019 0.00192
Al1 -0.00080 0.00092 -0.00170
Al2 -0.00187 -0.00158 0.00062
Al3 -0.00190 0.00081 -0.00026
P1 -0.03250 0.00655 -0.03633
P2 0.00078 -0.00225 -0.00087
Cl1 -0.00157 -0.00235 0.00224
Cl2 0.04390 0.00088 0.03561
Cl3 0.00176 0.00154 0.02072
Cl4 -0.00772 -0.00615 -0.01577
Cl5 0.00040 -0.00109 -0.00088
Cl6 0.00019 -0.00061 -0.00007
Cl7 0.00015 0.00109 0.00120
Cl8 0.00243 0.00148 0.00022
Cl9 -0.00157 0.00024 -0.00147
Cl10 -0.00073 -0.00306 -0.00122
Cl11 -0.00046 -0.00144 -0.00039
Cl12 0.00062 0.00126 0.00079
Cl13 0.00217 0.00001 -0.00027
Cl14 0.00126 0.00069 -0.00199
Cl15 0.00184 -0.00188 -0.00022
Cl16 -0.00006 0.00015 -0.00071
Cl17 -0.00337 0.00163 0.00106
Cl18 -0.00021 -0.00011 0.00018
Cl19 0.00005 -0.00056 0.00040
Cl20 0.00033 0.00023 0.00103
Cl21 -0.00097 -0.00194 -0.00246
Cl22 0.00071 0.00231 -0.00149
Cl23 -0.00290 0.00120 0.00193
Cl24 0.00131 0.00204 0.00048
Cl25 0.00164 -0.00124 -0.00183
Cl26 -0.00017 0.00118 -0.00086
Cl27 0.00052 0.00147 0.00014
Cl28 0.00203 0.00192 0.00071
Cl29 0.00043 0.00054 -0.00029
Cl30 -0.00022 -0.00019 -0.00210
Cl31 -0.00126 -0.00101 -0.00108
Cl32 -0.00290 0.00006 0.00091
Cl33 -0.00276 -0.00218 0.00049
Cl34 -0.00275 -0.00204 -0.00127
Cl35 -0.00076 -0.00131 0.00016
Cl36 -0.00086 -0.00113 -0.00015
Co1 0.00149 -0.00072 -0.00113
Co2 -0.00113 0.00391 -0.00026
Cu1 -0.00098 -0.00041 0.00084
Cu2 0.00053 0.00105 -0.00194
Cu3 0.00184 0.00041 0.00039
Cu4 0.00154 -0.00005 -0.00071
Cu5 -0.00027 -0.00028 0.00141
Cu6 -0.00085 0.00047 0.00140
Cu7 -0.00099 -0.00136 -0.00057
Cu8 0.00334 -0.00046 -0.00093
Cu9 0.00112 0.00361 0.00241

Cl2 moved by 0.00569 0.01388 0.00001
B1 -0.00174 -0.00184 0.00224
B2 0.00208 0.00018 0.00198
Al1 0.00002 0.00037 -0.00090
Al2 -0.00113 -0.00169 -0.00021
Al3 -0.00140 0.00100 -0.00050
P1 0.00567 0.02491 -0.00998
P2 -0.00025 -0.00043 -0.00033
Cl1 -0.00177 -0.00140 0.00112
Cl2 -0.01452 -0.02974 -0.01138
Cl3 -0.00139 -0.00150 0.00377
Cl4 0.01036 0.00226 0.02289
Cl5 0.00022 -0.00075 -0.00086
Cl6 -0.00003 -0.00029 -0.00055
Cl7 -0.00002 0.00117 0.00118
Cl8 0.00145 0.00047 0.00105
Cl9 -0.00168 0.00016 -0.00119
Cl10 -0.00110 -0.00295 -0.00102
Cl11 -0.00072 -0.00142 -0.00015
Cl12 0.00046 0.00132 0.00072
Cl13 0.00211 -0.00012 -0.00034
Cl14 0.00109 0.00075 -0.00202
Cl15 0.00179 -0.00188 -0.00029
Cl16 -0.00029 0.00002 -0.00075
Cl17 0.00058 -0.00001 0.00061
Cl18 -0.00014 -0.00033 0.00027
Cl19 0.00017 -0.00088 0.00004
Cl20 0.00064 0.00044 0.00111
Cl21 -0.00098 -0.00194 -0.00248
Cl22 0.00080 0.00212 -0.00154
Cl23 -0.00402 0.00122 0.00128
Cl24 0.00137 0.00203 0.00042
Cl25 0.00161 -0.00133 -0.00174
Cl26 -0.00019 0.00112 -0.00078
Cl27 0.00031 0.00141 0.00016
Cl28 0.00182 0.00203 0.00104
Cl29 0.00050 0.00042 -0.00021
Cl30 0.00040 -0.00043 -0.00120
Cl31 0.00074 0.00217 0.00222
Cl32 -0.00297 -0.00017 0.00007
Cl33 0.00091 0.00040 -0.00137
Cl34 -0.00275 -0.00208 -0.00124
Cl35 -0.00053 -0.00104 -0.00003
Cl36 -0.00084 -0.00138 -0.00008
Co1 0.00132 -0.00061 -0.00126
Co2 -0.00076 0.00405 0.00042
Cu1 -0.00124 -0.00070 0.00053
Cu2 -0.00135 0.00188 -0.00318
Cu3 0.00208 0.00044 0.00029
Cu4 0.00144 -0.00002 -0.00085
Cu5 -0.00016 -0.00046 0.00142
Cu6 -0.00100 0.00062 0.00138
Cu7 -0.00107 -0.00125 -0.00058
Cu8 0.00309 -0.00029 -0.00133
Cu9 0.00103 0.00399 0.00212

Cl2 moved by -0.00569 -0.01388 -0.00001
B1 -0.00206 -0.00240 0.00221
B2 0.00236 0.00062 0.00157
Al1 0.00122 0.00192 -0.00053
Al2 -0.00155 -0.00185 0.00038
Al3 -0.00192 0.00147 -0.00070
P1 -0.00407 -0.02788 0.01051
P2 -0.00048 -0.00087 -0.00084
Cl1 -0.00050 -0.00410 0.00386
Cl2 0.01809 0.03100 0.00908
Cl3 0.00025 0.00722 -0.00002
Cl4 -0.01252 -0.00031 -0.02279
Cl5 0.00030 -0.00151 -0.00100
Cl6 -0.00013 -0.00058 -0.00062
Cl7 -0.00036 0.00101 0.00127
Cl8 0.00032 -0.00093 0.00096
Cl9 -0.00167 0.00059 -0.00140
Cl10 -0.00082 -0.00308 -0.00111
Cl11 -0.00063 -0.00139 -0.00021
Cl12 0.00052 0.00126 0.00080
Cl13 0.00211 0.00021 -0.00028
Cl14 0.00106 0.00090 -0.00209
Cl15 0.00201 -0.00183 -0.00045
Cl16 0.00004 0.00022 -0.00067
Cl17 -0.00145 0.00044 0.00094
Cl18 -0.00008 -0.00027 0.00036
Cl19 0.00039 -0.00072 0.00014
Cl20 0.00073 0.00049 0.00111
Cl21 -0.00086 -0.00219 -0.00257
Cl22 0.00090 0.00235 -0.00180
Cl23 -0.00064 0.00055 0.00277
Cl24 0.00163 0.00228 0.00045
Cl25 0.00170 -0.00157 -0.00173
Cl26 -0.00004 0.00084 -0.00061
Cl27 0.00048 0.00127 0.00022
Cl28 0.00203 0.00182 0.00081
Cl29 0.00042 0.00074 -0.00008
Cl30 -0.00026 -0.00007 -0.00212
Cl31 -0.00179 -0.00127 -0.00162
Cl32 -0.00218 -0.00054 -0.00169
Cl33 -0.00297 -0.00277 0.00058
Cl34 -0.00267 -0.00214 -0.00091
Cl35 -0.00112 -0.00168 0.00025
Cl36 -0.00116 -0.00139 -0.00027
Co1 0.00048 -0.00077 -0.00040
Co2 -0.00151 0.00341 0.00159
Cu1 -0.00100 -0.00032 0.00068
Cu2 0.00120 0.00054 0.00388
Cu3 0.00212 0.00036 0.00015
Cu4 0.00121 -0.00023 -0.00105
Cu5 -0.00022 -0.00015 0.00141
Cu6 -0.00096 0.00037 0.00132
Cu7 -0.00098 -0.00156 -0.00137
Cu8 0.00335 -0.00079 -0.00131
Cu9 0.00168 0.00328 0.00293

Cl2 moved by 0.00583 0.00437 0.01311
B1 -0.00226 -0.00139 0.00174
B2 0.00187 0.00284 0.00155
Al1 0.00331 0.00201 0.00129
Al2 -0.00166 -0.00299 -0.00214
Al3 -0.00092 0.00113 -0.00127
P1 0.04188 -0.01361 0.15615
P2 -0.00246 0.00281 0.00071
Cl1 -0.00105 -0.00221 0.00086
Cl2 -0.04501 -0.00614 -0.20076
Cl3 -0.01241 0.00559 0.01634
Cl4 0.01572 0.01377 0.02035
Cl5 0.00000 -0.00130 -0.00103
Cl6 -0.00057 -0.00030 -0.00179
Cl7 -0.00074 0.00109 0.00126
Cl8 -0.00126 -0.00308 0.00165
Cl9 -0.00144 0.00068 -0.00048
Cl10 -0.00096 -0.00269 -0.00035
Cl11 -0.00095 -0.00123 0.00042
Cl12 0.00079 0.00183 0.00121
Cl13 0.00210 -0.00029 -0.00038
Cl14 0.00116 0.00074 -0.00150
Cl15 0.00187 -0.00182 -0.00027
Cl16 -0.00002 0.00007 -0.00049
Cl17 0.00072 -0.00234 0.00043
Cl18 0.00005 -0.00061 0.00028
Cl19 0.00086 -0.00133 -0.00051
Cl20 0.00075 0.00072 0.00133
Cl21 -0.00084 -0.00229 -0.00277
Cl22 0.00060 0.00233 -0.00263
Cl23 0.00027 -0.00014 0.00300
Cl24 0.00163 0.00218 0.00017
Cl25 0.00144 -0.00114 -0.00125
Cl26 -0.00013 0.00077 -0.00066
Cl27 0.00015 0.00121 0.00038
Cl28 0.00158 0.00210 0.00121
Cl29 0.00042 0.00079 0.00028
Cl30 0.00059 -0.00030 -0.00056
Cl31 0.00182 0.00463 0.00393
Cl32 -0.00531 0.00175 0.00203
Cl33 -0.00082 -0.00265 -0.00082
Cl34 -0.00244 -0.00228 -0.00026
Cl35 -0.00090 -0.00147 -0.00007
Cl36 -0.00137 -0.00215 -0.00039
Co1 -0.00011 -0.00060 0.00070
Co2 0.00047 0.00172 0.00224
Cu1 -0.00118 -0.00073 -0.00007
Cu2 -0.00102 0.00375 0.00261
Cu3 0.00297 0.00034 -0.00056
Cu4 0.00022 -0.00045 -0.00210
Cu5 0.00004 -0.00056 0.00143
Cu6 -0.00111 0.00051 0.00107
Cu7 -0.00098 -0.00160 -0.00213
Cu8 0.00328 -0.00082 -0.00255
Cu9 0.00135 0.00317 0.00315

Cl2 moved by -0.00583 -0.00437 -0.01311
B1 -0.00155 -0.00286 0.00272
B2 0.00258 -0.00207 0.00202
Al1 -0.00207 0.00028 -0.00274
Al2 -0.00102 -0.00054 0.00231
Al3 -0.00240 0.00135 0.00005
P1 -0.04310 0.01222 -0.16977
P2 0.00176 -0.00408 -0.00187
Cl1 -0.00116 -0.00346 0.00414
Cl2 0.05126 0.00610 0.21376
Cl3 0.01157 0.00011 -0.01314
Cl4 -0.01825 -0.01213 -0.02080
Cl5 0.00052 -0.00097 -0.00083
Cl6 0.00041 -0.00059 0.00064
Cl7 0.00035 0.00109 0.00119
Cl8 0.00304 0.00264 0.00033
Cl9 -0.00191 0.00006 -0.00211
Cl10 -0.00095 -0.00334 -0.00178
Cl11 -0.00040 -0.00158 -0.00079
Cl12 0.00019 0.00075 0.00031
Cl13 0.00212 0.00038 -0.00024
Cl14 0.00098 0.00090 -0.00261
Cl15 0.00194 -0.00189 -0.00047
Cl16 -0.00023 0.00016 -0.00093
Cl17 -0.00159 0.00276 0.00112
Cl18 -0.00028 0.00001 0.00035
Cl19 -0.00030 -0.00027 0.00068
Cl20 0.00061 0.00020 0.00088
Cl21 -0.00100 -0.00183 -0.00228
Cl22 0.00111 0.00214 -0.00071
Cl23 -0.00492 0.00191 0.00106
Cl24 0.00138 0.00214 0.00070
Cl25 0.00187 -0.00178 -0.00223
Cl26 -0.00010 0.00118 -0.00071
Cl27 0.00064 0.00146 0.00001
Cl28 0.00227 0.00175 0.00065
Cl29 0.00050 0.00037 -0.00058
Cl30 -0.00045 -0.00019 -0.00277
Cl31 -0.00283 -0.00362 -0.00328
Cl32 0.00011 -0.00243 -0.00362
Cl33 -0.00114 0.00038 -0.00004
Cl34 -0.00297 -0.00191 -0.00190
Cl35 -0.00072 -0.00121 0.00028
Cl36 -0.00063 -0.00061 0.00004
Co1 0.00190 -0.00079 -0.00238
Co2 -0.00276 0.00577 -0.00020
Cu1 -0.00106 -0.00030 0.00129
Cu2 0.00087 -0.00131 -0.00199
Cu3 0.00123 0.00047 0.00101
Cu4 0.00241 0.00018 0.00019
Cu5 -0.00044 -0.00004 0.00140
Cu6 -0.00085 0.00047 0.00163
Cu7 -0.00108 -0.00122 0.00018
Cu8 0.00317 -0.00027 -0.00009
Cu9 0.00137 0.00406 0.00192

Cl3 moved by 0.01500 0.00000 0.00001
B1 -0.00121 -0.00308 0.00446
B2 0.00267 -0.00035 0.00205
Al1 0.00268 0.00032 -0.00012
Al2 0.00070 -0.00182 0.00197
Al3 -0.00270 0.00418 -0.00059
P1 0.13296 -0.05164 -0.04625
P2 -0.00574 0.00000 -0.00179
Cl1 0.00009 -0.00714 -0.00173
Cl2 -0.00060 0.00068 -0.01336
Cl3 -0.16227 0.05067 0.06367
Cl4 0.02011 0.00801 -0.00380
Cl5 -0.00013 -0.00093 -0.00090
Cl6 -0.00062 0.00042 -0.00050
Cl7 -0.00077 0.00102 0.00137
Cl8 -0.00011 -0.00031 0.00061
Cl9 -0.00067 0.00126 0.00074
Cl10 -0.00139 -0.00181 -0.00083
Cl11 -0.00075 -0.00142 -0.00042
Cl12 -0.00009 0.00119 0.00057
Cl13 0.00203 0.00027 -0.00046
Cl14 0.00025 0.00140 -0.00327
Cl15 0.00266 -0.00217 -0.00138
Cl16 -0.00048 0.00003 -0.00106
Cl17 0.00128 -0.00094 0.00153
Cl18 0.00053 -0.00043 0.00106
Cl19 0.00059 -0.00090 -0.00045
Cl20 0.00362 0.00018 0.00289
Cl21 -0.00058 -0.00257 -0.00253
Cl22 0.00167 0.00213 -0.00165
Cl23 0.00035 -0.00013 0.00339
Cl24 0.00422 0.00357 0.00031
Cl25 0.00404 -0.00509 -0.00391
Cl26 0.00023 0.00029 -0.00030
Cl27 0.00043 0.00071 0.00011
Cl28 0.00259 0.00151 0.00059
Cl29 0.00059 0.00046 0.00001
Cl30 0.00037 -0.00030 -0.00129
Cl31 -0.00093 0.00031 0.00006
Cl32 -0.00210 -0.00036 -0.00181
Cl33 -0.00108 -0.00079 -0.00065
Cl34 -0.00275 -0.00196 -0.00127
Cl35 -0.00098 -0.00102 0.00006
Cl36 -0.00130 -0.00141 -0.00023
Co1 -0.00163 -0.00069 -0.00080
Co2 -0.00309 0.00388 0.00317
Cu1 -0.00104 -0.00062 0.00035
Cu2 0.00228 0.00231 -0.00087
Cu3 0.00171 0.00051 0.00126
Cu4 0.00177 -0.00028 -0.00061
Cu5 -0.00043 0.00026 0.00143
Cu6 -0.00160 0.00058 0.00172
Cu7 -0.00112 -0.00152 -0.00183
Cu8 0.00323 -0.00037 -0.00124
Cu9 0.00250 0.00392 0.00249

Cl3 moved by -0.01500 0.00000 -0.00001
B1 -0.00259 -0.00117 -0.00001
B2 0.00178 0.00116 0.00149
Al1 -0.00143 0.00197 -0.00132
Al2 -0.00337 -0.00174 -0.00185
Al3 -0.00063 -0.00164 -0.00061
P1 -0.14096 0.05279 0.05079
P2 0.00498 -0.00128 0.00057
Cl1 -0.00228 0.00150 0.00672
Cl2 0.00401 0.00053 0.01206
Cl3 0.17130 -0.04893 -0.06554
Cl4 -0.02292 -0.00606 0.00460
Cl5 0.00065 -0.00134 -0.00097
Cl6 0.00045 -0.00130 -0.00065
Cl7 0.00039 0.00117 0.00108
Cl8 0.00188 -0.00014 0.00138
Cl9 -0.00269 -0.00052 -0.00338
Cl10 -0.00050 -0.00417 -0.00128
Cl11 -0.00062 -0.00139 0.00007
Cl12 0.00106 0.00138 0.00096
Cl13 0.00219 -0.00018 -0.00016
Cl14 0.00189 0.00025 -0.00084
Cl15 0.00115 -0.00154 0.00064
Cl16 0.00022 0.00020 -0.00036
Cl17 -0.00211 0.00138 0.00007
Cl18 -0.00076 -0.00018 -0.00043
Cl19 -0.00004 -0.00069 0.00064
Cl20 -0.00224 0.00071 -0.00064
Cl21 -0.00126 -0.00154 -0.00251
Cl22 0.00003 0.00235 -0.00169
Cl23 -0.00499 0.00189 0.00065
Cl24 -0.00113 0.00080 0.00055
Cl25 -0.00067 0.00207 0.00036
Cl26 -0.00045 0.00165 -0.00108
Cl27 0.00035 0.00195 0.00028
Cl28 0.00128 0.00232 0.00125
Cl29 0.00033 0.00069 -0.00030
Cl30 -0.00023 -0.00020 -0.00205
Cl31 -0.00016 0.00054 0.00048
Cl32 -0.00304 -0.00036 0.00017
Cl33 -0.00090 -0.00152 -0.00019
Cl34 -0.00266 -0.00225 -0.00087
Cl35 -0.00065 -0.00168 0.00016
Cl36 -0.00071 -0.00136 -0.00012
Co1 0.00341 -0.00072 -0.00087
Co2 0.00079 0.00359 -0.00115
Cu1 -0.00121 -0.00040 0.00087
Cu2 -0.00252 0.00022 0.00166
Cu3 0.00248 0.00029 -0.00078
Cu4 0.00087 0.00003 -0.00131
Cu5 0.00005 -0.00089 0.00141
Cu6 -0.00038 0.00041 0.00099
Cu7 -0.00093 -0.00128 -0.00012
Cu8 0.00321 -0.00071 -0.00139
Cu9 0.00021 0.00334 0.00257

Cl3 moved by 0.00569 0.01388 0.00001
B1 -0.00180 -0.00200 0.00209
B2 0.00202 0.00003 0.00204
Al1 -0.00001 0.00037 -0.00044
Al2 -0.00106 -0.00143 -0.00029
Al3 -0.00175 0.00207 -0.00045
P1 0.00067 0.02593 0.00113
P2 -0.00042 0.00015 -0.00021
Cl1 -0.00104 -0.00223 0.00299
Cl2 0.00199 -0.00423 -0.00160
Cl3 -0.01798 -0.02490 0.00231
Cl4 0.01860 -0.00471 -0.00464
Cl5 0.00023 -0.00089 -0.00096
Cl6 0.00025 0.00078 -0.00034
Cl7 0.00010 0.00123 0.00116
Cl8 0.00084 -0.00009 0.00137
Cl9 -0.00091 0.00012 -0.00013
Cl10 0.00115 0.00296 0.00209
Cl11 -0.00083 -0.00143 -0.00014
Cl12 0.00058 0.00128 0.00086
Cl13 0.00210 0.00005 -0.00030
Cl14 0.00109 0.00085 -0.00231
Cl15 0.00181 -0.00183 -0.00031
Cl16 -0.00016 0.00010 -0.00067
Cl17 0.00012 0.00011 0.00132
Cl18 -0.00018 -0.00042 0.00014
Cl19 0.00019 -0.00093 -0.00011
Cl20 -0.00082 0.00165 -0.00051
Cl21 -0.00099 -0.00205 -0.00251
Cl22 0.00062 0.00206 -0.00171
Cl23 -0.00389 0.00114 0.00102
Cl24 0.00165 0.00197 0.00033
Cl25 0.00145 -0.00197 -0.00182
Cl26 -0.00009 0.00094 -0.00065
Cl27 0.00023 0.00126 0.00013
Cl28 0.00212 0.00183 0.00080
Cl29 0.00045 0.00055 -0.00022
Cl30 0.00020 -0.00029 -0.00135
Cl31 -0.00051 0.00037 0.00038
Cl32 -0.00245 -0.00039 -0.00083
Cl33 -0.00103 -0.00097 -0.00054
Cl34 -0.00272 -0.00199 -0.00123
Cl35 -0.00071 -0.00136 0.00006
Cl36 -0.00087 -0.00126 -0.00014
Co1 0.00165 -0.00036 -0.00099
Co2 -0.00073 0.00389 0.00067
Cu1 -0.00121 -0.00064 0.00057
Cu2 -0.00390 0.00290 0.00168
Cu3 0.00219 0.00029 0.00048
Cu4 0.00127 -0.00005 -0.00110
Cu5 0.00000 -0.00066 0.00143
Cu6 -0.00091 0.00049 0.00123
Cu7 -0.00108 -0.00129 -0.00061
Cu8 0.00319 -0.00048 -0.00145
Cu9 0.00126 0.00350 0.00230

Cl3 moved by -0.00569 -0.01388 -0.00001
B1 -0.00200 -0.00225 0.00237
B2 0.00243 0.00076 0.00151
Al1 0.00124 0.00190 -0.00100
Al2 -0.00160 -0.00210 0.00047
Al3 -0.00159 0.00044 -0.00075
P1 0.00157 -0.02916 -0.00207
P2 -0.00033 -0.00147 -0.00099
Cl1 -0.00116 -0.00344 0.00197
Cl2 0.00142 0.00539 0.00003
Cl3 0.01641 0.03122 0.00193
Cl4 -0.02089 0.00676 0.00525
Cl5 0.00029 -0.00137 -0.00090
Cl6 -0.00040 -0.00160 -0.00079
Cl7 -0.00048 0.00095 0.00129
Cl8 0.00094 -0.00030 0.00060
Cl9 -0.00244 0.00063 -0.00247
Cl10 -0.00316 -0.00927 -0.00438
Cl11 -0.00053 -0.00138 -0.00023
Cl12 0.00038 0.00128 0.00066
Cl13 0.00212 0.00005 -0.00032
Cl14 0.00106 0.00079 -0.00181
Cl15 0.00201 -0.00188 -0.00044
Cl16 -0.00009 0.00014 -0.00075
Cl17 -0.00099 0.00034 0.00024
Cl18 -0.00004 -0.00017 0.00049
Cl19 0.00036 -0.00066 0.00029
Cl20 0.00223 -0.00072 0.00276
Cl21 -0.00085 -0.00208 -0.00254
Cl22 0.00108 0.00241 -0.00163
Cl23 -0.00077 0.00064 0.00303
Cl24 0.00138 0.00235 0.00054
Cl25 0.00186 -0.00097 -0.00166
Cl26 -0.00014 0.00101 -0.00073
Cl27 0.00056 0.00141 0.00026
Cl28 0.00174 0.00201 0.00105
Cl29 0.00048 0.00061 -0.00007
Cl30 -0.00006 -0.00022 -0.00198
Cl31 -0.00058 0.00048 0.00014
Cl32 -0.00269 -0.00033 -0.00080
Cl33 -0.00096 -0.00133 -0.00031
Cl34 -0.00269 -0.00222 -0.00092
Cl35 -0.00093 -0.00133 0.00016
Cl36 -0.00114 -0.00151 -0.00022
Co1 0.00014 -0.00103 -0.00068
Co2 -0.00157 0.00360 0.00135
Cu1 -0.00103 -0.00039 0.00065
Cu2 0.00375 -0.00047 -0.00096
Cu3 0.00199 0.00051 -0.00001
Cu4 0.00138 -0.00020 -0.00080
Cu5 -0.00040 0.00006 0.00140
Cu6 -0.00106 0.00051 0.00147
Cu7 -0.00097 -0.00152 -0.00134
Cu8 0.00326 -0.00059 -0.00118
Cu9 0.00146 0.00375 0.00276

Cl3 moved by 0.00583 0.00437 0.01311
B1 -0.00177 -0.00209 0.00247
B2 0.00220 0.00070 0.00177
Al1 0.00063 0.00119 -0.00040
Al2 -0.00079 -0.00215 -0.00042
Al3 -0.00160 0.00192 -0.00063
P1 -0.00338 0.00893 0.02627
P2 -0.00085 -0.00049 0.00024
Cl1 -0.00092 -0.00351 0.00112
Cl2 -0.01565 0.00770 0.01509
Cl3 0.00545 -0.01521 -0.04502
Cl4 0.00742 -0.00085 -0.00424
Cl5 0.00025 -0.00112 -0.00096
Cl6 0.00004 0.00025 -0.00061
Cl7 -0.00007 0.00121 0.00122
Cl8 0.00113 -0.00016 0.00094
Cl9 0.00143 0.00062 0.00289
Cl10 0.00058 0.00190 0.00108
Cl11 -0.00091 -0.00139 -0.00002
Cl12 0.00062 0.00145 0.00091
Cl13 0.00208 0.00009 -0.00037
Cl14 0.00095 0.00076 -0.00178
Cl15 0.00189 -0.00185 -0.00040
Cl16 -0.00023 0.00008 -0.00072
Cl17 0.00083 -0.00005 0.00220
Cl18 -0.00009 -0.00034 0.00031
Cl19 0.00036 -0.00087 -0.00016
Cl20 0.00208 -0.00127 0.00243
Cl21 -0.00096 -0.00208 -0.00255
Cl22 0.00068 0.00221 -0.00190
Cl23 -0.00323 0.00100 0.00165
Cl24 0.00138 0.00197 0.00043
Cl25 0.00092 -0.00138 -0.00120
Cl26 -0.00009 0.00086 -0.00058
Cl27 0.00024 0.00124 0.00019
Cl28 0.00197 0.00187 0.00093
Cl29 0.00047 0.00063 -0.00015
Cl30 0.00012 -0.00020 -0.00157
Cl31 -0.00027 0.00062 0.00059
Cl32 -0.00295 0.00003 -0.00051
Cl33 -0.00098 -0.00142 -0.00053
Cl34 -0.00269 -0.00207 -0.00094
Cl35 -0.00080 -0.00141 0.00014
Cl36 -0.00109 -0.00152 -0.00023
Co1 0.00125 -0.00049 -0.00066
Co2 -0.00084 0.00321 0.00147
Cu1 -0.00122 -0.00058 0.00054
Cu2 0.00047 0.00032 0.00029
Cu3 0.00236 0.00035 0.00017
Cu4 0.00111 0.00001 -0.00147
Cu5 0.00001 -0.00061 0.00142
Cu6 -0.00097 0.00041 0.00116
Cu7 -0.00109 -0.00136 -0.00096
Cu8 0.00309 -0.00063 -0.00150
Cu9 0.00142 0.00358 0.00256

Cl3 moved by -0.00583 -0.00437 -0.01311
B1 -0.00203 -0.00216 0.00199
B2 0.00226 0.00009 0.00179
Al1 0.00061 0.00107 -0.00106
Al2 -0.00188 -0.00138 0.00060
Al3 -0.00175 0.00060 -0.00057
P1 0.00535 -0.01217 -0.02738
P2 0.00012 -0.00086 -0.00141
Cl1 -0.00128 -0.00216 0.00385
Cl2 0.01861 -0.00647 -0.01606
Cl3 -0.00673 0.02148 0.04887
Cl4 -0.00930 0.00295 0.00485
Cl5 0.00026 -0.00114 -0.00090
Cl6 -0.00020 -0.00111 -0.00054
Cl7 -0.00032 0.00097 0.00123
Cl8 0.00066 -0.00026 0.00105
Cl9 -0.00494 0.00012 -0.00569
Cl10 -0.00255 -0.00811 -0.00326
Cl11 -0.00044 -0.00142 -0.00035
Cl12 0.00034 0.00111 0.00060
Cl13 0.00215 0.00000 -0.00025
Cl14 0.00120 0.00089 -0.00235
Cl15 0.00192 -0.00187 -0.00035
Cl16 -0.00002 0.00016 -0.00070
Cl17 -0.00164 0.00052 -0.00056
Cl18 -0.00014 -0.00026 0.00032
Cl19 0.00019 -0.00072 0.00033
Cl20 -0.00069 0.00218 -0.00021
Cl21 -0.00087 -0.00204 -0.00250
Cl22 0.00102 0.00226 -0.00144
Cl23 -0.00141 0.00077 0.00241
Cl24 0.00164 0.00235 0.00045
Cl25 0.00242 -0.00157 -0.00229
Cl26 -0.00014 0.00108 -0.00080
Cl27 0.00055 0.00142 0.00020
Cl28 0.00190 0.00197 0.00091
Cl29 0.00046 0.00053 -0.00014
Cl30 0.00003 -0.00030 -0.00175
Cl31 -0.00083 0.00023 -0.00007
Cl32 -0.00219 -0.00074 -0.00112
Cl33 -0.00100 -0.00089 -0.00031
Cl34 -0.00273 -0.00215 -0.00121
Cl35 -0.00083 -0.00128 0.00008
Cl36 -0.00092 -0.00125 -0.00013
Co1 0.00053 -0.00090 -0.00101
Co2 -0.00146 0.00427 0.00055
Cu1 -0.00102 -0.00045 0.00068
Cu2 -0.00057 0.00209 0.00042
Cu3 0.00182 0.00045 0.00030
Cu4 0.00155 -0.00027 -0.00041
Cu5 -0.00041 0.00001 0.00141
Cu6 -0.00100 0.00058 0.00155
Cu7 -0.00096 -0.00146 -0.00099
Cu8 0.00336 -0.00045 -0.00114
Cu9 0.00130 0.00366 0.00250

Cl4 moved by 0.01500 0.00000 0.00001
B1 -0.00123 -0.00227 0.00255
B2 0.00072 -0.00135 0.00345
Al1 0.00016 -0.00184 -0.00082
Al2 -0.00091 -0.00165 -0.00201
Al3 -0.00169 0.00171 -0.00020
P1 0.08791 0.08341 0.00983
P2 -0.00209 0.00040 -0.00038
Cl1 -0.00185 -0.00064 0.00457
Cl2 0.00849 0.01031 0.01263
Cl3 0.02143 0.01562 -0.00246
Cl4 -0.12050 -0.10467 -0.01676
Cl5 0.00021 0.00121 -0.00033
Cl6 -0.00001 0.00020 -0.00080
Cl7 -0.00001 0.00142 0.00119
Cl8 0.00162 0.00137 0.00099
Cl9 -0.00164 0.00017 -0.00186
Cl10 0.00060 -0.00559 -0.00304
Cl11 -0.00093 -0.00144 0.00016
Cl12 0.00056 0.00140 0.00111
Cl13 0.00198 0.00018 -0.00038
Cl14 0.00078 0.00096 -0.00223
Cl15 0.00166 -0.00185 -0.00032
Cl16 -0.00043 0.00005 -0.00079
Cl17 -0.00036 -0.00053 0.00057
Cl18 0.00002 -0.00048 0.00047
Cl19 0.00020 -0.00115 -0.00037
Cl20 0.00133 0.00074 0.00113
Cl21 -0.00095 -0.00180 -0.00249
Cl22 0.00104 0.00100 -0.00214
Cl23 -0.00282 0.00099 0.00178
Cl24 0.00216 0.00249 0.00045
Cl25 0.00165 -0.00182 -0.00176
Cl26 -0.00011 0.00099 -0.00085
Cl27 0.00025 0.00131 0.00011
Cl28 0.00210 0.00195 0.00084
Cl29 0.00048 0.00051 -0.00011
Cl30 0.00232 -0.00053 0.00117
Cl31 -0.00025 0.00098 0.00090
Cl32 -0.00271 -0.00035 -0.00043
Cl33 -0.00066 -0.00015 -0.00200
Cl34 -0.00261 -0.00149 -0.00187
Cl35 -0.00030 -0.00184 -0.00026
Cl36 -0.00044 -0.00101 0.00001
Co1 0.00048 -0.00062 -0.00156
Co2 0.00043 0.00434 0.00065
Cu1 -0.00125 -0.00072 0.00003
Cu2 0.00018 -0.00145 0.00051
Cu3 0.00227 0.00057 0.00027
Cu4 0.00100 -0.00032 -0.00134
Cu5 -0.00015 -0.00071 0.00137
Cu6 -0.00119 0.00076 0.00144
Cu7 -0.00120 -0.00146 -0.00072
Cu8 0.00329 -0.00030 -0.00211
Cu9 0.00097 0.00301 0.00224

Cl4 moved by -0.01500 0.00000 -0.00001
B1 -0.00258 -0.00197 0.00190
B2 0.00369 0.00218 0.00010
Al1 0.00107 0.00419 -0.00061
Al2 -0.00178 -0.00186 0.00215
Al3 -0.00163 0.00077 -0.00100
P1 -0.08340 -0.08090 -0.00948
P2 0.00141 -0.00173 -0.00084
Cl1 -0.00034 -0.00502 0.00039
Cl2 -0.00505 -0.00886 -0.01383
Cl3 -0.02160 -0.00942 0.00591
Cl4 0.11460 0.10069 0.01644
Cl5 0.00032 -0.00354 -0.00155
Cl6 -0.00015 -0.00109 -0.00034
Cl7 -0.00037 0.00076 0.00125
Cl8 0.00014 -0.00185 0.00101
Cl9 -0.00172 0.00057 -0.00071
Cl10 -0.00250 -0.00048 0.00089
Cl11 -0.00043 -0.00137 -0.00051
Cl12 0.00041 0.00117 0.00041
Cl13 0.00224 -0.00009 -0.00024
Cl14 0.00137 0.00068 -0.00189
Cl15 0.00215 -0.00186 -0.00043
Cl16 0.00017 0.00019 -0.00063
Cl17 -0.00053 0.00099 0.00098
Cl18 -0.00025 -0.00012 0.00016
Cl19 0.00035 -0.00043 0.00058
Cl20 0.00002 0.00018 0.00109
Cl21 -0.00089 -0.00231 -0.00256
Cl22 0.00065 0.00351 -0.00118
Cl23 -0.00186 0.00081 0.00225
Cl24 0.00084 0.00183 0.00043
Cl25 0.00166 -0.00108 -0.00171
Cl26 -0.00013 0.00096 -0.00053
Cl27 0.00054 0.00136 0.00028
Cl28 0.00176 0.00190 0.00102
Cl29 0.00044 0.00065 -0.00019
Cl30 -0.00225 0.00004 -0.00460
Cl31 -0.00084 -0.00013 -0.00038
Cl32 -0.00243 -0.00036 -0.00119
Cl33 -0.00131 -0.00218 0.00118
Cl34 -0.00280 -0.00273 -0.00027
Cl35 -0.00132 -0.00084 0.00046
Cl36 -0.00156 -0.00176 -0.00036
Co1 0.00133 -0.00080 -0.00010
Co2 -0.00274 0.00311 0.00137
Cu1 -0.00099 -0.00030 0.00121
Cu2 -0.00033 0.00385 0.00022
Cu3 0.00192 0.00024 0.00018
Cu4 0.00164 0.00007 -0.00056
Cu5 -0.00023 0.00009 0.00146
Cu6 -0.00077 0.00022 0.00126
Cu7 -0.00086 -0.00135 -0.00123
Cu8 0.00315 -0.00079 -0.00051
Cu9 0.00176 0.00424 0.00282

Cl4 moved by 0.00569 0.01388 0.00001
B1 -0.00084 -0.00196 0.00233
B2 -0.00020 -0.00231 0.00410
Al1 -0.00229 -0.00328 -0.00148
Al2 -0.00111 -0.00149 -0.00324
Al3 -0.00131 0.00142 0.00022
P1 0.11984 0.17341 0.01625
P2 -0.00331 0.00071 0.00091
Cl1 -0.00308 0.00141 0.00702
Cl2 0.01094 0.00287 0.01573
Cl3 0.01427 -0.00080 -0.00190
Cl4 -0.14631 -0.18706 -0.02861
Cl5 0.00058 0.00223 -0.00018
Cl6 0.00038 0.00036 -0.00059
Cl7 0.00076 0.00160 0.00097
Cl8 0.00369 0.00411 -0.00064
Cl9 -0.00129 -0.00039 -0.00186
Cl10 -0.00396 -0.00033 0.00219
Cl11 -0.00109 -0.00153 0.00041
Cl12 0.00072 0.00153 0.00124
Cl13 0.00195 0.00013 -0.00043
Cl14 0.00077 0.00086 -0.00215
Cl15 0.00132 -0.00181 -0.00004
Cl16 -0.00068 -0.00004 -0.00076
Cl17 -0.00024 -0.00077 0.00040
Cl18 0.00007 -0.00051 0.00028
Cl19 0.00005 -0.00150 -0.00114
Cl20 0.00192 0.00073 0.00114
Cl21 -0.00100 -0.00159 -0.00247
Cl22 0.00000 0.00130 -0.00170
Cl23 -0.00273 0.00066 0.00198
Cl24 0.00193 0.00214 0.00041
Cl25 0.00169 -0.00182 -0.00184
Cl26 -0.00026 0.00125 -0.00106
Cl27 -0.00008 0.00149 0.00013
Cl28 0.00205 0.00209 0.00076
Cl29 0.00053 0.00038 -0.00007
Cl30 0.00198 -0.00123 0.00164
Cl31 -0.00016 0.00099 0.00133
Cl32 -0.00256 -0.00052 0.00001
Cl33 -0.00078 0.00044 -0.00219
Cl34 -0.00255 -0.00114 -0.00242
Cl35 -0.00022 0.00171 -0.00369
Cl36 -0.00005 -0.00071 0.00020
Co1 0.00120 -0.00044 -0.00182
Co2 0.00164 0.00501 -0.00048
Cu1 -0.00125 -0.00134 0.00001
Cu2 0.00495 0.00255 0.00109
Cu3 0.00236 0.00068 0.00024
Cu4 0.00085 -0.00028 -0.00166
Cu5 -0.00010 -0.00149 0.00144
Cu6 -0.00129 0.00105 0.00135
Cu7 -0.00126 -0.00137 -0.00025
Cu8 0.00324 0.00001 -0.00284
Cu9 0.00033 0.00259 0.00172

Cl4 moved by -0.00569 -0.01388 -0.00001
B1 -0.00297 -0.00228 0.00212
B2 0.00468 0.00310 -0.00060
Al1 0.00351 0.00559 0.00004
Al2 -0.00155 -0.00209 0.00343
Al3 -0.00202 0.00106 -0.00142
P1 -0.10788 -0.16433 -0.01472
P2 0.00260 -0.00204 -0.00212
Cl1 0.00086 -0.00705 -0.00201
Cl2 -0.00735 -0.00160 -0.01685
Cl3 -0.01506 0.00651 0.00549
Cl4 0.13307 0.17695 0.02672
Cl5 -0.00010 -0.00461 -0.00172
Cl6 -0.00054 -0.00126 -0.00056
Cl7 -0.00113 0.00057 0.00148
Cl8 -0.00190 -0.00455 0.00260
Cl9 -0.00207 0.00114 -0.00069
Cl10 0.00208 -0.00569 -0.00436
Cl11 -0.00026 -0.00128 -0.00078
Cl12 0.00026 0.00104 0.00027
Cl13 0.00227 -0.00005 -0.00019
Cl14 0.00139 0.00078 -0.00196
Cl15 0.00249 -0.00190 -0.00070
Cl16 0.00042 0.00027 -0.00065
Cl17 -0.00064 0.00123 0.00116
Cl18 -0.00030 -0.00009 0.00035
Cl19 0.00052 -0.00010 0.00134
Cl20 -0.00056 0.00020 0.00108
Cl21 -0.00083 -0.00255 -0.00257
Cl22 0.00170 0.00315 -0.00165
Cl23 -0.00191 0.00111 0.00209
Cl24 0.00108 0.00218 0.00046
Cl25 0.00162 -0.00109 -0.00163
Cl26 0.00002 0.00071 -0.00032
Cl27 0.00087 0.00118 0.00025
Cl28 0.00180 0.00176 0.00109
Cl29 0.00039 0.00078 -0.00023
Cl30 -0.00184 0.00076 -0.00498
Cl31 -0.00093 -0.00014 -0.00080
Cl32 -0.00258 -0.00019 -0.00164
Cl33 -0.00120 -0.00273 0.00136
Cl34 -0.00286 -0.00307 0.00030
Cl35 -0.00140 -0.00446 0.00401
Cl36 -0.00196 -0.00206 -0.00055
Co1 0.00056 -0.00093 0.00014
Co2 -0.00391 0.00249 0.00250
Cu1 -0.00099 0.00031 0.00123
Cu2 -0.00492 0.00016 -0.00035
Cu3 0.00183 0.00012 0.00022
Cu4 0.00179 0.00003 -0.00026
Cu5 -0.00029 0.00088 0.00140
Cu6 -0.00068 -0.00006 0.00135
Cu7 -0.00079 -0.00143 -0.00171
Cu8 0.00320 -0.00109 0.00021
Cu9 0.00238 0.00466 0.00334

Cl4 moved by 0.00583 0.00437 0.01311
B1 -0.00132 -0.00203 0.00242
B2 0.00105 -0.00120 0.00373
Al1 -0.00059 -0.00084 -0.00096
Al2 -0.00170 -0.00220 -0.00146
Al3 -0.00130 0.00150 -0.00035
P1 0.06913 0.08537 0.02742
P2 -0.00226 0.00055 0.00042
Cl1 -0.00173 -0.00158 0.00326
Cl2 0.02065 0.02013 0.01748
Cl3 0.00620 0.00191 -0.00236
Cl4 -0.09297 -0.10629 -0.05193
Cl5 0.00057 0.00081 -0.00048
Cl6 0.00007 -0.00005 -0.00065
Cl7 0.00024 0.00135 0.00111
Cl8 0.00236 0.00188 0.00019
Cl9 -0.00238 -0.00078 0.00345
Cl10 -0.00376 -0.00006 0.00159
Cl11 -0.00094 -0.00139 0.00019
Cl12 0.00079 0.00152 0.00105
Cl13 0.00202 0.00007 -0.00041
Cl14 0.00087 0.00089 -0.00216
Cl15 0.00167 -0.00183 -0.00029
Cl16 -0.00049 -0.00001 -0.00062
Cl17 -0.00041 -0.00062 0.00054
Cl18 0.00002 -0.00049 0.00038
Cl19 0.00026 -0.00118 -0.00090
Cl20 0.00134 0.00062 0.00111
Cl21 -0.00096 -0.00179 -0.00248
Cl22 0.00035 0.00186 -0.00172
Cl23 -0.00292 0.00101 0.00193
Cl24 0.00174 0.00224 0.00048
Cl25 0.00163 -0.00170 -0.00176
Cl26 -0.00019 0.00104 -0.00080
Cl27 0.00004 0.00140 0.00021
Cl28 0.00188 0.00196 0.00090
Cl29 0.00043 0.00063 -0.00018
Cl30 0.00234 -0.00031 0.00108
Cl31 -0.00003 0.00130 0.00117
Cl32 -0.00280 -0.00032 -0.00045
Cl33 -0.00144 -0.00096 0.00042
Cl34 -0.00258 -0.00149 -0.00175
Cl35 -0.00017 -0.00267 0.00025
Cl36 -0.00054 -0.00098 -0.00012
Co1 0.00084 -0.00061 -0.00130
Co2 0.00026 0.00392 0.00069
Cu1 -0.00122 -0.00077 0.00024
Cu2 0.00094 -0.00074 0.00048
Cu3 0.00236 0.00053 0.00018
Cu4 0.00066 -0.00020 -0.00169
Cu5 -0.00012 -0.00103 0.00142
Cu6 -0.00107 0.00064 0.00136
Cu7 -0.00117 -0.00148 -0.00069
Cu8 0.00332 -0.00042 -0.00197
Cu9 0.00101 0.00295 0.00230

Cl4 moved by -0.00583 -0.00437 -0.01311
B1 -0.00249 -0.00222 0.00203
B2 0.00339 0.00194 -0.00017
Al1 0.00181 0.00318 -0.00048
Al2 -0.00098 -0.00130 0.00167
Al3 -0.00203 0.00098 -0.00084
P1 -0.06473 -0.08439 -0.02844
P2 0.00157 -0.00187 -0.00162
Cl1 -0.00048 -0.00408 0.00170
Cl2 -0.01647 -0.01820 -0.01813
Cl3 -0.00729 0.00380 0.00594
Cl4 0.08725 0.10389 0.05247
Cl5 -0.00007 -0.00316 -0.00139
Cl6 -0.00023 -0.00084 -0.00049
Cl7 -0.00062 0.00082 0.00134
Cl8 -0.00059 -0.00234 0.00180
Cl9 -0.00093 0.00157 -0.00619
Cl10 0.00192 -0.00602 -0.00374
Cl11 -0.00041 -0.00142 -0.00057
Cl12 0.00017 0.00105 0.00046
Cl13 0.00221 0.00002 -0.00021
Cl14 0.00128 0.00075 -0.00195
Cl15 0.00214 -0.00188 -0.00045
Cl16 0.00025 0.00025 -0.00081
Cl17 -0.00048 0.00108 0.00102
Cl18 -0.00025 -0.00011 0.00025
Cl19 0.00030 -0.00041 0.00109
Cl20 0.00002 0.00031 0.00111
Cl21 -0.00088 -0.00234 -0.00256
Cl22 0.00136 0.00260 -0.00161
Cl23 -0.00176 0.00078 0.00211
Cl24 0.00126 0.00208 0.00039
Cl25 0.00168 -0.00120 -0.00172
Cl26 -0.00004 0.00091 -0.00059
Cl27 0.00075 0.00127 0.00017
Cl28 0.00197 0.00188 0.00095
Cl29 0.00049 0.00054 -0.00012
Cl30 -0.00230 -0.00018 -0.00452
Cl31 -0.00106 -0.00045 -0.00065
Cl32 -0.00234 -0.00039 -0.00118
Cl33 -0.00056 -0.00133 -0.00125
Cl34 -0.00284 -0.00271 -0.00041
Cl35 -0.00147 -0.00002 -0.00004
Cl36 -0.00145 -0.00178 -0.00023
Co1 0.00095 -0.00077 -0.00037
Co2 -0.00255 0.00356 0.00133
Cu1 -0.00101 -0.00025 0.00100
Cu2 -0.00107 0.00315 0.00022
Cu3 0.00183 0.00027 0.00027
Cu4 0.00199 -0.00007 -0.00020
Cu5 -0.00028 0.00043 0.00141
Cu6 -0.00090 0.00035 0.00134
Cu7 -0.00088 -0.00133 -0.00125
Cu8 0.00313 -0.00066 -0.00065
Cu9 0.00171 0.00429 0.00276

Cl5 moved by 0.01500 0.00000 0.00001
B1 -0.00202 -0.00210 0.00231
B2 0.00282 0.00017 0.00142
Al1 0.01842 -0.03256 -0.00579
Al2 -0.00044 -0.00263 0.00100
Al3 -0.00389 0.00179 -0.00080
P1 0.00167 -0.00125 -0.00020
P2 -0.00045 -0.00038 -0.00005
Cl1 -0.00120 -0.00293 0.00245
Cl2 0.00154 0.00061 -0.00095
Cl3 -0.00092 0.00297 0.00194
Cl4 -0.00100 0.00143 0.00052
Cl5 -0.03732 0.04119 -0.00293
Cl6 -0.00081 -0.00564 0.00225
Cl7 0.00507 -0.00591 -0.00386
Cl8 0.00087 0.00541 0.00284
Cl9 -0.00185 0.00069 -0.00129
Cl10 0.00363 -0.00063 -0.00338
Cl11 -0.00056 -0.00134 -0.00042
Cl12 0.00098 0.00114 -0.00005
Cl13 0.00211 -0.00003 -0.00036
Cl14 0.00110 0.00079 -0.00205
Cl15 0.00198 -0.00190 -0.00037
Cl16 -0.00015 0.00014 -0.00073
Cl17 -0.00038 0.00007 0.00061
Cl18 -0.00027 -0.00025 0.00024
Cl19 0.00029 -0.00075 0.00000
Cl20 0.00063 0.00042 0.00104
Cl21 -0.00053 -0.00217 -0.00243
Cl22 0.00099 0.00219 -0.00158
Cl23 -0.00211 0.00084 0.00191
Cl24 0.00174 0.00190 0.00044
Cl25 0.00208 -0.00185 -0.00171
Cl26 0.00457 0.00118 -0.00035
Cl27 0.00129 0.00173 0.00041
Cl28 0.00682 0.00269 0.00442
Cl29 0.00083 0.00009 0.00000
Cl30 0.00081 -0.00383 0.00057
Cl31 -0.00062 0.00042 0.00054
Cl32 -0.00249 -0.00043 -0.00073
Cl33 -0.00103 -0.00090 -0.00028
Cl34 -0.00278 -0.00212 -0.00104
Cl35 -0.00081 -0.00110 0.00091
Cl36 -0.00114 -0.00134 -0.00082
Co1 0.00029 -0.00028 -0.00077
Co2 -0.00139 0.00380 0.00096
Cu1 -0.00005 -0.00289 0.00485
Cu2 -0.00048 0.00092 0.00075
Cu3 0.00191 0.00045 0.00016
Cu4 0.00137 -0.00020 -0.00103
Cu5 -0.00159 -0.00055 0.00114
Cu6 -0.00146 0.00114 0.00131
Cu7 -0.00117 -0.00136 -0.00102
Cu8 0.00316 -0.00037 -0.00193
Cu9 0.00193 0.00352 0.00195

Cl5 moved by -0.01500 0.00000 -0.00001
B1 -0.00178 -0.00215 0.00213
B2 0.00162 0.00062 0.00213
Al1 -0.01771 0.03495 0.00441
Al2 -0.00220 -0.00087 -0.00081
Al3 0.00055 0.00068 -0.00038
P1 -0.00036 -0.00159 -0.00036
P2 -0.00026 -0.00095 -0.00114
Cl1 -0.00102 -0.00269 0.00256
Cl2 0.00183 0.00058 -0.00047
Cl3 -0.00014 0.00272 0.00168
Cl4 -0.00089 0.00065 0.00000
Cl5 0.03829 -0.04366 0.00127
Cl6 0.00061 0.00474 -0.00340
Cl7 -0.00541 0.00799 0.00623
Cl8 0.00096 -0.00581 -0.00085
Cl9 -0.00150 0.00004 -0.00131
Cl10 -0.00536 -0.00531 0.00117
Cl11 -0.00079 -0.00147 0.00005
Cl12 -0.00006 0.00142 0.00161
Cl13 0.00211 0.00012 -0.00026
Cl14 0.00105 0.00085 -0.00205
Cl15 0.00182 -0.00181 -0.00036
Cl16 -0.00010 0.00010 -0.00068
Cl17 -0.00050 0.00040 0.00094
Cl18 0.00004 -0.00035 0.00039
Cl19 0.00027 -0.00085 0.00019
Cl20 0.00073 0.00051 0.00117
Cl21 -0.00132 -0.00195 -0.00262
Cl22 0.00071 0.00228 -0.00176
Cl23 -0.00257 0.00094 0.00214
Cl24 0.00126 0.00241 0.00044
Cl25 0.00123 -0.00105 -0.00176
Cl26 -0.00501 0.00075 -0.00104
Cl27 -0.00050 0.00094 -0.00002
Cl28 -0.00301 0.00114 -0.00262
Cl29 0.00010 0.00107 -0.00029
Cl30 -0.00066 0.00336 -0.00391
Cl31 -0.00047 0.00043 -0.00001
Cl32 -0.00266 -0.00029 -0.00089
Cl33 -0.00095 -0.00141 -0.00056
Cl34 -0.00263 -0.00209 -0.00111
Cl35 -0.00081 -0.00159 -0.00067
Cl36 -0.00086 -0.00143 0.00047
Co1 0.00152 -0.00111 -0.00091
Co2 -0.00089 0.00368 0.00104
Cu1 -0.00208 0.00196 -0.00376
Cu2 0.00035 0.00145 -0.00001
Cu3 0.00228 0.00035 0.00030
Cu4 0.00128 -0.00005 -0.00087
Cu5 0.00121 -0.00006 0.00169
Cu6 -0.00050 -0.00014 0.00139
Cu7 -0.00089 -0.00145 -0.00092
Cu8 0.00328 -0.00071 -0.00070
Cu9 0.00078 0.00373 0.00311

Cl5 moved by 0.00569 0.01388 0.00001
B1 -0.00183 -0.00240 0.00190
B2 0.00230 0.00061 0.00094
Al1 -0.02360 0.11715 0.01650
Al2 -0.00273 -0.00377 0.00054
Al3 -0.00052 0.00199 -0.00077
P1 -0.00033 -0.00425 0.00010
P2 0.00079 -0.00076 -0.00154
Cl1 -0.00066 -0.00270 0.00204
Cl2 0.00159 0.00100 -0.00108
Cl3 -0.00048 0.00305 0.00173
Cl4 0.00127 0.00374 0.00065
Cl5 0.02378 -0.15043 -0.01494
Cl6 -0.00404 0.00755 -0.00640
Cl7 -0.00523 0.00305 0.00413
Cl8 0.00650 0.01459 0.00578
Cl9 -0.00174 0.00115 -0.00127
Cl10 0.00316 -0.00199 -0.00250
Cl11 -0.00013 -0.00114 -0.00051
Cl12 0.00300 0.00225 -0.00337
Cl13 0.00206 0.00022 -0.00013
Cl14 0.00103 0.00096 -0.00203
Cl15 0.00185 -0.00180 -0.00033
Cl16 -0.00001 0.00015 -0.00063
Cl17 -0.00068 0.00047 0.00119
Cl18 -0.00009 -0.00034 0.00051
Cl19 0.00015 -0.00135 0.00029
Cl20 0.00033 0.00041 0.00107
Cl21 -0.00124 -0.00224 -0.00256
Cl22 0.00092 0.00240 -0.00179
Cl23 -0.00163 0.00107 0.00222
Cl24 0.00117 0.00264 0.00085
Cl25 0.00164 -0.00140 -0.00177
Cl26 0.00135 0.00044 -0.00058
Cl27 0.00000 0.00096 0.00016
Cl28 0.00213 0.00253 0.00090
Cl29 -0.00005 0.00142 -0.00060
Cl30 -0.00320 0.00790 -0.00550
Cl31 -0.00043 0.00053 -0.00042
Cl32 -0.00271 -0.00019 -0.00116
Cl33 -0.00100 -0.00139 -0.00043
Cl34 -0.00269 -0.00231 -0.00068
Cl35 -0.00074 -0.00129 0.00068
Cl36 -0.00090 -0.00163 -0.00022
Co1 0.00105 -0.00103 -0.00076
Co2 -0.00148 0.00333 0.00169
Cu1 -0.00198 -0.00177 0.00096
Cu2 -0.00228 0.00078 0.00182
Cu3 0.00210 0.00002 0.00029
Cu4 0.00122 -0.00021 -0.00073
Cu5 0.00029 0.00093 0.00147
Cu6 -0.00023 -0.00053 0.00141
Cu7 -0.00104 -0.00165 -0.00118
Cu8 0.00338 -0.00094 0.00022
Cu9 0.00063 0.00420 0.00381

Cl5 moved by -0.00569 -0.01388 -0.00001
B1 -0.00198 -0.00185 0.00255
B2 0.00216 0.00018 0.00261
Al1 0.02764 -0.12160 -0.01914
Al2 0.00008 0.00026 -0.00034
Al3 -0.00285 0.00050 -0.00043
P1 0.00160 0.00142 -0.00066
P2 -0.00149 -0.00056 0.00035
Cl1 -0.00156 -0.00292 0.00297
Cl2 0.00178 0.00019 -0.00032
Cl3 -0.00057 0.00263 0.00189
Cl4 -0.00308 -0.00159 -0.00011
Cl5 -0.02613 0.15503 0.01452
Cl6 0.00396 -0.00854 0.00533
Cl7 0.00484 -0.00081 -0.00166
Cl8 -0.00482 -0.01536 -0.00394
Cl9 -0.00161 -0.00042 -0.00133
Cl10 -0.00497 -0.00402 0.00032
Cl11 -0.00122 -0.00167 0.00014
Cl12 -0.00204 0.00029 0.00488
Cl13 0.00216 -0.00013 -0.00049
Cl14 0.00113 0.00068 -0.00208
Cl15 0.00196 -0.00191 -0.00041
Cl16 -0.00024 0.00008 -0.00078
Cl17 -0.00021 -0.00001 0.00036
Cl18 -0.00013 -0.00026 0.00012
Cl19 0.00041 -0.00024 -0.00011
Cl20 0.00103 0.00052 0.00114
Cl21 -0.00059 -0.00188 -0.00249
Cl22 0.00077 0.00207 -0.00155
Cl23 -0.00306 0.00071 0.00183
Cl24 0.00183 0.00167 0.00002
Cl25 0.00168 -0.00151 -0.00170
Cl26 -0.00158 0.00152 -0.00080
Cl27 0.00081 0.00172 0.00023
Cl28 0.00182 0.00134 0.00099
Cl29 0.00097 -0.00026 0.00031
Cl30 0.00328 -0.00828 0.00215
Cl31 -0.00066 0.00032 0.00095
Cl32 -0.00243 -0.00053 -0.00046
Cl33 -0.00098 -0.00092 -0.00041
Cl34 -0.00273 -0.00190 -0.00147
Cl35 -0.00090 -0.00141 -0.00046
Cl36 -0.00111 -0.00114 -0.00015
Co1 0.00076 -0.00036 -0.00091
Co2 -0.00080 0.00415 0.00031
Cu1 -0.00039 0.00077 0.00005
Cu2 0.00218 0.00160 -0.00111
Cu3 0.00209 0.00079 0.00017
Cu4 0.00142 -0.00004 -0.00117
Cu5 -0.00067 -0.00154 0.00136
Cu6 -0.00172 0.00151 0.00129
Cu7 -0.00101 -0.00116 -0.00076
Cu8 0.00307 -0.00014 -0.00285
Cu9 0.00209 0.00303 0.00125

Cl5 moved by 0.00583 0.00437 0.01311
B1 -0.00197 -0.00254 0.00174
B2 0.00206 -0.00056 0.00012
Al1 -0.00854 0.05363 0.01794
Al2 -0.00024 -0.00158 0.00161
Al3 -0.00259 0.00166 0.00105
P1 0.00049 -0.00264 -0.00006
P2 0.00013 -0.00061 -0.00118
Cl1 -0.00128 -0.00288 0.00240
Cl2 0.00157 0.00081 -0.00100
Cl3 -0.00059 0.00290 0.00178
Cl4 0.00029 0.00251 0.00050
Cl5 -0.00383 -0.05121 -0.05656
Cl6 0.00065 -0.00669 0.00058
Cl7 -0.00490 0.00426 0.00211
Cl8 0.00442 0.01027 0.00210
Cl9 -0.00175 0.00041 -0.00137
Cl10 0.00026 -0.00254 -0.00235
Cl11 -0.00084 -0.00140 -0.00035
Cl12 -0.00305 -0.00059 0.00614
Cl13 0.00208 0.00029 -0.00019
Cl14 0.00109 0.00086 -0.00189
Cl15 0.00180 -0.00176 -0.00022
Cl16 0.00005 0.00028 -0.00060
Cl17 -0.00060 0.00043 0.00077
Cl18 -0.00001 -0.00040 0.00042
Cl19 0.00020 -0.00116 0.00027
Cl20 0.00054 0.00043 0.00113
Cl21 -0.00096 -0.00219 -0.00274
Cl22 0.00086 0.00225 -0.00169
Cl23 -0.00193 0.00094 0.00194
Cl24 0.00150 0.00229 0.00022
Cl25 0.00179 -0.00162 -0.00191
Cl26 0.00104 0.00094 -0.00133
Cl27 0.00047 0.00133 0.00004
Cl28 0.00866 0.00263 0.00548
Cl29 0.00038 0.00052 0.00010
Cl30 0.00036 -0.00067 0.00000
Cl31 -0.00055 0.00042 0.00038
Cl32 -0.00264 -0.00038 -0.00075
Cl33 -0.00104 -0.00065 -0.00018
Cl34 -0.00260 -0.00236 -0.00028
Cl35 -0.00060 -0.00089 0.00173
Cl36 -0.00104 -0.00119 0.00298
Co1 0.00074 -0.00064 -0.00057
Co2 -0.00107 0.00370 0.00079
Cu1 0.00541 -0.01041 0.01718
Cu2 -0.00117 0.00124 0.00166
Cu3 0.00213 0.00032 0.00025
Cu4 0.00120 -0.00011 -0.00108
Cu5 0.00018 0.00032 0.00175
Cu6 -0.00081 0.00028 0.00141
Cu7 -0.00098 -0.00146 -0.00115
Cu8 0.00337 -0.00077 -0.00125
Cu9 0.00188 0.00397 0.00215

Cl5 moved by -0.00583 -0.00437 -0.01311
B1 -0.00183 -0.00171 0.00270
B2 0.00239 0.00133 0.00340
Al1 0.01016 -0.05151 -0.01885
Al2 -0.00239 -0.00192 -0.00141
Al3 -0.00077 0.00080 -0.00224
P1 0.00079 -0.00020 -0.00050
P2 -0.00083 -0.00073 -0.00001
Cl1 -0.00095 -0.00274 0.00262
Cl2 0.00180 0.00037 -0.00041
Cl3 -0.00046 0.00278 0.00184
Cl4 -0.00213 -0.00040 0.00002
Cl5 0.00445 0.04831 0.05540
Cl6 -0.00082 0.00580 -0.00175
Cl7 0.00457 -0.00209 0.00036
Cl8 -0.00269 -0.01088 -0.00010
Cl9 -0.00160 0.00032 -0.00123
Cl10 -0.00218 -0.00348 0.00019
Cl11 -0.00051 -0.00141 -0.00002
Cl12 0.00407 0.00317 -0.00472
Cl13 0.00214 -0.00020 -0.00042
Cl14 0.00106 0.00078 -0.00222
Cl15 0.00200 -0.00195 -0.00051
Cl16 -0.00030 -0.00004 -0.00081
Cl17 -0.00028 0.00003 0.00078
Cl18 -0.00022 -0.00020 0.00020
Cl19 0.00034 -0.00045 -0.00007
Cl20 0.00083 0.00051 0.00109
Cl21 -0.00088 -0.00194 -0.00231
Cl22 0.00084 0.00222 -0.00165
Cl23 -0.00275 0.00084 0.00211
Cl24 0.00150 0.00202 0.00065
Cl25 0.00152 -0.00129 -0.00157
Cl26 -0.00127 0.00103 -0.00006
Cl27 0.00033 0.00135 0.00035
Cl28 -0.00495 0.00119 -0.00375
Cl29 0.00055 0.00063 -0.00039
Cl30 -0.00021 0.00015 -0.00332
Cl31 -0.00054 0.00042 0.00015
Cl32 -0.00250 -0.00034 -0.00087
Cl33 -0.00094 -0.00165 -0.00067
Cl34 -0.00282 -0.00185 -0.00185
Cl35 -0.00101 -0.00178 -0.00143
Cl36 -0.00099 -0.00157 -0.00321
Co1 0.00107 -0.00075 -0.00111
Co2 -0.00120 0.00379 0.00120
Cu1 -0.00806 0.01036 -0.01714
Cu2 0.00107 0.00112 -0.00093
Cu3 0.00205 0.00049 0.00021
Cu4 0.00145 -0.00014 -0.00082
Cu5 -0.00057 -0.00094 0.00108
Cu6 -0.00117 0.00072 0.00129
Cu7 -0.00107 -0.00134 -0.00079
Cu8 0.00307 -0.00030 -0.00140
Cu9 0.00083 0.00328 0.00291

Cl6 moved by 0.01500 0.00000 0.00001
B1 -0.00238 -0.00252 0.00229
B2 0.00315 0.00061 0.00116
Al1 0.02227 -0.01689 0.03391
Al2 -0.00108 -0.00203 0.00020
Al3 -0.00248 0.00128 -0.00070
P1 0.00179 -0.00274 0.00037
P2 -0.00059 0.00001 -0.00026
Cl1 0.00935 -0.00156 0.00038
Cl2 0.00141 0.00076 -0.00120
Cl3 -0.00106 0.00342 0.00200
Cl4 -0.00087 0.00150 0.00024
Cl5 -0.00043 -0.00517 0.00158
Cl6 -0.05731 0.03038 -0.01578
Cl7 0.00012 0.00265 -0.00445
Cl8 0.00584 0.00062 0.00954
Cl9 -0.00174 0.00053 -0.00126
Cl10 -0.00111 -0.00279 -0.00120
Cl11 -0.00069 -0.00137 -0.00018
Cl12 0.00032 0.00128 0.00092
Cl13 0.00210 0.00006 -0.00029
Cl14 0.00115 0.00088 -0.00203
Cl15 0.00227 -0.00197 -0.00065
Cl16 0.00010 0.00030 -0.00074
Cl17 -0.00036 0.00002 0.00036
Cl18 -0.00010 -0.00045 0.00046
Cl19 0.00032 -0.00076 0.00000
Cl20 0.00062 0.00027 0.00101
Cl21 0.00378 -0.00094 -0.00324
Cl22 0.00142 0.00246 -0.00137
Cl23 -0.00177 0.00087 0.00190
Cl24 0.00400 0.00022 -0.00144
Cl25 0.00176 -0.00154 -0.00174
Cl26 0.00023 0.00091 -0.00063
Cl27 0.00069 0.00149 0.00025
Cl28 0.00218 0.00178 0.00088
Cl29 0.00048 0.00051 -0.00004
Cl30 0.00032 -0.00078 -0.00158
Cl31 0.00020 -0.00021 -0.00152
Cl32 -0.00265 -0.00028 -0.00104
Cl33 -0.00118 -0.00109 -0.00028
Cl34 -0.00276 -0.00216 -0.00090
Cl35 -0.00109 -0.00102 0.00050
Cl36 0.00014 -0.00405 -0.00230
Co1 -0.00069 0.00009 -0.00087
Co2 -0.00204 0.00308 0.00236
Cu1 -0.00127 -0.00012 0.00012
Cu2 -0.00077 0.00085 0.00070
Cu3 0.00204 0.00038 0.00024
Cu4 0.00124 -0.00022 -0.00119
Cu5 -0.00066 -0.00104 0.00181
Cu6 -0.00115 0.00063 0.00168
Cu7 -0.00112 -0.00142 -0.00109
Cu8 0.00329 -0.00038 -0.00157
Cu9 0.01482 -0.00429 -0.01535

Cl6 moved by -0.01500 0.00000 -0.00001
B1 -0.00143 -0.00173 0.00215
B2 0.00134 0.00020 0.00240
Al1 -0.02046 0.01914 -0.03527
Al2 -0.00157 -0.00149 -0.00002
Al3 -0.00085 0.00119 -0.00049
P1 -0.00049 -0.00010 -0.00094
P2 -0.00014 -0.00132 -0.00092
Cl1 -0.01183 -0.00407 0.00469
Cl2 0.00195 0.00043 -0.00021
Cl3 0.00000 0.00227 0.00163
Cl4 -0.00101 0.00056 0.00028
Cl5 0.00098 0.00291 -0.00343
Cl6 0.05707 -0.03171 0.01359
Cl7 -0.00051 -0.00046 0.00688
Cl8 -0.00408 -0.00106 -0.00771
Cl9 -0.00161 0.00021 -0.00134
Cl10 -0.00080 -0.00323 -0.00094
Cl11 -0.00066 -0.00144 -0.00018
Cl12 0.00065 0.00128 0.00060
Cl13 0.00212 0.00003 -0.00033
Cl14 0.00100 0.00076 -0.00207
Cl15 0.00153 -0.00175 -0.00009
Cl16 -0.00034 -0.00006 -0.00067
Cl17 -0.00051 0.00043 0.00117
Cl18 -0.00013 -0.00016 0.00017
Cl19 0.00023 -0.00083 0.00019
Cl20 0.00075 0.00066 0.00120
Cl21 -0.00544 -0.00311 -0.00183
Cl22 0.00028 0.00201 -0.00197
Cl23 -0.00290 0.00091 0.00214
Cl24 -0.00094 0.00402 0.00224
Cl25 0.00155 -0.00137 -0.00174
Cl26 -0.00046 0.00105 -0.00076
Cl27 0.00010 0.00119 0.00014
Cl28 0.00169 0.00207 0.00097
Cl29 0.00045 0.00065 -0.00025
Cl30 -0.00017 0.00026 -0.00175
Cl31 -0.00129 0.00106 0.00204
Cl32 -0.00249 -0.00043 -0.00058
Cl33 -0.00081 -0.00122 -0.00056
Cl34 -0.00266 -0.00205 -0.00125
Cl35 -0.00056 -0.00167 -0.00027
Cl36 -0.00216 0.00131 0.00196
Co1 0.00248 -0.00147 -0.00080
Co2 -0.00025 0.00441 -0.00038
Cu1 -0.00098 -0.00090 0.00110
Cu2 0.00064 0.00152 0.00002
Cu3 0.00215 0.00042 0.00021
Cu4 0.00142 -0.00003 -0.00071
Cu5 0.00028 0.00042 0.00103
Cu6 -0.00081 0.00036 0.00103
Cu7 -0.00094 -0.00138 -0.00085
Cu8 0.00315 -0.00069 -0.00106
Cu9 -0.01256 0.01197 0.02154

Cl6 moved by 0.00569 0.01388 0.00001
B1 -0.00177 -0.00165 0.00246
B2 0.00204 0.00012 0.00096
Al1 -0.00621 0.02666 -0.03424
Al2 -0.00176 -0.00273 0.00042
Al3 -0.00133 0.00097 -0.00080
P1 -0.00081 -0.00276 0.00010
P2 0.00024 -0.00133 -0.00068
Cl1 0.00259 -0.00272 0.00199
Cl2 0.00173 0.00073 -0.00084
Cl3 0.00006 0.00390 0.00195
Cl4 -0.00032 0.00177 0.00022
Cl5 -0.00486 0.00741 -0.00785
Cl6 0.00694 -0.03669 0.03729
Cl7 0.00088 0.00030 -0.00297
Cl8 0.00349 -0.00216 0.00536
Cl9 -0.00178 0.00075 -0.00140
Cl10 -0.00088 -0.00272 -0.00118
Cl11 -0.00050 -0.00130 -0.00032
Cl12 0.00080 0.00166 0.00046
Cl13 0.00210 -0.00026 -0.00038
Cl14 0.00104 0.00078 -0.00220
Cl15 0.00203 -0.00197 -0.00050
Cl16 -0.00030 -0.00009 -0.00077
Cl17 -0.00052 0.00058 0.00111
Cl18 -0.00032 -0.00005 0.00011
Cl19 0.00015 -0.00088 0.00019
Cl20 0.00062 0.00047 0.00111
Cl21 0.00199 -0.00194 -0.00273
Cl22 0.00103 0.00231 -0.00160
Cl23 -0.00211 0.00084 0.00217
Cl24 0.00035 0.00270 0.00141
Cl25 0.00160 -0.00123 -0.00175
Cl26 -0.00022 0.00093 -0.00062
Cl27 0.00040 0.00135 0.00025
Cl28 0.00155 0.00196 0.00083
Cl29 0.00050 0.00059 -0.00026
Cl30 -0.00021 0.00079 -0.00233
Cl31 -0.00057 0.00082 -0.00315
Cl32 -0.00257 -0.00027 -0.00107
Cl33 -0.00095 -0.00087 -0.00033
Cl34 -0.00267 -0.00227 -0.00077
Cl35 -0.00078 -0.00054 0.00073
Cl36 -0.00213 0.00212 0.00117
Co1 0.00088 0.00004 -0.00094
Co2 -0.00166 0.00345 0.00179
Cu1 -0.00057 -0.00155 0.00230
Cu2 -0.00028 0.00118 0.00017
Cu3 0.00205 0.00031 0.00028
Cu4 0.00146 0.00004 -0.00068
Cu5 -0.00067 -0.00068 0.00137
Cu6 -0.00100 0.00056 0.00121
Cu7 -0.00107 -0.00133 -0.00110
Cu8 0.00298 -0.00049 -0.00073
Cu9 -0.00068 0.00241 0.00476

Cl6 moved by -0.00569 -0.01388 -0.00001
B1 -0.00203 -0.00260 0.00199
B2 0.00241 0.00067 0.00260
Al1 0.00718 -0.02484 0.03256
Al2 -0.00091 -0.00079 -0.00024
Al3 -0.00200 0.00151 -0.00039
P1 0.00213 -0.00008 -0.00066
P2 -0.00096 0.00002 -0.00050
Cl1 -0.00479 -0.00289 0.00302
Cl2 0.00163 0.00044 -0.00058
Cl3 -0.00113 0.00174 0.00165
Cl4 -0.00156 0.00029 0.00030
Cl5 0.00527 -0.00956 0.00588
Cl6 -0.00702 0.03631 -0.03795
Cl7 -0.00128 0.00186 0.00544
Cl8 -0.00166 0.00177 -0.00335
Cl9 -0.00158 -0.00001 -0.00120
Cl10 -0.00103 -0.00331 -0.00095
Cl11 -0.00086 -0.00151 -0.00004
Cl12 0.00017 0.00090 0.00106
Cl13 0.00212 0.00035 -0.00024
Cl14 0.00111 0.00086 -0.00191
Cl15 0.00177 -0.00174 -0.00024
Cl16 0.00005 0.00032 -0.00065
Cl17 -0.00036 -0.00013 0.00043
Cl18 0.00010 -0.00056 0.00052
Cl19 0.00041 -0.00071 -0.00001
Cl20 0.00075 0.00046 0.00110
Cl21 -0.00376 -0.00217 -0.00232
Cl22 0.00066 0.00216 -0.00174
Cl23 -0.00257 0.00094 0.00187
Cl24 0.00266 0.00162 -0.00055
Cl25 0.00172 -0.00168 -0.00173
Cl26 -0.00001 0.00102 -0.00077
Cl27 0.00039 0.00132 0.00013
Cl28 0.00231 0.00189 0.00102
Cl29 0.00043 0.00057 -0.00004
Cl30 0.00035 -0.00130 -0.00099
Cl31 -0.00051 0.00002 0.00369
Cl32 -0.00257 -0.00045 -0.00055
Cl33 -0.00103 -0.00143 -0.00052
Cl34 -0.00274 -0.00194 -0.00138
Cl35 -0.00084 -0.00211 -0.00049
Cl36 0.00014 -0.00490 -0.00153
Co1 0.00093 -0.00144 -0.00073
Co2 -0.00062 0.00403 0.00021
Cu1 -0.00168 0.00052 -0.00106
Cu2 0.00015 0.00118 0.00057
Cu3 0.00213 0.00049 0.00017
Cu4 0.00119 -0.00030 -0.00123
Cu5 0.00029 0.00007 0.00146
Cu6 -0.00097 0.00043 0.00150
Cu7 -0.00098 -0.00147 -0.00084
Cu8 0.00347 -0.00059 -0.00191
Cu9 0.00352 0.00470 0.00010

Cl6 moved by 0.00583 0.00437 0.01311
B1 -0.00248 -0.00334 0.00106
B2 0.00106 -0.00090 -0.00015
Al1 0.02938 -0.03587 0.09155
Al2 -0.00111 -0.00100 -0.00059
Al3 -0.00212 0.00181 -0.00033
P1 0.00170 -0.00269 0.00158
P2 -0.00076 0.00079 -0.00007
Cl1 -0.00230 -0.00307 0.00267
Cl2 0.00118 0.00090 -0.00197
Cl3 -0.00042 0.00352 0.00178
Cl4 -0.00092 0.00147 0.00023
Cl5 0.00095 -0.00611 -0.00014
Cl6 -0.02507 0.03560 -0.13288
Cl7 -0.00463 -0.00167 0.00916
Cl8 0.01192 0.00043 0.01219
Cl9 -0.00148 0.00010 -0.00096
Cl10 -0.00106 -0.00343 -0.00086
Cl11 -0.00083 -0.00144 0.00006
Cl12 0.00038 0.00089 0.00107
Cl13 0.00203 0.00072 0.00005
Cl14 0.00126 0.00084 -0.00159
Cl15 0.00174 -0.00163 -0.00007
Cl16 0.00050 0.00074 -0.00048
Cl17 -0.00052 0.00026 0.00002
Cl18 0.00027 -0.00077 0.00047
Cl19 0.00057 -0.00091 -0.00010
Cl20 0.00040 0.00006 0.00100
Cl21 0.00078 -0.00157 -0.00353
Cl22 0.00077 0.00219 -0.00185
Cl23 -0.00171 0.00094 0.00186
Cl24 0.00039 0.00305 0.00029
Cl25 0.00172 -0.00167 -0.00171
Cl26 0.00014 0.00083 -0.00097
Cl27 0.00017 0.00123 0.00018
Cl28 0.00217 0.00163 0.00093
Cl29 0.00031 0.00069 0.00012
Cl30 0.00006 -0.00090 -0.00079
Cl31 -0.00329 -0.00127 0.01042
Cl32 -0.00278 -0.00037 -0.00065
Cl33 -0.00091 -0.00041 -0.00015
Cl34 -0.00252 -0.00231 -0.00024
Cl35 -0.00054 -0.00040 0.00075
Cl36 -0.00318 0.00271 0.00298
Co1 0.00037 -0.00046 0.00011
Co2 -0.00092 0.00378 0.00052
Cu1 -0.00130 0.00015 0.00011
Cu2 -0.00177 0.00111 0.00256
Cu3 0.00220 0.00027 0.00006
Cu4 0.00061 -0.00056 -0.00175
Cu5 0.00100 0.00031 0.00208
Cu6 -0.00072 0.00017 0.00125
Cu7 -0.00098 -0.00167 -0.00138
Cu8 0.00424 -0.00094 -0.00225
Cu9 -0.00396 0.00817 0.00834

Cl6 moved by -0.00583 -0.00437 -0.01311
B1 -0.00134 -0.00091 0.00339
B2 0.00342 0.00168 0.00370
Al1 -0.02927 0.04140 -0.09788
Al2 -0.00155 -0.00252 0.00076
Al3 -0.00122 0.00066 -0.00087
P1 -0.00042 -0.00015 -0.00213
P2 0.00004 -0.00211 -0.00109
Cl1 0.00017 -0.00253 0.00234
Cl2 0.00219 0.00028 0.00055
Cl3 -0.00063 0.00216 0.00184
Cl4 -0.00095 0.00061 0.00029
Cl5 -0.00041 0.00382 -0.00166
Cl6 0.02687 -0.03999 0.13628
Cl7 0.00433 0.00392 -0.00682
Cl8 -0.01042 -0.00084 -0.01049
Cl9 -0.00187 0.00063 -0.00164
Cl10 -0.00086 -0.00260 -0.00128
Cl11 -0.00052 -0.00138 -0.00043
Cl12 0.00058 0.00167 0.00045
Cl13 0.00220 -0.00063 -0.00067
Cl14 0.00090 0.00080 -0.00252
Cl15 0.00207 -0.00209 -0.00067
Cl16 -0.00074 -0.00050 -0.00093
Cl17 -0.00036 0.00022 0.00152
Cl18 -0.00049 0.00017 0.00016
Cl19 -0.00001 -0.00068 0.00027
Cl20 0.00097 0.00087 0.00121
Cl21 -0.00261 -0.00255 -0.00153
Cl22 0.00094 0.00228 -0.00148
Cl23 -0.00297 0.00084 0.00219
Cl24 0.00261 0.00127 0.00059
Cl25 0.00159 -0.00123 -0.00176
Cl26 -0.00037 0.00113 -0.00042
Cl27 0.00062 0.00145 0.00021
Cl28 0.00170 0.00222 0.00092
Cl29 0.00062 0.00046 -0.00041
Cl30 0.00008 0.00038 -0.00252
Cl31 0.00216 0.00205 -0.00973
Cl32 -0.00236 -0.00034 -0.00098
Cl33 -0.00108 -0.00190 -0.00070
Cl34 -0.00290 -0.00189 -0.00191
Cl35 -0.00109 -0.00227 -0.00052
Cl36 0.00113 -0.00542 -0.00333
Co1 0.00143 -0.00092 -0.00178
Co2 -0.00138 0.00370 0.00150
Cu1 -0.00095 -0.00117 0.00110
Cu2 0.00166 0.00125 -0.00187
Cu3 0.00199 0.00053 0.00039
Cu4 0.00204 0.00030 -0.00015
Cu5 -0.00140 -0.00093 0.00075
Cu6 -0.00125 0.00083 0.00145
Cu7 -0.00107 -0.00113 -0.00056
Cu8 0.00221 -0.00014 -0.00039
Cu9 0.00599 -0.00074 -0.00276

Cl7 moved by 0.01500 0.00000 0.00001
B1 -0.00135 -0.00275 0.00203
B2 0.00262 0.00107 0.00222
Al1 0.07962 -0.00786 -0.06174
Al2 0.00059 -0.00333 0.00220
Al3 -0.00538 -0.00050 -0.00274
P1 0.00201 -0.00376 -0.00001
P2 -0.00008 -0.00144 0.00046
Cl1 -0.00038 -0.00266 0.00180
Cl2 0.00135 0.00091 -0.00129
Cl3 -0.00111 0.00339 0.00203
Cl4 -0.00076 0.00197 0.00035
Cl5 0.00548 -0.00866 -0.00611
Cl6 0.00026 0.00060 -0.00618
Cl7 -0.13384 -0.00615 0.05781
Cl8 0.01723 0.00554 -0.00426
Cl9 -0.00210 0.00110 -0.00147
Cl10 -0.00070 0.00406 -0.00092
Cl11 -0.00077 -0.00119 -0.00039
Cl12 -0.00022 0.00043 0.00110
Cl13 0.00300 0.00111 0.00169
Cl14 0.00113 0.00142 -0.00184
Cl15 0.00185 -0.00185 -0.00002
Cl16 -0.00017 0.00023 -0.00064
Cl17 -0.00038 0.00043 0.00079
Cl18 -0.00063 0.00002 0.00028
Cl19 0.00030 -0.00050 -0.00023
Cl20 0.00065 0.00031 0.00086
Cl21 0.00568 -0.00172 0.00587
Cl22 0.00130 0.00208 -0.00132
Cl23 -0.00034 0.00090 0.00187
Cl24 0.00212 0.00004 0.00242
Cl25 0.00188 -0.00115 -0.00161
Cl26 0.00072 0.00083 -0.00013
Cl27 0.01023 0.00574 0.00011
Cl28 0.00373 0.00207 0.00077
Cl29 0.00174 -0.00047 -0.00122
Cl30 0.00047 -0.00101 -0.00123
Cl31 -0.00034 0.00037 -0.00051
Cl32 -0.00251 -0.00036 -0.00098
Cl33 -0.00095 -0.00150 -0.00057
Cl34 -0.00274 -0.00215 -0.00130
Cl35 -0.00086 -0.00150 -0.00005
Cl36 -0.00120 -0.00155 -0.00052
Co1 -0.00093 0.00152 -0.00067
Co2 -0.00211 0.00363 0.00145
Cu1 -0.00174 0.00046 -0.00074
Cu2 -0.00276 0.00080 0.00234
Cu3 0.00201 0.00018 0.00034
Cu4 0.00147 -0.00012 -0.00080
Cu5 0.01628 0.00739 0.00878
Cu6 -0.00146 0.00105 0.00090
Cu7 -0.00165 -0.00111 -0.00118
Cu8 0.00280 0.00003 -0.00132
Cu9 0.00092 0.00365 0.00352

Cl7 moved by -0.01500 0.00000 -0.00001
B1 -0.00245 -0.00151 0.00240
B2 0.00182 -0.00028 0.00134
Al1 -0.08235 0.01074 0.06487
Al2 -0.00326 -0.00017 -0.00204
Al3 0.00206 0.00295 0.00151
P1 -0.00072 0.00095 -0.00055
P2 -0.00063 0.00010 -0.00163
Cl1 -0.00184 -0.00296 0.00322
Cl2 0.00203 0.00027 -0.00013
Cl3 0.00006 0.00229 0.00160
Cl4 -0.00112 0.00008 0.00017
Cl5 -0.00499 0.00650 0.00432
Cl6 -0.00037 -0.00148 0.00502
Cl7 0.13576 0.00645 -0.06113
Cl8 -0.01591 -0.00613 0.00642
Cl9 -0.00125 -0.00038 -0.00112
Cl10 -0.00123 -0.01005 -0.00119
Cl11 -0.00059 -0.00162 0.00003
Cl12 0.00120 0.00213 0.00042
Cl13 0.00121 -0.00102 -0.00235
Cl14 0.00103 0.00023 -0.00227
Cl15 0.00195 -0.00186 -0.00071
Cl16 -0.00008 0.00001 -0.00077
Cl17 -0.00051 0.00004 0.00076
Cl18 0.00040 -0.00062 0.00035
Cl19 0.00026 -0.00109 0.00041
Cl20 0.00071 0.00063 0.00135
Cl21 -0.00746 -0.00236 -0.01076
Cl22 0.00039 0.00239 -0.00202
Cl23 -0.00436 0.00088 0.00218
Cl24 0.00087 0.00426 -0.00151
Cl25 0.00142 -0.00175 -0.00186
Cl26 -0.00096 0.00113 -0.00126
Cl27 -0.00918 -0.00296 0.00021
Cl28 0.00014 0.00178 0.00108
Cl29 -0.00078 0.00160 0.00089
Cl30 -0.00032 0.00050 -0.00210
Cl31 -0.00074 0.00047 0.00103
Cl32 -0.00264 -0.00036 -0.00064
Cl33 -0.00103 -0.00080 -0.00028
Cl34 -0.00267 -0.00206 -0.00085
Cl35 -0.00077 -0.00119 0.00027
Cl36 -0.00081 -0.00121 0.00017
Co1 0.00275 -0.00294 -0.00101
Co2 -0.00016 0.00385 0.00055
Cu1 -0.00052 -0.00149 0.00197
Cu2 0.00268 0.00157 -0.00165
Cu3 0.00218 0.00063 0.00011
Cu4 0.00117 -0.00013 -0.00110
Cu5 -0.01491 -0.00678 -0.00497
Cu6 -0.00051 -0.00004 0.00180
Cu7 -0.00041 -0.00170 -0.00077
Cu8 0.00364 -0.00110 -0.00132
Cu9 0.00179 0.00359 0.00154

Cl7 moved by 0.00569 0.01388 0.00001
B1 -0.00178 -0.00249 0.00156
B2 0.00244 0.00072 0.00168
Al1 0.02098 0.00864 -0.01476
Al2 -0.00055 -0.00358 0.00299
Al3 -0.00282 0.00039 -0.00169
P1 0.00103 -0.00331 -0.00018
P2 -0.00035 -0.00101 -0.00040
Cl1 -0.00075 -0.00270 0.00213
Cl2 0.00155 0.00080 -0.00096
Cl3 -0.00082 0.00322 0.00200
Cl4 -0.00056 0.00178 0.00031
Cl5 -0.00420 0.00056 0.00179
Cl6 0.00148 -0.00141 -0.00583
Cl7 -0.05816 -0.03792 0.00354
Cl8 0.01217 0.00164 -0.00233
Cl9 -0.00205 0.00133 -0.00159
Cl10 0.00022 0.00949 -0.00073
Cl11 -0.00032 -0.00118 -0.00065
Cl12 -0.00042 0.00337 -0.00060
Cl13 0.00302 0.00072 0.00135
Cl14 0.00161 0.00246 -0.00103
Cl15 0.00181 -0.00183 -0.00010
Cl16 0.00011 0.00027 -0.00054
Cl17 -0.00044 0.00033 0.00090
Cl18 -0.00019 -0.00017 0.00029
Cl19 0.00035 -0.00084 0.00000
Cl20 0.00069 0.00044 0.00100
Cl21 0.00378 -0.00232 0.00236
Cl22 0.00091 0.00214 -0.00167
Cl23 -0.00142 0.00090 0.00198
Cl24 -0.00021 0.00422 -0.00163
Cl25 0.00174 -0.00121 -0.00170
Cl26 0.00000 0.00084 -0.00050
Cl27 0.00596 0.00344 0.00061
Cl28 0.00253 0.00200 0.00082
Cl29 0.00033 0.00053 0.00028
Cl30 0.00000 0.00001 -0.00178
Cl31 -0.00045 0.00053 -0.00040
Cl32 -0.00258 -0.00027 -0.00093
Cl33 -0.00100 -0.00133 -0.00046
Cl34 -0.00272 -0.00220 -0.00104
Cl35 -0.00092 -0.00140 0.00016
Cl36 -0.00102 -0.00147 -0.00025
Co1 0.00082 0.00103 -0.00045
Co2 -0.00148 0.00364 0.00122
Cu1 -0.00060 -0.00088 0.00077
Cu2 -0.00147 0.00093 0.00151
Cu3 0.00205 -0.00004 0.00031
Cu4 0.00140 -0.00020 -0.00068
Cu5 0.01871 0.00839 0.01081
Cu6 -0.00119 0.00095 0.00136
Cu7 -0.00116 -0.00124 -0.00112
Cu8 0.00315 -0.00048 -0.00116
Cu9 0.00079 0.00380 0.00339

Cl7 moved by -0.00569 -0.01388 -0.00001
B1 -0.00203 -0.00175 0.00289
B2 0.00202 0.00007 0.00187
Al1 -0.01929 -0.00619 0.01298
Al2 -0.00211 0.00007 -0.00279
Al3 -0.00049 0.00209 0.00048
P1 0.00028 0.00047 -0.00039
P2 -0.00036 -0.00033 -0.00076
Cl1 -0.00146 -0.00291 0.00288
Cl2 0.00182 0.00038 -0.00046
Cl3 -0.00024 0.00247 0.00163
Cl4 -0.00132 0.00029 0.00021
Cl5 0.00470 -0.00282 -0.00366
Cl6 -0.00163 0.00055 0.00469
Cl7 0.05571 0.03904 -0.00165
Cl8 -0.01058 -0.00206 0.00437
Cl9 -0.00130 -0.00059 -0.00101
Cl10 -0.00209 -0.01516 -0.00136
Cl11 -0.00103 -0.00163 0.00028
Cl12 0.00136 -0.00076 0.00208
Cl13 0.00119 -0.00063 -0.00200
Cl14 0.00051 -0.00090 -0.00313
Cl15 0.00200 -0.00189 -0.00064
Cl16 -0.00036 -0.00004 -0.00088
Cl17 -0.00044 0.00013 0.00066
Cl18 -0.00005 -0.00043 0.00033
Cl19 0.00020 -0.00075 0.00017
Cl20 0.00068 0.00049 0.00122
Cl21 -0.00559 -0.00179 -0.00737
Cl22 0.00078 0.00233 -0.00167
Cl23 -0.00327 0.00088 0.00207
Cl24 0.00326 0.00005 0.00256
Cl25 0.00157 -0.00171 -0.00178
Cl26 -0.00024 0.00112 -0.00088
Cl27 -0.00506 -0.00074 -0.00024
Cl28 0.00134 0.00185 0.00103
Cl29 0.00060 0.00062 -0.00058
Cl30 0.00014 -0.00052 -0.00154
Cl31 -0.00064 0.00032 0.00092
Cl32 -0.00256 -0.00045 -0.00069
Cl33 -0.00098 -0.00097 -0.00039
Cl34 -0.00270 -0.00201 -0.00111
Cl35 -0.00072 -0.00129 0.00006
Cl36 -0.00098 -0.00129 -0.00010
Co1 0.00099 -0.00246 -0.00123
Co2 -0.00079 0.00385 0.00078
Cu1 -0.00165 -0.00014 0.00044
Cu2 0.00136 0.00146 -0.00079
Cu3 0.00214 0.00085 0.00014
Cu4 0.00125 -0.00006 -0.00122
Cu5 -0.01747 -0.00844 -0.00713
Cu6 -0.00077 0.00005 0.00134
Cu7 -0.00090 -0.00157 -0.00083
Cu8 0.00329 -0.00059 -0.00147
Cu9 0.00192 0.00345 0.00167

Cl7 moved by 0.00583 0.00437 0.01311
B1 -0.00165 -0.00370 0.00106
B2 0.00200 0.00019 0.00115
Al1 -0.03233 0.00939 0.04137
Al2 -0.00027 -0.00159 0.00188
Al3 -0.00128 0.00129 -0.00037
P1 0.00104 -0.00219 -0.00017
P2 -0.00057 -0.00026 -0.00123
Cl1 -0.00144 -0.00289 0.00253
Cl2 0.00157 0.00069 -0.00091
Cl3 -0.00065 0.00300 0.00191
Cl4 -0.00080 0.00129 0.00027
Cl5 -0.00416 0.00191 -0.00017
Cl6 -0.00451 -0.00245 0.00716
Cl7 -0.00304 -0.03195 -0.07200
Cl8 0.00700 0.00146 -0.00290
Cl9 -0.00179 0.00044 -0.00145
Cl10 -0.00008 0.00439 -0.00125
Cl11 -0.00061 -0.00131 -0.00035
Cl12 0.00063 -0.00021 0.00087
Cl13 0.00428 0.00211 0.00318
Cl14 0.00149 0.00226 -0.00110
Cl15 0.00162 -0.00165 0.00015
Cl16 0.00037 0.00071 -0.00037
Cl17 -0.00044 0.00025 0.00069
Cl18 0.00028 -0.00048 0.00039
Cl19 0.00023 -0.00093 0.00030
Cl20 0.00073 0.00035 0.00111
Cl21 0.00630 -0.00277 0.00690
Cl22 0.00089 0.00208 -0.00154
Cl23 -0.00187 0.00091 0.00177
Cl24 0.00186 0.00121 0.00016
Cl25 0.00161 -0.00144 -0.00179
Cl26 -0.00029 0.00097 -0.00098
Cl27 0.00153 0.00222 0.00128
Cl28 0.00199 0.00195 0.00074
Cl29 -0.00028 0.00117 0.00061
Cl30 -0.00005 0.00010 -0.00183
Cl31 -0.00072 0.00036 0.00114
Cl32 -0.00263 -0.00030 -0.00068
Cl33 -0.00101 -0.00099 -0.00030
Cl34 -0.00269 -0.00219 -0.00080
Cl35 -0.00085 -0.00130 0.00031
Cl36 -0.00084 -0.00131 0.00010
Co1 0.00045 0.00070 -0.00001
Co2 -0.00113 0.00370 0.00049
Cu1 -0.00118 -0.00080 0.00129
Cu2 -0.00072 0.00114 0.00140
Cu3 0.00221 0.00005 0.00027
Cu4 0.00114 -0.00022 -0.00104
Cu5 0.02419 0.01406 0.01029
Cu6 -0.00031 -0.00052 0.00138
Cu7 -0.00083 -0.00149 -0.00097
Cu8 0.00350 -0.00081 -0.00136
Cu9 0.00210 0.00342 0.00142

Cl7 moved by -0.00583 -0.00437 -0.01311
B1 -0.00216 -0.00050 0.00340
B2 0.00245 0.00059 0.00240
Al1 0.03301 -0.00726 -0.04316
Al2 -0.00241 -0.00193 -0.00174
Al3 -0.00200 0.00121 -0.00082
P1 0.00026 -0.00064 -0.00038
P2 -0.00014 -0.00108 0.00008
Cl1 -0.00078 -0.00273 0.00248
Cl2 0.00180 0.00049 -0.00052
Cl3 -0.00040 0.00269 0.00172
Cl4 -0.00108 0.00077 0.00024
Cl5 0.00464 -0.00415 -0.00172
Cl6 0.00426 0.00151 -0.00818
Cl7 0.00153 0.03325 0.07420
Cl8 -0.00521 -0.00188 0.00492
Cl9 -0.00156 0.00029 -0.00114
Cl10 -0.00182 -0.01030 -0.00087
Cl11 -0.00074 -0.00151 -0.00001
Cl12 0.00034 0.00280 0.00066
Cl13 -0.00018 -0.00209 -0.00398
Cl14 0.00065 -0.00068 -0.00303
Cl15 0.00219 -0.00207 -0.00089
Cl16 -0.00063 -0.00049 -0.00105
Cl17 -0.00044 0.00022 0.00086
Cl18 -0.00052 -0.00011 0.00023
Cl19 0.00033 -0.00066 -0.00012
Cl20 0.00064 0.00059 0.00111
Cl21 -0.00800 -0.00136 -0.01172
Cl22 0.00080 0.00239 -0.00180
Cl23 -0.00281 0.00088 0.00228
Cl24 0.00115 0.00310 0.00072
Cl25 0.00170 -0.00148 -0.00169
Cl26 0.00005 0.00099 -0.00041
Cl27 -0.00076 0.00045 -0.00089
Cl28 0.00186 0.00189 0.00111
Cl29 0.00123 -0.00003 -0.00091
Cl30 0.00019 -0.00061 -0.00149
Cl31 -0.00036 0.00049 -0.00062
Cl32 -0.00251 -0.00042 -0.00094
Cl33 -0.00097 -0.00131 -0.00054
Cl34 -0.00272 -0.00202 -0.00135
Cl35 -0.00079 -0.00138 -0.00008
Cl36 -0.00116 -0.00145 -0.00045
Co1 0.00137 -0.00212 -0.00165
Co2 -0.00114 0.00379 0.00151
Cu1 -0.00107 -0.00022 -0.00007
Cu2 0.00061 0.00122 -0.00066
Cu3 0.00197 0.00077 0.00018
Cu4 0.00151 -0.00003 -0.00086
Cu5 -0.02280 -0.01362 -0.00704
Cu6 -0.00169 0.00154 0.00132
Cu7 -0.00123 -0.00132 -0.00098
Cu8 0.00294 -0.00027 -0.00128
Cu9 0.00062 0.00381 0.00363

Cl8 moved by 0.01500 0.00000 0.00001
B1 -0.00216 -0.00199 0.00227
B2 0.00208 0.00042 0.00029
Al1 0.08839 0.05277 0.04130
Al2 -0.00129 -0.00379 0.00054
Al3 -0.00298 0.00150 -0.00185
P1 0.00574 -0.00642 -0.00216
P2 -0.00004 -0.00047 0.00004
Cl1 0.00038 -0.00272 -0.00151
Cl2 0.00014 0.00183 -0.00290
Cl3 -0.00153 0.00320 0.00241
Cl4 -0.00020 0.00377 0.00071
Cl5 0.00018 0.00499 0.00111
Cl6 0.00488 0.00031 0.00983
Cl7 0.01661 0.00668 -0.00103
Cl8 -0.13251 -0.07459 -0.02834
Cl9 -0.00189 0.00162 -0.00102
Cl10 -0.00095 -0.00210 -0.00139
Cl11 -0.00057 -0.00122 -0.00026
Cl12 0.00068 0.00179 0.00066
Cl13 0.00245 -0.00037 -0.00171
Cl14 0.00168 0.00017 -0.00266
Cl15 0.00230 -0.00203 -0.00058
Cl16 -0.00013 0.00015 -0.00074
Cl17 -0.00046 0.00035 0.00058
Cl18 -0.00032 -0.00025 0.00031
Cl19 0.00035 -0.00092 -0.00007
Cl20 0.00047 0.00025 0.00095
Cl21 0.00004 -0.00267 -0.00242
Cl22 0.00115 0.00216 -0.00180
Cl23 0.01197 0.00351 0.00068
Cl24 0.00240 0.00222 0.00044
Cl25 0.00181 -0.00147 -0.00162
Cl26 0.00102 -0.00044 -0.00080
Cl27 0.00176 0.00184 0.00030
Cl28 0.00216 0.00079 0.00155
Cl29 0.00065 0.00045 -0.00011
Cl30 0.00001 0.00007 -0.00176
Cl31 -0.00081 0.00041 0.00080
Cl32 -0.00256 -0.00030 -0.00116
Cl33 -0.00096 -0.00105 -0.00030
Cl34 -0.00235 -0.00249 0.00023
Cl35 -0.00105 -0.00120 0.00048
Cl36 -0.00080 -0.00118 0.00032
Co1 -0.00154 0.00071 0.00080
Co2 -0.00210 0.00356 0.00165
Cu1 -0.00043 -0.00098 0.00137
Cu2 0.00442 0.01228 -0.01243
Cu3 0.00193 0.00043 0.00020
Cu4 0.00118 -0.00031 -0.00139
Cu5 -0.00233 -0.00187 0.00065
Cu6 -0.00155 0.00089 0.00135
Cu7 -0.00169 -0.00152 -0.00202
Cu8 0.00337 -0.00050 -0.00125
Cu9 0.00299 0.00376 0.00148

Cl8 moved by -0.01500 0.00000 -0.00001
B1 -0.00165 -0.00226 0.00216
B2 0.00238 0.00036 0.00329
Al1 -0.08273 -0.04674 -0.03986
Al2 -0.00138 0.00028 -0.00036
Al3 -0.00036 0.00095 0.00067
P1 -0.00439 0.00358 0.00163
P2 -0.00067 -0.00087 -0.00121
Cl1 -0.00259 -0.00289 0.00655
Cl2 0.00323 -0.00065 0.00148
Cl3 0.00047 0.00249 0.00122
Cl4 -0.00167 -0.00167 -0.00020
Cl5 0.00028 -0.00728 -0.00298
Cl6 -0.00503 -0.00118 -0.01085
Cl7 -0.01653 -0.00432 0.00342
Cl8 0.13033 0.07095 0.02638
Cl9 -0.00145 -0.00090 -0.00158
Cl10 -0.00097 -0.00392 -0.00074
Cl11 -0.00078 -0.00159 -0.00011
Cl12 0.00029 0.00077 0.00086
Cl13 0.00177 0.00046 0.00109
Cl14 0.00048 0.00146 -0.00146
Cl15 0.00150 -0.00168 -0.00015
Cl16 -0.00012 0.00009 -0.00067
Cl17 -0.00042 0.00012 0.00097
Cl18 0.00010 -0.00035 0.00031
Cl19 0.00020 -0.00067 0.00025
Cl20 0.00090 0.00068 0.00127
Cl21 -0.00188 -0.00144 -0.00262
Cl22 0.00056 0.00231 -0.00153
Cl23 -0.01706 -0.00182 0.00340
Cl24 0.00059 0.00209 0.00044
Cl25 0.00151 -0.00143 -0.00185
Cl26 -0.00128 0.00243 -0.00057
Cl27 -0.00096 0.00084 0.00008
Cl28 0.00172 0.00307 0.00029
Cl29 0.00027 0.00070 -0.00019
Cl30 0.00013 -0.00058 -0.00156
Cl31 -0.00028 0.00044 -0.00028
Cl32 -0.00258 -0.00042 -0.00046
Cl33 -0.00102 -0.00125 -0.00054
Cl34 -0.00308 -0.00171 -0.00241
Cl35 -0.00058 -0.00149 -0.00027
Cl36 -0.00121 -0.00158 -0.00067
Co1 0.00336 -0.00210 -0.00250
Co2 -0.00018 0.00392 0.00035
Cu1 -0.00182 -0.00004 -0.00015
Cu2 -0.00504 -0.01054 0.01414
Cu3 0.00225 0.00037 0.00025
Cu4 0.00146 0.00006 -0.00051
Cu5 0.00191 0.00123 0.00216
Cu6 -0.00042 0.00011 0.00135
Cu7 -0.00036 -0.00128 0.00008
Cu8 0.00307 -0.00057 -0.00139
Cu9 -0.00027 0.00349 0.00357

Cl8 moved by 0.00569 0.01388 0.00001
B1 -0.00227 -0.00152 0.00174
B2 0.00191 0.00037 0.00020
Al1 0.08066 0.05871 0.03944
Al2 -0.00169 -0.00387 0.00049
Al3 -0.00162 0.00119 -0.00110
P1 0.00598 -0.00358 -0.00467
P2 0.00026 -0.00078 -0.00028
Cl1 -0.00025 -0.00226 0.00121
Cl2 -0.00046 0.00240 -0.00429
Cl3 -0.00099 0.00312 0.00207
Cl4 0.00082 0.00577 0.00076
Cl5 0.00549 0.01423 0.00452
Cl6 0.00255 -0.00246 0.00442
Cl7 0.01158 0.00281 -0.00013
Cl8 -0.11841 -0.09108 -0.02477
Cl9 -0.00179 0.00183 -0.00095
Cl10 -0.00079 -0.00229 -0.00139
Cl11 -0.00046 -0.00119 -0.00031
Cl12 0.00094 0.00182 0.00052
Cl13 0.00234 -0.00064 -0.00106
Cl14 0.00077 0.00130 -0.00133
Cl15 0.00210 -0.00206 -0.00036
Cl16 -0.00009 0.00009 -0.00070
Cl17 -0.00052 0.00051 0.00071
Cl18 -0.00031 -0.00024 0.00032
Cl19 0.00023 -0.00103 0.00002
Cl20 0.00048 0.00026 0.00098
Cl21 -0.00020 -0.00272 -0.00240
Cl22 0.00110 0.00211 -0.00186
Cl23 0.00863 0.00231 0.00061
Cl24 0.00221 0.00219 0.00051
Cl25 0.00161 -0.00111 -0.00171
Cl26 -0.00062 0.00108 -0.00055
Cl27 0.00116 0.00153 0.00019
Cl28 0.00085 0.00313 0.00027
Cl29 0.00058 0.00053 -0.00016
Cl30 -0.00006 0.00038 -0.00197
Cl31 -0.00070 0.00042 0.00050
Cl32 -0.00265 -0.00025 -0.00114
Cl33 -0.00095 -0.00106 -0.00031
Cl34 -0.00245 -0.00248 0.00008
Cl35 -0.00099 -0.00120 0.00050
Cl36 -0.00064 -0.00117 0.00032
Co1 -0.00113 0.00062 0.00060
Co2 -0.00166 0.00383 0.00153
Cu1 -0.00048 -0.00190 0.00233
Cu2 0.00580 0.01147 -0.01355
Cu3 0.00203 0.00017 0.00030
Cu4 0.00118 -0.00029 -0.00129
Cu5 -0.00170 -0.00142 0.00090
Cu6 -0.00130 0.00069 0.00132
Cu7 -0.00161 -0.00151 -0.00189
Cu8 0.00334 -0.00060 -0.00105
Cu9 0.00220 0.00384 0.00185

Cl8 moved by -0.00569 -0.01388 -0.00001
B1 -0.00154 -0.00274 0.00271
B2 0.00255 0.00042 0.00336
Al1 -0.07446 -0.05418 -0.03820
Al2 -0.00099 0.00036 -0.00031
Al3 -0.00173 0.00129 -0.00010
P1 -0.00467 0.00060 0.00426
P2 -0.00097 -0.00055 -0.00090
Cl1 -0.00194 -0.00337 0.00373
Cl2 0.00385 -0.00124 0.00292
Cl3 -0.00008 0.00257 0.00155
Cl4 -0.00272 -0.00374 -0.00025
Cl5 -0.00485 -0.01613 -0.00622
Cl6 -0.00277 0.00154 -0.00561
Cl7 -0.01178 -0.00064 0.00258
Cl8 0.11600 0.08867 0.02269
Cl9 -0.00157 -0.00114 -0.00166
Cl10 -0.00112 -0.00374 -0.00075
Cl11 -0.00089 -0.00163 -0.00006
Cl12 0.00003 0.00074 0.00099
Cl13 0.00188 0.00072 0.00046
Cl14 0.00139 0.00034 -0.00278
Cl15 0.00171 -0.00165 -0.00038
Cl16 -0.00016 0.00014 -0.00072
Cl17 -0.00037 -0.00005 0.00084
Cl18 0.00008 -0.00036 0.00030
Cl19 0.00032 -0.00056 0.00017
Cl20 0.00089 0.00067 0.00123
Cl21 -0.00164 -0.00140 -0.00264
Cl22 0.00060 0.00236 -0.00148
Cl23 -0.01349 -0.00052 0.00346
Cl24 0.00079 0.00212 0.00036
Cl25 0.00170 -0.00180 -0.00176
Cl26 0.00039 0.00087 -0.00084
Cl27 -0.00036 0.00115 0.00020
Cl28 0.00299 0.00073 0.00157
Cl29 0.00034 0.00063 -0.00014
Cl30 0.00020 -0.00089 -0.00135
Cl31 -0.00039 0.00043 0.00002
Cl32 -0.00249 -0.00046 -0.00048
Cl33 -0.00104 -0.00124 -0.00053
Cl34 -0.00297 -0.00172 -0.00224
Cl35 -0.00064 -0.00148 -0.00028
Cl36 -0.00137 -0.00159 -0.00068
Co1 0.00294 -0.00201 -0.00230
Co2 -0.00063 0.00364 0.00048
Cu1 -0.00175 0.00088 -0.00109
Cu2 -0.00674 -0.00945 0.01543
Cu3 0.00215 0.00064 0.00016
Cu4 0.00147 0.00004 -0.00060
Cu5 0.00130 0.00080 0.00193
Cu6 -0.00067 0.00031 0.00139
Cu7 -0.00045 -0.00130 -0.00005
Cu8 0.00310 -0.00048 -0.00158
Cu9 0.00052 0.00341 0.00322

Cl8 moved by 0.00583 0.00437 0.01311
B1 -0.00189 -0.00320 0.00094
B2 0.00176 0.00039 -0.00010
Al1 0.09198 0.06010 0.05608
Al2 -0.00133 -0.00332 0.00042
Al3 -0.00256 0.00172 -0.00030
P1 0.00045 -0.00672 0.00125
P2 -0.00001 -0.00013 -0.00046
Cl1 -0.00361 -0.00267 0.00660
Cl2 0.00126 0.00127 -0.00202
Cl3 -0.00129 0.00353 0.00199
Cl4 -0.00018 0.00176 0.00025
Cl5 0.00351 0.00930 0.00037
Cl6 0.00976 0.00015 0.01158
Cl7 0.00326 0.00186 -0.00122
Cl8 -0.09810 -0.06240 -0.09231
Cl9 -0.00181 0.00153 -0.00098
Cl10 -0.00087 -0.00261 -0.00139
Cl11 -0.00059 -0.00120 -0.00019
Cl12 0.00074 0.00168 0.00057
Cl13 0.00078 0.00053 0.00293
Cl14 0.00065 0.00155 -0.00119
Cl15 0.00139 -0.00156 0.00019
Cl16 0.00019 0.00043 -0.00054
Cl17 -0.00048 0.00027 0.00056
Cl18 -0.00014 -0.00038 0.00040
Cl19 0.00029 -0.00098 0.00008
Cl20 0.00044 0.00024 0.00098
Cl21 -0.00034 -0.00243 -0.00274
Cl22 0.00087 0.00216 -0.00188
Cl23 0.00438 0.00152 0.00123
Cl24 0.00204 0.00224 0.00024
Cl25 0.00174 -0.00143 -0.00177
Cl26 -0.00025 0.00087 -0.00103
Cl27 0.00086 0.00143 0.00015
Cl28 0.00232 0.00061 0.00118
Cl29 0.00049 0.00061 -0.00006
Cl30 -0.00008 0.00019 -0.00189
Cl31 -0.00072 0.00049 0.00097
Cl32 -0.00271 -0.00042 -0.00058
Cl33 -0.00093 -0.00100 -0.00023
Cl34 -0.00225 -0.00256 0.00055
Cl35 -0.00098 -0.00120 0.00055
Cl36 -0.00055 -0.00104 0.00043
Co1 -0.00077 0.00006 0.00049
Co2 -0.00053 0.00411 0.00056
Cu1 -0.00035 -0.00108 0.00184
Cu2 -0.01133 -0.00495 0.01835
Cu3 0.00215 0.00006 0.00020
Cu4 0.00094 -0.00039 -0.00151
Cu5 -0.00074 -0.00057 0.00151
Cu6 -0.00112 0.00054 0.00142
Cu7 -0.00155 -0.00167 -0.00175
Cu8 0.00342 -0.00064 -0.00133
Cu9 0.00241 0.00336 0.00058

Cl8 moved by -0.00583 -0.00437 -0.01311
B1 -0.00193 -0.00102 0.00352
B2 0.00270 0.00038 0.00369
Al1 -0.08515 -0.05430 -0.05572
Al2 -0.00134 -0.00018 -0.00025
Al3 -0.00076 0.00075 -0.00092
P1 0.00095 0.00377 -0.00181
P2 -0.00071 -0.00120 -0.00071
Cl1 0.00138 -0.00294 -0.00157
Cl2 0.00209 -0.00007 0.00056
Cl3 0.00021 0.00217 0.00164
Cl4 -0.00168 0.00036 0.00027
Cl5 -0.00295 -0.01143 -0.00225
Cl6 -0.00966 -0.00102 -0.01244
Cl7 -0.00370 0.00030 0.00366
Cl8 0.09429 0.05853 0.09245
Cl9 -0.00154 -0.00083 -0.00162
Cl10 -0.00104 -0.00342 -0.00074
Cl11 -0.00076 -0.00162 -0.00018
Cl12 0.00023 0.00088 0.00094
Cl13 0.00350 -0.00044 -0.00366
Cl14 0.00152 0.00007 -0.00292
Cl15 0.00242 -0.00216 -0.00093
Cl16 -0.00044 -0.00020 -0.00088
Cl17 -0.00040 0.00019 0.00099
Cl18 -0.00009 -0.00022 0.00022
Cl19 0.00027 -0.00061 0.00010
Cl20 0.00092 0.00069 0.00123
Cl21 -0.00150 -0.00170 -0.00230
Cl22 0.00083 0.00230 -0.00146
Cl23 -0.00905 0.00027 0.00286
Cl24 0.00096 0.00208 0.00063
Cl25 0.00157 -0.00148 -0.00170
Cl26 0.00003 0.00108 -0.00035
Cl27 -0.00007 0.00125 0.00024
Cl28 0.00154 0.00326 0.00067
Cl29 0.00043 0.00055 -0.00023
Cl30 0.00022 -0.00069 -0.00143
Cl31 -0.00037 0.00035 -0.00044
Cl32 -0.00243 -0.00029 -0.00105
Cl33 -0.00105 -0.00130 -0.00062
Cl34 -0.00320 -0.00164 -0.00276
Cl35 -0.00065 -0.00149 -0.00034
Cl36 -0.00147 -0.00172 -0.00079
Co1 0.00258 -0.00145 -0.00217
Co2 -0.00176 0.00337 0.00145
Cu1 -0.00189 0.00006 -0.00061
Cu2 0.01085 0.00716 -0.01771
Cu3 0.00203 0.00076 0.00025
Cu4 0.00172 0.00014 -0.00038
Cu5 0.00035 -0.00004 0.00132
Cu6 -0.00084 0.00045 0.00128
Cu7 -0.00050 -0.00114 -0.00019
Cu8 0.00303 -0.00043 -0.00131
Cu9 0.00032 0.00388 0.00446

Cl9 moved by 0.01500 0.00000 0.00001
B1 -0.00142 -0.00304 0.00321
B2 0.00231 0.00083 0.00041
Al1 0.00128 0.00131 -0.00111
Al2 0.01405 -0.02877 -0.00356
Al3 -0.00271 0.00154 -0.00059
P1 0.00177 -0.00211 -0.00089
P2 -0.00062 -0.00068 -0.00025
Cl1 -0.00065 -0.00272 0.00258
Cl2 0.00158 0.00062 -0.00040
Cl3 0.00050 0.00325 0.00492
Cl4 -0.00090 0.00144 -0.00073
Cl5 0.00008 -0.00112 -0.00093
Cl6 -0.00014 -0.00052 -0.00030
Cl7 -0.00061 0.00086 0.00135
Cl8 0.00068 -0.00024 0.00095
Cl9 -0.04253 0.03776 -0.00667
Cl10 -0.00051 -0.00916 0.00168
Cl11 0.00374 -0.00783 -0.00544
Cl12 0.00011 0.00566 0.00194
Cl13 0.00192 0.00047 -0.00034
Cl14 0.00559 0.00310 -0.00404
Cl15 0.00203 -0.00188 -0.00065
Cl16 0.00029 0.00085 -0.00255
Cl17 -0.00016 -0.00001 0.00070
Cl18 -0.00014 -0.00007 0.00003
Cl19 0.00026 -0.00081 0.00029
Cl20 0.00082 0.00055 0.00103
Cl21 -0.00072 -0.00260 -0.00238
Cl22 0.00094 0.00231 -0.00184
Cl23 -0.00178 0.00039 0.00145
Cl24 0.00153 0.00202 0.00030
Cl25 0.00201 -0.00164 -0.00161
Cl26 0.00006 0.00088 -0.00060
Cl27 0.00075 0.00112 0.00022
Cl28 0.00225 0.00192 0.00078
Cl29 0.00061 0.00045 -0.00014
Cl30 0.00546 0.00112 -0.00333
Cl31 0.00421 0.00221 0.00686
Cl32 -0.00202 -0.00020 -0.00067
Cl33 -0.00083 -0.00184 -0.00018
Cl34 -0.00226 -0.00253 0.00173
Cl35 -0.00111 -0.00133 0.00038
Cl36 -0.00099 -0.00148 -0.00002
Co1 0.00071 -0.00027 -0.00043
Co2 -0.00169 0.00368 0.00131
Cu1 -0.00119 -0.00094 0.00101
Cu2 -0.00011 0.00121 0.00045
Cu3 0.00085 0.00012 -0.00018
Cu4 0.00341 -0.00738 0.00340
Cu5 -0.00050 0.00072 0.00148
Cu6 -0.00150 0.00077 0.00134
Cu7 -0.00036 -0.00168 -0.00090
Cu8 0.00440 -0.00037 -0.00105
Cu9 0.00126 0.00405 0.00197

Cl9 moved by -0.01500 0.00000 -0.00001
B1 -0.00236 -0.00120 0.00124
B2 0.00215 -0.00004 0.00316
Al1 -0.00007 0.00096 -0.00034
Al2 -0.01713 0.02546 0.00383
Al3 -0.00062 0.00093 -0.00060
P1 -0.00047 -0.00071 0.00032
P2 -0.00009 -0.00066 -0.00093
Cl1 -0.00157 -0.00290 0.00243
Cl2 0.00179 0.00055 -0.00102
Cl3 -0.00151 0.00243 -0.00121
Cl4 -0.00097 0.00062 0.00123
Cl5 0.00044 -0.00113 -0.00093
Cl6 -0.00001 -0.00036 -0.00085
Cl7 0.00024 0.00132 0.00109
Cl8 0.00112 -0.00018 0.00104
Cl9 0.03963 -0.03738 0.00430
Cl10 -0.00144 0.00311 -0.00381
Cl11 -0.00507 0.00494 0.00500
Cl12 0.00088 -0.00308 -0.00041
Cl13 0.00230 -0.00038 -0.00028
Cl14 -0.00325 -0.00137 -0.00014
Cl15 0.00176 -0.00184 -0.00009
Cl16 -0.00058 -0.00062 0.00114
Cl17 -0.00072 0.00047 0.00085
Cl18 -0.00009 -0.00053 0.00060
Cl19 0.00029 -0.00078 -0.00011
Cl20 0.00054 0.00038 0.00119
Cl21 -0.00112 -0.00152 -0.00266
Cl22 0.00075 0.00216 -0.00149
Cl23 -0.00292 0.00141 0.00261
Cl24 0.00147 0.00229 0.00057
Cl25 0.00130 -0.00127 -0.00187
Cl26 -0.00029 0.00108 -0.00079
Cl27 0.00004 0.00157 0.00017
Cl28 0.00161 0.00193 0.00106
Cl29 0.00031 0.00070 -0.00015
Cl30 -0.00555 -0.00171 0.00008
Cl31 -0.00533 -0.00139 -0.00643
Cl32 -0.00312 -0.00052 -0.00095
Cl33 -0.00116 -0.00046 -0.00066
Cl34 -0.00314 -0.00165 -0.00390
Cl35 -0.00053 -0.00136 -0.00016
Cl36 -0.00101 -0.00129 -0.00033
Co1 0.00111 -0.00112 -0.00125
Co2 -0.00058 0.00380 0.00069
Cu1 -0.00107 -0.00009 0.00022
Cu2 0.00000 0.00116 0.00028
Cu3 0.00334 0.00069 0.00063
Cu4 -0.00069 0.00733 -0.00551
Cu5 0.00011 -0.00133 0.00136
Cu6 -0.00047 0.00022 0.00136
Cu7 -0.00170 -0.00112 -0.00104
Cu8 0.00200 -0.00070 -0.00161
Cu9 0.00145 0.00319 0.00309

Cl9 moved by 0.00569 0.01388 0.00001
B1 -0.00369 -0.00438 0.00212
B2 0.00270 -0.00028 0.00521
Al1 -0.00091 -0.00060 -0.00012
Al2 -0.02147 0.10287 0.01865
Al3 -0.00134 0.00099 -0.00006
P1 0.00055 -0.00035 -0.00162
P2 -0.00027 -0.00109 -0.00153
Cl1 -0.00125 -0.00277 0.00270
Cl2 0.00177 0.00034 -0.00023
Cl3 0.00068 0.00240 0.00306
Cl4 -0.00111 0.00050 -0.00104
Cl5 0.00049 -0.00046 -0.00123
Cl6 0.00005 -0.00016 -0.00092
Cl7 0.00033 0.00168 0.00082
Cl8 0.00199 0.00081 0.00138
Cl9 0.01630 -0.13490 -0.01415
Cl10 -0.00594 0.00605 -0.00623
Cl11 -0.00568 0.00076 0.00319
Cl12 0.00495 0.01332 0.00495
Cl13 0.00205 0.00078 -0.00019
Cl14 0.00508 0.00194 -0.00320
Cl15 0.00272 -0.00177 -0.00082
Cl16 0.00403 0.00140 -0.00586
Cl17 -0.00062 0.00069 0.00075
Cl18 0.00007 -0.00065 0.00059
Cl19 0.00023 -0.00073 0.00026
Cl20 0.00076 0.00050 0.00139
Cl21 -0.00141 -0.00094 -0.00300
Cl22 0.00071 0.00210 -0.00150
Cl23 -0.00357 0.00158 0.00318
Cl24 0.00143 0.00213 0.00048
Cl25 0.00141 -0.00159 -0.00181
Cl26 -0.00020 0.00119 -0.00098
Cl27 -0.00002 0.00186 0.00027
Cl28 0.00229 0.00196 0.00071
Cl29 0.00056 0.00059 -0.00006
Cl30 0.00295 -0.00071 -0.00228
Cl31 -0.00031 0.00051 0.00011
Cl32 -0.00297 -0.00071 -0.00070
Cl33 -0.00147 0.00021 -0.00104
Cl34 -0.00472 0.00107 -0.00622
Cl35 -0.00044 -0.00136 -0.00040
Cl36 -0.00133 -0.00142 -0.00053
Co1 0.00188 -0.00134 -0.00149
Co2 -0.00105 0.00431 0.00074
Cu1 -0.00251 -0.00027 0.00202
Cu2 -0.00028 0.00101 -0.00004
Cu3 0.00272 0.00166 0.00037
Cu4 0.00043 0.00104 0.00124
Cu5 0.00044 -0.00215 0.00152
Cu6 -0.00085 0.00063 0.00118
Cu7 -0.00113 -0.00178 -0.00092
Cu8 0.00355 -0.00012 -0.00133
Cu9 0.00138 0.00367 0.00260

Cl9 moved by -0.00569 -0.01388 -0.00001
B1 -0.00010 0.00015 0.00235
B2 0.00176 0.00108 -0.00162
Al1 0.00211 0.00287 -0.00135
Al2 0.02130 -0.11274 -0.01976
Al3 -0.00199 0.00147 -0.00114
P1 0.00075 -0.00244 0.00106
P2 -0.00045 -0.00025 0.00035
Cl1 -0.00096 -0.00285 0.00232
Cl2 0.00161 0.00084 -0.00118
Cl3 -0.00174 0.00327 0.00054
Cl4 -0.00077 0.00157 0.00155
Cl5 0.00003 -0.00179 -0.00063
Cl6 -0.00020 -0.00073 -0.00022
Cl7 -0.00071 0.00050 0.00163
Cl8 -0.00017 -0.00119 0.00063
Cl9 -0.02213 0.14211 0.01309
Cl10 0.00413 -0.01222 0.00417
Cl11 0.00433 -0.00352 -0.00355
Cl12 -0.00407 -0.01104 -0.00356
Cl13 0.00217 -0.00070 -0.00043
Cl14 -0.00281 -0.00028 -0.00095
Cl15 0.00108 -0.00194 0.00008
Cl16 -0.00429 -0.00119 0.00441
Cl17 -0.00026 -0.00023 0.00080
Cl18 -0.00030 0.00005 0.00003
Cl19 0.00032 -0.00086 -0.00008
Cl20 0.00061 0.00043 0.00082
Cl21 -0.00043 -0.00318 -0.00204
Cl22 0.00098 0.00237 -0.00183
Cl23 -0.00114 0.00021 0.00089
Cl24 0.00157 0.00218 0.00040
Cl25 0.00190 -0.00131 -0.00166
Cl26 -0.00004 0.00077 -0.00041
Cl27 0.00081 0.00082 0.00011
Cl28 0.00156 0.00189 0.00114
Cl29 0.00036 0.00056 -0.00023
Cl30 -0.00284 0.00021 -0.00104
Cl31 -0.00070 0.00039 0.00050
Cl32 -0.00217 0.00000 -0.00092
Cl33 -0.00052 -0.00250 0.00018
Cl34 -0.00072 -0.00516 0.00403
Cl35 -0.00120 -0.00133 0.00061
Cl36 -0.00068 -0.00134 0.00018
Co1 -0.00006 -0.00005 -0.00019
Co2 -0.00123 0.00317 0.00126
Cu1 0.00027 -0.00078 -0.00081
Cu2 0.00016 0.00136 0.00075
Cu3 0.00147 -0.00085 0.00009
Cu4 0.00204 -0.00130 -0.00336
Cu5 -0.00084 0.00155 0.00132
Cu6 -0.00112 0.00037 0.00152
Cu7 -0.00091 -0.00104 -0.00102
Cu8 0.00290 -0.00094 -0.00130
Cu9 0.00133 0.00358 0.00245

Cl9 moved by 0.00583 0.00437 0.01311
B1 -0.00018 -0.00196 0.00410
B2 0.00269 0.00018 0.00211
Al1 0.00012 0.00073 -0.00102
Al2 -0.00835 0.04892 0.02060
Al3 -0.00209 0.00117 -0.00026
P1 0.00099 -0.00318 -0.00212
P2 -0.00062 -0.00113 -0.00152
Cl1 -0.00083 -0.00256 0.00311
Cl2 0.00183 0.00056 0.00026
Cl3 0.00200 0.00318 0.00650
Cl4 -0.00151 0.00060 0.00482
Cl5 0.00029 -0.00089 -0.00111
Cl6 -0.00002 -0.00048 -0.00025
Cl7 -0.00029 0.00100 0.00112
Cl8 0.00143 0.00035 0.00124
Cl9 -0.01142 -0.04418 -0.06747
Cl10 0.00038 -0.00917 -0.00041
Cl11 -0.00570 0.00218 0.00124
Cl12 0.00312 0.01017 0.00193
Cl13 0.00192 0.00001 -0.00047
Cl14 0.00236 0.00151 -0.00345
Cl15 0.00146 -0.00186 -0.00056
Cl16 -0.00460 -0.00208 0.00428
Cl17 -0.00047 0.00039 0.00065
Cl18 0.00005 -0.00044 0.00061
Cl19 0.00021 -0.00072 0.00031
Cl20 0.00088 0.00069 0.00120
Cl21 -0.00084 -0.00233 -0.00229
Cl22 0.00087 0.00221 -0.00137
Cl23 -0.00303 0.00129 0.00246
Cl24 0.00146 0.00210 0.00044
Cl25 0.00160 -0.00152 -0.00196
Cl26 -0.00007 0.00104 -0.00075
Cl27 0.00061 0.00139 0.00004
Cl28 0.00232 0.00196 0.00072
Cl29 0.00041 0.00050 -0.00025
Cl30 0.00104 -0.00035 -0.00242
Cl31 0.00759 0.00248 0.00926
Cl32 -0.00262 -0.00046 -0.00072
Cl33 -0.00106 -0.00113 -0.00042
Cl34 -0.00237 -0.00055 0.00002
Cl35 -0.00093 -0.00133 0.00012
Cl36 -0.00114 -0.00144 -0.00020
Co1 0.00117 -0.00050 -0.00125
Co2 -0.00109 0.00374 0.00069
Cu1 -0.00202 -0.00053 0.00161
Cu2 -0.00013 0.00119 0.00007
Cu3 0.00260 0.00103 0.00061
Cu4 0.00834 -0.01520 0.01683
Cu5 -0.00048 0.00063 0.00157
Cu6 -0.00105 0.00062 0.00142
Cu7 -0.00038 -0.00183 -0.00099
Cu8 0.00425 -0.00020 -0.00056
Cu9 0.00127 0.00419 0.00187

Cl9 moved by -0.00583 -0.00437 -0.01311
B1 -0.00360 -0.00228 0.00036
B2 0.00176 0.00063 0.00140
Al1 0.00107 0.00153 -0.00044
Al2 0.00612 -0.05285 -0.01992
Al3 -0.00124 0.00130 -0.00092
P1 0.00033 0.00032 0.00156
P2 -0.00011 -0.00020 0.00033
Cl1 -0.00139 -0.00306 0.00191
Cl2 0.00154 0.00062 -0.00167
Cl3 -0.00291 0.00251 -0.00267
Cl4 -0.00041 0.00142 -0.00416
Cl5 0.00022 -0.00136 -0.00075
Cl6 -0.00014 -0.00040 -0.00090
Cl7 -0.00008 0.00118 0.00133
Cl8 0.00038 -0.00074 0.00076
Cl9 0.00814 0.04446 0.06533
Cl10 -0.00231 0.00314 -0.00175
Cl11 0.00439 -0.00499 -0.00158
Cl12 -0.00219 -0.00775 -0.00040
Cl13 0.00230 0.00008 -0.00016
Cl14 -0.00022 0.00013 -0.00068
Cl15 0.00234 -0.00185 -0.00018
Cl16 0.00440 0.00235 -0.00577
Cl17 -0.00041 0.00007 0.00090
Cl18 -0.00028 -0.00015 0.00001
Cl19 0.00034 -0.00087 -0.00012
Cl20 0.00049 0.00024 0.00102
Cl21 -0.00101 -0.00178 -0.00276
Cl22 0.00083 0.00226 -0.00197
Cl23 -0.00167 0.00050 0.00159
Cl24 0.00154 0.00221 0.00043
Cl25 0.00171 -0.00139 -0.00152
Cl26 -0.00017 0.00092 -0.00064
Cl27 0.00018 0.00128 0.00035
Cl28 0.00154 0.00188 0.00113
Cl29 0.00052 0.00066 -0.00004
Cl30 -0.00089 -0.00015 -0.00091
Cl31 -0.00887 -0.00167 -0.00894
Cl32 -0.00252 -0.00025 -0.00090
Cl33 -0.00092 -0.00119 -0.00041
Cl34 -0.00304 -0.00364 -0.00213
Cl35 -0.00071 -0.00136 0.00011
Cl36 -0.00086 -0.00133 -0.00015
Co1 0.00065 -0.00089 -0.00043
Co2 -0.00118 0.00374 0.00130
Cu1 -0.00022 -0.00050 -0.00039
Cu2 0.00002 0.00118 0.00065
Cu3 0.00159 -0.00022 -0.00015
Cu4 -0.00615 0.01597 -0.01979
Cu5 0.00009 -0.00124 0.00126
Cu6 -0.00092 0.00037 0.00129
Cu7 -0.00168 -0.00097 -0.00093
Cu8 0.00217 -0.00088 -0.00208
Cu9 0.00143 0.00304 0.00318

Cl10 moved by 0.01500 0.00000 0.00001
B1 -0.00151 -0.00235 0.00223
B2 0.00269 0.00061 0.00142
Al1 0.00162 0.00008 -0.00067
Al2 0.02036 -0.01781 0.03644
Al3 -0.00436 0.00143 -0.00102
P1 0.00255 -0.00087 -0.00072
P2 -0.00036 -0.00121 -0.00101
Cl1 -0.00096 -0.00280 0.00249
Cl2 0.00146 0.00053 -0.00059
Cl3 -0.00098 0.00536 0.00296
Cl4 0.00060 -0.00283 -0.00234
Cl5 0.00466 0.00138 -0.00236
Cl6 -0.00023 -0.00030 -0.00067
Cl7 0.00010 0.00224 0.00172
Cl8 0.00091 -0.00004 0.00103
Cl9 -0.00119 -0.00526 0.00191
Cl10 -0.04781 0.02466 -0.04020
Cl11 -0.00163 -0.00033 -0.00470
Cl12 0.00689 0.00209 0.01019
Cl13 0.00198 0.00026 -0.00030
Cl14 0.00093 0.00091 -0.00216
Cl15 0.00174 -0.00179 -0.00026
Cl16 -0.00036 0.00013 -0.00052
Cl17 -0.00041 0.00047 0.00072
Cl18 0.00007 -0.00023 0.00043
Cl19 0.00011 -0.00071 0.00025
Cl20 0.00071 0.00056 0.00095
Cl21 0.00001 -0.00567 -0.00077
Cl22 0.00105 0.00206 -0.00157
Cl23 -0.00206 0.00073 0.00184
Cl24 0.00139 0.00197 0.00027
Cl25 0.00820 0.00027 -0.00306
Cl26 0.00027 0.00093 -0.00036
Cl27 0.00707 -0.00244 -0.00400
Cl28 0.00307 0.00190 0.00048
Cl29 0.00053 0.00036 -0.00009
Cl30 0.00057 -0.00052 -0.00173
Cl31 -0.00036 0.00017 0.00047
Cl32 -0.00247 -0.00029 -0.00083
Cl33 -0.00098 -0.00131 -0.00042
Cl34 -0.00257 -0.00237 -0.00075
Cl35 -0.00113 -0.00130 0.00027
Cl36 -0.00114 -0.00151 -0.00017
Co1 0.00057 0.00052 -0.00033
Co2 -0.00140 0.00361 0.00100
Cu1 -0.00239 -0.00018 0.00124
Cu2 -0.00027 0.00116 0.00046
Cu3 0.00194 -0.00032 0.00082
Cu4 0.00098 0.00033 -0.00194
Cu5 -0.00034 -0.00541 0.00253
Cu6 -0.00112 0.00062 0.00138
Cu7 -0.00117 -0.00084 -0.00086
Cu8 0.00289 -0.00035 -0.00142
Cu9 0.00129 0.00372 0.00232

Cl10 moved by -0.01500 0.00000 -0.00001
B1 -0.00229 -0.00189 0.00221
B2 0.00177 0.00017 0.00213
Al1 -0.00043 0.00218 -0.00076
Al2 -0.02254 0.01445 -0.03648
Al3 0.00104 0.00105 -0.00018
P1 -0.00125 -0.00196 0.00017
P2 -0.00036 -0.00013 -0.00018
Cl1 -0.00126 -0.00282 0.00252
Cl2 0.00191 0.00065 -0.00083
Cl3 -0.00009 0.00033 0.00066
Cl4 -0.00250 0.00497 0.00293
Cl5 -0.00433 -0.00372 0.00056
Cl6 0.00008 -0.00059 -0.00048
Cl7 -0.00043 -0.00004 0.00073
Cl8 0.00089 -0.00038 0.00096
Cl9 -0.00212 0.00601 -0.00452
Cl10 0.04544 -0.03071 0.03834
Cl11 0.00025 -0.00249 0.00437
Cl12 -0.00598 0.00045 -0.00884
Cl13 0.00224 -0.00017 -0.00032
Cl14 0.00122 0.00073 -0.00195
Cl15 0.00206 -0.00192 -0.00048
Cl16 0.00011 0.00010 -0.00090
Cl17 -0.00047 0.00000 0.00083
Cl18 -0.00029 -0.00037 0.00020
Cl19 0.00044 -0.00088 -0.00007
Cl20 0.00066 0.00038 0.00126
Cl21 -0.00185 0.00152 -0.00425
Cl22 0.00064 0.00241 -0.00176
Cl23 -0.00261 0.00105 0.00221
Cl24 0.00161 0.00234 0.00060
Cl25 -0.00462 -0.00308 -0.00048
Cl26 -0.00050 0.00103 -0.00103
Cl27 -0.00620 0.00504 0.00431
Cl28 0.00080 0.00195 0.00137
Cl29 0.00039 0.00080 -0.00020
Cl30 -0.00042 0.00002 -0.00160
Cl31 -0.00073 0.00067 0.00006
Cl32 -0.00268 -0.00043 -0.00079
Cl33 -0.00100 -0.00099 -0.00043
Cl34 -0.00284 -0.00184 -0.00139
Cl35 -0.00051 -0.00138 -0.00004
Cl36 -0.00087 -0.00125 -0.00018
Co1 0.00123 -0.00190 -0.00135
Co2 -0.00088 0.00388 0.00099
Cu1 0.00013 -0.00085 -0.00003
Cu2 0.00016 0.00120 0.00028
Cu3 0.00226 0.00112 -0.00035
Cu4 0.00166 -0.00058 0.00004
Cu5 -0.00016 0.00467 0.00034
Cu6 -0.00085 0.00037 0.00132
Cu7 -0.00089 -0.00196 -0.00108
Cu8 0.00355 -0.00072 -0.00121
Cu9 0.00142 0.00352 0.00273

Cl10 moved by 0.00569 0.01388 0.00001
B1 -0.00228 -0.00300 0.00238
B2 0.00222 0.00049 0.00240
Al1 -0.00178 0.00065 0.00140
Al2 -0.00739 0.01954 -0.02633
Al3 -0.00073 0.00373 -0.00020
P1 0.00182 -0.00258 -0.00140
P2 -0.00012 0.00002 -0.00060
Cl1 -0.00112 -0.00270 0.00247
Cl2 0.00164 0.00062 -0.00035
Cl3 0.00043 0.00961 0.00525
Cl4 -0.00273 0.00320 0.00226
Cl5 0.00407 -0.00004 -0.00198
Cl6 0.00007 -0.00018 -0.00121
Cl7 0.00635 0.01101 0.00302
Cl8 0.00174 0.00023 0.00094
Cl9 -0.00723 0.00978 -0.00796
Cl10 0.00665 -0.07283 0.02552
Cl11 0.00000 -0.00215 -0.00547
Cl12 0.00367 -0.00047 0.00522
Cl13 0.00211 0.00051 -0.00025
Cl14 0.00107 0.00109 -0.00215
Cl15 0.00207 -0.00175 -0.00053
Cl16 0.00033 0.00042 -0.00083
Cl17 -0.00042 -0.00002 0.00077
Cl18 -0.00010 -0.00042 0.00020
Cl19 0.00024 -0.00079 0.00009
Cl20 0.00056 0.00033 0.00123
Cl21 -0.00340 0.00317 -0.00470
Cl22 0.00060 0.00262 -0.00211
Cl23 -0.00267 0.00105 0.00223
Cl24 0.00157 0.00243 0.00050
Cl25 0.00584 -0.00151 -0.00233
Cl26 -0.00018 0.00073 -0.00068
Cl27 -0.00527 0.00380 0.00292
Cl28 0.00182 0.00161 0.00091
Cl29 0.00036 0.00077 -0.00013
Cl30 -0.00001 -0.00037 -0.00161
Cl31 -0.00081 0.00033 -0.00017
Cl32 -0.00257 -0.00023 -0.00086
Cl33 -0.00107 -0.00108 -0.00045
Cl34 -0.00296 -0.00189 -0.00170
Cl35 -0.00063 -0.00140 -0.00001
Cl36 -0.00106 -0.00142 -0.00028
Co1 0.00152 -0.00226 -0.00137
Co2 -0.00103 0.00355 0.00135
Cu1 -0.00168 0.00000 0.00059
Cu2 -0.00018 0.00113 0.00042
Cu3 0.00156 -0.00017 0.00026
Cu4 0.00207 -0.00086 0.00126
Cu5 -0.00595 0.01454 0.00038
Cu6 -0.00078 0.00013 0.00130
Cu7 -0.00088 -0.00186 -0.00106
Cu8 0.00332 -0.00064 -0.00134
Cu9 0.00129 0.00353 0.00280

Cl10 moved by -0.00569 -0.01388 -0.00001
B1 -0.00152 -0.00124 0.00207
B2 0.00225 0.00030 0.00115
Al1 0.00299 0.00160 -0.00287
Al2 0.00464 -0.02350 0.02667
Al3 -0.00258 -0.00125 -0.00098
P1 -0.00050 -0.00025 0.00084
P2 -0.00060 -0.00136 -0.00058
Cl1 -0.00110 -0.00292 0.00255
Cl2 0.00173 0.00056 -0.00107
Cl3 -0.00142 -0.00364 -0.00147
Cl4 0.00083 -0.00114 -0.00173
Cl5 -0.00366 -0.00224 0.00015
Cl6 -0.00022 -0.00070 0.00006
Cl7 -0.00691 -0.00914 -0.00067
Cl8 0.00005 -0.00065 0.00106
Cl9 0.00376 -0.00888 0.00524
Cl10 -0.00911 0.06868 -0.02787
Cl11 -0.00137 -0.00070 0.00510
Cl12 -0.00270 0.00306 -0.00371
Cl13 0.00212 -0.00042 -0.00037
Cl14 0.00108 0.00054 -0.00196
Cl15 0.00173 -0.00196 -0.00021
Cl16 -0.00058 -0.00019 -0.00059
Cl17 -0.00047 0.00048 0.00078
Cl18 -0.00013 -0.00018 0.00042
Cl19 0.00032 -0.00080 0.00010
Cl20 0.00081 0.00060 0.00099
Cl21 0.00161 -0.00737 -0.00030
Cl22 0.00110 0.00185 -0.00122
Cl23 -0.00201 0.00074 0.00181
Cl24 0.00143 0.00188 0.00037
Cl25 -0.00243 -0.00139 -0.00116
Cl26 -0.00006 0.00122 -0.00071
Cl27 0.00610 -0.00114 -0.00257
Cl28 0.00204 0.00224 0.00094
Cl29 0.00056 0.00039 -0.00017
Cl30 0.00015 -0.00014 -0.00172
Cl31 -0.00028 0.00051 0.00069
Cl32 -0.00257 -0.00048 -0.00076
Cl33 -0.00092 -0.00122 -0.00039
Cl34 -0.00246 -0.00232 -0.00045
Cl35 -0.00102 -0.00129 0.00024
Cl36 -0.00094 -0.00135 -0.00007
Co1 0.00029 0.00085 -0.00029
Co2 -0.00124 0.00393 0.00064
Cu1 -0.00057 -0.00103 0.00064
Cu2 0.00007 0.00124 0.00031
Cu3 0.00264 0.00098 0.00020
Cu4 0.00058 0.00060 -0.00313
Cu5 0.00633 -0.01655 0.00249
Cu6 -0.00119 0.00086 0.00140
Cu7 -0.00118 -0.00095 -0.00088
Cu8 0.00312 -0.00043 -0.00129
Cu9 0.00142 0.00372 0.00226

Cl10 moved by 0.00583 0.00437 0.01311
B1 -0.00129 -0.00200 0.00183
B2 0.00300 0.00027 0.00091
Al1 0.00124 0.00158 -0.00016
Al2 0.03524 -0.03993 0.10644
Al3 -0.00372 0.00181 0.00063
P1 0.00143 -0.00319 -0.00184
P2 -0.00112 -0.00209 -0.00227
Cl1 -0.00115 -0.00272 0.00279
Cl2 0.00174 0.00057 0.00010
Cl3 -0.00015 0.00867 0.00429
Cl4 -0.00282 0.00448 0.00235
Cl5 0.00072 -0.00061 -0.00188
Cl6 -0.00019 -0.00038 -0.00052
Cl7 0.00211 0.00482 0.00161
Cl8 0.00089 -0.00021 0.00085
Cl9 -0.00087 -0.00412 -0.00093
Cl10 -0.04437 0.01962 -0.13525
Cl11 -0.00497 -0.00476 0.00906
Cl12 0.01167 0.00175 0.01188
Cl13 0.00196 0.00003 -0.00028
Cl14 0.00088 0.00057 -0.00201
Cl15 0.00162 -0.00182 -0.00008
Cl16 -0.00034 -0.00005 -0.00061
Cl17 -0.00057 0.00089 0.00067
Cl18 0.00030 -0.00051 0.00092
Cl19 0.00017 -0.00066 0.00044
Cl20 0.00097 0.00096 0.00078
Cl21 0.00094 -0.00679 0.00069
Cl22 0.00104 0.00180 -0.00090
Cl23 -0.00205 0.00072 0.00164
Cl24 0.00130 0.00177 0.00022
Cl25 0.00434 -0.00069 -0.00323
Cl26 0.00015 0.00104 -0.00088
Cl27 -0.00119 0.00200 0.00045
Cl28 0.00293 0.00186 0.00032
Cl29 0.00052 0.00036 -0.00015
Cl30 0.00055 -0.00058 -0.00198
Cl31 -0.00038 0.00009 0.00057
Cl32 -0.00282 -0.00051 -0.00069
Cl33 -0.00105 -0.00105 -0.00032
Cl34 -0.00269 -0.00233 -0.00056
Cl35 -0.00146 -0.00116 0.00037
Cl36 -0.00112 -0.00145 -0.00010
Co1 0.00016 0.00169 -0.00054
Co2 -0.00109 0.00391 0.00027
Cu1 -0.00262 -0.00049 0.00222
Cu2 -0.00018 0.00120 0.00036
Cu3 0.00345 0.00088 0.00132
Cu4 0.00109 0.00028 -0.00156
Cu5 -0.00437 0.01142 0.00116
Cu6 -0.00105 0.00074 0.00150
Cu7 -0.00109 -0.00108 -0.00071
Cu8 0.00299 -0.00030 -0.00130
Cu9 0.00131 0.00373 0.00208

Cl10 moved by -0.00583 -0.00437 -0.01311
B1 -0.00251 -0.00224 0.00261
B2 0.00147 0.00052 0.00262
Al1 -0.00006 0.00067 -0.00126
Al2 -0.03963 0.04003 -0.11174
Al3 0.00041 0.00069 -0.00180
P1 -0.00010 0.00035 0.00127
P2 0.00038 0.00075 0.00109
Cl1 -0.00107 -0.00290 0.00222
Cl2 0.00163 0.00061 -0.00151
Cl3 -0.00089 -0.00280 -0.00062
Cl4 0.00090 -0.00238 -0.00182
Cl5 -0.00017 -0.00164 0.00001
Cl6 0.00003 -0.00050 -0.00064
Cl7 -0.00245 -0.00264 0.00085
Cl8 0.00092 -0.00021 0.00114
Cl9 -0.00246 0.00482 -0.00163
Cl10 0.04429 -0.02957 0.13868
Cl11 0.00369 0.00202 -0.00951
Cl12 -0.01098 0.00083 -0.01063
Cl13 0.00226 0.00006 -0.00034
Cl14 0.00128 0.00108 -0.00210
Cl15 0.00218 -0.00189 -0.00066
Cl16 0.00008 0.00028 -0.00081
Cl17 -0.00030 -0.00043 0.00088
Cl18 -0.00052 -0.00009 -0.00029
Cl19 0.00038 -0.00092 -0.00026
Cl20 0.00040 -0.00002 0.00143
Cl21 -0.00277 0.00265 -0.00570
Cl22 0.00065 0.00267 -0.00244
Cl23 -0.00263 0.00106 0.00240
Cl24 0.00170 0.00255 0.00065
Cl25 -0.00102 -0.00222 -0.00027
Cl26 -0.00038 0.00092 -0.00051
Cl27 0.00191 0.00071 -0.00003
Cl28 0.00092 0.00198 0.00153
Cl29 0.00040 0.00080 -0.00014
Cl30 -0.00041 0.00007 -0.00134
Cl31 -0.00071 0.00076 -0.00004
Cl32 -0.00232 -0.00020 -0.00094
Cl33 -0.00093 -0.00125 -0.00052
Cl34 -0.00273 -0.00188 -0.00157
Cl35 -0.00020 -0.00152 -0.00013
Cl36 -0.00088 -0.00131 -0.00025
Co1 0.00165 -0.00309 -0.00112
Co2 -0.00118 0.00357 0.00173
Cu1 0.00038 -0.00053 -0.00102
Cu2 0.00007 0.00116 0.00038
Cu3 0.00073 -0.00008 -0.00087
Cu4 0.00156 -0.00054 -0.00034
Cu5 0.00406 -0.01201 0.00179
Cu6 -0.00091 0.00025 0.00120
Cu7 -0.00097 -0.00173 -0.00123
Cu8 0.00345 -0.00078 -0.00134
Cu9 0.00140 0.00351 0.00298

Cl11 moved by 0.01500 0.00000 0.00001
B1 -0.00006 -0.00397 0.00453
B2 0.00194 0.00136 0.00161
Al1 0.00061 -0.00009 -0.00043
Al2 0.07439 -0.00704 -0.05997
Al3 -0.00399 0.00445 -0.00006
P1 0.00117 -0.00080 0.00031
P2 0.00060 -0.00144 -0.00106
Cl1 -0.00057 -0.00276 0.00201
Cl2 0.00146 0.00064 -0.00095
Cl3 -0.00059 0.00271 0.00161
Cl4 -0.00119 0.00068 0.00019
Cl5 0.00037 -0.00059 -0.00135
Cl6 -0.00009 -0.00024 -0.00081
Cl7 -0.00028 0.00151 0.00120
Cl8 0.00100 -0.00002 0.00098
Cl9 0.00272 -0.00680 -0.00659
Cl10 -0.00187 -0.00188 -0.00600
Cl11 -0.12941 -0.01474 0.05929
Cl12 0.01690 0.00631 -0.00456
Cl13 0.00160 0.00099 -0.00060
Cl14 0.00265 0.00783 -0.00109
Cl15 0.00168 -0.00153 -0.00055
Cl16 -0.00127 -0.00110 -0.00045
Cl17 0.00050 0.00146 0.00229
Cl18 0.00016 0.00035 0.00071
Cl19 -0.00016 -0.00068 0.00049
Cl20 0.00082 0.00060 0.00116
Cl21 -0.00118 -0.00158 -0.00266
Cl22 0.00113 0.00291 -0.00378
Cl23 -0.00200 0.00077 0.00173
Cl24 0.00156 0.00218 0.00033
Cl25 0.00748 -0.00287 0.00610
Cl26 0.00024 0.00043 -0.00044
Cl27 0.00095 -0.00061 0.00137
Cl28 0.00391 0.00184 0.00030
Cl29 0.00068 0.00057 0.00001
Cl30 0.00098 -0.00062 -0.00170
Cl31 0.00029 0.00032 0.00035
Cl32 0.00686 0.00323 -0.00224
Cl33 -0.00091 -0.00183 -0.00032
Cl34 -0.00263 -0.00216 -0.00074
Cl35 -0.00058 -0.00153 -0.00004
Cl36 -0.00098 -0.00155 -0.00018
Co1 0.00125 -0.00137 0.00009
Co2 -0.00170 0.00242 0.00289
Cu1 -0.00335 -0.00041 0.00213
Cu2 -0.00019 0.00126 0.00073
Cu3 0.01727 0.01134 0.00461
Cu4 0.00097 0.00072 -0.00229
Cu5 0.00055 -0.00099 0.00131
Cu6 -0.00144 0.00047 0.00118
Cu7 -0.00129 -0.00118 -0.00100
Cu8 0.00192 -0.00071 -0.00202
Cu9 0.00111 0.00371 0.00239

Cl11 moved by -0.01500 0.00000 -0.00001
B1 -0.00374 -0.00026 -0.00011
B2 0.00251 -0.00056 0.00194
Al1 0.00060 0.00236 -0.00102
Al2 -0.08055 0.00393 0.06452
Al3 0.00068 -0.00199 -0.00114
P1 0.00013 -0.00202 -0.00086
P2 -0.00131 0.00010 -0.00014
Cl1 -0.00165 -0.00286 0.00301
Cl2 0.00190 0.00055 -0.00048
Cl3 -0.00046 0.00297 0.00201
Cl4 -0.00069 0.00138 0.00033
Cl5 0.00014 -0.00167 -0.00051
Cl6 -0.00007 -0.00064 -0.00034
Cl7 -0.00010 0.00067 0.00125
Cl8 0.00079 -0.00040 0.00102
Cl9 -0.00608 0.00762 0.00406
Cl10 0.00001 -0.00414 0.00381
Cl11 0.13001 0.01013 -0.06504
Cl12 -0.01642 -0.00391 0.00626
Cl13 0.00263 -0.00092 -0.00001
Cl14 -0.00049 -0.00615 -0.00298
Cl15 0.00212 -0.00218 -0.00018
Cl16 0.00103 0.00130 -0.00095
Cl17 -0.00140 -0.00100 -0.00079
Cl18 -0.00037 -0.00094 -0.00007
Cl19 0.00071 -0.00091 -0.00030
Cl20 0.00055 0.00033 0.00106
Cl21 -0.00066 -0.00253 -0.00239
Cl22 0.00057 0.00157 0.00041
Cl23 -0.00268 0.00101 0.00231
Cl24 0.00144 0.00213 0.00055
Cl25 -0.00409 -0.00003 -0.00941
Cl26 -0.00048 0.00152 -0.00094
Cl27 -0.00017 0.00326 -0.00096
Cl28 -0.00006 0.00200 0.00156
Cl29 0.00024 0.00060 -0.00031
Cl30 -0.00084 0.00011 -0.00162
Cl31 -0.00137 0.00053 0.00017
Cl32 -0.01174 -0.00389 0.00055
Cl33 -0.00107 -0.00049 -0.00052
Cl34 -0.00279 -0.00205 -0.00140
Cl35 -0.00105 -0.00116 0.00026
Cl36 -0.00103 -0.00121 -0.00017
Co1 0.00057 -0.00002 -0.00176
Co2 -0.00058 0.00504 -0.00090
Cu1 0.00114 -0.00063 -0.00095
Cu2 0.00008 0.00110 0.00001
Cu3 -0.01148 -0.00908 -0.00339
Cu4 0.00167 -0.00098 0.00040
Cu5 -0.00094 0.00037 0.00153
Cu6 -0.00052 0.00052 0.00153
Cu7 -0.00077 -0.00163 -0.00094
Cu8 0.00452 -0.00038 -0.00062
Cu9 0.00160 0.00354 0.00267

Cl11 moved by 0.00569 0.01388 0.00001
B1 -0.00133 -0.00452 0.00495
B2 0.00235 0.00056 0.00197
Al1 0.00028 0.00005 -0.00055
Al2 0.02014 0.00736 -0.01441
Al3 -0.00198 0.00372 0.00012
P1 0.00085 -0.00111 -0.00050
P2 -0.00034 -0.00101 -0.00259
Cl1 -0.00091 -0.00281 0.00230
Cl2 0.00163 0.00058 -0.00062
Cl3 -0.00057 0.00277 0.00177
Cl4 -0.00106 0.00079 0.00030
Cl5 0.00036 -0.00069 -0.00119
Cl6 -0.00005 -0.00027 -0.00074
Cl7 -0.00002 0.00139 0.00119
Cl8 0.00110 0.00001 0.00109
Cl9 -0.00593 0.00220 0.00158
Cl10 -0.00030 -0.00370 -0.00658
Cl11 -0.06248 -0.04579 0.00608
Cl12 0.01292 0.00257 -0.00315
Cl13 0.00176 0.00135 -0.00066
Cl14 0.00282 0.01339 -0.00017
Cl15 0.00226 -0.00179 -0.00094
Cl16 -0.00131 0.00434 -0.00245
Cl17 0.00021 0.00124 0.00213
Cl18 0.00093 0.00147 0.00244
Cl19 -0.00001 -0.00075 0.00040
Cl20 0.00106 0.00059 0.00145
Cl21 -0.00102 -0.00179 -0.00262
Cl22 0.00095 0.00233 -0.00252
Cl23 -0.00241 0.00098 0.00201
Cl24 0.00157 0.00219 0.00050
Cl25 0.00555 -0.00259 0.00284
Cl26 -0.00009 0.00067 -0.00077
Cl27 -0.00110 0.00281 -0.00124
Cl28 0.00299 0.00185 0.00059
Cl29 0.00060 0.00066 -0.00008
Cl30 0.00036 -0.00066 -0.00165
Cl31 -0.00027 0.00026 0.00009
Cl32 0.00279 0.00179 -0.00066
Cl33 -0.00098 -0.00122 -0.00042
Cl34 -0.00277 -0.00204 -0.00119
Cl35 -0.00081 -0.00136 0.00002
Cl36 -0.00108 -0.00145 -0.00024
Co1 0.00110 -0.00103 -0.00066
Co2 -0.00126 0.00359 0.00197
Cu1 -0.00264 -0.00033 0.00186
Cu2 -0.00006 0.00118 0.00042
Cu3 0.02263 0.01192 0.00651
Cu4 0.00200 -0.00036 -0.00077
Cu5 -0.00012 -0.00115 0.00182
Cu6 -0.00132 0.00049 0.00117
Cu7 -0.00101 -0.00166 -0.00105
Cu8 0.00272 -0.00060 -0.00171
Cu9 0.00128 0.00359 0.00257

Cl11 moved by -0.00569 -0.01388 -0.00001
B1 -0.00246 0.00028 -0.00049
B2 0.00211 0.00024 0.00157
Al1 0.00094 0.00222 -0.00090
Al2 -0.02242 -0.01066 0.01432
Al3 -0.00134 -0.00129 -0.00133
P1 0.00045 -0.00172 -0.00005
P2 -0.00036 -0.00033 0.00145
Cl1 -0.00131 -0.00281 0.00272
Cl2 0.00174 0.00060 -0.00081
Cl3 -0.00049 0.00292 0.00185
Cl4 -0.00081 0.00128 0.00022
Cl5 0.00015 -0.00157 -0.00067
Cl6 -0.00011 -0.00061 -0.00041
Cl7 -0.00035 0.00079 0.00126
Cl8 0.00069 -0.00043 0.00091
Cl9 0.00255 -0.00146 -0.00418
Cl10 -0.00159 -0.00229 0.00444
Cl11 0.05888 0.04149 -0.00700
Cl12 -0.01219 0.00001 0.00473
Cl13 0.00246 -0.00125 0.00004
Cl14 -0.00064 -0.01141 -0.00385
Cl15 0.00155 -0.00193 0.00020
Cl16 0.00102 -0.00398 0.00097
Cl17 -0.00110 -0.00079 -0.00060
Cl18 -0.00120 -0.00218 -0.00191
Cl19 0.00056 -0.00084 -0.00023
Cl20 0.00030 0.00034 0.00076
Cl21 -0.00082 -0.00233 -0.00242
Cl22 0.00075 0.00215 -0.00083
Cl23 -0.00227 0.00081 0.00203
Cl24 0.00143 0.00213 0.00036
Cl25 -0.00222 -0.00031 -0.00627
Cl26 -0.00014 0.00130 -0.00062
Cl27 0.00193 -0.00016 0.00166
Cl28 0.00086 0.00200 0.00126
Cl29 0.00032 0.00049 -0.00022
Cl30 -0.00022 0.00016 -0.00168
Cl31 -0.00082 0.00059 0.00043
Cl32 -0.00782 -0.00250 -0.00096
Cl33 -0.00100 -0.00109 -0.00042
Cl34 -0.00264 -0.00218 -0.00095
Cl35 -0.00082 -0.00133 0.00021
Cl36 -0.00093 -0.00131 -0.00011
Co1 0.00071 -0.00036 -0.00101
Co2 -0.00103 0.00389 -0.00001
Cu1 0.00041 -0.00070 -0.00065
Cu2 -0.00005 0.00119 0.00031
Cu3 -0.01651 -0.01020 -0.00526
Cu4 0.00064 0.00011 -0.00113
Cu5 -0.00026 0.00053 0.00101
Cu6 -0.00065 0.00051 0.00154
Cu7 -0.00104 -0.00115 -0.00089
Cu8 0.00373 -0.00048 -0.00093
Cu9 0.00144 0.00366 0.00249

Cl11 moved by 0.00583 0.00437 0.01311
B1 -0.00040 -0.00265 0.00439
B2 0.00262 -0.00020 0.00196
Al1 0.00073 0.00114 -0.00103
Al2 -0.03282 0.00622 0.04450
Al3 -0.00250 0.00346 0.00037
P1 0.00066 -0.00189 -0.00117
P2 -0.00024 -0.00288 -0.00327
Cl1 -0.00120 -0.00282 0.00271
Cl2 0.00179 0.00056 -0.00020
Cl3 -0.00077 0.00291 0.00196
Cl4 -0.00075 0.00131 0.00035
Cl5 0.00011 -0.00106 -0.00112
Cl6 -0.00007 -0.00047 -0.00040
Cl7 -0.00035 0.00094 0.00124
Cl8 0.00093 -0.00018 0.00107
Cl9 -0.00641 0.00406 -0.00008
Cl10 -0.00502 -0.00635 0.00812
Cl11 -0.00082 -0.03497 -0.07523
Cl12 0.00677 0.00237 -0.00354
Cl13 0.00177 0.00015 -0.00072
Cl14 0.00236 0.00907 -0.00137
Cl15 0.00199 -0.00184 -0.00063
Cl16 -0.00050 -0.00140 -0.00109
Cl17 0.00076 0.00269 0.00359
Cl18 0.00078 0.00112 0.00244
Cl19 -0.00013 -0.00068 0.00042
Cl20 0.00122 0.00110 0.00135
Cl21 -0.00074 -0.00250 -0.00237
Cl22 0.00032 0.00171 -0.00002
Cl23 -0.00246 0.00088 0.00219
Cl24 0.00153 0.00211 0.00058
Cl25 0.00827 -0.00316 0.00662
Cl26 0.00001 0.00058 -0.00050
Cl27 0.00102 0.00004 0.00034
Cl28 0.00267 0.00183 0.00054
Cl29 0.00047 0.00056 -0.00022
Cl30 0.00014 -0.00037 -0.00178
Cl31 -0.00052 0.00030 0.00002
Cl32 -0.00131 0.00104 -0.00007
Cl33 -0.00103 -0.00070 -0.00046
Cl34 -0.00276 -0.00204 -0.00137
Cl35 -0.00108 -0.00122 0.00018
Cl36 -0.00108 -0.00133 -0.00021
Co1 0.00074 -0.00012 -0.00134
Co2 -0.00092 0.00409 0.00083
Cu1 -0.00193 -0.00040 0.00149
Cu2 -0.00004 0.00115 0.00020
Cu3 0.02488 0.01497 0.00768
Cu4 0.00137 -0.00027 -0.00002
Cu5 -0.00055 0.00088 0.00136
Cu6 -0.00106 0.00054 0.00134
Cu7 -0.00102 -0.00139 -0.00088
Cu8 0.00321 -0.00048 -0.00119
Cu9 0.00135 0.00360 0.00245

Cl11 moved by -0.00583 -0.00437 -0.01311
B1 -0.00342 -0.00158 0.00001
B2 0.00183 0.00101 0.00158
Al1 0.00049 0.00113 -0.00042
Al2 0.02943 -0.00986 -0.04450
Al3 -0.00082 -0.00100 -0.00155
P1 0.00064 -0.00095 0.00062
P2 -0.00049 0.00160 0.00214
Cl1 -0.00102 -0.00280 0.00231
Cl2 0.00158 0.00063 -0.00122
Cl3 -0.00029 0.00278 0.00166
Cl4 -0.00112 0.00076 0.00017
Cl5 0.00040 -0.00119 -0.00074
Cl6 -0.00009 -0.00042 -0.00075
Cl7 -0.00003 0.00124 0.00120
Cl8 0.00086 -0.00024 0.00092
Cl9 0.00302 -0.00331 -0.00254
Cl10 0.00302 0.00024 -0.01011
Cl11 -0.00136 0.03126 0.07459
Cl12 -0.00579 0.00020 0.00509
Cl13 0.00246 -0.00007 0.00010
Cl14 -0.00019 -0.00731 -0.00271
Cl15 0.00181 -0.00188 -0.00010
Cl16 0.00026 0.00163 -0.00030
Cl17 -0.00173 -0.00232 -0.00219
Cl18 -0.00103 -0.00178 -0.00187
Cl19 0.00069 -0.00091 -0.00024
Cl20 0.00013 -0.00018 0.00085
Cl21 -0.00110 -0.00162 -0.00268
Cl22 0.00141 0.00279 -0.00336
Cl23 -0.00222 0.00091 0.00185
Cl24 0.00146 0.00220 0.00028
Cl25 -0.00480 0.00023 -0.00988
Cl26 -0.00024 0.00138 -0.00089
Cl27 -0.00023 0.00264 0.00004
Cl28 0.00119 0.00202 0.00131
Cl29 0.00045 0.00059 -0.00008
Cl30 0.00000 -0.00014 -0.00155
Cl31 -0.00058 0.00055 0.00052
Cl32 -0.00384 -0.00176 -0.00153
Cl33 -0.00095 -0.00161 -0.00038
Cl34 -0.00266 -0.00218 -0.00077
Cl35 -0.00055 -0.00147 0.00004
Cl36 -0.00092 -0.00143 -0.00014
Co1 0.00108 -0.00127 -0.00031
Co2 -0.00139 0.00339 0.00111
Cu1 -0.00031 -0.00063 -0.00027
Cu2 -0.00007 0.00122 0.00053
Cu3 -0.01908 -0.01306 -0.00693
Cu4 0.00127 0.00002 -0.00188
Cu5 0.00016 -0.00149 0.00148
Cu6 -0.00090 0.00046 0.00137
Cu7 -0.00104 -0.00142 -0.00106
Cu8 0.00324 -0.00059 -0.00144
Cu9 0.00137 0.00365 0.00261

Cl12 moved by 0.01500 0.00000 0.00001
B1 -0.00166 -0.00411 0.00273
B2 0.00264 0.00067 0.00191
Al1 0.00187 -0.00158 -0.00089
Al2 0.09099 0.05537 0.03973
Al3 -0.00611 0.00283 0.00213
P1 0.00126 -0.00207 -0.00154
P2 -0.00035 -0.00072 0.00009
Cl1 -0.00090 -0.00268 0.00241
Cl2 0.00155 0.00062 -0.00032
Cl3 -0.00110 0.00319 0.00212
Cl4 -0.00086 0.00125 0.00051
Cl5 0.00078 0.00139 -0.00605
Cl6 -0.00024 -0.00003 -0.00076
Cl7 -0.00090 0.00043 0.00193
Cl8 0.00110 0.00020 0.00107
Cl9 -0.00209 0.00539 0.00022
Cl10 0.00549 -0.00221 0.00884
Cl11 0.01622 0.00544 -0.00270
Cl12 -0.13755 -0.06258 -0.02979
Cl13 0.00170 0.00128 -0.00033
Cl14 0.00115 0.00159 -0.00244
Cl15 0.00193 -0.00163 -0.00043
Cl16 0.00009 0.00070 -0.00067
Cl17 0.00011 -0.00002 0.00004
Cl18 0.00030 -0.00026 -0.00072
Cl19 0.00031 -0.00077 0.00029
Cl20 0.00075 0.00052 0.00084
Cl21 -0.00079 -0.00250 -0.00253
Cl22 0.00088 0.00235 -0.00206
Cl23 -0.00229 0.00080 0.00187
Cl24 0.00162 0.00178 0.00005
Cl25 0.00271 -0.00231 -0.00162
Cl26 0.00037 0.00089 -0.00110
Cl27 0.00218 0.00157 0.00003
Cl28 0.01407 0.00413 -0.00227
Cl29 0.00068 0.00038 0.00001
Cl30 0.00480 -0.00603 -0.00561
Cl31 -0.00038 -0.00149 0.00116
Cl32 -0.00128 0.00007 -0.00090
Cl33 -0.00104 -0.00124 -0.00037
Cl34 -0.00282 -0.00214 -0.00130
Cl35 -0.00097 -0.00136 0.00007
Cl36 -0.00112 -0.00161 -0.00027
Co1 0.00103 -0.00022 -0.00027
Co2 -0.00167 0.00333 0.00154
Cu1 0.00531 -0.00285 -0.00591
Cu2 -0.00024 0.00112 0.00044
Cu3 -0.00030 -0.00100 -0.00100
Cu4 0.00216 -0.00042 -0.00009
Cu5 -0.00070 0.00132 0.00141
Cu6 -0.00146 0.00097 0.00122
Cu7 -0.00106 -0.00126 -0.00091
Cu8 0.00266 -0.00013 -0.00206
Cu9 0.00120 0.00368 0.00225

Cl12 moved by -0.01500 0.00000 -0.00001
B1 -0.00214 -0.00013 0.00172
B2 0.00182 0.00013 0.00165
Al1 -0.00066 0.00383 -0.00056
Al2 -0.08926 -0.05485 -0.03679
Al3 0.00278 -0.00037 -0.00337
P1 0.00005 -0.00076 0.00100
P2 -0.00037 -0.00063 -0.00129
Cl1 -0.00132 -0.00294 0.00260
Cl2 0.00182 0.00056 -0.00111
Cl3 0.00005 0.00250 0.00151
Cl4 -0.00101 0.00081 0.00001
Cl5 -0.00026 -0.00363 0.00422
Cl6 0.00009 -0.00085 -0.00040
Cl7 0.00052 0.00177 0.00051
Cl8 0.00070 -0.00062 0.00093
Cl9 -0.00131 -0.00468 -0.00283
Cl10 -0.00737 -0.00380 -0.01083
Cl11 -0.01710 -0.00803 0.00226
Cl12 0.13511 0.06074 0.02717
Cl13 0.00252 -0.00119 -0.00029
Cl14 0.00101 0.00005 -0.00166
Cl15 0.00188 -0.00209 -0.00031
Cl16 -0.00034 -0.00046 -0.00075
Cl17 -0.00100 0.00049 0.00151
Cl18 -0.00051 -0.00035 0.00133
Cl19 0.00024 -0.00081 -0.00010
Cl20 0.00062 0.00042 0.00137
Cl21 -0.00105 -0.00163 -0.00252
Cl22 0.00082 0.00212 -0.00128
Cl23 -0.00239 0.00098 0.00217
Cl24 0.00138 0.00253 0.00082
Cl25 0.00060 -0.00059 -0.00185
Cl26 -0.00060 0.00107 -0.00028
Cl27 -0.00141 0.00110 0.00037
Cl28 -0.01054 -0.00038 0.00417
Cl29 0.00024 0.00078 -0.00030
Cl30 -0.00470 0.00561 0.00235
Cl31 -0.00069 0.00234 -0.00063
Cl32 -0.00384 -0.00079 -0.00072
Cl33 -0.00094 -0.00107 -0.00047
Cl34 -0.00259 -0.00207 -0.00085
Cl35 -0.00066 -0.00133 0.00015
Cl36 -0.00088 -0.00116 -0.00009
Co1 0.00078 -0.00117 -0.00139
Co2 -0.00061 0.00414 0.00047
Cu1 -0.00862 0.00204 0.00837
Cu2 0.00013 0.00126 0.00029
Cu3 0.00445 0.00177 0.00143
Cu4 0.00049 0.00017 -0.00181
Cu5 0.00031 -0.00192 0.00143
Cu6 -0.00050 0.00003 0.00148
Cu7 -0.00100 -0.00154 -0.00103
Cu8 0.00377 -0.00094 -0.00059
Cu9 0.00152 0.00356 0.00281

Cl12 moved by 0.00569 0.01388 0.00001
B1 -0.00192 -0.00432 0.00256
B2 0.00246 0.00029 0.00231
Al1 0.00024 -0.00134 0.00010
Al2 0.08962 0.06784 0.04284
Al3 -0.00489 0.00259 0.00155
P1 0.00082 -0.00201 -0.00202
P2 -0.00035 -0.00075 -0.00191
Cl1 -0.00107 -0.00270 0.00241
Cl2 0.00166 0.00061 0.00000
Cl3 -0.00083 0.00301 0.00213
Cl4 -0.00080 0.00132 0.00049
Cl5 0.00034 0.00086 -0.00515
Cl6 -0.00014 0.00009 -0.00118
Cl7 -0.00122 0.00320 -0.00052
Cl8 0.00144 0.00030 0.00112
Cl9 0.00227 0.01295 0.00352
Cl10 0.00223 -0.00481 0.00349
Cl11 0.01044 0.00049 -0.00186
Cl12 -0.11120 -0.08728 -0.04459
Cl13 0.00165 0.00143 -0.00029
Cl14 0.00118 0.00136 -0.00250
Cl15 0.00202 -0.00161 -0.00049
Cl16 0.00043 0.00079 -0.00069
Cl17 -0.00024 0.00038 0.00068
Cl18 0.00001 -0.00018 0.00094
Cl19 0.00016 -0.00072 0.00040
Cl20 0.00079 0.00049 0.00105
Cl21 -0.00092 -0.00226 -0.00254
Cl22 0.00082 0.00230 -0.00191
Cl23 -0.00241 0.00091 0.00207
Cl24 0.00134 0.00216 0.00037
Cl25 0.00238 -0.00221 -0.00166
Cl26 0.00025 0.00094 -0.00105
Cl27 0.00159 0.00145 0.00007
Cl28 0.01049 0.00324 -0.00075
Cl29 0.00051 0.00060 -0.00005
Cl30 -0.00052 0.00121 -0.00152
Cl31 -0.00228 0.00305 -0.00210
Cl32 -0.00181 -0.00014 -0.00092
Cl33 -0.00108 -0.00098 -0.00040
Cl34 -0.00286 -0.00203 -0.00161
Cl35 -0.00082 -0.00135 -0.00004
Cl36 -0.00111 -0.00130 -0.00038
Co1 0.00123 -0.00063 -0.00062
Co2 -0.00139 0.00346 0.00132
Cu1 -0.00379 -0.00255 0.00321
Cu2 -0.00030 0.00106 0.00038
Cu3 0.00068 -0.00038 -0.00043
Cu4 0.00215 -0.00151 0.00078
Cu5 0.00012 0.00072 0.00172
Cu6 -0.00099 0.00041 0.00128
Cu7 -0.00091 -0.00156 -0.00092
Cu8 0.00325 -0.00028 -0.00170
Cu9 0.00127 0.00338 0.00302

Cl12 moved by -0.00569 -0.01388 -0.00001
B1 -0.00190 0.00009 0.00189
B2 0.00200 0.00050 0.00125
Al1 0.00098 0.00359 -0.00157
Al2 -0.08666 -0.06850 -0.03966
Al3 0.00157 -0.00013 -0.00276
P1 0.00048 -0.00082 0.00147
P2 -0.00038 -0.00061 0.00074
Cl1 -0.00115 -0.00292 0.00261
Cl2 0.00171 0.00056 -0.00142
Cl3 -0.00022 0.00267 0.00149
Cl4 -0.00107 0.00075 0.00003
Cl5 0.00019 -0.00310 0.00329
Cl6 -0.00002 -0.00098 0.00003
Cl7 0.00088 -0.00107 0.00302
Cl8 0.00035 -0.00071 0.00087
Cl9 -0.00552 -0.01192 -0.00600
Cl10 -0.00419 -0.00126 -0.00567
Cl11 -0.01165 -0.00330 0.00149
Cl12 0.10637 0.08682 0.04308
Cl13 0.00258 -0.00137 -0.00034
Cl14 0.00097 0.00027 -0.00161
Cl15 0.00179 -0.00211 -0.00025
Cl16 -0.00069 -0.00057 -0.00073
Cl17 -0.00065 0.00009 0.00088
Cl18 -0.00024 -0.00041 -0.00033
Cl19 0.00039 -0.00087 -0.00022
Cl20 0.00058 0.00044 0.00116
Cl21 -0.00092 -0.00186 -0.00251
Cl22 0.00087 0.00217 -0.00143
Cl23 -0.00227 0.00087 0.00198
Cl24 0.00166 0.00214 0.00050
Cl25 0.00093 -0.00069 -0.00182
Cl26 -0.00049 0.00102 -0.00033
Cl27 -0.00080 0.00123 0.00032
Cl28 -0.00673 0.00060 0.00261
Cl29 0.00042 0.00055 -0.00024
Cl30 0.00070 -0.00179 -0.00183
Cl31 0.00116 -0.00217 0.00259
Cl32 -0.00333 -0.00058 -0.00070
Cl33 -0.00090 -0.00132 -0.00044
Cl34 -0.00256 -0.00219 -0.00054
Cl35 -0.00081 -0.00134 0.00026
Cl36 -0.00090 -0.00147 0.00003
Co1 0.00058 -0.00075 -0.00105
Co2 -0.00089 0.00402 0.00067
Cu1 0.00156 0.00158 -0.00199
Cu2 0.00019 0.00131 0.00034
Cu3 0.00350 0.00118 0.00088
Cu4 0.00051 0.00125 -0.00266
Cu5 -0.00051 -0.00134 0.00112
Cu6 -0.00098 0.00059 0.00142
Cu7 -0.00114 -0.00124 -0.00102
Cu8 0.00318 -0.00079 -0.00094
Cu9 0.00144 0.00387 0.00203

Cl12 moved by 0.00583 0.00437 0.01311
B1 -0.00157 -0.00400 0.00251
B2 0.00269 0.00026 0.00193
Al1 0.00045 0.00139 0.00001
Al2 0.09124 0.06343 0.05292
Al3 -0.00456 0.00202 0.00099
P1 0.00066 -0.00236 -0.00216
P2 -0.00002 -0.00276 -0.00276
Cl1 -0.00108 -0.00270 0.00267
Cl2 0.00161 0.00058 0.00008
Cl3 -0.00095 0.00315 0.00217
Cl4 -0.00057 0.00151 0.00044
Cl5 -0.00031 -0.00343 0.00332
Cl6 0.00000 -0.00050 -0.00046
Cl7 -0.00042 0.00020 0.00128
Cl8 0.00104 -0.00012 0.00097
Cl9 0.00049 0.00930 0.00011
Cl10 0.01024 -0.00256 0.01044
Cl11 0.00253 -0.00079 -0.00300
Cl12 -0.09810 -0.07584 -0.08029
Cl13 0.00162 0.00120 -0.00031
Cl14 0.00104 0.00122 -0.00248
Cl15 0.00187 -0.00162 -0.00038
Cl16 0.00025 0.00070 -0.00077
Cl17 -0.00129 0.00149 0.00253
Cl18 -0.00001 -0.00009 0.00143
Cl19 -0.00010 -0.00050 0.00054
Cl20 0.00094 0.00079 0.00102
Cl21 -0.00074 -0.00263 -0.00240
Cl22 0.00089 0.00220 -0.00166
Cl23 -0.00236 0.00086 0.00202
Cl24 0.00134 0.00208 0.00055
Cl25 0.00231 -0.00188 -0.00198
Cl26 0.00020 0.00101 -0.00096
Cl27 0.00151 0.00134 -0.00004
Cl28 0.00700 0.00323 0.00006
Cl29 0.00058 0.00045 -0.00013
Cl30 -0.00235 0.00231 -0.00055
Cl31 -0.00008 -0.00216 0.00103
Cl32 -0.00223 -0.00027 -0.00087
Cl33 -0.00112 -0.00098 -0.00040
Cl34 -0.00284 -0.00211 -0.00143
Cl35 -0.00102 -0.00130 0.00014
Cl36 -0.00111 -0.00154 -0.00013
Co1 0.00094 -0.00015 -0.00082
Co2 -0.00132 0.00356 0.00099
Cu1 -0.01229 0.00090 0.00995
Cu2 -0.00017 0.00110 0.00025
Cu3 0.00157 0.00025 0.00020
Cu4 0.00216 -0.00045 0.00053
Cu5 -0.00074 0.00164 0.00148
Cu6 -0.00101 0.00049 0.00135
Cu7 -0.00097 -0.00137 -0.00083
Cu8 0.00291 -0.00029 -0.00115
Cu9 0.00126 0.00377 0.00203

Cl12 moved by -0.00583 -0.00437 -0.01311
B1 -0.00224 -0.00022 0.00193
B2 0.00177 0.00053 0.00162
Al1 0.00076 0.00083 -0.00145
Al2 -0.08843 -0.06312 -0.05113
Al3 0.00120 0.00045 -0.00216
P1 0.00065 -0.00047 0.00162
P2 -0.00073 0.00147 0.00162
Cl1 -0.00114 -0.00292 0.00234
Cl2 0.00176 0.00060 -0.00152
Cl3 -0.00011 0.00253 0.00145
Cl4 -0.00131 0.00055 0.00007
Cl5 0.00082 0.00117 -0.00516
Cl6 -0.00015 -0.00038 -0.00070
Cl7 0.00003 0.00199 0.00116
Cl8 0.00076 -0.00029 0.00102
Cl9 -0.00381 -0.00844 -0.00273
Cl10 -0.01186 -0.00347 -0.01231
Cl11 -0.00396 -0.00205 0.00263
Cl12 0.09359 0.07449 0.07997
Cl13 0.00261 -0.00114 -0.00031
Cl14 0.00111 0.00041 -0.00162
Cl15 0.00194 -0.00210 -0.00036
Cl16 -0.00050 -0.00047 -0.00065
Cl17 0.00045 -0.00105 -0.00105
Cl18 -0.00021 -0.00051 -0.00083
Cl19 0.00067 -0.00109 -0.00036
Cl20 0.00043 0.00015 0.00120
Cl21 -0.00110 -0.00149 -0.00265
Cl22 0.00081 0.00227 -0.00168
Cl23 -0.00232 0.00092 0.00202
Cl24 0.00167 0.00223 0.00032
Cl25 0.00100 -0.00103 -0.00150
Cl26 -0.00043 0.00095 -0.00043
Cl27 -0.00071 0.00134 0.00042
Cl28 -0.00310 0.00063 0.00179
Cl29 0.00034 0.00070 -0.00016
Cl30 0.00251 -0.00284 -0.00280
Cl31 -0.00101 0.00303 -0.00049
Cl32 -0.00292 -0.00045 -0.00075
Cl33 -0.00086 -0.00132 -0.00044
Cl34 -0.00257 -0.00210 -0.00072
Cl35 -0.00061 -0.00139 0.00008
Cl36 -0.00090 -0.00123 -0.00022
Co1 0.00086 -0.00123 -0.00085
Co2 -0.00096 0.00393 0.00100
Cu1 0.00972 -0.00194 -0.00867
Cu2 0.00006 0.00127 0.00048
Cu3 0.00262 0.00056 0.00026
Cu4 0.00049 0.00020 -0.00243
Cu5 0.00035 -0.00223 0.00136
Cu6 -0.00096 0.00051 0.00135
Cu7 -0.00108 -0.00144 -0.00111
Cu8 0.00353 -0.00078 -0.00151
Cu9 0.00146 0.00347 0.00303

Cl13 moved by 0.01500 0.00000 0.00001
B1 0.03367 -0.03591 -0.00293
B2 0.00080 0.00115 0.00175
Al1 0.00117 0.00126 -0.00039
Al2 -0.00039 -0.00171 0.00027
Al3 -0.00164 0.00181 -0.00034
P1 0.00093 -0.00130 -0.00036
P2 0.00023 -0.00133 -0.00025
Cl1 0.00015 -0.00311 0.00147
Cl2 0.00163 0.00061 -0.00071
Cl3 -0.00061 0.00286 0.00180
Cl4 -0.00107 0.00091 0.00025
Cl5 0.00026 -0.00118 -0.00095
Cl6 -0.00009 -0.00045 -0.00066
Cl7 0.00072 0.00171 0.00319
Cl8 0.00124 -0.00010 -0.00073
Cl9 -0.00186 0.00039 -0.00144
Cl10 -0.00109 -0.00296 -0.00120
Cl11 -0.00119 -0.00157 -0.00030
Cl12 0.00008 0.00095 0.00049
Cl13 -0.05889 0.05119 0.00734
Cl14 0.00113 -0.01386 0.00372
Cl15 0.01624 -0.02713 -0.01591
Cl16 0.00014 0.01819 0.00525
Cl17 -0.00061 0.00040 0.00072
Cl18 0.00104 0.00054 -0.00073
Cl19 0.00019 -0.00078 0.00002
Cl20 0.00111 0.00080 0.00040
Cl21 -0.00100 -0.00199 -0.00258
Cl22 0.00033 0.00167 -0.00213
Cl23 -0.00216 0.00090 0.00185
Cl24 0.00150 0.00219 0.00041
Cl25 0.00183 -0.00201 -0.00153
Cl26 -0.00011 0.00087 -0.00072
Cl27 0.00029 0.00120 0.00011
Cl28 0.00199 0.00189 0.00095
Cl29 0.00075 0.00069 -0.00004
Cl30 0.00020 -0.00029 -0.00166
Cl31 -0.00030 0.00044 0.00024
Cl32 -0.00229 -0.00075 -0.00030
Cl33 -0.00081 -0.00157 -0.00046
Cl34 0.00427 -0.00121 -0.00168
Cl35 0.00241 -0.00161 0.00243
Cl36 -0.00046 -0.00116 0.00000
Co1 0.00100 -0.00080 -0.00052
Co2 -0.00215 0.00735 0.00089
Cu1 -0.00138 -0.00045 0.00070
Cu2 -0.00030 0.00122 0.00090
Cu3 0.00182 0.00132 0.00057
Cu4 0.00036 -0.00066 -0.00042
Cu5 -0.00022 -0.00036 0.00146
Cu6 -0.00122 0.00048 0.00125
Cu7 -0.00152 -0.00167 -0.00055
Cu8 0.00286 -0.00056 -0.00138
Cu9 0.00100 0.00351 0.00241

Cl13 moved by -0.01500 0.00000 -0.00001
B1 -0.03805 0.03192 0.00744
B2 0.00366 -0.00037 0.00180
Al1 0.00003 0.00102 -0.00108
Al2 -0.00230 -0.00182 -0.00009
Al3 -0.00168 0.00065 -0.00086
P1 0.00036 -0.00153 -0.00019
P2 -0.00095 0.00000 -0.00094
Cl1 -0.00237 -0.00251 0.00355
Cl2 0.00174 0.00057 -0.00072
Cl3 -0.00044 0.00282 0.00182
Cl4 -0.00081 0.00115 0.00027
Cl5 0.00026 -0.00107 -0.00091
Cl6 -0.00007 -0.00044 -0.00049
Cl7 -0.00107 0.00048 -0.00070
Cl8 0.00056 -0.00032 0.00275
Cl9 -0.00148 0.00036 -0.00117
Cl10 -0.00083 -0.00306 -0.00094
Cl11 -0.00016 -0.00124 -0.00008
Cl12 0.00090 0.00162 0.00103
Cl13 0.06401 -0.05110 -0.00763
Cl14 0.00086 0.01556 -0.00788
Cl15 -0.01236 0.02304 0.01488
Cl16 -0.00027 -0.01790 -0.00666
Cl17 -0.00028 0.00006 0.00083
Cl18 -0.00120 -0.00110 0.00132
Cl19 0.00037 -0.00081 0.00016
Cl20 0.00026 0.00013 0.00181
Cl21 -0.00083 -0.00213 -0.00246
Cl22 0.00137 0.00279 -0.00121
Cl23 -0.00253 0.00088 0.00219
Cl24 0.00149 0.00213 0.00046
Cl25 0.00148 -0.00088 -0.00195
Cl26 -0.00012 0.00109 -0.00066
Cl27 0.00050 0.00148 0.00028
Cl28 0.00186 0.00196 0.00091
Cl29 0.00016 0.00046 -0.00026
Cl30 -0.00006 -0.00021 -0.00167
Cl31 -0.00079 0.00041 0.00029
Cl32 -0.00286 0.00004 -0.00131
Cl33 -0.00117 -0.00072 -0.00039
Cl34 -0.01003 -0.00304 -0.00043
Cl35 -0.00413 -0.00108 -0.00230
Cl36 -0.00155 -0.00161 -0.00036
Co1 0.00081 -0.00058 -0.00115
Co2 -0.00013 0.00012 0.00108
Cu1 -0.00087 -0.00059 0.00052
Cu2 0.00020 0.00115 -0.00018
Cu3 0.00237 -0.00054 -0.00011
Cu4 0.00226 0.00041 -0.00148
Cu5 -0.00017 -0.00025 0.00137
Cu6 -0.00074 0.00051 0.00145
Cu7 -0.00053 -0.00113 -0.00140
Cu8 0.00358 -0.00051 -0.00125
Cu9 0.00171 0.00374 0.00264

Cl13 moved by 0.00569 0.01388 0.00001
B1 -0.01269 0.14174 0.01833
B2 0.00366 0.00051 0.00127
Al1 0.00088 0.00123 -0.00303
Al2 -0.00344 -0.00369 0.00103
Al3 -0.00023 -0.00015 -0.00149
P1 0.00030 -0.00123 0.00038
P2 -0.00175 -0.00408 0.00171
Cl1 -0.00202 -0.00255 0.00345
Cl2 0.00170 0.00042 -0.00103
Cl3 -0.00035 0.00277 0.00179
Cl4 -0.00086 0.00103 0.00021
Cl5 0.00019 -0.00095 -0.00071
Cl6 -0.00007 -0.00076 0.00021
Cl7 0.00115 0.00159 0.00368
Cl8 0.00064 -0.00069 0.00118
Cl9 -0.00135 0.00097 -0.00176
Cl10 -0.00080 -0.00261 -0.00135
Cl11 0.00002 -0.00052 -0.00081
Cl12 0.00148 0.00210 0.00108
Cl13 0.02436 -0.21461 -0.02797
Cl14 -0.01308 0.02728 -0.01627
Cl15 -0.01212 0.00659 0.00981
Cl16 0.01328 0.03858 0.01375
Cl17 -0.00082 0.00075 0.00062
Cl18 0.00028 0.00114 -0.00160
Cl19 0.00085 -0.00061 -0.00039
Cl20 0.00205 0.00190 0.00068
Cl21 -0.00061 -0.00237 -0.00194
Cl22 0.00090 0.00254 -0.00109
Cl23 -0.00265 0.00084 0.00211
Cl24 0.00145 0.00207 0.00033
Cl25 0.00094 0.00023 -0.00220
Cl26 -0.00033 0.00117 -0.00067
Cl27 0.00033 0.00152 0.00032
Cl28 0.00111 0.00215 0.00155
Cl29 0.00022 0.00027 -0.00011
Cl30 0.00004 0.00005 -0.00192
Cl31 -0.00010 0.00044 0.00023
Cl32 -0.00314 0.00016 -0.00076
Cl33 -0.00106 -0.00124 -0.00038
Cl34 0.00035 -0.00276 -0.00091
Cl35 -0.00111 -0.00173 0.00090
Cl36 -0.00158 -0.00167 -0.00023
Co1 0.00087 -0.00047 -0.00160
Co2 -0.00032 0.00175 0.00020
Cu1 -0.00111 -0.00102 0.00036
Cu2 0.00056 0.00125 -0.00033
Cu3 0.00265 -0.00211 -0.00002
Cu4 -0.00122 0.00028 0.00035
Cu5 -0.00085 -0.00072 0.00102
Cu6 -0.00045 0.00078 0.00163
Cu7 -0.00087 -0.00098 -0.00105
Cu8 0.00326 -0.00047 -0.00091
Cu9 0.00146 0.00391 0.00233

Cl13 moved by -0.00569 -0.01388 -0.00001
B1 0.01244 -0.15764 -0.01583
B2 0.00076 0.00031 0.00226
Al1 0.00036 0.00106 0.00157
Al2 0.00075 0.00015 -0.00086
Al3 -0.00308 0.00262 0.00028
P1 0.00101 -0.00161 -0.00093
P2 0.00103 0.00273 -0.00283
Cl1 -0.00021 -0.00307 0.00157
Cl2 0.00167 0.00077 -0.00040
Cl3 -0.00070 0.00292 0.00183
Cl4 -0.00102 0.00104 0.00031
Cl5 0.00032 -0.00131 -0.00114
Cl6 -0.00009 -0.00013 -0.00136
Cl7 -0.00151 0.00058 -0.00119
Cl8 0.00115 0.00027 0.00078
Cl9 -0.00200 -0.00021 -0.00084
Cl10 -0.00111 -0.00342 -0.00079
Cl11 -0.00135 -0.00227 0.00045
Cl12 -0.00049 0.00049 0.00045
Cl13 -0.02384 0.22755 0.02954
Cl14 0.01557 -0.02599 0.01241
Cl15 0.01596 -0.01008 -0.01054
Cl16 -0.01386 -0.03947 -0.01566
Cl17 -0.00006 -0.00029 0.00093
Cl18 -0.00047 -0.00169 0.00217
Cl19 -0.00029 -0.00098 0.00056
Cl20 -0.00068 -0.00096 0.00151
Cl21 -0.00123 -0.00176 -0.00311
Cl22 0.00081 0.00194 -0.00224
Cl23 -0.00203 0.00095 0.00194
Cl24 0.00155 0.00224 0.00054
Cl25 0.00236 -0.00313 -0.00128
Cl26 0.00009 0.00078 -0.00071
Cl27 0.00046 0.00115 0.00007
Cl28 0.00273 0.00170 0.00031
Cl29 0.00071 0.00089 -0.00018
Cl30 0.00010 -0.00055 -0.00141
Cl31 -0.00100 0.00041 0.00030
Cl32 -0.00201 -0.00086 -0.00086
Cl33 -0.00091 -0.00108 -0.00047
Cl34 -0.00577 -0.00143 -0.00123
Cl35 -0.00049 -0.00097 -0.00067
Cl36 -0.00041 -0.00109 -0.00011
Co1 0.00093 -0.00092 -0.00008
Co2 -0.00194 0.00570 0.00179
Cu1 -0.00114 -0.00001 0.00085
Cu2 -0.00068 0.00111 0.00106
Cu3 0.00154 0.00292 0.00050
Cu4 0.00387 -0.00056 -0.00226
Cu5 0.00045 0.00011 0.00181
Cu6 -0.00152 0.00021 0.00107
Cu7 -0.00120 -0.00183 -0.00088
Cu8 0.00318 -0.00061 -0.00172
Cu9 0.00125 0.00333 0.00272

Cl13 moved by 0.00583 0.00437 0.01311
B1 -0.00016 0.05533 0.03391
B2 0.00205 0.00078 0.00267
Al1 0.00084 0.00072 -0.00203
Al2 -0.00160 -0.00243 0.00056
Al3 -0.00141 0.00136 -0.00085
P1 0.00078 -0.00120 0.00001
P2 0.00002 -0.00125 0.00079
Cl1 -0.00198 -0.00249 0.00351
Cl2 0.00164 0.00052 -0.00086
Cl3 -0.00063 0.00289 0.00178
Cl4 -0.00101 0.00091 0.00020
Cl5 0.00019 -0.00090 -0.00080
Cl6 -0.00006 -0.00062 0.00003
Cl7 0.00230 0.00230 0.00511
Cl8 -0.00034 -0.00056 0.00456
Cl9 -0.00165 0.00069 -0.00167
Cl10 -0.00093 -0.00282 -0.00119
Cl11 -0.00085 -0.00140 -0.00063
Cl12 0.00068 0.00148 0.00079
Cl13 -0.00052 -0.08491 -0.05604
Cl14 0.00403 -0.01518 -0.00195
Cl15 -0.01325 0.01314 0.00627
Cl16 0.00855 0.02965 0.00490
Cl17 -0.00067 0.00026 0.00062
Cl18 -0.00016 0.00013 -0.00038
Cl19 0.00022 -0.00076 -0.00013
Cl20 0.00005 0.00018 0.00201
Cl21 -0.00067 -0.00217 -0.00205
Cl22 0.00093 0.00255 -0.00129
Cl23 -0.00249 0.00088 0.00212
Cl24 0.00161 0.00220 0.00057
Cl25 0.00175 -0.00177 -0.00164
Cl26 -0.00011 0.00089 -0.00047
Cl27 0.00038 0.00133 0.00025
Cl28 0.00175 0.00194 0.00107
Cl29 0.00044 0.00053 -0.00026
Cl30 0.00010 -0.00015 -0.00176
Cl31 -0.00020 0.00046 0.00019
Cl32 -0.00262 -0.00011 -0.00145
Cl33 -0.00098 -0.00140 -0.00051
Cl34 -0.00049 -0.00218 -0.00169
Cl35 0.00264 -0.00181 0.00264
Cl36 -0.00100 -0.00139 -0.00035
Co1 0.00078 -0.00072 -0.00146
Co2 -0.00043 0.00093 0.00107
Cu1 -0.00115 -0.00072 0.00053
Cu2 0.00050 0.00129 -0.00027
Cu3 0.00186 0.00177 0.00078
Cu4 -0.00018 -0.00001 0.00005
Cu5 -0.00079 -0.00062 0.00107
Cu6 -0.00118 0.00056 0.00132
Cu7 -0.00107 -0.00124 -0.00091
Cu8 0.00309 -0.00053 -0.00112
Cu9 0.00144 0.00368 0.00239

Cl13 moved by -0.00583 -0.00437 -0.01311
B1 -0.00303 -0.06052 -0.02891
B2 0.00238 0.00002 0.00088
Al1 0.00039 0.00155 0.00056
Al2 -0.00109 -0.00111 -0.00038
Al3 -0.00190 0.00110 -0.00036
P1 0.00052 -0.00162 -0.00057
P2 -0.00072 -0.00007 -0.00194
Cl1 -0.00025 -0.00313 0.00151
Cl2 0.00173 0.00066 -0.00056
Cl3 -0.00043 0.00279 0.00184
Cl4 -0.00086 0.00115 0.00032
Cl5 0.00032 -0.00136 -0.00106
Cl6 -0.00009 -0.00027 -0.00117
Cl7 -0.00255 -0.00007 -0.00249
Cl8 0.00209 0.00012 -0.00245
Cl9 -0.00170 0.00006 -0.00093
Cl10 -0.00098 -0.00321 -0.00095
Cl11 -0.00049 -0.00141 0.00027
Cl12 0.00031 0.00110 0.00073
Cl13 0.00430 0.08629 0.05469
Cl14 -0.00198 0.01695 -0.00230
Cl15 0.01715 -0.01685 -0.00689
Cl16 -0.00892 -0.02995 -0.00629
Cl17 -0.00021 0.00020 0.00093
Cl18 -0.00008 -0.00073 0.00099
Cl19 0.00033 -0.00083 0.00030
Cl20 0.00132 0.00077 0.00018
Cl21 -0.00116 -0.00195 -0.00298
Cl22 0.00077 0.00193 -0.00204
Cl23 -0.00219 0.00090 0.00193
Cl24 0.00139 0.00211 0.00030
Cl25 0.00155 -0.00111 -0.00184
Cl26 -0.00012 0.00107 -0.00091
Cl27 0.00041 0.00135 0.00014
Cl28 0.00209 0.00191 0.00079
Cl29 0.00048 0.00063 -0.00004
Cl30 0.00004 -0.00035 -0.00157
Cl31 -0.00089 0.00039 0.00033
Cl32 -0.00252 -0.00060 -0.00017
Cl33 -0.00100 -0.00091 -0.00033
Cl34 -0.00492 -0.00203 -0.00045
Cl35 -0.00440 -0.00086 -0.00254
Cl36 -0.00100 -0.00138 0.00000
Co1 0.00103 -0.00067 -0.00022
Co2 -0.00182 0.00653 0.00093
Cu1 -0.00109 -0.00031 0.00068
Cu2 -0.00059 0.00107 0.00100
Cu3 0.00233 -0.00098 -0.00033
Cu4 0.00282 -0.00025 -0.00195
Cu5 0.00039 0.00000 0.00176
Cu6 -0.00078 0.00043 0.00138
Cu7 -0.00099 -0.00156 -0.00103
Cu8 0.00336 -0.00055 -0.00151
Cu9 0.00127 0.00356 0.00267

Cl14 moved by 0.01500 0.00000 0.00001
B1 0.02835 -0.00927 0.01781
B2 0.00114 0.00070 0.00210
Al1 0.00058 0.00109 -0.00096
Al2 -0.00059 -0.00210 0.00064
Al3 -0.00201 0.00245 -0.00012
P1 0.00196 -0.00167 -0.00047
P2 0.00004 -0.00062 -0.00104
Cl1 -0.00092 -0.00268 0.00241
Cl2 0.00150 0.00068 -0.00055
Cl3 -0.00135 0.00320 0.00192
Cl4 -0.00123 0.00082 0.00023
Cl5 0.00029 -0.00120 -0.00090
Cl6 0.00000 -0.00051 -0.00038
Cl7 -0.00014 0.00167 0.00149
Cl8 0.00149 -0.00078 0.00043
Cl9 0.00265 0.00278 -0.00258
Cl10 -0.00110 -0.00295 -0.00125
Cl11 0.00093 -0.00016 0.00017
Cl12 0.00056 0.00137 0.00066
Cl13 0.00231 -0.01552 0.00824
Cl14 -0.06251 0.03012 -0.03757
Cl15 0.00020 0.00150 -0.01239
Cl16 0.01821 0.00222 0.02598
Cl17 -0.00061 0.00024 0.00074
Cl18 0.00001 -0.00047 0.00053
Cl19 0.00010 -0.00079 0.00016
Cl20 0.00064 0.00045 0.00101
Cl21 -0.00107 -0.00191 -0.00231
Cl22 0.00058 0.00224 -0.00176
Cl23 -0.00217 0.00094 0.00205
Cl24 0.00185 0.00238 0.00134
Cl25 0.00236 -0.00454 -0.00084
Cl26 0.00001 0.00066 -0.00050
Cl27 0.00028 0.00118 0.00014
Cl28 0.00216 0.00181 0.00079
Cl29 0.00515 0.00210 -0.00199
Cl30 0.00032 -0.00035 -0.00163
Cl31 0.00006 0.00053 0.00012
Cl32 0.00335 -0.00388 -0.00545
Cl33 -0.00076 -0.00144 -0.00048
Cl34 -0.00226 -0.00216 -0.00132
Cl35 -0.00021 -0.00156 -0.00015
Cl36 -0.00065 -0.00127 -0.00020
Co1 0.00089 -0.00121 -0.00118
Co2 -0.00050 0.00356 0.00249
Cu1 -0.00131 -0.00043 0.00067
Cu2 -0.00019 0.00116 0.00048
Cu3 0.00166 -0.01003 0.00031
Cu4 -0.00062 -0.00014 -0.00017
Cu5 -0.00019 -0.00026 0.00127
Cu6 -0.00092 0.00037 0.00202
Cu7 -0.00168 -0.00143 -0.00095
Cu8 0.00229 -0.00045 -0.00153
Cu9 0.00109 0.00360 0.00250

Cl14 moved by -0.01500 0.00000 -0.00001
B1 -0.03211 0.00556 -0.01410
B2 0.00331 0.00009 0.00146
Al1 0.00064 0.00117 -0.00049
Al2 -0.00210 -0.00143 -0.00043
Al3 -0.00133 0.00005 -0.00107
P1 -0.00065 -0.00116 -0.00009
P2 -0.00075 -0.00071 -0.00015
Cl1 -0.00130 -0.00294 0.00261
Cl2 0.00187 0.00050 -0.00086
Cl3 0.00029 0.00250 0.00170
Cl4 -0.00065 0.00125 0.00029
Cl5 0.00023 -0.00106 -0.00096
Cl6 -0.00015 -0.00038 -0.00077
Cl7 -0.00024 0.00052 0.00096
Cl8 0.00029 0.00038 0.00158
Cl9 -0.00619 -0.00213 0.00004
Cl10 -0.00081 -0.00307 -0.00089
Cl11 -0.00222 -0.00260 -0.00053
Cl12 0.00042 0.00120 0.00085
Cl13 0.00204 0.01558 -0.00888
Cl14 0.06487 -0.02872 0.03449
Cl15 0.00347 -0.00523 0.01179
Cl16 -0.01863 -0.00203 -0.02791
Cl17 -0.00028 0.00023 0.00081
Cl18 -0.00023 -0.00013 0.00010
Cl19 0.00045 -0.00080 0.00002
Cl20 0.00072 0.00048 0.00121
Cl21 -0.00077 -0.00220 -0.00274
Cl22 0.00112 0.00224 -0.00157
Cl23 -0.00250 0.00085 0.00200
Cl24 0.00118 0.00195 -0.00043
Cl25 0.00096 0.00158 -0.00259
Cl26 -0.00024 0.00129 -0.00088
Cl27 0.00051 0.00150 0.00025
Cl28 0.00171 0.00203 0.00106
Cl29 -0.00402 -0.00087 0.00162
Cl30 -0.00018 -0.00015 -0.00170
Cl31 -0.00114 0.00031 0.00041
Cl32 -0.00844 0.00314 0.00377
Cl33 -0.00122 -0.00087 -0.00036
Cl34 -0.00314 -0.00205 -0.00083
Cl35 -0.00142 -0.00113 0.00037
Cl36 -0.00135 -0.00149 -0.00015
Co1 0.00090 -0.00019 -0.00050
Co2 -0.00175 0.00388 -0.00049
Cu1 -0.00094 -0.00059 0.00055
Cu2 0.00008 0.00121 0.00025
Cu3 0.00231 0.01067 0.00019
Cu4 0.00325 -0.00011 -0.00173
Cu5 -0.00020 -0.00035 0.00156
Cu6 -0.00105 0.00061 0.00072
Cu7 -0.00039 -0.00138 -0.00100
Cu8 0.00414 -0.00062 -0.00111
Cu9 0.00163 0.00365 0.00255

Cl14 moved by 0.00569 0.01388 0.00001
B1 0.00198 0.02777 -0.00604
B2 0.00269 0.00010 0.00156
Al1 0.00047 0.00122 -0.00113
Al2 -0.00327 -0.00199 0.00198
Al3 -0.00122 0.00044 -0.00094
P1 0.00038 -0.00104 -0.00017
P2 -0.00118 -0.00185 -0.00071
Cl1 -0.00084 -0.00299 0.00230
Cl2 0.00173 0.00050 -0.00074
Cl3 -0.00032 0.00280 0.00161
Cl4 -0.00093 0.00094 0.00027
Cl5 0.00024 -0.00100 -0.00092
Cl6 0.00000 -0.00053 -0.00048
Cl7 0.00039 0.00281 0.00217
Cl8 0.00052 0.00029 0.00159
Cl9 0.00201 0.00155 -0.00206
Cl10 -0.00093 -0.00275 -0.00152
Cl11 0.00629 0.00866 0.00245
Cl12 0.00122 0.00157 0.00074
Cl13 -0.01163 0.02658 -0.01895
Cl14 0.00383 -0.09892 0.01764
Cl15 0.00469 -0.00309 -0.01456
Cl16 0.00850 -0.00428 0.01181
Cl17 -0.00052 0.00058 0.00079
Cl18 -0.00019 -0.00028 0.00029
Cl19 0.00045 -0.00073 0.00008
Cl20 0.00118 0.00079 0.00149
Cl21 -0.00097 -0.00221 -0.00266
Cl22 0.00067 0.00195 -0.00180
Cl23 -0.00248 0.00084 0.00192
Cl24 0.00112 0.00192 0.00020
Cl25 0.00001 0.00235 -0.00213
Cl26 -0.00031 0.00131 -0.00103
Cl27 0.00035 0.00144 0.00020
Cl28 0.00183 0.00198 0.00103
Cl29 0.00314 0.00107 -0.00085
Cl30 0.00016 -0.00021 -0.00174
Cl31 -0.00046 0.00034 0.00029
Cl32 -0.00651 0.00328 0.00201
Cl33 -0.00106 -0.00099 -0.00040
Cl34 -0.00261 -0.00217 -0.00100
Cl35 -0.00120 -0.00140 0.00016
Cl36 -0.00114 -0.00141 -0.00017
Co1 0.00117 -0.00029 -0.00068
Co2 -0.00178 0.00586 0.00033
Cu1 -0.00121 -0.00067 0.00068
Cu2 0.00014 0.00129 0.00043
Cu3 -0.00828 0.02613 0.00421
Cu4 0.00084 0.00027 -0.00102
Cu5 -0.00036 -0.00054 0.00146
Cu6 0.00005 0.00055 0.00206
Cu7 -0.00109 -0.00124 -0.00121
Cu8 0.00321 -0.00027 -0.00130
Cu9 0.00122 0.00371 0.00247

Cl14 moved by -0.00569 -0.01388 -0.00001
B1 -0.00590 -0.03201 0.01021
B2 0.00176 0.00069 0.00199
Al1 0.00074 0.00104 -0.00032
Al2 0.00060 -0.00154 -0.00181
Al3 -0.00211 0.00202 -0.00024
P1 0.00095 -0.00180 -0.00040
P2 0.00046 0.00052 -0.00047
Cl1 -0.00139 -0.00263 0.00272
Cl2 0.00164 0.00068 -0.00067
Cl3 -0.00076 0.00290 0.00202
Cl4 -0.00095 0.00113 0.00025
Cl5 0.00027 -0.00126 -0.00094
Cl6 -0.00016 -0.00035 -0.00067
Cl7 -0.00074 -0.00054 0.00032
Cl8 0.00127 -0.00071 0.00041
Cl9 -0.00548 -0.00084 -0.00051
Cl10 -0.00098 -0.00328 -0.00061
Cl11 -0.00784 -0.01175 -0.00291
Cl12 -0.00026 0.00100 0.00077
Cl13 0.01546 -0.02606 0.01795
Cl14 -0.00222 0.10265 -0.02087
Cl15 -0.00093 -0.00073 0.01385
Cl16 -0.00869 0.00462 -0.01316
Cl17 -0.00036 -0.00013 0.00076
Cl18 -0.00004 -0.00032 0.00033
Cl19 0.00011 -0.00086 0.00010
Cl20 0.00019 0.00014 0.00073
Cl21 -0.00087 -0.00191 -0.00238
Cl22 0.00103 0.00253 -0.00153
Cl23 -0.00220 0.00094 0.00213
Cl24 0.00188 0.00240 0.00067
Cl25 0.00335 -0.00532 -0.00131
Cl26 0.00008 0.00065 -0.00036
Cl27 0.00045 0.00124 0.00019
Cl28 0.00202 0.00187 0.00082
Cl29 -0.00216 0.00009 0.00054
Cl30 -0.00002 -0.00029 -0.00158
Cl31 -0.00063 0.00051 0.00024
Cl32 0.00143 -0.00404 -0.00365
Cl33 -0.00092 -0.00131 -0.00044
Cl34 -0.00280 -0.00204 -0.00115
Cl35 -0.00044 -0.00129 0.00006
Cl36 -0.00086 -0.00135 -0.00018
Co1 0.00064 -0.00111 -0.00100
Co2 -0.00050 0.00163 0.00165
Cu1 -0.00103 -0.00036 0.00054
Cu2 -0.00025 0.00107 0.00030
Cu3 0.01365 -0.02749 -0.00408
Cu4 0.00181 -0.00053 -0.00087
Cu5 -0.00003 -0.00007 0.00137
Cu6 -0.00201 0.00043 0.00066
Cu7 -0.00097 -0.00156 -0.00073
Cu8 0.00324 -0.00081 -0.00133
Cu9 0.00149 0.00353 0.00258

Cl14 moved by 0.00583 0.00437 0.01311
B1 0.02593 -0.01135 0.07292
B2 0.00114 0.00090 0.00238
Al1 0.00057 0.00092 -0.00193
Al2 -0.00073 -0.00112 0.00098
Al3 -0.00280 0.00454 -0.00006
P1 0.00210 -0.00181 -0.00099
P2 0.00056 0.00004 -0.00128
Cl1 -0.00165 -0.00244 0.00307
Cl2 0.00159 0.00064 -0.00010
Cl3 -0.00176 0.00313 0.00248
Cl4 -0.00117 0.00092 0.00023
Cl5 0.00026 -0.00108 -0.00077
Cl6 -0.00002 -0.00063 0.00001
Cl7 0.00020 0.00272 0.00217
Cl8 0.00040 0.00070 0.00183
Cl9 -0.00099 0.00104 -0.00241
Cl10 -0.00108 -0.00296 -0.00117
Cl11 0.00280 0.00354 0.00059
Cl12 0.00040 0.00112 0.00054
Cl13 0.00300 -0.01158 -0.00060
Cl14 -0.04533 0.00656 -0.14206
Cl15 -0.00895 -0.00794 0.02527
Cl16 0.03003 0.00169 0.03134
Cl17 -0.00068 0.00003 0.00070
Cl18 0.00003 -0.00052 0.00080
Cl19 -0.00008 -0.00080 0.00018
Cl20 0.00030 0.00038 0.00081
Cl21 -0.00087 -0.00175 -0.00178
Cl22 0.00083 0.00264 -0.00133
Cl23 -0.00207 0.00098 0.00231
Cl24 0.00240 0.00273 0.00235
Cl25 0.00375 -0.00694 0.00158
Cl26 0.00027 0.00011 0.00009
Cl27 0.00022 0.00086 0.00015
Cl28 0.00238 0.00165 0.00067
Cl29 0.00306 0.00143 -0.00190
Cl30 0.00027 -0.00039 -0.00169
Cl31 0.00015 0.00058 -0.00006
Cl32 -0.00527 0.00158 -0.00095
Cl33 -0.00077 -0.00156 -0.00054
Cl34 -0.00221 -0.00229 -0.00147
Cl35 -0.00015 -0.00170 -0.00020
Cl36 -0.00071 -0.00133 -0.00029
Co1 0.00052 -0.00179 -0.00187
Co2 0.00066 0.00004 0.00201
Cu1 -0.00128 -0.00039 0.00067
Cu2 -0.00006 0.00109 -0.00015
Cu3 -0.00308 0.01655 0.00435
Cu4 -0.00081 -0.00040 0.00081
Cu5 -0.00047 -0.00021 0.00092
Cu6 -0.00293 0.00003 0.00074
Cu7 -0.00178 -0.00142 -0.00071
Cu8 0.00257 -0.00034 -0.00112
Cu9 0.00129 0.00361 0.00246

Cl14 moved by -0.00583 -0.00437 -0.01311
B1 -0.03178 0.01055 -0.07424
B2 0.00331 -0.00012 0.00118
Al1 0.00066 0.00133 0.00047
Al2 -0.00198 -0.00242 -0.00076
Al3 -0.00053 -0.00209 -0.00113
P1 -0.00075 -0.00103 0.00041
P2 -0.00127 -0.00137 0.00009
Cl1 -0.00058 -0.00318 0.00195
Cl2 0.00178 0.00054 -0.00129
Cl3 0.00066 0.00257 0.00117
Cl4 -0.00072 0.00114 0.00029
Cl5 0.00025 -0.00117 -0.00109
Cl6 -0.00014 -0.00025 -0.00116
Cl7 -0.00056 -0.00047 0.00030
Cl8 0.00137 -0.00110 0.00017
Cl9 -0.00233 -0.00030 -0.00019
Cl10 -0.00084 -0.00305 -0.00098
Cl11 -0.00415 -0.00634 -0.00095
Cl12 0.00058 0.00145 0.00097
Cl13 0.00133 0.01145 0.00015
Cl14 0.04993 -0.00829 0.14467
Cl15 0.01298 0.00443 -0.02638
Cl16 -0.03116 -0.00142 -0.03364
Cl17 -0.00021 0.00043 0.00085
Cl18 -0.00026 -0.00009 -0.00017
Cl19 0.00063 -0.00079 0.00000
Cl20 0.00106 0.00055 0.00141
Cl21 -0.00096 -0.00236 -0.00326
Cl22 0.00087 0.00184 -0.00198
Cl23 -0.00260 0.00080 0.00174
Cl24 0.00065 0.00160 -0.00140
Cl25 -0.00046 0.00408 -0.00507
Cl26 -0.00051 0.00185 -0.00149
Cl27 0.00058 0.00183 0.00024
Cl28 0.00148 0.00220 0.00118
Cl29 -0.00209 -0.00026 0.00156
Cl30 -0.00013 -0.00012 -0.00163
Cl31 -0.00124 0.00026 0.00059
Cl32 0.00010 -0.00224 -0.00063
Cl33 -0.00122 -0.00074 -0.00031
Cl34 -0.00320 -0.00191 -0.00068
Cl35 -0.00148 -0.00099 0.00042
Cl36 -0.00129 -0.00143 -0.00006
Co1 0.00127 0.00038 0.00018
Co2 -0.00293 0.00745 -0.00007
Cu1 -0.00096 -0.00064 0.00056
Cu2 -0.00005 0.00127 0.00088
Cu3 0.00748 -0.01602 -0.00383
Cu4 0.00345 0.00015 -0.00272
Cu5 0.00007 -0.00041 0.00191
Cu6 0.00087 0.00095 0.00192
Cu7 -0.00029 -0.00140 -0.00123
Cu8 0.00388 -0.00073 -0.00151
Cu9 0.00142 0.00363 0.00259

Cl15 moved by 0.01500 0.00000 0.00001
B1 0.03262 0.00143 -0.01124
B2 0.00057 0.00086 0.00082
Al1 0.00038 0.00131 0.00020
Al2 -0.00103 -0.00308 0.00052
Al3 -0.00147 0.00098 0.00053
P1 -0.00001 -0.00005 -0.00034
P2 -0.00021 -0.00152 -0.00099
Cl1 0.00785 -0.00734 -0.00587
Cl2 0.00175 0.00044 -0.00073
Cl3 0.00023 0.00242 0.00159
Cl4 -0.00118 0.00049 0.00027
Cl5 0.00034 -0.00122 -0.00106
Cl6 0.00029 -0.00045 -0.00092
Cl7 -0.00024 0.00101 0.00094
Cl8 0.00130 -0.00016 0.00021
Cl9 -0.00154 0.00120 -0.00214
Cl10 -0.00112 -0.00276 -0.00140
Cl11 -0.00090 -0.00093 -0.00014
Cl12 0.00051 0.00140 0.00067
Cl13 0.01636 -0.02086 -0.01692
Cl14 -0.00049 0.00455 -0.01520
Cl15 -0.11344 0.01989 0.05518
Cl16 0.04513 0.01457 -0.01213
Cl17 -0.00059 0.00041 0.00068
Cl18 0.00033 0.00060 0.00047
Cl19 0.00010 -0.00077 0.00031
Cl20 0.00088 -0.00026 0.00159
Cl21 -0.00046 -0.00176 -0.00098
Cl22 -0.00064 0.00213 -0.00188
Cl23 -0.00200 0.00081 0.00158
Cl24 0.00117 0.00197 0.00015
Cl25 0.00148 -0.00121 -0.00174
Cl26 -0.00033 0.00122 -0.00145
Cl27 0.00028 0.00131 0.00001
Cl28 0.00227 0.00178 0.00065
Cl29 0.00642 0.00109 0.00552
Cl30 0.00030 -0.00035 -0.00166
Cl31 0.00142 0.00111 0.00056
Cl32 -0.00195 -0.00393 0.00192
Cl33 -0.00067 -0.00149 -0.00032
Cl34 -0.00175 -0.00265 -0.00082
Cl35 -0.00033 -0.00147 0.00013
Cl36 -0.00040 -0.00116 0.00024
Co1 0.00160 -0.00078 -0.00004
Co2 0.00875 -0.01152 -0.00372
Cu1 -0.00129 -0.00045 0.00077
Cu2 0.00002 0.00169 0.00244
Cu3 0.00315 -0.00049 0.00021
Cu4 -0.00239 -0.00027 0.00094
Cu5 0.00002 -0.00028 0.00154
Cu6 -0.00044 0.00076 0.00131
Cu7 -0.00254 -0.00115 -0.00057
Cu8 0.00201 -0.00056 -0.00161
Cu9 -0.00010 0.00346 0.00191

Cl15 moved by -0.01500 0.00000 -0.00001
B1 -0.03998 -0.00536 0.01946
B2 0.00386 -0.00008 0.00273
Al1 0.00082 0.00096 -0.00165
Al2 -0.00164 -0.00044 -0.00034
Al3 -0.00185 0.00149 -0.00171
P1 0.00130 -0.00276 -0.00022
P2 -0.00049 0.00017 -0.00017
Cl1 -0.00988 0.00156 0.01068
Cl2 0.00162 0.00074 -0.00069
Cl3 -0.00127 0.00325 0.00203
Cl4 -0.00070 0.00157 0.00025
Cl5 0.00018 -0.00104 -0.00081
Cl6 -0.00044 -0.00044 -0.00023
Cl7 -0.00013 0.00117 0.00150
Cl8 0.00050 -0.00026 0.00178
Cl9 -0.00181 -0.00046 -0.00046
Cl10 -0.00080 -0.00327 -0.00073
Cl11 -0.00045 -0.00188 -0.00023
Cl12 0.00046 0.00117 0.00085
Cl13 -0.01224 0.02119 0.01656
Cl14 0.00277 -0.00287 0.01088
Cl15 0.12162 -0.02315 -0.06002
Cl16 -0.04662 -0.01478 0.01114
Cl17 -0.00030 0.00005 0.00087
Cl18 -0.00056 -0.00118 0.00015
Cl19 0.00045 -0.00082 -0.00013
Cl20 0.00049 0.00118 0.00063
Cl21 -0.00138 -0.00236 -0.00408
Cl22 0.00232 0.00239 -0.00144
Cl23 -0.00268 0.00097 0.00247
Cl24 0.00183 0.00235 0.00072
Cl25 0.00183 -0.00170 -0.00174
Cl26 0.00009 0.00074 0.00005
Cl27 0.00051 0.00137 0.00038
Cl28 0.00159 0.00206 0.00120
Cl29 -0.00533 0.00009 -0.00563
Cl30 -0.00016 -0.00016 -0.00166
Cl31 -0.00252 -0.00027 -0.00003
Cl32 -0.00322 0.00319 -0.00351
Cl33 -0.00131 -0.00081 -0.00052
Cl34 -0.00365 -0.00156 -0.00133
Cl35 -0.00129 -0.00122 0.00009
Cl36 -0.00159 -0.00160 -0.00058
Co1 0.00022 -0.00063 -0.00165
Co2 -0.01101 0.01855 0.00559
Cu1 -0.00096 -0.00058 0.00046
Cu2 -0.00012 0.00067 -0.00168
Cu3 0.00105 0.00130 0.00024
Cu4 0.00507 0.00000 -0.00287
Cu5 -0.00041 -0.00033 0.00129
Cu6 -0.00151 0.00024 0.00139
Cu7 0.00047 -0.00166 -0.00137
Cu8 0.00443 -0.00051 -0.00103
Cu9 0.00280 0.00378 0.00314

Cl15 moved by 0.00569 0.01388 0.00001
B1 0.02234 0.02661 -0.01466
B2 0.00251 0.00024 0.00135
Al1 0.00058 0.00118 -0.00119
Al2 -0.00172 -0.00255 0.00035
Al3 -0.00143 0.00076 -0.00029
P1 0.00067 -0.00114 -0.00045
P2 -0.00208 -0.00273 0.00022
Cl1 -0.00059 -0.00438 0.00172
Cl2 0.00173 0.00050 -0.00068
Cl3 -0.00053 0.00283 0.00182
Cl4 -0.00103 0.00087 0.00027
Cl5 0.00025 -0.00109 -0.00088
Cl6 -0.00004 -0.00052 -0.00039
Cl7 -0.00021 0.00109 0.00133
Cl8 0.00088 -0.00033 0.00113
Cl9 -0.00164 0.00078 -0.00165
Cl10 -0.00096 -0.00283 -0.00122
Cl11 -0.00045 -0.00128 -0.00026
Cl12 0.00071 0.00149 0.00083
Cl13 -0.01575 0.00984 0.01361
Cl14 0.00359 -0.00017 -0.01415
Cl15 -0.02305 -0.10863 0.01571
Cl16 0.02965 0.00378 -0.00875
Cl17 -0.00050 0.00090 0.00081
Cl18 0.00051 0.00231 -0.00026
Cl19 0.00069 -0.00077 -0.00017
Cl20 0.00133 0.00430 -0.00018
Cl21 -0.00034 -0.00264 -0.00165
Cl22 0.00103 0.00619 0.00165
Cl23 -0.00228 0.00083 0.00218
Cl24 0.00157 0.00210 0.00055
Cl25 0.00158 -0.00119 -0.00178
Cl26 -0.00020 0.00107 -0.00085
Cl27 0.00043 0.00141 0.00015
Cl28 0.00183 0.00205 0.00087
Cl29 0.00345 0.00000 0.00264
Cl30 0.00007 -0.00029 -0.00182
Cl31 0.00019 0.00068 0.00036
Cl32 -0.00486 0.00141 -0.00196
Cl33 -0.00104 -0.00110 -0.00034
Cl34 -0.00240 -0.00256 -0.00104
Cl35 -0.00102 -0.00135 0.00033
Cl36 -0.00123 -0.00144 -0.00013
Co1 0.00045 0.00032 -0.00203
Co2 -0.01509 0.05918 0.00514
Cu1 -0.00109 -0.00063 0.00061
Cu2 0.00028 0.00128 0.00047
Cu3 0.00189 0.00070 -0.00045
Cu4 -0.00042 0.00007 0.00023
Cu5 -0.00024 -0.00043 0.00144
Cu6 -0.00075 0.00077 0.00124
Cu7 -0.00172 -0.00115 -0.00108
Cu8 0.00329 -0.00006 -0.00104
Cu9 0.00118 0.00374 0.00232

Cl15 moved by -0.00569 -0.01388 -0.00001
B1 -0.02647 -0.03053 0.01966
B2 0.00193 0.00054 0.00219
Al1 0.00064 0.00109 -0.00026
Al2 -0.00095 -0.00098 -0.00016
Al3 -0.00189 0.00169 -0.00088
P1 0.00063 -0.00167 -0.00011
P2 0.00133 0.00135 -0.00138
Cl1 -0.00168 -0.00128 0.00332
Cl2 0.00164 0.00068 -0.00074
Cl3 -0.00052 0.00285 0.00180
Cl4 -0.00085 0.00119 0.00025
Cl5 0.00027 -0.00117 -0.00098
Cl6 -0.00012 -0.00036 -0.00076
Cl7 -0.00017 0.00109 0.00112
Cl8 0.00091 -0.00009 0.00086
Cl9 -0.00170 -0.00004 -0.00096
Cl10 -0.00095 -0.00319 -0.00093
Cl11 -0.00089 -0.00153 -0.00011
Cl12 0.00027 0.00108 0.00068
Cl13 0.01985 -0.00990 -0.01420
Cl14 -0.00139 0.00193 0.00994
Cl15 0.02621 0.10670 -0.01654
Cl16 -0.03038 -0.00346 0.00746
Cl17 -0.00038 -0.00041 0.00074
Cl18 -0.00069 -0.00276 0.00087
Cl19 -0.00013 -0.00082 0.00035
Cl20 0.00004 -0.00324 0.00233
Cl21 -0.00149 -0.00148 -0.00338
Cl22 0.00067 -0.00181 -0.00504
Cl23 -0.00240 0.00095 0.00186
Cl24 0.00143 0.00222 0.00032
Cl25 0.00173 -0.00170 -0.00170
Cl26 -0.00004 0.00090 -0.00056
Cl27 0.00036 0.00127 0.00023
Cl28 0.00204 0.00180 0.00098
Cl29 -0.00250 0.00113 -0.00289
Cl30 0.00007 -0.00022 -0.00151
Cl31 -0.00127 0.00016 0.00017
Cl32 -0.00025 -0.00213 0.00035
Cl33 -0.00093 -0.00120 -0.00050
Cl34 -0.00301 -0.00165 -0.00110
Cl35 -0.00061 -0.00134 -0.00011
Cl36 -0.00077 -0.00132 -0.00022
Co1 0.00136 -0.00170 0.00035
Co2 0.01430 -0.05396 -0.00363
Cu1 -0.00116 -0.00040 0.00061
Cu2 -0.00039 0.00108 0.00028
Cu3 0.00231 0.00008 0.00092
Cu4 0.00306 -0.00033 -0.00214
Cu5 -0.00015 -0.00019 0.00139
Cu6 -0.00121 0.00023 0.00146
Cu7 -0.00035 -0.00165 -0.00086
Cu8 0.00315 -0.00101 -0.00160
Cu9 0.00152 0.00351 0.00273

Cl15 moved by 0.00583 0.00437 0.01311
B1 0.00047 0.00333 0.02380
B2 0.00306 0.00048 0.00216
Al1 0.00039 0.00096 -0.00154
Al2 -0.00128 -0.00155 -0.00009
Al3 -0.00151 0.00165 -0.00086
P1 0.00148 -0.00192 -0.00039
P2 -0.00085 -0.00083 -0.00032
Cl1 -0.00539 -0.00124 0.00514
Cl2 0.00158 0.00065 -0.00059
Cl3 -0.00121 0.00315 0.00198
Cl4 -0.00098 0.00112 0.00023
Cl5 0.00027 -0.00110 -0.00082
Cl6 -0.00021 -0.00049 -0.00019
Cl7 0.00010 0.00120 0.00153
Cl8 0.00082 -0.00015 0.00144
Cl9 -0.00187 0.00039 -0.00161
Cl10 -0.00091 -0.00308 -0.00090
Cl11 -0.00083 -0.00171 -0.00023
Cl12 0.00051 0.00129 0.00080
Cl13 -0.01317 0.01261 0.00706
Cl14 -0.00929 -0.00772 0.02438
Cl15 0.01305 -0.03533 -0.06332
Cl16 0.01284 0.00208 -0.00923
Cl17 -0.00047 0.00023 0.00076
Cl18 0.00036 0.00099 0.00040
Cl19 0.00046 -0.00078 -0.00010
Cl20 0.00100 -0.00055 0.00168
Cl21 0.00127 -0.00198 0.00147
Cl22 0.00168 0.00645 0.00014
Cl23 -0.00231 0.00094 0.00242
Cl24 0.00175 0.00232 0.00080
Cl25 0.00173 -0.00172 -0.00177
Cl26 -0.00007 0.00089 -0.00059
Cl27 0.00035 0.00125 0.00028
Cl28 0.00182 0.00188 0.00105
Cl29 0.00697 0.00124 0.00471
Cl30 0.00002 -0.00028 -0.00167
Cl31 -0.00040 0.00050 0.00013
Cl32 -0.00242 -0.00175 -0.00162
Cl33 -0.00111 -0.00115 -0.00044
Cl34 -0.00269 -0.00219 -0.00131
Cl35 -0.00124 -0.00131 0.00019
Cl36 -0.00144 -0.00163 -0.00047
Co1 0.00050 -0.00087 -0.00230
Co2 -0.00604 0.01907 0.00577
Cu1 -0.00114 -0.00056 0.00052
Cu2 0.00005 0.00097 -0.00058
Cu3 0.00187 0.00184 0.00022
Cu4 0.00072 0.00007 -0.00022
Cu5 -0.00039 -0.00010 0.00086
Cu6 -0.00129 0.00050 0.00112
Cu7 -0.00166 -0.00134 -0.00128
Cu8 0.00317 -0.00039 -0.00121
Cu9 0.00185 0.00367 0.00264

Cl15 moved by -0.00583 -0.00437 -0.01311
B1 -0.00486 -0.00745 -0.01915
B2 0.00139 0.00031 0.00139
Al1 0.00082 0.00131 0.00009
Al2 -0.00138 -0.00197 0.00029
Al3 -0.00182 0.00082 -0.00033
P1 -0.00019 -0.00088 -0.00018
P2 0.00012 -0.00052 -0.00087
Cl1 0.00324 -0.00442 -0.00017
Cl2 0.00179 0.00053 -0.00083
Cl3 0.00016 0.00253 0.00164
Cl4 -0.00090 0.00093 0.00029
Cl5 0.00024 -0.00116 -0.00105
Cl6 0.00006 -0.00039 -0.00096
Cl7 -0.00047 0.00098 0.00092
Cl8 0.00098 -0.00027 0.00055
Cl9 -0.00148 0.00035 -0.00099
Cl10 -0.00101 -0.00294 -0.00125
Cl11 -0.00052 -0.00110 -0.00013
Cl12 0.00046 0.00128 0.00071
Cl13 0.01725 -0.01253 -0.00773
Cl14 0.01118 0.00915 -0.02812
Cl15 -0.00878 0.03158 0.06194
Cl16 -0.01293 -0.00178 0.00788
Cl17 -0.00041 0.00023 0.00080
Cl18 -0.00058 -0.00155 0.00022
Cl19 0.00008 -0.00081 0.00028
Cl20 0.00038 0.00150 0.00055
Cl21 -0.00325 -0.00215 -0.00677
Cl22 0.00000 -0.00197 -0.00348
Cl23 -0.00236 0.00084 0.00163
Cl24 0.00127 0.00196 0.00010
Cl25 0.00158 -0.00118 -0.00171
Cl26 -0.00016 0.00107 -0.00081
Cl27 0.00044 0.00143 0.00011
Cl28 0.00204 0.00196 0.00080
Cl29 -0.00579 -0.00006 -0.00484
Cl30 0.00011 -0.00023 -0.00166
Cl31 -0.00068 0.00035 0.00040
Cl32 -0.00273 0.00102 0.00000
Cl33 -0.00087 -0.00116 -0.00040
Cl34 -0.00272 -0.00202 -0.00084
Cl35 -0.00039 -0.00139 0.00003
Cl36 -0.00056 -0.00113 0.00012
Co1 0.00130 -0.00054 0.00063
Co2 0.00393 -0.01145 -0.00365
Cu1 -0.00111 -0.00047 0.00071
Cu2 -0.00015 0.00138 0.00135
Cu3 0.00231 -0.00103 0.00024
Cu4 0.00192 -0.00033 -0.00167
Cu5 0.00000 -0.00050 0.00198
Cu6 -0.00067 0.00049 0.00160
Cu7 -0.00041 -0.00146 -0.00065
Cu8 0.00327 -0.00070 -0.00142
Cu9 0.00085 0.00357 0.00240

Cl16 moved by 0.01500 0.00000 0.00001
B1 0.08088 0.03915 0.03314
B2 0.00057 0.00153 -0.00028
Al1 0.00074 0.00089 -0.00230
Al2 -0.00039 -0.00498 -0.00001
Al3 -0.00158 0.00207 0.00004
P1 0.00132 -0.00073 -0.00046
P2 -0.00050 -0.00316 0.00008
Cl1 0.00002 -0.00321 0.00148
Cl2 0.00162 0.00044 -0.00051
Cl3 -0.00087 0.00295 0.00181
Cl4 -0.00124 0.00056 0.00013
Cl5 0.00023 -0.00100 -0.00077
Cl6 0.00014 -0.00072 0.00012
Cl7 -0.00023 0.00136 0.00172
Cl8 0.00089 -0.00017 0.00134
Cl9 -0.00123 0.00467 -0.00804
Cl10 -0.00119 -0.00242 -0.00140
Cl11 -0.00182 -0.00218 0.00014
Cl12 0.00070 0.00180 0.00092
Cl13 0.00222 0.01455 0.00471
Cl14 0.01957 0.00257 0.02442
Cl15 0.04847 0.01206 -0.01076
Cl16 -0.15996 -0.06906 -0.04477
Cl17 -0.00089 0.00048 0.00047
Cl18 -0.00054 0.00007 -0.00042
Cl19 0.00019 -0.00061 0.00013
Cl20 0.00144 0.00102 0.00148
Cl21 -0.00099 -0.00197 -0.00290
Cl22 0.00054 0.00125 -0.00254
Cl23 -0.00197 0.00079 0.00162
Cl24 0.00184 0.00231 0.00087
Cl25 0.00177 -0.00203 -0.00177
Cl26 -0.00018 0.00087 -0.00089
Cl27 0.00035 0.00104 -0.00006
Cl28 0.00202 0.00178 0.00081
Cl29 0.00173 0.00014 0.00021
Cl30 0.00044 -0.00014 -0.00188
Cl31 0.00738 0.00372 0.00062
Cl32 -0.00137 -0.00103 -0.00037
Cl33 -0.00059 -0.00194 -0.00023
Cl34 0.00366 -0.01048 -0.00316
Cl35 0.00027 -0.00375 0.00134
Cl36 -0.00043 -0.00116 0.00035
Co1 0.00084 -0.00102 -0.00079
Co2 -0.00326 0.00900 0.00255
Cu1 -0.00118 -0.00064 0.00061
Cu2 0.00024 0.00141 0.00077
Cu3 0.00198 0.00244 0.00055
Cu4 0.00191 -0.00108 -0.00144
Cu5 -0.00047 -0.00063 0.00137
Cu6 -0.00211 0.00066 0.00088
Cu7 -0.00294 -0.00069 0.00019
Cu8 0.00126 -0.00067 -0.00099
Cu9 0.00069 0.00393 0.00187

Cl16 moved by -0.01500 0.00000 -0.00001
B1 -0.07899 -0.03849 -0.02508
B2 0.00388 -0.00076 0.00385
Al1 0.00047 0.00137 0.00087
Al2 -0.00231 0.00148 0.00020
Al3 -0.00175 0.00039 -0.00123
P1 -0.00001 -0.00210 -0.00010
P2 -0.00021 0.00184 -0.00127
Cl1 -0.00224 -0.00242 0.00353
Cl2 0.00175 0.00074 -0.00091
Cl3 -0.00018 0.00274 0.00181
Cl4 -0.00064 0.00150 0.00039
Cl5 0.00028 -0.00126 -0.00110
Cl6 -0.00030 -0.00016 -0.00129
Cl7 -0.00014 0.00082 0.00072
Cl8 0.00090 -0.00025 0.00065
Cl9 -0.00210 -0.00398 0.00552
Cl10 -0.00072 -0.00361 -0.00074
Cl11 0.00047 -0.00060 -0.00054
Cl12 0.00027 0.00077 0.00060
Cl13 0.00181 -0.01463 -0.00538
Cl14 -0.01727 -0.00086 -0.02809
Cl15 -0.04327 -0.01520 0.00968
Cl16 0.15381 0.06376 0.03905
Cl17 0.00001 -0.00001 0.00108
Cl18 0.00032 -0.00068 0.00105
Cl19 0.00036 -0.00099 0.00005
Cl20 -0.00007 -0.00010 0.00074
Cl21 -0.00086 -0.00215 -0.00213
Cl22 0.00114 0.00322 -0.00079
Cl23 -0.00272 0.00100 0.00243
Cl24 0.00116 0.00201 0.00000
Cl25 0.00154 -0.00087 -0.00170
Cl26 -0.00005 0.00109 -0.00050
Cl27 0.00044 0.00165 0.00045
Cl28 0.00184 0.00207 0.00104
Cl29 -0.00082 0.00102 -0.00051
Cl30 -0.00031 -0.00037 -0.00144
Cl31 -0.00873 -0.00299 -0.00009
Cl32 -0.00378 0.00032 -0.00125
Cl33 -0.00139 -0.00035 -0.00061
Cl34 -0.00919 0.00647 0.00110
Cl35 -0.00189 0.00110 -0.00114
Cl36 -0.00157 -0.00160 -0.00070
Co1 0.00097 -0.00037 -0.00091
Co2 0.00102 -0.00149 -0.00056
Cu1 -0.00107 -0.00038 0.00062
Cu2 -0.00035 0.00096 -0.00003
Cu3 0.00222 -0.00163 -0.00008
Cu4 -0.00006 0.00088 0.00007
Cu5 0.00008 0.00002 0.00146
Cu6 0.00014 0.00033 0.00182
Cu7 0.00090 -0.00212 -0.00215
Cu8 0.00520 -0.00041 -0.00166
Cu9 0.00203 0.00330 0.00319

Cl16 moved by 0.00569 0.01388 0.00001
B1 0.06740 0.06809 0.03886
B2 0.00175 0.00100 0.00092
Al1 0.00059 0.00117 -0.00280
Al2 -0.00201 -0.00441 0.00059
Al3 -0.00121 0.00164 -0.00037
P1 0.00104 -0.00088 -0.00026
P2 -0.00079 -0.00285 0.00037
Cl1 -0.00027 -0.00314 0.00178
Cl2 0.00162 0.00045 -0.00064
Cl3 -0.00074 0.00289 0.00180
Cl4 -0.00112 0.00073 0.00015
Cl5 0.00026 -0.00105 -0.00072
Cl6 0.00017 -0.00082 0.00036
Cl7 -0.00010 0.00130 0.00196
Cl8 0.00092 -0.00024 0.00146
Cl9 -0.00083 0.00304 -0.00684
Cl10 -0.00103 -0.00249 -0.00147
Cl11 -0.00219 0.00283 -0.00266
Cl12 0.00110 0.00194 0.00105
Cl13 0.01911 0.03826 0.01526
Cl14 0.00997 -0.00384 0.01039
Cl15 0.03314 0.00135 -0.00765
Cl16 -0.12491 -0.12034 -0.05408
Cl17 -0.00075 0.00038 0.00055
Cl18 -0.00061 0.00004 -0.00046
Cl19 0.00033 -0.00066 0.00000
Cl20 0.00133 0.00100 0.00151
Cl21 -0.00092 -0.00208 -0.00241
Cl22 0.00000 0.00208 -0.00168
Cl23 -0.00220 0.00081 0.00184
Cl24 0.00175 0.00229 0.00074
Cl25 0.00167 -0.00180 -0.00171
Cl26 -0.00022 0.00089 -0.00077
Cl27 0.00019 0.00126 0.00011
Cl28 0.00185 0.00186 0.00100
Cl29 0.00132 0.00018 0.00016
Cl30 0.00035 -0.00013 -0.00186
Cl31 0.00599 0.00311 0.00068
Cl32 -0.00176 -0.00089 -0.00052
Cl33 -0.00080 -0.00148 -0.00036
Cl34 -0.00293 -0.00178 -0.00059
Cl35 -0.00237 0.00054 -0.00096
Cl36 -0.00088 -0.00144 0.00002
Co1 0.00095 -0.00108 -0.00132
Co2 -0.00176 0.00766 0.00199
Cu1 -0.00118 -0.00072 0.00052
Cu2 0.00033 0.00138 0.00051
Cu3 0.00253 0.00188 0.00044
Cu4 -0.00230 -0.00097 0.00240
Cu5 -0.00058 -0.00063 0.00113
Cu6 -0.00162 0.00068 0.00103
Cu7 -0.00210 -0.00055 -0.00056
Cu8 0.00186 -0.00045 -0.00090
Cu9 0.00067 0.00399 0.00198

Cl16 moved by -0.00569 -0.01388 -0.00001
B1 -0.06430 -0.06838 -0.03054
B2 0.00265 -0.00020 0.00263
Al1 0.00063 0.00109 0.00136
Al2 -0.00064 0.00089 -0.00044
Al3 -0.00212 0.00084 -0.00082
P1 0.00027 -0.00195 -0.00029
P2 0.00007 0.00155 -0.00155
Cl1 -0.00195 -0.00248 0.00323
Cl2 0.00174 0.00073 -0.00078
Cl3 -0.00031 0.00279 0.00182
Cl4 -0.00076 0.00133 0.00037
Cl5 0.00025 -0.00120 -0.00115
Cl6 -0.00033 -0.00006 -0.00153
Cl7 -0.00027 0.00087 0.00048
Cl8 0.00087 -0.00019 0.00053
Cl9 -0.00252 -0.00227 0.00428
Cl10 -0.00088 -0.00353 -0.00066
Cl11 0.00090 -0.00579 0.00238
Cl12 -0.00014 0.00063 0.00047
Cl13 -0.01443 -0.03716 -0.01536
Cl14 -0.00797 0.00536 -0.01463
Cl15 -0.02882 -0.00509 0.00681
Cl16 0.11707 0.11598 0.04843
Cl17 -0.00012 0.00008 0.00100
Cl18 0.00038 -0.00064 0.00109
Cl19 0.00023 -0.00093 0.00018
Cl20 0.00004 -0.00007 0.00070
Cl21 -0.00092 -0.00204 -0.00262
Cl22 0.00171 0.00239 -0.00166
Cl23 -0.00248 0.00097 0.00220
Cl24 0.00125 0.00203 0.00013
Cl25 0.00164 -0.00111 -0.00177
Cl26 -0.00001 0.00107 -0.00062
Cl27 0.00060 0.00141 0.00028
Cl28 0.00201 0.00198 0.00085
Cl29 -0.00040 0.00099 -0.00046
Cl30 -0.00021 -0.00038 -0.00147
Cl31 -0.00722 -0.00230 -0.00015
Cl32 -0.00339 0.00017 -0.00109
Cl33 -0.00117 -0.00084 -0.00048
Cl34 -0.00245 -0.00250 -0.00157
Cl35 0.00073 -0.00321 0.00114
Cl36 -0.00111 -0.00132 -0.00036
Co1 0.00085 -0.00032 -0.00034
Co2 -0.00051 -0.00018 0.00000
Cu1 -0.00106 -0.00030 0.00070
Cu2 -0.00043 0.00098 0.00022
Cu3 0.00165 -0.00109 0.00001
Cu4 0.00488 0.00070 -0.00428
Cu5 0.00019 0.00002 0.00170
Cu6 -0.00035 0.00031 0.00167
Cu7 0.00003 -0.00226 -0.00137
Cu8 0.00459 -0.00064 -0.00175
Cu9 0.00205 0.00325 0.00309

Cl16 moved by 0.00583 0.00437 0.01311
B1 0.07197 0.05659 0.06297
B2 0.00087 0.00096 0.00206
Al1 0.00064 0.00084 -0.00247
Al2 -0.00181 -0.00275 0.00128
Al3 -0.00149 0.00203 -0.00046
P1 0.00130 -0.00124 -0.00076
P2 -0.00044 -0.00254 0.00013
Cl1 -0.00061 -0.00297 0.00221
Cl2 0.00165 0.00047 -0.00040
Cl3 -0.00100 0.00306 0.00188
Cl4 -0.00114 0.00079 0.00032
Cl5 0.00023 -0.00099 -0.00074
Cl6 0.00002 -0.00068 0.00016
Cl7 -0.00012 0.00136 0.00186
Cl8 0.00087 -0.00019 0.00141
Cl9 -0.00292 -0.00182 0.00225
Cl10 -0.00088 -0.00286 -0.00120
Cl11 -0.00126 -0.00194 -0.00082
Cl12 0.00078 0.00163 0.00082
Cl13 0.01272 0.02780 0.00521
Cl14 0.03287 0.00195 0.03070
Cl15 0.01379 -0.00068 -0.00830
Cl16 -0.12098 -0.09104 -0.10539
Cl17 -0.00090 0.00034 0.00046
Cl18 -0.00049 -0.00001 -0.00024
Cl19 0.00024 -0.00066 0.00002
Cl20 0.00119 0.00101 0.00133
Cl21 -0.00120 -0.00229 -0.00036
Cl22 -0.00007 0.00237 -0.00136
Cl23 -0.00218 0.00085 0.00193
Cl24 0.00204 0.00246 0.00113
Cl25 0.00177 -0.00205 -0.00175
Cl26 -0.00016 0.00081 -0.00062
Cl27 0.00022 0.00114 0.00023
Cl28 0.00190 0.00183 0.00095
Cl29 0.00139 0.00033 -0.00029
Cl30 0.00028 -0.00017 -0.00186
Cl31 0.00508 0.00295 0.00044
Cl32 -0.00177 -0.00074 -0.00097
Cl33 -0.00064 -0.00167 -0.00063
Cl34 -0.00354 -0.00106 -0.00111
Cl35 0.00050 -0.00351 0.00060
Cl36 -0.00075 -0.00135 -0.00003
Co1 0.00074 -0.00141 -0.00177
Co2 -0.00093 0.00582 0.00212
Cu1 -0.00116 -0.00063 0.00055
Cu2 0.00030 0.00131 0.00028
Cu3 0.00194 0.00279 0.00059
Cu4 -0.00658 0.00075 0.00537
Cu5 -0.00072 -0.00038 0.00089
Cu6 -0.00232 0.00055 0.00082
Cu7 -0.00207 -0.00065 -0.00058
Cu8 0.00197 -0.00040 -0.00077
Cu9 0.00086 0.00393 0.00190

Cl16 moved by -0.00583 -0.00437 -0.01311
B1 -0.06873 -0.05572 -0.05585
B2 0.00360 -0.00016 0.00143
Al1 0.00059 0.00142 0.00105
Al2 -0.00085 -0.00083 -0.00110
Al3 -0.00184 0.00045 -0.00073
P1 0.00000 -0.00159 0.00021
P2 -0.00029 0.00124 -0.00131
Cl1 -0.00161 -0.00265 0.00280
Cl2 0.00172 0.00072 -0.00102
Cl3 -0.00006 0.00263 0.00174
Cl4 -0.00073 0.00128 0.00020
Cl5 0.00028 -0.00127 -0.00113
Cl6 -0.00019 -0.00020 -0.00133
Cl7 -0.00026 0.00082 0.00058
Cl8 0.00092 -0.00024 0.00058
Cl9 -0.00046 0.00257 -0.00487
Cl10 -0.00104 -0.00315 -0.00094
Cl11 -0.00010 -0.00083 0.00044
Cl12 0.00020 0.00094 0.00070
Cl13 -0.00836 -0.02732 -0.00588
Cl14 -0.02976 -0.00031 -0.03392
Cl15 -0.01011 -0.00309 0.00749
Cl16 0.11293 0.08581 0.10067
Cl17 0.00003 0.00011 0.00109
Cl18 0.00027 -0.00059 0.00087
Cl19 0.00032 -0.00093 0.00016
Cl20 0.00018 -0.00009 0.00088
Cl21 -0.00062 -0.00182 -0.00477
Cl22 0.00179 0.00210 -0.00198
Cl23 -0.00249 0.00093 0.00211
Cl24 0.00096 0.00185 -0.00025
Cl25 0.00154 -0.00086 -0.00173
Cl26 -0.00007 0.00115 -0.00077
Cl27 0.00058 0.00154 0.00015
Cl28 0.00196 0.00202 0.00090
Cl29 -0.00046 0.00083 -0.00001
Cl30 -0.00014 -0.00033 -0.00147
Cl31 -0.00620 -0.00210 0.00013
Cl32 -0.00337 0.00002 -0.00065
Cl33 -0.00135 -0.00063 -0.00021
Cl34 -0.00181 -0.00322 -0.00105
Cl35 -0.00215 0.00084 -0.00036
Cl36 -0.00125 -0.00141 -0.00031
Co1 0.00106 0.00004 0.00011
Co2 -0.00135 0.00165 -0.00013
Cu1 -0.00109 -0.00039 0.00067
Cu2 -0.00041 0.00107 0.00046
Cu3 0.00226 -0.00197 -0.00013
Cu4 0.00903 -0.00101 -0.00730
Cu5 0.00034 -0.00024 0.00196
Cu6 0.00032 0.00044 0.00188
Cu7 -0.00001 -0.00214 -0.00135
Cu8 0.00447 -0.00069 -0.00188
Cu9 0.00187 0.00331 0.00315

Cl17 moved by 0.01500 0.00000 0.00001
B1 -0.00105 -0.00178 0.00247
B2 0.00135 0.00030 0.00184
Al1 0.00058 0.00159 -0.00064
Al2 -0.00210 -0.00149 0.00114
Al3 -0.00132 0.00106 -0.00040
P1 -0.00016 -0.00131 0.00037
P2 0.05471 -0.07067 -0.00944
Cl1 -0.00132 -0.00293 0.00253
Cl2 0.00462 0.00046 -0.00069
Cl3 0.00114 0.00275 0.00249
Cl4 -0.00086 0.00121 0.00020
Cl5 0.00032 -0.00140 -0.00105
Cl6 -0.00001 -0.00055 -0.00067
Cl7 -0.00012 0.00106 0.00120
Cl8 0.00087 -0.00028 0.00098
Cl9 -0.00140 0.00007 -0.00136
Cl10 -0.00092 -0.00300 -0.00124
Cl11 0.00029 -0.00108 0.00073
Cl12 0.00105 0.00128 -0.00047
Cl13 0.00195 -0.00030 -0.00038
Cl14 0.00091 0.00080 -0.00224
Cl15 0.00176 -0.00186 -0.00034
Cl16 -0.00057 -0.00004 -0.00099
Cl17 -0.06517 0.08195 0.00984
Cl18 -0.00192 -0.01170 0.00347
Cl19 0.00744 -0.01868 -0.00888
Cl20 -0.00110 0.01642 0.00580
Cl21 -0.00096 -0.00203 -0.00228
Cl22 0.00150 0.00255 -0.00176
Cl23 -0.00251 0.00092 0.00229
Cl24 0.00159 0.00258 -0.00004
Cl25 0.00147 -0.00130 -0.00188
Cl26 -0.00053 0.00078 -0.00084
Cl27 0.00029 0.00142 0.00019
Cl28 0.00190 0.00193 0.00093
Cl29 0.00051 0.00041 0.00003
Cl30 0.00013 -0.00005 -0.00210
Cl31 -0.00056 0.00087 0.00069
Cl32 -0.00294 -0.00041 -0.00102
Cl33 -0.00083 -0.00119 -0.00039
Cl34 -0.00255 -0.00206 -0.00102
Cl35 -0.00044 -0.00140 -0.00010
Cl36 -0.00063 -0.00127 -0.00008
Co1 0.00161 -0.00055 -0.00181
Co2 -0.00046 0.00402 0.00121
Cu1 -0.00136 -0.00045 0.00090
Cu2 -0.00005 0.00120 0.00040
Cu3 0.00247 0.00054 0.00036
Cu4 0.00073 -0.00010 -0.00090
Cu5 -0.00022 -0.00036 0.00120
Cu6 -0.00072 0.00032 0.00113
Cu7 -0.00114 -0.00155 -0.00110
Cu8 0.00338 -0.00034 -0.00104
Cu9 0.00136 0.00368 0.00273

Cl17 moved by -0.01500 0.00000 -0.00001
B1 -0.00277 -0.00246 0.00197
B2 0.00311 0.00050 0.00170
Al1 0.00064 0.00066 -0.00078
Al2 -0.00060 -0.00204 -0.00097
Al3 -0.00201 0.00141 -0.00079
P1 0.00149 -0.00153 -0.00093
P2 -0.05612 0.06860 0.00820
Cl1 -0.00091 -0.00269 0.00249
Cl2 -0.00141 0.00074 -0.00075
Cl3 -0.00225 0.00294 0.00111
Cl4 -0.00102 0.00085 0.00032
Cl5 0.00019 -0.00085 -0.00082
Cl6 -0.00016 -0.00032 -0.00050
Cl7 -0.00025 0.00112 0.00124
Cl8 0.00092 -0.00014 0.00100
Cl9 -0.00195 0.00068 -0.00124
Cl10 -0.00099 -0.00303 -0.00090
Cl11 -0.00161 -0.00172 -0.00107
Cl12 -0.00007 0.00129 0.00201
Cl13 0.00228 0.00038 -0.00024
Cl14 0.00124 0.00084 -0.00186
Cl15 0.00205 -0.00185 -0.00040
Cl16 0.00033 0.00027 -0.00043
Cl17 0.06497 -0.08018 -0.00787
Cl18 0.00162 0.01092 -0.00267
Cl19 -0.00662 0.01668 0.00863
Cl20 0.00244 -0.01554 -0.00363
Cl21 -0.00088 -0.00210 -0.00277
Cl22 0.00024 0.00195 -0.00158
Cl23 -0.00217 0.00086 0.00175
Cl24 0.00141 0.00173 0.00091
Cl25 0.00184 -0.00160 -0.00160
Cl26 0.00030 0.00118 -0.00055
Cl27 0.00050 0.00126 0.00020
Cl28 0.00196 0.00192 0.00092
Cl29 0.00041 0.00075 -0.00033
Cl30 0.00000 -0.00045 -0.00123
Cl31 -0.00055 -0.00002 -0.00016
Cl32 -0.00220 -0.00031 -0.00060
Cl33 -0.00115 -0.00112 -0.00045
Cl34 -0.00286 -0.00215 -0.00112
Cl35 -0.00120 -0.00129 0.00033
Cl36 -0.00137 -0.00149 -0.00027
Co1 0.00019 -0.00083 0.00012
Co2 -0.00180 0.00348 0.00079
Cu1 -0.00088 -0.00057 0.00032
Cu2 -0.00006 0.00117 0.00033
Cu3 0.00172 0.00027 0.00010
Cu4 0.00193 -0.00016 -0.00101
Cu5 -0.00017 -0.00025 0.00164
Cu6 -0.00126 0.00068 0.00158
Cu7 -0.00091 -0.00125 -0.00084
Cu8 0.00307 -0.00075 -0.00162
Cu9 0.00137 0.00356 0.00233

Cl17 moved by 0.00569 0.01388 0.00001
B1 -0.00229 -0.00274 0.00303
B2 0.00242 0.00091 0.00221
Al1 0.00054 0.00076 -0.00039
Al2 -0.00165 -0.00240 -0.00174
Al3 -0.00167 0.00178 -0.00170
P1 0.00275 -0.00164 0.00253
P2 -0.04070 0.20049 0.02028
Cl1 -0.00111 -0.00246 0.00261
Cl2 0.00152 0.00085 -0.00290
Cl3 -0.00096 0.00314 0.00215
Cl4 -0.00161 0.00040 -0.00010
Cl5 0.00013 -0.00092 -0.00080
Cl6 -0.00025 -0.00005 -0.00064
Cl7 0.00002 0.00111 0.00114
Cl8 0.00099 0.00000 0.00091
Cl9 -0.00180 0.00080 -0.00123
Cl10 -0.00073 -0.00334 -0.00042
Cl11 0.00083 -0.00073 0.00215
Cl12 0.00044 0.00152 0.00164
Cl13 0.00220 0.00037 -0.00053
Cl14 0.00102 0.00116 -0.00246
Cl15 0.00201 -0.00127 -0.00062
Cl16 -0.00008 0.00011 -0.00081
Cl17 0.04706 -0.23886 -0.02446
Cl18 -0.00853 0.00873 -0.00226
Cl19 -0.00306 -0.00106 -0.00083
Cl20 0.00165 0.02744 0.00882
Cl21 -0.00102 -0.00084 -0.00223
Cl22 0.00265 0.00352 -0.00171
Cl23 -0.00240 0.00099 0.00175
Cl24 0.00274 0.00265 -0.00221
Cl25 0.00192 -0.00181 -0.00129
Cl26 -0.00028 0.00105 0.00014
Cl27 0.00037 0.00119 0.00027
Cl28 0.00162 0.00188 0.00118
Cl29 0.00022 0.00110 -0.00053
Cl30 -0.00017 -0.00030 -0.00130
Cl31 -0.00063 0.00121 0.00059
Cl32 -0.00240 -0.00011 -0.00052
Cl33 -0.00114 -0.00139 -0.00047
Cl34 -0.00273 -0.00206 -0.00121
Cl35 -0.00085 -0.00153 -0.00004
Cl36 -0.00124 -0.00130 -0.00025
Co1 0.00057 -0.00228 -0.00040
Co2 -0.00109 0.00246 0.00024
Cu1 -0.00053 -0.00047 0.00012
Cu2 -0.00002 0.00110 0.00029
Cu3 0.00155 0.00002 -0.00009
Cu4 0.00116 -0.00051 -0.00099
Cu5 -0.00041 -0.00022 0.00131
Cu6 -0.00129 0.00090 0.00200
Cu7 -0.00086 -0.00133 -0.00075
Cu8 0.00363 -0.00110 -0.00204
Cu9 0.00148 0.00311 0.00255

Cl17 moved by -0.00569 -0.01388 -0.00001
B1 -0.00150 -0.00149 0.00140
B2 0.00205 -0.00010 0.00131
Al1 0.00070 0.00149 -0.00106
Al2 -0.00094 -0.00112 0.00189
Al3 -0.00169 0.00069 0.00054
P1 -0.00146 -0.00120 -0.00313
P2 0.04550 -0.21382 -0.02320
Cl1 -0.00110 -0.00316 0.00240
Cl2 0.00188 0.00033 0.00151
Cl3 -0.00009 0.00255 0.00149
Cl4 -0.00026 0.00168 0.00063
Cl5 0.00038 -0.00131 -0.00107
Cl6 0.00007 -0.00082 -0.00050
Cl7 -0.00040 0.00108 0.00130
Cl8 0.00080 -0.00042 0.00108
Cl9 -0.00157 -0.00006 -0.00136
Cl10 -0.00119 -0.00268 -0.00172
Cl11 -0.00217 -0.00207 -0.00246
Cl12 0.00050 0.00103 -0.00016
Cl13 0.00202 -0.00029 -0.00008
Cl14 0.00114 0.00047 -0.00164
Cl15 0.00179 -0.00244 -0.00011
Cl16 -0.00019 0.00012 -0.00060
Cl17 -0.05378 0.25293 0.02807
Cl18 0.00868 -0.00969 0.00327
Cl19 0.00382 -0.00045 0.00086
Cl20 -0.00068 -0.02788 -0.00712
Cl21 -0.00082 -0.00328 -0.00284
Cl22 -0.00087 0.00099 -0.00162
Cl23 -0.00227 0.00078 0.00228
Cl24 0.00027 0.00165 0.00304
Cl25 0.00140 -0.00109 -0.00219
Cl26 0.00005 0.00091 -0.00155
Cl27 0.00042 0.00149 0.00011
Cl28 0.00225 0.00196 0.00066
Cl29 0.00072 0.00004 0.00025
Cl30 0.00031 -0.00021 -0.00203
Cl31 -0.00047 -0.00034 -0.00004
Cl32 -0.00272 -0.00060 -0.00109
Cl33 -0.00084 -0.00092 -0.00037
Cl34 -0.00269 -0.00216 -0.00092
Cl35 -0.00079 -0.00116 0.00028
Cl36 -0.00077 -0.00147 -0.00010
Co1 0.00121 0.00088 -0.00123
Co2 -0.00123 0.00502 0.00173
Cu1 -0.00171 -0.00055 0.00110
Cu2 -0.00009 0.00127 0.00044
Cu3 0.00262 0.00078 0.00054
Cu4 0.00150 0.00025 -0.00092
Cu5 0.00002 -0.00040 0.00153
Cu6 -0.00070 0.00012 0.00071
Cu7 -0.00119 -0.00146 -0.00119
Cu8 0.00283 0.00000 -0.00066
Cu9 0.00123 0.00413 0.00251

Cl17 moved by 0.00583 0.00437 0.01311
B1 -0.00154 -0.00204 0.00278
B2 0.00194 0.00063 0.00194
Al1 0.00097 0.00047 0.00049
Al2 -0.00131 -0.00207 0.00047
Al3 -0.00183 0.00124 -0.00134
P1 0.00186 -0.00119 0.00110
P2 -0.00637 0.06968 0.03583
Cl1 -0.00123 -0.00272 0.00262
Cl2 0.00219 0.00059 -0.00162
Cl3 0.00041 0.00314 0.00308
Cl4 -0.00131 0.00060 0.00006
Cl5 0.00009 -0.00069 -0.00101
Cl6 -0.00046 0.00011 -0.00137
Cl7 -0.00009 0.00120 0.00107
Cl8 0.00075 -0.00016 0.00082
Cl9 -0.00170 0.00042 -0.00139
Cl10 -0.00093 -0.00310 -0.00099
Cl11 0.00146 -0.00034 0.00291
Cl12 -0.00003 0.00153 0.00277
Cl13 0.00205 -0.00007 -0.00050
Cl14 0.00099 0.00095 -0.00230
Cl15 0.00182 -0.00161 -0.00045
Cl16 -0.00050 -0.00003 -0.00098
Cl17 0.00543 -0.08308 -0.04473
Cl18 0.00392 -0.01662 0.00237
Cl19 -0.00875 0.00640 -0.00128
Cl20 0.00176 0.02183 0.00133
Cl21 -0.00090 -0.00133 -0.00232
Cl22 0.00153 0.00265 -0.00159
Cl23 -0.00234 0.00095 0.00195
Cl24 0.00113 0.00181 0.00186
Cl25 0.00178 -0.00158 -0.00150
Cl26 -0.00013 0.00105 -0.00017
Cl27 0.00052 0.00145 0.00029
Cl28 0.00184 0.00194 0.00106
Cl29 0.00070 0.00013 0.00010
Cl30 0.00012 -0.00045 -0.00149
Cl31 -0.00001 0.00015 0.00023
Cl32 -0.00253 -0.00032 -0.00069
Cl33 -0.00094 -0.00129 -0.00048
Cl34 -0.00269 -0.00214 -0.00110
Cl35 -0.00064 -0.00145 -0.00005
Cl36 -0.00090 -0.00136 -0.00020
Co1 0.00047 -0.00143 -0.00085
Co2 -0.00097 0.00337 0.00066
Cu1 -0.00093 -0.00053 0.00051
Cu2 0.00003 0.00114 0.00033
Cu3 0.00190 0.00031 0.00012
Cu4 0.00124 -0.00010 -0.00088
Cu5 -0.00032 -0.00037 0.00130
Cu6 -0.00110 0.00060 0.00151
Cu7 -0.00112 -0.00133 -0.00093
Cu8 0.00307 -0.00040 -0.00147
Cu9 0.00161 0.00349 0.00211

Cl17 moved by -0.00583 -0.00437 -0.01311
B1 -0.00227 -0.00220 0.00166
B2 0.00252 0.00017 0.00161
Al1 0.00024 0.00179 -0.00193
Al2 -0.00136 -0.00146 -0.00029
Al3 -0.00150 0.00123 0.00015
P1 -0.00059 -0.00163 -0.00164
P2 0.00601 -0.07084 -0.03633
Cl1 -0.00099 -0.00290 0.00239
Cl2 0.00118 0.00060 0.00018
Cl3 -0.00151 0.00252 0.00047
Cl4 -0.00057 0.00147 0.00045
Cl5 0.00042 -0.00156 -0.00085
Cl6 0.00030 -0.00100 0.00022
Cl7 -0.00028 0.00098 0.00138
Cl8 0.00104 -0.00026 0.00117
Cl9 -0.00165 0.00032 -0.00121
Cl10 -0.00099 -0.00293 -0.00114
Cl11 -0.00269 -0.00241 -0.00312
Cl12 0.00097 0.00105 -0.00118
Cl13 0.00217 0.00016 -0.00012
Cl14 0.00117 0.00069 -0.00180
Cl15 0.00199 -0.00210 -0.00029
Cl16 0.00025 0.00026 -0.00044
Cl17 -0.00675 0.08395 0.04537
Cl18 -0.00414 0.01594 -0.00168
Cl19 0.00951 -0.00801 0.00146
Cl20 -0.00056 -0.02145 0.00091
Cl21 -0.00094 -0.00279 -0.00274
Cl22 0.00019 0.00184 -0.00175
Cl23 -0.00234 0.00083 0.00210
Cl24 0.00188 0.00252 -0.00103
Cl25 0.00153 -0.00133 -0.00197
Cl26 -0.00010 0.00092 -0.00121
Cl27 0.00027 0.00123 0.00010
Cl28 0.00202 0.00191 0.00079
Cl29 0.00022 0.00103 -0.00040
Cl30 0.00002 -0.00005 -0.00183
Cl31 -0.00108 0.00071 0.00032
Cl32 -0.00261 -0.00040 -0.00093
Cl33 -0.00104 -0.00101 -0.00036
Cl34 -0.00273 -0.00207 -0.00105
Cl35 -0.00100 -0.00124 0.00027
Cl36 -0.00111 -0.00140 -0.00015
Co1 0.00133 0.00004 -0.00080
Co2 -0.00132 0.00411 0.00133
Cu1 -0.00131 -0.00049 0.00071
Cu2 -0.00013 0.00122 0.00040
Cu3 0.00227 0.00048 0.00034
Cu4 0.00140 -0.00016 -0.00103
Cu5 -0.00007 -0.00024 0.00154
Cu6 -0.00087 0.00039 0.00119
Cu7 -0.00093 -0.00147 -0.00101
Cu8 0.00338 -0.00069 -0.00119
Cu9 0.00111 0.00375 0.00295

Cl18 moved by 0.01500 0.00000 0.00001
B1 -0.00156 -0.00081 0.00229
B2 0.00197 0.00021 0.00166
Al1 0.00154 0.00117 -0.00173
Al2 -0.00164 -0.00246 -0.00086
Al3 -0.00102 0.00161 -0.00079
P1 -0.00032 -0.00118 -0.00030
P2 0.05917 -0.02915 0.07053
Cl1 -0.00102 -0.00289 0.00238
Cl2 0.00178 0.00052 -0.00054
Cl3 0.00012 0.00250 0.00167
Cl4 -0.00080 0.00117 0.00031
Cl5 0.00010 -0.00104 -0.00077
Cl6 -0.00007 -0.00068 -0.00006
Cl7 -0.00071 0.00123 0.00186
Cl8 0.00069 -0.00033 0.00110
Cl9 -0.00170 0.00058 -0.00117
Cl10 -0.00078 -0.00307 -0.00066
Cl11 -0.00042 -0.00035 0.00039
Cl12 0.00088 0.00125 0.00071
Cl13 0.00321 -0.00001 -0.00082
Cl14 0.00119 0.00069 -0.00190
Cl15 0.00234 -0.00139 -0.00018
Cl16 -0.00055 -0.00024 -0.00083
Cl17 -0.00218 -0.00824 0.00901
Cl18 -0.07087 0.03395 -0.08435
Cl19 -0.00258 0.00209 -0.01470
Cl20 0.01019 0.00025 0.02234
Cl21 -0.00091 -0.00172 -0.00246
Cl22 0.00074 0.00215 -0.00176
Cl23 -0.00234 0.00091 0.00203
Cl24 0.00142 0.00230 0.00067
Cl25 0.00161 -0.00160 -0.00162
Cl26 -0.00041 0.00095 -0.00062
Cl27 0.00011 0.00109 0.00005
Cl28 0.00168 0.00189 0.00104
Cl29 0.00094 0.00028 0.00011
Cl30 0.00002 -0.00007 -0.00193
Cl31 -0.00052 0.00038 0.00013
Cl32 -0.00242 -0.00037 -0.00073
Cl33 0.00102 -0.00106 -0.00042
Cl34 -0.00269 -0.00207 -0.00105
Cl35 -0.00059 -0.00136 -0.00010
Cl36 0.00147 -0.00313 -0.00089
Co1 0.00103 -0.00091 -0.00082
Co2 -0.00144 0.00415 0.00111
Cu1 -0.00088 -0.00046 0.00047
Cu2 0.00007 0.00121 0.00036
Cu3 0.00182 0.00044 0.00008
Cu4 0.00149 -0.00013 -0.00097
Cu5 -0.00067 -0.00055 0.00127
Cu6 -0.00105 0.00058 0.00128
Cu7 -0.00109 -0.00153 -0.00104
Cu8 0.00324 -0.00058 -0.00132
Cu9 0.00139 0.00384 0.00255

Cl18 moved by -0.01500 0.00000 -0.00001
B1 -0.00223 -0.00349 0.00215
B2 0.00247 0.00058 0.00188
Al1 -0.00031 0.00109 0.00027
Al2 -0.00098 -0.00107 0.00103
Al3 -0.00233 0.00085 -0.00039
P1 0.00162 -0.00165 -0.00026
P2 -0.05920 0.02827 -0.07270
Cl1 -0.00120 -0.00273 0.00263
Cl2 0.00159 0.00066 -0.00088
Cl3 -0.00117 0.00318 0.00196
Cl4 -0.00108 0.00089 0.00021
Cl5 0.00041 -0.00121 -0.00109
Cl6 -0.00009 -0.00021 -0.00108
Cl7 0.00032 0.00096 0.00058
Cl8 0.00111 -0.00009 0.00090
Cl9 -0.00165 0.00016 -0.00143
Cl10 -0.00114 -0.00296 -0.00148
Cl11 -0.00095 -0.00244 -0.00074
Cl12 0.00006 0.00131 0.00082
Cl13 0.00097 0.00010 0.00023
Cl14 0.00095 0.00096 -0.00221
Cl15 0.00145 -0.00232 -0.00055
Cl16 0.00031 0.00048 -0.00058
Cl17 0.00136 0.00892 -0.00751
Cl18 0.06998 -0.03493 0.08667
Cl19 0.00316 -0.00370 0.01483
Cl20 -0.00913 0.00054 -0.02072
Cl21 -0.00092 -0.00240 -0.00258
Cl22 0.00095 0.00232 -0.00157
Cl23 -0.00233 0.00087 0.00201
Cl24 0.00158 0.00201 0.00020
Cl25 0.00170 -0.00130 -0.00186
Cl26 0.00018 0.00101 -0.00077
Cl27 0.00069 0.00159 0.00034
Cl28 0.00219 0.00196 0.00080
Cl29 0.00001 0.00084 -0.00038
Cl30 0.00012 -0.00045 -0.00138
Cl31 -0.00057 0.00046 0.00040
Cl32 -0.00271 -0.00035 -0.00089
Cl33 -0.00289 -0.00125 -0.00043
Cl34 -0.00272 -0.00214 -0.00110
Cl35 -0.00104 -0.00133 0.00032
Cl36 -0.00339 0.00028 0.00051
Co1 0.00078 -0.00047 -0.00085
Co2 -0.00084 0.00333 0.00089
Cu1 -0.00136 -0.00057 0.00075
Cu2 -0.00018 0.00115 0.00038
Cu3 0.00236 0.00036 0.00037
Cu4 0.00116 -0.00012 -0.00093
Cu5 0.00028 -0.00006 0.00157
Cu6 -0.00092 0.00042 0.00141
Cu7 -0.00098 -0.00127 -0.00090
Cu8 0.00319 -0.00048 -0.00133
Cu9 0.00133 0.00342 0.00250

Cl18 moved by 0.00569 0.01388 0.00001
B1 -0.00170 -0.00254 0.00232
B2 0.00235 -0.00077 0.00210
Al1 0.00069 0.00106 -0.00020
Al2 -0.00227 -0.00064 0.00062
Al3 -0.00047 0.00224 -0.00033
P1 0.00067 -0.00123 0.00007
P2 -0.00440 0.04752 -0.04601
Cl1 -0.00111 -0.00281 0.00249
Cl2 0.00154 0.00061 -0.00091
Cl3 -0.00040 0.00264 0.00179
Cl4 -0.00106 0.00095 0.00020
Cl5 0.00025 -0.00115 -0.00098
Cl6 -0.00021 -0.00022 -0.00092
Cl7 -0.00010 0.00116 0.00114
Cl8 0.00086 -0.00021 0.00091
Cl9 -0.00147 0.00002 -0.00135
Cl10 -0.00083 -0.00318 -0.00112
Cl11 0.00004 0.00063 0.00080
Cl12 0.00068 0.00138 0.00091
Cl13 0.00327 0.00110 -0.00075
Cl14 0.00097 0.00085 -0.00218
Cl15 0.00286 0.00044 -0.00006
Cl16 0.00005 0.00017 -0.00066
Cl17 -0.01175 0.01067 -0.01329
Cl18 0.00519 -0.05699 0.05207
Cl19 -0.00221 -0.00449 -0.00853
Cl20 0.01105 -0.00375 0.01597
Cl21 -0.00094 -0.00164 -0.00255
Cl22 0.00095 0.00227 -0.00146
Cl23 -0.00219 0.00104 0.00210
Cl24 0.00175 0.00233 0.00033
Cl25 0.00153 -0.00175 -0.00179
Cl26 -0.00046 0.00082 -0.00094
Cl27 -0.00033 0.00087 -0.00033
Cl28 0.00163 0.00181 0.00099
Cl29 0.00082 0.00045 0.00007
Cl30 0.00035 -0.00051 -0.00195
Cl31 -0.00043 0.00044 0.00025
Cl32 -0.00288 -0.00055 -0.00091
Cl33 -0.00050 -0.00039 -0.00033
Cl34 -0.00266 -0.00177 -0.00144
Cl35 -0.00089 -0.00122 0.00005
Cl36 -0.00172 -0.00059 0.00010
Co1 0.00064 -0.00141 -0.00101
Co2 -0.00093 0.00357 0.00095
Cu1 -0.00120 -0.00032 0.00081
Cu2 -0.00010 0.00112 0.00037
Cu3 0.00235 0.00063 0.00026
Cu4 0.00112 -0.00027 -0.00102
Cu5 -0.00056 -0.00044 0.00163
Cu6 -0.00091 0.00051 0.00134
Cu7 -0.00138 -0.00192 -0.00106
Cu8 0.00300 0.00014 -0.00110
Cu9 0.00144 0.00331 0.00254

Cl18 moved by -0.00569 -0.01388 -0.00001
B1 -0.00210 -0.00168 0.00212
B2 0.00208 0.00154 0.00144
Al1 0.00055 0.00119 -0.00126
Al2 -0.00042 -0.00289 -0.00041
Al3 -0.00288 0.00021 -0.00086
P1 0.00064 -0.00160 -0.00062
P2 0.00368 -0.04971 0.04538
Cl1 -0.00111 -0.00282 0.00252
Cl2 0.00182 0.00057 -0.00051
Cl3 -0.00066 0.00305 0.00184
Cl4 -0.00082 0.00112 0.00032
Cl5 0.00026 -0.00110 -0.00088
Cl6 0.00005 -0.00067 -0.00022
Cl7 -0.00029 0.00103 0.00132
Cl8 0.00093 -0.00021 0.00108
Cl9 -0.00188 0.00072 -0.00125
Cl10 -0.00109 -0.00284 -0.00102
Cl11 -0.00136 -0.00334 -0.00112
Cl12 0.00029 0.00120 0.00061
Cl13 0.00090 -0.00106 0.00015
Cl14 0.00119 0.00079 -0.00192
Cl15 0.00088 -0.00430 -0.00069
Cl16 -0.00031 0.00005 -0.00075
Cl17 0.01051 -0.00984 0.01461
Cl18 -0.00487 0.05704 -0.05162
Cl19 0.00282 0.00280 0.00860
Cl20 -0.00982 0.00468 -0.01385
Cl21 -0.00089 -0.00248 -0.00250
Cl22 0.00075 0.00219 -0.00187
Cl23 -0.00249 0.00074 0.00194
Cl24 0.00125 0.00198 0.00054
Cl25 0.00178 -0.00115 -0.00169
Cl26 0.00023 0.00114 -0.00045
Cl27 0.00113 0.00182 0.00072
Cl28 0.00224 0.00205 0.00085
Cl29 0.00010 0.00069 -0.00036
Cl30 -0.00022 0.00001 -0.00137
Cl31 -0.00067 0.00041 0.00029
Cl32 -0.00226 -0.00017 -0.00070
Cl33 -0.00146 -0.00190 -0.00051
Cl34 -0.00275 -0.00244 -0.00070
Cl35 -0.00074 -0.00147 0.00017
Cl36 -0.00026 -0.00217 -0.00044
Co1 0.00117 0.00003 -0.00066
Co2 -0.00135 0.00392 0.00104
Cu1 -0.00104 -0.00070 0.00041
Cu2 0.00000 0.00124 0.00036
Cu3 0.00184 0.00018 0.00020
Cu4 0.00153 0.00003 -0.00088
Cu5 0.00017 -0.00018 0.00120
Cu6 -0.00106 0.00049 0.00135
Cu7 -0.00068 -0.00087 -0.00089
Cu8 0.00345 -0.00123 -0.00156
Cu9 0.00127 0.00394 0.00251

Cl18 moved by 0.00583 0.00437 0.01311
B1 -0.00130 -0.00028 0.00187
B2 0.00023 0.00108 0.00160
Al1 0.00097 0.00093 -0.00124
Al2 -0.00110 -0.00225 -0.00187
Al3 -0.00152 0.00106 -0.00161
P1 -0.00043 -0.00080 0.00008
P2 0.07400 -0.05784 0.19677
Cl1 -0.00102 -0.00308 0.00217
Cl2 0.00178 0.00049 -0.00079
Cl3 0.00033 0.00226 0.00162
Cl4 -0.00080 0.00096 0.00029
Cl5 0.00014 -0.00089 -0.00083
Cl6 0.00001 -0.00068 -0.00036
Cl7 -0.00033 0.00114 0.00147
Cl8 0.00083 -0.00023 0.00109
Cl9 -0.00188 0.00069 -0.00099
Cl10 -0.00077 -0.00322 -0.00036
Cl11 -0.00003 0.00147 0.00166
Cl12 -0.00026 0.00228 0.00201
Cl13 0.00190 -0.00104 -0.00042
Cl14 0.00126 0.00070 -0.00162
Cl15 0.00247 -0.00157 0.00000
Cl16 -0.00082 -0.00043 -0.00084
Cl17 -0.00176 -0.00243 0.00073
Cl18 -0.08960 0.06726 -0.23316
Cl19 -0.00112 -0.00794 0.01174
Cl20 0.01669 -0.00317 0.02233
Cl21 -0.00098 -0.00173 -0.00253
Cl22 0.00052 0.00197 -0.00211
Cl23 -0.00239 0.00087 0.00212
Cl24 0.00146 0.00164 0.00072
Cl25 0.00180 -0.00149 -0.00118
Cl26 -0.00020 0.00121 -0.00025
Cl27 0.00038 0.00129 0.00038
Cl28 0.00167 0.00200 0.00123
Cl29 0.00151 -0.00081 0.00155
Cl30 -0.00030 -0.00080 -0.00021
Cl31 -0.00054 0.00009 0.00040
Cl32 -0.00228 -0.00049 -0.00054
Cl33 0.00074 -0.00165 -0.00060
Cl34 -0.00259 -0.00232 -0.00066
Cl35 0.00017 -0.00161 -0.00045
Cl36 -0.00046 -0.00150 0.00000
Co1 0.00142 -0.00057 -0.00057
Co2 -0.00160 0.00479 0.00134
Cu1 -0.00059 -0.00057 0.00004
Cu2 0.00009 0.00123 0.00050
Cu3 0.00138 0.00038 -0.00029
Cu4 0.00164 0.00005 -0.00108
Cu5 -0.00041 -0.00047 0.00116
Cu6 -0.00107 0.00084 0.00059
Cu7 -0.00136 -0.00124 -0.00147
Cu8 0.00279 0.00012 -0.00213
Cu9 0.00134 0.00433 0.00270

Cl18 moved by -0.00583 -0.00437 -0.01311
B1 -0.00253 -0.00396 0.00261
B2 0.00424 -0.00021 0.00194
Al1 0.00027 0.00132 -0.00024
Al2 -0.00151 -0.00131 0.00203
Al3 -0.00184 0.00142 0.00045
P1 0.00176 -0.00206 -0.00063
P2 -0.07905 0.06318 -0.21032
Cl1 -0.00120 -0.00254 0.00285
Cl2 0.00158 0.00070 -0.00064
Cl3 -0.00140 0.00344 0.00202
Cl4 -0.00107 0.00111 0.00024
Cl5 0.00036 -0.00135 -0.00103
Cl6 -0.00017 -0.00021 -0.00077
Cl7 -0.00006 0.00104 0.00099
Cl8 0.00096 -0.00018 0.00091
Cl9 -0.00149 0.00007 -0.00161
Cl10 -0.00115 -0.00280 -0.00178
Cl11 -0.00130 -0.00417 -0.00197
Cl12 0.00119 0.00030 -0.00047
Cl13 0.00234 0.00113 -0.00022
Cl14 0.00090 0.00095 -0.00250
Cl15 0.00134 -0.00213 -0.00075
Cl16 0.00058 0.00066 -0.00058
Cl17 0.00085 0.00315 0.00093
Cl18 0.09440 -0.07512 0.24767
Cl19 0.00210 0.00666 -0.01228
Cl20 -0.01643 0.00401 -0.02110
Cl21 -0.00086 -0.00240 -0.00252
Cl22 0.00119 0.00252 -0.00122
Cl23 -0.00229 0.00090 0.00191
Cl24 0.00155 0.00268 0.00013
Cl25 0.00152 -0.00141 -0.00230
Cl26 -0.00002 0.00074 -0.00115
Cl27 0.00041 0.00138 0.00001
Cl28 0.00220 0.00185 0.00061
Cl29 -0.00055 0.00192 -0.00179
Cl30 0.00043 0.00027 -0.00310
Cl31 -0.00056 0.00076 0.00015
Cl32 -0.00284 -0.00022 -0.00107
Cl33 -0.00269 -0.00069 -0.00025
Cl34 -0.00283 -0.00191 -0.00147
Cl35 -0.00183 -0.00109 0.00068
Cl36 -0.00160 -0.00126 -0.00035
Co1 0.00038 -0.00081 -0.00108
Co2 -0.00069 0.00267 0.00063
Cu1 -0.00163 -0.00044 0.00116
Cu2 -0.00020 0.00113 0.00023
Cu3 0.00278 0.00041 0.00075
Cu4 0.00103 -0.00030 -0.00082
Cu5 0.00003 -0.00014 0.00168
Cu6 -0.00091 0.00016 0.00211
Cu7 -0.00070 -0.00153 -0.00048
Cu8 0.00364 -0.00120 -0.00055
Cu9 0.00137 0.00292 0.00235

Cl19 moved by 0.01500 0.00000 0.00001
B1 -0.00150 -0.00298 0.00253
B2 0.00017 0.00118 0.00201
Al1 0.00046 0.00147 -0.00087
Al2 -0.00080 -0.00158 0.00039
Al3 -0.00115 0.00221 0.00190
P1 0.00004 -0.00072 -0.00100
P2 0.16885 -0.00743 -0.12212
Cl1 -0.00094 -0.00289 0.00254
Cl2 0.00191 0.00038 -0.00008
Cl3 -0.00022 0.00263 0.00184
Cl4 -0.00101 0.00081 0.00035
Cl5 0.00027 -0.00127 -0.00097
Cl6 -0.00003 -0.00061 -0.00021
Cl7 -0.00017 0.00116 0.00113
Cl8 0.00097 -0.00029 0.00100
Cl9 -0.00170 0.00034 -0.00135
Cl10 -0.00112 -0.00299 -0.00112
Cl11 -0.00111 -0.00153 -0.00040
Cl12 0.00051 0.00115 0.00035
Cl13 0.00202 0.00069 -0.00055
Cl14 0.00091 0.00107 -0.00246
Cl15 0.00172 -0.00134 -0.00024
Cl16 -0.00022 0.00020 -0.00074
Cl17 0.00645 -0.00607 -0.01039
Cl18 -0.00291 -0.00187 0.00036
Cl19 -0.19784 0.00783 0.14392
Cl20 0.02290 0.00634 -0.01162
Cl21 -0.00119 -0.00132 -0.00233
Cl22 0.00192 0.00403 -0.00094
Cl23 -0.00210 0.00077 0.00181
Cl24 0.00172 0.00252 0.00021
Cl25 0.00163 -0.00140 -0.00214
Cl26 -0.00085 0.00072 -0.00148
Cl27 -0.00013 0.00094 -0.00022
Cl28 0.00236 0.00183 0.00046
Cl29 0.00049 0.00048 -0.00013
Cl30 0.00098 -0.00033 -0.00283
Cl31 -0.00015 -0.00015 0.00010
Cl32 -0.00231 -0.00026 -0.00073
Cl33 0.00005 -0.00195 0.00009
Cl34 -0.00247 -0.00241 -0.00065
Cl35 0.00018 -0.00164 -0.00064
Cl36 0.00053 -0.00222 0.00065
Co1 0.00042 -0.00218 -0.00068
Co2 -0.00164 0.00302 0.00030
Cu1 -0.00153 -0.00008 0.00083
Cu2 -0.00020 0.00124 0.00043
Cu3 0.00234 0.00015 0.00082
Cu4 0.00138 0.00006 -0.00091
Cu5 -0.00005 -0.00042 0.00136
Cu6 -0.00130 0.00065 0.00186
Cu7 -0.00097 -0.00118 -0.00082
Cu8 0.00322 -0.00088 -0.00111
Cu9 0.00122 0.00415 0.00249

Cl19 moved by -0.01500 0.00000 -0.00001
B1 -0.00230 -0.00123 0.00190
B2 0.00427 -0.00034 0.00150
Al1 0.00075 0.00080 -0.00058
Al2 -0.00183 -0.00196 -0.00023
Al3 -0.00218 0.00023 -0.00309
P1 0.00127 -0.00213 0.00046
P2 -0.17791 0.00664 0.13082
Cl1 -0.00127 -0.00273 0.00247
Cl2 0.00145 0.00080 -0.00135
Cl3 -0.00084 0.00306 0.00178
Cl4 -0.00086 0.00126 0.00018
Cl5 0.00024 -0.00099 -0.00089
Cl6 -0.00013 -0.00028 -0.00093
Cl7 -0.00020 0.00102 0.00131
Cl8 0.00082 -0.00013 0.00099
Cl9 -0.00166 0.00041 -0.00125
Cl10 -0.00079 -0.00304 -0.00101
Cl11 -0.00024 -0.00127 0.00005
Cl12 0.00044 0.00142 0.00117
Cl13 0.00220 -0.00062 -0.00007
Cl14 0.00125 0.00056 -0.00164
Cl15 0.00208 -0.00238 -0.00049
Cl16 -0.00004 0.00002 -0.00067
Cl17 -0.00761 0.00711 0.01236
Cl18 0.00285 0.00121 0.00044
Cl19 0.20800 -0.00983 -0.15471
Cl20 -0.02280 -0.00599 0.01422
Cl21 -0.00065 -0.00281 -0.00272
Cl22 -0.00020 0.00048 -0.00239
Cl23 -0.00259 0.00101 0.00221
Cl24 0.00128 0.00173 0.00068
Cl25 0.00169 -0.00149 -0.00132
Cl26 0.00063 0.00127 0.00011
Cl27 0.00093 0.00175 0.00061
Cl28 0.00151 0.00202 0.00139
Cl29 0.00044 0.00066 -0.00014
Cl30 -0.00083 -0.00020 -0.00053
Cl31 -0.00094 0.00099 0.00045
Cl32 -0.00280 -0.00046 -0.00087
Cl33 -0.00199 -0.00039 -0.00090
Cl34 -0.00294 -0.00182 -0.00147
Cl35 -0.00182 -0.00105 0.00087
Cl36 -0.00253 -0.00058 -0.00098
Co1 0.00140 0.00079 -0.00094
Co2 -0.00067 0.00447 0.00167
Cu1 -0.00070 -0.00092 0.00038
Cu2 0.00010 0.00112 0.00031
Cu3 0.00183 0.00065 -0.00038
Cu4 0.00128 -0.00030 -0.00100
Cu5 -0.00034 -0.00020 0.00149
Cu6 -0.00068 0.00036 0.00083
Cu7 -0.00108 -0.00160 -0.00112
Cu8 0.00323 -0.00022 -0.00156
Cu9 0.00150 0.00311 0.00257

Cl19 moved by 0.00569 0.01388 0.00001
B1 -0.00196 -0.00272 0.00236
B2 0.00091 0.00041 0.00179
Al1 0.00030 0.00222 -0.00042
Al2 -0.00132 -0.00182 -0.00013
Al3 -0.00093 0.00167 0.00101
P1 0.00084 -0.00060 0.00001
P2 0.05884 0.02793 -0.04198
Cl1 -0.00117 -0.00295 0.00257
Cl2 0.00156 0.00052 -0.00094
Cl3 -0.00051 0.00267 0.00182
Cl4 -0.00130 0.00039 0.00022
Cl5 0.00031 -0.00176 -0.00115
Cl6 -0.00003 -0.00061 -0.00054
Cl7 0.00009 0.00097 0.00098
Cl8 0.00081 -0.00043 0.00092
Cl9 -0.00169 0.00042 -0.00125
Cl10 -0.00094 -0.00304 -0.00098
Cl11 -0.00074 -0.00145 -0.00019
Cl12 0.00051 0.00129 0.00088
Cl13 0.00209 0.00048 -0.00043
Cl14 0.00102 0.00098 -0.00224
Cl15 0.00186 -0.00165 -0.00032
Cl16 0.00002 0.00021 -0.00068
Cl17 -0.01419 0.00416 0.00924
Cl18 0.00150 -0.00560 -0.00697
Cl19 -0.06836 -0.03736 0.04819
Cl20 0.02140 0.00029 -0.00772
Cl21 -0.00104 -0.00191 -0.00242
Cl22 0.00195 0.00426 -0.00104
Cl23 -0.00241 0.00078 0.00202
Cl24 0.00089 0.00567 -0.00208
Cl25 0.00161 -0.00117 -0.00182
Cl26 0.00030 0.00358 0.00048
Cl27 0.00008 0.00110 -0.00004
Cl28 0.00204 0.00197 0.00067
Cl29 0.00042 0.00057 -0.00011
Cl30 0.00023 -0.00010 -0.00124
Cl31 -0.00073 0.00050 0.00069
Cl32 -0.00250 -0.00031 -0.00076
Cl33 -0.00061 -0.00122 -0.00019
Cl34 -0.00256 -0.00216 -0.00090
Cl35 -0.00018 -0.00149 -0.00031
Cl36 -0.00080 -0.00069 -0.00041
Co1 0.00067 -0.00055 -0.00079
Co2 -0.00100 0.00356 0.00066
Cu1 -0.00100 -0.00076 0.00083
Cu2 0.00003 0.00126 0.00042
Cu3 0.00212 0.00025 0.00043
Cu4 0.00126 -0.00013 -0.00100
Cu5 -0.00018 -0.00034 0.00137
Cu6 -0.00120 0.00075 0.00145
Cu7 -0.00098 -0.00129 -0.00098
Cu8 0.00331 -0.00054 -0.00148
Cu9 0.00137 0.00376 0.00248

Cl19 moved by -0.00569 -0.01388 -0.00001
B1 -0.00185 -0.00152 0.00209
B2 0.00354 0.00041 0.00175
Al1 0.00091 0.00005 -0.00103
Al2 -0.00133 -0.00170 0.00031
Al3 -0.00242 0.00082 -0.00225
P1 0.00045 -0.00226 -0.00058
P2 -0.05908 -0.02851 0.04075
Cl1 -0.00105 -0.00267 0.00244
Cl2 0.00181 0.00066 -0.00048
Cl3 -0.00055 0.00302 0.00180
Cl4 -0.00058 0.00169 0.00031
Cl5 0.00020 -0.00050 -0.00071
Cl6 -0.00013 -0.00028 -0.00061
Cl7 -0.00046 0.00122 0.00147
Cl8 0.00099 0.00001 0.00108
Cl9 -0.00166 0.00032 -0.00135
Cl10 -0.00098 -0.00299 -0.00116
Cl11 -0.00062 -0.00136 -0.00017
Cl12 0.00045 0.00127 0.00063
Cl13 0.00214 -0.00039 -0.00019
Cl14 0.00114 0.00066 -0.00187
Cl15 0.00195 -0.00206 -0.00042
Cl16 -0.00027 0.00002 -0.00074
Cl17 0.01320 -0.00362 -0.00767
Cl18 -0.00166 0.00505 0.00772
Cl19 0.06909 0.03479 -0.04807
Cl20 -0.02067 0.00060 0.01003
Cl21 -0.00080 -0.00220 -0.00262
Cl22 -0.00019 0.00032 -0.00226
Cl23 -0.00227 0.00101 0.00202
Cl24 0.00208 -0.00124 0.00285
Cl25 0.00171 -0.00175 -0.00166
Cl26 -0.00055 -0.00174 -0.00192
Cl27 0.00072 0.00158 0.00043
Cl28 0.00182 0.00188 0.00118
Cl29 0.00050 0.00059 -0.00019
Cl30 -0.00009 -0.00039 -0.00212
Cl31 -0.00036 0.00034 -0.00016
Cl32 -0.00263 -0.00041 -0.00086
Cl33 -0.00136 -0.00110 -0.00064
Cl34 -0.00286 -0.00206 -0.00124
Cl35 -0.00145 -0.00121 0.00054
Cl36 -0.00120 -0.00208 0.00006
Co1 0.00112 -0.00084 -0.00087
Co2 -0.00129 0.00391 0.00132
Cu1 -0.00124 -0.00025 0.00040
Cu2 -0.00013 0.00109 0.00031
Cu3 0.00207 0.00056 0.00003
Cu4 0.00140 -0.00012 -0.00090
Cu5 -0.00021 -0.00027 0.00147
Cu6 -0.00077 0.00025 0.00126
Cu7 -0.00107 -0.00151 -0.00096
Cu8 0.00314 -0.00055 -0.00115
Cu9 0.00135 0.00349 0.00257

Cl19 moved by 0.00583 0.00437 0.01311
B1 -0.00206 -0.00205 0.00248
B2 0.00265 -0.00055 0.00279
Al1 0.00102 0.00121 -0.00082
Al2 -0.00191 -0.00203 -0.00058
Al3 -0.00140 0.00188 -0.00131
P1 0.00162 0.00007 0.00041
P2 -0.04838 0.01271 0.08320
Cl1 -0.00117 -0.00290 0.00244
Cl2 0.00143 0.00058 -0.00110
Cl3 -0.00091 0.00273 0.00179
Cl4 -0.00149 -0.00023 -0.00021
Cl5 0.00019 -0.00115 -0.00088
Cl6 -0.00013 -0.00041 -0.00065
Cl7 -0.00037 0.00110 0.00144
Cl8 0.00074 -0.00031 0.00103
Cl9 -0.00152 0.00046 -0.00119
Cl10 -0.00086 -0.00307 -0.00075
Cl11 -0.00047 -0.00130 -0.00012
Cl12 0.00067 0.00147 0.00099
Cl13 0.00201 -0.00007 -0.00046
Cl14 0.00107 0.00091 -0.00215
Cl15 0.00203 -0.00198 -0.00048
Cl16 -0.00007 0.00007 -0.00077
Cl17 -0.01060 0.00210 0.00160
Cl18 -0.01344 -0.00535 0.01700
Cl19 0.05528 -0.01740 -0.09531
Cl20 0.01388 0.00374 -0.00816
Cl21 -0.00089 -0.00210 -0.00240
Cl22 0.00109 0.00276 -0.00153
Cl23 -0.00233 0.00099 0.00240
Cl24 0.00173 0.00045 0.00174
Cl25 0.00213 -0.00129 -0.00060
Cl26 0.00089 0.00382 0.00166
Cl27 0.00057 0.00143 0.00038
Cl28 0.00171 0.00179 0.00105
Cl29 0.00053 0.00055 -0.00025
Cl30 0.00014 0.00051 -0.00265
Cl31 -0.00054 0.00069 -0.00011
Cl32 -0.00286 -0.00036 -0.00118
Cl33 -0.00084 -0.00054 -0.00033
Cl34 -0.00280 -0.00170 -0.00170
Cl35 -0.00075 -0.00130 -0.00016
Cl36 -0.00070 -0.00163 -0.00004
Co1 0.00081 -0.00019 -0.00149
Co2 -0.00062 0.00409 0.00166
Cu1 -0.00101 -0.00028 0.00048
Cu2 -0.00005 0.00116 0.00029
Cu3 0.00202 0.00039 0.00010
Cu4 0.00118 -0.00031 -0.00092
Cu5 -0.00030 -0.00036 0.00121
Cu6 -0.00064 0.00003 0.00121
Cu7 -0.00122 -0.00169 -0.00108
Cu8 0.00344 -0.00043 -0.00062
Cu9 0.00148 0.00328 0.00265

Cl19 moved by -0.00583 -0.00437 -0.01311
B1 -0.00173 -0.00218 0.00197
B2 0.00180 0.00131 0.00075
Al1 0.00019 0.00107 -0.00064
Al2 -0.00074 -0.00150 0.00077
Al3 -0.00195 0.00057 0.00015
P1 -0.00031 -0.00292 -0.00097
P2 0.04650 -0.01429 -0.08461
Cl1 -0.00105 -0.00272 0.00258
Cl2 0.00194 0.00061 -0.00032
Cl3 -0.00015 0.00296 0.00184
Cl4 -0.00039 0.00230 0.00073
Cl5 0.00032 -0.00112 -0.00099
Cl6 -0.00003 -0.00048 -0.00048
Cl7 0.00000 0.00108 0.00100
Cl8 0.00105 -0.00011 0.00096
Cl9 -0.00184 0.00028 -0.00141
Cl10 -0.00106 -0.00295 -0.00139
Cl11 -0.00089 -0.00151 -0.00025
Cl12 0.00029 0.00110 0.00053
Cl13 0.00221 0.00016 -0.00016
Cl14 0.00108 0.00073 -0.00196
Cl15 0.00177 -0.00174 -0.00025
Cl16 -0.00019 0.00016 -0.00065
Cl17 0.00953 -0.00148 -0.00010
Cl18 0.01294 0.00445 -0.01573
Cl19 -0.05296 0.01641 0.09525
Cl20 -0.01257 -0.00288 0.01036
Cl21 -0.00095 -0.00202 -0.00265
Cl22 0.00063 0.00174 -0.00180
Cl23 -0.00234 0.00079 0.00164
Cl24 0.00129 0.00389 -0.00088
Cl25 0.00114 -0.00162 -0.00295
Cl26 -0.00115 -0.00198 -0.00313
Cl27 0.00021 0.00125 0.00000
Cl28 0.00216 0.00205 0.00079
Cl29 0.00040 0.00059 -0.00003
Cl30 -0.00002 -0.00104 -0.00068
Cl31 -0.00055 0.00015 0.00065
Cl32 -0.00227 -0.00035 -0.00044
Cl33 -0.00113 -0.00175 -0.00050
Cl34 -0.00261 -0.00251 -0.00044
Cl35 -0.00089 -0.00139 0.00039
Cl36 -0.00130 -0.00113 -0.00030
Co1 0.00098 -0.00121 -0.00019
Co2 -0.00165 0.00340 0.00033
Cu1 -0.00123 -0.00073 0.00075
Cu2 -0.00006 0.00121 0.00044
Cu3 0.00216 0.00041 0.00036
Cu4 0.00147 0.00006 -0.00098
Cu5 -0.00009 -0.00026 0.00162
Cu6 -0.00133 0.00098 0.00150
Cu7 -0.00084 -0.00111 -0.00086
Cu8 0.00299 -0.00067 -0.00203
Cu9 0.00124 0.00397 0.00240

Cl20 moved by 0.01500 0.00000 0.00001
B1 -0.00326 -0.00366 0.00310
B2 0.00158 0.00087 0.00149
Al1 0.00100 0.00167 -0.00039
Al2 -0.00147 -0.00191 -0.00097
Al3 -0.00178 0.00082 -0.00343
P1 -0.00238 -0.00180 0.00032
P2 0.18932 0.11188 0.06412
Cl1 -0.00130 -0.00282 0.00246
Cl2 0.00203 0.00041 -0.00073
Cl3 0.00239 0.00001 0.00303
Cl4 -0.00029 0.00210 0.00037
Cl5 0.00020 -0.00148 -0.00096
Cl6 -0.00014 -0.00049 -0.00085
Cl7 -0.00022 0.00111 0.00128
Cl8 0.00068 -0.00034 0.00086
Cl9 -0.00154 0.00040 -0.00115
Cl10 -0.00093 -0.00316 -0.00071
Cl11 -0.00054 -0.00105 0.00026
Cl12 0.00054 0.00137 0.00100
Cl13 0.00254 0.00133 -0.00165
Cl14 0.00104 0.00137 -0.00265
Cl15 0.00211 -0.00122 -0.00033
Cl16 0.00063 0.00050 -0.00060
Cl17 -0.00230 0.00228 0.00224
Cl18 0.00969 0.00705 0.01287
Cl19 0.02373 0.01284 0.00038
Cl20 -0.22244 -0.13343 -0.07755
Cl21 -0.00074 -0.00082 -0.00195
Cl22 0.00126 0.00303 -0.00148
Cl23 -0.00214 0.00103 0.00227
Cl24 0.00154 0.00267 0.00028
Cl25 0.00172 -0.00154 -0.00103
Cl26 0.00006 0.00017 -0.00015
Cl27 0.00093 0.00180 0.00081
Cl28 0.00151 0.00191 0.00149
Cl29 0.00040 0.00047 -0.00021
Cl30 0.00009 0.00000 -0.00250
Cl31 -0.00056 0.00051 0.00014
Cl32 -0.00291 -0.00020 -0.00094
Cl33 -0.00060 -0.00156 -0.00036
Cl34 -0.00262 -0.00225 -0.00078
Cl35 -0.00034 -0.00112 0.00005
Cl36 -0.00082 -0.00150 -0.00011
Co1 0.00100 -0.00221 -0.00083
Co2 -0.00100 0.00222 0.00054
Cu1 -0.00102 -0.00032 0.00076
Cu2 -0.00010 0.00101 0.00031
Cu3 0.00184 0.00022 -0.00029
Cu4 0.00094 -0.00014 -0.00089
Cu5 -0.00039 -0.00032 0.00082
Cu6 -0.00079 0.00038 0.00147
Cu7 -0.00110 -0.00159 -0.00117
Cu8 0.00334 -0.00039 -0.00083
Cu9 0.00157 0.00388 0.00274

Cl20 moved by -0.01500 0.00000 -0.00001
B1 -0.00058 -0.00053 0.00135
B2 0.00287 -0.00004 0.00204
Al1 0.00023 0.00059 -0.00108
Al2 -0.00117 -0.00163 0.00116
Al3 -0.00160 0.00168 0.00219
P1 0.00372 -0.00108 -0.00086
P2 -0.18028 -0.10439 -0.06023
Cl1 -0.00092 -0.00280 0.00256
Cl2 0.00131 0.00079 -0.00070
Cl3 -0.00347 0.00573 0.00056
Cl4 -0.00159 -0.00003 0.00015
Cl5 0.00030 -0.00076 -0.00090
Cl6 -0.00002 -0.00040 -0.00029
Cl7 -0.00017 0.00107 0.00117
Cl8 0.00111 -0.00007 0.00113
Cl9 -0.00182 0.00035 -0.00145
Cl10 -0.00098 -0.00286 -0.00144
Cl11 -0.00081 -0.00176 -0.00063
Cl12 0.00041 0.00120 0.00052
Cl13 0.00169 -0.00128 0.00105
Cl14 0.00112 0.00027 -0.00145
Cl15 0.00171 -0.00245 -0.00044
Cl16 -0.00088 -0.00027 -0.00082
Cl17 0.00123 -0.00169 -0.00066
Cl18 -0.00963 -0.00756 -0.01156
Cl19 -0.02196 -0.01387 -0.00064
Cl20 0.21277 0.12470 0.07442
Cl21 -0.00109 -0.00334 -0.00313
Cl22 0.00045 0.00146 -0.00185
Cl23 -0.00253 0.00075 0.00176
Cl24 0.00147 0.00163 0.00058
Cl25 0.00160 -0.00138 -0.00244
Cl26 -0.00030 0.00179 -0.00118
Cl27 -0.00012 0.00088 -0.00041
Cl28 0.00235 0.00194 0.00037
Cl29 0.00053 0.00067 -0.00007
Cl30 0.00005 -0.00052 -0.00083
Cl31 -0.00053 0.00034 0.00041
Cl32 -0.00222 -0.00052 -0.00066
Cl33 -0.00138 -0.00076 -0.00048
Cl34 -0.00280 -0.00197 -0.00136
Cl35 -0.00132 -0.00159 0.00018
Cl36 -0.00119 -0.00128 -0.00024
Co1 0.00079 0.00083 -0.00083
Co2 -0.00129 0.00525 0.00143
Cu1 -0.00122 -0.00070 0.00046
Cu2 -0.00001 0.00134 0.00042
Cu3 0.00233 0.00059 0.00074
Cu4 0.00173 -0.00012 -0.00101
Cu5 0.00000 -0.00029 0.00204
Cu6 -0.00119 0.00063 0.00123
Cu7 -0.00096 -0.00119 -0.00077
Cu8 0.00310 -0.00070 -0.00183
Cu9 0.00115 0.00336 0.00231

Cl20 moved by 0.00569 0.01388 0.00001
B1 -0.00299 -0.00412 0.00225
B2 0.00082 0.00104 0.00248
Al1 0.00124 0.00137 -0.00011
Al2 -0.00150 -0.00164 -0.00162
Al3 -0.00183 0.00064 -0.00265
P1 -0.00255 -0.00048 -0.00002
P2 0.17818 0.14695 0.06764
Cl1 -0.00112 -0.00292 0.00238
Cl2 0.00204 0.00040 -0.00050
Cl3 0.00037 0.00302 0.00013
Cl4 -0.00042 0.00161 0.00030
Cl5 0.00019 -0.00130 -0.00095
Cl6 -0.00028 -0.00038 -0.00105
Cl7 -0.00034 0.00113 0.00117
Cl8 0.00062 -0.00038 0.00084
Cl9 -0.00155 0.00038 -0.00104
Cl10 -0.00086 -0.00324 -0.00040
Cl11 -0.00050 -0.00119 0.00059
Cl12 0.00055 0.00132 0.00117
Cl13 0.00258 0.00184 -0.00169
Cl14 0.00105 0.00136 -0.00246
Cl15 0.00133 0.00235 -0.00244
Cl16 0.00067 0.00058 -0.00042
Cl17 0.01386 0.02326 0.01072
Cl18 0.00347 -0.00177 0.00271
Cl19 0.01496 0.00177 0.00197
Cl20 -0.20817 -0.17784 -0.07782
Cl21 -0.00061 -0.00227 -0.00264
Cl22 0.00158 0.00282 -0.00138
Cl23 -0.00188 0.00093 0.00208
Cl24 0.00152 0.00226 0.00003
Cl25 0.00166 -0.00129 -0.00098
Cl26 -0.00155 0.00223 0.00185
Cl27 0.00084 0.00176 0.00057
Cl28 0.00157 0.00191 0.00137
Cl29 0.00040 0.00053 -0.00018
Cl30 0.00007 -0.00015 -0.00212
Cl31 -0.00080 0.00067 0.00039
Cl32 -0.00284 -0.00027 -0.00084
Cl33 -0.00060 -0.00146 -0.00046
Cl34 -0.00260 -0.00203 -0.00124
Cl35 0.00036 -0.00156 -0.00058
Cl36 -0.00038 -0.00133 -0.00014
Co1 0.00024 -0.00103 -0.00044
Co2 -0.00132 0.00250 0.00033
Cu1 -0.00094 -0.00034 0.00068
Cu2 -0.00016 0.00104 0.00037
Cu3 0.00176 0.00023 -0.00033
Cu4 0.00104 -0.00027 -0.00101
Cu5 -0.00019 -0.00063 0.00133
Cu6 -0.00086 0.00042 0.00156
Cu7 -0.00112 -0.00165 -0.00104
Cu8 0.00340 -0.00039 -0.00101
Cu9 0.00162 0.00361 0.00265

Cl20 moved by -0.00569 -0.01388 -0.00001
B1 -0.00080 -0.00009 0.00216
B2 0.00366 -0.00026 0.00102
Al1 -0.00002 0.00090 -0.00135
Al2 -0.00114 -0.00191 0.00179
Al3 -0.00150 0.00181 0.00150
P1 0.00377 -0.00236 -0.00051
P2 -0.16638 -0.14115 -0.06328
Cl1 -0.00109 -0.00270 0.00262
Cl2 0.00134 0.00077 -0.00093
Cl3 -0.00137 0.00263 0.00348
Cl4 -0.00144 0.00048 0.00022
Cl5 0.00032 -0.00095 -0.00091
Cl6 0.00013 -0.00051 -0.00009
Cl7 -0.00003 0.00105 0.00128
Cl8 0.00117 -0.00004 0.00116
Cl9 -0.00181 0.00036 -0.00156
Cl10 -0.00105 -0.00278 -0.00175
Cl11 -0.00085 -0.00161 -0.00095
Cl12 0.00040 0.00125 0.00036
Cl13 0.00164 -0.00176 0.00110
Cl14 0.00111 0.00028 -0.00163
Cl15 0.00251 -0.00621 0.00179
Cl16 -0.00094 -0.00035 -0.00099
Cl17 -0.01436 -0.02143 -0.00864
Cl18 -0.00363 0.00099 -0.00188
Cl19 -0.01376 -0.00336 -0.00201
Cl20 0.19588 0.17062 0.07385
Cl21 -0.00126 -0.00181 -0.00242
Cl22 0.00013 0.00166 -0.00196
Cl23 -0.00279 0.00085 0.00196
Cl24 0.00149 0.00206 0.00083
Cl25 0.00165 -0.00160 -0.00249
Cl26 0.00134 -0.00028 -0.00328
Cl27 -0.00005 0.00091 -0.00018
Cl28 0.00230 0.00194 0.00047
Cl29 0.00053 0.00061 -0.00009
Cl30 0.00007 -0.00036 -0.00121
Cl31 -0.00029 0.00018 0.00015
Cl32 -0.00228 -0.00045 -0.00077
Cl33 -0.00139 -0.00085 -0.00038
Cl34 -0.00282 -0.00220 -0.00088
Cl35 -0.00203 -0.00112 0.00082
Cl36 -0.00164 -0.00145 -0.00020
Co1 0.00157 -0.00038 -0.00121
Co2 -0.00100 0.00501 0.00167
Cu1 -0.00130 -0.00068 0.00054
Cu2 0.00005 0.00134 0.00036
Cu3 0.00241 0.00057 0.00079
Cu4 0.00163 0.00002 -0.00090
Cu5 -0.00020 0.00001 0.00152
Cu6 -0.00112 0.00058 0.00114
Cu7 -0.00094 -0.00114 -0.00090
Cu8 0.00304 -0.00070 -0.00166
Cu9 0.00110 0.00364 0.00240

Cl20 moved by 0.00583 0.00437 0.01311
B1 -0.00292 -0.00446 0.00322
B2 0.00011 0.00141 0.00330
Al1 0.00135 0.00141 -0.00046
Al2 -0.00109 -0.00246 -0.00074
Al3 -0.00265 0.00090 -0.00250
P1 -0.00147 -0.00114 -0.00014
P2 0.16325 0.11656 0.08939
Cl1 -0.00124 -0.00287 0.00249
Cl2 0.00196 0.00045 -0.00043
Cl3 0.00205 -0.00001 0.00298
Cl4 -0.00059 0.00152 0.00029
Cl5 0.00017 -0.00129 -0.00090
Cl6 -0.00024 -0.00040 -0.00088
Cl7 -0.00046 0.00109 0.00132
Cl8 0.00061 -0.00036 0.00087
Cl9 -0.00167 0.00068 -0.00116
Cl10 -0.00106 -0.00295 -0.00108
Cl11 -0.00054 -0.00094 0.00031
Cl12 0.00028 0.00136 0.00095
Cl13 0.00176 0.00085 0.00011
Cl14 0.00097 0.00154 -0.00274
Cl15 0.00218 -0.00168 -0.00020
Cl16 0.00066 0.00062 -0.00059
Cl17 0.00769 0.01393 0.00063
Cl18 0.02291 0.00763 0.01603
Cl19 -0.00032 -0.00015 -0.00224
Cl20 -0.19356 -0.13747 -0.10658
Cl21 -0.00064 -0.00200 -0.00219
Cl22 0.00135 0.00268 -0.00147
Cl23 -0.00201 0.00094 0.00217
Cl24 0.00155 0.00231 0.00021
Cl25 0.00170 -0.00136 -0.00081
Cl26 -0.00157 0.00255 0.00234
Cl27 0.00110 0.00179 0.00071
Cl28 0.00175 0.00189 0.00130
Cl29 0.00048 0.00031 -0.00011
Cl30 0.00013 -0.00018 -0.00198
Cl31 -0.00062 0.00055 0.00024
Cl32 -0.00283 -0.00021 -0.00098
Cl33 -0.00029 -0.00175 -0.00069
Cl34 -0.00256 -0.00203 -0.00137
Cl35 0.00072 -0.00174 -0.00127
Cl36 -0.00009 -0.00130 -0.00022
Co1 0.00051 -0.00108 -0.00066
Co2 -0.00100 0.00232 0.00062
Cu1 -0.00090 -0.00040 0.00056
Cu2 -0.00014 0.00103 0.00031
Cu3 0.00176 0.00009 -0.00020
Cu4 0.00098 -0.00028 -0.00084
Cu5 -0.00026 -0.00023 0.00106
Cu6 -0.00087 0.00046 0.00140
Cu7 -0.00123 -0.00154 -0.00105
Cu8 0.00326 -0.00027 -0.00102
Cu9 0.00157 0.00367 0.00267

Cl20 moved by -0.00583 -0.00437 -0.01311
B1 -0.00088 0.00015 0.00122
B2 0.00437 -0.00061 0.00020
Al1 -0.00013 0.00085 -0.00099
Al2 -0.00155 -0.00108 0.00092
Al3 -0.00071 0.00157 0.00135
P1 0.00282 -0.00172 -0.00046
P2 -0.15379 -0.11061 -0.08823
Cl1 -0.00098 -0.00275 0.00253
Cl2 0.00141 0.00073 -0.00097
Cl3 -0.00316 0.00576 0.00064
Cl4 -0.00129 0.00055 0.00023
Cl5 0.00034 -0.00096 -0.00097
Cl6 0.00008 -0.00049 -0.00026
Cl7 0.00008 0.00109 0.00112
Cl8 0.00118 -0.00006 0.00112
Cl9 -0.00169 0.00007 -0.00145
Cl10 -0.00086 -0.00307 -0.00106
Cl11 -0.00082 -0.00187 -0.00067
Cl12 0.00067 0.00120 0.00057
Cl13 0.00246 -0.00071 -0.00075
Cl14 0.00118 0.00011 -0.00137
Cl15 0.00161 -0.00199 -0.00055
Cl16 -0.00090 -0.00038 -0.00082
Cl17 -0.00849 -0.01288 0.00089
Cl18 -0.02213 -0.00815 -0.01445
Cl19 0.00089 -0.00147 0.00220
Cl20 0.18361 0.13046 0.10588
Cl21 -0.00122 -0.00214 -0.00288
Cl22 0.00035 0.00180 -0.00187
Cl23 -0.00266 0.00084 0.00187
Cl24 0.00146 0.00200 0.00065
Cl25 0.00162 -0.00154 -0.00271
Cl26 0.00139 -0.00064 -0.00378
Cl27 -0.00031 0.00088 -0.00032
Cl28 0.00213 0.00196 0.00053
Cl29 0.00045 0.00083 -0.00017
Cl30 0.00001 -0.00034 -0.00135
Cl31 -0.00047 0.00030 0.00029
Cl32 -0.00230 -0.00050 -0.00063
Cl33 -0.00169 -0.00056 -0.00015
Cl34 -0.00286 -0.00220 -0.00076
Cl35 -0.00238 -0.00094 0.00152
Cl36 -0.00193 -0.00148 -0.00012
Co1 0.00129 -0.00030 -0.00100
Co2 -0.00128 0.00515 0.00136
Cu1 -0.00134 -0.00062 0.00066
Cu2 0.00002 0.00134 0.00042
Cu3 0.00242 0.00071 0.00067
Cu4 0.00167 0.00002 -0.00106
Cu5 -0.00012 -0.00039 0.00179
Cu6 -0.00110 0.00054 0.00130
Cu7 -0.00083 -0.00125 -0.00088
Cu8 0.00318 -0.00081 -0.00164
Cu9 0.00114 0.00358 0.00239

Cl21 moved by 0.01500 0.00000 0.00001
B1 -0.00105 -0.00243 0.00175
B2 0.00171 0.00051 0.00246
Al1 -0.00218 0.00171 -0.00044
Al2 -0.00150 -0.00125 -0.00144
Al3 -0.00105 0.00039 0.00052
P1 0.00023 -0.00085 -0.00025
P2 0.00023 -0.00052 -0.00081
Cl1 -0.00054 -0.00264 0.00240
Cl2 0.00174 0.00051 -0.00061
Cl3 -0.00018 0.00263 0.00168
Cl4 -0.00096 0.00095 0.00025
Cl5 0.00065 -0.00164 -0.00098
Cl6 0.00443 0.00074 -0.00108
Cl7 0.00637 0.00345 0.00567
Cl8 0.00186 0.00017 0.00111
Cl9 -0.00148 -0.00024 -0.00109
Cl10 -0.00002 -0.00609 0.00167
Cl11 -0.00093 -0.00140 0.00014
Cl12 0.00061 0.00123 0.00092
Cl13 0.00203 0.00041 -0.00011
Cl14 0.00093 0.00083 -0.00194
Cl15 0.00237 -0.00142 0.00189
Cl16 -0.00019 0.00014 -0.00101
Cl17 -0.00048 0.00014 0.00085
Cl18 -0.00011 -0.00033 0.00025
Cl19 0.00001 -0.00082 0.00025
Cl20 0.00085 0.00075 0.00127
Cl21 -0.03262 0.03054 -0.01462
Cl22 0.00126 -0.00041 0.00056
Cl23 0.00008 -0.00176 -0.00125
Cl24 0.00110 0.00391 0.00129
Cl25 0.00144 -0.00114 -0.00178
Cl26 0.00443 0.00370 -0.00324
Cl27 0.00263 0.00163 -0.00182
Cl28 0.00228 0.00197 0.00058
Cl29 0.00049 0.00060 -0.00015
Cl30 0.00010 -0.00034 -0.00164
Cl31 -0.00041 0.00038 0.00010
Cl32 -0.00246 -0.00037 -0.00059
Cl33 -0.00081 -0.00146 -0.00061
Cl34 -0.00268 -0.00199 -0.00144
Cl35 0.00006 -0.00156 -0.00056
Cl36 -0.00091 -0.00140 -0.00027
Co1 0.01282 -0.02901 -0.00570
Co2 -0.00209 0.00341 -0.00003
Cu1 -0.00140 -0.00043 0.00052
Cu2 -0.00106 0.00101 0.00031
Cu3 0.00219 0.00035 0.00025
Cu4 0.00126 -0.00008 -0.00101
Cu5 -0.00129 -0.00460 0.01505
Cu6 -0.00071 0.00036 0.00118
Cu7 -0.00089 -0.00141 -0.00018
Cu8 0.00311 -0.00053 -0.00130
Cu9 0.00073 0.00371 0.00304

Cl21 moved by -0.01500 0.00000 -0.00001
B1 -0.00276 -0.00181 0.00269
B2 0.00275 0.00027 0.00108
Al1 0.00339 0.00055 -0.00100
Al2 -0.00116 -0.00228 0.00163
Al3 -0.00225 0.00209 -0.00170
P1 0.00107 -0.00197 -0.00031
P2 -0.00095 -0.00082 -0.00036
Cl1 -0.00168 -0.00297 0.00262
Cl2 0.00163 0.00068 -0.00081
Cl3 -0.00087 0.00306 0.00195
Cl4 -0.00091 0.00111 0.00027
Cl5 -0.00014 -0.00061 -0.00088
Cl6 -0.00478 -0.00170 -0.00005
Cl7 -0.00678 -0.00129 -0.00327
Cl8 -0.00007 -0.00059 0.00089
Cl9 -0.00188 0.00098 -0.00151
Cl10 -0.00189 0.00009 -0.00381
Cl11 -0.00042 -0.00141 -0.00051
Cl12 0.00036 0.00134 0.00059
Cl13 0.00220 -0.00032 -0.00051
Cl14 0.00123 0.00081 -0.00217
Cl15 0.00144 -0.00229 -0.00258
Cl16 -0.00006 0.00009 -0.00040
Cl17 -0.00040 0.00033 0.00070
Cl18 -0.00012 -0.00027 0.00037
Cl19 0.00054 -0.00078 -0.00007
Cl20 0.00050 0.00019 0.00095
Cl21 0.03088 -0.03454 0.00948
Cl22 0.00042 0.00491 -0.00389
Cl23 -0.00474 0.00351 0.00527
Cl24 0.00193 0.00039 -0.00039
Cl25 0.00187 -0.00176 -0.00170
Cl26 -0.00448 -0.00165 0.00177
Cl27 -0.00187 0.00104 0.00226
Cl28 0.00158 0.00187 0.00127
Cl29 0.00044 0.00056 -0.00014
Cl30 0.00004 -0.00016 -0.00168
Cl31 -0.00068 0.00047 0.00043
Cl32 -0.00268 -0.00035 -0.00103
Cl33 -0.00117 -0.00084 -0.00023
Cl34 -0.00273 -0.00222 -0.00070
Cl35 -0.00172 -0.00111 0.00080
Cl36 -0.00110 -0.00136 -0.00008
Co1 -0.01140 0.02750 0.00400
Co2 -0.00018 0.00408 0.00202
Cu1 -0.00084 -0.00060 0.00071
Cu2 0.00096 0.00135 0.00043
Cu3 0.00200 0.00045 0.00021
Cu4 0.00138 -0.00018 -0.00089
Cu5 0.00121 0.00396 -0.01216
Cu6 -0.00126 0.00063 0.00153
Cu7 -0.00116 -0.00140 -0.00176
Cu8 0.00333 -0.00055 -0.00134
Cu9 0.00199 0.00353 0.00201

Cl21 moved by 0.00569 0.01388 0.00001
B1 -0.00177 -0.00175 0.00156
B2 0.00363 0.00054 0.00052
Al1 0.00089 0.00270 -0.00068
Al2 -0.00063 -0.00275 0.00311
Al3 -0.00253 -0.00038 0.00110
P1 0.00088 -0.00249 -0.00023
P2 -0.00264 -0.00256 -0.00063
Cl1 -0.00139 -0.00304 0.00258
Cl2 0.00159 0.00073 -0.00092
Cl3 -0.00087 0.00298 0.00188
Cl4 -0.00071 0.00139 0.00031
Cl5 0.00031 -0.00147 -0.00099
Cl6 0.00264 -0.00028 -0.00060
Cl7 0.00264 0.00162 0.00218
Cl8 0.00070 -0.00049 0.00105
Cl9 -0.00210 0.00147 -0.00173
Cl10 -0.00394 0.00247 -0.00577
Cl11 -0.00033 -0.00131 -0.00075
Cl12 0.00013 0.00123 0.00041
Cl13 0.00215 -0.00015 -0.00027
Cl14 0.00115 0.00062 -0.00167
Cl15 0.00236 -0.00238 0.00068
Cl16 -0.00007 0.00007 -0.00109
Cl17 -0.00042 0.00142 0.00116
Cl18 0.00021 -0.00002 0.00041
Cl19 0.00087 -0.00094 -0.00015
Cl20 0.00193 -0.00014 0.00096
Cl21 0.01615 -0.09989 -0.00694
Cl22 -0.00296 0.00497 -0.00571
Cl23 -0.00504 0.00157 0.00352
Cl24 0.00380 0.00863 0.00407
Cl25 0.00154 -0.00063 -0.00192
Cl26 0.00409 0.00262 -0.00282
Cl27 0.00206 0.00126 -0.00326
Cl28 0.00241 0.00211 0.00045
Cl29 0.00042 0.00050 -0.00010
Cl30 -0.00018 0.00040 -0.00174
Cl31 -0.00065 0.00040 0.00021
Cl32 -0.00275 -0.00035 -0.00128
Cl33 -0.00130 -0.00084 -0.00023
Cl34 -0.00277 -0.00242 -0.00044
Cl35 -0.00205 -0.00139 0.00099
Cl36 -0.00139 -0.00155 -0.00018
Co1 -0.01940 0.07829 0.01369
Co2 0.00020 0.00589 0.00228
Cu1 -0.00109 -0.00093 0.00059
Cu2 0.00065 0.00172 0.00061
Cu3 0.00196 0.00023 0.00041
Cu4 0.00153 -0.00007 -0.00076
Cu5 -0.00289 -0.00049 -0.00412
Cu6 -0.00061 0.00063 0.00050
Cu7 -0.00106 -0.00093 -0.00174
Cu8 0.00333 -0.00061 -0.00128
Cu9 0.00132 0.00384 0.00277

Cl21 moved by -0.00569 -0.01388 -0.00001
B1 -0.00204 -0.00250 0.00288
B2 0.00084 0.00025 0.00302
Al1 0.00028 -0.00042 -0.00076
Al2 -0.00203 -0.00076 -0.00292
Al3 -0.00078 0.00286 -0.00227
P1 0.00042 -0.00034 -0.00033
P2 0.00189 0.00122 -0.00056
Cl1 -0.00082 -0.00258 0.00243
Cl2 0.00178 0.00045 -0.00050
Cl3 -0.00018 0.00271 0.00174
Cl4 -0.00116 0.00068 0.00021
Cl5 0.00021 -0.00080 -0.00087
Cl6 -0.00286 -0.00061 -0.00055
Cl7 -0.00295 0.00058 0.00029
Cl8 0.00111 0.00008 0.00095
Cl9 -0.00125 -0.00073 -0.00087
Cl10 0.00199 -0.00845 0.00361
Cl11 -0.00102 -0.00150 0.00038
Cl12 0.00084 0.00133 0.00111
Cl13 0.00208 0.00024 -0.00035
Cl14 0.00100 0.00103 -0.00243
Cl15 0.00144 -0.00133 -0.00141
Cl16 -0.00019 0.00016 -0.00032
Cl17 -0.00045 -0.00092 0.00040
Cl18 -0.00043 -0.00058 0.00022
Cl19 -0.00031 -0.00065 0.00033
Cl20 -0.00054 0.00106 0.00125
Cl21 -0.02002 0.10027 0.00261
Cl22 0.00469 -0.00046 0.00239
Cl23 0.00036 0.00025 0.00057
Cl24 -0.00081 -0.00448 -0.00326
Cl25 0.00177 -0.00228 -0.00156
Cl26 -0.00422 -0.00064 0.00139
Cl27 -0.00127 0.00139 0.00367
Cl28 0.00145 0.00173 0.00139
Cl29 0.00050 0.00066 -0.00019
Cl30 0.00032 -0.00090 -0.00159
Cl31 -0.00044 0.00045 0.00032
Cl32 -0.00239 -0.00037 -0.00034
Cl33 -0.00069 -0.00146 -0.00061
Cl34 -0.00265 -0.00180 -0.00170
Cl35 0.00041 -0.00130 -0.00076
Cl36 -0.00062 -0.00122 -0.00017
Co1 0.02317 -0.08392 -0.01638
Co2 -0.00247 0.00158 -0.00027
Cu1 -0.00115 -0.00010 0.00064
Cu2 -0.00075 0.00063 0.00013
Cu3 0.00222 0.00058 0.00005
Cu4 0.00113 -0.00018 -0.00114
Cu5 0.00244 -0.00036 0.00719
Cu6 -0.00136 0.00036 0.00222
Cu7 -0.00099 -0.00188 -0.00021
Cu8 0.00312 -0.00047 -0.00135
Cu9 0.00139 0.00340 0.00229

Cl21 moved by 0.00583 0.00437 0.01311
B1 -0.00145 -0.00296 0.00019
B2 0.00310 0.00039 0.00090
Al1 -0.00137 0.00155 0.00167
Al2 -0.00115 -0.00177 -0.00041
Al3 -0.00007 0.00168 0.00123
P1 0.00060 -0.00184 0.00001
P2 -0.00185 -0.00139 -0.00092
Cl1 -0.00079 -0.00285 0.00222
Cl2 0.00161 0.00068 -0.00099
Cl3 -0.00055 0.00284 0.00177
Cl4 -0.00085 0.00116 0.00029
Cl5 0.00046 -0.00144 -0.00119
Cl6 0.00141 0.00000 -0.00146
Cl7 0.00961 0.00347 0.00817
Cl8 0.00119 -0.00012 0.00076
Cl9 -0.00163 0.00003 -0.00102
Cl10 -0.00012 -0.00483 0.00163
Cl11 -0.00076 -0.00143 -0.00004
Cl12 0.00041 0.00124 0.00083
Cl13 0.00205 0.00066 0.00005
Cl14 0.00125 0.00055 -0.00117
Cl15 0.00358 -0.00163 0.00408
Cl16 -0.00047 0.00034 0.00140
Cl17 -0.00023 0.00078 0.00096
Cl18 0.00005 -0.00027 0.00032
Cl19 0.00056 -0.00082 0.00010
Cl20 0.00165 0.00003 0.00133
Cl21 -0.01401 -0.02564 -0.09149
Cl22 0.00143 -0.00085 -0.00156
Cl23 -0.00458 0.00179 0.00195
Cl24 0.00267 0.00634 0.00110
Cl25 0.00152 -0.00142 -0.00185
Cl26 0.00110 0.00174 -0.00248
Cl27 -0.00264 -0.00075 0.00674
Cl28 0.00191 0.00194 0.00066
Cl29 0.00054 0.00064 -0.00001
Cl30 -0.00003 -0.00002 -0.00166
Cl31 -0.00060 0.00041 0.00031
Cl32 -0.00242 -0.00046 -0.00061
Cl33 -0.00125 -0.00087 -0.00016
Cl34 -0.00277 -0.00218 -0.00066
Cl35 -0.00167 -0.00135 0.00080
Cl36 -0.00117 -0.00144 -0.00014
Co1 -0.00749 0.03605 0.01141
Co2 -0.00240 0.00500 0.00047
Cu1 -0.00116 -0.00059 0.00059
Cu2 0.00014 0.00156 0.00094
Cu3 0.00205 0.00050 0.00017
Cu4 0.00177 -0.00009 -0.00128
Cu5 0.01018 -0.01635 0.05552
Cu6 -0.00083 0.00044 0.00086
Cu7 -0.00096 -0.00153 -0.00148
Cu8 0.00322 -0.00061 -0.00147
Cu9 0.00121 0.00370 0.00265

Cl21 moved by -0.00583 -0.00437 -0.01311
B1 -0.00233 -0.00130 0.00421
B2 0.00137 0.00040 0.00263
Al1 0.00253 0.00071 -0.00311
Al2 -0.00154 -0.00170 0.00053
Al3 -0.00320 0.00082 -0.00239
P1 0.00070 -0.00098 -0.00056
P2 0.00110 0.00004 -0.00028
Cl1 -0.00143 -0.00277 0.00278
Cl2 0.00176 0.00050 -0.00043
Cl3 -0.00050 0.00284 0.00185
Cl4 -0.00103 0.00090 0.00023
Cl5 0.00006 -0.00082 -0.00067
Cl6 -0.00157 -0.00088 0.00031
Cl7 -0.01022 -0.00136 -0.00591
Cl8 0.00062 -0.00030 0.00124
Cl9 -0.00172 0.00068 -0.00156
Cl10 -0.00178 -0.00120 -0.00374
Cl11 -0.00060 -0.00139 -0.00031
Cl12 0.00057 0.00132 0.00070
Cl13 0.00217 -0.00056 -0.00067
Cl14 0.00091 0.00108 -0.00292
Cl15 0.00031 -0.00207 -0.00463
Cl16 0.00020 -0.00011 -0.00274
Cl17 -0.00065 -0.00030 0.00059
Cl18 -0.00027 -0.00033 0.00031
Cl19 0.00000 -0.00077 0.00008
Cl20 -0.00025 0.00089 0.00089
Cl21 0.01271 0.02008 0.09011
Cl22 0.00024 0.00528 -0.00178
Cl23 -0.00007 0.00000 0.00212
Cl24 0.00031 -0.00208 -0.00025
Cl25 0.00179 -0.00150 -0.00163
Cl26 -0.00135 0.00021 0.00105
Cl27 0.00349 0.00345 -0.00648
Cl28 0.00194 0.00191 0.00119
Cl29 0.00038 0.00052 -0.00028
Cl30 0.00017 -0.00049 -0.00166
Cl31 -0.00049 0.00044 0.00022
Cl32 -0.00271 -0.00024 -0.00100
Cl33 -0.00074 -0.00143 -0.00068
Cl34 -0.00265 -0.00202 -0.00148
Cl35 0.00001 -0.00134 -0.00056
Cl36 -0.00083 -0.00132 -0.00021
Co1 0.00957 -0.03757 -0.01272
Co2 0.00010 0.00252 0.00153
Cu1 -0.00108 -0.00043 0.00063
Cu2 -0.00024 0.00079 -0.00020
Cu3 0.00214 0.00031 0.00028
Cu4 0.00089 -0.00016 -0.00063
Cu5 -0.01126 0.01739 -0.05662
Cu6 -0.00113 0.00055 0.00185
Cu7 -0.00110 -0.00129 -0.00047
Cu8 0.00322 -0.00046 -0.00118
Cu9 0.00150 0.00355 0.00240

Cl22 moved by 0.01500 0.00000 0.00001
B1 0.00061 -0.00144 0.00156
B2 0.00140 0.00037 0.00169
Al1 -0.00057 0.00104 -0.00039
Al2 -0.00156 -0.00141 -0.00021
Al3 -0.00110 0.00184 -0.00069
P1 -0.00042 -0.00005 0.00067
P2 -0.00097 -0.00295 0.00043
Cl1 0.00545 0.00157 0.00106
Cl2 0.00182 0.00048 -0.00102
Cl3 0.00029 0.00226 0.00145
Cl4 -0.00074 0.00002 -0.00008
Cl5 0.00040 -0.00110 -0.00099
Cl6 0.00049 -0.00048 -0.00092
Cl7 0.00027 0.00097 0.00111
Cl8 0.00119 -0.00006 0.00084
Cl9 -0.00158 0.00018 -0.00126
Cl10 -0.00075 -0.00337 -0.00082
Cl11 -0.00039 -0.00141 -0.00092
Cl12 0.00051 0.00125 0.00080
Cl13 0.00159 0.00031 -0.00008
Cl14 0.00081 0.00073 -0.00193
Cl15 0.00041 -0.00109 0.00099
Cl16 -0.00042 -0.00068 -0.00136
Cl17 0.00016 0.00185 0.00072
Cl18 -0.00022 -0.00015 -0.00007
Cl19 0.00133 -0.00009 -0.00036
Cl20 0.00109 0.00108 0.00129
Cl21 -0.00050 -0.00637 -0.00060
Cl22 -0.05976 -0.02958 -0.04936
Cl23 -0.00414 0.00102 0.00057
Cl24 0.00511 0.00358 0.00665
Cl25 0.00159 -0.00172 -0.00130
Cl26 -0.00032 0.00097 -0.00073
Cl27 0.00007 0.00115 0.00030
Cl28 0.00185 0.00184 0.00107
Cl29 0.00051 0.00082 -0.00001
Cl30 0.00006 0.00004 -0.00125
Cl31 -0.00014 0.00053 0.00035
Cl32 -0.00005 0.00030 0.00450
Cl33 -0.00073 -0.00126 -0.00036
Cl34 -0.00258 -0.00220 -0.00096
Cl35 -0.00057 -0.00134 0.00002
Cl36 -0.00048 -0.00108 0.00002
Co1 0.01137 -0.00715 0.01247
Co2 0.03616 0.03829 0.02509
Cu1 -0.00123 -0.00063 0.00057
Cu2 0.00044 0.00166 0.00188
Cu3 0.00260 0.00046 0.00007
Cu4 0.00098 -0.00020 -0.00099
Cu5 -0.00044 -0.00004 0.00065
Cu6 -0.00037 0.00037 0.00050
Cu7 -0.00102 -0.00143 -0.00103
Cu8 0.00245 -0.00106 -0.00193
Cu9 0.00003 0.00333 0.00229

Cl22 moved by -0.01500 0.00000 -0.00001
B1 -0.00443 -0.00281 0.00289
B2 0.00305 0.00042 0.00186
Al1 0.00178 0.00123 -0.00106
Al2 -0.00111 -0.00211 0.00039
Al3 -0.00223 0.00064 -0.00050
P1 0.00174 -0.00275 -0.00123
P2 0.00026 0.00165 -0.00161
Cl1 -0.00757 -0.00709 0.00395
Cl2 0.00156 0.00070 -0.00039
Cl3 -0.00135 0.00342 0.00217
Cl4 -0.00113 0.00202 0.00059
Cl5 0.00012 -0.00115 -0.00087
Cl6 -0.00065 -0.00041 -0.00023
Cl7 -0.00064 0.00121 0.00134
Cl8 0.00060 -0.00036 0.00116
Cl9 -0.00177 0.00055 -0.00134
Cl10 -0.00116 -0.00266 -0.00132
Cl11 -0.00095 -0.00140 0.00056
Cl12 0.00045 0.00132 0.00072
Cl13 0.00263 -0.00022 -0.00054
Cl14 0.00134 0.00091 -0.00218
Cl15 0.00340 -0.00267 -0.00173
Cl16 0.00017 0.00093 -0.00004
Cl17 -0.00110 -0.00144 0.00084
Cl18 -0.00001 -0.00045 0.00070
Cl19 -0.00079 -0.00152 0.00054
Cl20 0.00028 -0.00015 0.00092
Cl21 -0.00134 0.00225 -0.00451
Cl22 0.06024 0.03227 0.04488
Cl23 -0.00054 0.00075 0.00351
Cl24 -0.00214 0.00069 -0.00586
Cl25 0.00172 -0.00119 -0.00217
Cl26 0.00009 0.00099 -0.00066
Cl27 0.00072 0.00152 0.00010
Cl28 0.00200 0.00201 0.00078
Cl29 0.00042 0.00034 -0.00028
Cl30 0.00008 -0.00054 -0.00208
Cl31 -0.00095 0.00033 0.00017
Cl32 -0.00507 -0.00102 -0.00607
Cl33 -0.00126 -0.00105 -0.00048
Cl34 -0.00284 -0.00202 -0.00118
Cl35 -0.00107 -0.00135 0.00020
Cl36 -0.00152 -0.00168 -0.00037
Co1 -0.00946 0.00581 -0.01438
Co2 -0.03734 -0.02903 -0.02168
Cu1 -0.00101 -0.00040 0.00066
Cu2 -0.00053 0.00066 -0.00113
Cu3 0.00158 0.00035 0.00038
Cu4 0.00168 -0.00006 -0.00091
Cu5 0.00004 -0.00056 0.00217
Cu6 -0.00161 0.00062 0.00222
Cu7 -0.00104 -0.00137 -0.00091
Cu8 0.00399 -0.00003 -0.00072
Cu9 0.00267 0.00391 0.00275

Cl22 moved by 0.00569 0.01388 0.00001
B1 0.00106 -0.00181 -0.00004
B2 0.00210 -0.00119 0.00139
Al1 0.00038 0.00088 -0.00048
Al2 -0.00197 -0.00153 0.00071
Al3 -0.00157 0.00125 -0.00032
P1 0.00151 0.00067 -0.00054
P2 -0.00260 -0.00368 0.00116
Cl1 0.00571 -0.00008 0.00140
Cl2 0.00167 0.00046 -0.00067
Cl3 -0.00032 0.00249 0.00174
Cl4 -0.00201 0.00020 0.00041
Cl5 0.00027 -0.00093 -0.00098
Cl6 0.00035 -0.00047 -0.00084
Cl7 -0.00016 0.00101 0.00110
Cl8 0.00094 -0.00025 0.00093
Cl9 -0.00157 0.00014 -0.00129
Cl10 -0.00104 -0.00270 -0.00151
Cl11 0.00004 -0.00157 -0.00125
Cl12 0.00060 0.00129 0.00069
Cl13 0.00140 0.00065 0.00017
Cl14 0.00097 0.00050 -0.00149
Cl15 0.00121 0.00254 0.00333
Cl16 -0.00116 0.00003 -0.00048
Cl17 0.00006 0.00199 0.00068
Cl18 -0.00023 -0.00016 -0.00012
Cl19 0.00227 0.00072 -0.00070
Cl20 0.00155 0.00098 0.00123
Cl21 -0.00322 0.00004 -0.00520
Cl22 -0.05194 -0.08133 -0.01561
Cl23 -0.00291 0.00006 0.00013
Cl24 0.00420 0.00199 0.00461
Cl25 0.00159 -0.00153 -0.00148
Cl26 -0.00013 0.00114 -0.00082
Cl27 0.00031 0.00135 0.00011
Cl28 0.00201 0.00189 0.00093
Cl29 0.00058 0.00065 0.00003
Cl30 0.00005 -0.00020 -0.00134
Cl31 -0.00035 0.00043 0.00040
Cl32 -0.00165 -0.00122 0.00118
Cl33 -0.00123 0.00038 -0.00011
Cl34 -0.00277 -0.00171 -0.00137
Cl35 -0.00092 -0.00116 0.00020
Cl36 -0.00052 -0.00090 0.00007
Co1 -0.00431 0.01874 -0.02408
Co2 0.04750 0.05691 0.03426
Cu1 -0.00120 -0.00067 0.00062
Cu2 0.00032 0.00173 0.00152
Cu3 0.00240 0.00081 0.00060
Cu4 0.00139 -0.00017 -0.00119
Cu5 -0.00015 -0.00040 0.00194
Cu6 -0.00059 0.00055 0.00084
Cu7 -0.00105 -0.00145 -0.00085
Cu8 0.00293 -0.00066 -0.00176
Cu9 0.00017 0.00329 0.00216

Cl22 moved by -0.00569 -0.01388 -0.00001
B1 -0.00486 -0.00243 0.00448
B2 0.00235 0.00201 0.00216
Al1 0.00083 0.00139 -0.00097
Al2 -0.00069 -0.00199 -0.00054
Al3 -0.00176 0.00122 -0.00088
P1 -0.00022 -0.00350 -0.00002
P2 0.00194 0.00238 -0.00237
Cl1 -0.00780 -0.00551 0.00363
Cl2 0.00170 0.00072 -0.00075
Cl3 -0.00074 0.00320 0.00189
Cl4 0.00015 0.00187 0.00011
Cl5 0.00025 -0.00133 -0.00088
Cl6 -0.00050 -0.00042 -0.00031
Cl7 -0.00021 0.00117 0.00135
Cl8 0.00085 -0.00017 0.00107
Cl9 -0.00178 0.00060 -0.00131
Cl10 -0.00087 -0.00333 -0.00062
Cl11 -0.00140 -0.00124 0.00089
Cl12 0.00037 0.00128 0.00083
Cl13 0.00282 -0.00057 -0.00079
Cl14 0.00118 0.00114 -0.00262
Cl15 0.00261 -0.00616 -0.00400
Cl16 0.00090 0.00020 -0.00094
Cl17 -0.00098 -0.00156 0.00088
Cl18 0.00000 -0.00043 0.00074
Cl19 -0.00181 -0.00242 0.00088
Cl20 -0.00020 -0.00005 0.00098
Cl21 0.00135 -0.00416 0.00011
Cl22 0.05092 0.08367 0.00995
Cl23 -0.00180 0.00171 0.00393
Cl24 -0.00118 0.00234 -0.00372
Cl25 0.00172 -0.00138 -0.00200
Cl26 -0.00010 0.00082 -0.00057
Cl27 0.00048 0.00133 0.00028
Cl28 0.00185 0.00196 0.00092
Cl29 0.00034 0.00051 -0.00032
Cl30 0.00009 -0.00030 -0.00200
Cl31 -0.00074 0.00042 0.00012
Cl32 -0.00354 0.00048 -0.00286
Cl33 -0.00074 -0.00273 -0.00073
Cl34 -0.00264 -0.00251 -0.00077
Cl35 -0.00071 -0.00153 0.00002
Cl36 -0.00149 -0.00187 -0.00042
Co1 0.00589 -0.02036 0.02221
Co2 -0.04683 -0.04705 -0.02975
Cu1 -0.00104 -0.00036 0.00061
Cu2 -0.00041 0.00061 -0.00077
Cu3 0.00178 -0.00001 -0.00014
Cu4 0.00126 -0.00008 -0.00071
Cu5 -0.00025 -0.00020 0.00089
Cu6 -0.00138 0.00044 0.00187
Cu7 -0.00101 -0.00135 -0.00109
Cu8 0.00352 -0.00043 -0.00087
Cu9 0.00253 0.00395 0.00289

Cl22 moved by 0.00583 0.00437 0.01311
B1 0.00128 -0.00238 -0.00006
B2 0.00130 0.00100 0.00150
Al1 -0.00032 0.00136 -0.00032
Al2 -0.00022 -0.00168 -0.00149
Al3 -0.00104 0.00262 -0.00104
P1 0.00089 -0.00070 0.00139
P2 -0.00158 -0.00251 0.00142
Cl1 0.00364 -0.00056 -0.00045
Cl2 0.00156 0.00071 -0.00174
Cl3 -0.00022 0.00253 0.00147
Cl4 -0.00165 0.00065 0.00030
Cl5 0.00037 -0.00120 -0.00097
Cl6 0.00047 -0.00050 -0.00104
Cl7 0.00025 0.00091 0.00120
Cl8 0.00088 -0.00032 0.00082
Cl9 -0.00177 0.00046 -0.00099
Cl10 -0.00085 -0.00347 -0.00025
Cl11 -0.00222 -0.00151 0.00180
Cl12 0.00019 0.00119 0.00094
Cl13 0.00134 0.00101 0.00022
Cl14 0.00088 0.00061 -0.00145
Cl15 0.00109 0.00299 0.00197
Cl16 -0.00130 0.00018 -0.00027
Cl17 -0.00019 0.00123 0.00085
Cl18 -0.00026 0.00001 -0.00041
Cl19 0.00182 0.00018 -0.00053
Cl20 0.00123 0.00100 0.00125
Cl21 0.00043 -0.00719 -0.00204
Cl22 -0.07377 -0.02965 -0.10091
Cl23 -0.00608 -0.00065 0.00899
Cl24 0.00802 0.00385 0.00809
Cl25 0.00167 -0.00201 -0.00110
Cl26 -0.00032 0.00071 -0.00061
Cl27 0.00003 0.00084 0.00037
Cl28 0.00183 0.00173 0.00123
Cl29 0.00047 0.00093 0.00021
Cl30 0.00012 0.00027 -0.00102
Cl31 -0.00010 0.00056 0.00027
Cl32 0.00332 0.00036 0.00698
Cl33 -0.00067 -0.00167 -0.00045
Cl34 -0.00268 -0.00237 -0.00026
Cl35 -0.00059 -0.00139 0.00010
Cl36 -0.00067 -0.00135 -0.00005
Co1 0.01645 -0.01816 0.03916
Co2 0.04290 0.04901 0.03699
Cu1 -0.00121 -0.00072 0.00039
Cu2 0.00136 0.00207 0.00228
Cu3 0.00264 0.00042 0.00012
Cu4 0.00148 -0.00023 -0.00124
Cu5 -0.00049 0.00022 0.00059
Cu6 -0.00053 0.00025 0.00005
Cu7 -0.00134 -0.00166 -0.00252
Cu8 0.00186 -0.00141 -0.00234
Cu9 0.00029 0.00343 0.00261

Cl22 moved by -0.00583 -0.00437 -0.01311
B1 -0.00506 -0.00187 0.00451
B2 0.00316 -0.00022 0.00205
Al1 0.00154 0.00091 -0.00114
Al2 -0.00245 -0.00184 0.00167
Al3 -0.00228 -0.00014 -0.00016
P1 0.00042 -0.00212 -0.00195
P2 0.00087 0.00116 -0.00261
Cl1 -0.00588 -0.00508 0.00544
Cl2 0.00181 0.00047 0.00032
Cl3 -0.00083 0.00316 0.00215
Cl4 -0.00023 0.00142 0.00022
Cl5 0.00014 -0.00106 -0.00089
Cl6 -0.00063 -0.00038 -0.00011
Cl7 -0.00062 0.00128 0.00125
Cl8 0.00092 -0.00010 0.00118
Cl9 -0.00158 0.00027 -0.00161
Cl10 -0.00107 -0.00256 -0.00188
Cl11 0.00084 -0.00131 -0.00213
Cl12 0.00078 0.00138 0.00058
Cl13 0.00288 -0.00092 -0.00084
Cl14 0.00127 0.00104 -0.00266
Cl15 0.00272 -0.00665 -0.00272
Cl16 0.00104 0.00005 -0.00115
Cl17 -0.00069 -0.00076 0.00071
Cl18 0.00003 -0.00061 0.00103
Cl19 -0.00130 -0.00182 0.00072
Cl20 0.00014 -0.00007 0.00096
Cl21 -0.00225 0.00304 -0.00298
Cl22 0.07319 0.02921 0.09816
Cl23 0.00145 0.00247 -0.00500
Cl24 -0.00517 0.00045 -0.00739
Cl25 0.00164 -0.00090 -0.00237
Cl26 0.00009 0.00124 -0.00078
Cl27 0.00076 0.00184 0.00002
Cl28 0.00203 0.00211 0.00062
Cl29 0.00046 0.00023 -0.00050
Cl30 0.00002 -0.00078 -0.00229
Cl31 -0.00099 0.00029 0.00025
Cl32 -0.00833 -0.00105 -0.00847
Cl33 -0.00131 -0.00063 -0.00039
Cl34 -0.00274 -0.00183 -0.00190
Cl35 -0.00105 -0.00130 0.00013
Cl36 -0.00134 -0.00142 -0.00030
Co1 -0.01556 0.01848 -0.04332
Co2 -0.04197 -0.03830 -0.03302
Cu1 -0.00104 -0.00030 0.00083
Cu2 -0.00147 0.00028 -0.00154
Cu3 0.00156 0.00039 0.00033
Cu4 0.00117 -0.00003 -0.00066
Cu5 0.00010 -0.00083 0.00225
Cu6 -0.00144 0.00074 0.00268
Cu7 -0.00072 -0.00115 0.00058
Cu8 0.00457 0.00032 -0.00030
Cu9 0.00242 0.00381 0.00244

Cl23 moved by 0.01500 0.00000 0.00001
B1 -0.00243 -0.00144 0.00224
B2 0.00285 -0.00014 0.00334
Al1 -0.00344 -0.00099 -0.00296
Al2 -0.00199 -0.00041 0.00011
Al3 -0.00010 0.00072 0.00016
P1 0.00547 0.00305 0.00291
P2 -0.00088 -0.00110 -0.00045
Cl1 0.00048 -0.00211 0.00586
Cl2 0.00226 -0.00149 0.00271
Cl3 0.00214 0.00006 0.00050
Cl4 -0.00142 0.00081 -0.00011
Cl5 0.00049 -0.00044 -0.00078
Cl6 0.00049 -0.00043 -0.00011
Cl7 0.00183 0.00127 0.00081
Cl8 0.01563 0.00588 0.00018
Cl9 -0.00110 -0.00119 -0.00182
Cl10 -0.00068 -0.00348 -0.00070
Cl11 -0.00033 -0.00162 -0.00040
Cl12 0.00054 0.00119 0.00074
Cl13 0.00230 -0.00037 -0.00043
Cl14 0.00124 0.00060 -0.00176
Cl15 0.00224 -0.00193 -0.00047
Cl16 0.00025 0.00011 -0.00070
Cl17 -0.00061 0.00023 0.00085
Cl18 -0.00012 -0.00014 0.00020
Cl19 0.00052 -0.00097 0.00005
Cl20 0.00088 0.00088 0.00125
Cl21 0.00149 -0.00594 -0.00486
Cl22 -0.00093 0.00238 -0.00524
Cl23 -0.11594 0.00436 0.00165
Cl24 0.00830 0.00494 -0.00083
Cl25 0.00146 -0.00130 -0.00187
Cl26 -0.00048 0.00219 -0.00065
Cl27 0.00021 -0.00045 0.00059
Cl28 0.00167 0.00215 0.00098
Cl29 0.00360 0.00161 0.00434
Cl30 -0.00030 0.00083 -0.00147
Cl31 -0.00052 0.00040 0.00048
Cl32 -0.00280 -0.00027 -0.00077
Cl33 -0.00117 -0.00077 -0.00050
Cl34 -0.00136 -0.00015 -0.00452
Cl35 -0.00056 -0.00128 -0.00047
Cl36 -0.00106 -0.00133 -0.00032
Co1 0.04525 -0.00543 -0.03091
Co2 0.00102 0.00468 0.00059
Cu1 -0.00109 -0.00093 0.00067
Cu2 0.02322 -0.00393 0.01432
Cu3 0.00206 0.00035 0.00018
Cu4 0.00141 -0.00035 -0.00109
Cu5 -0.00027 -0.00065 0.00074
Cu6 0.00237 0.00234 0.00250
Cu7 0.00294 -0.00326 0.01335
Cu8 0.00413 -0.00019 -0.00061
Cu9 0.00084 0.00346 0.00248

Cl23 moved by -0.01500 0.00000 -0.00001
B1 -0.00137 -0.00281 0.00222
B2 0.00158 0.00093 0.00019
Al1 0.00464 0.00323 0.00145
Al2 -0.00068 -0.00310 0.00007
Al3 -0.00322 0.00175 -0.00135
P1 -0.00403 -0.00603 -0.00333
P2 0.00016 -0.00023 -0.00073
Cl1 -0.00267 -0.00350 -0.00079
Cl2 0.00111 0.00265 -0.00409
Cl3 -0.00320 0.00562 0.00311
Cl4 -0.00046 0.00130 0.00062
Cl5 0.00003 -0.00180 -0.00107
Cl6 -0.00065 -0.00046 -0.00103
Cl7 -0.00218 0.00092 0.00163
Cl8 -0.01340 -0.00612 0.00174
Cl9 -0.00224 0.00190 -0.00079
Cl10 -0.00123 -0.00254 -0.00144
Cl11 -0.00102 -0.00119 0.00004
Cl12 0.00043 0.00138 0.00077
Cl13 0.00193 0.00046 -0.00020
Cl14 0.00091 0.00104 -0.00236
Cl15 0.00156 -0.00178 -0.00027
Cl16 -0.00050 0.00012 -0.00072
Cl17 -0.00027 0.00023 0.00070
Cl18 -0.00011 -0.00046 0.00042
Cl19 0.00003 -0.00062 0.00014
Cl20 0.00049 0.00005 0.00096
Cl21 -0.00333 0.00185 -0.00015
Cl22 0.00266 0.00212 0.00186
Cl23 0.11085 -0.00287 -0.00147
Cl24 -0.00550 -0.00072 0.00180
Cl25 0.00185 -0.00161 -0.00161
Cl26 0.00024 -0.00024 -0.00074
Cl27 0.00060 0.00313 -0.00021
Cl28 0.00219 0.00170 0.00087
Cl29 -0.00277 -0.00046 -0.00470
Cl30 0.00045 -0.00134 -0.00185
Cl31 -0.00057 0.00045 0.00005
Cl32 -0.00234 -0.00045 -0.00086
Cl33 -0.00081 -0.00154 -0.00034
Cl34 -0.00406 -0.00408 0.00245
Cl35 -0.00108 -0.00141 0.00070
Cl36 -0.00094 -0.00143 -0.00003
Co1 -0.04588 0.00437 0.03158
Co2 -0.00330 0.00280 0.00141
Cu1 -0.00116 -0.00010 0.00056
Cu2 -0.02098 0.00626 -0.01199
Cu3 0.00213 0.00045 0.00027
Cu4 0.00123 0.00010 -0.00079
Cu5 -0.00013 0.00004 0.00210
Cu6 -0.00437 -0.00137 0.00018
Cu7 -0.00480 0.00047 -0.01551
Cu8 0.00231 -0.00087 -0.00203
Cu9 0.00187 0.00378 0.00257

Cl23 moved by 0.00569 0.01388 0.00001
B1 -0.00203 -0.00168 0.00208
B2 0.00263 0.00004 0.00230
Al1 -0.00094 0.00006 -0.00192
Al2 -0.00123 -0.00178 0.00025
Al3 -0.00187 -0.00022 0.00047
P1 0.00050 0.00175 -0.00076
P2 -0.00061 -0.00118 -0.00057
Cl1 0.00006 -0.00197 0.00543
Cl2 0.00161 0.00027 -0.00053
Cl3 -0.00045 0.00242 0.00164
Cl4 -0.00104 0.00067 0.00030
Cl5 0.00030 -0.00067 -0.00087
Cl6 0.00012 -0.00048 -0.00032
Cl7 0.00058 0.00116 0.00108
Cl8 0.00894 0.00248 0.00012
Cl9 -0.00193 0.00066 -0.00116
Cl10 -0.00100 -0.00297 -0.00112
Cl11 -0.00066 -0.00136 -0.00028
Cl12 0.00042 0.00130 0.00074
Cl13 0.00219 -0.00017 -0.00035
Cl14 0.00118 0.00067 -0.00184
Cl15 0.00196 -0.00191 -0.00031
Cl16 -0.00008 0.00007 -0.00069
Cl17 -0.00048 0.00032 0.00082
Cl18 -0.00010 -0.00010 0.00020
Cl19 0.00026 -0.00093 0.00026
Cl20 0.00089 0.00061 0.00116
Cl21 -0.00245 -0.00189 -0.00196
Cl22 0.00029 0.00144 -0.00443
Cl23 -0.04220 -0.01195 -0.00372
Cl24 0.00570 0.00280 -0.00035
Cl25 0.00154 -0.00092 -0.00186
Cl26 0.00049 0.00463 -0.00026
Cl27 -0.00068 0.00375 -0.00102
Cl28 0.00225 0.00221 0.00080
Cl29 0.00206 0.00003 0.00230
Cl30 0.00056 0.00248 -0.00102
Cl31 -0.00053 0.00032 0.00041
Cl32 -0.00249 -0.00036 -0.00065
Cl33 -0.00104 -0.00103 -0.00040
Cl34 -0.00152 -0.00143 -0.00307
Cl35 -0.00075 -0.00131 -0.00018
Cl36 -0.00101 -0.00134 -0.00020
Co1 0.01443 0.00069 -0.00916
Co2 -0.00014 0.00443 0.00045
Cu1 -0.00102 -0.00112 0.00059
Cu2 0.00813 -0.00242 0.00611
Cu3 0.00203 0.00032 0.00030
Cu4 0.00119 0.00024 -0.00064
Cu5 0.00018 -0.00039 0.00137
Cu6 0.00107 0.00145 0.00186
Cu7 -0.00021 -0.00168 0.00680
Cu8 0.00389 0.00041 -0.00059
Cu9 0.00099 0.00359 0.00238

Cl23 moved by -0.00569 -0.01388 -0.00001
B1 -0.00177 -0.00256 0.00237
B2 0.00181 0.00075 0.00125
Al1 0.00214 0.00220 0.00046
Al2 -0.00144 -0.00174 -0.00007
Al3 -0.00144 0.00270 -0.00165
P1 0.00077 -0.00455 0.00017
P2 -0.00010 -0.00015 -0.00061
Cl1 -0.00227 -0.00364 -0.00037
Cl2 0.00176 0.00092 -0.00089
Cl3 -0.00061 0.00327 0.00199
Cl4 -0.00083 0.00138 0.00023
Cl5 0.00022 -0.00158 -0.00099
Cl6 -0.00027 -0.00041 -0.00083
Cl7 -0.00095 0.00102 0.00137
Cl8 -0.00701 -0.00288 0.00185
Cl9 -0.00141 0.00007 -0.00144
Cl10 -0.00092 -0.00305 -0.00102
Cl11 -0.00070 -0.00146 -0.00009
Cl12 0.00055 0.00126 0.00078
Cl13 0.00204 0.00026 -0.00027
Cl14 0.00097 0.00097 -0.00227
Cl15 0.00184 -0.00180 -0.00043
Cl16 -0.00017 0.00016 -0.00072
Cl17 -0.00041 0.00014 0.00073
Cl18 -0.00013 -0.00050 0.00042
Cl19 0.00029 -0.00066 -0.00008
Cl20 0.00048 0.00032 0.00106
Cl21 0.00060 -0.00225 -0.00312
Cl22 0.00141 0.00307 0.00108
Cl23 0.03717 0.01361 0.00755
Cl24 -0.00277 0.00149 0.00127
Cl25 0.00177 -0.00199 -0.00162
Cl26 -0.00070 -0.00253 -0.00109
Cl27 0.00144 -0.00105 0.00138
Cl28 0.00161 0.00164 0.00105
Cl29 -0.00116 0.00114 -0.00261
Cl30 -0.00045 -0.00310 -0.00233
Cl31 -0.00056 0.00053 0.00011
Cl32 -0.00266 -0.00037 -0.00097
Cl33 -0.00094 -0.00127 -0.00044
Cl34 -0.00391 -0.00278 0.00095
Cl35 -0.00088 -0.00138 0.00040
Cl36 -0.00099 -0.00142 -0.00015
Co1 -0.01245 -0.00192 0.00736
Co2 -0.00213 0.00305 0.00154
Cu1 -0.00123 0.00010 0.00063
Cu2 -0.00814 0.00454 -0.00527
Cu3 0.00216 0.00049 0.00015
Cu4 0.00145 -0.00049 -0.00126
Cu5 -0.00057 -0.00022 0.00146
Cu6 -0.00304 -0.00044 0.00084
Cu7 -0.00170 -0.00103 -0.00850
Cu8 0.00255 -0.00149 -0.00206
Cu9 0.00171 0.00365 0.00268

Cl23 moved by 0.00583 0.00437 0.01311
B1 -0.00146 -0.00170 0.00164
B2 0.00035 0.00170 -0.00116
Al1 -0.00056 -0.00005 -0.00103
Al2 -0.00089 -0.00236 0.00023
Al3 -0.00056 0.00143 0.00149
P1 0.00573 0.00201 0.00126
P2 -0.00082 -0.00050 -0.00120
Cl1 0.00274 -0.00035 0.00854
Cl2 0.00190 -0.00081 0.00144
Cl3 0.00142 0.00051 0.00097
Cl4 -0.00131 0.00090 0.00016
Cl5 0.00023 -0.00058 -0.00099
Cl6 0.00003 -0.00026 -0.00055
Cl7 0.00046 0.00117 0.00087
Cl8 0.00613 0.00138 0.00051
Cl9 -0.00210 0.00132 -0.00116
Cl10 -0.00106 -0.00286 -0.00138
Cl11 -0.00083 -0.00135 -0.00002
Cl12 0.00035 0.00136 0.00077
Cl13 0.00204 0.00001 -0.00024
Cl14 0.00117 0.00061 -0.00160
Cl15 0.00162 -0.00158 0.00009
Cl16 -0.00036 0.00008 -0.00062
Cl17 -0.00026 -0.00008 0.00075
Cl18 -0.00010 -0.00012 0.00032
Cl19 0.00016 -0.00082 0.00056
Cl20 0.00102 0.00059 0.00122
Cl21 -0.00360 -0.00048 -0.00267
Cl22 -0.00111 0.00071 0.00455
Cl23 -0.04427 -0.00779 -0.10109
Cl24 0.00287 0.00214 -0.00174
Cl25 0.00155 -0.00151 -0.00201
Cl26 0.00005 0.00327 -0.00132
Cl27 0.00076 -0.00184 0.00022
Cl28 0.00201 0.00209 0.00074
Cl29 0.00164 0.00067 0.00630
Cl30 0.00039 0.00197 -0.00183
Cl31 -0.00038 0.00041 0.00058
Cl32 -0.00194 -0.00031 0.00019
Cl33 -0.00066 -0.00175 -0.00016
Cl34 -0.00213 -0.00377 0.00645
Cl35 -0.00139 -0.00155 0.00143
Cl36 -0.00035 -0.00107 0.00023
Co1 -0.00733 0.00245 0.01497
Co2 -0.00131 0.00293 -0.00176
Cu1 -0.00091 -0.00104 0.00063
Cu2 0.01796 -0.00260 0.01570
Cu3 0.00199 0.00029 0.00026
Cu4 0.00090 0.00041 0.00038
Cu5 -0.00017 -0.00065 0.00208
Cu6 0.00183 0.00264 0.00138
Cu7 0.01384 0.00037 0.04331
Cu8 0.00435 0.00110 0.00028
Cu9 0.00040 0.00328 0.00202

Cl23 moved by -0.00583 -0.00437 -0.01311
B1 -0.00234 -0.00255 0.00279
B2 0.00411 -0.00091 0.00471
Al1 0.00179 0.00233 -0.00041
Al2 -0.00177 -0.00115 -0.00005
Al3 -0.00278 0.00104 -0.00267
P1 -0.00432 -0.00495 -0.00179
P2 0.00011 -0.00083 0.00002
Cl1 -0.00483 -0.00517 -0.00332
Cl2 0.00145 0.00199 -0.00285
Cl3 -0.00246 0.00516 0.00264
Cl4 -0.00057 0.00120 0.00036
Cl5 0.00029 -0.00169 -0.00087
Cl6 -0.00019 -0.00062 -0.00060
Cl7 -0.00084 0.00101 0.00158
Cl8 -0.00434 -0.00182 0.00148
Cl9 -0.00124 -0.00060 -0.00144
Cl10 -0.00086 -0.00316 -0.00075
Cl11 -0.00052 -0.00146 -0.00034
Cl12 0.00062 0.00120 0.00075
Cl13 0.00218 0.00008 -0.00037
Cl14 0.00098 0.00104 -0.00252
Cl15 0.00218 -0.00212 -0.00083
Cl16 0.00011 0.00015 -0.00079
Cl17 -0.00062 0.00055 0.00081
Cl18 -0.00013 -0.00048 0.00030
Cl19 0.00039 -0.00077 -0.00038
Cl20 0.00034 0.00035 0.00099
Cl21 0.00174 -0.00363 -0.00242
Cl22 0.00276 0.00374 -0.00778
Cl23 0.03903 0.00991 0.10921
Cl24 0.00014 0.00217 0.00263
Cl25 0.00176 -0.00140 -0.00146
Cl26 -0.00027 -0.00127 -0.00007
Cl27 0.00003 0.00455 0.00017
Cl28 0.00185 0.00176 0.00111
Cl29 -0.00089 0.00049 -0.00682
Cl30 -0.00026 -0.00252 -0.00149
Cl31 -0.00071 0.00044 -0.00004
Cl32 -0.00320 -0.00041 -0.00182
Cl33 -0.00132 -0.00055 -0.00068
Cl34 -0.00326 -0.00040 -0.00873
Cl35 -0.00024 -0.00114 -0.00121
Cl36 -0.00165 -0.00169 -0.00058
Co1 0.00901 -0.00392 -0.01672
Co2 -0.00096 0.00454 0.00374
Cu1 -0.00134 0.00002 0.00059
Cu2 -0.01617 0.00484 -0.01405
Cu3 0.00219 0.00051 0.00019
Cu4 0.00177 -0.00068 -0.00229
Cu5 -0.00021 0.00004 0.00075
Cu6 -0.00385 -0.00168 0.00136
Cu7 -0.01709 -0.00326 -0.05010
Cu8 0.00208 -0.00223 -0.00296
Cu9 0.00229 0.00396 0.00303

Cl24 moved by 0.01500 0.00000 0.00001
B1 -0.00201 -0.00157 0.00072
B2 0.00264 0.00054 0.00228
Al1 -0.00096 0.00224 -0.00116
Al2 -0.00138 -0.00161 0.00034
Al3 -0.00125 -0.00034 -0.00047
P1 -0.00158 0.00048 0.00036
P2 -0.00018 -0.00267 0.00005
Cl1 -0.00057 -0.00266 0.00240
Cl2 0.00188 0.00037 -0.00057
Cl3 0.00210 0.00189 0.00080
Cl4 -0.00029 0.00121 0.00018
Cl5 0.00050 -0.00158 -0.00089
Cl6 0.00236 -0.00267 -0.00217
Cl7 0.00045 -0.00104 0.00205
Cl8 0.00180 0.00019 0.00108
Cl9 -0.00165 0.00028 -0.00133
Cl10 -0.00107 -0.00289 -0.00129
Cl11 -0.00062 -0.00136 -0.00019
Cl12 0.00060 0.00107 0.00059
Cl13 0.00212 -0.00001 -0.00017
Cl14 0.00142 0.00028 -0.00102
Cl15 0.00157 -0.00165 -0.00002
Cl16 0.00022 0.00025 -0.00029
Cl17 -0.00034 0.00151 -0.00012
Cl18 -0.00019 0.00000 0.00019
Cl19 0.00050 -0.00153 0.00048
Cl20 0.00072 0.00047 0.00114
Cl21 -0.00133 0.00058 -0.00189
Cl22 0.00448 0.00366 0.00382
Cl23 0.00464 0.00267 -0.00009
Cl24 -0.08005 -0.03966 0.01772
Cl25 0.00142 -0.00009 -0.00135
Cl26 -0.00013 0.00139 -0.00085
Cl27 0.00044 0.00175 0.00020
Cl28 0.00180 0.00196 0.00096
Cl29 -0.00177 -0.00033 -0.00096
Cl30 0.00207 -0.00364 -0.00340
Cl31 -0.00044 0.00037 0.00010
Cl32 -0.00232 -0.00031 -0.00028
Cl33 -0.00106 -0.00120 -0.00053
Cl34 -0.00289 -0.00201 -0.00146
Cl35 -0.00083 -0.00142 -0.00001
Cl36 -0.00114 -0.00159 -0.00028
Co1 0.05204 0.03769 0.02067
Co2 -0.00253 0.00227 0.00002
Cu1 -0.00125 0.00010 0.00066
Cu2 -0.00139 0.00056 -0.00019
Cu3 0.00205 0.00018 -0.00014
Cu4 0.00129 -0.00004 -0.00087
Cu5 0.00037 0.00020 0.00184
Cu6 0.01425 0.00618 -0.03696
Cu7 0.00103 -0.00082 -0.00077
Cu8 0.00368 -0.00127 -0.00196
Cu9 0.00080 0.00363 0.00303

Cl24 moved by -0.01500 0.00000 -0.00001
B1 -0.00180 -0.00268 0.00373
B2 0.00181 0.00024 0.00127
Al1 0.00217 0.00000 -0.00028
Al2 -0.00128 -0.00190 -0.00016
Al3 -0.00208 0.00282 -0.00072
P1 0.00292 -0.00333 -0.00094
P2 -0.00057 0.00139 -0.00121
Cl1 -0.00165 -0.00296 0.00262
Cl2 0.00149 0.00082 -0.00084
Cl3 -0.00325 0.00379 0.00285
Cl4 -0.00161 0.00084 0.00034
Cl5 0.00002 -0.00067 -0.00097
Cl6 -0.00258 0.00185 0.00107
Cl7 -0.00080 0.00323 0.00038
Cl8 0.00000 -0.00060 0.00091
Cl9 -0.00170 0.00046 -0.00127
Cl10 -0.00085 -0.00314 -0.00084
Cl11 -0.00074 -0.00145 -0.00018
Cl12 0.00036 0.00150 0.00093
Cl13 0.00211 0.00010 -0.00045
Cl14 0.00074 0.00137 -0.00310
Cl15 0.00223 -0.00207 -0.00072
Cl16 -0.00047 -0.00002 -0.00113
Cl17 -0.00053 -0.00109 0.00168
Cl18 -0.00003 -0.00060 0.00043
Cl19 0.00006 -0.00006 -0.00031
Cl20 0.00065 0.00046 0.00107
Cl21 -0.00052 -0.00476 -0.00316
Cl22 -0.00279 0.00082 -0.00711
Cl23 -0.00916 -0.00082 0.00411
Cl24 0.08130 0.04147 -0.01801
Cl25 0.00190 -0.00283 -0.00213
Cl26 -0.00010 0.00057 -0.00054
Cl27 0.00035 0.00093 0.00018
Cl28 0.00206 0.00188 0.00089
Cl29 0.00265 0.00152 0.00061
Cl30 -0.00192 0.00310 0.00004
Cl31 -0.00065 0.00048 0.00044
Cl32 -0.00282 -0.00041 -0.00134
Cl33 -0.00092 -0.00111 -0.00031
Cl34 -0.00253 -0.00220 -0.00069
Cl35 -0.00080 -0.00127 0.00024
Cl36 -0.00086 -0.00117 -0.00007
Co1 -0.04803 -0.03662 -0.02105
Co2 0.00026 0.00522 0.00197
Cu1 -0.00099 -0.00114 0.00057
Cu2 0.00128 0.00179 0.00092
Cu3 0.00214 0.00062 0.00059
Cu4 0.00136 -0.00021 -0.00103
Cu5 -0.00076 -0.00082 0.00100
Cu6 -0.01665 -0.00518 0.03954
Cu7 -0.00308 -0.00198 -0.00116
Cu8 0.00276 0.00019 -0.00069
Cu9 0.00192 0.00361 0.00201

Cl24 moved by 0.00569 0.01388 0.00001
B1 -0.00205 -0.00155 0.00069
B2 0.00270 0.00037 0.00199
Al1 0.00110 0.00142 -0.00175
Al2 -0.00095 -0.00191 0.00077
Al3 -0.00180 -0.00093 -0.00036
P1 -0.00135 0.00068 0.00038
P2 -0.00258 -0.00172 0.00149
Cl1 -0.00080 -0.00279 0.00244
Cl2 0.00186 0.00034 -0.00062
Cl3 0.00174 0.00178 0.00089
Cl4 -0.00039 0.00095 0.00023
Cl5 0.00011 -0.00072 -0.00086
Cl6 -0.00090 -0.00004 0.00011
Cl7 -0.00191 0.00318 0.00043
Cl8 0.00131 -0.00005 0.00108
Cl9 -0.00179 0.00037 -0.00133
Cl10 -0.00117 -0.00262 -0.00160
Cl11 -0.00063 -0.00137 -0.00025
Cl12 0.00018 0.00135 0.00071
Cl13 0.00214 -0.00008 -0.00019
Cl14 0.00140 0.00029 -0.00104
Cl15 0.00161 -0.00176 0.00003
Cl16 0.00015 0.00024 -0.00031
Cl17 -0.00001 0.00106 -0.00022
Cl18 -0.00001 -0.00007 -0.00038
Cl19 0.00074 0.00218 -0.00280
Cl20 0.00118 0.00037 0.00110
Cl21 0.00056 0.00488 -0.00047
Cl22 0.00356 0.00204 0.00183
Cl23 0.00293 0.00114 0.00017
Cl24 -0.06829 -0.06367 0.00083
Cl25 0.00160 0.00071 -0.00112
Cl26 0.00001 0.00149 -0.00094
Cl27 0.00077 0.00193 0.00021
Cl28 0.00202 0.00220 0.00091
Cl29 0.00031 -0.00168 -0.00322
Cl30 -0.00207 0.00208 -0.00067
Cl31 -0.00050 0.00029 0.00034
Cl32 -0.00230 -0.00043 -0.00027
Cl33 -0.00110 -0.00105 -0.00049
Cl34 -0.00281 -0.00201 -0.00138
Cl35 -0.00094 -0.00141 0.00009
Cl36 -0.00114 -0.00140 -0.00022
Co1 0.05515 0.04513 0.02337
Co2 -0.00231 0.00290 -0.00012
Cu1 -0.00110 -0.00123 0.00054
Cu2 -0.00102 0.00068 -0.00008
Cu3 0.00197 0.00031 -0.00019
Cu4 0.00142 0.00001 -0.00098
Cu5 -0.00008 -0.00003 0.00232
Cu6 0.00957 0.00581 -0.02140
Cu7 0.00014 -0.00105 -0.00079
Cu8 0.00261 -0.00020 -0.00137
Cu9 0.00116 0.00361 0.00245

Cl24 moved by -0.00569 -0.01388 -0.00001
B1 -0.00176 -0.00269 0.00375
B2 0.00175 0.00042 0.00156
Al1 0.00009 0.00086 0.00030
Al2 -0.00171 -0.00161 -0.00059
Al3 -0.00155 0.00343 -0.00083
P1 0.00268 -0.00353 -0.00096
P2 0.00188 0.00040 -0.00270
Cl1 -0.00142 -0.00283 0.00257
Cl2 0.00151 0.00085 -0.00079
Cl3 -0.00285 0.00392 0.00275
Cl4 -0.00150 0.00111 0.00030
Cl5 0.00040 -0.00154 -0.00101
Cl6 0.00074 -0.00085 -0.00127
Cl7 0.00151 -0.00097 0.00199
Cl8 0.00049 -0.00037 0.00091
Cl9 -0.00156 0.00037 -0.00127
Cl10 -0.00074 -0.00341 -0.00053
Cl11 -0.00072 -0.00144 -0.00012
Cl12 0.00079 0.00121 0.00080
Cl13 0.00208 0.00017 -0.00043
Cl14 0.00076 0.00135 -0.00307
Cl15 0.00220 -0.00195 -0.00076
Cl16 -0.00040 0.00000 -0.00111
Cl17 -0.00087 -0.00061 0.00179
Cl18 -0.00022 -0.00053 0.00101
Cl19 -0.00016 -0.00387 0.00307
Cl20 0.00019 0.00056 0.00111
Cl21 -0.00237 -0.00890 -0.00452
Cl22 -0.00188 0.00243 -0.00520
Cl23 -0.00755 0.00064 0.00387
Cl24 0.06798 0.06617 -0.00227
Cl25 0.00170 -0.00369 -0.00239
Cl26 -0.00024 0.00046 -0.00045
Cl27 0.00002 0.00074 0.00018
Cl28 0.00184 0.00165 0.00094
Cl29 0.00060 0.00288 0.00288
Cl30 0.00221 -0.00256 -0.00267
Cl31 -0.00059 0.00056 0.00019
Cl32 -0.00284 -0.00029 -0.00135
Cl33 -0.00088 -0.00125 -0.00036
Cl34 -0.00260 -0.00220 -0.00077
Cl35 -0.00070 -0.00128 0.00014
Cl36 -0.00087 -0.00136 -0.00013
Co1 -0.04979 -0.04428 -0.02331
Co2 0.00004 0.00459 0.00212
Cu1 -0.00115 0.00020 0.00068
Cu2 0.00091 0.00168 0.00081
Cu3 0.00222 0.00049 0.00065
Cu4 0.00123 -0.00026 -0.00092
Cu5 -0.00030 -0.00057 0.00051
Cu6 -0.01176 -0.00525 0.02467
Cu7 -0.00221 -0.00177 -0.00113
Cu8 0.00382 -0.00088 -0.00125
Cu9 0.00154 0.00363 0.00261

Cl24 moved by 0.00583 0.00437 0.01311
B1 -0.00203 -0.00116 -0.00030
B2 0.00249 0.00080 0.00161
Al1 -0.00032 0.00094 0.00088
Al2 -0.00067 -0.00185 0.00032
Al3 -0.00161 -0.00052 -0.00003
P1 -0.00064 -0.00031 0.00035
P2 -0.00063 0.00069 -0.00079
Cl1 -0.00062 -0.00262 0.00225
Cl2 0.00176 0.00045 -0.00090
Cl3 0.00081 0.00219 0.00130
Cl4 -0.00058 0.00103 0.00028
Cl5 0.00027 -0.00073 -0.00124
Cl6 -0.00128 0.00066 -0.00077
Cl7 0.00116 -0.00151 0.00106
Cl8 0.00127 0.00002 0.00083
Cl9 -0.00182 0.00043 -0.00129
Cl10 -0.00120 -0.00274 -0.00149
Cl11 -0.00075 -0.00128 -0.00004
Cl12 0.00008 0.00132 0.00094
Cl13 0.00210 -0.00009 -0.00006
Cl14 0.00203 -0.00003 0.00023
Cl15 0.00147 -0.00156 0.00024
Cl16 0.00043 0.00033 0.00000
Cl17 -0.00071 -0.00149 0.00265
Cl18 0.00011 -0.00033 0.00033
Cl19 0.00027 -0.00229 0.00142
Cl20 0.00072 0.00011 0.00106
Cl21 0.00017 0.00402 -0.00243
Cl22 0.00823 0.00427 0.00574
Cl23 0.00001 0.00114 -0.00071
Cl24 -0.02848 -0.03550 -0.11894
Cl25 0.00159 0.00046 -0.00123
Cl26 -0.00005 0.00138 -0.00120
Cl27 0.00057 0.00180 0.00007
Cl28 0.00203 0.00219 0.00088
Cl29 -0.00292 0.00096 0.00232
Cl30 -0.00295 0.00360 -0.00080
Cl31 -0.00061 0.00046 0.00056
Cl32 -0.00197 -0.00032 0.00021
Cl33 -0.00098 -0.00133 -0.00046
Cl34 -0.00271 -0.00216 -0.00110
Cl35 -0.00096 -0.00143 0.00019
Cl36 -0.00116 -0.00151 -0.00001
Co1 0.04645 0.03613 0.02470
Co2 -0.00340 0.00138 -0.00089
Cu1 -0.00112 -0.00150 0.00043
Cu2 -0.00056 0.00096 0.00045
Cu3 0.00200 0.00004 -0.00015
Cu4 0.00146 -0.00006 -0.00108
Cu5 0.00048 -0.00033 0.00246
Cu6 -0.01905 -0.00698 0.08007
Cu7 -0.00162 -0.00146 0.00047
Cu8 0.00216 -0.00026 -0.00060
Cu9 0.00125 0.00358 0.00222

Cl24 moved by -0.00583 -0.00437 -0.01311
B1 -0.00178 -0.00311 0.00476
B2 0.00196 -0.00001 0.00194
Al1 0.00153 0.00133 -0.00233
Al2 -0.00198 -0.00167 -0.00015
Al3 -0.00173 0.00301 -0.00116
P1 0.00194 -0.00252 -0.00090
P2 -0.00011 -0.00199 -0.00038
Cl1 -0.00159 -0.00300 0.00275
Cl2 0.00161 0.00073 -0.00052
Cl3 -0.00187 0.00350 0.00232
Cl4 -0.00130 0.00104 0.00024
Cl5 0.00024 -0.00153 -0.00062
Cl6 0.00112 -0.00154 -0.00040
Cl7 -0.00153 0.00370 0.00139
Cl8 0.00052 -0.00044 0.00117
Cl9 -0.00153 0.00031 -0.00131
Cl10 -0.00072 -0.00329 -0.00065
Cl11 -0.00061 -0.00154 -0.00032
Cl12 0.00088 0.00124 0.00058
Cl13 0.00212 0.00019 -0.00056
Cl14 0.00010 0.00168 -0.00438
Cl15 0.00234 -0.00215 -0.00098
Cl16 -0.00069 -0.00009 -0.00142
Cl17 -0.00019 0.00190 -0.00104
Cl18 -0.00033 -0.00027 0.00030
Cl19 0.00028 0.00069 -0.00125
Cl20 0.00065 0.00082 0.00115
Cl21 -0.00200 -0.00808 -0.00265
Cl22 -0.00636 0.00024 -0.00892
Cl23 -0.00471 0.00063 0.00473
Cl24 0.02654 0.03691 0.12313
Cl25 0.00171 -0.00342 -0.00226
Cl26 -0.00018 0.00058 -0.00019
Cl27 0.00021 0.00087 0.00031
Cl28 0.00183 0.00166 0.00097
Cl29 0.00396 0.00031 -0.00277
Cl30 0.00310 -0.00411 -0.00251
Cl31 -0.00048 0.00039 -0.00003
Cl32 -0.00316 -0.00039 -0.00182
Cl33 -0.00100 -0.00098 -0.00038
Cl34 -0.00270 -0.00205 -0.00105
Cl35 -0.00067 -0.00126 0.00004
Cl36 -0.00084 -0.00126 -0.00034
Co1 -0.04182 -0.03525 -0.02559
Co2 0.00110 0.00608 0.00287
Cu1 -0.00112 0.00046 0.00079
Cu2 0.00046 0.00139 0.00029
Cu3 0.00219 0.00076 0.00061
Cu4 0.00119 -0.00019 -0.00082
Cu5 -0.00087 -0.00028 0.00038
Cu6 0.01900 0.00853 -0.08139
Cu7 -0.00044 -0.00135 -0.00241
Cu8 0.00429 -0.00083 -0.00205
Cu9 0.00146 0.00367 0.00283

Cl25 moved by 0.01500 0.00000 0.00001
B1 -0.00218 -0.00177 0.00066
B2 0.00201 0.00049 0.00191
Al1 -0.00017 0.00153 -0.00062
Al2 -0.00389 -0.00113 0.00010
Al3 0.01815 -0.03344 -0.00349
P1 -0.00010 -0.00138 0.00011
P2 0.00031 -0.00113 -0.00133
Cl1 -0.00106 -0.00311 0.00279
Cl2 0.00170 0.00054 -0.00094
Cl3 0.00180 0.00168 0.00032
Cl4 -0.00094 0.00107 0.00022
Cl5 0.00068 -0.00133 -0.00090
Cl6 0.00003 -0.00055 -0.00052
Cl7 0.00004 0.00109 0.00107
Cl8 0.00105 -0.00032 0.00106
Cl9 -0.00132 -0.00004 -0.00138
Cl10 0.00532 -0.00122 -0.00145
Cl11 0.00508 0.00040 0.00408
Cl12 0.00153 0.00164 0.00092
Cl13 0.00229 -0.00079 0.00000
Cl14 0.00178 -0.00126 0.00074
Cl15 0.00173 -0.00187 -0.00020
Cl16 -0.00001 0.00008 -0.00061
Cl17 -0.00062 0.00058 0.00088
Cl18 -0.00016 -0.00041 0.00053
Cl19 0.00025 -0.00084 0.00070
Cl20 0.00074 0.00045 0.00114
Cl21 -0.00113 -0.00210 -0.00257
Cl22 0.00078 0.00220 -0.00161
Cl23 -0.00254 0.00085 0.00200
Cl24 0.00126 0.00220 0.00046
Cl25 -0.04118 0.04475 -0.00754
Cl26 -0.00034 -0.00571 0.00331
Cl27 -0.00049 0.00528 0.00107
Cl28 0.00765 -0.00457 -0.00304
Cl29 0.00037 0.00075 -0.00019
Cl30 0.00483 0.00171 -0.00211
Cl31 -0.00044 0.00042 0.00024
Cl32 -0.00141 -0.00018 -0.00318
Cl33 -0.00098 -0.00124 -0.00049
Cl34 -0.00272 -0.00215 -0.00099
Cl35 -0.00069 -0.00137 0.00007
Cl36 -0.00097 -0.00139 -0.00020
Co1 0.00129 -0.00051 -0.00092
Co2 -0.00056 0.00376 0.00062
Cu1 -0.00254 -0.00068 0.00015
Cu2 0.00003 0.00139 0.00037
Cu3 0.00174 -0.00284 0.00597
Cu4 0.00110 -0.00002 -0.00103
Cu5 -0.00019 -0.00105 0.00173
Cu6 -0.00055 0.00049 0.00138
Cu7 -0.00085 -0.00162 -0.00095
Cu8 0.00325 -0.00096 -0.00083
Cu9 0.00124 0.00363 0.00250

Cl25 moved by -0.01500 0.00000 -0.00001
B1 -0.00162 -0.00248 0.00380
B2 0.00244 0.00030 0.00164
Al1 0.00139 0.00074 -0.00083
Al2 0.00122 -0.00239 0.00009
Al3 -0.02190 0.03563 0.00230
P1 0.00141 -0.00145 -0.00068
P2 -0.00103 -0.00020 0.00015
Cl1 -0.00116 -0.00250 0.00223
Cl2 0.00167 0.00065 -0.00047
Cl3 -0.00291 0.00405 0.00335
Cl4 -0.00093 0.00100 0.00030
Cl5 -0.00017 -0.00093 -0.00096
Cl6 -0.00019 -0.00033 -0.00063
Cl7 -0.00042 0.00109 0.00137
Cl8 0.00075 -0.00010 0.00093
Cl9 -0.00203 0.00078 -0.00121
Cl10 -0.00750 -0.00490 -0.00064
Cl11 -0.00649 -0.00324 -0.00452
Cl12 -0.00057 0.00093 0.00060
Cl13 0.00193 0.00089 -0.00063
Cl14 0.00037 0.00293 -0.00485
Cl15 0.00208 -0.00185 -0.00054
Cl16 -0.00024 0.00015 -0.00080
Cl17 -0.00026 -0.00013 0.00067
Cl18 -0.00007 -0.00019 0.00010
Cl19 0.00031 -0.00075 -0.00050
Cl20 0.00063 0.00048 0.00108
Cl21 -0.00070 -0.00202 -0.00248
Cl22 0.00092 0.00228 -0.00172
Cl23 -0.00214 0.00094 0.00204
Cl24 0.00174 0.00211 0.00041
Cl25 0.04495 -0.04735 0.00407
Cl26 0.00006 0.00764 -0.00469
Cl27 0.00131 -0.00256 -0.00068
Cl28 -0.00374 0.00832 0.00483
Cl29 0.00055 0.00041 -0.00010
Cl30 -0.00451 -0.00216 -0.00122
Cl31 -0.00065 0.00043 0.00029
Cl32 -0.00377 -0.00054 0.00160
Cl33 -0.00100 -0.00106 -0.00036
Cl34 -0.00269 -0.00206 -0.00115
Cl35 -0.00095 -0.00132 0.00015
Cl36 -0.00103 -0.00138 -0.00015
Co1 0.00052 -0.00088 -0.00076
Co2 -0.00173 0.00373 0.00137
Cu1 0.00030 -0.00035 0.00106
Cu2 -0.00014 0.00098 0.00036
Cu3 0.00262 0.00367 -0.00555
Cu4 0.00155 -0.00023 -0.00087
Cu5 -0.00022 0.00044 0.00111
Cu6 -0.00142 0.00051 0.00132
Cu7 -0.00120 -0.00119 -0.00099
Cu8 0.00320 -0.00012 -0.00180
Cu9 0.00147 0.00361 0.00256

Cl25 moved by 0.00569 0.01388 0.00001
B1 -0.00094 -0.00266 0.00575
B2 0.00242 0.00018 0.00137
Al1 0.00067 0.00039 -0.00029
Al2 -0.00020 -0.00025 -0.00073
Al3 -0.02627 0.09817 0.00816
P1 0.00299 -0.00194 -0.00079
P2 -0.00038 0.00005 -0.00145
Cl1 -0.00095 -0.00206 0.00160
Cl2 0.00149 0.00077 -0.00043
Cl3 -0.00295 0.00325 0.00252
Cl4 -0.00129 0.00082 0.00021
Cl5 0.00005 -0.00100 -0.00100
Cl6 -0.00012 -0.00022 -0.00084
Cl7 0.00018 0.00123 0.00102
Cl8 0.00093 0.00010 0.00094
Cl9 -0.00171 0.00014 -0.00130
Cl10 0.00299 -0.00301 -0.00087
Cl11 0.00024 -0.00130 0.00046
Cl12 0.00009 0.00098 0.00087
Cl13 0.00165 0.00163 -0.00094
Cl14 -0.00151 0.00507 -0.00725
Cl15 0.00206 -0.00170 -0.00074
Cl16 -0.00062 -0.00002 -0.00102
Cl17 -0.00037 -0.00005 0.00076
Cl18 -0.00027 -0.00059 0.00050
Cl19 0.00031 -0.00054 0.00039
Cl20 0.00063 0.00064 0.00118
Cl21 -0.00071 -0.00137 -0.00286
Cl22 0.00058 0.00225 -0.00214
Cl23 -0.00227 0.00135 0.00174
Cl24 0.00270 0.00389 0.00140
Cl25 0.02663 -0.13126 -0.00230
Cl26 -0.00591 0.00925 -0.00718
Cl27 0.00471 0.01496 0.00426
Cl28 -0.00270 0.00362 0.00332
Cl29 0.00065 0.00111 -0.00004
Cl30 0.00375 0.00028 -0.00192
Cl31 -0.00046 0.00058 0.00015
Cl32 -0.00055 0.00037 -0.00658
Cl33 -0.00103 -0.00096 -0.00023
Cl34 -0.00286 -0.00193 -0.00090
Cl35 -0.00102 -0.00128 0.00027
Cl36 -0.00098 -0.00135 -0.00011
Co1 0.00019 -0.00225 -0.00056
Co2 -0.00082 0.00288 0.00307
Cu1 -0.00061 0.00053 0.00074
Cu2 -0.00002 0.00091 0.00052
Cu3 -0.00012 0.00164 -0.00184
Cu4 0.00156 -0.00043 -0.00096
Cu5 -0.00179 -0.00038 0.00250
Cu6 -0.00133 -0.00013 0.00134
Cu7 -0.00097 -0.00271 -0.00110
Cu8 0.00280 -0.00113 -0.00131
Cu9 0.00144 0.00349 0.00267

Cl25 moved by -0.00569 -0.01388 -0.00001
B1 -0.00286 -0.00159 -0.00127
B2 0.00203 0.00060 0.00219
Al1 0.00055 0.00187 -0.00117
Al2 -0.00251 -0.00325 0.00091
Al3 0.02564 -0.10118 -0.00999
P1 -0.00168 -0.00089 0.00023
P2 -0.00032 -0.00138 0.00027
Cl1 -0.00127 -0.00356 0.00341
Cl2 0.00188 0.00041 -0.00098
Cl3 0.00189 0.00243 0.00109
Cl4 -0.00060 0.00125 0.00031
Cl5 0.00047 -0.00126 -0.00087
Cl6 -0.00004 -0.00066 -0.00031
Cl7 -0.00055 0.00096 0.00143
Cl8 0.00086 -0.00052 0.00105
Cl9 -0.00164 0.00058 -0.00130
Cl10 -0.00497 -0.00301 -0.00126
Cl11 -0.00153 -0.00149 -0.00079
Cl12 0.00088 0.00159 0.00065
Cl13 0.00257 -0.00152 0.00032
Cl14 0.00361 -0.00334 0.00311
Cl15 0.00174 -0.00201 0.00000
Cl16 0.00036 0.00026 -0.00040
Cl17 -0.00051 0.00051 0.00079
Cl18 0.00004 -0.00001 0.00013
Cl19 0.00025 -0.00105 -0.00020
Cl20 0.00073 0.00029 0.00103
Cl21 -0.00112 -0.00274 -0.00218
Cl22 0.00112 0.00222 -0.00119
Cl23 -0.00240 0.00043 0.00231
Cl24 0.00035 0.00050 -0.00048
Cl25 -0.02597 0.13410 -0.00047
Cl26 0.00578 -0.00737 0.00587
Cl27 -0.00399 -0.01261 -0.00399
Cl28 0.00654 0.00028 -0.00146
Cl29 0.00027 0.00004 -0.00026
Cl30 -0.00352 -0.00079 -0.00140
Cl31 -0.00063 0.00027 0.00038
Cl32 -0.00461 -0.00112 0.00499
Cl33 -0.00095 -0.00134 -0.00061
Cl34 -0.00255 -0.00228 -0.00125
Cl35 -0.00061 -0.00141 -0.00005
Cl36 -0.00102 -0.00141 -0.00024
Co1 0.00161 0.00086 -0.00112
Co2 -0.00146 0.00461 -0.00108
Cu1 -0.00163 -0.00155 0.00049
Cu2 -0.00009 0.00145 0.00021
Cu3 0.00422 -0.00091 0.00216
Cu4 0.00109 0.00018 -0.00094
Cu5 0.00141 -0.00026 0.00032
Cu6 -0.00064 0.00112 0.00136
Cu7 -0.00110 -0.00008 -0.00084
Cu8 0.00365 0.00006 -0.00133
Cu9 0.00127 0.00376 0.00239

Cl25 moved by 0.00583 0.00437 0.01311
B1 -0.00169 -0.00264 0.00215
B2 0.00220 -0.00003 0.00136
Al1 0.00024 0.00114 -0.00041
Al2 -0.00277 -0.00129 0.00220
Al3 -0.00873 0.03836 0.01479
P1 0.00170 -0.00126 -0.00113
P2 -0.00011 -0.00182 -0.00337
Cl1 -0.00119 -0.00303 0.00332
Cl2 0.00171 0.00059 -0.00021
Cl3 -0.00254 0.00334 0.00278
Cl4 -0.00107 0.00088 0.00026
Cl5 0.00033 -0.00118 -0.00111
Cl6 -0.00006 -0.00041 -0.00061
Cl7 0.00010 0.00112 0.00102
Cl8 0.00105 -0.00016 0.00092
Cl9 -0.00148 0.00007 -0.00156
Cl10 0.00090 -0.00260 -0.00206
Cl11 0.00783 0.00061 0.00581
Cl12 0.00074 0.00132 0.00054
Cl13 0.00220 -0.00020 -0.00024
Cl14 0.00123 0.00087 0.00030
Cl15 0.00191 -0.00185 -0.00045
Cl16 -0.00027 0.00010 -0.00079
Cl17 -0.00059 0.00072 0.00093
Cl18 -0.00007 -0.00051 0.00098
Cl19 -0.00007 -0.00065 0.00170
Cl20 0.00130 0.00098 0.00167
Cl21 -0.00095 -0.00200 -0.00268
Cl22 0.00113 0.00232 -0.00136
Cl23 -0.00248 0.00096 0.00173
Cl24 0.00216 0.00319 0.00096
Cl25 -0.00655 -0.03017 -0.06517
Cl26 0.00222 -0.00819 0.00157
Cl27 0.00257 0.01041 0.00096
Cl28 -0.00169 0.00431 0.00099
Cl29 0.00051 0.00076 -0.00019
Cl30 0.00255 0.00049 -0.00253
Cl31 -0.00062 0.00043 0.00027
Cl32 -0.00668 -0.00312 0.00847
Cl33 -0.00102 -0.00092 -0.00033
Cl34 -0.00276 -0.00206 -0.00090
Cl35 -0.00092 -0.00126 0.00026
Cl36 -0.00086 -0.00124 -0.00009
Co1 0.00054 -0.00088 -0.00109
Co2 -0.00217 0.00434 -0.00017
Cu1 -0.00091 0.00000 0.00099
Cu2 -0.00013 0.00130 0.00041
Cu3 0.00995 -0.01162 0.02548
Cu4 0.00132 -0.00019 -0.00093
Cu5 -0.00096 -0.00035 0.00218
Cu6 -0.00106 0.00008 0.00153
Cu7 -0.00090 -0.00204 -0.00083
Cu8 0.00364 -0.00059 -0.00070
Cu9 0.00129 0.00362 0.00240

Cl25 moved by -0.00583 -0.00437 -0.01311
B1 -0.00213 -0.00158 0.00226
B2 0.00226 0.00081 0.00218
Al1 0.00098 0.00113 -0.00104
Al2 0.00007 -0.00224 -0.00201
Al3 0.00558 -0.03563 -0.01555
P1 -0.00036 -0.00158 0.00055
P2 -0.00059 0.00048 0.00213
Cl1 -0.00104 -0.00258 0.00170
Cl2 0.00166 0.00059 -0.00119
Cl3 0.00144 0.00235 0.00085
Cl4 -0.00081 0.00118 0.00026
Cl5 0.00019 -0.00108 -0.00076
Cl6 -0.00009 -0.00047 -0.00054
Cl7 -0.00048 0.00106 0.00143
Cl8 0.00075 -0.00026 0.00107
Cl9 -0.00187 0.00066 -0.00104
Cl10 -0.00281 -0.00342 -0.00007
Cl11 -0.00940 -0.00347 -0.00635
Cl12 0.00023 0.00125 0.00097
Cl13 0.00203 0.00027 -0.00038
Cl14 0.00094 0.00076 -0.00439
Cl15 0.00190 -0.00187 -0.00028
Cl16 0.00003 0.00013 -0.00062
Cl17 -0.00029 -0.00025 0.00062
Cl18 -0.00016 -0.00009 -0.00034
Cl19 0.00064 -0.00093 -0.00143
Cl20 0.00007 -0.00004 0.00057
Cl21 -0.00089 -0.00212 -0.00236
Cl22 0.00058 0.00215 -0.00196
Cl23 -0.00219 0.00083 0.00232
Cl24 0.00087 0.00117 -0.00006
Cl25 0.01018 0.02602 0.06334
Cl26 -0.00247 0.01009 -0.00298
Cl27 -0.00182 -0.00788 -0.00056
Cl28 0.00556 -0.00045 0.00088
Cl29 0.00041 0.00040 -0.00011
Cl30 -0.00237 -0.00099 -0.00082
Cl31 -0.00048 0.00042 0.00026
Cl32 0.00163 0.00245 -0.01022
Cl33 -0.00096 -0.00138 -0.00051
Cl34 -0.00265 -0.00215 -0.00125
Cl35 -0.00072 -0.00143 -0.00004
Cl36 -0.00114 -0.00152 -0.00026
Co1 0.00126 -0.00052 -0.00060
Co2 -0.00009 0.00315 0.00211
Cu1 -0.00133 -0.00102 0.00024
Cu2 0.00001 0.00106 0.00033
Cu3 -0.00619 0.01357 -0.02686
Cu4 0.00132 -0.00006 -0.00097
Cu5 0.00057 -0.00026 0.00065
Cu6 -0.00090 0.00090 0.00117
Cu7 -0.00116 -0.00076 -0.00111
Cu8 0.00281 -0.00048 -0.00192
Cu9 0.00142 0.00363 0.00265

Cl26 moved by 0.01500 0.00000 0.00001
B1 -0.00166 -0.00181 0.00172
B2 0.00196 0.00016 0.00153
Al1 -0.00140 0.00285 -0.00044
Al2 -0.00259 -0.00163 -0.00027
Al3 0.01947 -0.01199 0.04012
P1 0.00007 -0.00092 -0.00013
P2 0.00206 -0.00005 -0.00181
Cl1 -0.00059 -0.00626 0.00608
Cl2 0.00174 0.00049 -0.00072
Cl3 -0.00019 0.00273 0.00173
Cl4 -0.00093 0.00088 0.00022
Cl5 0.00516 -0.00150 -0.00163
Cl6 0.00026 -0.00070 -0.00035
Cl7 0.00066 0.00087 0.00073
Cl8 0.00206 -0.00125 0.00065
Cl9 -0.00150 0.00021 -0.00127
Cl10 -0.00057 -0.00323 -0.00086
Cl11 -0.00032 -0.00152 -0.00016
Cl12 0.00097 0.00148 0.00084
Cl13 0.00212 -0.00018 -0.00023
Cl14 0.00120 0.00056 -0.00157
Cl15 0.00169 -0.00186 -0.00022
Cl16 -0.00019 0.00003 -0.00070
Cl17 -0.00086 0.00022 0.00095
Cl18 -0.00041 -0.00055 0.00043
Cl19 -0.00047 -0.00003 0.00134
Cl20 0.00086 -0.00116 -0.00010
Cl21 0.00345 0.00056 -0.00396
Cl22 0.00064 0.00230 -0.00183
Cl23 -0.00270 0.00169 0.00210
Cl24 0.00149 0.00230 0.00047
Cl25 0.00149 -0.00770 0.00312
Cl26 -0.03620 0.01897 -0.04746
Cl27 0.00506 0.00329 0.00837
Cl28 0.00203 0.00305 -0.00595
Cl29 0.00042 0.00085 -0.00019
Cl30 -0.00011 0.00020 -0.00187
Cl31 -0.00052 0.00047 0.00035
Cl32 -0.00279 -0.00046 -0.00037
Cl33 -0.00107 -0.00109 -0.00036
Cl34 -0.00270 -0.00208 -0.00085
Cl35 -0.00078 -0.00129 0.00017
Cl36 -0.00091 -0.00126 -0.00022
Co1 0.00138 -0.00187 -0.00078
Co2 -0.00053 0.00407 0.00049
Cu1 -0.00141 -0.00128 0.00091
Cu2 0.00046 0.00159 0.00035
Cu3 0.00180 0.00070 -0.00076
Cu4 0.00124 -0.00014 -0.00100
Cu5 -0.00110 -0.00002 0.00185
Cu6 -0.00085 0.00040 0.00139
Cu7 -0.00083 -0.00195 -0.00107
Cu8 0.00336 -0.00074 -0.00114
Cu9 0.00108 0.00364 0.00235

Cl26 moved by -0.01500 0.00000 -0.00001
B1 -0.00214 -0.00243 0.00271
B2 0.00249 0.00062 0.00201
Al1 0.00261 -0.00056 -0.00100
Al2 -0.00008 -0.00189 0.00045
Al3 -0.02209 0.01439 -0.04106
P1 0.00123 -0.00191 -0.00043
P2 -0.00276 -0.00128 0.00063
Cl1 -0.00165 0.00060 -0.00103
Cl2 0.00163 0.00069 -0.00070
Cl3 -0.00086 0.00295 0.00189
Cl4 -0.00095 0.00118 0.00030
Cl5 -0.00443 -0.00074 -0.00026
Cl6 -0.00042 -0.00019 -0.00080
Cl7 -0.00102 0.00130 0.00172
Cl8 -0.00024 0.00079 0.00132
Cl9 -0.00185 0.00053 -0.00133
Cl10 -0.00134 -0.00279 -0.00127
Cl11 -0.00103 -0.00129 -0.00021
Cl12 0.00000 0.00108 0.00068
Cl13 0.00211 0.00028 -0.00039
Cl14 0.00096 0.00108 -0.00253
Cl15 0.00211 -0.00185 -0.00052
Cl16 -0.00006 0.00020 -0.00071
Cl17 -0.00003 0.00024 0.00060
Cl18 0.00018 -0.00004 0.00020
Cl19 0.00101 -0.00156 -0.00115
Cl20 0.00049 0.00212 0.00235
Cl21 -0.00546 -0.00477 -0.00102
Cl22 0.00105 0.00217 -0.00150
Cl23 -0.00198 0.00010 0.00194
Cl24 0.00151 0.00201 0.00040
Cl25 0.00188 0.00478 -0.00659
Cl26 0.03523 -0.01679 0.04583
Cl27 -0.00429 -0.00064 -0.00810
Cl28 0.00179 0.00078 0.00781
Cl29 0.00050 0.00031 -0.00010
Cl30 0.00025 -0.00071 -0.00146
Cl31 -0.00057 0.00038 0.00018
Cl32 -0.00235 -0.00026 -0.00124
Cl33 -0.00091 -0.00121 -0.00048
Cl34 -0.00271 -0.00213 -0.00130
Cl35 -0.00086 -0.00140 0.00005
Cl36 -0.00109 -0.00149 -0.00013
Co1 0.00043 0.00047 -0.00089
Co2 -0.00174 0.00342 0.00149
Cu1 -0.00082 0.00025 0.00033
Cu2 -0.00057 0.00078 0.00039
Cu3 0.00238 0.00011 0.00121
Cu4 0.00140 -0.00011 -0.00090
Cu5 0.00069 -0.00060 0.00097
Cu6 -0.00112 0.00060 0.00131
Cu7 -0.00123 -0.00086 -0.00087
Cu8 0.00308 -0.00033 -0.00150
Cu9 0.00163 0.00361 0.00270

Cl26 moved by 0.00569 0.01388 0.00001
B1 -0.00175 -0.00210 0.00307
B2 0.00227 0.00073 0.00160
Al1 0.00083 0.00243 -0.00041
Al2 -0.00127 -0.00189 -0.00041
Al3 -0.00613 0.02175 -0.03376
P1 0.00138 -0.00243 -0.00009
P2 0.00130 -0.00024 -0.00260
Cl1 -0.00362 0.00089 -0.00234
Cl2 0.00152 0.00077 -0.00091
Cl3 -0.00103 0.00302 0.00187
Cl4 -0.00092 0.00124 0.00022
Cl5 0.00229 -0.00189 -0.00113
Cl6 -0.00002 -0.00056 -0.00061
Cl7 -0.00001 0.00093 0.00111
Cl8 0.00001 0.00005 0.00113
Cl9 -0.00170 0.00055 -0.00126
Cl10 -0.00086 -0.00332 -0.00083
Cl11 -0.00104 -0.00156 -0.00033
Cl12 0.00058 0.00135 0.00086
Cl13 0.00201 0.00020 -0.00041
Cl14 0.00083 0.00117 -0.00281
Cl15 0.00204 -0.00186 -0.00050
Cl16 -0.00026 0.00004 -0.00082
Cl17 -0.00079 0.00038 0.00094
Cl18 -0.00025 -0.00054 0.00066
Cl19 -0.00025 0.00234 0.00288
Cl20 0.00000 0.00140 0.00215
Cl21 0.00319 -0.00045 -0.00356
Cl22 0.00076 0.00242 -0.00206
Cl23 -0.00137 0.00424 0.00289
Cl24 0.00187 0.00257 0.00058
Cl25 -0.00464 0.00705 -0.01050
Cl26 0.00291 -0.03707 0.03988
Cl27 0.00477 0.00065 0.00626
Cl28 0.00219 0.00001 -0.00281
Cl29 0.00044 0.00079 -0.00017
Cl30 0.00014 0.00021 -0.00188
Cl31 -0.00058 0.00053 0.00009
Cl32 -0.00249 -0.00006 -0.00142
Cl33 -0.00101 -0.00135 -0.00041
Cl34 -0.00271 -0.00218 -0.00091
Cl35 -0.00088 -0.00134 0.00018
Cl36 -0.00112 -0.00148 -0.00022
Co1 0.00006 -0.00233 -0.00024
Co2 -0.00135 0.00345 0.00198
Cu1 -0.00116 -0.00056 0.00041
Cu2 0.00039 0.00111 0.00069
Cu3 0.00258 -0.00014 0.00209
Cu4 0.00136 -0.00022 -0.00092
Cu5 -0.00108 0.00019 0.00145
Cu6 -0.00112 0.00015 0.00134
Cu7 -0.00111 -0.00187 -0.00166
Cu8 0.00316 -0.00084 -0.00106
Cu9 0.00162 0.00369 0.00270

Cl26 moved by -0.00569 -0.01388 -0.00001
B1 -0.00205 -0.00215 0.00136
B2 0.00219 0.00005 0.00195
Al1 0.00038 -0.00017 -0.00103
Al2 -0.00140 -0.00162 0.00059
Al3 0.00275 -0.01997 0.03312
P1 -0.00008 -0.00040 -0.00047
P2 -0.00199 -0.00107 0.00142
Cl1 0.00146 -0.00656 0.00745
Cl2 0.00185 0.00041 -0.00050
Cl3 -0.00002 0.00266 0.00175
Cl4 -0.00096 0.00083 0.00030
Cl5 -0.00175 -0.00037 -0.00074
Cl6 -0.00014 -0.00033 -0.00054
Cl7 -0.00036 0.00125 0.00133
Cl8 0.00180 -0.00047 0.00086
Cl9 -0.00165 0.00018 -0.00134
Cl10 -0.00105 -0.00271 -0.00131
Cl11 -0.00031 -0.00125 -0.00003
Cl12 0.00038 0.00121 0.00066
Cl13 0.00221 -0.00010 -0.00021
Cl14 0.00133 0.00047 -0.00129
Cl15 0.00176 -0.00185 -0.00023
Cl16 0.00000 0.00020 -0.00059
Cl17 -0.00010 0.00009 0.00061
Cl18 0.00002 -0.00006 -0.00004
Cl19 0.00083 -0.00378 -0.00259
Cl20 0.00136 -0.00048 0.00007
Cl21 -0.00514 -0.00369 -0.00146
Cl22 0.00094 0.00205 -0.00128
Cl23 -0.00335 -0.00260 0.00110
Cl24 0.00112 0.00174 0.00029
Cl25 0.00785 -0.00989 0.00692
Cl26 -0.00295 0.03973 -0.04196
Cl27 -0.00398 0.00206 -0.00588
Cl28 0.00164 0.00379 0.00472
Cl29 0.00049 0.00037 -0.00012
Cl30 0.00000 -0.00072 -0.00145
Cl31 -0.00051 0.00031 0.00044
Cl32 -0.00265 -0.00066 -0.00019
Cl33 -0.00097 -0.00095 -0.00043
Cl34 -0.00270 -0.00203 -0.00124
Cl35 -0.00075 -0.00135 0.00004
Cl36 -0.00088 -0.00128 -0.00013
Co1 0.00176 0.00095 -0.00144
Co2 -0.00092 0.00404 0.00000
Cu1 -0.00107 -0.00045 0.00081
Cu2 -0.00050 0.00125 0.00004
Cu3 0.00161 0.00094 -0.00163
Cu4 0.00128 -0.00003 -0.00098
Cu5 0.00068 -0.00081 0.00139
Cu6 -0.00085 0.00084 0.00136
Cu7 -0.00094 -0.00094 -0.00027
Cu8 0.00328 -0.00023 -0.00158
Cu9 0.00108 0.00355 0.00236

Cl26 moved by 0.00583 0.00437 0.01311
B1 -0.00105 -0.00214 0.00094
B2 0.00153 -0.00087 0.00046
Al1 -0.00056 0.00242 0.00065
Al2 -0.00191 -0.00115 0.00013
Al3 0.03638 -0.03855 0.14436
P1 0.00029 -0.00077 -0.00037
P2 0.00038 -0.00274 -0.00544
Cl1 0.00108 -0.00911 0.00784
Cl2 0.00179 0.00048 -0.00078
Cl3 -0.00025 0.00277 0.00180
Cl4 -0.00107 0.00076 0.00029
Cl5 0.00249 -0.00149 -0.00194
Cl6 0.00009 -0.00050 -0.00084
Cl7 0.00058 0.00096 0.00056
Cl8 0.00081 -0.00022 0.00059
Cl9 -0.00155 0.00008 -0.00127
Cl10 -0.00053 -0.00328 -0.00121
Cl11 -0.00047 -0.00164 -0.00007
Cl12 0.00029 0.00117 0.00077
Cl13 0.00206 0.00006 -0.00010
Cl14 0.00120 0.00047 -0.00131
Cl15 0.00123 -0.00173 -0.00001
Cl16 -0.00036 0.00007 -0.00059
Cl17 -0.00079 0.00113 0.00117
Cl18 -0.00017 -0.00071 0.00096
Cl19 -0.00079 0.00184 0.00356
Cl20 0.00095 0.00258 0.00323
Cl21 -0.00058 -0.00191 -0.00368
Cl22 0.00073 0.00220 -0.00170
Cl23 -0.00208 0.00255 0.00156
Cl24 0.00148 0.00215 0.00010
Cl25 0.00315 -0.00808 0.00012
Cl26 -0.04857 0.04726 -0.17502
Cl27 0.01078 0.00386 0.01149
Cl28 -0.00359 -0.00106 0.01024
Cl29 0.00056 0.00080 -0.00005
Cl30 -0.00016 -0.00038 -0.00206
Cl31 -0.00048 0.00049 0.00067
Cl32 -0.00249 -0.00082 0.00008
Cl33 -0.00100 -0.00051 -0.00003
Cl34 -0.00264 -0.00206 -0.00049
Cl35 -0.00088 -0.00115 0.00043
Cl36 -0.00045 -0.00080 -0.00004
Co1 0.00102 -0.00049 -0.00007
Co2 -0.00021 0.00468 -0.00083
Cu1 0.00014 -0.00014 0.00192
Cu2 0.00006 0.00211 0.00145
Cu3 0.00184 0.00082 -0.00041
Cu4 0.00135 -0.00032 -0.00114
Cu5 -0.00160 -0.00019 0.00302
Cu6 -0.00102 0.00053 0.00148
Cu7 -0.00091 -0.00245 -0.00104
Cu8 0.00339 -0.00055 -0.00143
Cu9 0.00049 0.00358 0.00208

Cl26 moved by -0.00583 -0.00437 -0.01311
B1 -0.00274 -0.00210 0.00349
B2 0.00290 0.00166 0.00308
Al1 0.00179 -0.00013 -0.00209
Al2 -0.00075 -0.00237 0.00004
Al3 -0.04148 0.04502 -0.15399
P1 0.00102 -0.00208 -0.00017
P2 -0.00105 0.00139 0.00422
Cl1 -0.00327 0.00334 -0.00277
Cl2 0.00157 0.00070 -0.00065
Cl3 -0.00080 0.00292 0.00182
Cl4 -0.00081 0.00130 0.00023
Cl5 -0.00196 -0.00077 0.00006
Cl6 -0.00025 -0.00039 -0.00031
Cl7 -0.00096 0.00122 0.00189
Cl8 0.00096 -0.00019 0.00140
Cl9 -0.00180 0.00066 -0.00133
Cl10 -0.00138 -0.00275 -0.00092
Cl11 -0.00087 -0.00116 -0.00029
Cl12 0.00068 0.00140 0.00075
Cl13 0.00217 0.00003 -0.00052
Cl14 0.00096 0.00116 -0.00278
Cl15 0.00256 -0.00198 -0.00072
Cl16 0.00010 0.00017 -0.00082
Cl17 -0.00010 -0.00065 0.00039
Cl18 -0.00006 0.00011 -0.00033
Cl19 0.00134 -0.00332 -0.00330
Cl20 0.00038 -0.00161 -0.00098
Cl21 -0.00122 -0.00219 -0.00137
Cl22 0.00096 0.00227 -0.00164
Cl23 -0.00259 -0.00079 0.00249
Cl24 0.00152 0.00216 0.00077
Cl25 0.00020 0.00513 -0.00352
Cl26 0.05017 -0.04926 0.18223
Cl27 -0.01023 -0.00122 -0.01138
Cl28 0.00752 0.00496 -0.00846
Cl29 0.00037 0.00036 -0.00024
Cl30 0.00030 -0.00013 -0.00126
Cl31 -0.00061 0.00036 -0.00014
Cl32 -0.00265 0.00010 -0.00169
Cl33 -0.00098 -0.00179 -0.00081
Cl34 -0.00277 -0.00215 -0.00165
Cl35 -0.00075 -0.00154 -0.00021
Cl36 -0.00155 -0.00195 -0.00031
Co1 0.00077 -0.00093 -0.00159
Co2 -0.00205 0.00281 0.00281
Cu1 -0.00238 -0.00089 -0.00070
Cu2 -0.00016 0.00025 -0.00069
Cu3 0.00234 -0.00001 0.00085
Cu4 0.00130 0.00007 -0.00076
Cu5 0.00121 -0.00043 -0.00021
Cu6 -0.00095 0.00046 0.00122
Cu7 -0.00115 -0.00035 -0.00091
Cu8 0.00305 -0.00052 -0.00121
Cu9 0.00222 0.00367 0.00298

Cl27 moved by 0.01500 0.00000 0.00001
B1 -0.00154 -0.00184 0.00238
B2 0.00200 0.00073 0.00196
Al1 -0.00280 0.00276 0.00197
Al2 -0.00348 -0.00063 -0.00316
Al3 0.06926 0.04678 0.03332
P1 0.00090 -0.00089 0.00015
P2 -0.00016 -0.00055 -0.00267
Cl1 -0.00108 -0.00306 0.00265
Cl2 0.00155 0.00055 -0.00092
Cl3 -0.00049 0.00265 0.00168
Cl4 -0.00108 0.00058 0.00007
Cl5 0.00115 -0.00194 -0.00098
Cl6 0.00022 -0.00055 -0.00092
Cl7 0.00940 0.00302 -0.00243
Cl8 0.00225 0.00005 0.00084
Cl9 -0.00132 -0.00023 -0.00101
Cl10 0.00563 -0.01179 -0.00280
Cl11 -0.00011 -0.00326 0.00090
Cl12 0.00229 0.00184 0.00104
Cl13 0.00201 0.00002 -0.00027
Cl14 0.00097 0.00081 -0.00221
Cl15 0.00178 -0.00177 -0.00039
Cl16 -0.00017 -0.00009 -0.00083
Cl17 -0.00054 0.00025 0.00096
Cl18 -0.00040 -0.00096 0.00065
Cl19 -0.00026 -0.00092 0.00057
Cl20 0.00120 0.00073 0.00158
Cl21 0.00133 -0.00116 -0.00732
Cl22 0.00052 0.00228 -0.00196
Cl23 -0.00254 -0.00018 0.00288
Cl24 0.00155 0.00254 0.00049
Cl25 0.00074 0.00360 -0.00052
Cl26 0.00456 0.00380 0.00837
Cl27 -0.12303 -0.05074 -0.01490
Cl28 0.01818 0.00806 -0.00055
Cl29 0.00072 0.00223 0.00017
Cl30 0.00031 0.00071 -0.00175
Cl31 -0.00048 0.00051 0.00028
Cl32 -0.00267 -0.00004 -0.00113
Cl33 -0.00060 -0.00157 -0.00161
Cl34 -0.00130 -0.00371 -0.00232
Cl35 -0.00057 -0.00137 -0.00003
Cl36 -0.00100 -0.00144 -0.00027
Co1 0.00175 -0.00241 -0.00052
Co2 -0.00055 0.00367 0.00129
Cu1 -0.00329 -0.00162 -0.00036
Cu2 -0.00007 0.00149 0.00054
Cu3 0.00288 0.00021 0.00101
Cu4 0.00119 0.00010 -0.00120
Cu5 0.01186 0.00375 -0.01487
Cu6 -0.00073 -0.00003 0.00157
Cu7 -0.00031 -0.00331 -0.00096
Cu8 0.00331 -0.00131 -0.00103
Cu9 0.00109 0.00364 0.00258

Cl27 moved by -0.01500 0.00000 -0.00001
B1 -0.00226 -0.00240 0.00207
B2 0.00245 0.00006 0.00158
Al1 0.00401 -0.00050 -0.00346
Al2 0.00080 -0.00290 0.00334
Al3 -0.06929 -0.04100 -0.03222
P1 0.00040 -0.00194 -0.00070
P2 -0.00056 -0.00080 0.00151
Cl1 -0.00114 -0.00255 0.00236
Cl2 0.00181 0.00063 -0.00050
Cl3 -0.00057 0.00304 0.00194
Cl4 -0.00079 0.00149 0.00045
Cl5 -0.00063 -0.00032 -0.00088
Cl6 -0.00037 -0.00033 -0.00022
Cl7 -0.01002 -0.00093 0.00491
Cl8 -0.00047 -0.00048 0.00116
Cl9 -0.00203 0.00097 -0.00159
Cl10 -0.00763 0.00593 0.00074
Cl11 -0.00123 0.00048 -0.00128
Cl12 -0.00131 0.00073 0.00048
Cl13 0.00221 0.00007 -0.00035
Cl14 0.00119 0.00083 -0.00190
Cl15 0.00202 -0.00194 -0.00035
Cl16 -0.00008 0.00032 -0.00059
Cl17 -0.00034 0.00022 0.00060
Cl18 0.00018 0.00038 -0.00002
Cl19 0.00081 -0.00067 -0.00040
Cl20 0.00015 0.00020 0.00062
Cl21 -0.00318 -0.00292 0.00228
Cl22 0.00117 0.00219 -0.00138
Cl23 -0.00215 0.00197 0.00116
Cl24 0.00145 0.00178 0.00038
Cl25 0.00253 -0.00654 -0.00296
Cl26 -0.00479 -0.00181 -0.00964
Cl27 0.12173 0.05007 0.01120
Cl28 -0.01386 -0.00401 0.00237
Cl29 0.00022 -0.00109 -0.00046
Cl30 -0.00017 -0.00120 -0.00157
Cl31 -0.00061 0.00034 0.00024
Cl32 -0.00247 -0.00068 -0.00050
Cl33 -0.00138 -0.00074 0.00077
Cl34 -0.00410 -0.00054 0.00016
Cl35 -0.00107 -0.00132 0.00025
Cl36 -0.00100 -0.00133 -0.00008
Co1 0.00006 0.00099 -0.00116
Co2 -0.00172 0.00382 0.00071
Cu1 0.00102 0.00057 0.00155
Cu2 -0.00003 0.00088 0.00019
Cu3 0.00130 0.00060 -0.00056
Cu4 0.00146 -0.00036 -0.00070
Cu5 -0.01350 -0.00452 0.01945
Cu6 -0.00124 0.00103 0.00113
Cu7 -0.00175 0.00046 -0.00099
Cu8 0.00313 0.00023 -0.00161
Cu9 0.00162 0.00360 0.00248

Cl27 moved by 0.00569 0.01388 0.00001
B1 -0.00141 -0.00217 0.00295
B2 0.00182 0.00113 0.00076
Al1 -0.00222 0.00269 0.00158
Al2 -0.00144 -0.00166 -0.00094
Al3 0.06834 0.06023 0.03664
P1 0.00140 -0.00199 -0.00019
P2 -0.00049 -0.00031 -0.00290
Cl1 -0.00106 -0.00300 0.00256
Cl2 0.00151 0.00069 -0.00091
Cl3 -0.00108 0.00293 0.00187
Cl4 -0.00102 0.00102 0.00021
Cl5 0.00096 -0.00196 -0.00095
Cl6 0.00017 -0.00053 -0.00087
Cl7 0.00747 0.00227 -0.00117
Cl8 0.00187 -0.00011 0.00082
Cl9 -0.00174 0.00073 -0.00124
Cl10 -0.00187 -0.00253 -0.00081
Cl11 -0.00226 0.00011 -0.00110
Cl12 0.00139 0.00151 0.00076
Cl13 0.00194 0.00028 -0.00033
Cl14 0.00089 0.00098 -0.00262
Cl15 0.00183 -0.00174 -0.00049
Cl16 -0.00043 0.00008 -0.00086
Cl17 -0.00041 0.00006 0.00098
Cl18 -0.00045 -0.00094 0.00063
Cl19 -0.00030 -0.00092 0.00056
Cl20 0.00130 0.00082 0.00150
Cl21 0.00022 -0.00188 -0.00663
Cl22 0.00055 0.00233 -0.00226
Cl23 -0.00404 0.00353 -0.00128
Cl24 0.00190 0.00274 0.00064
Cl25 0.00498 0.01293 0.00275
Cl26 0.00346 0.00057 0.00509
Cl27 -0.09509 -0.08050 -0.03640
Cl28 0.01338 0.00403 -0.00013
Cl29 0.00179 0.00345 0.00092
Cl30 0.00044 0.00080 -0.00197
Cl31 -0.00052 0.00069 0.00032
Cl32 -0.00243 0.00014 -0.00139
Cl33 -0.00081 -0.00175 -0.00080
Cl34 -0.00451 -0.00139 0.00116
Cl35 -0.00087 -0.00141 0.00042
Cl36 -0.00085 -0.00141 -0.00014
Co1 0.00058 -0.00229 -0.00002
Co2 -0.00060 0.00346 0.00177
Cu1 -0.00258 -0.00131 -0.00003
Cu2 0.00057 0.00172 0.00076
Cu3 0.00270 -0.00071 0.00207
Cu4 0.00159 -0.00050 -0.00105
Cu5 0.00240 0.00157 -0.00218
Cu6 -0.00095 -0.00002 0.00161
Cu7 -0.00026 -0.00428 -0.00110
Cu8 0.00307 -0.00174 -0.00112
Cu9 0.00113 0.00356 0.00253

Cl27 moved by -0.00569 -0.01388 -0.00001
B1 -0.00239 -0.00207 0.00150
B2 0.00263 -0.00036 0.00280
Al1 0.00344 -0.00043 -0.00304
Al2 -0.00127 -0.00183 0.00109
Al3 -0.06683 -0.05493 -0.03504
P1 -0.00009 -0.00083 -0.00036
P2 -0.00022 -0.00103 0.00173
Cl1 -0.00116 -0.00262 0.00245
Cl2 0.00185 0.00049 -0.00051
Cl3 0.00003 0.00275 0.00175
Cl4 -0.00086 0.00104 0.00030
Cl5 -0.00045 -0.00029 -0.00091
Cl6 -0.00033 -0.00036 -0.00028
Cl7 -0.00795 -0.00011 0.00361
Cl8 -0.00008 -0.00031 0.00117
Cl9 -0.00160 -0.00002 -0.00136
Cl10 0.00002 -0.00359 -0.00132
Cl11 0.00089 -0.00291 0.00072
Cl12 -0.00041 0.00106 0.00076
Cl13 0.00228 -0.00019 -0.00029
Cl14 0.00126 0.00066 -0.00150
Cl15 0.00197 -0.00197 -0.00025
Cl16 0.00017 0.00015 -0.00056
Cl17 -0.00048 0.00041 0.00057
Cl18 0.00024 0.00034 0.00001
Cl19 0.00085 -0.00066 -0.00039
Cl20 0.00006 0.00012 0.00071
Cl21 -0.00204 -0.00220 0.00157
Cl22 0.00114 0.00214 -0.00108
Cl23 -0.00059 -0.00181 0.00541
Cl24 0.00111 0.00158 0.00024
Cl25 -0.00158 -0.01551 -0.00610
Cl26 -0.00373 0.00134 -0.00650
Cl27 0.09106 0.08015 0.03374
Cl28 -0.00937 -0.00018 0.00199
Cl29 -0.00093 -0.00241 -0.00128
Cl30 -0.00030 -0.00132 -0.00135
Cl31 -0.00057 0.00015 0.00020
Cl32 -0.00272 -0.00087 -0.00023
Cl33 -0.00118 -0.00054 -0.00004
Cl34 -0.00088 -0.00281 -0.00333
Cl35 -0.00076 -0.00128 -0.00020
Cl36 -0.00115 -0.00135 -0.00021
Co1 0.00124 0.00087 -0.00166
Co2 -0.00167 0.00402 0.00024
Cu1 0.00033 0.00028 0.00124
Cu2 -0.00069 0.00063 -0.00003
Cu3 0.00150 0.00153 -0.00159
Cu4 0.00105 0.00025 -0.00085
Cu5 -0.00295 -0.00204 0.00522
Cu6 -0.00102 0.00101 0.00108
Cu7 -0.00182 0.00152 -0.00085
Cu8 0.00337 0.00068 -0.00152
Cu9 0.00158 0.00368 0.00252

Cl27 moved by 0.00583 0.00437 0.01311
B1 -0.00132 -0.00220 0.00234
B2 0.00215 -0.00046 0.00061
Al1 -0.00192 0.00217 0.00114
Al2 -0.00237 -0.00154 0.00066
Al3 0.07314 0.05740 0.04890
P1 0.00103 -0.00131 -0.00043
P2 -0.00055 -0.00067 -0.00335
Cl1 -0.00107 -0.00313 0.00282
Cl2 0.00164 0.00057 -0.00065
Cl3 -0.00077 0.00279 0.00183
Cl4 -0.00108 0.00088 0.00026
Cl5 0.00091 -0.00172 -0.00115
Cl6 0.00013 -0.00046 -0.00082
Cl7 0.00483 0.00242 0.00043
Cl8 0.00167 -0.00015 0.00082
Cl9 -0.00158 0.00038 -0.00138
Cl10 -0.00308 -0.00118 -0.00097
Cl11 -0.00001 -0.00321 0.00013
Cl12 0.00110 0.00144 0.00069
Cl13 0.00195 0.00026 -0.00027
Cl14 0.00094 0.00089 -0.00231
Cl15 0.00168 -0.00177 -0.00027
Cl16 -0.00045 0.00006 -0.00065
Cl17 -0.00046 0.00026 0.00096
Cl18 -0.00042 -0.00111 0.00088
Cl19 -0.00041 -0.00094 0.00074
Cl20 0.00155 0.00078 0.00159
Cl21 -0.00173 -0.00432 0.00314
Cl22 0.00075 0.00216 -0.00177
Cl23 -0.00259 0.00017 0.00149
Cl24 0.00165 0.00246 0.00039
Cl25 0.00322 0.00802 -0.00080
Cl26 0.00960 0.00442 0.01100
Cl27 -0.07561 -0.06777 -0.08323
Cl28 0.00654 0.00310 -0.00168
Cl29 0.00145 0.00305 0.00066
Cl30 0.00028 0.00045 -0.00199
Cl31 -0.00053 0.00066 0.00041
Cl32 -0.00245 -0.00006 -0.00104
Cl33 -0.00206 -0.00080 0.00182
Cl34 -0.00438 -0.00094 0.00059
Cl35 -0.00115 -0.00117 0.00053
Cl36 -0.00066 -0.00115 -0.00007
Co1 0.00089 -0.00055 -0.00020
Co2 -0.00074 0.00380 0.00092
Cu1 -0.00188 -0.00087 0.00057
Cu2 0.00010 0.00162 0.00064
Cu3 0.00289 0.00006 0.00158
Cu4 0.00155 -0.00053 -0.00106
Cu5 -0.01557 0.00020 0.01358
Cu6 -0.00098 -0.00006 0.00168
Cu7 -0.00011 -0.00445 -0.00092
Cu8 0.00323 -0.00146 -0.00114
Cu9 0.00105 0.00351 0.00236

Cl27 moved by -0.00583 -0.00437 -0.01311
B1 -0.00248 -0.00204 0.00210
B2 0.00228 0.00127 0.00295
Al1 0.00310 0.00010 -0.00257
Al2 -0.00029 -0.00197 -0.00053
Al3 -0.07171 -0.05127 -0.04838
P1 0.00028 -0.00152 -0.00012
P2 -0.00015 -0.00070 0.00220
Cl1 -0.00116 -0.00249 0.00220
Cl2 0.00172 0.00062 -0.00077
Cl3 -0.00029 0.00289 0.00179
Cl4 -0.00080 0.00118 0.00026
Cl5 -0.00039 -0.00054 -0.00071
Cl6 -0.00028 -0.00042 -0.00034
Cl7 -0.00517 -0.00023 0.00200
Cl8 0.00013 -0.00027 0.00117
Cl9 -0.00177 0.00034 -0.00121
Cl10 0.00120 -0.00490 -0.00117
Cl11 -0.00135 0.00042 -0.00048
Cl12 -0.00014 0.00112 0.00083
Cl13 0.00227 -0.00017 -0.00035
Cl14 0.00121 0.00075 -0.00180
Cl15 0.00212 -0.00194 -0.00047
Cl16 0.00020 0.00017 -0.00077
Cl17 -0.00042 0.00021 0.00059
Cl18 0.00020 0.00054 -0.00028
Cl19 0.00096 -0.00064 -0.00056
Cl20 -0.00019 0.00015 0.00061
Cl21 -0.00009 0.00020 -0.00819
Cl22 0.00094 0.00231 -0.00158
Cl23 -0.00210 0.00162 0.00254
Cl24 0.00136 0.00186 0.00048
Cl25 0.00011 -0.01083 -0.00270
Cl26 -0.00956 -0.00239 -0.01211
Cl27 0.07172 0.06675 0.08180
Cl28 -0.00275 0.00072 0.00352
Cl29 -0.00055 -0.00197 -0.00097
Cl30 -0.00014 -0.00096 -0.00133
Cl31 -0.00056 0.00019 0.00011
Cl32 -0.00269 -0.00066 -0.00058
Cl33 0.00012 -0.00151 -0.00273
Cl34 -0.00101 -0.00328 -0.00274
Cl35 -0.00047 -0.00153 -0.00031
Cl36 -0.00135 -0.00161 -0.00028
Co1 0.00092 -0.00088 -0.00146
Co2 -0.00153 0.00368 0.00108
Cu1 -0.00036 -0.00016 0.00065
Cu2 -0.00021 0.00075 0.00010
Cu3 0.00130 0.00074 -0.00112
Cu4 0.00109 0.00028 -0.00084
Cu5 0.01480 -0.00084 -0.01073
Cu6 -0.00099 0.00106 0.00102
Cu7 -0.00197 0.00168 -0.00103
Cu8 0.00320 0.00040 -0.00151
Cu9 0.00166 0.00374 0.00270

Cl28 moved by 0.01500 0.00000 0.00001
B1 -0.00248 -0.00092 0.00206
B2 0.00273 -0.00007 0.00167
Al1 -0.00150 0.00435 -0.00025
Al2 -0.00571 -0.00368 -0.00268
Al3 0.08646 -0.00895 -0.06522
P1 -0.00020 -0.00154 0.00071
P2 -0.00030 0.00038 0.00011
Cl1 -0.00135 -0.00264 0.00240
Cl2 0.00158 0.00052 -0.00103
Cl3 0.00012 0.00278 0.00158
Cl4 -0.00077 0.00110 0.00011
Cl5 0.00521 -0.00299 0.00536
Cl6 0.00017 -0.00095 -0.00024
Cl7 0.00160 0.00100 0.00054
Cl8 0.00111 -0.00146 0.00177
Cl9 -0.00136 0.00063 -0.00108
Cl10 0.00018 -0.00359 -0.00023
Cl11 0.00132 -0.00107 -0.00033
Cl12 0.01295 0.00559 -0.00041
Cl13 0.00217 -0.00086 -0.00023
Cl14 0.00130 0.00062 -0.00157
Cl15 0.00224 -0.00211 -0.00056
Cl16 -0.00004 -0.00001 -0.00074
Cl17 -0.00047 -0.00010 0.00080
Cl18 -0.00037 -0.00052 0.00020
Cl19 0.00070 -0.00085 -0.00034
Cl20 0.00026 0.00024 0.00115
Cl21 -0.00057 -0.00169 -0.00282
Cl22 0.00077 0.00235 -0.00179
Cl23 -0.00260 0.00134 0.00208
Cl24 0.00138 0.00231 0.00056
Cl25 0.00733 -0.00872 -0.00594
Cl26 0.00004 0.00123 -0.00719
Cl27 0.01619 0.00698 -0.00347
Cl28 -0.13894 -0.00636 0.05922
Cl29 0.00029 0.00106 -0.00026
Cl30 0.00192 0.00652 0.00099
Cl31 -0.00065 0.00063 0.00017
Cl32 -0.00258 -0.00171 0.00022
Cl33 -0.00020 -0.00008 0.00183
Cl34 -0.00260 -0.00105 -0.00046
Cl35 -0.00104 -0.00124 0.00037
Cl36 -0.00105 -0.00130 -0.00014
Co1 0.00103 -0.00171 -0.00076
Co2 -0.00117 0.00369 0.00096
Cu1 0.01215 0.01091 0.01007
Cu2 0.00059 0.00114 0.00005
Cu3 0.00146 0.00106 -0.00129
Cu4 0.00122 -0.00031 -0.00089
Cu5 -0.00246 0.00004 0.00273
Cu6 -0.00062 0.00014 0.00142
Cu7 -0.00072 -0.00253 -0.00121
Cu8 0.00367 -0.00115 -0.00058
Cu9 0.00160 0.00359 0.00261

Cl28 moved by -0.01500 0.00000 -0.00001
B1 -0.00133 -0.00331 0.00240
B2 0.00173 0.00085 0.00187
Al1 0.00273 -0.00209 -0.00121
Al2 0.00306 0.00013 0.00283
Al3 -0.09446 0.01218 0.06890
P1 0.00151 -0.00129 -0.00126
P2 -0.00042 -0.00171 -0.00128
Cl1 -0.00087 -0.00298 0.00261
Cl2 0.00179 0.00066 -0.00039
Cl3 -0.00118 0.00291 0.00205
Cl4 -0.00111 0.00097 0.00041
Cl5 -0.00463 0.00071 -0.00708
Cl6 -0.00032 0.00007 -0.00090
Cl7 -0.00199 0.00118 0.00192
Cl8 0.00067 0.00103 0.00024
Cl9 -0.00200 0.00011 -0.00151
Cl10 -0.00210 -0.00242 -0.00190
Cl11 -0.00265 -0.00174 -0.00004
Cl12 -0.01166 -0.00293 0.00184
Cl13 0.00205 0.00094 -0.00039
Cl14 0.00085 0.00101 -0.00254
Cl15 0.00157 -0.00161 -0.00018
Cl16 -0.00021 0.00024 -0.00068
Cl17 -0.00041 0.00056 0.00075
Cl18 0.00014 -0.00007 0.00042
Cl19 -0.00015 -0.00074 0.00052
Cl20 0.00111 0.00069 0.00106
Cl21 -0.00127 -0.00244 -0.00222
Cl22 0.00092 0.00212 -0.00154
Cl23 -0.00208 0.00044 0.00197
Cl24 0.00163 0.00200 0.00031
Cl25 -0.00406 0.00592 0.00254
Cl26 -0.00020 0.00073 0.00578
Cl27 -0.01586 -0.00447 0.00399
Cl28 0.14606 0.00816 -0.06348
Cl29 0.00063 0.00009 -0.00003
Cl30 -0.00178 -0.00703 -0.00428
Cl31 -0.00044 0.00022 0.00037
Cl32 -0.00254 0.00098 -0.00183
Cl33 -0.00179 -0.00223 -0.00271
Cl34 -0.00281 -0.00314 -0.00169
Cl35 -0.00060 -0.00145 -0.00014
Cl36 -0.00096 -0.00146 -0.00021
Co1 0.00077 0.00033 -0.00091
Co2 -0.00111 0.00379 0.00103
Cu1 -0.01299 -0.01060 -0.00779
Cu2 -0.00070 0.00123 0.00068
Cu3 0.00272 -0.00026 0.00175
Cu4 0.00143 0.00005 -0.00101
Cu5 0.00209 -0.00066 0.00006
Cu6 -0.00135 0.00086 0.00128
Cu7 -0.00135 -0.00027 -0.00073
Cu8 0.00278 0.00009 -0.00207
Cu9 0.00111 0.00365 0.00244

Cl28 moved by 0.00569 0.01388 0.00001
B1 -0.00183 -0.00190 0.00244
B2 0.00251 -0.00013 0.00116
Al1 0.00051 0.00284 -0.00018
Al2 -0.00280 -0.00250 -0.00138
Al3 0.01963 0.00840 -0.01522
P1 0.00074 -0.00189 -0.00021
P2 -0.00024 -0.00009 -0.00062
Cl1 -0.00099 -0.00265 0.00222
Cl2 0.00165 0.00067 -0.00069
Cl3 -0.00065 0.00288 0.00181
Cl4 -0.00085 0.00122 0.00018
Cl5 0.00285 -0.00152 0.00179
Cl6 -0.00012 -0.00054 -0.00074
Cl7 0.00062 0.00108 0.00093
Cl8 -0.00006 0.00094 -0.00017
Cl9 -0.00156 0.00050 -0.00118
Cl10 -0.00055 -0.00354 -0.00070
Cl11 0.00000 -0.00133 -0.00029
Cl12 0.00730 0.00337 0.00061
Cl13 0.00210 -0.00006 -0.00033
Cl14 0.00106 0.00084 -0.00215
Cl15 0.00190 -0.00178 -0.00048
Cl16 -0.00023 0.00007 -0.00076
Cl17 -0.00045 0.00006 0.00081
Cl18 -0.00025 -0.00049 0.00039
Cl19 0.00035 -0.00073 -0.00020
Cl20 0.00051 0.00038 0.00110
Cl21 -0.00074 -0.00175 -0.00270
Cl22 0.00074 0.00227 -0.00188
Cl23 -0.00223 0.00127 0.00206
Cl24 0.00149 0.00247 0.00066
Cl25 -0.00216 -0.00012 0.00045
Cl26 0.00099 -0.00123 -0.00603
Cl27 0.01195 0.00332 -0.00237
Cl28 -0.05987 -0.03880 0.00041
Cl29 0.00039 0.00098 -0.00027
Cl30 0.00243 0.01187 0.00225
Cl31 -0.00050 0.00064 0.00015
Cl32 -0.00412 0.00277 -0.00339
Cl33 -0.00007 -0.00031 0.00162
Cl34 -0.00180 0.00123 0.00038
Cl35 -0.00107 -0.00127 0.00034
Cl36 -0.00083 -0.00121 -0.00003
Co1 0.00080 -0.00160 -0.00076
Co2 -0.00097 0.00355 0.00195
Cu1 0.01938 0.01139 0.01370
Cu2 -0.00015 0.00104 0.00058
Cu3 0.00256 0.00016 0.00043
Cu4 0.00139 -0.00060 -0.00082
Cu5 -0.00157 -0.00001 0.00241
Cu6 -0.00069 -0.00009 0.00148
Cu7 -0.00115 -0.00242 -0.00097
Cu8 0.00326 -0.00117 -0.00044
Cu9 0.00140 0.00351 0.00263

Cl28 moved by -0.00569 -0.01388 -0.00001
B1 -0.00198 -0.00234 0.00200
B2 0.00194 0.00093 0.00240
Al1 0.00071 -0.00061 -0.00129
Al2 0.00016 -0.00102 0.00154
Al3 -0.02245 -0.00571 0.01368
P1 0.00056 -0.00094 -0.00034
P2 -0.00048 -0.00125 -0.00055
Cl1 -0.00122 -0.00297 0.00278
Cl2 0.00172 0.00051 -0.00074
Cl3 -0.00040 0.00280 0.00181
Cl4 -0.00103 0.00085 0.00034
Cl5 -0.00232 -0.00072 -0.00362
Cl6 -0.00004 -0.00034 -0.00042
Cl7 -0.00101 0.00111 0.00152
Cl8 0.00188 -0.00138 0.00220
Cl9 -0.00179 0.00023 -0.00142
Cl10 -0.00137 -0.00249 -0.00143
Cl11 -0.00135 -0.00148 -0.00008
Cl12 -0.00621 -0.00079 0.00088
Cl13 0.00212 0.00014 -0.00029
Cl14 0.00109 0.00080 -0.00195
Cl15 0.00190 -0.00194 -0.00025
Cl16 -0.00002 0.00017 -0.00066
Cl17 -0.00043 0.00040 0.00074
Cl18 0.00002 -0.00011 0.00022
Cl19 0.00021 -0.00086 0.00038
Cl20 0.00086 0.00056 0.00112
Cl21 -0.00110 -0.00237 -0.00235
Cl22 0.00095 0.00220 -0.00146
Cl23 -0.00245 0.00052 0.00199
Cl24 0.00151 0.00184 0.00021
Cl25 0.00545 -0.00279 -0.00393
Cl26 -0.00119 0.00322 0.00463
Cl27 -0.01138 -0.00065 0.00280
Cl28 0.06161 0.04147 0.00072
Cl29 0.00053 0.00018 -0.00002
Cl30 -0.00226 -0.01211 -0.00547
Cl31 -0.00059 0.00020 0.00038
Cl32 -0.00107 -0.00341 0.00170
Cl33 -0.00192 -0.00200 -0.00249
Cl34 -0.00366 -0.00560 -0.00260
Cl35 -0.00056 -0.00142 -0.00012
Cl36 -0.00118 -0.00155 -0.00032
Co1 0.00102 0.00021 -0.00091
Co2 -0.00131 0.00393 0.00005
Cu1 -0.01991 -0.01167 -0.01137
Cu2 0.00004 0.00132 0.00015
Cu3 0.00163 0.00064 0.00002
Cu4 0.00125 0.00036 -0.00108
Cu5 0.00119 -0.00060 0.00041
Cu6 -0.00127 0.00108 0.00122
Cu7 -0.00091 -0.00038 -0.00097
Cu8 0.00318 0.00011 -0.00220
Cu9 0.00131 0.00374 0.00242

Cl28 moved by 0.00583 0.00437 0.01311
B1 -0.00159 -0.00255 0.00227
B2 0.00261 -0.00142 0.00089
Al1 0.00012 0.00315 0.00019
Al2 -0.00135 -0.00179 -0.00005
Al3 -0.03377 0.00895 0.03877
P1 0.00071 -0.00136 -0.00074
P2 -0.00043 -0.00099 -0.00158
Cl1 -0.00110 -0.00297 0.00287
Cl2 0.00183 0.00063 -0.00061
Cl3 -0.00068 0.00284 0.00188
Cl4 -0.00094 0.00098 0.00025
Cl5 0.00553 -0.00308 0.00537
Cl6 -0.00007 -0.00068 -0.00050
Cl7 0.00042 0.00102 0.00084
Cl8 0.00120 -0.00102 0.00112
Cl9 -0.00168 0.00033 -0.00130
Cl10 -0.00092 -0.00319 -0.00121
Cl11 -0.00049 -0.00138 -0.00037
Cl12 0.00311 0.00265 0.00095
Cl13 0.00214 0.00034 -0.00036
Cl14 0.00101 0.00092 -0.00220
Cl15 0.00175 -0.00185 -0.00024
Cl16 -0.00023 0.00018 -0.00070
Cl17 -0.00045 0.00034 0.00084
Cl18 -0.00012 -0.00039 0.00056
Cl19 0.00001 -0.00086 0.00022
Cl20 0.00100 0.00061 0.00121
Cl21 -0.00107 -0.00218 -0.00268
Cl22 0.00092 0.00223 -0.00150
Cl23 -0.00233 0.00100 0.00189
Cl24 0.00150 0.00227 0.00049
Cl25 -0.00146 0.00067 -0.00184
Cl26 -0.00581 -0.00078 0.00835
Cl27 0.00710 0.00303 -0.00347
Cl28 -0.00278 -0.03531 -0.07502
Cl29 0.00048 0.00060 -0.00022
Cl30 0.00247 0.00909 0.00061
Cl31 -0.00052 0.00063 0.00032
Cl32 -0.00179 -0.00238 0.00035
Cl33 0.00135 0.00119 0.00391
Cl34 -0.00204 0.00060 -0.00020
Cl35 -0.00117 -0.00117 0.00045
Cl36 -0.00059 -0.00081 0.00008
Co1 0.00091 -0.00070 -0.00094
Co2 -0.00119 0.00395 0.00021
Cu1 0.02330 0.01644 0.01562
Cu2 -0.00014 0.00134 0.00044
Cu3 0.00197 0.00031 0.00080
Cu4 0.00146 -0.00056 -0.00086
Cu5 -0.00099 -0.00008 0.00230
Cu6 -0.00087 0.00025 0.00151
Cu7 -0.00117 -0.00191 -0.00064
Cu8 0.00357 -0.00059 -0.00064
Cu9 0.00127 0.00351 0.00233

Cl28 moved by -0.00583 -0.00437 -0.01311
B1 -0.00221 -0.00167 0.00217
B2 0.00183 0.00226 0.00267
Al1 0.00111 -0.00091 -0.00163
Al2 -0.00127 -0.00171 0.00023
Al3 0.03014 -0.00663 -0.04050
P1 0.00060 -0.00146 0.00020
P2 -0.00029 -0.00036 0.00040
Cl1 -0.00112 -0.00266 0.00214
Cl2 0.00153 0.00055 -0.00082
Cl3 -0.00037 0.00284 0.00174
Cl4 -0.00094 0.00108 0.00027
Cl5 -0.00489 0.00078 -0.00705
Cl6 -0.00009 -0.00020 -0.00066
Cl7 -0.00080 0.00116 0.00161
Cl8 0.00060 0.00060 0.00087
Cl9 -0.00168 0.00040 -0.00129
Cl10 -0.00101 -0.00284 -0.00093
Cl11 -0.00088 -0.00143 0.00001
Cl12 -0.00215 -0.00008 0.00058
Cl13 0.00208 -0.00026 -0.00026
Cl14 0.00114 0.00071 -0.00190
Cl15 0.00205 -0.00186 -0.00050
Cl16 -0.00002 0.00005 -0.00071
Cl17 -0.00043 0.00013 0.00071
Cl18 -0.00011 -0.00020 0.00006
Cl19 0.00054 -0.00072 -0.00003
Cl20 0.00037 0.00033 0.00101
Cl21 -0.00077 -0.00194 -0.00237
Cl22 0.00078 0.00224 -0.00184
Cl23 -0.00235 0.00079 0.00215
Cl24 0.00150 0.00204 0.00038
Cl25 0.00475 -0.00357 -0.00166
Cl26 0.00547 0.00268 -0.00958
Cl27 -0.00633 -0.00035 0.00390
Cl28 0.00506 0.03799 0.07644
Cl29 0.00045 0.00055 -0.00006
Cl30 -0.00230 -0.00943 -0.00390
Cl31 -0.00057 0.00021 0.00021
Cl32 -0.00335 0.00169 -0.00197
Cl33 -0.00346 -0.00358 -0.00498
Cl34 -0.00339 -0.00491 -0.00196
Cl35 -0.00046 -0.00152 -0.00023
Cl36 -0.00142 -0.00197 -0.00043
Co1 0.00091 -0.00068 -0.00073
Co2 -0.00109 0.00354 0.00179
Cu1 -0.02356 -0.01609 -0.01360
Cu2 0.00003 0.00103 0.00029
Cu3 0.00222 0.00050 -0.00035
Cu4 0.00118 0.00032 -0.00105
Cu5 0.00061 -0.00053 0.00053
Cu6 -0.00110 0.00075 0.00119
Cu7 -0.00088 -0.00089 -0.00131
Cu8 0.00287 -0.00047 -0.00202
Cu9 0.00144 0.00374 0.00273

Cl29 moved by 0.01500 0.00000 0.00001
B1 -0.00404 -0.00148 0.00115
B2 0.00351 -0.00012 0.00436
Al1 -0.00038 0.00139 0.00022
Al2 -0.00199 -0.00159 0.00011
Al3 -0.00150 0.00115 -0.00100
P1 0.00052 -0.00133 -0.00010
P2 -0.00071 -0.00031 -0.00183
Cl1 -0.00134 -0.00277 0.00275
Cl2 0.00172 0.00062 -0.00078
Cl3 -0.00040 0.00277 0.00179
Cl4 -0.00092 0.00110 0.00019
Cl5 0.00062 -0.00182 -0.00096
Cl6 -0.00007 -0.00041 -0.00077
Cl7 0.00106 0.00043 0.00003
Cl8 0.00109 -0.00016 0.00093
Cl9 -0.00153 0.00042 -0.00144
Cl10 -0.00088 -0.00315 -0.00098
Cl11 -0.00045 -0.00135 -0.00029
Cl12 0.00070 0.00124 0.00081
Cl13 0.00241 -0.00034 -0.00034
Cl14 0.00558 0.00178 -0.00147
Cl15 0.00770 -0.00107 0.00396
Cl16 0.00115 0.00051 -0.00036
Cl17 -0.00039 -0.00006 0.00113
Cl18 0.00035 -0.00010 0.00121
Cl19 0.00030 -0.00084 0.00017
Cl20 0.00062 0.00042 0.00117
Cl21 -0.00089 -0.00212 -0.00243
Cl22 0.00089 0.00235 -0.00172
Cl23 0.00088 0.00133 0.00194
Cl24 -0.00071 0.00292 -0.00273
Cl25 0.00157 -0.00121 -0.00172
Cl26 -0.00016 0.00097 -0.00056
Cl27 0.00065 0.00272 0.00077
Cl28 0.00176 0.00192 0.00102
Cl29 -0.07703 -0.00422 -0.01695
Cl30 0.00049 -0.00303 -0.00164
Cl31 0.00348 -0.00300 -0.00330
Cl32 -0.00274 0.00148 -0.00069
Cl33 -0.00128 -0.00092 -0.00059
Cl34 0.00940 0.00236 -0.00600
Cl35 -0.00095 -0.00137 -0.00031
Cl36 0.00015 -0.00029 -0.00474
Co1 0.00057 -0.00085 -0.00143
Co2 -0.00110 0.00284 0.00014
Cu1 -0.00129 -0.00040 0.00061
Cu2 -0.00017 0.00096 0.00022
Cu3 0.00212 -0.00022 0.00046
Cu4 0.00417 -0.00053 -0.00194
Cu5 0.00010 -0.00006 0.00144
Cu6 0.00133 0.00325 -0.00809
Cu7 0.03830 0.00645 0.03206
Cu8 0.00603 -0.00957 0.00369
Cu9 0.00174 0.00334 0.00284

Cl29 moved by -0.01500 0.00000 -0.00001
B1 0.00026 -0.00277 0.00331
B2 0.00096 0.00092 -0.00081
Al1 0.00162 0.00087 -0.00168
Al2 -0.00066 -0.00193 0.00006
Al3 -0.00184 0.00133 -0.00019
P1 0.00079 -0.00151 -0.00045
P2 0.00000 -0.00103 0.00068
Cl1 -0.00088 -0.00285 0.00225
Cl2 0.00165 0.00056 -0.00064
Cl3 -0.00066 0.00292 0.00184
Cl4 -0.00096 0.00096 0.00033
Cl5 -0.00011 -0.00043 -0.00090
Cl6 -0.00009 -0.00047 -0.00038
Cl7 -0.00145 0.00176 0.00244
Cl8 0.00070 -0.00026 0.00107
Cl9 -0.00183 0.00033 -0.00115
Cl10 -0.00103 -0.00288 -0.00115
Cl11 -0.00090 -0.00146 -0.00007
Cl12 0.00026 0.00133 0.00071
Cl13 0.00182 0.00044 -0.00028
Cl14 -0.00358 -0.00019 -0.00262
Cl15 -0.00406 -0.00268 -0.00487
Cl16 -0.00141 -0.00029 -0.00106
Cl17 -0.00049 0.00053 0.00042
Cl18 -0.00058 -0.00050 -0.00061
Cl19 0.00025 -0.00075 0.00001
Cl20 0.00075 0.00051 0.00105
Cl21 -0.00094 -0.00201 -0.00262
Cl22 0.00081 0.00212 -0.00163
Cl23 -0.00550 0.00046 0.00217
Cl24 0.00371 0.00142 0.00367
Cl25 0.00175 -0.00169 -0.00176
Cl26 -0.00007 0.00099 -0.00082
Cl27 0.00015 -0.00002 -0.00038
Cl28 0.00210 0.00193 0.00083
Cl29 0.07449 0.00504 0.01494
Cl30 -0.00038 0.00253 -0.00168
Cl31 -0.00452 0.00378 0.00377
Cl32 -0.00238 -0.00220 -0.00092
Cl33 -0.00070 -0.00139 -0.00025
Cl34 -0.01445 -0.00641 0.00371
Cl35 -0.00069 -0.00132 0.00053
Cl36 -0.00213 -0.00243 0.00430
Co1 0.00121 -0.00053 -0.00023
Co2 -0.00118 0.00467 0.00187
Cu1 -0.00096 -0.00063 0.00062
Cu2 0.00008 0.00141 0.00052
Cu3 0.00206 0.00104 -0.00001
Cu4 -0.00145 0.00026 0.00003
Cu5 -0.00049 -0.00056 0.00139
Cu6 -0.00289 -0.00216 0.01023
Cu7 -0.03752 -0.00884 -0.03156
Cu8 0.00042 0.00819 -0.00621
Cu9 0.00098 0.00391 0.00221

Cl29 moved by 0.00569 0.01388 0.00001
B1 -0.00207 -0.00104 0.00137
B2 0.00219 -0.00058 0.00316
Al1 0.00118 0.00070 -0.00124
Al2 -0.00089 -0.00208 0.00047
Al3 -0.00352 0.00008 -0.00092
P1 0.00077 -0.00102 -0.00068
P2 -0.00016 -0.00070 0.00057
Cl1 -0.00121 -0.00296 0.00266
Cl2 0.00173 0.00043 -0.00047
Cl3 -0.00059 0.00283 0.00190
Cl4 -0.00099 0.00088 0.00037
Cl5 -0.00006 -0.00036 -0.00114
Cl6 -0.00014 -0.00040 -0.00051
Cl7 -0.00067 0.00118 0.00171
Cl8 0.00085 -0.00019 0.00106
Cl9 -0.00174 0.00045 -0.00141
Cl10 -0.00113 -0.00279 -0.00126
Cl11 -0.00061 -0.00129 -0.00026
Cl12 0.00038 0.00137 0.00070
Cl13 0.00233 -0.00046 -0.00030
Cl14 0.00416 0.00112 -0.00152
Cl15 0.00458 -0.00230 0.00203
Cl16 -0.00005 0.00003 -0.00057
Cl17 -0.00058 0.00072 0.00030
Cl18 -0.00020 -0.00023 -0.00069
Cl19 0.00021 -0.00079 0.00013
Cl20 0.00056 0.00045 0.00089
Cl21 -0.00089 -0.00217 -0.00240
Cl22 0.00109 0.00225 -0.00141
Cl23 -0.00017 0.00010 0.00198
Cl24 -0.00020 0.00054 0.00062
Cl25 0.00178 -0.00089 -0.00177
Cl26 0.00012 0.00108 -0.00056
Cl27 0.00205 0.00420 0.00164
Cl28 0.00232 0.00214 0.00072
Cl29 -0.03318 -0.04017 0.03039
Cl30 -0.00329 0.00448 -0.00403
Cl31 -0.00443 0.00290 0.00250
Cl32 0.00145 0.00698 0.00213
Cl33 -0.00118 -0.00093 -0.00042
Cl34 0.00617 0.00023 -0.00460
Cl35 -0.00057 -0.00131 -0.00027
Cl36 0.00125 -0.00051 -0.00453
Co1 0.00033 -0.00075 -0.00152
Co2 -0.00165 0.00458 -0.00030
Cu1 -0.00108 -0.00093 0.00063
Cu2 -0.00026 0.00101 0.00026
Cu3 0.00161 0.00019 0.00086
Cu4 0.00165 0.00061 -0.00081
Cu5 0.00008 -0.00044 0.00104
Cu6 0.00955 0.01236 -0.03762
Cu7 0.01133 0.00127 0.01268
Cu8 0.00054 0.00600 -0.00389
Cu9 0.00124 0.00415 0.00237

Cl29 moved by -0.00569 -0.01388 -0.00001
B1 -0.00172 -0.00319 0.00307
B2 0.00224 0.00137 0.00037
Al1 0.00004 0.00156 -0.00022
Al2 -0.00176 -0.00145 -0.00029
Al3 0.00016 0.00238 -0.00028
P1 0.00054 -0.00182 0.00013
P2 -0.00056 -0.00064 -0.00172
Cl1 -0.00101 -0.00266 0.00235
Cl2 0.00164 0.00076 -0.00095
Cl3 -0.00047 0.00286 0.00173
Cl4 -0.00088 0.00119 0.00015
Cl5 0.00057 -0.00189 -0.00072
Cl6 -0.00002 -0.00049 -0.00064
Cl7 0.00029 0.00099 0.00074
Cl8 0.00094 -0.00023 0.00094
Cl9 -0.00162 0.00029 -0.00119
Cl10 -0.00078 -0.00323 -0.00087
Cl11 -0.00075 -0.00152 -0.00010
Cl12 0.00058 0.00120 0.00082
Cl13 0.00189 0.00055 -0.00032
Cl14 -0.00206 0.00051 -0.00257
Cl15 -0.00081 -0.00139 -0.00280
Cl16 -0.00021 0.00020 -0.00084
Cl17 -0.00030 -0.00024 0.00124
Cl18 -0.00004 -0.00036 0.00128
Cl19 0.00035 -0.00080 0.00005
Cl20 0.00080 0.00048 0.00132
Cl21 -0.00095 -0.00195 -0.00265
Cl22 0.00061 0.00222 -0.00193
Cl23 -0.00451 0.00166 0.00209
Cl24 0.00320 0.00383 0.00030
Cl25 0.00153 -0.00201 -0.00171
Cl26 -0.00035 0.00087 -0.00083
Cl27 -0.00121 -0.00144 -0.00121
Cl28 0.00155 0.00171 0.00113
Cl29 0.03291 0.04201 -0.03174
Cl30 0.00347 -0.00503 0.00075
Cl31 0.00339 -0.00207 -0.00199
Cl32 -0.00669 -0.00796 -0.00383
Cl33 -0.00081 -0.00138 -0.00041
Cl34 -0.01146 -0.00443 0.00242
Cl35 -0.00105 -0.00138 0.00049
Cl36 -0.00321 -0.00225 0.00409
Co1 0.00147 -0.00063 -0.00013
Co2 -0.00063 0.00289 0.00230
Cu1 -0.00117 -0.00010 0.00060
Cu2 0.00015 0.00137 0.00047
Cu3 0.00257 0.00061 -0.00041
Cu4 0.00099 -0.00085 -0.00109
Cu5 -0.00046 -0.00017 0.00179
Cu6 -0.01134 -0.01106 0.04081
Cu7 -0.01291 -0.00434 -0.01416
Cu8 0.00640 -0.00765 0.00147
Cu9 0.00147 0.00311 0.00269

Cl29 moved by 0.00583 0.00437 0.01311
B1 -0.00368 -0.00207 0.00319
B2 0.00406 0.00077 0.00388
Al1 0.00060 0.00154 -0.00119
Al2 -0.00176 -0.00190 0.00043
Al3 -0.00208 0.00093 -0.00099
P1 0.00051 -0.00073 -0.00073
P2 -0.00055 -0.00033 -0.00215
Cl1 -0.00111 -0.00266 0.00312
Cl2 0.00183 0.00043 -0.00024
Cl3 -0.00037 0.00269 0.00181
Cl4 -0.00092 0.00106 0.00021
Cl5 0.00038 -0.00156 -0.00066
Cl6 0.00000 -0.00056 -0.00034
Cl7 -0.00093 0.00173 0.00196
Cl8 0.00097 -0.00021 0.00108
Cl9 -0.00165 0.00049 -0.00151
Cl10 -0.00094 -0.00298 -0.00113
Cl11 -0.00046 -0.00135 -0.00037
Cl12 0.00065 0.00133 0.00070
Cl13 0.00235 -0.00022 -0.00046
Cl14 0.00172 0.00117 -0.00275
Cl15 0.00904 -0.00118 0.00390
Cl16 0.00055 0.00036 -0.00090
Cl17 -0.00031 -0.00013 0.00104
Cl18 0.00020 -0.00012 0.00177
Cl19 0.00026 -0.00077 0.00001
Cl20 0.00057 0.00043 0.00112
Cl21 -0.00091 -0.00207 -0.00234
Cl22 0.00105 0.00238 -0.00134
Cl23 0.00321 0.00147 0.00664
Cl24 -0.00037 -0.00078 0.00343
Cl25 0.00163 -0.00109 -0.00180
Cl26 -0.00009 0.00100 -0.00050
Cl27 0.00126 0.00355 0.00119
Cl28 0.00190 0.00192 0.00088
Cl29 -0.04502 0.02218 -0.13048
Cl30 0.00058 -0.00384 0.00164
Cl31 -0.00261 0.00129 0.00139
Cl32 -0.00078 0.00418 -0.00014
Cl33 -0.00119 -0.00129 -0.00061
Cl34 0.00359 -0.00042 -0.00314
Cl35 -0.00142 -0.00140 -0.00006
Cl36 -0.00520 -0.00386 0.00403
Co1 0.00110 -0.00082 -0.00153
Co2 -0.00159 0.00265 -0.00037
Cu1 -0.00131 -0.00022 0.00067
Cu2 -0.00089 0.00053 -0.00007
Cu3 0.00173 0.00010 0.00063
Cu4 0.00247 -0.00006 -0.00096
Cu5 -0.00017 -0.00016 0.00124
Cu6 -0.02045 -0.02148 0.08601
Cu7 0.04374 0.00824 0.02603
Cu8 0.00942 -0.01141 -0.00363
Cu9 0.00138 0.00327 0.00242

Cl29 moved by -0.00583 -0.00437 -0.01311
B1 -0.00007 -0.00217 0.00121
B2 0.00033 0.00001 -0.00042
Al1 0.00061 0.00072 -0.00026
Al2 -0.00089 -0.00163 -0.00026
Al3 -0.00126 0.00154 -0.00019
P1 0.00080 -0.00209 0.00018
P2 -0.00016 -0.00101 0.00102
Cl1 -0.00111 -0.00297 0.00187
Cl2 0.00153 0.00075 -0.00118
Cl3 -0.00068 0.00299 0.00181
Cl4 -0.00096 0.00100 0.00031
Cl5 0.00013 -0.00069 -0.00121
Cl6 -0.00015 -0.00032 -0.00082
Cl7 0.00054 0.00046 0.00049
Cl8 0.00083 -0.00021 0.00092
Cl9 -0.00171 0.00026 -0.00109
Cl10 -0.00097 -0.00304 -0.00101
Cl11 -0.00090 -0.00146 0.00001
Cl12 0.00031 0.00123 0.00082
Cl13 0.00187 0.00032 -0.00015
Cl14 0.00044 0.00046 -0.00134
Cl15 -0.00556 -0.00255 -0.00481
Cl16 -0.00082 -0.00013 -0.00051
Cl17 -0.00057 0.00059 0.00050
Cl18 -0.00043 -0.00049 -0.00118
Cl19 0.00029 -0.00082 0.00018
Cl20 0.00080 0.00050 0.00109
Cl21 -0.00093 -0.00206 -0.00271
Cl22 0.00064 0.00208 -0.00201
Cl23 -0.00776 0.00033 -0.00240
Cl24 0.00327 0.00505 -0.00238
Cl25 0.00168 -0.00181 -0.00167
Cl26 -0.00014 0.00096 -0.00089
Cl27 -0.00045 -0.00082 -0.00078
Cl28 0.00196 0.00193 0.00097
Cl29 0.04431 -0.01975 0.12557
Cl30 -0.00045 0.00335 -0.00496
Cl31 0.00152 -0.00045 -0.00084
Cl32 -0.00438 -0.00500 -0.00146
Cl33 -0.00079 -0.00102 -0.00023
Cl34 -0.00891 -0.00378 0.00100
Cl35 -0.00020 -0.00129 0.00029
Cl36 0.00333 0.00117 -0.00443
Co1 0.00071 -0.00055 -0.00011
Co2 -0.00066 0.00488 0.00241
Cu1 -0.00094 -0.00081 0.00056
Cu2 0.00078 0.00184 0.00082
Cu3 0.00246 0.00071 -0.00018
Cu4 0.00019 -0.00020 -0.00095
Cu5 -0.00022 -0.00045 0.00160
Cu6 0.01722 0.02069 -0.07999
Cu7 -0.04266 -0.01079 -0.02665
Cu8 -0.00314 0.01053 0.00083
Cu9 0.00132 0.00399 0.00263

Cl30 moved by 0.01500 0.00000 0.00001
B1 -0.00255 -0.00218 0.00211
B2 0.00242 0.00020 0.00174
Al1 0.00002 0.00237 0.00002
Al2 -0.00393 -0.00087 -0.00012
Al3 -0.00149 -0.00024 -0.00023
P1 -0.00038 -0.00277 -0.00022
P2 -0.00088 -0.00033 -0.00035
Cl1 -0.00138 -0.00283 0.00272
Cl2 0.00198 0.00083 -0.00032
Cl3 -0.00023 0.00286 0.00172
Cl4 0.00137 0.00216 0.00155
Cl5 0.00099 -0.00493 0.00035
Cl6 0.00017 -0.00084 -0.00056
Cl7 0.00021 0.00086 0.00098
Cl8 0.00084 -0.00033 0.00089
Cl9 0.00394 0.00127 -0.00297
Cl10 -0.00046 -0.00330 -0.00064
Cl11 0.00024 -0.00146 -0.00049
Cl12 0.00525 -0.00133 -0.00329
Cl13 0.00224 -0.00004 -0.00031
Cl14 0.00133 0.00082 -0.00193
Cl15 0.00214 -0.00195 -0.00049
Cl16 0.00025 0.00027 -0.00068
Cl17 -0.00038 -0.00005 0.00090
Cl18 -0.00017 0.00003 -0.00019
Cl19 0.00118 -0.00099 -0.00015
Cl20 0.00071 0.00046 0.00117
Cl21 -0.00089 -0.00234 -0.00256
Cl22 0.00084 0.00222 -0.00160
Cl23 -0.00271 0.00159 0.00232
Cl24 0.00347 -0.00093 -0.00283
Cl25 0.00623 0.00052 -0.00168
Cl26 -0.00030 0.00113 -0.00093
Cl27 0.00064 0.00164 0.00022
Cl28 0.00381 0.00373 0.00225
Cl29 0.00089 -0.00325 0.00154
Cl30 -0.02492 0.02225 -0.00503
Cl31 0.00073 -0.00008 -0.00277
Cl32 -0.00026 -0.00004 0.00204
Cl33 -0.00107 -0.00098 -0.00037
Cl34 -0.00281 -0.00213 -0.00110
Cl35 -0.00093 -0.00132 0.00020
Cl36 -0.00106 -0.00135 -0.00017
Co1 0.00192 -0.00002 -0.00053
Co2 -0.00114 0.00441 0.00018
Cu1 -0.00055 -0.01500 -0.00253
Cu2 0.00006 0.00116 0.00023
Cu3 0.00128 0.00062 -0.00022
Cu4 0.00179 -0.00047 -0.00069
Cu5 -0.00039 -0.00011 0.00145
Cu6 -0.00106 0.00081 0.00143
Cu7 -0.00075 -0.00194 -0.00081
Cu8 0.00225 -0.00119 0.00794
Cu9 0.00149 0.00343 0.00280

Cl30 moved by -0.01500 0.00000 -0.00001
B1 -0.00125 -0.00207 0.00234
B2 0.00204 0.00059 0.00181
Al1 0.00119 -0.00011 -0.00147
Al2 0.00127 -0.00263 0.00030
Al3 -0.00188 0.00274 -0.00095
P1 0.00168 -0.00007 -0.00034
P2 0.00016 -0.00100 -0.00083
Cl1 -0.00083 -0.00279 0.00230
Cl2 0.00139 0.00035 -0.00109
Cl3 -0.00083 0.00283 0.00190
Cl4 -0.00319 -0.00009 -0.00097
Cl5 -0.00048 0.00268 -0.00219
Cl6 -0.00033 -0.00004 -0.00059
Cl7 -0.00058 0.00132 0.00147
Cl8 0.00096 -0.00009 0.00110
Cl9 -0.00706 -0.00047 0.00030
Cl10 -0.00145 -0.00273 -0.00150
Cl11 -0.00158 -0.00135 0.00012
Cl12 -0.00425 0.00388 0.00477
Cl13 0.00198 0.00013 -0.00031
Cl14 0.00083 0.00083 -0.00218
Cl15 0.00167 -0.00176 -0.00025
Cl16 -0.00050 -0.00003 -0.00073
Cl17 -0.00050 0.00052 0.00065
Cl18 -0.00006 -0.00063 0.00081
Cl19 -0.00063 -0.00060 0.00034
Cl20 0.00066 0.00047 0.00105
Cl21 -0.00095 -0.00178 -0.00249
Cl22 0.00085 0.00225 -0.00173
Cl23 -0.00196 0.00019 0.00172
Cl24 -0.00052 0.00533 0.00378
Cl25 -0.00312 -0.00351 -0.00180
Cl26 0.00007 0.00083 -0.00046
Cl27 0.00016 0.00103 0.00016
Cl28 0.00011 0.00016 -0.00038
Cl29 0.00002 0.00442 -0.00182
Cl30 0.02510 -0.02261 0.00117
Cl31 -0.00182 0.00092 0.00334
Cl32 -0.00488 -0.00067 -0.00367
Cl33 -0.00091 -0.00132 -0.00047
Cl34 -0.00260 -0.00208 -0.00104
Cl35 -0.00070 -0.00137 0.00003
Cl36 -0.00094 -0.00141 -0.00018
Co1 -0.00012 -0.00138 -0.00115
Co2 -0.00114 0.00308 0.00182
Cu1 -0.00202 0.01399 0.00375
Cu2 -0.00017 0.00120 0.00050
Cu3 0.00290 0.00018 0.00068
Cu4 0.00086 0.00021 -0.00120
Cu5 0.00000 -0.00050 0.00138
Cu6 -0.00088 0.00017 0.00125
Cu7 -0.00132 -0.00088 -0.00113
Cu8 0.00438 -0.00013 -0.01017
Cu9 0.00122 0.00382 0.00226

Cl30 moved by 0.00569 0.01388 0.00001
B1 -0.00196 -0.00282 0.00211
B2 0.00227 -0.00045 0.00248
Al1 0.00160 -0.00197 -0.00194
Al2 -0.00008 0.00080 0.00037
Al3 -0.00531 0.00010 0.00096
P1 0.00072 -0.00078 -0.00066
P2 -0.00102 -0.00035 -0.00010
Cl1 -0.00108 -0.00278 0.00256
Cl2 0.00174 0.00052 -0.00054
Cl3 -0.00046 0.00283 0.00186
Cl4 -0.00034 0.00056 0.00109
Cl5 -0.00276 0.00683 -0.00252
Cl6 -0.00047 0.00065 -0.00145
Cl7 -0.00074 0.00155 0.00163
Cl8 0.00118 0.00026 0.00112
Cl9 0.00176 -0.00031 -0.00228
Cl10 -0.00102 -0.00314 -0.00114
Cl11 -0.00068 -0.00170 -0.00018
Cl12 -0.00311 0.00398 0.00310
Cl13 0.00212 0.00033 -0.00029
Cl14 0.00108 0.00090 -0.00214
Cl15 0.00190 -0.00189 -0.00041
Cl16 0.00012 0.00026 -0.00069
Cl17 -0.00024 0.00001 0.00057
Cl18 0.00004 -0.00051 -0.00039
Cl19 0.00057 -0.00070 0.00076
Cl20 0.00092 0.00047 0.00110
Cl21 -0.00099 -0.00148 -0.00247
Cl22 0.00112 0.00216 -0.00118
Cl23 -0.00146 0.00361 0.00331
Cl24 -0.00089 0.00458 0.00348
Cl25 0.00518 -0.00089 -0.00166
Cl26 0.00024 0.00134 -0.00120
Cl27 0.00137 0.00215 0.00033
Cl28 0.00882 0.01190 0.00522
Cl29 -0.00199 0.00499 -0.00413
Cl30 0.01074 -0.09340 0.01359
Cl31 -0.00087 0.00055 -0.00229
Cl32 -0.00193 -0.00059 -0.00006
Cl33 -0.00105 -0.00063 -0.00038
Cl34 -0.00282 -0.00182 -0.00158
Cl35 -0.00066 -0.00128 -0.00013
Cl36 -0.00088 -0.00121 -0.00033
Co1 0.00065 -0.00185 -0.00218
Co2 -0.00143 0.00407 0.00055
Cu1 -0.01555 0.04776 0.01029
Cu2 -0.00076 0.00082 0.00022
Cu3 0.00172 0.00088 -0.00018
Cu4 0.00182 0.00003 -0.00102
Cu5 -0.00024 -0.00054 0.00155
Cu6 -0.00140 0.00034 0.00255
Cu7 -0.00008 0.00029 -0.00133
Cu8 0.00327 0.01202 -0.02876
Cu9 0.00133 0.00352 0.00281

Cl30 moved by -0.00569 -0.01388 -0.00001
B1 -0.00184 -0.00143 0.00233
B2 0.00218 0.00124 0.00108
Al1 -0.00037 0.00419 0.00050
Al2 -0.00252 -0.00427 -0.00016
Al3 0.00195 0.00235 -0.00214
P1 0.00059 -0.00203 0.00009
P2 0.00031 -0.00099 -0.00108
Cl1 -0.00114 -0.00284 0.00246
Cl2 0.00163 0.00066 -0.00088
Cl3 -0.00060 0.00285 0.00177
Cl4 -0.00155 0.00148 -0.00056
Cl5 0.00334 -0.00918 0.00073
Cl6 0.00031 -0.00153 0.00030
Cl7 0.00035 0.00063 0.00082
Cl8 0.00062 -0.00067 0.00087
Cl9 -0.00504 0.00102 -0.00034
Cl10 -0.00090 -0.00289 -0.00101
Cl11 -0.00069 -0.00112 -0.00018
Cl12 0.00407 -0.00146 -0.00161
Cl13 0.00210 -0.00024 -0.00033
Cl14 0.00107 0.00074 -0.00197
Cl15 0.00190 -0.00182 -0.00033
Cl16 -0.00037 -0.00002 -0.00073
Cl17 -0.00066 0.00048 0.00098
Cl18 -0.00026 -0.00010 0.00105
Cl19 0.00001 -0.00089 -0.00063
Cl20 0.00043 0.00046 0.00111
Cl21 -0.00085 -0.00264 -0.00257
Cl22 0.00058 0.00231 -0.00215
Cl23 -0.00318 -0.00169 0.00080
Cl24 0.00384 -0.00025 -0.00256
Cl25 -0.00195 -0.00202 -0.00181
Cl26 -0.00046 0.00063 -0.00019
Cl27 -0.00058 0.00053 0.00006
Cl28 -0.00512 -0.00829 -0.00353
Cl29 0.00283 -0.00373 0.00379
Cl30 -0.01183 0.09676 -0.01522
Cl31 -0.00022 0.00026 0.00281
Cl32 -0.00319 -0.00012 -0.00154
Cl33 -0.00093 -0.00167 -0.00047
Cl34 -0.00260 -0.00239 -0.00057
Cl35 -0.00098 -0.00141 0.00035
Cl36 -0.00112 -0.00156 -0.00003
Co1 0.00116 0.00045 0.00049
Co2 -0.00085 0.00342 0.00144
Cu1 0.01486 -0.05239 -0.00998
Cu2 0.00064 0.00153 0.00051
Cu3 0.00247 -0.00007 0.00064
Cu4 0.00083 -0.00027 -0.00089
Cu5 -0.00015 -0.00008 0.00128
Cu6 -0.00056 0.00063 0.00016
Cu7 -0.00195 -0.00309 -0.00063
Cu8 0.00299 -0.01318 0.02542
Cu9 0.00138 0.00372 0.00224

Cl30 moved by 0.00583 0.00437 0.01311
B1 -0.00203 -0.00191 0.00227
B2 0.00245 0.00049 0.00119
Al1 -0.00001 0.00292 -0.00036
Al2 -0.00127 -0.00094 0.00101
Al3 -0.00248 0.00126 0.00118
P1 -0.00103 -0.00404 -0.00069
P2 0.00139 -0.00112 -0.00188
Cl1 -0.00127 -0.00276 0.00298
Cl2 0.00217 0.00091 0.00030
Cl3 -0.00008 0.00300 0.00169
Cl4 0.00245 0.00331 0.00188
Cl5 0.00144 -0.00402 0.00115
Cl6 -0.00006 -0.00087 0.00021
Cl7 0.00013 0.00090 0.00104
Cl8 0.00088 -0.00035 0.00090
Cl9 -0.00062 0.00042 -0.00215
Cl10 -0.00090 -0.00305 -0.00129
Cl11 -0.00047 -0.00148 -0.00037
Cl12 -0.00284 0.00301 0.00257
Cl13 0.00215 -0.00013 -0.00032
Cl14 0.00118 0.00076 -0.00206
Cl15 0.00197 -0.00204 -0.00037
Cl16 -0.00014 0.00010 -0.00077
Cl17 -0.00074 0.00058 0.00092
Cl18 -0.00032 -0.00045 0.00157
Cl19 -0.00040 0.00002 -0.00058
Cl20 0.00003 0.00033 0.00117
Cl21 -0.00092 -0.00203 -0.00250
Cl22 0.00129 0.00238 -0.00108
Cl23 -0.00200 0.00249 0.00207
Cl24 -0.00023 0.00364 0.00149
Cl25 0.00364 -0.00082 -0.00235
Cl26 -0.00023 0.00100 -0.00119
Cl27 0.00069 0.00141 0.00003
Cl28 0.00690 0.00825 0.00298
Cl29 -0.00015 -0.00136 0.00312
Cl30 -0.00596 -0.01008 -0.07640
Cl31 -0.00277 -0.00107 0.00613
Cl32 0.00207 0.00007 0.00458
Cl33 -0.00099 -0.00120 -0.00029
Cl34 -0.00266 -0.00213 -0.00095
Cl35 -0.00103 -0.00135 0.00035
Cl36 -0.00106 -0.00140 0.00007
Co1 0.00103 -0.00133 -0.00123
Co2 -0.00148 0.00474 -0.00049
Cu1 -0.01015 0.02682 0.00409
Cu2 -0.00017 0.00107 0.00006
Cu3 0.00136 0.00049 0.00046
Cu4 0.00133 -0.00025 -0.00042
Cu5 -0.00033 -0.00024 0.00152
Cu6 0.00034 -0.00045 0.00048
Cu7 -0.00116 -0.00182 -0.00083
Cu8 0.00981 -0.02551 0.04717
Cu9 0.00126 0.00385 0.00194

Cl30 moved by -0.00583 -0.00437 -0.01311
B1 -0.00177 -0.00233 0.00218
B2 0.00200 0.00031 0.00234
Al1 0.00123 -0.00068 -0.00109
Al2 -0.00138 -0.00258 -0.00083
Al3 -0.00085 0.00120 -0.00236
P1 0.00230 0.00114 0.00014
P2 -0.00207 -0.00022 0.00067
Cl1 -0.00094 -0.00285 0.00203
Cl2 0.00121 0.00028 -0.00170
Cl3 -0.00096 0.00269 0.00193
Cl4 -0.00419 -0.00119 -0.00128
Cl5 -0.00094 0.00182 -0.00304
Cl6 -0.00010 -0.00001 -0.00136
Cl7 -0.00050 0.00128 0.00141
Cl8 0.00092 -0.00007 0.00109
Cl9 -0.00274 0.00032 -0.00045
Cl10 -0.00101 -0.00297 -0.00085
Cl11 -0.00089 -0.00133 0.00001
Cl12 0.00382 -0.00044 -0.00105
Cl13 0.00207 0.00022 -0.00030
Cl14 0.00098 0.00089 -0.00205
Cl15 0.00183 -0.00167 -0.00036
Cl16 -0.00011 0.00014 -0.00064
Cl17 -0.00015 -0.00012 0.00064
Cl18 0.00009 -0.00015 -0.00092
Cl19 0.00094 -0.00159 0.00074
Cl20 0.00132 0.00060 0.00104
Cl21 -0.00092 -0.00209 -0.00255
Cl22 0.00040 0.00210 -0.00226
Cl23 -0.00267 -0.00066 0.00197
Cl24 0.00320 0.00069 -0.00063
Cl25 -0.00035 -0.00209 -0.00111
Cl26 0.00000 0.00096 -0.00020
Cl27 0.00010 0.00126 0.00035
Cl28 -0.00309 -0.00447 -0.00114
Cl29 0.00110 0.00250 -0.00338
Cl30 0.00573 0.00812 0.07556
Cl31 0.00175 0.00193 -0.00570
Cl32 -0.00733 -0.00081 -0.00634
Cl33 -0.00099 -0.00111 -0.00055
Cl34 -0.00275 -0.00209 -0.00119
Cl35 -0.00061 -0.00135 -0.00013
Cl36 -0.00094 -0.00136 -0.00042
Co1 0.00079 -0.00007 -0.00044
Co2 -0.00080 0.00272 0.00249
Cu1 0.00825 -0.02827 -0.00261
Cu2 0.00006 0.00130 0.00067
Cu3 0.00283 0.00031 -0.00001
Cu4 0.00133 -0.00001 -0.00148
Cu5 -0.00006 -0.00037 0.00132
Cu6 -0.00227 0.00142 0.00224
Cu7 -0.00089 -0.00099 -0.00109
Cu8 -0.00339 0.02636 -0.05241
Cu9 0.00145 0.00340 0.00311

Cl31 moved by 0.01500 0.00000 0.00001
B1 -0.00452 -0.00433 -0.00021
B2 0.00320 -0.00031 0.00212
Al1 0.00109 0.00044 0.00028
Al2 -0.00214 0.00047 0.00014
Al3 -0.00168 0.00096 -0.00062
P1 0.00092 -0.00163 -0.00151
P2 -0.00090 0.00026 -0.00074
Cl1 0.00384 -0.00259 0.00662
Cl2 0.00240 0.00166 0.00126
Cl3 -0.00091 0.00304 0.00223
Cl4 -0.00065 0.00132 0.00062
Cl5 0.00018 -0.00097 -0.00096
Cl6 0.00066 -0.00079 -0.00387
Cl7 0.00001 0.00111 0.00093
Cl8 0.00063 -0.00027 0.00093
Cl9 0.00312 -0.00139 0.00665
Cl10 -0.00077 -0.00337 -0.00084
Cl11 0.00015 -0.00145 -0.00050
Cl12 0.00063 -0.00065 0.00187
Cl13 0.00236 0.00044 -0.00016
Cl14 0.00168 0.00067 -0.00147
Cl15 0.00388 -0.00187 -0.00109
Cl16 0.00804 0.00400 0.00089
Cl17 -0.00044 0.00014 0.00142
Cl18 -0.00009 -0.00018 0.00027
Cl19 0.00067 -0.00116 0.00004
Cl20 0.00067 0.00019 0.00111
Cl21 -0.00078 -0.00223 -0.00260
Cl22 0.00125 0.00228 -0.00136
Cl23 -0.00232 0.00090 0.00219
Cl24 0.00161 0.00217 0.00030
Cl25 0.00176 -0.00140 -0.00188
Cl26 -0.00009 0.00093 -0.00061
Cl27 0.00046 0.00134 0.00018
Cl28 0.00183 0.00201 0.00097
Cl29 0.00442 -0.00523 -0.00231
Cl30 0.00135 -0.00112 -0.00453
Cl31 -0.06351 -0.01358 -0.01595
Cl32 0.00748 0.00193 -0.00085
Cl33 -0.00114 -0.00129 -0.00040
Cl34 -0.00130 0.00025 0.00148
Cl35 -0.00114 -0.00124 0.00023
Cl36 -0.00170 -0.00384 0.00050
Co1 0.00054 -0.00037 -0.00081
Co2 -0.00268 0.00468 0.00010
Cu1 -0.00084 -0.00061 0.00052
Cu2 0.00015 0.00099 -0.00030
Cu3 0.00098 0.00064 0.00096
Cu4 0.01751 0.02551 0.01129
Cu5 -0.00031 -0.00022 0.00151
Cu6 -0.00117 0.00023 0.00211
Cu7 -0.00072 -0.00168 -0.00121
Cu8 0.01325 -0.00128 -0.01796
Cu9 0.00311 -0.00354 0.01298

Cl31 moved by -0.01500 0.00000 -0.00001
B1 0.00070 0.00005 0.00462
B2 0.00125 0.00111 0.00139
Al1 0.00012 0.00183 -0.00174
Al2 -0.00053 -0.00399 0.00002
Al3 -0.00165 0.00152 -0.00057
P1 0.00039 -0.00121 0.00097
P2 0.00018 -0.00158 -0.00044
Cl1 -0.00612 -0.00304 -0.00167
Cl2 0.00097 -0.00049 -0.00271
Cl3 -0.00014 0.00265 0.00139
Cl4 -0.00123 0.00074 -0.00010
Cl5 0.00033 -0.00129 -0.00090
Cl6 -0.00083 -0.00011 0.00278
Cl7 -0.00039 0.00107 0.00153
Cl8 0.00116 -0.00015 0.00106
Cl9 -0.00642 0.00211 -0.00912
Cl10 -0.00114 -0.00265 -0.00129
Cl11 -0.00151 -0.00137 0.00014
Cl12 0.00032 0.00320 -0.00034
Cl13 0.00187 -0.00033 -0.00046
Cl14 0.00048 0.00097 -0.00263
Cl15 -0.00006 -0.00184 0.00034
Cl16 -0.00808 -0.00368 -0.00230
Cl17 -0.00044 0.00032 0.00014
Cl18 -0.00014 -0.00043 0.00036
Cl19 -0.00011 -0.00044 0.00014
Cl20 0.00070 0.00073 0.00110
Cl21 -0.00106 -0.00189 -0.00245
Cl22 0.00044 0.00219 -0.00198
Cl23 -0.00236 0.00088 0.00184
Cl24 0.00140 0.00214 0.00056
Cl25 0.00155 -0.00151 -0.00159
Cl26 -0.00014 0.00102 -0.00078
Cl27 0.00033 0.00134 0.00021
Cl28 0.00203 0.00184 0.00088
Cl29 -0.00357 0.00650 0.00206
Cl30 -0.00120 0.00064 0.00119
Cl31 0.06228 0.01278 0.01416
Cl32 -0.01293 -0.00274 -0.00073
Cl33 -0.00084 -0.00103 -0.00043
Cl34 -0.00412 -0.00446 -0.00359
Cl35 -0.00050 -0.00145 0.00000
Cl36 -0.00027 0.00106 -0.00082
Co1 0.00126 -0.00101 -0.00085
Co2 0.00041 0.00280 0.00191
Cu1 -0.00140 -0.00043 0.00069
Cu2 -0.00026 0.00138 0.00103
Cu3 0.00322 0.00016 -0.00053
Cu4 -0.01430 -0.02441 -0.01229
Cu5 -0.00008 -0.00039 0.00133
Cu6 -0.00082 0.00079 0.00059
Cu7 -0.00134 -0.00113 -0.00074
Cu8 -0.00729 0.00047 0.01649
Cu9 -0.00015 0.01076 -0.00787

Cl31 moved by 0.00569 0.01388 0.00001
B1 -0.00325 -0.00369 0.00042
B2 0.00147 -0.00162 0.00274
Al1 0.00097 0.00058 -0.00071
Al2 -0.00047 0.00035 0.00115
Al3 -0.00191 0.00068 -0.00073
P1 0.00051 -0.00078 -0.00280
P2 -0.00001 -0.00181 -0.00031
Cl1 0.00020 -0.00261 0.00258
Cl2 0.00326 0.00213 0.00334
Cl3 -0.00078 0.00291 0.00222
Cl4 -0.00032 0.00150 0.00096
Cl5 0.00023 -0.00097 -0.00097
Cl6 -0.00039 0.00006 -0.00354
Cl7 -0.00016 0.00122 0.00103
Cl8 0.00078 -0.00023 0.00105
Cl9 0.00180 -0.00090 0.00337
Cl10 -0.00112 -0.00314 -0.00124
Cl11 -0.00046 -0.00154 -0.00035
Cl12 -0.00119 0.00386 -0.00185
Cl13 0.00222 0.00020 -0.00023
Cl14 0.00140 0.00063 -0.00167
Cl15 0.00330 -0.00186 -0.00085
Cl16 0.00610 0.00302 0.00071
Cl17 -0.00003 0.00080 0.00034
Cl18 -0.00014 -0.00022 -0.00006
Cl19 -0.00010 -0.00064 0.00049
Cl20 0.00075 0.00057 0.00114
Cl21 -0.00091 -0.00213 -0.00254
Cl22 0.00109 0.00222 -0.00144
Cl23 -0.00235 0.00080 0.00211
Cl24 0.00149 0.00205 0.00049
Cl25 0.00169 -0.00128 -0.00184
Cl26 -0.00007 0.00105 -0.00064
Cl27 0.00050 0.00157 0.00032
Cl28 0.00208 0.00210 0.00104
Cl29 -0.00116 0.00212 0.00008
Cl30 0.00010 -0.00025 -0.00425
Cl31 -0.03770 -0.07734 -0.00162
Cl32 0.00348 0.00035 -0.00110
Cl33 -0.00098 -0.00041 -0.00034
Cl34 -0.00077 0.00750 0.00182
Cl35 -0.00041 -0.00130 -0.00028
Cl36 -0.00301 0.00651 -0.00187
Co1 0.00093 -0.00048 -0.00106
Co2 -0.00209 0.00465 0.00045
Cu1 -0.00149 -0.00075 0.00082
Cu2 -0.00014 0.00109 0.00004
Cu3 0.00142 0.00068 0.00083
Cu4 0.03181 0.03398 0.02184
Cu5 -0.00011 -0.00038 0.00141
Cu6 -0.00124 0.00108 0.00133
Cu7 -0.00127 -0.00002 -0.00025
Cu8 0.00209 -0.00051 0.00127
Cu9 -0.00564 0.01858 -0.02285

Cl31 moved by -0.00569 -0.01388 -0.00001
B1 -0.00053 -0.00056 0.00402
B2 0.00299 0.00241 0.00080
Al1 0.00024 0.00170 -0.00076
Al2 -0.00222 -0.00394 -0.00101
Al3 -0.00141 0.00180 -0.00047
P1 0.00080 -0.00209 0.00232
P2 -0.00071 0.00050 -0.00087
Cl1 -0.00236 -0.00300 0.00245
Cl2 0.00004 -0.00102 -0.00493
Cl3 -0.00027 0.00278 0.00139
Cl4 -0.00157 0.00056 -0.00047
Cl5 0.00029 -0.00129 -0.00088
Cl6 0.00023 -0.00097 0.00239
Cl7 -0.00022 0.00096 0.00143
Cl8 0.00101 -0.00019 0.00094
Cl9 -0.00516 0.00169 -0.00595
Cl10 -0.00080 -0.00287 -0.00090
Cl11 -0.00090 -0.00126 0.00000
Cl12 0.00223 -0.00136 0.00345
Cl13 0.00200 -0.00011 -0.00039
Cl14 0.00075 0.00101 -0.00244
Cl15 0.00052 -0.00184 0.00010
Cl16 -0.00622 -0.00276 -0.00212
Cl17 -0.00086 -0.00035 0.00122
Cl18 -0.00009 -0.00038 0.00068
Cl19 0.00066 -0.00096 -0.00031
Cl20 0.00061 0.00036 0.00107
Cl21 -0.00093 -0.00199 -0.00250
Cl22 0.00060 0.00225 -0.00190
Cl23 -0.00232 0.00099 0.00193
Cl24 0.00151 0.00226 0.00039
Cl25 0.00162 -0.00163 -0.00164
Cl26 -0.00017 0.00090 -0.00074
Cl27 0.00029 0.00110 0.00006
Cl28 0.00178 0.00175 0.00081
Cl29 0.00209 -0.00098 -0.00038
Cl30 0.00006 -0.00026 0.00091
Cl31 0.03447 0.07589 0.00105
Cl32 -0.00872 -0.00105 -0.00051
Cl33 -0.00099 -0.00191 -0.00050
Cl34 -0.00463 -0.01137 -0.00389
Cl35 -0.00123 -0.00139 0.00051
Cl36 0.00097 -0.00915 0.00152
Co1 0.00087 -0.00091 -0.00061
Co2 -0.00019 0.00282 0.00158
Cu1 -0.00075 -0.00027 0.00040
Cu2 0.00003 0.00127 0.00068
Cu3 0.00277 0.00012 -0.00038
Cu4 -0.02689 -0.03223 -0.02167
Cu5 -0.00028 -0.00024 0.00142
Cu6 -0.00073 -0.00009 0.00138
Cu7 -0.00081 -0.00278 -0.00168
Cu8 0.00453 -0.00062 -0.00417
Cu9 0.00798 -0.01127 0.02718

Cl31 moved by 0.00583 0.00437 0.01311
B1 -0.00281 -0.00327 0.00140
B2 0.00357 0.00012 0.00421
Al1 -0.00078 0.00311 -0.00340
Al2 -0.00203 0.00166 0.00088
Al3 -0.00175 0.00131 -0.00123
P1 0.00043 -0.00191 -0.00340
P2 0.00004 -0.00185 -0.00033
Cl1 0.00579 -0.00300 0.00747
Cl2 0.00353 0.00265 0.00368
Cl3 -0.00090 0.00311 0.00240
Cl4 -0.00012 0.00203 0.00097
Cl5 0.00047 -0.00178 -0.00070
Cl6 -0.00150 -0.00296 0.00914
Cl7 -0.00080 0.00079 0.00237
Cl8 0.00126 -0.00020 0.00148
Cl9 0.00662 -0.00312 0.00983
Cl10 -0.00078 -0.00364 -0.00067
Cl11 -0.00031 -0.00165 -0.00055
Cl12 0.00077 -0.00097 0.00147
Cl13 0.00219 0.00018 -0.00030
Cl14 0.00121 0.00080 -0.00208
Cl15 0.00313 -0.00188 -0.00095
Cl16 0.00431 0.00233 0.00009
Cl17 0.00005 0.00054 0.00056
Cl18 -0.00023 -0.00021 0.00036
Cl19 0.00011 -0.00037 -0.00027
Cl20 0.00058 0.00059 0.00109
Cl21 -0.00102 -0.00212 -0.00244
Cl22 0.00111 0.00234 -0.00157
Cl23 -0.00215 0.00093 0.00229
Cl24 0.00138 0.00225 0.00073
Cl25 0.00167 -0.00148 -0.00177
Cl26 -0.00002 0.00080 -0.00022
Cl27 0.00046 0.00146 0.00036
Cl28 0.00186 0.00193 0.00109
Cl29 -0.00207 0.00287 0.00070
Cl30 -0.00227 -0.00183 0.00435
Cl31 -0.04266 -0.02518 -0.09907
Cl32 -0.00092 -0.00015 -0.00202
Cl33 -0.00120 -0.00112 -0.00076
Cl34 -0.00013 0.00459 0.00044
Cl35 -0.00083 -0.00137 -0.00027
Cl36 -0.00102 -0.00413 0.00174
Co1 0.00100 -0.00085 -0.00127
Co2 -0.00292 0.00366 0.00210
Cu1 -0.00114 -0.00005 0.00044
Cu2 -0.00037 0.00071 -0.00071
Cu3 0.00169 0.00052 0.00048
Cu4 0.02985 0.03782 0.01791
Cu5 -0.00006 -0.00005 0.00130
Cu6 -0.00067 0.00019 0.00073
Cu7 -0.00150 0.00012 0.00013
Cu8 -0.00878 0.00281 0.01621
Cu9 0.00862 -0.01706 0.02558

Cl31 moved by -0.00583 -0.00437 -0.01311
B1 -0.00097 -0.00097 0.00305
B2 0.00092 0.00070 -0.00068
Al1 0.00201 -0.00086 0.00196
Al2 -0.00064 -0.00517 -0.00069
Al3 -0.00158 0.00117 0.00005
P1 0.00089 -0.00095 0.00290
P2 -0.00077 0.00054 -0.00086
Cl1 -0.00820 -0.00262 -0.00257
Cl2 -0.00025 -0.00158 -0.00525
Cl3 -0.00016 0.00258 0.00122
Cl4 -0.00178 0.00002 -0.00047
Cl5 0.00005 -0.00047 -0.00116
Cl6 0.00142 0.00210 -0.01046
Cl7 0.00043 0.00139 0.00007
Cl8 0.00053 -0.00022 0.00051
Cl9 -0.00974 0.00378 -0.01211
Cl10 -0.00114 -0.00239 -0.00146
Cl11 -0.00104 -0.00116 0.00018
Cl12 0.00020 0.00350 0.00004
Cl13 0.00203 -0.00009 -0.00032
Cl14 0.00094 0.00085 -0.00203
Cl15 0.00067 -0.00183 0.00022
Cl16 -0.00453 -0.00208 -0.00152
Cl17 -0.00095 -0.00006 0.00100
Cl18 0.00001 -0.00039 0.00028
Cl19 0.00046 -0.00122 0.00043
Cl20 0.00078 0.00034 0.00112
Cl21 -0.00081 -0.00200 -0.00261
Cl22 0.00058 0.00213 -0.00177
Cl23 -0.00253 0.00085 0.00173
Cl24 0.00163 0.00206 0.00014
Cl25 0.00164 -0.00143 -0.00171
Cl26 -0.00021 0.00116 -0.00117
Cl27 0.00033 0.00121 0.00003
Cl28 0.00200 0.00192 0.00076
Cl29 0.00298 -0.00172 -0.00100
Cl30 0.00238 0.00127 -0.00757
Cl31 0.04018 0.02176 0.09911
Cl32 -0.00420 -0.00056 0.00043
Cl33 -0.00079 -0.00121 -0.00008
Cl34 -0.00525 -0.00862 -0.00256
Cl35 -0.00082 -0.00132 0.00050
Cl36 -0.00099 0.00132 -0.00209
Co1 0.00081 -0.00054 -0.00040
Co2 0.00066 0.00382 -0.00012
Cu1 -0.00111 -0.00098 0.00078
Cu2 0.00026 0.00166 0.00145
Cu3 0.00250 0.00028 -0.00003
Cu4 -0.02502 -0.03539 -0.01851
Cu5 -0.00034 -0.00056 0.00154
Cu6 -0.00131 0.00082 0.00199
Cu7 -0.00057 -0.00291 -0.00205
Cu8 0.01456 -0.00378 -0.01841
Cu9 -0.00616 0.02585 -0.02182

Cl32 moved by 0.01500 0.00000 0.00001
B1 -0.00395 -0.00097 0.00101
B2 0.00209 -0.00015 0.00222
Al1 0.00055 0.00142 -0.00032
Al2 -0.00372 -0.00065 0.00264
Al3 -0.00026 0.00029 -0.00145
P1 0.00133 -0.00209 0.00160
P2 -0.00014 -0.00042 -0.00066
Cl1 -0.00187 -0.00213 0.00145
Cl2 0.00201 0.00003 -0.00380
Cl3 -0.00005 0.00278 0.00118
Cl4 -0.00108 0.00110 0.00004
Cl5 0.00034 -0.00132 -0.00099
Cl6 -0.00016 -0.00041 -0.00080
Cl7 -0.00012 0.00105 0.00114
Cl8 0.00091 -0.00030 0.00087
Cl9 -0.00112 -0.00030 -0.00138
Cl10 -0.00085 -0.00305 -0.00139
Cl11 0.00851 0.00047 -0.00351
Cl12 0.00177 0.00158 0.00048
Cl13 0.00240 -0.00070 -0.00024
Cl14 0.00694 -0.00581 -0.00546
Cl15 0.00254 -0.00460 0.00045
Cl16 0.00109 0.00051 -0.00045
Cl17 -0.00081 0.00056 0.00088
Cl18 0.00003 -0.00069 0.00070
Cl19 0.00052 -0.00083 -0.00035
Cl20 0.00033 0.00030 0.00101
Cl21 -0.00082 -0.00231 -0.00234
Cl22 0.00336 0.00224 0.00387
Cl23 -0.00256 0.00107 0.00279
Cl24 0.00175 0.00234 0.00096
Cl25 0.00283 0.00028 -0.00758
Cl26 -0.00034 0.00116 -0.00056
Cl27 0.00030 0.00154 0.00031
Cl28 0.00189 0.00027 0.00239
Cl29 0.00027 0.00507 0.00050
Cl30 0.00240 -0.00053 0.00283
Cl31 0.00984 0.00289 -0.00326
Cl32 -0.09053 0.02472 -0.00405
Cl33 -0.00101 -0.00071 -0.00043
Cl34 -0.00258 -0.00182 -0.00142
Cl35 -0.00066 -0.00130 -0.00001
Cl36 -0.00096 -0.00123 -0.00027
Co1 0.00060 0.00010 -0.00294
Co2 0.01974 -0.01426 0.03485
Cu1 -0.00159 -0.00008 0.00072
Cu2 -0.00018 0.00120 0.00016
Cu3 0.04243 -0.00422 -0.02181
Cu4 -0.00027 -0.00078 -0.00124
Cu5 -0.00021 -0.00034 0.00128
Cu6 -0.00040 0.00046 0.00138
Cu7 -0.00148 -0.00267 -0.00155
Cu8 -0.00044 -0.00182 -0.00277
Cu9 0.00140 0.00303 0.00334

Cl32 moved by -0.01500 0.00000 -0.00001
B1 0.00012 -0.00327 0.00337
B2 0.00236 0.00093 0.00134
Al1 0.00066 0.00085 -0.00113
Al2 0.00100 -0.00289 -0.00247
Al3 -0.00302 0.00210 0.00023
P1 -0.00003 -0.00075 -0.00212
P2 -0.00057 -0.00090 -0.00051
Cl1 -0.00036 -0.00350 0.00359
Cl2 0.00136 0.00114 0.00231
Cl3 -0.00099 0.00290 0.00243
Cl4 -0.00080 0.00096 0.00048
Cl5 0.00017 -0.00094 -0.00087
Cl6 0.00000 -0.00047 -0.00036
Cl7 -0.00025 0.00113 0.00131
Cl8 0.00089 -0.00012 0.00113
Cl9 -0.00222 0.00102 -0.00121
Cl10 -0.00106 -0.00297 -0.00075
Cl11 -0.01008 -0.00338 0.00316
Cl12 -0.00080 0.00098 0.00104
Cl13 0.00183 0.00077 -0.00037
Cl14 -0.00485 0.00760 0.00147
Cl15 0.00127 0.00092 -0.00117
Cl16 -0.00132 -0.00026 -0.00095
Cl17 -0.00007 -0.00009 0.00068
Cl18 -0.00026 0.00009 -0.00007
Cl19 0.00003 -0.00076 0.00052
Cl20 0.00103 0.00062 0.00120
Cl21 -0.00103 -0.00182 -0.00272
Cl22 -0.00167 0.00226 -0.00726
Cl23 -0.00211 0.00071 0.00127
Cl24 0.00125 0.00197 -0.00007
Cl25 0.00047 -0.00314 0.00412
Cl26 0.00010 0.00082 -0.00083
Cl27 0.00050 0.00115 0.00008
Cl28 0.00194 0.00356 -0.00052
Cl29 0.00063 -0.00388 -0.00080
Cl30 -0.00222 0.00002 -0.00605
Cl31 -0.01057 -0.00194 0.00368
Cl32 0.08803 -0.02645 0.00059
Cl33 -0.00097 -0.00159 -0.00042
Cl34 -0.00284 -0.00238 -0.00073
Cl35 -0.00097 -0.00139 0.00023
Cl36 -0.00104 -0.00152 -0.00008
Co1 0.00120 -0.00151 0.00127
Co2 -0.02177 0.02207 -0.03352
Cu1 -0.00066 -0.00094 0.00050
Cu2 0.00008 0.00114 0.00058
Cu3 -0.04128 0.00548 0.02463
Cu4 0.00289 0.00050 -0.00067
Cu5 -0.00018 -0.00028 0.00155
Cu6 -0.00155 0.00053 0.00132
Cu7 -0.00058 -0.00015 -0.00040
Cu8 0.00699 0.00085 0.00024
Cu9 0.00132 0.00420 0.00173

Cl32 moved by 0.00569 0.01388 0.00001
B1 -0.00047 -0.00194 0.00107
B2 0.00247 -0.00123 0.00193
Al1 0.00063 0.00084 -0.00055
Al2 -0.00323 -0.00085 0.00224
Al3 -0.00145 -0.00040 -0.00011
P1 0.00010 -0.00080 -0.00102
P2 -0.00048 -0.00101 -0.00040
Cl1 -0.00022 -0.00256 -0.00097
Cl2 0.00142 0.00073 0.00040
Cl3 -0.00035 0.00279 0.00199
Cl4 -0.00099 0.00089 0.00027
Cl5 0.00022 -0.00100 -0.00101
Cl6 -0.00004 -0.00037 -0.00072
Cl7 -0.00017 0.00116 0.00123
Cl8 0.00096 -0.00017 0.00083
Cl9 -0.00132 -0.00030 -0.00137
Cl10 -0.00085 -0.00293 -0.00142
Cl11 0.00612 0.00011 -0.00170
Cl12 0.00136 0.00145 0.00056
Cl13 0.00185 0.00043 -0.00009
Cl14 0.00008 0.00324 -0.00157
Cl15 -0.00116 0.00023 -0.00109
Cl16 -0.00029 -0.00001 -0.00064
Cl17 -0.00063 0.00062 0.00079
Cl18 -0.00007 -0.00063 0.00038
Cl19 0.00046 -0.00080 -0.00013
Cl20 0.00070 0.00044 0.00115
Cl21 -0.00089 -0.00214 -0.00258
Cl22 0.00242 0.00115 0.00130
Cl23 -0.00234 0.00093 0.00233
Cl24 0.00164 0.00213 0.00068
Cl25 0.00228 -0.00012 -0.00719
Cl26 -0.00029 0.00138 -0.00120
Cl27 0.00066 0.00180 0.00029
Cl28 0.00070 0.00487 -0.00129
Cl29 0.00212 0.00920 0.00198
Cl30 0.00125 -0.00071 0.00048
Cl31 0.00555 0.00116 -0.00176
Cl32 -0.01301 -0.03516 0.03532
Cl33 -0.00153 0.00012 -0.00040
Cl34 -0.00261 -0.00180 -0.00142
Cl35 -0.00088 -0.00114 0.00014
Cl36 -0.00070 -0.00088 -0.00005
Co1 0.00086 -0.00023 -0.00173
Co2 -0.01126 0.02125 -0.02453
Cu1 -0.00097 -0.00026 0.00088
Cu2 0.00000 0.00141 0.00090
Cu3 0.01035 -0.00376 -0.00420
Cu4 0.00074 -0.00037 -0.00118
Cu5 -0.00030 -0.00051 0.00149
Cu6 -0.00086 0.00145 0.00160
Cu7 -0.00196 -0.00195 -0.00158
Cu8 0.00339 0.00101 -0.00109
Cu9 0.00100 0.00323 0.00274

Cl32 moved by -0.00569 -0.01388 -0.00001
B1 -0.00334 -0.00230 0.00335
B2 0.00197 0.00204 0.00162
Al1 0.00058 0.00143 -0.00091
Al2 0.00058 -0.00268 -0.00207
Al3 -0.00188 0.00287 -0.00109
P1 0.00120 -0.00202 0.00046
P2 -0.00023 -0.00033 -0.00077
Cl1 -0.00200 -0.00306 0.00597
Cl2 0.00195 0.00047 -0.00181
Cl3 -0.00071 0.00289 0.00163
Cl4 -0.00089 0.00117 0.00025
Cl5 0.00029 -0.00126 -0.00085
Cl6 -0.00012 -0.00052 -0.00043
Cl7 -0.00021 0.00102 0.00123
Cl8 0.00084 -0.00026 0.00117
Cl9 -0.00204 0.00104 -0.00123
Cl10 -0.00107 -0.00309 -0.00072
Cl11 -0.00753 -0.00294 0.00133
Cl12 -0.00040 0.00111 0.00096
Cl13 0.00237 -0.00034 -0.00053
Cl14 0.00211 -0.00166 -0.00255
Cl15 0.00494 -0.00391 0.00035
Cl16 0.00004 0.00025 -0.00077
Cl17 -0.00025 -0.00016 0.00076
Cl18 -0.00016 0.00004 0.00024
Cl19 0.00009 -0.00080 0.00031
Cl20 0.00067 0.00050 0.00106
Cl21 -0.00096 -0.00198 -0.00249
Cl22 -0.00071 0.00337 -0.00464
Cl23 -0.00233 0.00084 0.00171
Cl24 0.00136 0.00217 0.00020
Cl25 0.00105 -0.00277 0.00373
Cl26 0.00006 0.00058 -0.00019
Cl27 0.00014 0.00088 0.00010
Cl28 0.00321 -0.00110 0.00321
Cl29 -0.00114 -0.00774 -0.00220
Cl30 -0.00110 0.00021 -0.00381
Cl31 -0.00652 -0.00030 0.00225
Cl32 0.00746 0.03427 -0.03717
Cl33 -0.00044 -0.00247 -0.00045
Cl34 -0.00280 -0.00242 -0.00072
Cl35 -0.00076 -0.00156 0.00008
Cl36 -0.00131 -0.00189 -0.00030
Co1 0.00094 -0.00116 0.00006
Co2 0.00882 -0.01418 0.02652
Cu1 -0.00128 -0.00077 0.00034
Cu2 -0.00010 0.00094 -0.00016
Cu3 -0.00605 0.00481 0.00465
Cu4 0.00192 0.00011 -0.00073
Cu5 -0.00009 -0.00009 0.00134
Cu6 -0.00112 -0.00044 0.00112
Cu7 -0.00011 -0.00084 -0.00037
Cu8 0.00332 -0.00198 -0.00137
Cu9 0.00171 0.00401 0.00231

Cl32 moved by 0.00583 0.00437 0.01311
B1 -0.00352 -0.00262 0.00573
B2 0.00273 -0.00035 0.00252
Al1 0.00089 0.00176 -0.00117
Al2 -0.00267 -0.00134 0.00107
Al3 -0.00159 0.00325 -0.00136
P1 0.00089 -0.00248 -0.00132
P2 -0.00018 -0.00101 -0.00063
Cl1 -0.00362 -0.00507 0.00696
Cl2 0.00022 0.00191 0.00181
Cl3 -0.00121 0.00315 0.00228
Cl4 -0.00066 0.00165 0.00020
Cl5 0.00034 -0.00150 -0.00082
Cl6 -0.00029 -0.00057 -0.00037
Cl7 -0.00031 0.00105 0.00141
Cl8 0.00061 -0.00041 0.00134
Cl9 -0.00128 0.00003 -0.00133
Cl10 -0.00091 -0.00303 -0.00112
Cl11 0.00279 0.00024 -0.00051
Cl12 0.00103 0.00135 0.00062
Cl13 0.00255 -0.00017 -0.00102
Cl14 -0.00167 0.00410 -0.00265
Cl15 0.00351 -0.00402 -0.00154
Cl16 0.00054 0.00029 -0.00099
Cl17 -0.00079 0.00079 0.00090
Cl18 0.00001 -0.00064 0.00072
Cl19 0.00046 -0.00078 -0.00051
Cl20 0.00047 0.00043 0.00097
Cl21 -0.00069 -0.00267 -0.00221
Cl22 0.00658 0.00191 0.00635
Cl23 -0.00236 0.00109 0.00326
Cl24 0.00207 0.00252 0.00135
Cl25 0.00005 -0.00520 0.00681
Cl26 0.00015 0.00041 0.00015
Cl27 0.00017 0.00110 0.00029
Cl28 0.00242 -0.00036 0.00229
Cl29 0.00103 0.00729 0.00037
Cl30 0.00361 -0.00081 0.00477
Cl31 0.00406 0.00105 -0.00243
Cl32 -0.03129 0.02944 -0.09276
Cl33 -0.00133 -0.00054 -0.00037
Cl34 -0.00261 -0.00170 -0.00171
Cl35 -0.00079 -0.00126 -0.00003
Cl36 -0.00123 -0.00130 -0.00038
Co1 0.00005 0.00076 -0.00419
Co2 0.02968 -0.02810 0.06563
Cu1 -0.00169 0.00004 0.00057
Cu2 -0.00018 0.00085 -0.00105
Cu3 -0.00585 -0.00020 0.00078
Cu4 0.00021 -0.00048 -0.00068
Cu5 -0.00018 -0.00024 0.00109
Cu6 -0.00061 0.00080 0.00172
Cu7 -0.00177 -0.00271 -0.00181
Cu8 -0.00018 -0.00135 -0.00224
Cu9 0.00233 0.00370 0.00325

Cl32 moved by -0.00583 -0.00437 -0.01311
B1 -0.00030 -0.00161 -0.00131
B2 0.00173 0.00113 0.00104
Al1 0.00032 0.00051 -0.00028
Al2 -0.00003 -0.00218 -0.00085
Al3 -0.00173 -0.00079 0.00017
P1 0.00040 -0.00035 0.00075
P2 -0.00053 -0.00032 -0.00056
Cl1 0.00141 -0.00052 -0.00193
Cl2 0.00320 -0.00075 -0.00325
Cl3 0.00016 0.00254 0.00135
Cl4 -0.00121 0.00042 0.00032
Cl5 0.00018 -0.00076 -0.00104
Cl6 0.00013 -0.00031 -0.00078
Cl7 -0.00007 0.00113 0.00104
Cl8 0.00118 -0.00001 0.00066
Cl9 -0.00206 0.00070 -0.00127
Cl10 -0.00100 -0.00299 -0.00102
Cl11 -0.00408 -0.00303 0.00012
Cl12 -0.00005 0.00122 0.00089
Cl13 0.00168 0.00025 0.00040
Cl14 0.00385 -0.00248 -0.00148
Cl15 0.00033 0.00030 0.00083
Cl16 -0.00078 -0.00006 -0.00042
Cl17 -0.00010 -0.00032 0.00066
Cl18 -0.00024 0.00004 -0.00008
Cl19 0.00009 -0.00081 0.00068
Cl20 0.00089 0.00050 0.00124
Cl21 -0.00115 -0.00145 -0.00285
Cl22 -0.00499 0.00260 -0.00985
Cl23 -0.00231 0.00070 0.00078
Cl24 0.00093 0.00179 -0.00048
Cl25 0.00322 0.00226 -0.01022
Cl26 -0.00038 0.00155 -0.00153
Cl27 0.00062 0.00158 0.00009
Cl28 0.00144 0.00418 -0.00045
Cl29 -0.00010 -0.00600 -0.00068
Cl30 -0.00335 0.00028 -0.00789
Cl31 -0.00514 -0.00020 0.00294
Cl32 0.02725 -0.03280 0.09436
Cl33 -0.00065 -0.00177 -0.00048
Cl34 -0.00280 -0.00251 -0.00045
Cl35 -0.00084 -0.00143 0.00025
Cl36 -0.00077 -0.00146 0.00003
Co1 0.00176 -0.00218 0.00254
Co2 -0.03354 0.03807 -0.06682
Cu1 -0.00056 -0.00106 0.00066
Cu2 0.00006 0.00151 0.00179
Cu3 0.01013 0.00095 -0.00054
Cu4 0.00243 0.00022 -0.00121
Cu5 -0.00021 -0.00038 0.00174
Cu6 -0.00136 0.00020 0.00100
Cu7 -0.00029 -0.00011 -0.00013
Cu8 0.00686 0.00045 -0.00026
Cu9 0.00038 0.00355 0.00180

Cl33 moved by 0.01500 0.00000 0.00001
B1 -0.00289 -0.00194 0.00205
B2 0.04118 -0.03402 -0.00770
Al1 0.00062 0.00121 -0.00072
Al2 -0.00142 -0.00130 0.00046
Al3 -0.00115 0.00139 -0.00035
P1 0.00070 -0.00148 -0.00026
P2 -0.00257 -0.00004 -0.00191
Cl1 -0.00057 -0.00233 0.00285
Cl2 0.00346 0.00200 -0.00178
Cl3 -0.00062 0.00284 0.00187
Cl4 -0.00062 0.00113 -0.00042
Cl5 0.00021 -0.00112 -0.00097
Cl6 -0.00026 -0.00032 -0.00043
Cl7 -0.00015 0.00107 0.00119
Cl8 0.00092 -0.00017 0.00104
Cl9 -0.00151 -0.00021 -0.00126
Cl10 -0.00095 -0.00310 -0.00111
Cl11 -0.00060 -0.00143 -0.00025
Cl12 0.00043 0.00121 0.00066
Cl13 0.00229 -0.00011 -0.00032
Cl14 0.00130 0.00065 -0.00184
Cl15 0.00222 -0.00205 -0.00058
Cl16 0.00027 0.00015 -0.00049
Cl17 -0.00028 0.00001 0.00084
Cl18 0.00179 -0.00058 0.00148
Cl19 0.00128 -0.00081 -0.00019
Cl20 0.00107 0.00073 0.00163
Cl21 -0.00074 -0.00246 -0.00276
Cl22 0.00111 0.00187 -0.00130
Cl23 -0.00252 0.00091 0.00247
Cl24 0.00143 0.00206 0.00051
Cl25 0.00167 -0.00150 -0.00176
Cl26 -0.00020 0.00099 -0.00067
Cl27 0.00079 0.00138 -0.00122
Cl28 0.00273 0.00260 0.00312
Cl29 0.00017 0.00050 -0.00022
Cl30 -0.00001 -0.00029 -0.00162
Cl31 -0.00070 0.00049 0.00007
Cl32 -0.00259 -0.00093 -0.00100
Cl33 -0.05781 0.04848 0.00914
Cl34 -0.00319 -0.01371 0.00687
Cl35 0.01308 -0.02681 -0.01362
Cl36 -0.00256 0.01863 0.00547
Co1 0.00095 -0.00024 -0.00117
Co2 -0.00145 0.00432 0.00092
Cu1 -0.00117 -0.00057 0.00066
Cu2 -0.00006 0.00110 0.00004
Cu3 0.00185 0.00057 0.00036
Cu4 0.00114 0.00101 -0.00058
Cu5 -0.00044 -0.00028 0.00173
Cu6 -0.00085 0.00055 0.00135
Cu7 -0.00012 -0.00153 -0.00144
Cu8 0.00347 -0.00045 -0.00114
Cu9 0.00185 0.00192 0.00232

Cl33 moved by -0.01500 0.00000 -0.00001
B1 -0.00090 -0.00231 0.00240
B2 -0.03728 0.03455 0.01129
Al1 0.00060 0.00106 -0.00074
Al2 -0.00123 -0.00223 -0.00029
Al3 -0.00220 0.00108 -0.00086
P1 0.00060 -0.00135 -0.00031
P2 0.00188 -0.00131 0.00077
Cl1 -0.00163 -0.00328 0.00217
Cl2 -0.00003 -0.00076 0.00033
Cl3 -0.00044 0.00284 0.00176
Cl4 -0.00126 0.00094 0.00094
Cl5 0.00030 -0.00114 -0.00089
Cl6 0.00011 -0.00057 -0.00072
Cl7 -0.00023 0.00111 0.00126
Cl8 0.00087 -0.00025 0.00095
Cl9 -0.00184 0.00096 -0.00133
Cl10 -0.00096 -0.00293 -0.00102
Cl11 -0.00076 -0.00138 -0.00010
Cl12 0.00053 0.00136 0.00086
Cl13 0.00193 0.00021 -0.00030
Cl14 0.00085 0.00099 -0.00227
Cl15 0.00158 -0.00166 -0.00015
Cl16 -0.00053 0.00008 -0.00093
Cl17 -0.00060 0.00046 0.00071
Cl18 -0.00213 -0.00002 -0.00088
Cl19 -0.00076 -0.00077 0.00037
Cl20 0.00029 0.00020 0.00057
Cl21 -0.00110 -0.00166 -0.00228
Cl22 0.00058 0.00262 -0.00205
Cl23 -0.00215 0.00087 0.00157
Cl24 0.00157 0.00225 0.00036
Cl25 0.00164 -0.00140 -0.00171
Cl26 -0.00003 0.00097 -0.00072
Cl27 0.00001 0.00130 0.00164
Cl28 0.00114 0.00126 -0.00123
Cl29 0.00076 0.00066 -0.00008
Cl30 0.00015 -0.00022 -0.00171
Cl31 -0.00039 0.00036 0.00045
Cl32 -0.00254 0.00023 -0.00062
Cl33 0.05633 -0.05033 -0.00967
Cl34 -0.00234 0.00959 -0.00910
Cl35 -0.01462 0.02369 0.01357
Cl36 0.00071 -0.02132 -0.00582
Co1 0.00086 -0.00115 -0.00048
Co2 -0.00084 0.00314 0.00109
Cu1 -0.00108 -0.00045 0.00056
Cu2 -0.00005 0.00127 0.00069
Cu3 0.00234 0.00023 0.00009
Cu4 0.00151 -0.00128 -0.00131
Cu5 0.00006 -0.00034 0.00110
Cu6 -0.00112 0.00044 0.00135
Cu7 -0.00194 -0.00128 -0.00049
Cu8 0.00296 -0.00063 -0.00150
Cu9 0.00086 0.00531 0.00273

Cl33 moved by 0.00569 0.01388 0.00001
B1 -0.00106 -0.00200 0.00288
B2 -0.01603 0.14322 0.02687
Al1 0.00054 0.00154 -0.00211
Al2 -0.00020 -0.00271 -0.00088
Al3 -0.00120 0.00108 -0.00281
P1 0.00009 -0.00333 0.00246
P2 0.00130 -0.00028 -0.00045
Cl1 0.00083 -0.00108 0.00308
Cl2 0.00331 0.00235 -0.00357
Cl3 -0.00022 0.00288 0.00138
Cl4 0.00012 0.00226 -0.00063
Cl5 0.00048 -0.00146 -0.00041
Cl6 -0.00009 -0.00014 0.00016
Cl7 -0.00050 0.00103 0.00154
Cl8 0.00100 -0.00014 0.00111
Cl9 -0.00225 0.00176 -0.00151
Cl10 -0.00110 -0.00292 -0.00095
Cl11 -0.00127 -0.00122 0.00049
Cl12 0.00038 0.00146 0.00087
Cl13 0.00178 0.00007 -0.00042
Cl14 0.00090 0.00103 -0.00238
Cl15 0.00171 -0.00175 -0.00037
Cl16 -0.00072 0.00011 -0.00084
Cl17 -0.00041 -0.00008 0.00074
Cl18 0.00071 0.00031 -0.00001
Cl19 -0.00005 -0.00057 0.00086
Cl20 0.00047 0.00042 0.00090
Cl21 -0.00114 -0.00178 -0.00233
Cl22 0.00084 0.00370 -0.00259
Cl23 -0.00206 0.00088 0.00140
Cl24 0.00143 0.00224 0.00026
Cl25 0.00158 -0.00125 -0.00154
Cl26 -0.00010 0.00076 0.00005
Cl27 0.00016 0.00090 0.00033
Cl28 0.00323 0.00261 0.00371
Cl29 0.00057 0.00069 -0.00046
Cl30 0.00019 0.00019 -0.00191
Cl31 -0.00072 0.00126 0.00002
Cl32 -0.00216 0.00057 -0.00079
Cl33 0.02117 -0.21681 -0.02928
Cl34 -0.01118 0.01896 -0.01715
Cl35 -0.01354 0.00442 0.00608
Cl36 0.01057 0.04385 0.01388
Co1 0.00102 -0.00110 0.00018
Co2 -0.00204 0.00211 0.00170
Cu1 -0.00183 -0.00086 0.00014
Cu2 -0.00001 0.00106 -0.00017
Cu3 0.00208 -0.00019 0.00001
Cu4 0.00180 -0.00179 -0.00110
Cu5 0.00029 -0.00024 0.00104
Cu6 -0.00116 0.00022 0.00161
Cu7 -0.00184 -0.00132 0.00012
Cu8 0.00267 -0.00100 -0.00101
Cu9 0.00165 0.00009 0.00177

Cl33 moved by -0.00569 -0.01388 -0.00001
B1 -0.00273 -0.00224 0.00157
B2 0.02460 -0.15299 -0.02541
Al1 0.00067 0.00072 0.00065
Al2 -0.00246 -0.00081 0.00105
Al3 -0.00209 0.00141 0.00160
P1 0.00123 0.00051 -0.00296
P2 -0.00207 -0.00101 -0.00076
Cl1 -0.00306 -0.00455 0.00192
Cl2 0.00013 -0.00111 0.00207
Cl3 -0.00083 0.00280 0.00223
Cl4 -0.00201 -0.00021 0.00114
Cl5 0.00004 -0.00080 -0.00145
Cl6 -0.00006 -0.00074 -0.00131
Cl7 0.00012 0.00115 0.00090
Cl8 0.00080 -0.00028 0.00088
Cl9 -0.00110 -0.00102 -0.00108
Cl10 -0.00081 -0.00311 -0.00118
Cl11 -0.00009 -0.00159 -0.00085
Cl12 0.00058 0.00111 0.00065
Cl13 0.00244 0.00003 -0.00020
Cl14 0.00125 0.00062 -0.00173
Cl15 0.00209 -0.00196 -0.00037
Cl16 0.00046 0.00013 -0.00057
Cl17 -0.00047 0.00053 0.00081
Cl18 -0.00095 -0.00092 0.00067
Cl19 0.00062 -0.00102 -0.00069
Cl20 0.00091 0.00052 0.00132
Cl21 -0.00070 -0.00233 -0.00272
Cl22 0.00083 0.00080 -0.00078
Cl23 -0.00262 0.00091 0.00264
Cl24 0.00157 0.00207 0.00061
Cl25 0.00173 -0.00166 -0.00193
Cl26 -0.00014 0.00120 -0.00143
Cl27 0.00063 0.00177 0.00002
Cl28 0.00064 0.00123 -0.00182
Cl29 0.00036 0.00048 0.00016
Cl30 -0.00005 -0.00070 -0.00141
Cl31 -0.00036 -0.00039 0.00051
Cl32 -0.00297 -0.00124 -0.00082
Cl33 -0.02714 0.22645 0.03076
Cl34 0.00599 -0.02346 0.01530
Cl35 0.01187 -0.00689 -0.00579
Cl36 -0.01294 -0.04809 -0.01478
Co1 0.00080 -0.00030 -0.00183
Co2 -0.00024 0.00534 0.00030
Cu1 -0.00042 -0.00017 0.00108
Cu2 -0.00010 0.00131 0.00090
Cu3 0.00211 0.00099 0.00043
Cu4 0.00086 0.00153 -0.00078
Cu5 -0.00068 -0.00037 0.00180
Cu6 -0.00081 0.00077 0.00109
Cu7 -0.00021 -0.00150 -0.00206
Cu8 0.00376 -0.00008 -0.00163
Cu9 0.00102 0.00719 0.00327

Cl33 moved by 0.00583 0.00437 0.01311
B1 -0.00190 -0.00211 0.00259
B2 0.00038 0.05780 0.03465
Al1 0.00049 0.00120 -0.00180
Al2 -0.00112 -0.00164 -0.00005
Al3 -0.00131 0.00067 -0.00178
P1 0.00119 -0.00108 0.00102
P2 -0.00057 -0.00021 -0.00002
Cl1 0.00024 -0.00170 0.00296
Cl2 0.00186 0.00091 -0.00173
Cl3 -0.00065 0.00283 0.00168
Cl4 -0.00190 0.00035 0.00159
Cl5 0.00044 -0.00129 -0.00056
Cl6 -0.00001 -0.00028 -0.00010
Cl7 -0.00040 0.00108 0.00149
Cl8 0.00104 -0.00012 0.00118
Cl9 -0.00161 -0.00001 -0.00123
Cl10 -0.00100 -0.00304 -0.00093
Cl11 -0.00076 -0.00139 -0.00006
Cl12 0.00048 0.00132 0.00077
Cl13 0.00202 0.00007 -0.00045
Cl14 0.00103 0.00088 -0.00221
Cl15 0.00202 -0.00184 -0.00050
Cl16 -0.00004 0.00011 -0.00097
Cl17 -0.00036 0.00001 0.00073
Cl18 0.00068 -0.00009 0.00032
Cl19 0.00087 -0.00069 0.00013
Cl20 0.00077 0.00046 0.00091
Cl21 -0.00111 -0.00184 -0.00227
Cl22 0.00097 0.00286 -0.00200
Cl23 -0.00237 0.00094 0.00222
Cl24 0.00136 0.00214 0.00041
Cl25 0.00158 -0.00120 -0.00163
Cl26 -0.00008 0.00090 -0.00008
Cl27 -0.00064 0.00127 0.00261
Cl28 0.00460 0.00348 0.00568
Cl29 0.00027 0.00065 -0.00041
Cl30 0.00013 -0.00009 -0.00163
Cl31 -0.00063 0.00077 -0.00023
Cl32 -0.00245 -0.00019 -0.00080
Cl33 -0.00078 -0.08870 -0.05107
Cl34 -0.00028 -0.01680 0.00294
Cl35 -0.01333 0.00795 0.00076
Cl36 0.00654 0.03274 0.00488
Co1 0.00121 -0.00090 -0.00047
Co2 -0.00190 0.00293 0.00131
Cu1 -0.00181 -0.00080 0.00024
Cu2 -0.00015 0.00101 -0.00018
Cu3 0.00203 0.00019 0.00021
Cu4 0.00111 0.00136 -0.00022
Cu5 0.00031 -0.00029 0.00105
Cu6 -0.00087 0.00043 0.00142
Cu7 -0.00041 -0.00126 -0.00134
Cu8 0.00309 -0.00060 -0.00101
Cu9 0.00171 0.00082 0.00198

Cl33 moved by -0.00583 -0.00437 -0.01311
B1 -0.00190 -0.00214 0.00186
B2 0.00468 -0.05777 -0.03046
Al1 0.00072 0.00107 0.00034
Al2 -0.00153 -0.00189 0.00022
Al3 -0.00200 0.00180 0.00058
P1 0.00013 -0.00174 -0.00156
P2 -0.00015 -0.00112 -0.00116
Cl1 -0.00246 -0.00392 0.00205
Cl2 0.00149 0.00027 0.00029
Cl3 -0.00040 0.00286 0.00194
Cl4 0.00004 0.00173 -0.00112
Cl5 0.00008 -0.00097 -0.00129
Cl6 -0.00015 -0.00061 -0.00105
Cl7 0.00002 0.00110 0.00097
Cl8 0.00075 -0.00030 0.00082
Cl9 -0.00175 0.00075 -0.00136
Cl10 -0.00092 -0.00299 -0.00120
Cl11 -0.00060 -0.00142 -0.00030
Cl12 0.00049 0.00125 0.00075
Cl13 0.00220 0.00003 -0.00018
Cl14 0.00112 0.00076 -0.00191
Cl15 0.00178 -0.00187 -0.00024
Cl16 -0.00022 0.00012 -0.00045
Cl17 -0.00051 0.00044 0.00082
Cl18 -0.00091 -0.00050 0.00030
Cl19 -0.00034 -0.00090 0.00003
Cl20 0.00060 0.00047 0.00130
Cl21 -0.00073 -0.00228 -0.00277
Cl22 0.00072 0.00161 -0.00135
Cl23 -0.00231 0.00084 0.00182
Cl24 0.00163 0.00218 0.00046
Cl25 0.00173 -0.00171 -0.00184
Cl26 -0.00015 0.00106 -0.00130
Cl27 0.00139 0.00139 -0.00216
Cl28 -0.00061 0.00044 -0.00361
Cl29 0.00066 0.00051 0.00011
Cl30 0.00001 -0.00041 -0.00169
Cl31 -0.00046 0.00007 0.00076
Cl32 -0.00268 -0.00050 -0.00081
Cl33 -0.00170 0.08756 0.04929
Cl34 -0.00520 0.01264 -0.00524
Cl35 0.01169 -0.01054 -0.00038
Cl36 -0.00865 -0.03613 -0.00518
Co1 0.00060 -0.00049 -0.00120
Co2 -0.00037 0.00452 0.00070
Cu1 -0.00045 -0.00024 0.00098
Cu2 0.00004 0.00135 0.00091
Cu3 0.00215 0.00060 0.00024
Cu4 0.00154 -0.00162 -0.00168
Cu5 -0.00069 -0.00032 0.00178
Cu6 -0.00110 0.00056 0.00128
Cu7 -0.00165 -0.00155 -0.00059
Cu8 0.00334 -0.00049 -0.00163
Cu9 0.00098 0.00643 0.00308

Cl34 moved by 0.01500 0.00000 0.00001
B1 -0.00408 -0.00254 0.00159
B2 0.02256 0.00138 0.00365
Al1 0.00063 0.00098 -0.00095
Al2 -0.00142 -0.00096 0.00051
Al3 -0.00117 0.00134 -0.00068
P1 0.00059 -0.00141 -0.00068
P2 -0.00113 -0.00063 -0.00056
Cl1 -0.00078 -0.00254 0.00267
Cl2 0.00173 0.00053 -0.00040
Cl3 -0.00058 0.00285 0.00186
Cl4 -0.00084 0.00116 0.00032
Cl5 0.00019 -0.00108 -0.00079
Cl6 -0.00012 -0.00038 -0.00035
Cl7 -0.00023 0.00110 0.00126
Cl8 0.00127 -0.00007 0.00134
Cl9 -0.00122 -0.00200 -0.00031
Cl10 -0.00082 -0.00334 -0.00099
Cl11 -0.00060 -0.00151 -0.00025
Cl12 0.00037 0.00116 0.00069
Cl13 0.00945 0.00042 -0.00110
Cl14 0.00152 0.00074 -0.00165
Cl15 0.00285 -0.00192 -0.00075
Cl16 0.00632 -0.00281 -0.00361
Cl17 -0.00028 0.00014 0.00076
Cl18 -0.00010 -0.00025 0.00042
Cl19 0.00051 -0.00073 -0.00014
Cl20 0.00078 0.00055 0.00121
Cl21 -0.00089 -0.00214 -0.00257
Cl22 0.00097 0.00211 -0.00165
Cl23 -0.00099 0.00164 0.00182
Cl24 0.00132 0.00212 0.00053
Cl25 0.00164 -0.00161 -0.00174
Cl26 -0.00012 0.00097 -0.00061
Cl27 0.00178 -0.00116 -0.00150
Cl28 0.00203 0.00289 0.00133
Cl29 0.01222 0.00515 0.00014
Cl30 -0.00003 -0.00032 -0.00154
Cl31 0.00087 0.00196 0.00207
Cl32 -0.00244 -0.00031 -0.00078
Cl33 -0.00137 -0.01031 0.00563
Cl34 -0.07965 -0.00409 0.00777
Cl35 0.00010 0.00139 -0.01540
Cl36 0.01031 0.00002 0.01838
Co1 0.00095 -0.00052 -0.00103
Co2 -0.00163 0.00393 0.00100
Cu1 -0.00117 -0.00048 0.00052
Cu2 -0.00035 0.00102 0.00010
Cu3 0.00193 0.00048 0.00025
Cu4 -0.00235 -0.00297 -0.00143
Cu5 -0.00035 -0.00025 0.00162
Cu6 -0.00073 0.00033 0.00234
Cu7 0.01664 0.00700 -0.01935
Cu8 0.00436 0.00006 -0.00124
Cu9 0.00155 0.00294 0.00226

Cl34 moved by -0.01500 0.00000 -0.00001
B1 0.00027 -0.00168 0.00286
B2 -0.01812 -0.00031 -0.00050
Al1 0.00057 0.00128 -0.00051
Al2 -0.00125 -0.00253 -0.00032
Al3 -0.00214 0.00113 -0.00053
P1 0.00072 -0.00142 0.00011
P2 0.00041 -0.00070 -0.00061
Cl1 -0.00144 -0.00308 0.00235
Cl2 0.00164 0.00065 -0.00102
Cl3 -0.00048 0.00284 0.00177
Cl4 -0.00103 0.00090 0.00020
Cl5 0.00033 -0.00118 -0.00107
Cl6 -0.00003 -0.00050 -0.00079
Cl7 -0.00015 0.00108 0.00119
Cl8 0.00054 -0.00034 0.00067
Cl9 -0.00210 0.00269 -0.00225
Cl10 -0.00109 -0.00269 -0.00114
Cl11 -0.00075 -0.00131 -0.00012
Cl12 0.00060 0.00140 0.00082
Cl13 -0.00486 -0.00032 0.00044
Cl14 0.00064 0.00089 -0.00245
Cl15 0.00096 -0.00180 0.00001
Cl16 -0.00652 0.00298 0.00216
Cl17 -0.00060 0.00032 0.00079
Cl18 -0.00013 -0.00034 0.00020
Cl19 0.00004 -0.00086 0.00033
Cl20 0.00059 0.00039 0.00100
Cl21 -0.00094 -0.00199 -0.00247
Cl22 0.00072 0.00235 -0.00169
Cl23 -0.00368 0.00015 0.00221
Cl24 0.00169 0.00220 0.00034
Cl25 0.00167 -0.00129 -0.00174
Cl26 -0.00012 0.00099 -0.00077
Cl27 -0.00102 0.00389 0.00192
Cl28 0.00182 0.00096 0.00053
Cl29 -0.01163 -0.00411 -0.00046
Cl30 0.00017 -0.00017 -0.00179
Cl31 -0.00195 -0.00105 -0.00152
Cl32 -0.00270 -0.00041 -0.00084
Cl33 -0.00052 0.00793 -0.00646
Cl34 0.07535 0.00020 -0.01054
Cl35 -0.00187 -0.00409 0.01563
Cl36 -0.01240 -0.00282 -0.01907
Co1 0.00085 -0.00086 -0.00064
Co2 -0.00065 0.00356 0.00100
Cu1 -0.00108 -0.00055 0.00070
Cu2 0.00025 0.00135 0.00062
Cu3 0.00225 0.00032 0.00021
Cu4 0.00483 0.00314 -0.00042
Cu5 -0.00004 -0.00036 0.00121
Cu6 -0.00128 0.00065 0.00034
Cu7 -0.01956 -0.01064 0.01872
Cu8 0.00208 -0.00114 -0.00141
Cu9 0.00116 0.00431 0.00280

Cl34 moved by 0.00569 0.01388 0.00001
B1 -0.00114 -0.00020 0.00271
B2 0.01487 0.01009 0.02349
Al1 0.00093 0.00177 -0.00045
Al2 -0.00101 -0.00197 0.00007
Al3 -0.00157 0.00120 -0.00109
P1 0.00007 -0.00257 -0.00012
P2 -0.00003 -0.00122 -0.00072
Cl1 -0.00114 -0.00277 0.00253
Cl2 0.00164 0.00062 -0.00078
Cl3 -0.00041 0.00291 0.00179
Cl4 -0.00033 0.00181 0.00043
Cl5 0.00022 -0.00130 -0.00107
Cl6 -0.00015 -0.00057 -0.00064
Cl7 -0.00025 0.00101 0.00120
Cl8 0.00068 -0.00039 0.00088
Cl9 -0.00190 0.00274 -0.00019
Cl10 -0.00116 -0.00281 -0.00128
Cl11 -0.00070 -0.00135 -0.00014
Cl12 0.00041 0.00134 0.00071
Cl13 0.00571 -0.00085 -0.00072
Cl14 0.00119 0.00074 -0.00207
Cl15 0.00176 -0.00213 -0.00030
Cl16 -0.00550 0.00258 0.00161
Cl17 -0.00034 0.00024 0.00070
Cl18 -0.00007 0.00004 0.00002
Cl19 0.00009 -0.00071 0.00053
Cl20 0.00059 0.00063 0.00125
Cl21 -0.00080 -0.00244 -0.00256
Cl22 0.00081 0.00263 -0.00205
Cl23 -0.00002 0.00111 -0.00060
Cl24 0.00152 0.00220 0.00035
Cl25 0.00160 -0.00132 -0.00173
Cl26 -0.00009 0.00089 -0.00060
Cl27 -0.00055 0.00169 0.00100
Cl28 0.00296 0.00540 0.00260
Cl29 0.00898 0.00299 -0.00029
Cl30 0.00001 0.00002 -0.00173
Cl31 0.00211 0.00942 0.00406
Cl32 -0.00226 -0.00014 -0.00055
Cl33 -0.01206 0.02119 -0.01764
Cl34 -0.03410 -0.11036 0.01213
Cl35 0.00297 -0.00309 -0.01444
Cl36 0.00300 -0.00372 0.00781
Co1 0.00025 -0.00038 -0.00027
Co2 -0.00122 0.00338 0.00070
Cu1 -0.00139 -0.00083 0.00061
Cu2 0.00001 0.00128 0.00057
Cu3 0.00203 0.00021 0.00028
Cu4 -0.00586 0.05070 -0.00290
Cu5 0.00001 -0.00017 0.00135
Cu6 -0.00141 0.00013 0.00220
Cu7 0.01399 0.00547 -0.01759
Cu8 0.00534 0.00092 -0.00150
Cu9 0.00172 0.00396 0.00243

Cl34 moved by -0.00569 -0.01388 -0.00001
B1 -0.00265 -0.00400 0.00175
B2 -0.01024 -0.00895 -0.02006
Al1 0.00028 0.00050 -0.00101
Al2 -0.00164 -0.00159 0.00011
Al3 -0.00176 0.00127 -0.00011
P1 0.00123 -0.00027 -0.00042
P2 -0.00068 -0.00012 -0.00046
Cl1 -0.00108 -0.00285 0.00248
Cl2 0.00173 0.00056 -0.00064
Cl3 -0.00064 0.00278 0.00183
Cl4 -0.00154 0.00026 0.00009
Cl5 0.00030 -0.00095 -0.00079
Cl6 -0.00001 -0.00032 -0.00051
Cl7 -0.00013 0.00117 0.00125
Cl8 0.00112 -0.00002 0.00112
Cl9 -0.00142 -0.00205 -0.00237
Cl10 -0.00076 -0.00321 -0.00086
Cl11 -0.00066 -0.00145 -0.00023
Cl12 0.00057 0.00124 0.00081
Cl13 -0.00141 0.00090 0.00009
Cl14 0.00096 0.00089 -0.00204
Cl15 0.00205 -0.00159 -0.00044
Cl16 0.00531 -0.00237 -0.00307
Cl17 -0.00054 0.00023 0.00085
Cl18 -0.00015 -0.00063 0.00060
Cl19 0.00046 -0.00088 -0.00035
Cl20 0.00078 0.00030 0.00097
Cl21 -0.00104 -0.00168 -0.00249
Cl22 0.00088 0.00185 -0.00128
Cl23 -0.00467 0.00068 0.00468
Cl24 0.00148 0.00211 0.00052
Cl25 0.00171 -0.00158 -0.00175
Cl26 -0.00014 0.00106 -0.00078
Cl27 0.00132 0.00098 -0.00060
Cl28 0.00095 -0.00138 -0.00066
Cl29 -0.00818 -0.00185 -0.00001
Cl30 0.00013 -0.00051 -0.00160
Cl31 -0.00331 -0.00881 -0.00366
Cl32 -0.00288 -0.00058 -0.00107
Cl33 0.00979 -0.02315 0.01644
Cl34 0.02864 0.11005 -0.01493
Cl35 -0.00467 0.00029 0.01469
Cl36 -0.00497 0.00100 -0.00811
Co1 0.00156 -0.00101 -0.00140
Co2 -0.00106 0.00410 0.00130
Cu1 -0.00087 -0.00020 0.00061
Cu2 -0.00011 0.00109 0.00016
Cu3 0.00216 0.00059 0.00018
Cu4 0.00954 -0.05513 0.00115
Cu5 -0.00039 -0.00045 0.00148
Cu6 -0.00057 0.00086 0.00050
Cu7 -0.01681 -0.00841 0.01657
Cu8 0.00107 -0.00202 -0.00113
Cu9 0.00097 0.00328 0.00261

Cl34 moved by 0.00583 0.00437 0.01311
B1 -0.00246 -0.00206 0.00289
B2 0.00703 0.01942 -0.00039
Al1 0.00017 -0.00001 -0.00221
Al2 -0.00194 0.00151 0.00107
Al3 -0.00245 0.00066 -0.00131
P1 0.00122 -0.00003 -0.00154
P2 -0.00120 0.00018 -0.00017
Cl1 -0.00047 -0.00221 0.00281
Cl2 0.00186 0.00036 0.00017
Cl3 -0.00068 0.00279 0.00205
Cl4 -0.00142 0.00031 0.00031
Cl5 0.00026 -0.00081 -0.00029
Cl6 0.00004 -0.00024 0.00016
Cl7 -0.00041 0.00118 0.00155
Cl8 0.00211 0.00040 0.00201
Cl9 0.00083 -0.00533 0.00126
Cl10 -0.00071 -0.00374 -0.00050
Cl11 -0.00037 -0.00165 -0.00053
Cl12 0.00023 0.00084 0.00060
Cl13 0.00462 0.00024 -0.00116
Cl14 0.00102 0.00093 -0.00230
Cl15 0.00234 -0.00202 -0.00076
Cl16 -0.00198 0.00136 -0.00034
Cl17 -0.00032 0.00005 0.00075
Cl18 -0.00008 -0.00054 0.00076
Cl19 0.00064 -0.00074 -0.00063
Cl20 0.00093 0.00027 0.00085
Cl21 -0.00120 -0.00147 -0.00224
Cl22 0.00097 0.00200 -0.00090
Cl23 -0.00429 0.00049 0.01036
Cl24 0.00112 0.00201 0.00061
Cl25 0.00170 -0.00132 -0.00163
Cl26 0.00009 0.00103 -0.00018
Cl27 -0.00062 0.00334 0.00128
Cl28 0.00282 0.00448 0.00180
Cl29 0.00217 0.00103 0.00025
Cl30 0.00000 -0.00066 -0.00136
Cl31 0.00288 0.00549 0.00187
Cl32 -0.00274 -0.00048 -0.00115
Cl33 0.00245 -0.01485 0.00295
Cl34 -0.02512 -0.02832 -0.06784
Cl35 -0.01376 -0.00667 0.02535
Cl36 0.02222 0.00094 0.02775
Co1 0.00268 -0.00121 -0.00204
Co2 -0.00160 0.00364 0.00142
Cu1 -0.00138 -0.00016 0.00019
Cu2 -0.00097 0.00065 -0.00060
Cu3 0.00199 0.00047 0.00028
Cu4 -0.00343 0.01763 -0.00042
Cu5 0.00007 -0.00024 0.00108
Cu6 0.00004 0.00077 0.00133
Cu7 -0.00007 -0.00166 -0.00525
Cu8 0.00362 0.00013 -0.00069
Cu9 0.00156 0.00183 0.00266

Cl34 moved by -0.00583 -0.00437 -0.01311
B1 -0.00133 -0.00215 0.00157
B2 -0.00303 -0.01779 0.00158
Al1 0.00102 0.00226 0.00074
Al2 -0.00073 -0.00505 -0.00089
Al3 -0.00087 0.00179 0.00011
P1 0.00008 -0.00279 0.00097
P2 0.00048 -0.00152 -0.00102
Cl1 -0.00175 -0.00341 0.00221
Cl2 0.00151 0.00082 -0.00158
Cl3 -0.00037 0.00290 0.00157
Cl4 -0.00046 0.00175 0.00021
Cl5 0.00026 -0.00145 -0.00157
Cl6 -0.00019 -0.00065 -0.00130
Cl7 0.00004 0.00100 0.00090
Cl8 -0.00026 -0.00080 0.00004
Cl9 -0.00418 0.00612 -0.00383
Cl10 -0.00121 -0.00228 -0.00164
Cl11 -0.00098 -0.00116 0.00017
Cl12 0.00074 0.00173 0.00091
Cl13 -0.00038 -0.00017 0.00052
Cl14 0.00113 0.00071 -0.00181
Cl15 0.00147 -0.00170 0.00003
Cl16 0.00169 -0.00110 -0.00105
Cl17 -0.00056 0.00041 0.00080
Cl18 -0.00015 -0.00006 -0.00014
Cl19 -0.00009 -0.00085 0.00081
Cl20 0.00044 0.00066 0.00136
Cl21 -0.00064 -0.00265 -0.00280
Cl22 0.00072 0.00247 -0.00243
Cl23 -0.00039 0.00128 -0.00619
Cl24 0.00188 0.00231 0.00026
Cl25 0.00161 -0.00158 -0.00184
Cl26 -0.00032 0.00093 -0.00121
Cl27 0.00139 -0.00065 -0.00089
Cl28 0.00106 -0.00055 0.00007
Cl29 -0.00117 0.00015 -0.00052
Cl30 0.00014 0.00015 -0.00196
Cl31 -0.00401 -0.00464 -0.00136
Cl32 -0.00240 -0.00024 -0.00047
Cl33 -0.00439 0.01246 -0.00367
Cl34 0.02037 0.02312 0.06886
Cl35 0.01236 0.00411 -0.02546
Cl36 -0.02491 -0.00373 -0.02892
Co1 -0.00085 -0.00018 0.00035
Co2 -0.00068 0.00384 0.00057
Cu1 -0.00087 -0.00087 0.00103
Cu2 0.00085 0.00172 0.00132
Cu3 0.00220 0.00034 0.00018
Cu4 0.00621 -0.01796 -0.00136
Cu5 -0.00046 -0.00037 0.00175
Cu6 -0.00202 0.00022 0.00138
Cu7 -0.00198 -0.00113 0.00321
Cu8 0.00285 -0.00119 -0.00195
Cu9 0.00113 0.00543 0.00238

Cl35 moved by 0.01500 0.00000 0.00001
B1 -0.00415 -0.00005 0.00211
B2 0.13894 -0.02472 -0.06520
Al1 0.00130 0.00173 -0.00055
Al2 -0.00096 -0.00253 0.00124
Al3 -0.00168 0.00182 -0.00003
P1 0.00023 -0.00354 0.00027
P2 -0.00380 -0.00130 -0.00242
Cl1 -0.00066 -0.00211 0.00282
Cl2 0.00162 0.00094 -0.00091
Cl3 -0.00070 0.00303 0.00184
Cl4 -0.00044 0.00144 0.00064
Cl5 0.00026 -0.00104 -0.00072
Cl6 -0.00034 -0.00030 -0.00018
Cl7 -0.00023 0.00100 0.00125
Cl8 0.00066 -0.00030 0.00094
Cl9 -0.00197 0.00090 -0.00147
Cl10 -0.00127 -0.00267 -0.00177
Cl11 -0.00044 -0.00150 -0.00056
Cl12 0.00033 0.00134 0.00057
Cl13 0.00542 -0.00165 0.00288
Cl14 0.00168 0.00015 -0.00134
Cl15 0.00238 -0.00227 -0.00093
Cl16 0.00095 -0.00202 0.00105
Cl17 -0.00006 0.00004 0.00087
Cl18 0.00012 -0.00047 0.00142
Cl19 0.00129 -0.00051 -0.00037
Cl20 0.00118 0.00157 0.00232
Cl21 -0.00002 -0.00378 -0.00333
Cl22 0.00110 0.00201 -0.00144
Cl23 -0.00207 0.00086 0.00125
Cl24 0.00148 0.00204 0.00032
Cl25 0.00178 -0.00173 -0.00182
Cl26 -0.00007 0.00089 -0.00076
Cl27 0.00065 0.00118 -0.00026
Cl28 0.00171 0.00174 0.00068
Cl29 0.00034 0.00089 -0.00089
Cl30 -0.00004 -0.00003 -0.00192
Cl31 -0.00086 0.00100 0.00020
Cl32 -0.00242 -0.00049 -0.00081
Cl33 0.01285 -0.02042 -0.01433
Cl34 -0.00166 0.00164 -0.01772
Cl35 -0.20370 0.03266 0.10136
Cl36 0.04700 0.01046 -0.00913
Co1 0.00029 0.00069 -0.00066
Co2 -0.00185 0.00408 0.00118
Cu1 -0.00084 -0.00060 0.00078
Cu2 0.00022 0.00115 -0.00007
Cu3 0.00186 0.00069 0.00036
Cu4 0.00256 -0.00064 -0.00114
Cu5 -0.00058 -0.00007 0.00220
Cu6 -0.00126 0.00026 0.00166
Cu7 -0.00141 -0.00182 -0.00018
Cu8 0.00328 -0.00089 -0.00107
Cu9 0.00204 0.00126 0.00173

Cl35 moved by -0.01500 0.00000 -0.00001
B1 0.00034 -0.00414 0.00233
B2 -0.14396 0.02813 0.07677
Al1 -0.00008 0.00051 -0.00093
Al2 -0.00169 -0.00100 -0.00106
Al3 -0.00165 0.00065 -0.00115
P1 0.00113 0.00073 -0.00081
P2 0.00304 -0.00009 0.00121
Cl1 -0.00156 -0.00352 0.00218
Cl2 0.00174 0.00025 -0.00053
Cl3 -0.00037 0.00266 0.00179
Cl4 -0.00146 0.00058 -0.00011
Cl5 0.00026 -0.00122 -0.00113
Cl6 0.00019 -0.00057 -0.00096
Cl7 -0.00015 0.00118 0.00121
Cl8 0.00114 -0.00011 0.00106
Cl9 -0.00139 -0.00016 -0.00113
Cl10 -0.00065 -0.00335 -0.00038
Cl11 -0.00091 -0.00132 0.00019
Cl12 0.00063 0.00122 0.00094
Cl13 -0.00111 0.00170 -0.00339
Cl14 0.00047 0.00148 -0.00277
Cl15 0.00142 -0.00144 0.00019
Cl16 -0.00122 0.00222 -0.00245
Cl17 -0.00082 0.00043 0.00068
Cl18 -0.00034 -0.00012 -0.00079
Cl19 -0.00071 -0.00107 0.00054
Cl20 0.00020 -0.00060 -0.00007
Cl21 -0.00180 -0.00039 -0.00175
Cl22 0.00060 0.00245 -0.00189
Cl23 -0.00259 0.00092 0.00278
Cl24 0.00152 0.00227 0.00055
Cl25 0.00153 -0.00118 -0.00166
Cl26 -0.00016 0.00106 -0.00063
Cl27 0.00015 0.00150 0.00064
Cl28 0.00215 0.00211 0.00117
Cl29 0.00060 0.00027 0.00060
Cl30 0.00019 -0.00047 -0.00140
Cl31 -0.00022 -0.00015 0.00032
Cl32 -0.00272 -0.00023 -0.00081
Cl33 -0.01485 0.01837 0.01370
Cl34 -0.00363 -0.00584 0.01551
Cl35 0.21287 -0.03771 -0.10978
Cl36 -0.05051 -0.01365 0.00910
Co1 0.00150 -0.00205 -0.00101
Co2 -0.00043 0.00341 0.00082
Cu1 -0.00140 -0.00042 0.00043
Cu2 -0.00033 0.00121 0.00080
Cu3 0.00233 0.00012 0.00009
Cu4 0.00010 0.00039 -0.00075
Cu5 0.00019 -0.00055 0.00065
Cu6 -0.00071 0.00073 0.00104
Cu7 -0.00066 -0.00100 -0.00174
Cu8 0.00316 -0.00019 -0.00157
Cu9 0.00064 0.00599 0.00333

Cl35 moved by 0.00569 0.01388 0.00001
B1 -0.00192 -0.00094 0.00257
B2 0.03455 0.02346 -0.00991
Al1 0.00076 0.00133 -0.00134
Al2 -0.00105 -0.00197 0.00021
Al3 -0.00175 0.00133 -0.00095
P1 -0.00039 -0.00280 0.00044
P2 -0.00077 -0.00038 -0.00075
Cl1 -0.00092 -0.00244 0.00258
Cl2 0.00164 0.00107 -0.00102
Cl3 -0.00028 0.00277 0.00166
Cl4 -0.00122 0.00451 -0.00192
Cl5 0.00048 -0.00113 -0.00047
Cl6 0.00012 0.00025 0.00020
Cl7 -0.00035 0.00106 0.00134
Cl8 0.00094 -0.00016 0.00104
Cl9 -0.00177 0.00055 -0.00135
Cl10 -0.00104 -0.00295 -0.00114
Cl11 -0.00076 -0.00138 -0.00014
Cl12 0.00041 0.00131 0.00074
Cl13 0.00311 -0.00088 0.00058
Cl14 0.00111 0.00059 -0.00207
Cl15 0.00197 -0.00197 -0.00050
Cl16 -0.00194 0.00209 -0.00227
Cl17 -0.00035 0.00000 0.00078
Cl18 -0.00004 -0.00024 0.00042
Cl19 0.00039 -0.00072 0.00010
Cl20 0.00109 0.00057 0.00114
Cl21 -0.00079 -0.00267 -0.00275
Cl22 0.00095 0.00233 -0.00169
Cl23 -0.00218 0.00089 0.00149
Cl24 0.00142 0.00208 0.00034
Cl25 0.00168 -0.00149 -0.00170
Cl26 -0.00005 0.00093 -0.00053
Cl27 0.00047 0.00122 0.00024
Cl28 0.00194 0.00188 0.00096
Cl29 0.00039 0.00074 -0.00050
Cl30 0.00005 -0.00012 -0.00179
Cl31 -0.00057 0.00065 0.00017
Cl32 -0.00247 -0.00022 -0.00081
Cl33 -0.01914 0.00667 0.00936
Cl34 0.00023 -0.00335 -0.01335
Cl35 -0.04740 -0.03526 0.02160
Cl36 0.02989 -0.00078 -0.00576
Co1 0.00074 -0.00004 -0.00057
Co2 -0.00148 0.00338 0.00116
Cu1 -0.00119 -0.00053 0.00048
Cu2 0.00002 0.00117 0.00015
Cu3 0.00206 0.00035 0.00022
Cu4 0.00147 -0.00054 -0.00054
Cu5 -0.00008 -0.00032 0.00166
Cu6 -0.00109 0.00036 0.00152
Cu7 -0.00134 -0.00177 -0.00049
Cu8 0.00309 -0.00078 -0.00119
Cu9 0.00134 0.00231 0.00234

Cl35 moved by -0.00569 -0.01388 -0.00001
B1 -0.00188 -0.00328 0.00187
B2 -0.02932 -0.02253 0.01311
Al1 0.00045 0.00094 -0.00012
Al2 -0.00161 -0.00156 -0.00001
Al3 -0.00158 0.00114 -0.00023
P1 0.00168 -0.00006 -0.00099
P2 0.00002 -0.00097 -0.00044
Cl1 -0.00130 -0.00317 0.00244
Cl2 0.00173 0.00015 -0.00040
Cl3 -0.00077 0.00292 0.00196
Cl4 -0.00068 -0.00237 0.00237
Cl5 0.00003 -0.00113 -0.00140
Cl6 -0.00029 -0.00117 -0.00137
Cl7 -0.00003 0.00112 0.00111
Cl8 0.00085 -0.00026 0.00095
Cl9 -0.00158 0.00020 -0.00125
Cl10 -0.00088 -0.00307 -0.00101
Cl11 -0.00059 -0.00143 -0.00023
Cl12 0.00055 0.00126 0.00077
Cl13 0.00111 0.00095 -0.00120
Cl14 0.00105 0.00104 -0.00203
Cl15 0.00184 -0.00175 -0.00023
Cl16 0.00172 -0.00190 0.00089
Cl17 -0.00053 0.00047 0.00077
Cl18 -0.00019 -0.00036 0.00020
Cl19 0.00017 -0.00087 0.00008
Cl20 0.00028 0.00036 0.00108
Cl21 -0.00105 -0.00147 -0.00230
Cl22 0.00075 0.00213 -0.00164
Cl23 -0.00249 0.00089 0.00255
Cl24 0.00157 0.00223 0.00053
Cl25 0.00163 -0.00142 -0.00178
Cl26 -0.00019 0.00102 -0.00086
Cl27 0.00032 0.00146 0.00014
Cl28 0.00192 0.00196 0.00089
Cl29 0.00054 0.00042 0.00020
Cl30 0.00009 -0.00039 -0.00154
Cl31 -0.00052 0.00021 0.00036
Cl32 -0.00267 -0.00050 -0.00081
Cl33 0.01709 -0.00908 -0.01022
Cl34 -0.00557 -0.00073 0.01106
Cl35 0.04544 0.03230 -0.02088
Cl36 -0.03230 -0.00181 0.00548
Co1 0.00106 -0.00133 -0.00110
Co2 -0.00080 0.00411 0.00084
Cu1 -0.00106 -0.00049 0.00074
Cu2 -0.00012 0.00120 0.00057
Cu3 0.00212 0.00046 0.00024
Cu4 0.00119 0.00027 -0.00135
Cu5 -0.00031 -0.00029 0.00119
Cu6 -0.00088 0.00063 0.00118
Cu7 -0.00073 -0.00105 -0.00143
Cu8 0.00335 -0.00030 -0.00145
Cu9 0.00135 0.00490 0.00272

Cl35 moved by 0.00583 0.00437 0.01311
B1 -0.00193 -0.00172 0.00290
B2 -0.01841 0.01831 0.04231
Al1 0.00054 0.00042 -0.00184
Al2 -0.00118 -0.00131 -0.00003
Al3 -0.00187 0.00092 -0.00125
P1 0.00140 -0.00074 0.00026
P2 0.00060 0.00017 0.00025
Cl1 -0.00090 -0.00269 0.00248
Cl2 0.00161 0.00072 -0.00097
Cl3 -0.00054 0.00285 0.00183
Cl4 -0.00119 -0.00126 0.00114
Cl5 0.00099 -0.00086 0.00042
Cl6 0.00024 0.00025 0.00011
Cl7 -0.00039 0.00116 0.00149
Cl8 0.00117 0.00002 0.00122
Cl9 -0.00155 -0.00001 -0.00127
Cl10 -0.00093 -0.00307 -0.00103
Cl11 -0.00077 -0.00146 -0.00013
Cl12 0.00038 0.00118 0.00079
Cl13 0.00544 -0.00081 0.00258
Cl14 0.00102 0.00071 -0.00212
Cl15 0.00207 -0.00181 -0.00055
Cl16 0.00067 -0.00126 -0.00026
Cl17 -0.00050 0.00003 0.00075
Cl18 -0.00021 -0.00031 0.00016
Cl19 -0.00008 -0.00083 0.00003
Cl20 0.00088 0.00015 0.00028
Cl21 -0.00122 -0.00165 -0.00223
Cl22 0.00087 0.00232 -0.00163
Cl23 -0.00273 0.00082 0.00322
Cl24 0.00136 0.00212 0.00049
Cl25 0.00166 -0.00137 -0.00164
Cl26 -0.00003 0.00099 -0.00038
Cl27 0.00037 0.00160 0.00044
Cl28 0.00210 0.00199 0.00106
Cl29 0.00003 0.00051 -0.00040
Cl30 0.00011 -0.00041 -0.00149
Cl31 -0.00054 0.00024 -0.00008
Cl32 -0.00261 -0.00027 -0.00093
Cl33 -0.01485 0.00653 0.00117
Cl34 -0.01524 -0.00981 0.02494
Cl35 0.02077 -0.01995 -0.06475
Cl36 0.01743 0.00095 -0.00889
Co1 0.00143 -0.00094 -0.00101
Co2 -0.00134 0.00339 0.00126
Cu1 -0.00137 -0.00031 0.00018
Cu2 -0.00039 0.00099 0.00008
Cu3 0.00208 0.00039 0.00018
Cu4 0.00096 0.00070 -0.00077
Cu5 0.00002 -0.00032 0.00118
Cu6 -0.00065 0.00059 0.00130
Cu7 0.00083 -0.00016 -0.00241
Cu8 0.00317 -0.00042 -0.00124
Cu9 0.00119 0.00276 0.00280

Cl35 moved by -0.00583 -0.00437 -0.01311
B1 -0.00186 -0.00255 0.00155
B2 0.02274 -0.01770 -0.03942
Al1 0.00067 0.00186 0.00040
Al2 -0.00148 -0.00221 0.00022
Al3 -0.00146 0.00155 0.00007
P1 -0.00011 -0.00211 -0.00084
P2 -0.00133 -0.00151 -0.00144
Cl1 -0.00132 -0.00292 0.00254
Cl2 0.00176 0.00047 -0.00044
Cl3 -0.00052 0.00284 0.00180
Cl4 -0.00067 0.00337 -0.00062
Cl5 -0.00052 -0.00141 -0.00236
Cl6 -0.00041 -0.00116 -0.00127
Cl7 0.00001 0.00102 0.00096
Cl8 0.00062 -0.00044 0.00077
Cl9 -0.00180 0.00075 -0.00133
Cl10 -0.00098 -0.00295 -0.00111
Cl11 -0.00058 -0.00135 -0.00024
Cl12 0.00058 0.00139 0.00072
Cl13 -0.00108 0.00088 -0.00308
Cl14 0.00113 0.00093 -0.00199
Cl15 0.00173 -0.00191 -0.00018
Cl16 -0.00093 0.00150 -0.00116
Cl17 -0.00038 0.00043 0.00080
Cl18 -0.00001 -0.00029 0.00047
Cl19 0.00064 -0.00076 0.00015
Cl20 0.00047 0.00078 0.00193
Cl21 -0.00060 -0.00250 -0.00283
Cl22 0.00083 0.00215 -0.00170
Cl23 -0.00194 0.00097 0.00083
Cl24 0.00164 0.00219 0.00038
Cl25 0.00165 -0.00154 -0.00184
Cl26 -0.00020 0.00097 -0.00101
Cl27 0.00043 0.00108 -0.00006
Cl28 0.00176 0.00186 0.00078
Cl29 0.00089 0.00065 0.00010
Cl30 0.00003 -0.00010 -0.00184
Cl31 -0.00055 0.00062 0.00060
Cl32 -0.00254 -0.00044 -0.00069
Cl33 0.01285 -0.00893 -0.00217
Cl34 0.00955 0.00543 -0.02676
Cl35 -0.02218 0.01773 0.06533
Cl36 -0.01932 -0.00367 0.00865
Co1 0.00037 -0.00043 -0.00066
Co2 -0.00094 0.00409 0.00074
Cu1 -0.00087 -0.00072 0.00105
Cu2 0.00028 0.00138 0.00064
Cu3 0.00210 0.00041 0.00028
Cu4 0.00169 -0.00096 -0.00112
Cu5 -0.00042 -0.00029 0.00166
Cu6 -0.00132 0.00041 0.00140
Cu7 -0.00287 -0.00265 0.00047
Cu8 0.00327 -0.00066 -0.00140
Cu9 0.00153 0.00446 0.00225

Cl36 moved by 0.01500 0.00000 0.00001
B1 -0.00363 -0.00100 0.00245
B2 0.09417 0.03767 0.02208
Al1 0.00089 0.00027 -0.00165
Al2 -0.00109 -0.00143 0.00048
Al3 -0.00166 0.00104 -0.00199
P1 0.00051 -0.00306 0.00062
P2 -0.00324 -0.00074 -0.00163
Cl1 0.00679 0.00449 0.00656
Cl2 0.00154 0.00082 -0.00114
Cl3 -0.00082 0.00311 0.00176
Cl4 -0.00038 0.00183 0.00026
Cl5 0.00011 -0.00096 -0.00094
Cl6 0.00106 -0.00212 -0.00297
Cl7 -0.00039 0.00115 0.00148
Cl8 0.00111 0.00010 0.00133
Cl9 -0.00167 0.00001 -0.00135
Cl10 -0.00109 -0.00302 -0.00114
Cl11 -0.00065 -0.00150 -0.00026
Cl12 0.00036 0.00122 0.00071
Cl13 0.00266 -0.00082 -0.00027
Cl14 0.00142 0.00052 -0.00178
Cl15 0.00249 -0.00235 -0.00096
Cl16 0.00043 0.00001 -0.00064
Cl17 -0.00007 -0.00017 0.00086
Cl18 0.00227 -0.00204 0.00047
Cl19 0.00180 -0.00120 -0.00011
Cl20 0.00086 0.00107 0.00188
Cl21 -0.00083 -0.00252 -0.00261
Cl22 0.00137 0.00254 -0.00162
Cl23 -0.00240 0.00091 0.00279
Cl24 0.00136 0.00207 0.00035
Cl25 0.00169 -0.00144 -0.00160
Cl26 -0.00002 0.00081 -0.00006
Cl27 0.00039 0.00150 0.00053
Cl28 0.00189 0.00213 0.00135
Cl29 0.00161 0.00251 -0.00613
Cl30 0.00001 -0.00010 -0.00175
Cl31 -0.00127 -0.00139 0.00118
Cl32 -0.00253 -0.00005 -0.00119
Cl33 -0.00268 0.01214 0.00452
Cl34 0.00869 -0.00248 0.02114
Cl35 0.04865 0.01250 -0.00520
Cl36 -0.16840 -0.05633 -0.03782
Co1 0.00089 -0.00020 -0.00098
Co2 -0.00264 0.00328 0.00283
Cu1 -0.00139 -0.00056 0.00025
Cu2 0.00016 0.00073 -0.00141
Cu3 0.00196 0.00043 0.00023
Cu4 0.00162 0.00137 -0.00077
Cu5 -0.00004 -0.00021 0.00151
Cu6 -0.00059 0.00018 0.00187
Cu7 0.00027 -0.00076 -0.00181
Cu8 0.00328 -0.00080 -0.00082
Cu9 0.00515 -0.00918 0.00108

Cl36 moved by -0.01500 0.00000 -0.00001
B1 -0.00015 -0.00324 0.00198
B2 -0.08338 -0.03192 -0.01545
Al1 0.00031 0.00200 0.00015
Al2 -0.00157 -0.00209 -0.00030
Al3 -0.00168 0.00142 0.00082
P1 0.00079 0.00024 -0.00119
P2 0.00257 -0.00064 0.00048
Cl1 -0.00899 -0.01019 -0.00160
Cl2 0.00183 0.00036 -0.00027
Cl3 -0.00023 0.00258 0.00186
Cl4 -0.00150 0.00023 0.00026
Cl5 0.00040 -0.00130 -0.00090
Cl6 -0.00123 0.00127 0.00185
Cl7 0.00001 0.00103 0.00097
Cl8 0.00069 -0.00052 0.00067
Cl9 -0.00169 0.00073 -0.00125
Cl10 -0.00082 -0.00300 -0.00100
Cl11 -0.00070 -0.00131 -0.00011
Cl12 0.00060 0.00135 0.00080
Cl13 0.00156 0.00091 -0.00035
Cl14 0.00073 0.00111 -0.00233
Cl15 0.00131 -0.00136 0.00024
Cl16 -0.00070 0.00022 -0.00078
Cl17 -0.00081 0.00064 0.00068
Cl18 -0.00259 0.00153 0.00015
Cl19 -0.00127 -0.00037 0.00029
Cl20 0.00049 -0.00013 0.00034
Cl21 -0.00102 -0.00160 -0.00244
Cl22 0.00033 0.00193 -0.00171
Cl23 -0.00227 0.00087 0.00126
Cl24 0.00164 0.00224 0.00053
Cl25 0.00162 -0.00146 -0.00188
Cl26 -0.00021 0.00115 -0.00135
Cl27 0.00040 0.00118 -0.00015
Cl28 0.00198 0.00172 0.00050
Cl29 -0.00068 -0.00139 0.00594
Cl30 0.00013 -0.00041 -0.00157
Cl31 0.00016 0.00232 -0.00066
Cl32 -0.00261 -0.00068 -0.00043
Cl33 0.00058 -0.01463 -0.00540
Cl34 -0.01401 -0.00174 -0.02295
Cl35 -0.04886 -0.01473 0.00524
Cl36 0.15899 0.04833 0.03417
Co1 0.00092 -0.00119 -0.00070
Co2 0.00036 0.00422 -0.00084
Cu1 -0.00086 -0.00046 0.00096
Cu2 -0.00028 0.00163 0.00216
Cu3 0.00222 0.00037 0.00022
Cu4 0.00104 -0.00161 -0.00111
Cu5 -0.00034 -0.00041 0.00133
Cu6 -0.00138 0.00082 0.00082
Cu7 -0.00233 -0.00204 -0.00013
Cu8 0.00314 -0.00027 -0.00181
Cu9 -0.00264 0.01632 0.00398

Cl36 moved by 0.00569 0.01388 0.00001
B1 -0.00312 -0.00109 0.00263
B2 0.06675 0.06069 0.02062
Al1 0.00062 0.00118 -0.00262
Al2 -0.00067 -0.00168 0.00028
Al3 -0.00157 0.00114 -0.00243
P1 0.00039 -0.00317 0.00130
P2 -0.00145 -0.00082 -0.00060
Cl1 0.00890 0.00773 0.00795
Cl2 0.00140 0.00078 -0.00162
Cl3 -0.00066 0.00307 0.00161
Cl4 -0.00038 0.00186 0.00035
Cl5 0.00024 -0.00133 -0.00065
Cl6 -0.00209 0.00340 0.00239
Cl7 -0.00043 0.00109 0.00148
Cl8 0.00117 0.00004 0.00136
Cl9 -0.00176 0.00023 -0.00134
Cl10 -0.00113 -0.00300 -0.00112
Cl11 -0.00082 -0.00145 -0.00008
Cl12 0.00023 0.00142 0.00061
Cl13 0.00253 -0.00065 -0.00027
Cl14 0.00131 0.00064 -0.00192
Cl15 0.00233 -0.00219 -0.00089
Cl16 0.00029 -0.00006 -0.00069
Cl17 -0.00019 0.00012 0.00077
Cl18 -0.00076 0.00046 0.00047
Cl19 0.00010 0.00006 -0.00026
Cl20 0.00066 0.00080 0.00150
Cl21 -0.00090 -0.00239 -0.00255
Cl22 0.00132 0.00272 -0.00186
Cl23 -0.00232 0.00092 0.00261
Cl24 0.00125 0.00219 0.00034
Cl25 0.00166 -0.00142 -0.00155
Cl26 0.00002 0.00077 0.00016
Cl27 0.00034 0.00140 0.00059
Cl28 0.00199 0.00214 0.00163
Cl29 0.00188 0.00179 -0.00566
Cl30 0.00008 -0.00004 -0.00178
Cl31 -0.00304 0.00838 -0.00412
Cl32 -0.00242 0.00022 -0.00108
Cl33 0.01716 0.04301 0.01721
Cl34 0.00289 -0.00519 0.01014
Cl35 0.02896 -0.00032 -0.00304
Cl36 -0.11554 -0.15830 -0.04746
Co1 0.00103 -0.00040 -0.00066
Co2 -0.00229 0.00299 0.00277
Cu1 -0.00158 -0.00064 0.00023
Cu2 0.00018 0.00079 -0.00126
Cu3 0.00206 0.00029 0.00017
Cu4 0.00164 0.00110 -0.00093
Cu5 0.00008 -0.00020 0.00138
Cu6 -0.00065 0.00005 0.00181
Cu7 -0.00017 -0.00078 -0.00149
Cu8 0.00281 -0.00098 -0.00032
Cu9 -0.00832 0.03263 0.00590

Cl36 moved by -0.00569 -0.01388 -0.00001
B1 -0.00067 -0.00316 0.00181
B2 -0.05566 -0.05616 -0.01419
Al1 0.00058 0.00109 0.00115
Al2 -0.00199 -0.00184 -0.00011
Al3 -0.00176 0.00133 0.00124
P1 0.00091 0.00035 -0.00186
P2 0.00070 -0.00051 -0.00058
Cl1 -0.01143 -0.01368 -0.00315
Cl2 0.00197 0.00040 0.00021
Cl3 -0.00039 0.00261 0.00201
Cl4 -0.00150 0.00019 0.00017
Cl5 0.00027 -0.00093 -0.00118
Cl6 0.00201 -0.00436 -0.00359
Cl7 0.00004 0.00109 0.00098
Cl8 0.00064 -0.00046 0.00064
Cl9 -0.00159 0.00051 -0.00126
Cl10 -0.00079 -0.00302 -0.00101
Cl11 -0.00053 -0.00136 -0.00028
Cl12 0.00074 0.00114 0.00090
Cl13 0.00169 0.00075 -0.00035
Cl14 0.00085 0.00100 -0.00219
Cl15 0.00147 -0.00152 0.00017
Cl16 -0.00054 0.00030 -0.00072
Cl17 -0.00068 0.00034 0.00078
Cl18 0.00054 -0.00107 0.00016
Cl19 0.00045 -0.00164 0.00042
Cl20 0.00072 0.00014 0.00071
Cl21 -0.00094 -0.00173 -0.00249
Cl22 0.00037 0.00175 -0.00148
Cl23 -0.00236 0.00086 0.00143
Cl24 0.00175 0.00212 0.00054
Cl25 0.00165 -0.00149 -0.00193
Cl26 -0.00026 0.00119 -0.00155
Cl27 0.00045 0.00128 -0.00020
Cl28 0.00188 0.00171 0.00022
Cl29 -0.00097 -0.00062 0.00543
Cl30 0.00006 -0.00047 -0.00154
Cl31 0.00203 -0.00772 0.00478
Cl32 -0.00272 -0.00093 -0.00054
Cl33 -0.01855 -0.04392 -0.01743
Cl34 -0.00838 0.00089 -0.01234
Cl35 -0.03033 -0.00254 0.00326
Cl36 0.10550 0.15432 0.04427
Co1 0.00078 -0.00099 -0.00101
Co2 0.00002 0.00449 -0.00078
Cu1 -0.00067 -0.00039 0.00099
Cu2 -0.00031 0.00158 0.00202
Cu3 0.00213 0.00051 0.00028
Cu4 0.00102 -0.00135 -0.00097
Cu5 -0.00047 -0.00041 0.00146
Cu6 -0.00132 0.00095 0.00089
Cu7 -0.00188 -0.00203 -0.00045
Cu8 0.00362 -0.00009 -0.00233
Cu9 0.01186 -0.02846 -0.00139

Cl36 moved by 0.00583 0.00437 0.01311
B1 -0.00344 -0.00139 0.00287
B2 0.06961 0.04428 0.03829
Al1 0.00019 0.00070 -0.00291
Al2 -0.00109 -0.00114 0.00022
Al3 -0.00158 0.00091 -0.00211
P1 0.00053 -0.00272 0.00089
P2 -0.00212 -0.00040 -0.00051
Cl1 0.00785 0.00608 0.00669
Cl2 0.00154 0.00081 -0.00135
Cl3 -0.00069 0.00304 0.00169
Cl4 -0.00045 0.00180 0.00017
Cl5 -0.00033 -0.00095 0.00237
Cl6 -0.00225 0.00235 0.00301
Cl7 -0.00061 0.00116 0.00176
Cl8 0.00147 0.00025 0.00152
Cl9 -0.00157 -0.00016 -0.00128
Cl10 -0.00105 -0.00311 -0.00099
Cl11 -0.00072 -0.00151 -0.00018
Cl12 0.00029 0.00115 0.00083
Cl13 0.00254 -0.00052 -0.00049
Cl14 0.00122 0.00070 -0.00204
Cl15 0.00255 -0.00220 -0.00112
Cl16 0.00061 0.00002 -0.00075
Cl17 -0.00018 -0.00002 0.00078
Cl18 -0.00027 -0.00004 0.00069
Cl19 0.00134 -0.00115 -0.00008
Cl20 0.00078 0.00074 0.00136
Cl21 -0.00097 -0.00225 -0.00249
Cl22 0.00130 0.00264 -0.00172
Cl23 -0.00248 0.00093 0.00287
Cl24 0.00129 0.00214 0.00059
Cl25 0.00164 -0.00137 -0.00157
Cl26 -0.00009 0.00084 -0.00009
Cl27 0.00029 0.00147 0.00052
Cl28 0.00197 0.00217 0.00145
Cl29 -0.00275 -0.00098 0.00328
Cl30 0.00006 -0.00028 -0.00144
Cl31 -0.00097 0.00066 0.00135
Cl32 -0.00259 0.00006 -0.00122
Cl33 0.00922 0.02788 0.00536
Cl34 0.01882 -0.00240 0.02964
Cl35 0.01356 0.00059 -0.00686
Cl36 -0.11462 -0.09704 -0.07741
Co1 0.00118 -0.00056 -0.00100
Co2 -0.00235 0.00291 0.00281
Cu1 -0.00162 -0.00036 -0.00005
Cu2 0.00004 0.00075 -0.00136
Cu3 0.00206 0.00038 0.00018
Cu4 0.00127 0.00161 -0.00076
Cu5 0.00010 -0.00019 0.00132
Cu6 -0.00096 0.00032 0.00123
Cu7 0.00057 -0.00033 -0.00283
Cu8 0.00333 -0.00065 -0.00110
Cu9 -0.00146 0.01242 -0.00002

Cl36 moved by -0.00583 -0.00437 -0.01311
B1 -0.00034 -0.00286 0.00157
B2 -0.05913 -0.03938 -0.03335
Al1 0.00101 0.00158 0.00146
Al2 -0.00157 -0.00238 -0.00003
Al3 -0.00174 0.00156 0.00094
P1 0.00077 -0.00010 -0.00146
P2 0.00142 -0.00094 -0.00070
Cl1 -0.01027 -0.01193 -0.00176
Cl2 0.00183 0.00037 -0.00006
Cl3 -0.00036 0.00264 0.00194
Cl4 -0.00143 0.00026 0.00035
Cl5 0.00088 -0.00131 -0.00435
Cl6 0.00214 -0.00325 -0.00419
Cl7 0.00025 0.00102 0.00068
Cl8 0.00033 -0.00067 0.00047
Cl9 -0.00178 0.00090 -0.00132
Cl10 -0.00087 -0.00291 -0.00115
Cl11 -0.00063 -0.00130 -0.00019
Cl12 0.00068 0.00142 0.00068
Cl13 0.00167 0.00062 -0.00013
Cl14 0.00093 0.00094 -0.00206
Cl15 0.00124 -0.00151 0.00039
Cl16 -0.00087 0.00021 -0.00067
Cl17 -0.00070 0.00048 0.00078
Cl18 0.00005 -0.00057 -0.00006
Cl19 -0.00080 -0.00043 0.00027
Cl20 0.00059 0.00019 0.00085
Cl21 -0.00087 -0.00187 -0.00255
Cl22 0.00038 0.00183 -0.00162
Cl23 -0.00220 0.00085 0.00117
Cl24 0.00171 0.00217 0.00028
Cl25 0.00167 -0.00153 -0.00191
Cl26 -0.00015 0.00112 -0.00131
Cl27 0.00050 0.00121 -0.00014
Cl28 0.00189 0.00167 0.00039
Cl29 0.00363 0.00212 -0.00359
Cl30 0.00008 -0.00022 -0.00190
Cl31 -0.00013 0.00026 -0.00088
Cl32 -0.00254 -0.00078 -0.00039
Cl33 -0.01102 -0.02972 -0.00622
Cl34 -0.02354 -0.00186 -0.03089
Cl35 -0.01546 -0.00336 0.00702
Cl36 0.10602 0.09032 0.07502
Co1 0.00064 -0.00083 -0.00067
Co2 0.00009 0.00458 -0.00085
Cu1 -0.00062 -0.00067 0.00128
Cu2 -0.00015 0.00164 0.00211
Cu3 0.00213 0.00043 0.00027
Cu4 0.00139 -0.00184 -0.00113
Cu5 -0.00049 -0.00042 0.00152
Cu6 -0.00101 0.00066 0.00148
Cu7 -0.00260 -0.00246 0.00089
Cu8 0.00311 -0.00043 -0.00152
Cu9 0.00426 -0.00551 0.00525

Co1 moved by 0.01500 0.00000 0.00001
B1 -0.00263 -0.00262 0.00337
B2 0.00209 0.00035 -0.00042
Al1 0.00558 0.00058 0.00034
Al2 -0.00144 -0.00350 0.00114
Al3 -0.00287 0.00310 -0.00135
P1 0.00433 -0.00564 0.00017
P2 -0.00106 0.00115 -0.00163
Cl1 -0.00275 -0.00336 0.00175
Cl2 0.00109 0.00130 -0.00183
Cl3 -0.00306 0.00470 0.00273
Cl4 -0.00136 0.00156 0.00021
Cl5 -0.00035 -0.00072 -0.00098
Cl6 -0.00166 0.00017 -0.00068
Cl7 -0.00203 0.00175 0.00130
Cl8 -0.00154 -0.00140 0.00057
Cl9 -0.00187 0.00150 -0.00129
Cl10 -0.00129 -0.00221 -0.00204
Cl11 -0.00034 -0.00134 -0.00055
Cl12 0.00061 0.00158 0.00065
Cl13 0.00221 -0.00002 -0.00047
Cl14 0.00107 0.00111 -0.00258
Cl15 0.00260 -0.00263 -0.00087
Cl16 -0.00019 0.00020 -0.00089
Cl17 0.00026 -0.00040 0.00018
Cl18 0.00001 -0.00063 0.00097
Cl19 -0.00022 -0.00083 0.00023
Cl20 0.00079 -0.00030 0.00086
Cl21 0.01140 -0.02997 -0.00835
Cl22 0.01118 -0.00761 0.01541
Cl23 0.04446 -0.00343 -0.02744
Cl24 0.05042 0.03712 0.01592
Cl25 0.00204 -0.00238 -0.00201
Cl26 0.00036 -0.00014 -0.00039
Cl27 0.00125 0.00063 0.00003
Cl28 0.00206 0.00175 0.00093
Cl29 0.00014 0.00010 0.00038
Cl30 0.00109 -0.00095 -0.00175
Cl31 -0.00090 0.00060 0.00047
Cl32 -0.00286 -0.00028 -0.00167
Cl33 -0.00094 -0.00106 -0.00013
Cl34 -0.00265 -0.00284 0.00117
Cl35 -0.00143 -0.00127 0.00097
Cl36 -0.00102 -0.00124 0.00009
Co1 -0.11961 0.00709 -0.00415
Co2 0.00137 0.00578 0.00599
Cu1 -0.00083 -0.00033 0.00077
Cu2 0.00536 0.00288 0.00153
Cu3 0.00216 0.00059 0.00061
Cu4 0.00156 -0.00022 -0.00102
Cu5 -0.00011 -0.00160 0.00377
Cu6 -0.00397 0.00131 0.00646
Cu7 -0.00269 -0.00136 -0.00713
Cu8 0.00329 -0.00029 -0.00118
Cu9 0.00288 0.00369 0.00185

Co1 moved by -0.01500 0.00000 -0.00001
B1 -0.00117 -0.00163 0.00108
B2 0.00237 0.00045 0.00397
Al1 -0.00438 0.00171 -0.00182
Al2 -0.00122 -0.00002 -0.00096
Al3 -0.00047 -0.00062 0.00014
P1 -0.00302 0.00279 -0.00072
P2 0.00035 -0.00249 0.00044
Cl1 0.00053 -0.00225 0.00325
Cl2 0.00228 -0.00011 0.00041
Cl3 0.00199 0.00100 0.00089
Cl4 -0.00052 0.00052 0.00031
Cl5 0.00087 -0.00154 -0.00087
Cl6 0.00152 -0.00107 -0.00046
Cl7 0.00165 0.00042 0.00115
Cl8 0.00336 0.00099 0.00143
Cl9 -0.00148 -0.00076 -0.00131
Cl10 -0.00063 -0.00381 -0.00010
Cl11 -0.00102 -0.00148 0.00019
Cl12 0.00036 0.00098 0.00087
Cl13 0.00201 0.00012 -0.00015
Cl14 0.00108 0.00053 -0.00153
Cl15 0.00121 -0.00108 0.00014
Cl16 -0.00006 0.00004 -0.00052
Cl17 -0.00115 0.00087 0.00138
Cl18 -0.00024 0.00004 -0.00034
Cl19 0.00076 -0.00075 -0.00005
Cl20 0.00057 0.00123 0.00135
Cl21 -0.01282 0.02589 0.00330
Cl22 -0.00964 0.01202 -0.01854
Cl23 -0.04668 0.00486 0.02906
Cl24 -0.04966 -0.03523 -0.01643
Cl25 0.00128 -0.00053 -0.00146
Cl26 -0.00059 0.00209 -0.00099
Cl27 -0.00045 0.00204 0.00035
Cl28 0.00180 0.00209 0.00093
Cl29 0.00078 0.00107 -0.00069
Cl30 -0.00095 0.00044 -0.00157
Cl31 -0.00018 0.00025 0.00005
Cl32 -0.00226 -0.00043 0.00006
Cl33 -0.00104 -0.00125 -0.00071
Cl34 -0.00276 -0.00137 -0.00332
Cl35 -0.00021 -0.00142 -0.00074
Cl36 -0.00099 -0.00152 -0.00045
Co1 0.12093 -0.00564 0.00605
Co2 -0.00372 0.00166 -0.00396
Cu1 -0.00141 -0.00070 0.00046
Cu2 -0.00546 -0.00053 -0.00083
Cu3 0.00202 0.00022 -0.00016
Cu4 0.00110 -0.00003 -0.00087
Cu5 -0.00026 0.00098 -0.00089
Cu6 0.00201 -0.00032 -0.00372
Cu7 0.00063 -0.00145 0.00520
Cu8 0.00315 -0.00079 -0.00145
Cu9 -0.00017 0.00356 0.00321

Co1 moved by 0.00569 0.01388 0.00001
B1 -0.00156 -0.00277 0.00450
B2 0.00040 0.00065 0.00247
Al1 -0.00052 0.00012 0.00007
Al2 -0.00209 -0.00093 -0.00294
Al3 0.00006 0.00554 -0.00279
P1 0.00176 -0.00336 -0.00024
P2 0.00298 0.00365 -0.00257
Cl1 -0.00092 -0.00218 0.00162
Cl2 0.00149 0.00092 -0.00106
Cl3 -0.00146 0.00387 0.00226
Cl4 -0.00102 0.00144 0.00022
Cl5 0.00041 -0.00146 -0.00090
Cl6 0.00005 0.00024 -0.00084
Cl7 0.00118 0.00224 0.00152
Cl8 0.00128 0.00012 0.00079
Cl9 -0.00136 -0.00001 -0.00100
Cl10 0.00004 -0.00473 0.00127
Cl11 -0.00117 -0.00146 0.00059
Cl12 0.00097 0.00128 0.00113
Cl13 0.00205 0.00028 -0.00044
Cl14 0.00061 0.00154 -0.00339
Cl15 0.00210 -0.00111 -0.00105
Cl16 -0.00045 -0.00011 -0.00132
Cl17 -0.00005 -0.00164 0.00025
Cl18 -0.00027 -0.00106 0.00099
Cl19 -0.00128 -0.00010 0.00105
Cl20 -0.00068 0.00043 0.00114
Cl21 -0.02349 0.08128 0.01576
Cl22 -0.00109 0.02061 -0.01920
Cl23 0.01030 0.00240 -0.00427
Cl24 0.05310 0.04534 0.01799
Cl25 0.00197 -0.00343 -0.00156
Cl26 -0.00103 -0.00065 0.00055
Cl27 -0.00086 0.00013 0.00133
Cl28 0.00103 0.00134 0.00151
Cl29 0.00019 0.00040 -0.00003
Cl30 0.00108 -0.00192 -0.00217
Cl31 -0.00038 0.00058 0.00001
Cl32 -0.00194 -0.00018 0.00004
Cl33 -0.00055 -0.00169 -0.00052
Cl34 -0.00253 -0.00213 -0.00092
Cl35 0.00022 -0.00120 -0.00044
Cl36 -0.00055 -0.00123 -0.00017
Co1 -0.03601 -0.14526 -0.01398
Co2 -0.00299 -0.00190 0.00233
Cu1 -0.00119 0.00069 0.00062
Cu2 0.00102 0.00128 0.00081
Cu3 0.00239 0.00062 0.00018
Cu4 0.00085 -0.00024 -0.00092
Cu5 -0.00253 0.00161 -0.00437
Cu6 -0.00246 0.00094 0.00736
Cu7 -0.00170 -0.00190 -0.00299
Cu8 0.00291 -0.00052 -0.00097
Cu9 0.00169 0.00363 0.00270

Co1 moved by -0.00569 -0.01388 -0.00001
B1 -0.00225 -0.00148 -0.00005
B2 0.00406 0.00014 0.00109
Al1 0.00172 0.00213 -0.00152
Al2 -0.00057 -0.00257 0.00310
Al3 -0.00339 -0.00304 0.00157
P1 -0.00047 0.00056 -0.00032
P2 -0.00372 -0.00499 0.00142
Cl1 -0.00130 -0.00344 0.00339
Cl2 0.00188 0.00026 -0.00035
Cl3 0.00042 0.00181 0.00136
Cl4 -0.00086 0.00062 0.00030
Cl5 0.00011 -0.00079 -0.00096
Cl6 -0.00020 -0.00112 -0.00031
Cl7 -0.00155 -0.00006 0.00092
Cl8 0.00053 -0.00053 0.00120
Cl9 -0.00199 0.00074 -0.00160
Cl10 -0.00195 -0.00130 -0.00340
Cl11 -0.00019 -0.00136 -0.00095
Cl12 0.00000 0.00129 0.00039
Cl13 0.00218 -0.00019 -0.00018
Cl14 0.00155 0.00011 -0.00071
Cl15 0.00170 -0.00260 0.00031
Cl16 0.00020 0.00035 -0.00009
Cl17 -0.00083 0.00211 0.00130
Cl18 0.00004 0.00046 -0.00037
Cl19 0.00185 -0.00149 -0.00088
Cl20 0.00205 0.00050 0.00107
Cl21 0.01969 -0.08117 -0.01985
Cl22 0.00295 -0.01595 0.01595
Cl23 -0.01517 -0.00078 0.00845
Cl24 -0.05367 -0.04332 -0.01889
Cl25 0.00134 0.00051 -0.00191
Cl26 0.00078 0.00259 -0.00191
Cl27 0.00164 0.00254 -0.00093
Cl28 0.00282 0.00251 0.00035
Cl29 0.00074 0.00077 -0.00028
Cl30 -0.00095 0.00142 -0.00114
Cl31 -0.00071 0.00026 0.00051
Cl32 -0.00320 -0.00054 -0.00166
Cl33 -0.00143 -0.00062 -0.00032
Cl34 -0.00288 -0.00207 -0.00124
Cl35 -0.00186 -0.00149 0.00066
Cl36 -0.00145 -0.00154 -0.00018
Co1 0.04343 0.14196 0.01286
Co2 0.00069 0.00935 -0.00036
Cu1 -0.00105 -0.00172 0.00060
Cu2 -0.00115 0.00103 -0.00009
Cu3 0.00179 0.00018 0.00027
Cu4 0.00180 -0.00001 -0.00098
Cu5 0.00215 -0.00223 0.00724
Cu6 0.00050 0.00006 -0.00464
Cu7 -0.00035 -0.00091 0.00109
Cu8 0.00353 -0.00056 -0.00167
Cu9 0.00102 0.00361 0.00235

Co1 moved by 0.00583 0.00437 0.01311
B1 -0.00239 -0.00179 0.00560
B2 0.00212 -0.00137 0.00262
Al1 0.00126 0.00002 -0.00194
Al2 -0.00321 -0.00135 0.00039
Al3 -0.00191 0.00186 -0.00180
P1 0.00291 -0.00052 -0.00213
P2 0.00048 -0.00022 -0.00165
Cl1 -0.00381 -0.00347 0.00377
Cl2 0.00173 0.00037 0.00047
Cl3 -0.00147 0.00351 0.00242
Cl4 -0.00172 0.00064 0.00028
Cl5 0.00020 -0.00108 -0.00071
Cl6 -0.00050 -0.00015 0.00030
Cl7 -0.00011 0.00194 0.00198
Cl8 0.00180 0.00035 0.00125
Cl9 -0.00127 -0.00021 -0.00152
Cl10 -0.00029 -0.00403 -0.00027
Cl11 0.00007 -0.00157 -0.00086
Cl12 0.00116 0.00136 0.00064
Cl13 0.00240 -0.00073 -0.00086
Cl14 0.00063 0.00140 -0.00360
Cl15 0.00287 -0.00325 -0.00204
Cl16 -0.00019 -0.00042 -0.00176
Cl17 -0.00096 0.00020 0.00055
Cl18 -0.00011 -0.00080 0.00100
Cl19 -0.00024 -0.00059 -0.00026
Cl20 0.00028 0.00061 0.00110
Cl21 -0.00884 0.03203 0.00997
Cl22 0.01518 -0.02220 0.04353
Cl23 -0.01325 0.00369 0.01933
Cl24 0.04855 0.03924 0.02238
Cl25 0.00179 -0.00203 -0.00207
Cl26 -0.00022 0.00072 0.00033
Cl27 0.00052 0.00143 0.00079
Cl28 0.00175 0.00174 0.00096
Cl29 -0.00023 -0.00004 -0.00031
Cl30 0.00093 -0.00233 -0.00191
Cl31 -0.00057 0.00030 -0.00012
Cl32 -0.00429 -0.00036 -0.00330
Cl33 -0.00114 -0.00022 -0.00023
Cl34 -0.00281 -0.00171 -0.00174
Cl35 -0.00050 -0.00109 -0.00014
Cl36 -0.00099 -0.00108 -0.00029
Co1 -0.04738 -0.05302 -0.10630
Co2 0.00813 0.00903 0.00946
Cu1 -0.00127 0.00046 0.00082
Cu2 -0.00139 -0.00035 -0.00286
Cu3 0.00248 0.00067 0.00074
Cu4 0.00051 -0.00011 -0.00040
Cu5 -0.00130 -0.00015 -0.00144
Cu6 0.00011 0.00228 0.00740
Cu7 -0.00133 -0.00157 0.00033
Cu8 0.00350 0.00029 -0.00043
Cu9 0.00233 0.00370 0.00253

Co1 moved by -0.00583 -0.00437 -0.01311
B1 -0.00143 -0.00246 -0.00114
B2 0.00235 0.00216 0.00093
Al1 -0.00005 0.00224 0.00050
Al2 0.00055 -0.00216 -0.00021
Al3 -0.00142 0.00061 0.00062
P1 -0.00161 -0.00228 0.00155
P2 -0.00121 -0.00111 0.00046
Cl1 0.00158 -0.00215 0.00124
Cl2 0.00164 0.00081 -0.00188
Cl3 0.00042 0.00217 0.00120
Cl4 -0.00016 0.00142 0.00024
Cl5 0.00031 -0.00118 -0.00116
Cl6 0.00034 -0.00073 -0.00145
Cl7 -0.00027 0.00024 0.00046
Cl8 0.00000 -0.00076 0.00075
Cl9 -0.00209 0.00094 -0.00108
Cl10 -0.00163 -0.00200 -0.00186
Cl11 -0.00142 -0.00124 0.00049
Cl12 -0.00019 0.00120 0.00088
Cl13 0.00183 0.00082 0.00024
Cl14 0.00152 0.00025 -0.00051
Cl15 0.00095 -0.00047 0.00129
Cl16 -0.00006 0.00065 0.00034
Cl17 0.00009 0.00026 0.00100
Cl18 -0.00011 0.00020 -0.00038
Cl19 0.00079 -0.00099 0.00044
Cl20 0.00109 0.00031 0.00111
Cl21 0.00672 -0.03592 -0.01539
Cl22 -0.01257 0.02500 -0.04437
Cl23 0.00876 -0.00183 -0.01516
Cl24 -0.04848 -0.03727 -0.02231
Cl25 0.00152 -0.00088 -0.00141
Cl26 -0.00001 0.00125 -0.00172
Cl27 0.00028 0.00125 -0.00041
Cl28 0.00211 0.00211 0.00089
Cl29 0.00117 0.00121 -0.00001
Cl30 -0.00080 0.00184 -0.00143
Cl31 -0.00052 0.00055 0.00065
Cl32 -0.00084 -0.00035 0.00169
Cl33 -0.00084 -0.00209 -0.00061
Cl34 -0.00261 -0.00250 -0.00041
Cl35 -0.00114 -0.00160 0.00036
Cl36 -0.00102 -0.00169 -0.00006
Co1 0.05131 0.05547 0.10313
Co2 -0.01038 -0.00160 -0.00739
Cu1 -0.00097 -0.00150 0.00040
Cu2 0.00126 0.00267 0.00359
Cu3 0.00170 0.00013 -0.00028
Cu4 0.00214 -0.00014 -0.00149
Cu5 0.00094 -0.00051 0.00430
Cu6 -0.00213 -0.00132 -0.00472
Cu7 -0.00072 -0.00123 -0.00224
Cu8 0.00294 -0.00137 -0.00221
Cu9 0.00038 0.00354 0.00252

Co2 moved by 0.01500 0.00000 0.00001
B1 0.00423 -0.00592 -0.00432
B2 0.00468 0.00164 0.00270
Al1 0.00289 0.00176 -0.00247
Al2 0.00048 -0.00202 -0.00085
Al3 -0.00286 0.00061 -0.00118
P1 0.00068 -0.00601 -0.00239
P2 0.00023 -0.00065 -0.00058
Cl1 0.04374 0.01927 -0.03552
Cl2 0.00167 0.00100 0.00102
Cl3 -0.00246 0.00409 0.00261
Cl4 0.00065 0.00338 0.00038
Cl5 0.00001 -0.00140 -0.00065
Cl6 -0.00097 -0.00064 0.00016
Cl7 -0.00116 0.00112 0.00166
Cl8 -0.00006 -0.00038 0.00218
Cl9 -0.00223 0.00069 -0.00112
Cl10 -0.00122 -0.00279 -0.00098
Cl11 -0.00124 -0.00130 0.00029
Cl12 -0.00005 0.00123 0.00081
Cl13 0.00108 0.00135 0.00052
Cl14 0.00169 -0.00013 0.00004
Cl15 0.01178 -0.02155 -0.00373
Cl16 -0.00227 0.00031 0.00041
Cl17 0.00023 0.00004 0.00074
Cl18 -0.00042 0.00005 -0.00019
Cl19 -0.00021 -0.00044 0.00078
Cl20 0.00083 0.00023 0.00128
Cl21 -0.00187 -0.00023 -0.00414
Cl22 0.03702 0.03724 0.01789
Cl23 -0.00017 0.00108 0.00081
Cl24 0.00011 0.00146 -0.00128
Cl25 0.00224 -0.00134 -0.00323
Cl26 0.00049 0.00050 0.00025
Cl27 0.00098 0.00168 0.00028
Cl28 0.00190 0.00212 0.00082
Cl29 0.00051 0.00002 -0.00051
Cl30 0.00008 -0.00056 -0.00194
Cl31 -0.00209 0.00003 -0.00097
Cl32 0.01809 -0.01995 0.03299
Cl33 -0.00129 -0.00201 -0.00088
Cl34 -0.00320 -0.00200 -0.00142
Cl35 -0.00153 -0.00142 0.00022
Cl36 -0.00251 -0.00201 -0.00070
Co1 0.00345 -0.00375 0.00963
Co2 -0.12084 -0.00803 -0.01247
Cu1 -0.00087 -0.00036 0.00048
Cu2 -0.00116 -0.00136 -0.00577
Cu3 -0.00058 0.00109 0.00212
Cu4 0.00331 0.00031 -0.00108
Cu5 0.00004 -0.00062 0.00238
Cu6 -0.00147 0.00059 0.00184
Cu7 -0.00069 -0.00132 -0.00080
Cu8 0.00462 0.00034 0.00034
Cu9 0.00573 0.00496 0.00352

Co2 moved by -0.01500 0.00000 -0.00001
B1 -0.00792 0.00180 0.00875
B2 -0.00022 -0.00084 0.00086
Al1 -0.00169 0.00051 0.00101
Al2 -0.00315 -0.00150 0.00104
Al3 -0.00046 0.00186 -0.00003
P1 0.00060 0.00321 0.00179
P2 -0.00094 -0.00070 -0.00060
Cl1 -0.04408 -0.02371 0.03811
Cl2 0.00169 0.00019 -0.00241
Cl3 0.00141 0.00159 0.00102
Cl4 -0.00252 -0.00132 0.00015
Cl5 0.00051 -0.00086 -0.00121
Cl6 0.00083 -0.00025 -0.00130
Cl7 0.00079 0.00106 0.00080
Cl8 0.00186 -0.00004 -0.00019
Cl9 -0.00112 0.00004 -0.00149
Cl10 -0.00070 -0.00323 -0.00116
Cl11 -0.00012 -0.00152 -0.00067
Cl12 0.00102 0.00134 0.00070
Cl13 0.00310 -0.00123 -0.00111
Cl14 0.00045 0.00178 -0.00414
Cl15 -0.00795 0.01825 0.00315
Cl16 0.00201 -0.00009 -0.00184
Cl17 -0.00111 0.00043 0.00081
Cl18 0.00019 -0.00065 0.00081
Cl19 0.00076 -0.00115 -0.00059
Cl20 0.00054 0.00070 0.00094
Cl21 0.00003 -0.00389 -0.00092
Cl22 -0.03649 -0.03455 -0.02263
Cl23 -0.00449 0.00070 0.00323
Cl24 0.00289 0.00285 0.00215
Cl25 0.00107 -0.00156 -0.00026
Cl26 -0.00072 0.00145 -0.00163
Cl27 -0.00019 0.00100 0.00011
Cl28 0.00196 0.00172 0.00104
Cl29 0.00042 0.00115 0.00021
Cl30 0.00007 0.00006 -0.00137
Cl31 0.00100 0.00082 0.00148
Cl32 -0.02343 0.01888 -0.03391
Cl33 -0.00069 -0.00030 0.00003
Cl34 -0.00222 -0.00221 -0.00073
Cl35 -0.00011 -0.00127 0.00000
Cl36 0.00050 -0.00075 0.00035
Co1 -0.00163 0.00231 -0.01129
Co2 0.11799 0.01596 0.01750
Cu1 -0.00138 -0.00067 0.00074
Cu2 0.00107 0.00371 0.00654
Cu3 0.00479 -0.00027 -0.00172
Cu4 -0.00066 -0.00056 -0.00081
Cu5 -0.00043 0.00001 0.00045
Cu6 -0.00050 0.00041 0.00087
Cu7 -0.00137 -0.00149 -0.00114
Cu8 0.00179 -0.00144 -0.00298
Cu9 -0.00303 0.00228 0.00151

Co2 moved by 0.00569 0.01388 0.00001
B1 -0.01666 -0.00603 0.01618
B2 0.00283 0.00402 0.00310
Al1 0.00183 0.00212 -0.00149
Al2 0.00078 -0.00248 -0.00128
Al3 -0.00255 0.00256 -0.00241
P1 0.00047 -0.00495 0.00371
P2 0.00198 0.00336 -0.00213
Cl1 0.03451 0.01739 -0.02715
Cl2 0.00152 0.00113 -0.00226
Cl3 -0.00113 0.00341 0.00146
Cl4 0.00023 0.00295 -0.00010
Cl5 0.00021 -0.00166 -0.00075
Cl6 -0.00102 -0.00056 0.00003
Cl7 -0.00066 0.00104 0.00140
Cl8 0.00037 -0.00011 0.00186
Cl9 -0.00194 0.00108 -0.00140
Cl10 -0.00118 -0.00307 -0.00075
Cl11 -0.00209 -0.00102 0.00079
Cl12 -0.00009 0.00114 0.00079
Cl13 0.00507 -0.00281 -0.00333
Cl14 0.00117 0.00264 -0.00585
Cl15 -0.00898 0.05405 0.00017
Cl16 0.00392 0.00212 -0.00088
Cl17 0.00006 -0.00123 0.00072
Cl18 0.00015 -0.00050 0.00119
Cl19 -0.00058 -0.00056 0.00099
Cl20 -0.00066 -0.00030 0.00053
Cl21 -0.00160 0.00092 -0.00246
Cl22 0.04445 0.05385 0.02404
Cl23 -0.00065 0.00129 0.00020
Cl24 -0.00039 0.00161 -0.00201
Cl25 0.00189 -0.00229 -0.00139
Cl26 0.00041 0.00038 0.00066
Cl27 0.00055 0.00121 0.00040
Cl28 0.00187 0.00182 0.00118
Cl29 -0.00038 0.00156 -0.00150
Cl30 0.00069 -0.00030 -0.00100
Cl31 -0.00026 0.00084 -0.00086
Cl32 -0.01139 0.01711 -0.02384
Cl33 -0.00056 -0.00331 -0.00106
Cl34 -0.00272 -0.00249 -0.00124
Cl35 -0.00078 -0.00186 -0.00019
Cl36 -0.00200 -0.00219 -0.00087
Co1 0.00377 -0.00826 0.01007
Co2 -0.05605 -0.13160 0.01636
Cu1 -0.00124 -0.00008 0.00039
Cu2 -0.00224 -0.00115 -0.00464
Cu3 0.00362 -0.00039 -0.00103
Cu4 0.00076 -0.00026 -0.00028
Cu5 0.00006 -0.00008 0.00152
Cu6 -0.00104 -0.00022 0.00234
Cu7 -0.00034 -0.00175 -0.00023
Cu8 0.00133 -0.00239 -0.00128
Cu9 0.00470 0.00430 0.00359

Co2 moved by -0.00569 -0.01388 -0.00001
B1 0.01284 0.00179 -0.01171
B2 0.00163 -0.00324 0.00046
Al1 -0.00062 0.00015 0.00004
Al2 -0.00345 -0.00104 0.00147
Al3 -0.00077 -0.00008 0.00121
P1 0.00084 0.00213 -0.00425
P2 -0.00270 -0.00469 0.00094
Cl1 -0.03543 -0.02293 0.03088
Cl2 0.00184 0.00005 0.00084
Cl3 0.00007 0.00228 0.00216
Cl4 -0.00211 -0.00088 0.00062
Cl5 0.00030 -0.00060 -0.00111
Cl6 0.00088 -0.00033 -0.00118
Cl7 0.00028 0.00114 0.00104
Cl8 0.00143 -0.00030 0.00013
Cl9 -0.00141 -0.00035 -0.00120
Cl10 -0.00073 -0.00296 -0.00139
Cl11 0.00074 -0.00180 -0.00116
Cl12 0.00106 0.00143 0.00073
Cl13 -0.00086 0.00290 0.00273
Cl14 0.00098 -0.00099 0.00173
Cl15 0.01139 -0.05540 -0.00040
Cl16 -0.00417 -0.00189 -0.00054
Cl17 -0.00094 0.00169 0.00083
Cl18 -0.00038 -0.00010 -0.00057
Cl19 0.00113 -0.00103 -0.00080
Cl20 0.00203 0.00124 0.00169
Cl21 -0.00024 -0.00504 -0.00260
Cl22 -0.04575 -0.05182 -0.02993
Cl23 -0.00403 0.00048 0.00384
Cl24 0.00339 0.00271 0.00288
Cl25 0.00142 -0.00062 -0.00208
Cl26 -0.00065 0.00158 -0.00204
Cl27 0.00024 0.00146 -0.00002
Cl28 0.00199 0.00202 0.00068
Cl29 0.00129 -0.00040 0.00118
Cl30 -0.00055 -0.00021 -0.00232
Cl31 -0.00083 0.00002 0.00139
Cl32 0.00638 -0.01737 0.02215
Cl33 -0.00142 0.00102 0.00022
Cl34 -0.00269 -0.00171 -0.00091
Cl35 -0.00086 -0.00083 0.00042
Cl36 0.00000 -0.00057 0.00052
Co1 -0.00197 0.00687 -0.01173
Co2 0.05680 0.13861 -0.01095
Cu1 -0.00100 -0.00095 0.00083
Cu2 0.00211 0.00351 0.00539
Cu3 0.00060 0.00120 0.00144
Cu4 0.00190 0.00000 -0.00162
Cu5 -0.00045 -0.00053 0.00132
Cu6 -0.00093 0.00121 0.00037
Cu7 -0.00171 -0.00106 -0.00170
Cu8 0.00510 0.00129 -0.00136
Cu9 -0.00203 0.00293 0.00144

Co2 moved by 0.00583 0.00437 0.01311
B1 -0.00816 -0.00055 0.00340
B2 0.00176 0.00100 0.00134
Al1 0.00069 0.00038 0.00054
Al2 -0.00184 -0.00198 0.00173
Al3 -0.00212 -0.00235 0.00166
P1 -0.00237 0.00030 -0.00106
P2 0.00160 0.00235 -0.00238
Cl1 -0.01058 -0.00655 0.01734
Cl2 0.00273 -0.00013 0.00032
Cl3 0.00065 0.00226 0.00190
Cl4 -0.00046 0.00099 0.00042
Cl5 0.00014 -0.00070 -0.00121
Cl6 0.00058 -0.00028 -0.00130
Cl7 -0.00020 0.00113 0.00069
Cl8 0.00104 0.00004 0.00080
Cl9 -0.00164 0.00032 -0.00158
Cl10 -0.00109 -0.00264 -0.00179
Cl11 0.00038 -0.00100 -0.00071
Cl12 0.00062 0.00134 0.00053
Cl13 0.00268 -0.00121 -0.00068
Cl14 0.00258 -0.00003 -0.00182
Cl15 -0.00276 0.01579 0.00328
Cl16 0.00192 0.00118 -0.00006
Cl17 0.00008 -0.00106 0.00059
Cl18 -0.00002 -0.00035 0.00079
Cl19 -0.00073 -0.00069 0.00151
Cl20 -0.00009 -0.00031 0.00093
Cl21 -0.00229 0.00094 -0.00361
Cl22 0.04376 0.04877 0.02991
Cl23 -0.00158 0.00070 -0.00133
Cl24 -0.00032 0.00108 -0.00206
Cl25 0.00156 0.00042 -0.00374
Cl26 -0.00023 0.00178 -0.00202
Cl27 0.00085 0.00201 -0.00012
Cl28 0.00187 0.00286 -0.00011
Cl29 -0.00055 -0.00019 -0.00143
Cl30 -0.00045 -0.00047 -0.00266
Cl31 -0.00167 0.00024 0.00111
Cl32 0.03083 -0.03782 0.06760
Cl33 -0.00101 -0.00137 -0.00064
Cl34 -0.00285 -0.00248 -0.00070
Cl35 -0.00084 -0.00144 0.00021
Cl36 -0.00012 -0.00079 0.00024
Co1 0.00680 -0.00444 0.01205
Co2 -0.06313 -0.02072 -0.13115
Cu1 -0.00060 -0.00063 0.00115
Cu2 -0.00165 0.00092 0.00243
Cu3 -0.00195 -0.00020 0.00294
Cu4 0.00152 0.00017 -0.00086
Cu5 -0.00005 -0.00062 0.00242
Cu6 -0.00081 0.00072 0.00279
Cu7 0.00022 -0.00098 0.00064
Cu8 0.00751 0.00094 0.00101
Cu9 -0.00021 0.00339 0.00068

Co2 moved by -0.00583 -0.00437 -0.01311
B1 0.00440 -0.00367 0.00092
B2 0.00270 -0.00021 0.00220
Al1 0.00051 0.00188 -0.00199
Al2 -0.00084 -0.00154 -0.00155
Al3 -0.00120 0.00481 -0.00284
P1 0.00368 -0.00312 0.00053
P2 -0.00231 -0.00369 0.00119
Cl1 0.00826 0.00092 -0.01195
Cl2 0.00064 0.00131 -0.00175
Cl3 -0.00170 0.00342 0.00172
Cl4 -0.00142 0.00107 0.00010
Cl5 0.00037 -0.00156 -0.00065
Cl6 -0.00073 -0.00061 0.00014
Cl7 -0.00017 0.00105 0.00175
Cl8 0.00076 -0.00046 0.00119
Cl9 -0.00171 0.00041 -0.00101
Cl10 -0.00082 -0.00339 -0.00035
Cl11 -0.00174 -0.00182 0.00034
Cl12 0.00034 0.00123 0.00098
Cl13 0.00152 0.00132 0.00009
Cl14 -0.00042 0.00166 -0.00226
Cl15 0.00648 -0.01958 -0.00421
Cl16 -0.00219 -0.00095 -0.00135
Cl17 -0.00096 0.00152 0.00096
Cl18 -0.00021 -0.00024 -0.00017
Cl19 0.00128 -0.00090 -0.00133
Cl20 0.00146 0.00124 0.00128
Cl21 0.00045 -0.00507 -0.00145
Cl22 -0.04532 -0.04752 -0.03527
Cl23 -0.00310 0.00108 0.00538
Cl24 0.00332 0.00323 0.00292
Cl25 0.00174 -0.00331 0.00025
Cl26 -0.00001 0.00018 0.00062
Cl27 -0.00006 0.00067 0.00050
Cl28 0.00199 0.00099 0.00196
Cl29 0.00145 0.00134 0.00110
Cl30 0.00059 -0.00003 -0.00066
Cl31 0.00057 0.00061 -0.00058
Cl32 -0.03443 0.03464 -0.06605
Cl33 -0.00097 -0.00093 -0.00020
Cl34 -0.00257 -0.00173 -0.00145
Cl35 -0.00080 -0.00125 0.00001
Cl36 -0.00188 -0.00198 -0.00060
Co1 -0.00506 0.00298 -0.01373
Co2 0.06284 0.03410 0.13191
Cu1 -0.00165 -0.00040 0.00007
Cu2 0.00156 0.00145 -0.00166
Cu3 0.00617 0.00101 -0.00250
Cu4 0.00114 -0.00042 -0.00105
Cu5 -0.00035 0.00001 0.00041
Cu6 -0.00116 0.00026 -0.00008
Cu7 -0.00226 -0.00182 -0.00257
Cu8 -0.00107 -0.00206 -0.00365
Cu9 0.00288 0.00385 0.00436

Cu1 moved by 0.01500 0.00000 0.00001
B1 -0.00144 -0.00216 0.00219
B2 0.00215 0.00151 0.00277
Al1 0.00086 -0.00326 -0.00141
Al2 0.00664 0.00415 0.00374
Al3 0.00766 0.00039 -0.00713
P1 0.00076 -0.00101 -0.00013
P2 0.00016 -0.00182 -0.00207
Cl1 -0.00091 -0.00284 0.00245
Cl2 0.00154 0.00052 -0.00070
Cl3 -0.00044 0.00271 0.00170
Cl4 -0.00107 0.00094 0.00023
Cl5 0.00123 -0.00243 0.00690
Cl6 -0.00023 0.00022 -0.00094
Cl7 -0.00080 0.00191 0.00116
Cl8 0.00159 0.00019 0.00144
Cl9 -0.00172 -0.00108 -0.00181
Cl10 -0.00220 -0.00310 -0.00219
Cl11 -0.00291 -0.00213 0.00013
Cl12 0.00794 -0.00451 -0.01357
Cl13 0.00186 0.00016 -0.00028
Cl14 0.00090 0.00080 -0.00215
Cl15 0.00174 -0.00175 -0.00035
Cl16 -0.00018 0.00007 -0.00071
Cl17 -0.00068 0.00096 0.00086
Cl18 0.00013 -0.00048 0.00086
Cl19 -0.00014 -0.00050 0.00030
Cl20 0.00079 0.00062 0.00126
Cl21 -0.00120 -0.00192 -0.00249
Cl22 0.00073 0.00220 -0.00170
Cl23 -0.00231 0.00099 0.00222
Cl24 0.00137 0.00224 0.00047
Cl25 0.00021 -0.00030 -0.00124
Cl26 -0.00042 0.00104 0.00087
Cl27 -0.00178 0.00065 0.00051
Cl28 0.01388 0.01740 0.01634
Cl29 0.00030 0.00068 -0.00031
Cl30 0.00100 -0.01703 -0.00687
Cl31 -0.00027 -0.00009 0.00030
Cl32 -0.00303 0.00000 -0.00137
Cl33 -0.00104 -0.00190 -0.00093
Cl34 -0.00275 -0.00237 -0.00126
Cl35 -0.00054 -0.00153 -0.00024
Cl36 -0.00127 -0.00176 -0.00050
Co1 0.00120 -0.00089 -0.00107
Co2 -0.00089 0.00351 0.00157
Cu1 -0.03368 0.00782 -0.00105
Cu2 -0.00024 0.00119 0.00032
Cu3 0.00298 0.00044 0.00067
Cu4 0.00117 0.00042 -0.00113
Cu5 0.00072 -0.00063 0.00125
Cu6 -0.00067 0.00020 0.00150
Cu7 -0.00091 -0.00123 -0.00098
Cu8 0.00306 -0.00093 0.00003
Cu9 0.00112 0.00371 0.00251

Cu1 moved by -0.01500 0.00000 -0.00001
B1 -0.00237 -0.00208 0.00226
B2 0.00230 -0.00071 0.00078
Al1 0.00036 0.00553 -0.00006
Al2 -0.00931 -0.00769 -0.00359
Al3 -0.01097 0.00207 0.00590
P1 0.00055 -0.00182 -0.00043
P2 -0.00089 0.00049 0.00090
Cl1 -0.00131 -0.00279 0.00256
Cl2 0.00183 0.00066 -0.00073
Cl3 -0.00062 0.00297 0.00192
Cl4 -0.00081 0.00112 0.00030
Cl5 -0.00080 0.00014 -0.00848
Cl6 0.00007 -0.00110 -0.00022
Cl7 0.00042 0.00027 0.00129
Cl8 0.00020 -0.00061 0.00056
Cl9 -0.00161 0.00186 -0.00079
Cl10 0.00032 -0.00294 0.00007
Cl11 0.00158 -0.00068 -0.00050
Cl12 -0.00599 0.00694 0.01399
Cl13 0.00237 -0.00008 -0.00035
Cl14 0.00126 0.00084 -0.00196
Cl15 0.00207 -0.00196 -0.00039
Cl16 -0.00007 0.00016 -0.00071
Cl17 -0.00020 -0.00051 0.00070
Cl18 -0.00036 -0.00011 -0.00024
Cl19 0.00069 -0.00110 -0.00012
Cl20 0.00059 0.00032 0.00095
Cl21 -0.00064 -0.00221 -0.00255
Cl22 0.00096 0.00227 -0.00164
Cl23 -0.00237 0.00079 0.00182
Cl24 0.00163 0.00207 0.00040
Cl25 0.00306 -0.00258 -0.00223
Cl26 0.00017 0.00090 -0.00222
Cl27 0.00254 0.00202 -0.00012
Cl28 -0.01125 -0.01474 -0.01539
Cl29 0.00063 0.00045 0.00004
Cl30 -0.00048 0.01637 0.00368
Cl31 -0.00083 0.00093 0.00024
Cl32 -0.00211 -0.00071 -0.00025
Cl33 -0.00094 -0.00041 0.00009
Cl34 -0.00266 -0.00184 -0.00089
Cl35 -0.00110 -0.00116 0.00046
Cl36 -0.00074 -0.00100 0.00015
Co1 0.00061 -0.00049 -0.00060
Co2 -0.00139 0.00397 0.00043
Cu1 0.03139 -0.00734 0.00387
Cu2 0.00013 0.00118 0.00041
Cu3 0.00120 0.00036 -0.00022
Cu4 0.00149 -0.00067 -0.00077
Cu5 -0.00111 0.00002 0.00158
Cu6 -0.00131 0.00080 0.00120
Cu7 -0.00115 -0.00156 -0.00097
Cu8 0.00337 -0.00015 -0.00271
Cu9 0.00159 0.00353 0.00255

Cu1 moved by 0.00569 0.01388 0.00001
B1 -0.00184 -0.00137 0.00219
B2 0.00215 0.00122 0.00158
Al1 -0.00118 0.00541 -0.00044
Al2 0.00175 -0.00111 0.00143
Al3 0.00688 -0.00109 -0.00674
P1 0.00092 -0.00045 -0.00004
P2 -0.00089 -0.00131 -0.00076
Cl1 -0.00121 -0.00297 0.00266
Cl2 0.00154 0.00042 -0.00084
Cl3 -0.00060 0.00271 0.00177
Cl4 -0.00118 0.00025 0.00030
Cl5 -0.00152 -0.00191 -0.00780
Cl6 0.00022 -0.00136 0.00021
Cl7 0.00048 0.00067 0.00074
Cl8 0.00073 -0.00127 0.00116
Cl9 -0.00207 0.00023 -0.00148
Cl10 -0.00113 -0.00265 -0.00174
Cl11 -0.00144 -0.00154 -0.00003
Cl12 0.00079 -0.00209 -0.00151
Cl13 0.00208 -0.00044 -0.00037
Cl14 0.00108 0.00063 -0.00193
Cl15 0.00190 -0.00195 -0.00039
Cl16 -0.00027 -0.00006 -0.00073
Cl17 -0.00048 0.00054 0.00076
Cl18 0.00003 -0.00020 0.00038
Cl19 0.00051 -0.00109 0.00036
Cl20 0.00089 0.00062 0.00117
Cl21 -0.00095 -0.00245 -0.00248
Cl22 0.00070 0.00211 -0.00182
Cl23 -0.00271 0.00048 0.00186
Cl24 0.00202 0.00124 -0.00052
Cl25 0.00095 0.00009 -0.00130
Cl26 -0.00094 0.00123 0.00054
Cl27 -0.00145 0.00070 0.00052
Cl28 0.01586 0.01508 0.01674
Cl29 0.00050 0.00017 0.00021
Cl30 -0.01377 0.05072 0.01344
Cl31 -0.00052 0.00002 0.00086
Cl32 -0.00236 -0.00013 -0.00065
Cl33 -0.00106 -0.00176 -0.00078
Cl34 -0.00269 -0.00253 -0.00068
Cl35 -0.00079 -0.00140 0.00022
Cl36 -0.00115 -0.00163 -0.00008
Co1 0.00119 0.00036 -0.00035
Co2 -0.00090 0.00402 0.00091
Cu1 -0.00499 -0.06453 -0.01421
Cu2 0.00055 0.00143 0.00021
Cu3 0.00227 0.00038 0.00043
Cu4 0.00139 0.00044 -0.00119
Cu5 0.00012 -0.00046 0.00117
Cu6 -0.00235 0.00238 0.00087
Cu7 -0.00087 -0.00082 -0.00112
Cu8 0.00249 0.00112 -0.00476
Cu9 0.00133 0.00394 0.00202

Cu1 moved by -0.00569 -0.01388 -0.00001
B1 -0.00196 -0.00288 0.00226
B2 0.00231 -0.00042 0.00198
Al1 0.00240 -0.00321 -0.00103
Al2 -0.00435 -0.00235 -0.00122
Al3 -0.01020 0.00355 0.00553
P1 0.00038 -0.00238 -0.00051
P2 0.00018 -0.00004 -0.00043
Cl1 -0.00101 -0.00265 0.00235
Cl2 0.00183 0.00077 -0.00058
Cl3 -0.00046 0.00298 0.00185
Cl4 -0.00070 0.00182 0.00022
Cl5 0.00218 -0.00025 0.00607
Cl6 -0.00039 0.00050 -0.00138
Cl7 -0.00086 0.00151 0.00172
Cl8 0.00107 0.00085 0.00084
Cl9 -0.00125 0.00052 -0.00113
Cl10 -0.00079 -0.00338 -0.00040
Cl11 0.00006 -0.00127 -0.00033
Cl12 0.00004 0.00453 0.00314
Cl13 0.00214 0.00053 -0.00025
Cl14 0.00107 0.00101 -0.00218
Cl15 0.00191 -0.00176 -0.00035
Cl16 0.00002 0.00029 -0.00069
Cl17 -0.00041 -0.00006 0.00080
Cl18 -0.00026 -0.00040 0.00026
Cl19 0.00005 -0.00049 -0.00020
Cl20 0.00047 0.00031 0.00104
Cl21 -0.00089 -0.00166 -0.00257
Cl22 0.00100 0.00237 -0.00152
Cl23 -0.00196 0.00130 0.00219
Cl24 0.00098 0.00307 0.00140
Cl25 0.00234 -0.00298 -0.00217
Cl26 0.00070 0.00071 -0.00190
Cl27 0.00222 0.00198 -0.00013
Cl28 -0.01357 -0.01202 -0.01594
Cl29 0.00042 0.00100 -0.00051
Cl30 0.01256 -0.04776 -0.01580
Cl31 -0.00056 0.00083 -0.00036
Cl32 -0.00280 -0.00058 -0.00098
Cl33 -0.00092 -0.00055 -0.00007
Cl34 -0.00272 -0.00168 -0.00147
Cl35 -0.00084 -0.00129 -0.00001
Cl36 -0.00086 -0.00113 -0.00028
Co1 0.00063 -0.00175 -0.00133
Co2 -0.00138 0.00346 0.00110
Cu1 0.00561 0.06086 0.01528
Cu2 -0.00066 0.00094 0.00052
Cu3 0.00192 0.00042 0.00003
Cu4 0.00126 -0.00070 -0.00071
Cu5 -0.00050 -0.00016 0.00166
Cu6 0.00039 -0.00140 0.00183
Cu7 -0.00118 -0.00200 -0.00082
Cu8 0.00396 -0.00220 0.00213
Cu9 0.00138 0.00331 0.00304

Cu1 moved by 0.00583 0.00437 0.01311
B1 -0.00196 -0.00153 0.00236
B2 0.00230 0.00174 0.00306
Al1 0.00276 -0.00924 -0.00422
Al2 -0.00373 -0.00429 -0.00308
Al3 0.00653 -0.00043 -0.00897
P1 0.00168 -0.00067 0.00048
P2 -0.00108 -0.00072 0.00038
Cl1 -0.00084 -0.00281 0.00224
Cl2 0.00139 0.00053 -0.00134
Cl3 -0.00075 0.00282 0.00178
Cl4 -0.00157 0.00040 0.00024
Cl5 0.00391 -0.00324 0.01536
Cl6 -0.00045 0.00121 -0.00131
Cl7 -0.00132 0.00181 0.00204
Cl8 0.00169 0.00090 0.00165
Cl9 -0.00147 0.00112 -0.00104
Cl10 -0.00079 -0.00317 -0.00013
Cl11 -0.00017 -0.00101 0.00002
Cl12 -0.00365 0.00374 0.00672
Cl13 0.00211 -0.00034 -0.00034
Cl14 0.00108 0.00080 -0.00202
Cl15 0.00199 -0.00191 -0.00051
Cl16 -0.00019 -0.00003 -0.00075
Cl17 -0.00026 -0.00005 0.00077
Cl18 -0.00013 -0.00007 -0.00012
Cl19 0.00043 -0.00069 -0.00002
Cl20 0.00092 0.00057 0.00106
Cl21 -0.00109 -0.00213 -0.00249
Cl22 0.00073 0.00220 -0.00194
Cl23 -0.00240 0.00075 0.00203
Cl24 0.00167 0.00181 -0.00003
Cl25 0.00065 -0.00037 -0.00100
Cl26 -0.00020 0.00079 0.00141
Cl27 -0.00161 0.00069 0.00080
Cl28 0.01680 0.01852 0.01818
Cl29 0.00043 0.00049 -0.00002
Cl30 -0.00671 0.02160 0.00238
Cl31 -0.00054 0.00039 0.00025
Cl32 -0.00253 0.00003 -0.00108
Cl33 -0.00098 -0.00200 -0.00091
Cl34 -0.00279 -0.00228 -0.00139
Cl35 -0.00058 -0.00159 -0.00039
Cl36 -0.00143 -0.00179 -0.00068
Co1 0.00121 -0.00045 -0.00058
Co2 -0.00111 0.00361 0.00177
Cu1 -0.01300 -0.03038 -0.03132
Cu2 -0.00021 0.00117 0.00041
Cu3 0.00218 0.00015 0.00021
Cu4 0.00131 0.00005 -0.00097
Cu5 0.00048 -0.00029 0.00111
Cu6 -0.00157 0.00126 0.00107
Cu7 -0.00095 -0.00122 -0.00110
Cu8 0.00273 0.00012 -0.00307
Cu9 0.00111 0.00348 0.00300

Cu1 moved by -0.00583 -0.00437 -0.01311
B1 -0.00184 -0.00271 0.00209
B2 0.00215 -0.00094 0.00049
Al1 -0.00153 0.01146 0.00274
Al2 0.00112 0.00078 0.00324
Al3 -0.00983 0.00289 0.00773
P1 -0.00037 -0.00215 -0.00104
P2 0.00036 -0.00062 -0.00157
Cl1 -0.00138 -0.00281 0.00277
Cl2 0.00198 0.00065 -0.00008
Cl3 -0.00030 0.00287 0.00184
Cl4 -0.00031 0.00166 0.00028
Cl5 -0.00298 0.00024 -0.01613
Cl6 0.00029 -0.00209 0.00017
Cl7 0.00096 0.00036 0.00040
Cl8 0.00009 -0.00134 0.00035
Cl9 -0.00187 -0.00038 -0.00155
Cl10 -0.00111 -0.00285 -0.00201
Cl11 -0.00118 -0.00180 -0.00039
Cl12 0.00483 -0.00109 -0.00522
Cl13 0.00211 0.00043 -0.00028
Cl14 0.00107 0.00084 -0.00209
Cl15 0.00181 -0.00180 -0.00023
Cl16 -0.00006 0.00026 -0.00067
Cl17 -0.00062 0.00050 0.00079
Cl18 -0.00010 -0.00052 0.00072
Cl19 0.00011 -0.00091 0.00022
Cl20 0.00046 0.00037 0.00116
Cl21 -0.00075 -0.00199 -0.00256
Cl22 0.00096 0.00227 -0.00140
Cl23 -0.00228 0.00103 0.00201
Cl24 0.00133 0.00250 0.00090
Cl25 0.00264 -0.00251 -0.00246
Cl26 -0.00003 0.00117 -0.00277
Cl27 0.00237 0.00197 -0.00041
Cl28 -0.01485 -0.01594 -0.01718
Cl29 0.00050 0.00065 -0.00026
Cl30 0.00667 -0.02178 -0.00600
Cl31 -0.00055 0.00046 0.00027
Cl32 -0.00261 -0.00074 -0.00055
Cl33 -0.00100 -0.00031 0.00006
Cl34 -0.00262 -0.00193 -0.00075
Cl35 -0.00105 -0.00110 0.00061
Cl36 -0.00058 -0.00097 0.00033
Co1 0.00060 -0.00092 -0.00109
Co2 -0.00117 0.00387 0.00023
Cu1 0.01218 0.03100 0.03268
Cu2 0.00011 0.00119 0.00032
Cu3 0.00201 0.00066 0.00025
Cu4 0.00134 -0.00030 -0.00093
Cu5 -0.00086 -0.00033 0.00172
Cu6 -0.00040 -0.00025 0.00163
Cu7 -0.00110 -0.00158 -0.00084
Cu8 0.00370 -0.00119 0.00040
Cu9 0.00160 0.00377 0.00205

Cu2 moved by 0.01500 0.00000 0.00001
B1 -0.00181 -0.00353 0.00174
B2 0.00232 0.00036 0.00274
Al1 0.01170 0.00806 0.00273
Al2 -0.00084 -0.00141 0.00005
Al3 -0.00299 0.00083 0.00002
P1 0.01625 -0.03057 0.00982
P2 -0.00014 -0.00061 -0.00091
Cl1 0.00122 -0.00169 0.00002
Cl2 0.00108 -0.00056 -0.00114
Cl3 0.00190 -0.00233 0.00303
Cl4 -0.00067 0.00635 -0.00046
Cl5 -0.00016 -0.00336 -0.00127
Cl6 -0.00077 -0.00039 -0.00223
Cl7 -0.00289 0.00068 0.00182
Cl8 0.00593 0.00490 -0.01583
Cl9 -0.00173 0.00015 -0.00129
Cl10 -0.00117 -0.00306 -0.00110
Cl11 -0.00081 -0.00136 -0.00012
Cl12 0.00030 0.00109 0.00077
Cl13 0.00186 0.00082 0.00017
Cl14 0.00094 0.00108 -0.00209
Cl15 0.00197 -0.00152 -0.00039
Cl16 0.00017 0.00041 -0.00053
Cl17 -0.00043 0.00027 0.00085
Cl18 0.00001 -0.00040 0.00046
Cl19 0.00013 -0.00065 0.00011
Cl20 0.00064 0.00037 0.00106
Cl21 -0.00193 -0.00088 -0.00224
Cl22 0.00133 0.00242 -0.00031
Cl23 0.01861 0.00061 0.01112
Cl24 0.00015 0.00166 0.00061
Cl25 0.00174 -0.00145 -0.00186
Cl26 0.00040 0.00125 -0.00089
Cl27 0.00038 0.00203 0.00015
Cl28 0.00258 0.00155 0.00067
Cl29 0.00033 0.00041 -0.00100
Cl30 0.00019 -0.00107 -0.00157
Cl31 -0.00034 0.00025 -0.00013
Cl32 -0.00270 -0.00025 -0.00092
Cl33 -0.00100 -0.00109 -0.00054
Cl34 -0.00301 -0.00191 -0.00206
Cl35 -0.00054 -0.00138 -0.00038
Cl36 -0.00078 -0.00121 -0.00023
Co1 0.00633 -0.00174 -0.00445
Co2 -0.00225 0.00185 0.00029
Cu1 -0.00131 0.00022 0.00027
Cu2 -0.05649 0.02169 -0.00396
Cu3 0.00219 0.00016 0.00029
Cu4 0.00108 -0.00012 -0.00094
Cu5 0.00058 -0.00004 0.00166
Cu6 -0.00020 0.00050 0.00179
Cu7 -0.00126 -0.00095 0.00434
Cu8 0.00307 -0.00031 -0.00128
Cu9 0.00085 0.00387 0.00355

Cu2 moved by -0.01500 0.00000 -0.00001
B1 -0.00199 -0.00072 0.00271
B2 0.00213 0.00042 0.00083
Al1 -0.01048 -0.00575 -0.00431
Al2 -0.00182 -0.00211 0.00012
Al3 -0.00034 0.00163 -0.00120
P1 -0.01495 0.02693 -0.01002
P2 -0.00057 -0.00073 -0.00027
Cl1 -0.00331 -0.00416 0.00481
Cl2 0.00225 0.00173 -0.00027
Cl3 -0.00290 0.00790 0.00057
Cl4 -0.00117 -0.00410 0.00096
Cl5 0.00067 0.00111 -0.00058
Cl6 0.00064 -0.00051 0.00110
Cl7 0.00255 0.00151 0.00064
Cl8 -0.00353 -0.00478 0.01698
Cl9 -0.00162 0.00058 -0.00130
Cl10 -0.00074 -0.00296 -0.00103
Cl11 -0.00054 -0.00145 -0.00025
Cl12 0.00067 0.00147 0.00075
Cl13 0.00236 -0.00073 -0.00079
Cl14 0.00121 0.00056 -0.00202
Cl15 0.00184 -0.00219 -0.00035
Cl16 -0.00042 -0.00018 -0.00088
Cl17 -0.00045 0.00020 0.00070
Cl18 -0.00024 -0.00019 0.00016
Cl19 0.00042 -0.00094 0.00006
Cl20 0.00073 0.00056 0.00115
Cl21 0.00008 -0.00322 -0.00279
Cl22 0.00036 0.00203 -0.00299
Cl23 -0.02558 0.00115 -0.00847
Cl24 0.00282 0.00264 0.00027
Cl25 0.00157 -0.00145 -0.00162
Cl26 -0.00063 0.00072 -0.00050
Cl27 0.00042 0.00066 0.00024
Cl28 0.00129 0.00229 0.00118
Cl29 0.00058 0.00075 0.00069
Cl30 -0.00005 0.00055 -0.00174
Cl31 -0.00075 0.00059 0.00065
Cl32 -0.00244 -0.00047 -0.00070
Cl33 -0.00098 -0.00120 -0.00030
Cl34 -0.00241 -0.00229 -0.00011
Cl35 -0.00109 -0.00130 0.00059
Cl36 -0.00122 -0.00155 -0.00013
Co1 -0.00451 0.00035 0.00270
Co2 -0.00001 0.00564 0.00171
Cu1 -0.00094 -0.00124 0.00095
Cu2 0.05784 -0.01890 0.00689
Cu3 0.00200 0.00065 0.00016
Cu4 0.00156 -0.00013 -0.00096
Cu5 -0.00097 -0.00058 0.00117
Cu6 -0.00176 0.00050 0.00091
Cu7 -0.00079 -0.00188 -0.00625
Cu8 0.00337 -0.00076 -0.00135
Cu9 0.00184 0.00338 0.00152

Cu2 moved by 0.00569 0.01388 0.00001
B1 -0.00228 -0.00303 0.00235
B2 0.00284 0.00054 0.00281
Al1 0.00708 0.00528 -0.00002
Al2 -0.00121 -0.00112 0.00019
Al3 -0.00297 0.00139 -0.00186
P1 -0.01827 0.06825 -0.02384
P2 -0.00022 -0.00032 -0.00066
Cl1 0.00020 0.01128 0.02116
Cl2 0.00163 0.00078 0.00154
Cl3 0.00136 0.00222 0.00049
Cl4 -0.00333 0.00500 -0.00168
Cl5 -0.00014 -0.00229 -0.00079
Cl6 -0.00063 -0.00029 -0.00117
Cl7 -0.00156 0.00082 0.00160
Cl8 0.01358 0.00785 -0.01888
Cl9 -0.00167 0.00011 -0.00123
Cl10 -0.00106 -0.00308 -0.00104
Cl11 -0.00066 -0.00142 -0.00021
Cl12 0.00035 0.00111 0.00073
Cl13 0.00204 0.00039 -0.00005
Cl14 0.00100 0.00104 -0.00220
Cl15 0.00240 -0.00182 -0.00077
Cl16 0.00019 0.00034 -0.00065
Cl17 -0.00042 0.00015 0.00079
Cl18 -0.00004 -0.00040 0.00043
Cl19 0.00027 -0.00067 0.00003
Cl20 0.00052 0.00035 0.00103
Cl21 -0.00146 -0.00102 -0.00215
Cl22 0.00150 0.00269 -0.00056
Cl23 0.00129 -0.00071 0.00437
Cl24 0.00044 0.00170 0.00063
Cl25 0.00188 -0.00179 -0.00163
Cl26 0.00045 0.00087 0.00013
Cl27 0.00067 0.00202 0.00037
Cl28 0.00213 0.00166 0.00106
Cl29 0.00021 0.00042 -0.00103
Cl30 0.00009 -0.00089 -0.00164
Cl31 -0.00065 0.00035 -0.00030
Cl32 -0.00259 -0.00010 -0.00129
Cl33 -0.00107 -0.00123 -0.00058
Cl34 -0.00296 -0.00188 -0.00199
Cl35 -0.00074 -0.00136 -0.00027
Cl36 -0.00133 -0.00153 -0.00041
Co1 0.00449 -0.00161 -0.00432
Co2 -0.00388 0.00165 0.00195
Cu1 -0.00119 0.00001 0.00039
Cu2 -0.00413 -0.09522 0.02121
Cu3 0.00208 0.00028 0.00023
Cu4 0.00123 -0.00013 -0.00071
Cu5 0.00019 -0.00016 0.00153
Cu6 -0.00030 0.00056 0.00177
Cu7 -0.00123 -0.00080 0.00261
Cu8 0.00318 -0.00028 -0.00110
Cu9 0.00273 0.00408 0.00360

Cu2 moved by -0.00569 -0.01388 -0.00001
B1 -0.00152 -0.00120 0.00209
B2 0.00161 0.00025 0.00072
Al1 -0.00593 -0.00304 -0.00148
Al2 -0.00145 -0.00243 0.00000
Al3 -0.00034 0.00109 0.00066
P1 0.02161 -0.07559 0.02522
P2 -0.00050 -0.00101 -0.00052
Cl1 -0.00261 -0.01675 -0.01529
Cl2 0.00178 0.00043 -0.00293
Cl3 -0.00239 0.00352 0.00314
Cl4 0.00136 -0.00338 0.00226
Cl5 0.00066 0.00003 -0.00107
Cl6 0.00053 -0.00059 0.00004
Cl7 0.00121 0.00137 0.00084
Cl8 -0.01112 -0.00808 0.01986
Cl9 -0.00168 0.00064 -0.00136
Cl10 -0.00085 -0.00295 -0.00110
Cl11 -0.00070 -0.00139 -0.00015
Cl12 0.00062 0.00146 0.00078
Cl13 0.00218 -0.00030 -0.00057
Cl14 0.00115 0.00060 -0.00191
Cl15 0.00140 -0.00189 0.00004
Cl16 -0.00044 -0.00011 -0.00077
Cl17 -0.00046 0.00032 0.00076
Cl18 -0.00019 -0.00020 0.00019
Cl19 0.00028 -0.00092 0.00015
Cl20 0.00085 0.00059 0.00119
Cl21 -0.00037 -0.00311 -0.00290
Cl22 0.00020 0.00177 -0.00281
Cl23 -0.00606 0.00258 -0.00042
Cl24 0.00257 0.00262 0.00025
Cl25 0.00143 -0.00111 -0.00185
Cl26 -0.00069 0.00111 -0.00152
Cl27 0.00012 0.00064 0.00002
Cl28 0.00172 0.00219 0.00080
Cl29 0.00071 0.00074 0.00074
Cl30 0.00005 0.00040 -0.00169
Cl31 -0.00044 0.00050 0.00083
Cl32 -0.00255 -0.00062 -0.00032
Cl33 -0.00091 -0.00107 -0.00025
Cl34 -0.00245 -0.00234 -0.00014
Cl35 -0.00090 -0.00133 0.00050
Cl36 -0.00067 -0.00123 0.00006
Co1 -0.00276 0.00022 0.00269
Co2 0.00165 0.00586 0.00004
Cu1 -0.00105 -0.00104 0.00083
Cu2 0.00165 0.10204 -0.02224
Cu3 0.00211 0.00053 0.00022
Cu4 0.00142 -0.00012 -0.00119
Cu5 -0.00059 -0.00046 0.00130
Cu6 -0.00167 0.00044 0.00093
Cu7 -0.00082 -0.00203 -0.00459
Cu8 0.00326 -0.00079 -0.00154
Cu9 -0.00003 0.00316 0.00145

Cu2 moved by 0.00583 0.00437 0.01311
B1 -0.00361 -0.00233 0.00415
B2 0.00438 0.00073 0.00391
Al1 -0.00111 0.00074 -0.00634
Al2 -0.00166 -0.00089 0.00058
Al3 -0.00223 0.00027 -0.00166
P1 0.00726 -0.01554 0.00619
P2 -0.00039 -0.00037 -0.00069
Cl1 -0.00110 0.02359 0.02786
Cl2 0.00350 -0.00385 0.00267
Cl3 -0.00043 0.00299 0.00159
Cl4 -0.00148 0.00444 -0.00068
Cl5 0.00035 -0.00085 -0.00024
Cl6 -0.00014 -0.00070 0.00098
Cl7 0.00039 0.00127 0.00163
Cl8 -0.00542 -0.00527 0.01668
Cl9 -0.00162 -0.00017 -0.00146
Cl10 -0.00097 -0.00302 -0.00112
Cl11 -0.00040 -0.00147 -0.00045
Cl12 0.00046 0.00117 0.00061
Cl13 0.00250 -0.00049 -0.00066
Cl14 0.00112 0.00098 -0.00268
Cl15 0.00388 -0.00240 -0.00205
Cl16 0.00040 0.00026 -0.00088
Cl17 -0.00040 0.00013 0.00078
Cl18 -0.00007 -0.00035 0.00053
Cl19 0.00029 -0.00069 -0.00003
Cl20 0.00057 0.00042 0.00103
Cl21 -0.00141 -0.00116 -0.00182
Cl22 0.00249 0.00297 0.00020
Cl23 0.01533 0.00097 0.01448
Cl24 0.00031 0.00166 0.00091
Cl25 0.00175 -0.00141 -0.00174
Cl26 0.00019 0.00132 0.00048
Cl27 0.00063 0.00205 0.00033
Cl28 0.00189 0.00206 0.00099
Cl29 0.00022 0.00044 -0.00104
Cl30 0.00000 -0.00077 -0.00185
Cl31 -0.00110 0.00028 -0.00082
Cl32 -0.00279 0.00033 -0.00252
Cl33 -0.00131 -0.00154 -0.00079
Cl34 -0.00310 -0.00169 -0.00259
Cl35 -0.00109 -0.00141 -0.00024
Cl36 -0.00260 -0.00229 -0.00100
Co1 0.00455 -0.00127 -0.00658
Co2 -0.00768 0.00004 0.00639
Cu1 -0.00123 -0.00029 0.00056
Cu2 -0.02011 -0.00301 -0.06336
Cu3 0.00184 0.00040 0.00043
Cu4 0.00149 -0.00001 -0.00034
Cu5 -0.00016 -0.00036 0.00127
Cu6 -0.00035 0.00054 0.00175
Cu7 -0.00075 -0.00098 0.00298
Cu8 0.00332 -0.00027 -0.00064
Cu9 0.00557 0.00481 0.00429

Cu2 moved by -0.00583 -0.00437 -0.01311
B1 -0.00019 -0.00190 0.00030
B2 0.00006 0.00005 -0.00035
Al1 0.00227 0.00148 0.00482
Al2 -0.00099 -0.00266 -0.00041
Al3 -0.00110 0.00218 0.00048
P1 -0.00599 0.01265 -0.00695
P2 -0.00031 -0.00098 -0.00048
Cl1 -0.00137 -0.02724 -0.02022
Cl2 -0.00014 0.00498 -0.00410
Cl3 -0.00069 0.00276 0.00204
Cl4 -0.00038 -0.00228 0.00122
Cl5 0.00016 -0.00141 -0.00162
Cl6 0.00001 -0.00020 -0.00211
Cl7 -0.00075 0.00092 0.00082
Cl8 0.00748 0.00497 -0.01463
Cl9 -0.00173 0.00092 -0.00113
Cl10 -0.00095 -0.00300 -0.00102
Cl11 -0.00096 -0.00133 0.00009
Cl12 0.00051 0.00140 0.00091
Cl13 0.00173 0.00058 0.00004
Cl14 0.00103 0.00066 -0.00143
Cl15 -0.00007 -0.00131 0.00132
Cl16 -0.00066 -0.00003 -0.00053
Cl17 -0.00048 0.00034 0.00077
Cl18 -0.00017 -0.00024 0.00009
Cl19 0.00026 -0.00090 0.00021
Cl20 0.00079 0.00051 0.00118
Cl21 -0.00043 -0.00295 -0.00323
Cl22 -0.00080 0.00150 -0.00353
Cl23 -0.02186 0.00085 -0.01139
Cl24 0.00268 0.00265 -0.00004
Cl25 0.00156 -0.00148 -0.00173
Cl26 -0.00042 0.00064 -0.00187
Cl27 0.00016 0.00063 0.00005
Cl28 0.00197 0.00179 0.00086
Cl29 0.00070 0.00072 0.00073
Cl30 0.00015 0.00026 -0.00147
Cl31 0.00002 0.00055 0.00134
Cl32 -0.00235 -0.00105 0.00091
Cl33 -0.00067 -0.00075 -0.00006
Cl34 -0.00232 -0.00252 0.00043
Cl35 -0.00053 -0.00128 0.00046
Cl36 0.00061 -0.00046 0.00065
Co1 -0.00273 -0.00014 0.00490
Co2 0.00542 0.00745 -0.00439
Cu1 -0.00101 -0.00074 0.00067
Cu2 0.02193 0.00325 0.06254
Cu3 0.00234 0.00041 0.00002
Cu4 0.00115 -0.00024 -0.00157
Cu5 -0.00023 -0.00027 0.00156
Cu6 -0.00161 0.00046 0.00095
Cu7 -0.00133 -0.00183 -0.00487
Cu8 0.00311 -0.00081 -0.00201
Cu9 -0.00288 0.00245 0.00079

Cu3 moved by 0.01500 0.00000 0.00001
B1 -0.00119 -0.00438 0.00505
B2 0.00279 0.00023 0.00170
Al1 0.00097 0.00107 -0.00116
Al2 0.00702 -0.00237 -0.00764
Al3 -0.00148 -0.00296 -0.00070
P1 0.00042 -0.00170 -0.00155
P2 -0.00037 0.00030 0.00131
Cl1 -0.00151 -0.00311 0.00317
Cl2 0.00194 0.00046 0.00021
Cl3 -0.00091 0.00311 0.00220
Cl4 -0.00076 0.00125 0.00041
Cl5 0.00007 -0.00105 -0.00083
Cl6 -0.00014 -0.00046 -0.00042
Cl7 -0.00028 0.00108 0.00141
Cl8 0.00074 -0.00021 0.00114
Cl9 -0.00294 0.00157 -0.00056
Cl10 -0.00112 -0.00354 0.00074
Cl11 0.01294 0.01318 0.01313
Cl12 -0.00190 0.00073 0.00141
Cl13 0.00184 0.00075 -0.00069
Cl14 0.00087 -0.01081 -0.00397
Cl15 0.00294 -0.00251 -0.00086
Cl16 -0.00024 0.00065 -0.00101
Cl17 -0.00006 -0.00051 0.00064
Cl18 -0.00038 0.00009 -0.00050
Cl19 0.00053 -0.00087 -0.00007
Cl20 0.00044 0.00021 0.00092
Cl21 -0.00083 -0.00224 -0.00256
Cl22 0.00135 0.00237 -0.00132
Cl23 -0.00237 0.00084 0.00194
Cl24 0.00145 0.00204 0.00039
Cl25 0.00112 -0.00359 0.00848
Cl26 -0.00041 0.00163 -0.00107
Cl27 0.00119 0.00167 0.00065
Cl28 0.00129 0.00269 0.00081
Cl29 0.00050 0.00006 -0.00041
Cl30 -0.00074 -0.00033 -0.00211
Cl31 -0.00165 0.00015 0.00039
Cl32 0.04078 -0.00882 -0.02700
Cl33 -0.00124 -0.00107 -0.00041
Cl34 -0.00287 -0.00211 -0.00112
Cl35 -0.00105 -0.00128 0.00018
Cl36 -0.00113 -0.00137 -0.00016
Co1 0.00098 -0.00040 -0.00052
Co2 -0.00378 0.00646 -0.00338
Cu1 -0.00023 -0.00069 0.00037
Cu2 0.00004 0.00112 0.00006
Cu3 -0.05930 0.00913 0.01002
Cu4 0.00227 -0.00021 -0.00060
Cu5 -0.00037 -0.00001 0.00135
Cu6 -0.00158 0.00038 0.00123
Cu7 -0.00078 -0.00114 -0.00092
Cu8 0.00556 0.00079 -0.00018
Cu9 0.00158 0.00376 0.00238

Cu3 moved by -0.01500 0.00000 -0.00001
B1 -0.00264 0.00015 -0.00070
B2 0.00165 0.00056 0.00185
Al1 0.00025 0.00120 -0.00028
Al2 -0.00970 -0.00117 0.00778
Al3 -0.00184 0.00539 -0.00051
P1 0.00087 -0.00112 0.00101
P2 -0.00035 -0.00163 -0.00249
Cl1 -0.00070 -0.00250 0.00182
Cl2 0.00143 0.00072 -0.00164
Cl3 -0.00014 0.00257 0.00142
Cl4 -0.00111 0.00081 0.00011
Cl5 0.00044 -0.00121 -0.00103
Cl6 -0.00002 -0.00042 -0.00073
Cl7 -0.00010 0.00110 0.00104
Cl8 0.00106 -0.00021 0.00085
Cl9 -0.00044 -0.00081 -0.00203
Cl10 -0.00080 -0.00250 -0.00286
Cl11 -0.01580 -0.01732 -0.01422
Cl12 0.00285 0.00183 0.00012
Cl13 0.00239 -0.00068 0.00008
Cl14 0.00152 0.01256 0.00001
Cl15 0.00084 -0.00119 0.00014
Cl16 0.00000 -0.00039 -0.00040
Cl17 -0.00082 0.00096 0.00091
Cl18 0.00015 -0.00068 0.00112
Cl19 0.00003 -0.00072 0.00026
Cl20 0.00093 0.00072 0.00129
Cl21 -0.00101 -0.00188 -0.00249
Cl22 0.00033 0.00210 -0.00202
Cl23 -0.00230 0.00095 0.00210
Cl24 0.00154 0.00227 0.00048
Cl25 0.00200 0.00076 -0.01185
Cl26 0.00017 0.00034 -0.00032
Cl27 -0.00039 0.00102 -0.00026
Cl28 0.00256 0.00116 0.00105
Cl29 0.00043 0.00112 0.00011
Cl30 0.00088 -0.00018 -0.00121
Cl31 0.00058 0.00070 0.00014
Cl32 -0.04292 0.00774 0.02305
Cl33 -0.00074 -0.00124 -0.00043
Cl34 -0.00254 -0.00210 -0.00103
Cl35 -0.00058 -0.00141 0.00004
Cl36 -0.00087 -0.00139 -0.00019
Co1 0.00084 -0.00099 -0.00115
Co2 0.00158 0.00099 0.00536
Cu1 -0.00201 -0.00034 0.00084
Cu2 -0.00015 0.00124 0.00068
Cu3 0.06198 -0.00677 -0.00666
Cu4 0.00037 -0.00005 -0.00130
Cu5 -0.00002 -0.00060 0.00149
Cu6 -0.00038 0.00060 0.00147
Cu7 -0.00128 -0.00167 -0.00102
Cu8 0.00087 -0.00188 -0.00247
Cu9 0.00113 0.00348 0.00268

Cu3 moved by 0.00569 0.01388 0.00001
B1 -0.00612 0.00224 -0.00952
B2 0.00206 0.00116 0.00171
Al1 0.00080 0.00210 -0.00038
Al2 0.00697 -0.00391 -0.00782
Al3 -0.00332 0.00383 -0.00151
P1 0.00040 -0.00178 -0.00067
P2 0.00006 0.00036 0.00019
Cl1 -0.00142 -0.00287 0.00284
Cl2 0.00178 0.00059 -0.00044
Cl3 -0.00058 0.00280 0.00192
Cl4 -0.00072 0.00133 0.00031
Cl5 0.00024 -0.00151 -0.00086
Cl6 -0.00012 -0.00053 -0.00061
Cl7 -0.00043 0.00073 0.00113
Cl8 0.00086 -0.00045 0.00075
Cl9 -0.00242 0.00219 -0.00069
Cl10 -0.00168 -0.00352 0.00054
Cl11 0.01333 0.01107 0.01285
Cl12 -0.00171 0.00082 0.00149
Cl13 0.00286 -0.00254 0.00157
Cl14 -0.00914 0.02821 0.00863
Cl15 0.00149 -0.00145 0.00109
Cl16 0.00170 0.00103 0.00061
Cl17 -0.00017 -0.00048 0.00073
Cl18 -0.00018 0.00006 -0.00010
Cl19 0.00014 -0.00088 0.00014
Cl20 0.00042 0.00027 0.00082
Cl21 -0.00093 -0.00229 -0.00236
Cl22 0.00110 0.00268 -0.00166
Cl23 -0.00240 0.00080 0.00192
Cl24 0.00128 0.00211 0.00014
Cl25 -0.00143 0.00032 -0.01068
Cl26 0.00005 0.00057 -0.00030
Cl27 0.00051 0.00042 0.00044
Cl28 0.00230 0.00172 0.00067
Cl29 -0.00010 0.00041 -0.00033
Cl30 -0.00003 0.00011 -0.00196
Cl31 -0.00075 0.00051 0.00028
Cl32 0.00873 -0.00609 -0.00801
Cl33 -0.00093 -0.00177 -0.00049
Cl34 -0.00270 -0.00233 -0.00098
Cl35 -0.00064 -0.00148 0.00006
Cl36 -0.00103 -0.00150 -0.00017
Co1 0.00110 -0.00043 -0.00056
Co2 -0.00154 0.00374 -0.00127
Cu1 -0.00074 -0.00062 0.00024
Cu2 -0.00025 0.00113 0.00035
Cu3 -0.01214 -0.03879 0.00672
Cu4 0.00117 -0.00028 -0.00058
Cu5 0.00013 0.00030 0.00117
Cu6 -0.00056 -0.00015 0.00167
Cu7 -0.00077 -0.00110 -0.00078
Cu8 0.00406 -0.00048 -0.00079
Cu9 0.00142 0.00367 0.00254

Cu3 moved by -0.00569 -0.01388 -0.00001
B1 0.00232 -0.00644 0.01401
B2 0.00240 -0.00038 0.00184
Al1 0.00041 0.00017 -0.00108
Al2 -0.00960 0.00038 0.00796
Al3 0.00001 -0.00137 0.00032
P1 0.00090 -0.00106 0.00010
P2 -0.00077 -0.00169 -0.00135
Cl1 -0.00080 -0.00275 0.00219
Cl2 0.00159 0.00060 -0.00098
Cl3 -0.00049 0.00289 0.00171
Cl4 -0.00116 0.00074 0.00021
Cl5 0.00028 -0.00075 -0.00100
Cl6 -0.00004 -0.00035 -0.00053
Cl7 0.00005 0.00146 0.00132
Cl8 0.00093 0.00003 0.00125
Cl9 -0.00095 -0.00143 -0.00190
Cl10 -0.00023 -0.00251 -0.00265
Cl11 -0.01647 -0.01487 -0.01402
Cl12 0.00265 0.00174 0.00003
Cl13 0.00135 0.00266 -0.00221
Cl14 0.01030 -0.02439 -0.01239
Cl15 0.00234 -0.00225 -0.00187
Cl16 -0.00197 -0.00079 -0.00204
Cl17 -0.00071 0.00094 0.00083
Cl18 -0.00005 -0.00065 0.00072
Cl19 0.00041 -0.00071 0.00004
Cl20 0.00095 0.00066 0.00140
Cl21 -0.00091 -0.00184 -0.00268
Cl22 0.00061 0.00180 -0.00166
Cl23 -0.00228 0.00098 0.00213
Cl24 0.00172 0.00221 0.00075
Cl25 0.00490 -0.00307 0.00721
Cl26 -0.00028 0.00139 -0.00109
Cl27 0.00028 0.00226 -0.00004
Cl28 0.00156 0.00212 0.00118
Cl29 0.00104 0.00076 0.00002
Cl30 0.00018 -0.00062 -0.00136
Cl31 -0.00035 0.00034 0.00025
Cl32 -0.01403 0.00507 0.00655
Cl33 -0.00106 -0.00053 -0.00036
Cl34 -0.00272 -0.00188 -0.00117
Cl35 -0.00099 -0.00121 0.00016
Cl36 -0.00098 -0.00127 -0.00018
Co1 0.00070 -0.00095 -0.00112
Co2 -0.00077 0.00379 0.00318
Cu1 -0.00150 -0.00041 0.00097
Cu2 0.00014 0.00122 0.00038
Cu3 0.01912 0.03845 -0.00590
Cu4 0.00149 0.00003 -0.00132
Cu5 -0.00053 -0.00091 0.00166
Cu6 -0.00142 0.00113 0.00102
Cu7 -0.00129 -0.00171 -0.00117
Cu8 0.00240 -0.00059 -0.00184
Cu9 0.00130 0.00357 0.00252

Cu3 moved by 0.00583 0.00437 0.01311
B1 -0.00373 -0.00297 -0.00311
B2 0.00213 0.00095 0.00179
Al1 0.00083 0.00122 -0.00057
Al2 0.00611 -0.00321 -0.00915
Al3 0.00099 -0.00926 -0.00375
P1 -0.00024 -0.00147 0.00039
P2 -0.00017 0.00078 0.00182
Cl1 -0.00091 -0.00264 0.00211
Cl2 0.00164 0.00068 -0.00113
Cl3 0.00024 0.00276 0.00153
Cl4 -0.00078 0.00118 0.00026
Cl5 0.00014 -0.00115 -0.00086
Cl6 -0.00010 -0.00043 -0.00073
Cl7 -0.00019 0.00101 0.00123
Cl8 0.00082 -0.00021 0.00092
Cl9 -0.00261 0.00155 -0.00046
Cl10 -0.00072 -0.00350 0.00085
Cl11 0.01066 0.01042 0.01189
Cl12 -0.00191 0.00081 0.00167
Cl13 0.00257 -0.00096 0.00073
Cl14 -0.00203 0.00986 0.00345
Cl15 0.00204 -0.00255 0.00016
Cl16 0.00069 0.00064 -0.00017
Cl17 -0.00014 -0.00054 0.00068
Cl18 -0.00033 0.00000 -0.00052
Cl19 0.00082 -0.00087 -0.00029
Cl20 0.00008 -0.00001 0.00085
Cl21 -0.00088 -0.00202 -0.00259
Cl22 0.00093 0.00282 -0.00176
Cl23 -0.00241 0.00093 0.00199
Cl24 0.00110 0.00185 0.00018
Cl25 0.00578 -0.00595 0.02428
Cl26 -0.00100 0.00313 -0.00161
Cl27 0.00132 0.00258 0.00095
Cl28 0.00056 0.00280 0.00172
Cl29 0.00050 0.00090 -0.00014
Cl30 -0.00057 -0.00038 -0.00139
Cl31 -0.00026 0.00068 0.00017
Cl32 -0.00809 -0.00015 -0.00142
Cl33 -0.00092 -0.00157 -0.00042
Cl34 -0.00273 -0.00214 -0.00103
Cl35 -0.00071 -0.00143 0.00003
Cl36 -0.00104 -0.00147 -0.00020
Co1 0.00132 -0.00072 -0.00025
Co2 -0.00031 0.00262 0.00166
Cu1 -0.00037 -0.00057 0.00023
Cu2 -0.00003 0.00113 0.00046
Cu3 -0.01124 -0.00576 -0.03183
Cu4 0.00146 -0.00040 -0.00086
Cu5 -0.00036 -0.00014 0.00141
Cu6 -0.00123 0.00004 0.00113
Cu7 -0.00093 -0.00156 -0.00108
Cu8 0.00282 -0.00086 -0.00195
Cu9 0.00141 0.00356 0.00274

Cu3 moved by -0.00583 -0.00437 -0.01311
B1 -0.00007 -0.00126 0.00754
B2 0.00233 -0.00016 0.00176
Al1 0.00039 0.00105 -0.00089
Al2 -0.00878 -0.00029 0.00934
Al3 -0.00432 0.01175 0.00256
P1 0.00156 -0.00137 -0.00096
P2 -0.00054 -0.00211 -0.00300
Cl1 -0.00131 -0.00298 0.00292
Cl2 0.00173 0.00050 -0.00028
Cl3 -0.00131 0.00293 0.00209
Cl4 -0.00110 0.00089 0.00026
Cl5 0.00037 -0.00111 -0.00100
Cl6 -0.00006 -0.00046 -0.00042
Cl7 -0.00019 0.00117 0.00122
Cl8 0.00097 -0.00021 0.00108
Cl9 -0.00076 -0.00079 -0.00213
Cl10 -0.00120 -0.00253 -0.00297
Cl11 -0.01345 -0.01419 -0.01270
Cl12 0.00287 0.00175 -0.00015
Cl13 0.00165 0.00103 -0.00135
Cl14 0.00416 -0.00817 -0.00765
Cl15 0.00177 -0.00116 -0.00092
Cl16 -0.00095 -0.00040 -0.00126
Cl17 -0.00074 0.00100 0.00087
Cl18 0.00011 -0.00059 0.00115
Cl19 -0.00027 -0.00072 0.00048
Cl20 0.00128 0.00094 0.00137
Cl21 -0.00096 -0.00210 -0.00245
Cl22 0.00078 0.00166 -0.00159
Cl23 -0.00227 0.00085 0.00205
Cl24 0.00190 0.00247 0.00070
Cl25 -0.00204 0.00213 -0.02607
Cl26 0.00077 -0.00118 0.00024
Cl27 -0.00054 0.00008 -0.00057
Cl28 0.00332 0.00104 0.00011
Cl29 0.00043 0.00027 -0.00017
Cl30 0.00072 -0.00012 -0.00194
Cl31 -0.00084 0.00017 0.00036
Cl32 0.00272 -0.00042 0.00004
Cl33 -0.00106 -0.00073 -0.00042
Cl34 -0.00268 -0.00208 -0.00112
Cl35 -0.00093 -0.00126 0.00019
Cl36 -0.00097 -0.00129 -0.00015
Co1 0.00048 -0.00067 -0.00144
Co2 -0.00198 0.00487 0.00023
Cu1 -0.00187 -0.00046 0.00099
Cu2 -0.00008 0.00124 0.00026
Cu3 0.01672 0.00823 0.03103
Cu4 0.00119 0.00015 -0.00104
Cu5 -0.00003 -0.00047 0.00142
Cu6 -0.00075 0.00092 0.00157
Cu7 -0.00112 -0.00124 -0.00086
Cu8 0.00363 -0.00021 -0.00068
Cu9 0.00130 0.00369 0.00231

Cu4 moved by 0.01500 0.00000 0.00001
B1 0.00832 0.00509 0.00704
B2 0.00181 -0.00076 0.00479
Al1 0.00080 0.00120 0.00036
Al2 -0.00127 -0.00702 -0.00074
Al3 -0.00128 0.00081 -0.00094
P1 0.00074 -0.00086 0.00167
P2 0.00026 -0.00002 -0.00087
Cl1 -0.00195 -0.00292 0.00242
Cl2 0.00146 0.00081 -0.00193
Cl3 -0.00008 0.00260 0.00145
Cl4 -0.00126 0.00065 -0.00023
Cl5 0.00030 -0.00125 -0.00106
Cl6 -0.00017 -0.00026 -0.00141
Cl7 -0.00004 0.00111 0.00094
Cl8 0.00076 -0.00031 0.00065
Cl9 0.00037 -0.00148 0.00683
Cl10 -0.00129 -0.00208 -0.00149
Cl11 -0.00102 -0.00053 -0.00027
Cl12 0.00131 0.00181 0.00117
Cl13 0.00116 -0.00231 -0.00082
Cl14 -0.00086 0.00109 -0.00371
Cl15 -0.00182 -0.00221 0.00071
Cl16 0.00124 -0.00417 -0.00890
Cl17 -0.00104 0.00029 0.00093
Cl18 0.00005 -0.00058 0.00068
Cl19 0.00033 -0.00089 -0.00007
Cl20 0.00029 0.00031 0.00094
Cl21 -0.00098 -0.00182 -0.00207
Cl22 0.00050 0.00245 -0.00140
Cl23 -0.00224 0.00071 0.00153
Cl24 0.00147 0.00227 0.00056
Cl25 0.00143 -0.00111 -0.00175
Cl26 -0.00020 0.00105 -0.00066
Cl27 0.00026 0.00168 0.00040
Cl28 0.00183 0.00204 0.00109
Cl29 0.00323 -0.00020 0.00018
Cl30 0.00053 0.00009 -0.00197
Cl31 0.01503 0.02501 0.01579
Cl32 -0.00415 -0.00034 -0.00137
Cl33 -0.00118 -0.00057 -0.00077
Cl34 -0.00625 -0.00912 -0.00264
Cl35 0.00041 -0.00169 -0.00073
Cl36 -0.00071 -0.00115 -0.00045
Co1 0.00113 -0.00130 -0.00166
Co2 0.00084 0.00232 0.00081
Cu1 -0.00128 -0.00038 0.00062
Cu2 -0.00029 0.00118 0.00067
Cu3 0.00304 -0.00016 0.00015
Cu4 -0.02863 -0.00684 -0.01368
Cu5 -0.00009 -0.00048 0.00112
Cu6 0.00005 0.00020 0.00128
Cu7 0.00272 -0.00281 -0.00481
Cu8 0.00464 -0.00127 -0.00359
Cu9 0.00174 0.00214 0.00523

Cu4 moved by -0.01500 0.00000 -0.00001
B1 -0.01207 -0.00935 -0.00264
B2 0.00264 0.00155 -0.00127
Al1 0.00041 0.00107 -0.00181
Al2 -0.00142 0.00362 0.00095
Al3 -0.00205 0.00167 -0.00025
P1 0.00057 -0.00198 -0.00224
P2 -0.00098 -0.00131 -0.00031
Cl1 -0.00027 -0.00270 0.00260
Cl2 0.00191 0.00037 0.00051
Cl3 -0.00098 0.00309 0.00218
Cl4 -0.00062 0.00142 0.00075
Cl5 0.00021 -0.00100 -0.00080
Cl6 0.00001 -0.00063 0.00026
Cl7 -0.00034 0.00107 0.00151
Cl8 0.00104 -0.00011 0.00135
Cl9 -0.00372 0.00196 -0.00910
Cl10 -0.00061 -0.00397 -0.00063
Cl11 -0.00032 -0.00228 -0.00011
Cl12 -0.00036 0.00073 0.00035
Cl13 0.00306 0.00241 0.00020
Cl14 0.00301 0.00055 -0.00039
Cl15 0.00564 -0.00150 -0.00146
Cl16 -0.00074 0.00438 0.00698
Cl17 0.00016 0.00016 0.00062
Cl18 -0.00028 -0.00001 -0.00006
Cl19 0.00022 -0.00070 0.00025
Cl20 0.00108 0.00063 0.00128
Cl21 -0.00086 -0.00231 -0.00297
Cl22 0.00120 0.00202 -0.00194
Cl23 -0.00243 0.00107 0.00249
Cl24 0.00153 0.00204 0.00031
Cl25 0.00188 -0.00180 -0.00173
Cl26 -0.00004 0.00090 -0.00073
Cl27 0.00054 0.00099 -0.00002
Cl28 0.00203 0.00181 0.00076
Cl29 -0.00239 0.00139 -0.00047
Cl30 -0.00040 -0.00059 -0.00134
Cl31 -0.01678 -0.02536 -0.01604
Cl32 -0.00098 -0.00037 -0.00024
Cl33 -0.00080 -0.00174 -0.00007
Cl34 0.00092 0.00455 0.00063
Cl35 -0.00205 -0.00100 0.00097
Cl36 -0.00129 -0.00158 0.00010
Co1 0.00067 -0.00009 0.00000
Co2 -0.00312 0.00518 0.00119
Cu1 -0.00096 -0.00065 0.00060
Cu2 0.00019 0.00119 0.00006
Cu3 0.00114 0.00097 0.00030
Cu4 0.03157 0.00807 0.01231
Cu5 -0.00031 -0.00013 0.00172
Cu6 -0.00203 0.00080 0.00142
Cu7 -0.00508 0.00032 0.00316
Cu8 0.00167 0.00011 0.00097
Cu9 0.00097 0.00510 -0.00017

Cu4 moved by 0.00569 0.01388 0.00001
B1 0.00270 -0.00072 0.00352
B2 -0.00040 0.00342 -0.00774
Al1 0.00105 0.00121 0.00004
Al2 -0.00317 0.00129 -0.00084
Al3 -0.00160 0.00199 -0.00013
P1 0.00109 -0.00167 0.00049
P2 -0.00050 0.00059 -0.00073
Cl1 -0.00161 -0.00273 0.00230
Cl2 0.00152 0.00081 -0.00153
Cl3 -0.00050 0.00288 0.00184
Cl4 -0.00124 0.00081 0.00011
Cl5 0.00021 -0.00123 -0.00092
Cl6 -0.00020 -0.00016 -0.00139
Cl7 -0.00012 0.00102 0.00104
Cl8 0.00067 -0.00034 0.00069
Cl9 -0.00759 0.00380 -0.01296
Cl10 -0.00067 -0.00354 -0.00069
Cl11 -0.00002 -0.00163 -0.00052
Cl12 0.00054 0.00023 0.00112
Cl13 0.00126 -0.00023 -0.00037
Cl14 0.00033 0.00133 -0.00311
Cl15 0.00036 -0.00174 0.00023
Cl16 -0.00065 -0.00198 -0.00221
Cl17 -0.00064 -0.00014 0.00099
Cl18 -0.00006 -0.00055 0.00069
Cl19 0.00046 -0.00090 -0.00021
Cl20 0.00052 0.00027 0.00094
Cl21 -0.00090 -0.00193 -0.00234
Cl22 0.00065 0.00230 -0.00164
Cl23 -0.00252 0.00127 0.00235
Cl24 0.00156 0.00230 0.00048
Cl25 0.00167 -0.00167 -0.00174
Cl26 -0.00016 0.00092 -0.00085
Cl27 0.00055 0.00101 -0.00010
Cl28 0.00172 0.00156 0.00073
Cl29 0.00116 0.00116 -0.00007
Cl30 -0.00008 0.00016 -0.00185
Cl31 0.02749 0.03265 0.02588
Cl32 -0.00376 -0.00035 -0.00113
Cl33 -0.00002 -0.00301 0.00124
Cl34 -0.00740 0.05152 0.00033
Cl35 -0.00082 -0.00168 0.00093
Cl36 0.00047 -0.00064 0.00070
Co1 0.00090 -0.00100 -0.00106
Co2 0.00002 0.00291 0.00116
Cu1 -0.00068 -0.00010 0.00045
Cu2 -0.00014 0.00117 0.00061
Cu3 0.00238 0.00006 -0.00002
Cu4 -0.01552 -0.08687 -0.01182
Cu5 -0.00048 -0.00011 0.00143
Cu6 -0.00078 -0.00005 0.00137
Cu7 -0.00413 -0.00363 0.00252
Cu8 0.00512 -0.00167 -0.00394
Cu9 0.00191 0.00163 0.00571

Cu4 moved by -0.00569 -0.01388 -0.00001
B1 -0.00645 -0.00352 0.00090
B2 0.00488 -0.00263 0.01138
Al1 0.00017 0.00106 -0.00148
Al2 0.00053 -0.00490 0.00099
Al3 -0.00173 0.00047 -0.00108
P1 0.00022 -0.00116 -0.00102
P2 -0.00021 -0.00193 -0.00046
Cl1 -0.00062 -0.00290 0.00270
Cl2 0.00184 0.00038 0.00009
Cl3 -0.00055 0.00280 0.00178
Cl4 -0.00064 0.00126 0.00041
Cl5 0.00031 -0.00102 -0.00095
Cl6 0.00004 -0.00072 0.00022
Cl7 -0.00025 0.00116 0.00141
Cl8 0.00112 -0.00007 0.00130
Cl9 0.00444 -0.00284 0.01055
Cl10 -0.00125 -0.00246 -0.00146
Cl11 -0.00134 -0.00118 0.00017
Cl12 0.00044 0.00236 0.00041
Cl13 0.00297 0.00032 -0.00025
Cl14 0.00182 0.00031 -0.00100
Cl15 0.00344 -0.00197 -0.00096
Cl16 0.00043 0.00218 0.00082
Cl17 -0.00024 0.00060 0.00057
Cl18 -0.00017 -0.00004 -0.00007
Cl19 0.00009 -0.00069 0.00040
Cl20 0.00084 0.00066 0.00128
Cl21 -0.00094 -0.00219 -0.00270
Cl22 0.00105 0.00217 -0.00170
Cl23 -0.00216 0.00050 0.00168
Cl24 0.00144 0.00201 0.00039
Cl25 0.00164 -0.00123 -0.00173
Cl26 -0.00007 0.00104 -0.00054
Cl27 0.00024 0.00167 0.00049
Cl28 0.00214 0.00229 0.00112
Cl29 -0.00023 0.00000 -0.00020
Cl30 0.00021 -0.00066 -0.00145
Cl31 -0.03078 -0.03373 -0.02741
Cl32 -0.00138 -0.00036 -0.00049
Cl33 -0.00198 0.00074 -0.00211
Cl34 0.00102 -0.05144 -0.00258
Cl35 -0.00079 -0.00100 -0.00075
Cl36 -0.00251 -0.00213 -0.00108
Co1 0.00090 -0.00039 -0.00060
Co2 -0.00228 0.00458 0.00083
Cu1 -0.00157 -0.00093 0.00077
Cu2 0.00003 0.00119 0.00013
Cu3 0.00181 0.00074 0.00047
Cu4 0.02111 0.08403 0.01188
Cu5 0.00009 -0.00051 0.00140
Cu6 -0.00118 0.00105 0.00133
Cu7 0.00205 0.00089 -0.00448
Cu8 0.00124 0.00054 0.00131
Cu9 0.00079 0.00560 -0.00063

Cu4 moved by 0.00583 0.00437 0.01311
B1 -0.00226 -0.00379 -0.00078
B2 0.00127 -0.00141 -0.00268
Al1 0.00129 0.00067 0.00096
Al2 0.00016 -0.01345 -0.00461
Al3 -0.00124 0.00121 -0.00035
P1 0.00090 -0.00038 0.00255
P2 -0.00045 0.00016 -0.00062
Cl1 -0.00165 -0.00310 0.00199
Cl2 0.00136 0.00091 -0.00241
Cl3 -0.00009 0.00252 0.00115
Cl4 -0.00146 0.00034 -0.00034
Cl5 0.00018 -0.00096 -0.00114
Cl6 -0.00035 0.00004 -0.00188
Cl7 0.00001 0.00127 0.00087
Cl8 0.00040 -0.00044 0.00047
Cl9 0.00109 0.00115 0.01405
Cl10 -0.00183 -0.00049 -0.00210
Cl11 -0.00174 -0.00059 0.00092
Cl12 0.00148 0.00240 0.00169
Cl13 0.00205 0.00038 -0.00002
Cl14 0.00100 0.00070 -0.00125
Cl15 0.00209 -0.00148 -0.00004
Cl16 -0.00066 0.00176 0.00219
Cl17 -0.00062 0.00008 0.00096
Cl18 -0.00007 -0.00052 0.00043
Cl19 0.00039 -0.00092 -0.00002
Cl20 0.00058 0.00028 0.00112
Cl21 -0.00098 -0.00176 -0.00271
Cl22 0.00066 0.00210 -0.00179
Cl23 -0.00250 0.00131 0.00329
Cl24 0.00159 0.00217 0.00034
Cl25 0.00153 -0.00141 -0.00170
Cl26 -0.00020 0.00103 -0.00092
Cl27 0.00019 0.00133 0.00014
Cl28 0.00189 0.00194 0.00095
Cl29 0.00059 0.00103 0.00018
Cl30 0.00037 -0.00018 -0.00133
Cl31 0.02214 0.03272 0.02046
Cl32 -0.00362 -0.00046 -0.00065
Cl33 -0.00040 -0.00189 0.00070
Cl34 -0.00544 0.01042 0.00017
Cl35 -0.00067 -0.00109 0.00025
Cl36 -0.00031 -0.00110 0.00016
Co1 0.00090 -0.00090 -0.00058
Co2 -0.00036 0.00377 0.00092
Cu1 -0.00118 -0.00051 0.00067
Cu2 -0.00014 0.00140 0.00106
Cu3 0.00274 0.00037 0.00001
Cu4 -0.02303 -0.03388 -0.03479
Cu5 -0.00006 -0.00097 0.00148
Cu6 -0.00100 0.00034 0.00122
Cu7 -0.00198 -0.00190 0.00069
Cu8 0.00591 -0.00153 -0.00481
Cu9 0.00156 0.00128 0.00548

Cu4 moved by -0.00583 -0.00437 -0.01311
B1 -0.00155 -0.00048 0.00518
B2 0.00316 0.00220 0.00608
Al1 -0.00007 0.00160 -0.00240
Al2 -0.00283 0.00990 0.00473
Al3 -0.00209 0.00127 -0.00084
P1 0.00042 -0.00246 -0.00310
P2 -0.00027 -0.00147 -0.00056
Cl1 -0.00056 -0.00252 0.00301
Cl2 0.00200 0.00028 0.00098
Cl3 -0.00096 0.00316 0.00248
Cl4 -0.00042 0.00172 0.00086
Cl5 0.00033 -0.00130 -0.00072
Cl6 0.00020 -0.00093 0.00071
Cl7 -0.00038 0.00091 0.00157
Cl8 0.00139 0.00003 0.00153
Cl9 -0.00400 -0.00112 -0.01561
Cl10 -0.00009 -0.00552 -0.00004
Cl11 0.00039 -0.00222 -0.00129
Cl12 -0.00051 0.00015 -0.00016
Cl13 0.00218 -0.00027 -0.00060
Cl14 0.00116 0.00094 -0.00285
Cl15 0.00173 -0.00223 -0.00069
Cl16 0.00045 -0.00147 -0.00355
Cl17 -0.00026 0.00038 0.00060
Cl18 -0.00016 -0.00008 0.00019
Cl19 0.00017 -0.00067 0.00020
Cl20 0.00079 0.00064 0.00109
Cl21 -0.00086 -0.00236 -0.00233
Cl22 0.00104 0.00237 -0.00155
Cl23 -0.00218 0.00047 0.00078
Cl24 0.00142 0.00214 0.00053
Cl25 0.00178 -0.00150 -0.00178
Cl26 -0.00004 0.00093 -0.00047
Cl27 0.00061 0.00135 0.00024
Cl28 0.00197 0.00191 0.00090
Cl29 0.00035 0.00014 -0.00046
Cl30 -0.00023 -0.00032 -0.00198
Cl31 -0.02539 -0.03438 -0.02127
Cl32 -0.00152 -0.00025 -0.00097
Cl33 -0.00156 -0.00045 -0.00152
Cl34 0.00001 -0.01484 -0.00235
Cl35 -0.00098 -0.00159 -0.00001
Cl36 -0.00171 -0.00159 -0.00052
Co1 0.00091 -0.00049 -0.00109
Co2 -0.00191 0.00371 0.00108
Cu1 -0.00106 -0.00052 0.00055
Cu2 0.00003 0.00096 -0.00032
Cu3 0.00144 0.00044 0.00044
Cu4 0.02745 0.03694 0.03328
Cu5 -0.00033 0.00036 0.00135
Cu6 -0.00097 0.00065 0.00149
Cu7 -0.00017 -0.00085 -0.00259
Cu8 0.00053 0.00042 0.00213
Cu9 0.00118 0.00596 -0.00037

Cu5 moved by 0.01500 0.00000 0.00001
B1 -0.00190 -0.00118 0.00318
B2 0.00246 -0.00063 0.00107
Al1 0.00914 0.00062 -0.00822
Al2 -0.00109 -0.00363 0.00409
Al3 0.00663 0.00768 0.00275
P1 0.00075 -0.00176 -0.00073
P2 -0.00026 -0.00019 -0.00032
Cl1 -0.00140 -0.00276 0.00262
Cl2 0.00176 0.00059 -0.00047
Cl3 -0.00077 0.00316 0.00206
Cl4 -0.00090 0.00112 0.00031
Cl5 -0.00116 -0.00003 -0.00024
Cl6 -0.00056 -0.00078 0.00114
Cl7 0.01457 0.01365 0.01636
Cl8 -0.00124 -0.00097 0.00158
Cl9 -0.00197 0.00118 -0.00176
Cl10 -0.00099 -0.00949 -0.00362
Cl11 0.00007 -0.00163 -0.00084
Cl12 -0.00002 0.00183 0.00018
Cl13 0.00209 -0.00065 -0.00074
Cl14 0.00108 0.00064 -0.00231
Cl15 0.00212 -0.00200 -0.00064
Cl16 -0.00040 -0.00019 -0.00109
Cl17 -0.00047 0.00001 0.00071
Cl18 -0.00059 -0.00049 0.00034
Cl19 0.00042 -0.00084 -0.00008
Cl20 0.00049 0.00056 0.00108
Cl21 -0.00234 -0.00434 0.01102
Cl22 0.00060 0.00239 -0.00196
Cl23 -0.00241 0.00132 0.00194
Cl24 0.00208 0.00205 0.00100
Cl25 0.00167 -0.00318 -0.00204
Cl26 -0.00098 0.00040 -0.00169
Cl27 0.01366 -0.00090 -0.02283
Cl28 -0.00033 0.00137 0.00121
Cl29 0.00076 0.00075 -0.00031
Cl30 -0.00012 -0.00022 -0.00174
Cl31 -0.00066 0.00056 0.00043
Cl32 -0.00259 -0.00047 -0.00075
Cl33 -0.00124 -0.00052 0.00006
Cl34 -0.00287 -0.00182 -0.00079
Cl35 -0.00120 -0.00106 0.00044
Cl36 -0.00085 -0.00114 0.00002
Co1 0.00099 -0.00331 -0.00131
Co2 -0.00089 0.00392 0.00101
Cu1 -0.00021 -0.00055 0.00098
Cu2 0.00073 0.00128 0.00002
Cu3 0.00192 0.00083 -0.00003
Cu4 0.00143 -0.00048 -0.00072
Cu5 -0.03761 -0.00192 -0.00148
Cu6 -0.00149 0.00115 0.00140
Cu7 -0.00088 -0.00280 -0.00116
Cu8 0.00330 -0.00062 -0.00130
Cu9 0.00166 0.00348 0.00220

Cu5 moved by -0.01500 0.00000 -0.00001
B1 -0.00191 -0.00306 0.00127
B2 0.00199 0.00142 0.00248
Al1 -0.00790 0.00163 0.00669
Al2 -0.00158 0.00009 -0.00390
Al3 -0.00993 -0.00521 -0.00399
P1 0.00056 -0.00107 0.00017
P2 -0.00044 -0.00115 -0.00085
Cl1 -0.00083 -0.00286 0.00240
Cl2 0.00161 0.00059 -0.00095
Cl3 -0.00028 0.00253 0.00157
Cl4 -0.00098 0.00095 0.00021
Cl5 0.00165 -0.00221 -0.00161
Cl6 0.00039 -0.00012 -0.00225
Cl7 -0.01661 -0.01266 -0.01478
Cl8 0.00300 0.00053 0.00043
Cl9 -0.00137 -0.00045 -0.00084
Cl10 -0.00082 0.00369 0.00155
Cl11 -0.00143 -0.00117 0.00048
Cl12 0.00099 0.00074 0.00134
Cl13 0.00214 0.00073 0.00012
Cl14 0.00107 0.00100 -0.00180
Cl15 0.00168 -0.00172 -0.00010
Cl16 0.00014 0.00042 -0.00033
Cl17 -0.00042 0.00045 0.00084
Cl18 0.00036 -0.00010 0.00029
Cl19 0.00013 -0.00075 0.00026
Cl20 0.00088 0.00038 0.00113
Cl21 0.00016 0.00043 -0.01625
Cl22 0.00108 0.00209 -0.00139
Cl23 -0.00227 0.00045 0.00213
Cl24 0.00094 0.00228 -0.00011
Cl25 0.00164 0.00029 -0.00143
Cl26 0.00080 0.00156 0.00033
Cl27 -0.01171 0.00368 0.02170
Cl28 0.00421 0.00249 0.00065
Cl29 0.00016 0.00041 0.00001
Cl30 0.00026 -0.00028 -0.00158
Cl31 -0.00043 0.00028 0.00010
Cl32 -0.00256 -0.00025 -0.00088
Cl33 -0.00074 -0.00178 -0.00090
Cl34 -0.00255 -0.00238 -0.00136
Cl35 -0.00043 -0.00163 -0.00022
Cl36 -0.00115 -0.00162 -0.00037
Co1 0.00084 0.00182 -0.00039
Co2 -0.00137 0.00356 0.00100
Cu1 -0.00204 -0.00048 0.00024
Cu2 -0.00082 0.00107 0.00071
Cu3 0.00227 -0.00003 0.00048
Cu4 0.00121 0.00023 -0.00117
Cu5 0.03786 0.00204 0.00685
Cu6 -0.00049 -0.00016 0.00129
Cu7 -0.00118 0.00000 -0.00079
Cu8 0.00314 -0.00046 -0.00133
Cu9 0.00106 0.00377 0.00286

Cu5 moved by 0.00569 0.01388 0.00001
B1 -0.00174 -0.00119 0.00233
B2 0.00206 -0.00010 0.00149
Al1 0.00918 -0.00102 -0.00867
Al2 -0.00501 0.00153 -0.00959
Al3 0.00177 0.00206 -0.00029
P1 0.00043 0.00039 0.00024
P2 0.00012 -0.00054 -0.00030
Cl1 -0.00122 -0.00292 0.00254
Cl2 0.00169 0.00045 -0.00084
Cl3 -0.00009 0.00238 0.00153
Cl4 -0.00129 0.00003 0.00001
Cl5 -0.00051 0.00062 -0.00034
Cl6 -0.00094 -0.00067 0.00106
Cl7 0.01157 0.01147 0.01655
Cl8 -0.00135 -0.00102 0.00175
Cl9 -0.00085 -0.00155 -0.00016
Cl10 -0.00598 0.01260 0.00665
Cl11 -0.00102 -0.00207 0.00129
Cl12 0.00179 0.00191 0.00178
Cl13 0.00205 -0.00061 -0.00065
Cl14 0.00112 0.00050 -0.00198
Cl15 0.00200 -0.00204 -0.00023
Cl16 -0.00053 -0.00019 -0.00073
Cl17 -0.00050 0.00025 0.00067
Cl18 -0.00052 -0.00041 0.00026
Cl19 0.00023 -0.00081 0.00002
Cl20 0.00059 0.00019 0.00129
Cl21 -0.00527 -0.00126 -0.01408
Cl22 0.00100 0.00209 -0.00126
Cl23 -0.00269 0.00110 0.00175
Cl24 0.00219 0.00218 0.00040
Cl25 0.00098 -0.00188 -0.00167
Cl26 -0.00018 0.00115 -0.00119
Cl27 0.00912 0.00060 -0.00952
Cl28 0.00139 0.00188 0.00107
Cl29 0.00081 0.00041 -0.00009
Cl30 0.00017 -0.00054 -0.00160
Cl31 -0.00051 0.00037 0.00060
Cl32 -0.00261 -0.00060 -0.00063
Cl33 -0.00106 -0.00086 -0.00026
Cl34 -0.00271 -0.00188 -0.00096
Cl35 -0.00074 -0.00134 0.00016
Cl36 -0.00085 -0.00122 -0.00004
Co1 -0.00025 0.00070 -0.00109
Co2 -0.00133 0.00416 0.00068
Cu1 -0.00107 -0.00056 0.00092
Cu2 0.00050 0.00127 0.00006
Cu3 0.00229 0.00106 0.00002
Cu4 0.00120 0.00000 -0.00158
Cu5 -0.01550 -0.02812 0.01180
Cu6 -0.00166 0.00075 0.00121
Cu7 -0.00107 -0.00189 -0.00100
Cu8 0.00315 -0.00032 -0.00140
Cu9 0.00164 0.00354 0.00204

Cu5 moved by -0.00569 -0.01388 -0.00001
B1 -0.00206 -0.00305 0.00213
B2 0.00240 0.00089 0.00206
Al1 -0.00796 0.00328 0.00722
Al2 0.00236 -0.00505 0.00978
Al3 -0.00510 0.00040 -0.00094
P1 0.00087 -0.00323 -0.00080
P2 -0.00083 -0.00080 -0.00087
Cl1 -0.00101 -0.00270 0.00247
Cl2 0.00168 0.00074 -0.00058
Cl3 -0.00097 0.00330 0.00209
Cl4 -0.00058 0.00204 0.00051
Cl5 0.00101 -0.00287 -0.00151
Cl6 0.00078 -0.00023 -0.00220
Cl7 -0.01336 -0.00996 -0.01493
Cl8 0.00313 0.00060 0.00025
Cl9 -0.00251 0.00230 -0.00244
Cl10 0.00344 -0.01731 -0.00872
Cl11 -0.00032 -0.00074 -0.00166
Cl12 -0.00083 0.00066 -0.00027
Cl13 0.00217 0.00070 0.00003
Cl14 0.00103 0.00114 -0.00213
Cl15 0.00180 -0.00167 -0.00051
Cl16 0.00028 0.00043 -0.00069
Cl17 -0.00038 0.00021 0.00088
Cl18 0.00029 -0.00019 0.00036
Cl19 0.00032 -0.00078 0.00016
Cl20 0.00077 0.00075 0.00092
Cl21 0.00356 -0.00259 0.00868
Cl22 0.00069 0.00238 -0.00208
Cl23 -0.00200 0.00068 0.00230
Cl24 0.00081 0.00211 0.00050
Cl25 0.00234 -0.00101 -0.00181
Cl26 -0.00004 0.00081 -0.00018
Cl27 -0.00812 0.00185 0.00981
Cl28 0.00247 0.00198 0.00078
Cl29 0.00012 0.00074 -0.00021
Cl30 -0.00003 0.00004 -0.00172
Cl31 -0.00058 0.00047 -0.00007
Cl32 -0.00254 -0.00012 -0.00099
Cl33 -0.00092 -0.00144 -0.00059
Cl34 -0.00270 -0.00233 -0.00118
Cl35 -0.00089 -0.00135 0.00006
Cl36 -0.00115 -0.00154 -0.00031
Co1 0.00208 -0.00217 -0.00058
Co2 -0.00094 0.00333 0.00132
Cu1 -0.00117 -0.00047 0.00030
Cu2 -0.00060 0.00110 0.00067
Cu3 0.00189 -0.00026 0.00044
Cu4 0.00144 -0.00026 -0.00031
Cu5 0.01679 0.02690 -0.00777
Cu6 -0.00030 0.00025 0.00149
Cu7 -0.00099 -0.00091 -0.00095
Cu8 0.00330 -0.00076 -0.00124
Cu9 0.00107 0.00371 0.00302

Cu5 moved by 0.00583 0.00437 0.01311
B1 -0.00188 -0.00101 0.00367
B2 0.00140 0.00043 0.00241
Al1 0.00755 -0.00014 -0.00928
Al2 -0.00242 -0.00222 -0.00331
Al3 -0.00333 -0.00064 -0.00409
P1 0.00060 -0.00096 -0.00023
P2 0.00087 -0.00051 0.00048
Cl1 -0.00138 -0.00285 0.00263
Cl2 0.00171 0.00055 -0.00068
Cl3 -0.00044 0.00279 0.00179
Cl4 -0.00108 0.00077 0.00020
Cl5 -0.00060 -0.00012 -0.00017
Cl6 -0.00014 -0.00079 0.00098
Cl7 0.01314 0.01354 0.01411
Cl8 -0.00104 -0.00088 0.00185
Cl9 -0.00144 0.00004 -0.00095
Cl10 -0.00147 -0.00153 0.00036
Cl11 -0.00068 -0.00125 -0.00006
Cl12 0.00075 0.00192 0.00089
Cl13 0.00212 -0.00074 -0.00076
Cl14 0.00097 0.00076 -0.00257
Cl15 0.00210 -0.00197 -0.00100
Cl16 -0.00037 -0.00031 -0.00125
Cl17 -0.00066 0.00015 0.00070
Cl18 -0.00050 -0.00013 0.00002
Cl19 0.00025 -0.00084 -0.00015
Cl20 0.00007 0.00053 0.00098
Cl21 0.00962 -0.01355 0.05370
Cl22 0.00017 0.00300 -0.00240
Cl23 -0.00306 0.00128 0.00277
Cl24 0.00224 0.00283 0.00121
Cl25 0.00171 -0.00114 -0.00146
Cl26 0.00001 0.00075 0.00036
Cl27 -0.00837 0.00321 0.00913
Cl28 0.00231 0.00222 0.00125
Cl29 0.00068 0.00021 -0.00024
Cl30 0.00008 -0.00023 -0.00162
Cl31 -0.00049 0.00041 0.00027
Cl32 -0.00270 -0.00035 -0.00105
Cl33 -0.00080 -0.00136 -0.00057
Cl34 -0.00257 -0.00209 -0.00133
Cl35 -0.00022 -0.00132 -0.00031
Cl36 -0.00083 -0.00134 -0.00019
Co1 0.00260 -0.00725 -0.00269
Co2 -0.00030 0.00367 0.00161
Cu1 -0.00100 -0.00071 0.00062
Cu2 0.00054 0.00125 -0.00006
Cu3 0.00205 0.00052 0.00018
Cu4 0.00106 -0.00006 -0.00095
Cu5 -0.01881 0.00256 -0.06602
Cu6 -0.00140 0.00074 0.00112
Cu7 -0.00123 -0.00109 -0.00116
Cu8 0.00315 -0.00036 -0.00125
Cu9 0.00148 0.00363 0.00248

Cu5 moved by -0.00583 -0.00437 -0.01311
B1 -0.00192 -0.00324 0.00077
B2 0.00305 0.00036 0.00114
Al1 -0.00635 0.00240 0.00784
Al2 -0.00025 -0.00129 0.00342
Al3 0.00008 0.00316 0.00292
P1 0.00070 -0.00186 -0.00032
P2 -0.00158 -0.00082 -0.00166
Cl1 -0.00084 -0.00277 0.00238
Cl2 0.00166 0.00063 -0.00075
Cl3 -0.00061 0.00289 0.00184
Cl4 -0.00080 0.00129 0.00032
Cl5 0.00111 -0.00211 -0.00169
Cl6 -0.00003 -0.00010 -0.00211
Cl7 -0.01512 -0.01231 -0.01217
Cl8 0.00283 0.00046 0.00015
Cl9 -0.00191 0.00067 -0.00163
Cl10 -0.00038 -0.00462 -0.00253
Cl11 -0.00067 -0.00155 -0.00031
Cl12 0.00022 0.00066 0.00063
Cl13 0.00210 0.00083 0.00014
Cl14 0.00118 0.00088 -0.00153
Cl15 0.00170 -0.00174 0.00027
Cl16 0.00011 0.00055 -0.00016
Cl17 -0.00022 0.00031 0.00085
Cl18 0.00027 -0.00047 0.00061
Cl19 0.00031 -0.00075 0.00033
Cl20 0.00129 0.00040 0.00123
Cl21 -0.01065 0.00789 -0.05485
Cl22 0.00153 0.00146 -0.00092
Cl23 -0.00161 0.00050 0.00127
Cl24 0.00076 0.00147 -0.00034
Cl25 0.00160 -0.00177 -0.00202
Cl26 -0.00023 0.00122 -0.00175
Cl27 0.00933 -0.00044 -0.00867
Cl28 0.00153 0.00162 0.00060
Cl29 0.00025 0.00095 -0.00006
Cl30 0.00006 -0.00028 -0.00171
Cl31 -0.00060 0.00044 0.00026
Cl32 -0.00244 -0.00037 -0.00057
Cl33 -0.00118 -0.00094 -0.00027
Cl34 -0.00284 -0.00211 -0.00082
Cl35 -0.00142 -0.00137 0.00053
Cl36 -0.00117 -0.00142 -0.00015
Co1 -0.00079 0.00587 0.00106
Co2 -0.00199 0.00382 0.00037
Cu1 -0.00124 -0.00032 0.00060
Cu2 -0.00065 0.00110 0.00080
Cu3 0.00214 0.00029 0.00027
Cu4 0.00160 -0.00019 -0.00096
Cu5 0.01894 -0.00068 0.06537
Cu6 -0.00058 0.00025 0.00159
Cu7 -0.00083 -0.00172 -0.00078
Cu8 0.00329 -0.00071 -0.00140
Cu9 0.00123 0.00361 0.00257

Cu6 moved by 0.01500 0.00000 0.00001
B1 -0.00082 -0.00410 0.00621
B2 0.00157 0.00078 0.00030
Al1 0.00262 0.00023 -0.00219
Al2 -0.00022 -0.00209 -0.00010
Al3 -0.00253 0.00206 -0.00029
P1 0.00155 -0.00182 -0.00036
P2 -0.00050 -0.00041 -0.00070
Cl1 -0.00099 -0.00283 0.00229
Cl2 0.00155 0.00063 -0.00082
Cl3 -0.00114 0.00318 0.00199
Cl4 -0.00115 0.00079 0.00034
Cl5 -0.00022 -0.00012 -0.00085
Cl6 -0.00025 -0.00038 -0.00022
Cl7 -0.00066 0.00106 0.00222
Cl8 0.00033 -0.00032 0.00112
Cl9 -0.00219 0.00072 -0.00126
Cl10 -0.00109 -0.00273 -0.00118
Cl11 -0.00114 -0.00158 -0.00001
Cl12 0.00000 0.00147 0.00088
Cl13 0.00187 0.00071 -0.00065
Cl14 0.00116 0.00190 -0.00458
Cl15 0.00243 -0.00183 -0.00096
Cl16 -0.00124 -0.00011 -0.00163
Cl17 -0.00017 -0.00020 0.00066
Cl18 -0.00018 -0.00020 0.00021
Cl19 -0.00003 -0.00091 0.00066
Cl20 0.00088 0.00052 0.00113
Cl21 -0.00064 -0.00177 -0.00257
Cl22 0.00148 0.00241 -0.00148
Cl23 0.00102 0.00174 0.00348
Cl24 0.01709 0.00738 -0.02965
Cl25 0.00209 -0.00200 -0.00184
Cl26 0.00002 0.00078 -0.00072
Cl27 0.00065 0.00127 0.00011
Cl28 0.00229 0.00209 0.00084
Cl29 0.00237 0.01097 -0.02592
Cl30 -0.00004 -0.00063 0.00002
Cl31 -0.00071 0.00021 0.00077
Cl32 -0.00200 -0.00045 -0.00060
Cl33 -0.00085 -0.00140 -0.00027
Cl34 -0.00243 -0.00267 0.00017
Cl35 -0.00109 -0.00134 0.00062
Cl36 -0.00059 -0.00118 -0.00039
Co1 -0.00215 -0.00109 0.00190
Co2 -0.00162 0.00388 0.00136
Cu1 -0.00080 -0.00214 0.00033
Cu2 0.00074 0.00160 0.00061
Cu3 0.00150 0.00110 -0.00001
Cu4 0.00236 -0.00034 -0.00136
Cu5 -0.00069 -0.00083 0.00135
Cu6 -0.03882 -0.01290 0.06056
Cu7 0.01050 0.00375 -0.00399
Cu8 0.00953 -0.00661 -0.00773
Cu9 0.00134 0.00375 0.00218

Cu6 moved by -0.01500 0.00000 -0.00001
B1 -0.00299 -0.00010 -0.00187
B2 0.00286 0.00001 0.00323
Al1 -0.00141 0.00203 0.00077
Al2 -0.00245 -0.00144 0.00029
Al3 -0.00081 0.00041 -0.00090
P1 -0.00023 -0.00104 -0.00019
P2 -0.00021 -0.00089 -0.00048
Cl1 -0.00124 -0.00279 0.00272
Cl2 0.00182 0.00056 -0.00061
Cl3 0.00008 0.00252 0.00164
Cl4 -0.00073 0.00128 0.00018
Cl5 0.00074 -0.00213 -0.00102
Cl6 0.00009 -0.00049 -0.00094
Cl7 0.00029 0.00112 0.00020
Cl8 0.00146 -0.00010 0.00087
Cl9 -0.00116 0.00002 -0.00134
Cl10 -0.00083 -0.00329 -0.00096
Cl11 -0.00021 -0.00123 -0.00036
Cl12 0.00096 0.00109 0.00064
Cl13 0.00236 -0.00064 0.00004
Cl14 0.00103 -0.00028 0.00055
Cl15 0.00137 -0.00188 0.00025
Cl16 0.00101 0.00035 0.00024
Cl17 -0.00071 0.00065 0.00088
Cl18 -0.00004 -0.00041 0.00041
Cl19 0.00058 -0.00069 -0.00048
Cl20 0.00048 0.00041 0.00108
Cl21 -0.00119 -0.00234 -0.00248
Cl22 0.00023 0.00206 -0.00185
Cl23 -0.00572 0.00005 0.00054
Cl24 -0.01379 -0.00303 0.03096
Cl25 0.00122 -0.00090 -0.00164
Cl26 -0.00025 0.00118 -0.00067
Cl27 0.00014 0.00141 0.00028
Cl28 0.00157 0.00176 0.00101
Cl29 -0.00186 -0.00987 0.02588
Cl30 0.00014 0.00020 -0.00332
Cl31 -0.00037 0.00063 -0.00026
Cl32 -0.00314 -0.00026 -0.00101
Cl33 -0.00113 -0.00091 -0.00057
Cl34 -0.00298 -0.00154 -0.00231
Cl35 -0.00054 -0.00135 -0.00040
Cl36 -0.00139 -0.00157 0.00003
Co1 0.00383 -0.00034 -0.00358
Co2 -0.00066 0.00360 0.00062
Cu1 -0.00144 0.00109 0.00088
Cu2 -0.00082 0.00077 0.00014
Cu3 0.00270 -0.00032 0.00047
Cu4 0.00028 0.00008 -0.00055
Cu5 0.00031 0.00022 0.00149
Cu6 0.03578 0.01372 -0.05769
Cu7 -0.01156 -0.00611 0.00157
Cu8 -0.00284 0.00524 0.00470
Cu9 0.00137 0.00350 0.00288

Cu6 moved by 0.00569 0.01388 0.00001
B1 -0.00172 -0.00334 0.00441
B2 0.00210 0.00113 0.00093
Al1 -0.00101 0.00171 0.00071
Al2 -0.00151 -0.00162 -0.00049
Al3 -0.00115 0.00331 -0.00049
P1 0.00069 -0.00224 -0.00009
P2 -0.00027 -0.00077 -0.00106
Cl1 -0.00103 -0.00269 0.00243
Cl2 0.00165 0.00072 -0.00078
Cl3 -0.00069 0.00293 0.00177
Cl4 -0.00077 0.00139 0.00018
Cl5 0.00067 -0.00201 -0.00098
Cl6 -0.00003 -0.00040 -0.00085
Cl7 0.00014 0.00132 0.00020
Cl8 0.00104 -0.00021 0.00092
Cl9 -0.00161 0.00052 -0.00128
Cl10 -0.00089 -0.00332 -0.00076
Cl11 -0.00087 -0.00148 -0.00006
Cl12 0.00074 0.00109 0.00069
Cl13 0.00201 0.00059 -0.00046
Cl14 0.00100 0.00135 -0.00349
Cl15 0.00235 -0.00168 -0.00075
Cl16 -0.00039 0.00015 -0.00111
Cl17 -0.00051 0.00052 0.00077
Cl18 -0.00007 -0.00028 0.00060
Cl19 0.00029 -0.00064 -0.00032
Cl20 0.00064 0.00045 0.00113
Cl21 -0.00094 -0.00176 -0.00260
Cl22 0.00098 0.00241 -0.00184
Cl23 0.00066 0.00144 0.00401
Cl24 0.01272 0.00775 -0.02278
Cl25 0.00181 -0.00228 -0.00200
Cl26 -0.00016 0.00059 -0.00053
Cl27 0.00001 0.00101 -0.00011
Cl28 0.00173 0.00154 0.00093
Cl29 0.00379 0.01510 -0.03724
Cl30 0.00031 -0.00064 -0.00208
Cl31 -0.00086 0.00104 0.00001
Cl32 -0.00239 0.00055 -0.00072
Cl33 -0.00089 -0.00154 -0.00036
Cl34 -0.00275 -0.00262 -0.00014
Cl35 -0.00114 -0.00139 0.00051
Cl36 -0.00113 -0.00163 -0.00021
Co1 0.00049 -0.00074 0.00173
Co2 -0.00124 0.00305 0.00159
Cu1 -0.00128 0.00087 0.00076
Cu2 0.00025 0.00140 0.00048
Cu3 0.00177 0.00009 -0.00008
Cu4 0.00144 -0.00065 -0.00100
Cu5 0.00023 -0.00052 0.00138
Cu6 -0.02781 -0.02494 0.05559
Cu7 0.00963 0.00210 -0.00181
Cu8 0.00251 -0.00011 0.00217
Cu9 0.00146 0.00336 0.00258

Cu6 moved by -0.00569 -0.01388 -0.00001
B1 -0.00208 -0.00090 0.00001
B2 0.00233 -0.00036 0.00260
Al1 0.00222 0.00053 -0.00213
Al2 -0.00115 -0.00190 0.00067
Al3 -0.00218 -0.00087 -0.00070
P1 0.00062 -0.00060 -0.00047
P2 -0.00045 -0.00054 -0.00011
Cl1 -0.00119 -0.00293 0.00258
Cl2 0.00171 0.00046 -0.00065
Cl3 -0.00037 0.00276 0.00186
Cl4 -0.00111 0.00067 0.00034
Cl5 -0.00015 -0.00024 -0.00089
Cl6 -0.00014 -0.00047 -0.00031
Cl7 -0.00051 0.00085 0.00222
Cl8 0.00075 -0.00021 0.00107
Cl9 -0.00174 0.00021 -0.00132
Cl10 -0.00102 -0.00271 -0.00137
Cl11 -0.00048 -0.00133 -0.00030
Cl12 0.00023 0.00148 0.00083
Cl13 0.00222 -0.00050 -0.00015
Cl14 0.00118 0.00030 -0.00060
Cl15 0.00146 -0.00204 0.00002
Cl16 0.00014 0.00009 -0.00030
Cl17 -0.00037 -0.00007 0.00078
Cl18 -0.00016 -0.00033 0.00001
Cl19 0.00026 -0.00095 0.00050
Cl20 0.00072 0.00047 0.00108
Cl21 -0.00090 -0.00234 -0.00244
Cl22 0.00073 0.00207 -0.00149
Cl23 -0.00534 0.00032 0.00001
Cl24 -0.00947 -0.00296 0.02340
Cl25 0.00150 -0.00062 -0.00147
Cl26 -0.00008 0.00137 -0.00087
Cl27 0.00079 0.00169 0.00049
Cl28 0.00213 0.00231 0.00092
Cl29 -0.00284 -0.01416 0.03626
Cl30 -0.00022 0.00020 -0.00128
Cl31 -0.00022 -0.00019 0.00052
Cl32 -0.00276 -0.00129 -0.00090
Cl33 -0.00109 -0.00076 -0.00048
Cl34 -0.00266 -0.00159 -0.00200
Cl35 -0.00049 -0.00130 -0.00029
Cl36 -0.00085 -0.00112 -0.00016
Co1 0.00124 -0.00072 -0.00340
Co2 -0.00104 0.00444 0.00039
Cu1 -0.00097 -0.00191 0.00046
Cu2 -0.00035 0.00097 0.00026
Cu3 0.00243 0.00074 0.00055
Cu4 0.00121 0.00040 -0.00090
Cu5 -0.00061 -0.00012 0.00145
Cu6 0.02507 0.02546 -0.05158
Cu7 -0.01119 -0.00475 -0.00035
Cu8 0.00395 -0.00090 -0.00489
Cu9 0.00126 0.00389 0.00248

Cu6 moved by 0.00583 0.00437 0.01311
B1 -0.00096 -0.00368 0.00499
B2 0.00152 0.00013 0.00139
Al1 0.00057 0.00144 -0.00125
Al2 -0.00092 -0.00155 -0.00045
Al3 -0.00199 0.00193 -0.00076
P1 0.00053 -0.00168 0.00027
P2 -0.00063 -0.00198 0.00091
Cl1 -0.00106 -0.00294 0.00208
Cl2 0.00159 0.00069 -0.00104
Cl3 -0.00043 0.00272 0.00159
Cl4 -0.00086 0.00105 0.00024
Cl5 0.00022 -0.00106 -0.00088
Cl6 0.00018 -0.00067 -0.00071
Cl7 -0.00061 0.00133 0.00132
Cl8 0.00079 -0.00027 0.00109
Cl9 -0.00180 0.00036 -0.00116
Cl10 -0.00095 -0.00309 -0.00084
Cl11 -0.00101 -0.00158 -0.00001
Cl12 0.00032 0.00125 0.00082
Cl13 0.00193 0.00070 -0.00054
Cl14 0.00163 0.00170 -0.00416
Cl15 0.00215 -0.00188 -0.00084
Cl16 -0.00092 -0.00006 -0.00139
Cl17 -0.00058 0.00089 0.00076
Cl18 -0.00017 -0.00025 -0.00036
Cl19 0.00064 -0.00087 -0.00020
Cl20 0.00083 0.00063 0.00108
Cl21 -0.00100 -0.00262 -0.00274
Cl22 0.00031 0.00216 -0.00259
Cl23 0.00057 0.00136 0.00254
Cl24 -0.02540 -0.00319 0.08535
Cl25 0.00184 -0.00188 -0.00167
Cl26 -0.00006 0.00078 -0.00053
Cl27 0.00054 0.00138 0.00026
Cl28 0.00203 0.00195 0.00100
Cl29 -0.00529 -0.02495 0.07736
Cl30 0.00020 0.00061 -0.00264
Cl31 -0.00003 0.00027 -0.00050
Cl32 -0.00234 0.00010 -0.00046
Cl33 -0.00092 -0.00109 -0.00037
Cl34 -0.00176 -0.00198 -0.00101
Cl35 -0.00072 -0.00131 0.00019
Cl36 -0.00047 -0.00116 -0.00065
Co1 0.00440 0.00303 0.00353
Co2 -0.00088 0.00431 0.00227
Cu1 -0.00095 -0.00102 0.00042
Cu2 0.00064 0.00161 0.00062
Cu3 0.00173 0.00084 -0.00022
Cu4 0.00158 -0.00031 -0.00120
Cu5 -0.00015 -0.00068 0.00118
Cu6 0.03274 0.01804 -0.16436
Cu7 -0.00475 -0.00118 -0.00310
Cu8 -0.00308 0.00795 0.00237
Cu9 0.00125 0.00374 0.00298

Cu6 moved by -0.00583 -0.00437 -0.01311
B1 -0.00285 -0.00054 -0.00061
B2 0.00292 0.00065 0.00214
Al1 0.00067 0.00082 -0.00019
Al2 -0.00175 -0.00198 0.00063
Al3 -0.00134 0.00053 -0.00043
P1 0.00078 -0.00117 -0.00083
P2 -0.00008 0.00069 -0.00209
Cl1 -0.00116 -0.00268 0.00293
Cl2 0.00177 0.00050 -0.00039
Cl3 -0.00064 0.00298 0.00204
Cl4 -0.00101 0.00102 0.00028
Cl5 0.00029 -0.00119 -0.00099
Cl6 -0.00034 -0.00021 -0.00044
Cl7 0.00023 0.00086 0.00112
Cl8 0.00100 -0.00015 0.00090
Cl9 -0.00155 0.00039 -0.00144
Cl10 -0.00097 -0.00293 -0.00130
Cl11 -0.00033 -0.00122 -0.00036
Cl12 0.00065 0.00132 0.00069
Cl13 0.00230 -0.00062 -0.00007
Cl14 0.00051 -0.00008 0.00011
Cl15 0.00165 -0.00183 0.00012
Cl16 0.00068 0.00030 -0.00001
Cl17 -0.00029 -0.00045 0.00079
Cl18 -0.00005 -0.00036 0.00098
Cl19 -0.00010 -0.00072 0.00039
Cl20 0.00054 0.00030 0.00114
Cl21 -0.00083 -0.00147 -0.00230
Cl22 0.00140 0.00232 -0.00074
Cl23 -0.00517 0.00043 0.00142
Cl24 0.02626 0.00687 -0.08035
Cl25 0.00146 -0.00102 -0.00181
Cl26 -0.00018 0.00118 -0.00086
Cl27 0.00026 0.00129 0.00012
Cl28 0.00183 0.00190 0.00085
Cl29 0.00761 0.02789 -0.08118
Cl30 -0.00008 -0.00109 -0.00072
Cl31 -0.00105 0.00058 0.00103
Cl32 -0.00282 -0.00086 -0.00118
Cl33 -0.00106 -0.00121 -0.00047
Cl34 -0.00363 -0.00223 -0.00114
Cl35 -0.00091 -0.00138 0.00004
Cl36 -0.00151 -0.00159 0.00030
Co1 -0.00265 -0.00444 -0.00517
Co2 -0.00140 0.00317 -0.00029
Cu1 -0.00129 -0.00001 0.00081
Cu2 -0.00072 0.00076 0.00012
Cu3 0.00247 -0.00004 0.00068
Cu4 0.00107 0.00005 -0.00071
Cu5 -0.00024 0.00005 0.00166
Cu6 -0.03408 -0.01806 0.16670
Cu7 0.00253 -0.00167 0.00112
Cu8 0.00974 -0.00916 -0.00512
Cu9 0.00146 0.00351 0.00207

Cu7 moved by 0.01500 0.00000 0.00001
B1 0.00058 -0.00231 0.00286
B2 -0.00286 0.00295 -0.00693
Al1 0.00166 0.00134 -0.00116
Al2 -0.00080 -0.00285 -0.00001
Al3 -0.00343 0.00126 -0.00083
P1 0.00113 -0.00107 -0.00031
P2 -0.00003 -0.00094 0.00035
Cl1 -0.00085 -0.00282 0.00228
Cl2 0.00164 0.00057 -0.00064
Cl3 -0.00063 0.00283 0.00179
Cl4 -0.00110 0.00085 0.00023
Cl5 0.00012 -0.00109 -0.00083
Cl6 -0.00017 -0.00045 -0.00048
Cl7 -0.00081 0.00120 0.00170
Cl8 0.00022 -0.00057 0.00081
Cl9 -0.00100 -0.00004 -0.00072
Cl10 -0.00110 -0.00279 -0.00114
Cl11 -0.00094 -0.00128 -0.00010
Cl12 0.00045 0.00142 0.00079
Cl13 0.00162 0.00043 -0.00026
Cl14 0.00043 0.00102 -0.00268
Cl15 0.00039 -0.00198 -0.00038
Cl16 -0.00205 -0.00025 -0.00091
Cl17 -0.00056 0.00046 0.00064
Cl18 -0.00017 -0.00066 0.00007
Cl19 0.00033 -0.00077 -0.00016
Cl20 0.00061 0.00040 0.00093
Cl21 -0.00078 -0.00216 -0.00247
Cl22 0.00086 0.00222 -0.00203
Cl23 0.00139 0.00008 0.01823
Cl24 0.00354 0.00258 -0.00125
Cl25 0.00183 -0.00145 -0.00167
Cl26 0.00009 0.00080 -0.00059
Cl27 0.00112 0.00190 0.00076
Cl28 0.00225 0.00167 0.00071
Cl29 0.03692 -0.00209 0.03212
Cl30 0.00037 0.00064 -0.00224
Cl31 -0.00024 0.00004 -0.00028
Cl32 -0.00302 -0.00117 -0.00119
Cl33 -0.00007 -0.00240 0.00030
Cl34 0.01580 0.00743 -0.01163
Cl35 -0.00119 -0.00152 0.00245
Cl36 0.00029 -0.00099 0.00091
Co1 -0.00080 -0.00074 -0.00042
Co2 -0.00080 0.00434 0.00207
Cu1 -0.00100 -0.00040 0.00060
Cu2 -0.00027 0.00108 0.00085
Cu3 0.00234 0.00058 0.00017
Cu4 0.00536 -0.00519 -0.00219
Cu5 -0.00004 -0.00041 0.00115
Cu6 0.00947 0.00697 -0.00969
Cu7 -0.06937 -0.01981 -0.02140
Cu8 0.00209 0.00962 -0.00068
Cu9 0.00116 0.00358 0.00249

Cu7 moved by -0.01500 0.00000 -0.00001
B1 -0.00437 -0.00192 0.00158
B2 0.00728 -0.00219 0.01048
Al1 -0.00044 0.00094 -0.00029
Al2 -0.00187 -0.00068 0.00019
Al3 0.00010 0.00121 -0.00037
P1 0.00018 -0.00180 -0.00023
P2 -0.00068 -0.00040 -0.00152
Cl1 -0.00138 -0.00280 0.00272
Cl2 0.00172 0.00063 -0.00080
Cl3 -0.00044 0.00287 0.00184
Cl4 -0.00077 0.00122 0.00029
Cl5 0.00040 -0.00117 -0.00103
Cl6 0.00001 -0.00043 -0.00067
Cl7 0.00043 0.00098 0.00075
Cl8 0.00156 0.00014 0.00119
Cl9 -0.00234 0.00075 -0.00187
Cl10 -0.00082 -0.00323 -0.00099
Cl11 -0.00042 -0.00153 -0.00027
Cl12 0.00051 0.00115 0.00073
Cl13 0.00261 -0.00034 -0.00035
Cl14 0.00173 0.00062 -0.00142
Cl15 0.00340 -0.00173 -0.00037
Cl16 0.00179 0.00048 -0.00051
Cl17 -0.00033 0.00000 0.00091
Cl18 -0.00006 0.00005 0.00055
Cl19 0.00022 -0.00083 0.00035
Cl20 0.00075 0.00053 0.00128
Cl21 -0.00105 -0.00197 -0.00257
Cl22 0.00084 0.00226 -0.00132
Cl23 -0.00635 0.00166 -0.01428
Cl24 -0.00057 0.00173 0.00220
Cl25 0.00148 -0.00145 -0.00181
Cl26 -0.00032 0.00115 -0.00080
Cl27 -0.00033 0.00080 -0.00036
Cl28 0.00162 0.00218 0.00115
Cl29 -0.03890 0.00283 -0.03468
Cl30 -0.00021 -0.00115 -0.00108
Cl31 -0.00086 0.00079 0.00081
Cl32 -0.00212 0.00046 -0.00043
Cl33 -0.00190 0.00010 -0.00114
Cl34 -0.02040 -0.01101 0.00847
Cl35 -0.00043 -0.00117 -0.00224
Cl36 -0.00230 -0.00177 -0.00130
Co1 0.00253 -0.00065 -0.00123
Co2 -0.00148 0.00315 -0.00006
Cu1 -0.00124 -0.00063 0.00062
Cu2 0.00020 0.00131 -0.00010
Cu3 0.00185 0.00022 0.00029
Cu4 -0.00243 0.00469 0.00006
Cu5 -0.00034 -0.00021 0.00167
Cu6 -0.01260 -0.00651 0.01296
Cu7 0.07062 0.01777 0.02244
Cu8 0.00437 -0.01076 -0.00200
Cu9 0.00155 0.00368 0.00257

Cu7 moved by 0.00569 0.01388 0.00001
B1 -0.00119 -0.00342 0.00209
B2 -0.00139 0.00307 -0.00506
Al1 0.00097 0.00139 -0.00035
Al2 -0.00218 -0.00058 -0.00036
Al3 0.00167 0.00469 0.00120
P1 0.00076 -0.00156 -0.00022
P2 -0.00017 -0.00019 -0.00047
Cl1 -0.00096 -0.00267 0.00234
Cl2 0.00163 0.00075 -0.00092
Cl3 -0.00067 0.00300 0.00185
Cl4 -0.00106 0.00101 0.00018
Cl5 0.00025 -0.00137 -0.00089
Cl6 -0.00013 -0.00037 -0.00084
Cl7 -0.00015 0.00119 0.00118
Cl8 0.00053 -0.00040 0.00072
Cl9 -0.00169 -0.00004 -0.00133
Cl10 -0.00049 -0.00360 -0.00076
Cl11 -0.00056 -0.00170 -0.00011
Cl12 0.00060 0.00112 0.00082
Cl13 0.00167 0.00072 -0.00019
Cl14 0.00081 0.00106 -0.00234
Cl15 0.00156 -0.00175 -0.00046
Cl16 -0.00019 0.00056 -0.00048
Cl17 -0.00062 0.00044 0.00082
Cl18 -0.00026 -0.00091 0.00059
Cl19 0.00049 -0.00075 -0.00041
Cl20 0.00047 0.00026 0.00103
Cl21 -0.00087 -0.00162 -0.00280
Cl22 0.00082 0.00219 -0.00204
Cl23 -0.00268 0.00091 0.01070
Cl24 0.00281 0.00245 -0.00055
Cl25 0.00152 -0.00269 -0.00189
Cl26 -0.00055 0.00065 -0.00146
Cl27 -0.00109 -0.00066 -0.00135
Cl28 0.00100 0.00124 0.00096
Cl29 0.02165 -0.00036 0.01930
Cl30 -0.00030 0.00196 -0.00272
Cl31 -0.00067 0.00176 0.00128
Cl32 -0.00390 -0.00074 -0.00178
Cl33 -0.00077 -0.00147 0.00001
Cl34 0.01266 0.00510 -0.01043
Cl35 -0.00133 -0.00162 0.00254
Cl36 0.00007 -0.00085 0.00097
Co1 0.00032 -0.00122 -0.00071
Co2 -0.00093 0.00360 0.00194
Cu1 -0.00092 0.00006 0.00056
Cu2 0.00028 0.00158 0.00066
Cu3 0.00243 0.00068 -0.00014
Cu4 0.00134 -0.00364 -0.00073
Cu5 -0.00145 -0.00030 0.00222
Cu6 0.00742 0.00454 -0.00512
Cu7 -0.04436 -0.03018 -0.01214
Cu8 0.00644 0.01542 0.00224
Cu9 0.00135 0.00328 0.00288

Cu7 moved by -0.00569 -0.01388 -0.00001
B1 -0.00261 -0.00082 0.00234
B2 0.00589 -0.00232 0.00871
Al1 0.00023 0.00087 -0.00109
Al2 -0.00048 -0.00294 0.00054
Al3 -0.00494 -0.00219 -0.00236
P1 0.00054 -0.00127 -0.00034
P2 -0.00055 -0.00115 -0.00070
Cl1 -0.00126 -0.00295 0.00267
Cl2 0.00174 0.00043 -0.00050
Cl3 -0.00038 0.00269 0.00177
Cl4 -0.00082 0.00105 0.00034
Cl5 0.00027 -0.00088 -0.00098
Cl6 -0.00003 -0.00052 -0.00031
Cl7 -0.00022 0.00100 0.00127
Cl8 0.00126 -0.00002 0.00128
Cl9 -0.00167 0.00078 -0.00127
Cl10 -0.00142 -0.00243 -0.00137
Cl11 -0.00079 -0.00111 -0.00025
Cl12 0.00036 0.00144 0.00070
Cl13 0.00255 -0.00063 -0.00043
Cl14 0.00135 0.00057 -0.00175
Cl15 0.00223 -0.00196 -0.00028
Cl16 -0.00006 -0.00033 -0.00093
Cl17 -0.00026 0.00002 0.00073
Cl18 0.00003 0.00031 0.00003
Cl19 0.00006 -0.00084 0.00059
Cl20 0.00090 0.00067 0.00119
Cl21 -0.00097 -0.00250 -0.00226
Cl22 0.00087 0.00228 -0.00129
Cl23 -0.00219 0.00075 -0.00685
Cl24 0.00018 0.00186 0.00144
Cl25 0.00179 -0.00023 -0.00159
Cl26 0.00031 0.00130 0.00006
Cl27 0.00184 0.00330 0.00171
Cl28 0.00285 0.00261 0.00089
Cl29 -0.02129 0.00172 -0.01998
Cl30 0.00047 -0.00250 -0.00058
Cl31 -0.00040 -0.00092 -0.00076
Cl32 -0.00123 0.00002 0.00017
Cl33 -0.00123 -0.00080 -0.00086
Cl34 -0.01736 -0.00908 0.00741
Cl35 -0.00029 -0.00107 -0.00235
Cl36 -0.00209 -0.00191 -0.00135
Co1 0.00152 -0.00017 -0.00097
Co2 -0.00134 0.00390 0.00006
Cu1 -0.00132 -0.00109 0.00067
Cu2 -0.00041 0.00079 0.00007
Cu3 0.00176 0.00013 0.00059
Cu4 0.00128 0.00343 -0.00117
Cu5 0.00104 -0.00031 0.00063
Cu6 -0.01008 -0.00369 0.00806
Cu7 0.04353 0.02865 0.01180
Cu8 -0.00052 -0.01792 -0.00536
Cu9 0.00136 0.00398 0.00218

Cu7 moved by 0.00583 0.00437 0.01311
B1 -0.00180 -0.00241 0.00201
B2 0.00149 -0.00054 0.00355
Al1 0.00171 0.00188 -0.00022
Al2 -0.00163 -0.00159 -0.00049
Al3 -0.00068 0.00311 -0.00108
P1 0.00135 -0.00415 0.00088
P2 0.00005 -0.00099 0.00062
Cl1 -0.00152 -0.00329 0.00121
Cl2 0.00131 0.00114 -0.00191
Cl3 -0.00134 0.00353 0.00194
Cl4 -0.00080 0.00157 0.00021
Cl5 0.00017 -0.00138 -0.00099
Cl6 -0.00022 -0.00051 -0.00096
Cl7 -0.00052 0.00109 0.00145
Cl8 -0.00031 -0.00086 0.00065
Cl9 -0.00144 0.00017 -0.00122
Cl10 -0.00075 -0.00326 -0.00074
Cl11 -0.00074 -0.00153 -0.00002
Cl12 0.00056 0.00130 0.00090
Cl13 0.00221 0.00013 -0.00028
Cl14 0.00084 0.00071 -0.00199
Cl15 0.00173 -0.00210 -0.00079
Cl16 0.00035 0.00012 -0.00075
Cl17 -0.00064 0.00061 0.00076
Cl18 -0.00023 -0.00064 -0.00011
Cl19 0.00049 -0.00083 -0.00029
Cl20 0.00043 0.00038 0.00103
Cl21 -0.00019 -0.00294 -0.00307
Cl22 0.00079 0.00235 -0.00344
Cl23 0.01179 0.00277 0.05203
Cl24 0.00264 0.00245 0.00098
Cl25 0.00168 -0.00197 -0.00159
Cl26 -0.00028 0.00021 -0.00073
Cl27 0.00014 0.00076 -0.00005
Cl28 0.00152 0.00173 0.00127
Cl29 0.04367 0.00074 0.02791
Cl30 0.00017 0.00030 -0.00196
Cl31 -0.00070 0.00149 0.00137
Cl32 -0.00361 -0.00106 -0.00171
Cl33 -0.00108 -0.00041 -0.00068
Cl34 -0.00977 -0.00675 -0.00016
Cl35 -0.00041 -0.00132 -0.00027
Cl36 -0.00103 -0.00129 -0.00098
Co1 -0.00508 -0.00059 0.00290
Co2 -0.00084 0.00449 0.00290
Cu1 -0.00103 -0.00044 0.00051
Cu2 0.00458 0.00277 0.00195
Cu3 0.00231 0.00070 -0.00009
Cu4 -0.00105 0.00214 0.00041
Cu5 -0.00071 -0.00029 0.00146
Cu6 0.00230 0.00390 -0.00488
Cu7 -0.05178 -0.01871 -0.08057
Cu8 0.00428 0.01323 -0.00009
Cu9 0.00165 0.00407 0.00320

Cu7 moved by -0.00583 -0.00437 -0.01311
B1 -0.00197 -0.00183 0.00243
B2 0.00292 0.00137 -0.00012
Al1 -0.00050 0.00039 -0.00125
Al2 -0.00102 -0.00195 0.00067
Al3 -0.00267 -0.00065 -0.00010
P1 -0.00005 0.00138 -0.00146
P2 -0.00076 -0.00034 -0.00181
Cl1 -0.00068 -0.00232 0.00382
Cl2 0.00207 0.00003 0.00051
Cl3 0.00030 0.00214 0.00168
Cl4 -0.00108 0.00048 0.00031
Cl5 0.00034 -0.00088 -0.00087
Cl6 0.00007 -0.00038 -0.00018
Cl7 0.00015 0.00109 0.00100
Cl8 0.00211 0.00044 0.00135
Cl9 -0.00192 0.00059 -0.00138
Cl10 -0.00116 -0.00276 -0.00140
Cl11 -0.00062 -0.00128 -0.00035
Cl12 0.00040 0.00127 0.00062
Cl13 0.00201 -0.00003 -0.00034
Cl14 0.00131 0.00093 -0.00212
Cl15 0.00205 -0.00161 0.00006
Cl16 -0.00062 0.00011 -0.00067
Cl17 -0.00024 -0.00015 0.00079
Cl18 0.00001 0.00004 0.00074
Cl19 0.00007 -0.00076 0.00047
Cl20 0.00094 0.00055 0.00119
Cl21 -0.00166 -0.00116 -0.00197
Cl22 0.00091 0.00211 0.00013
Cl23 -0.01533 -0.00090 -0.04307
Cl24 0.00035 0.00186 -0.00011
Cl25 0.00164 -0.00093 -0.00188
Cl26 0.00005 0.00175 -0.00066
Cl27 0.00065 0.00196 0.00043
Cl28 0.00235 0.00212 0.00058
Cl29 -0.04583 0.00018 -0.02956
Cl30 -0.00002 -0.00081 -0.00136
Cl31 -0.00036 -0.00067 -0.00084
Cl32 -0.00152 0.00035 0.00010
Cl33 -0.00089 -0.00192 -0.00015
Cl34 0.00426 0.00242 -0.00168
Cl35 -0.00124 -0.00138 0.00053
Cl36 -0.00094 -0.00146 0.00063
Co1 0.00697 -0.00080 -0.00458
Co2 -0.00144 0.00300 -0.00092
Cu1 -0.00121 -0.00059 0.00071
Cu2 -0.00475 -0.00043 -0.00121
Cu3 0.00187 0.00010 0.00055
Cu4 0.00379 -0.00244 -0.00234
Cu5 0.00032 -0.00033 0.00137
Cu6 -0.00431 -0.00293 0.00764
Cu7 0.05188 0.01675 0.07486
Cu8 0.00199 -0.01488 -0.00261
Cu9 0.00105 0.00317 0.00184

Cu8 moved by 0.01500 0.00000 0.00001
B1 0.00062 -0.00169 0.00321
B2 0.00215 0.00155 0.00156
Al1 0.00067 0.00117 -0.00198
Al2 0.00106 -0.00297 -0.00007
Al3 -0.00214 0.00207 -0.00097
P1 0.00080 -0.00117 -0.00029
P2 -0.00025 -0.00163 0.00011
Cl1 0.00002 -0.00247 0.00171
Cl2 0.00157 0.00050 -0.00056
Cl3 -0.00052 0.00280 0.00167
Cl4 -0.00087 0.00103 0.00034
Cl5 0.00020 -0.00093 -0.00080
Cl6 -0.00001 -0.00073 0.00065
Cl7 -0.00061 0.00119 0.00170
Cl8 0.00104 -0.00014 0.00113
Cl9 -0.00043 0.00022 -0.00057
Cl10 -0.00129 -0.00277 -0.00126
Cl11 -0.00198 -0.00142 0.00038
Cl12 -0.00007 0.00154 0.00057
Cl13 0.00175 0.00023 -0.00037
Cl14 0.00015 0.00118 -0.00252
Cl15 0.00069 -0.00129 -0.00008
Cl16 -0.00211 -0.00055 -0.00104
Cl17 -0.00029 0.00060 0.00041
Cl18 -0.00009 -0.00055 -0.00011
Cl19 0.00026 -0.00070 0.00033
Cl20 0.00081 0.00061 0.00105
Cl21 -0.00103 -0.00190 -0.00253
Cl22 0.00008 0.00223 -0.00288
Cl23 -0.00143 0.00123 0.00279
Cl24 0.00196 0.00132 -0.00069
Cl25 0.00168 -0.00192 -0.00112
Cl26 0.00002 0.00086 -0.00052
Cl27 0.00049 0.00114 0.00023
Cl28 0.00238 0.00178 0.00117
Cl29 0.00321 -0.00355 0.00722
Cl30 -0.00110 0.00050 0.00597
Cl31 0.00998 -0.00519 -0.01633
Cl32 -0.00636 0.00114 -0.00375
Cl33 -0.00074 -0.00184 -0.00045
Cl34 -0.00155 -0.00025 -0.00176
Cl35 -0.00076 -0.00151 0.00009
Cl36 -0.00093 -0.00184 0.00007
Co1 0.00097 -0.00106 -0.00043
Co2 0.00028 0.00112 0.00614
Cu1 -0.00128 -0.00124 0.00037
Cu2 -0.00021 0.00121 0.00055
Cu3 0.00443 0.00034 -0.00126
Cu4 0.00286 0.00138 0.00095
Cu5 -0.00011 -0.00042 0.00134
Cu6 0.00506 -0.00263 -0.00744
Cu7 -0.00221 0.00290 -0.00056
Cu8 -0.01710 0.00550 0.00842
Cu9 0.00026 0.00503 0.00016

Cu8 moved by -0.01500 0.00000 -0.00001
B1 -0.00441 -0.00255 0.00124
B2 0.00229 -0.00077 0.00198
Al1 0.00055 0.00110 0.00053
Al2 -0.00372 -0.00056 0.00025
Al3 -0.00120 0.00039 -0.00022
P1 0.00051 -0.00167 -0.00026
P2 -0.00046 0.00030 -0.00128
Cl1 -0.00224 -0.00315 0.00330
Cl2 0.00180 0.00068 -0.00086
Cl3 -0.00054 0.00289 0.00196
Cl4 -0.00100 0.00104 0.00018
Cl5 0.00031 -0.00132 -0.00106
Cl6 -0.00015 -0.00015 -0.00181
Cl7 0.00023 0.00099 0.00075
Cl8 0.00075 -0.00028 0.00086
Cl9 -0.00284 0.00051 -0.00198
Cl10 -0.00063 -0.00326 -0.00087
Cl11 0.00063 -0.00139 -0.00075
Cl12 0.00104 0.00102 0.00095
Cl13 0.00247 -0.00015 -0.00025
Cl14 0.00200 0.00045 -0.00160
Cl15 0.00311 -0.00243 -0.00066
Cl16 0.00183 0.00078 -0.00037
Cl17 -0.00059 -0.00014 0.00114
Cl18 -0.00014 -0.00005 0.00072
Cl19 0.00028 -0.00089 -0.00013
Cl20 0.00057 0.00032 0.00116
Cl21 -0.00081 -0.00222 -0.00252
Cl22 0.00162 0.00224 -0.00045
Cl23 -0.00325 0.00054 0.00123
Cl24 0.00104 0.00301 0.00160
Cl25 0.00163 -0.00099 -0.00236
Cl26 -0.00025 0.00110 -0.00087
Cl27 0.00031 0.00154 0.00015
Cl28 0.00148 0.00207 0.00068
Cl29 -0.00240 0.00510 -0.00753
Cl30 0.00102 -0.00064 -0.00977
Cl31 -0.01056 0.00584 0.01584
Cl32 0.00107 -0.00199 0.00205
Cl33 -0.00125 -0.00046 -0.00040
Cl34 -0.00384 -0.00393 -0.00039
Cl35 -0.00087 -0.00118 0.00014
Cl36 -0.00107 -0.00091 -0.00042
Co1 0.00083 -0.00034 -0.00125
Co2 -0.00256 0.00638 -0.00417
Cu1 -0.00097 0.00023 0.00085
Cu2 0.00010 0.00117 0.00019
Cu3 -0.00026 0.00047 0.00172
Cu4 -0.00011 -0.00159 -0.00289
Cu5 -0.00028 -0.00019 0.00149
Cu6 -0.00731 0.00399 0.01053
Cu7 0.00007 -0.00556 -0.00137
Cu8 0.02372 -0.00757 -0.00991
Cu9 0.00245 0.00221 0.00492

Cu8 moved by 0.00569 0.01388 0.00001
B1 -0.00118 -0.00192 0.00276
B2 0.00252 0.00195 0.00093
Al1 -0.00012 0.00178 -0.00048
Al2 -0.00129 -0.00262 -0.00057
Al3 -0.00017 0.00300 -0.00104
P1 0.00045 -0.00213 0.00040
P2 -0.00038 -0.00055 -0.00195
Cl1 -0.00056 -0.00243 0.00194
Cl2 0.00157 0.00084 -0.00100
Cl3 -0.00037 0.00282 0.00159
Cl4 -0.00068 0.00150 0.00016
Cl5 0.00039 -0.00153 -0.00104
Cl6 0.00009 -0.00056 -0.00059
Cl7 0.00018 0.00097 0.00094
Cl8 0.00099 -0.00026 0.00094
Cl9 -0.00107 0.00067 -0.00085
Cl10 -0.00091 -0.00309 -0.00090
Cl11 -0.00132 -0.00141 0.00016
Cl12 0.00066 0.00148 0.00074
Cl13 0.00195 0.00020 -0.00034
Cl14 0.00080 0.00120 -0.00214
Cl15 0.00142 -0.00115 -0.00024
Cl16 -0.00100 0.00001 -0.00067
Cl17 -0.00020 -0.00025 0.00091
Cl18 -0.00015 0.00031 0.00064
Cl19 -0.00004 -0.00063 0.00040
Cl20 0.00087 0.00062 0.00128
Cl21 -0.00095 -0.00208 -0.00258
Cl22 0.00008 0.00231 -0.00286
Cl23 -0.00167 0.00184 0.00368
Cl24 0.00099 0.00246 0.00041
Cl25 0.00128 -0.00207 -0.00125
Cl26 -0.00026 0.00070 -0.00048
Cl27 -0.00028 0.00034 -0.00015
Cl28 0.00152 0.00146 0.00134
Cl29 -0.00690 0.00947 -0.00880
Cl30 -0.00068 0.01282 -0.02977
Cl31 0.00249 -0.00129 -0.00201
Cl32 -0.00527 0.00220 -0.00302
Cl33 -0.00081 -0.00191 -0.00036
Cl34 -0.00170 -0.00014 -0.00130
Cl35 -0.00112 -0.00151 0.00041
Cl36 -0.00122 -0.00190 0.00002
Co1 0.00116 -0.00091 0.00012
Co2 0.00022 0.00058 0.00489
Cu1 -0.00154 0.00104 0.00076
Cu2 0.00010 0.00136 0.00057
Cu3 0.00421 -0.00007 -0.00107
Cu4 0.00129 -0.00040 -0.00072
Cu5 -0.00024 -0.00010 0.00152
Cu6 -0.00418 0.00189 0.00863
Cu7 0.00822 0.01377 0.00586
Cu8 0.00145 -0.04207 0.02205
Cu9 0.00137 0.00344 0.00212

Cu8 moved by -0.00569 -0.01388 -0.00001
B1 -0.00262 -0.00232 0.00168
B2 0.00193 -0.00116 0.00259
Al1 0.00134 0.00049 -0.00097
Al2 -0.00139 -0.00092 0.00075
Al3 -0.00316 -0.00052 -0.00014
P1 0.00085 -0.00071 -0.00096
P2 -0.00032 -0.00077 0.00076
Cl1 -0.00166 -0.00319 0.00308
Cl2 0.00181 0.00035 -0.00041
Cl3 -0.00069 0.00286 0.00203
Cl4 -0.00119 0.00058 0.00036
Cl5 0.00012 -0.00074 -0.00082
Cl6 -0.00024 -0.00032 -0.00056
Cl7 -0.00055 0.00121 0.00151
Cl8 0.00080 -0.00016 0.00105
Cl9 -0.00230 0.00009 -0.00175
Cl10 -0.00100 -0.00293 -0.00124
Cl11 -0.00003 -0.00140 -0.00053
Cl12 0.00033 0.00108 0.00077
Cl13 0.00227 -0.00011 -0.00028
Cl14 0.00135 0.00044 -0.00197
Cl15 0.00238 -0.00256 -0.00049
Cl16 0.00074 0.00023 -0.00074
Cl17 -0.00069 0.00072 0.00064
Cl18 -0.00007 -0.00091 -0.00002
Cl19 0.00058 -0.00096 -0.00022
Cl20 0.00049 0.00031 0.00094
Cl21 -0.00088 -0.00205 -0.00247
Cl22 0.00162 0.00216 -0.00047
Cl23 -0.00298 -0.00006 0.00039
Cl24 0.00200 0.00186 0.00047
Cl25 0.00203 -0.00084 -0.00224
Cl26 0.00002 0.00125 -0.00091
Cl27 0.00107 0.00233 0.00053
Cl28 0.00233 0.00237 0.00050
Cl29 0.00739 -0.00765 0.00833
Cl30 0.00107 -0.01322 0.02717
Cl31 -0.00366 0.00212 0.00272
Cl32 0.00003 -0.00299 0.00132
Cl33 -0.00117 -0.00039 -0.00048
Cl34 -0.00367 -0.00404 -0.00085
Cl35 -0.00052 -0.00118 -0.00018
Cl36 -0.00078 -0.00086 -0.00037
Co1 0.00064 -0.00048 -0.00179
Co2 -0.00250 0.00692 -0.00292
Cu1 -0.00071 -0.00202 0.00044
Cu2 -0.00021 0.00101 0.00016
Cu3 -0.00004 0.00088 0.00154
Cu4 0.00144 0.00016 -0.00124
Cu5 -0.00016 -0.00052 0.00131
Cu6 0.00211 -0.00088 -0.00580
Cu7 -0.00977 -0.01505 -0.00730
Cu8 0.00486 0.03872 -0.02592
Cu9 0.00135 0.00379 0.00295

Cu8 moved by 0.00583 0.00437 0.01311
B1 -0.00097 -0.00253 0.00210
B2 0.00132 0.00074 0.00096
Al1 0.00085 -0.00055 -0.00031
Al2 0.00053 -0.00219 -0.00102
Al3 -0.00243 0.00158 -0.00064
P1 0.00158 -0.00034 0.00122
P2 -0.00158 -0.00020 0.00019
Cl1 -0.00085 -0.00271 0.00120
Cl2 0.00127 0.00078 -0.00188
Cl3 -0.00041 0.00267 0.00155
Cl4 -0.00154 0.00003 0.00029
Cl5 -0.00026 0.00047 -0.00118
Cl6 -0.00023 0.00010 -0.00130
Cl7 -0.00018 0.00122 0.00117
Cl8 0.00103 0.00002 0.00090
Cl9 -0.00091 0.00031 -0.00027
Cl10 -0.00112 -0.00296 -0.00101
Cl11 -0.00184 -0.00152 0.00051
Cl12 -0.00025 0.00132 0.00120
Cl13 0.00190 0.00055 -0.00025
Cl14 0.00056 0.00113 -0.00195
Cl15 0.00117 -0.00111 -0.00015
Cl16 -0.00064 0.00019 -0.00045
Cl17 -0.00007 -0.00057 0.00072
Cl18 -0.00012 0.00004 -0.00056
Cl19 0.00038 -0.00096 0.00094
Cl20 0.00121 0.00068 0.00122
Cl21 -0.00094 -0.00200 -0.00270
Cl22 -0.00013 0.00206 -0.00309
Cl23 -0.00125 0.00173 0.00397
Cl24 0.00090 0.00220 0.00105
Cl25 0.00197 -0.00193 -0.00095
Cl26 0.00003 0.00104 -0.00082
Cl27 0.00046 0.00105 0.00014
Cl28 0.00257 0.00231 0.00133
Cl29 0.00338 -0.00226 -0.00344
Cl30 0.00741 -0.02577 0.04873
Cl31 -0.01148 0.00708 0.01604
Cl32 -0.00583 0.00148 -0.00295
Cl33 -0.00070 -0.00135 -0.00024
Cl34 -0.00201 -0.00122 -0.00065
Cl35 -0.00068 -0.00141 0.00017
Cl36 -0.00061 -0.00090 -0.00028
Co1 0.00112 -0.00058 0.00032
Co2 0.00112 0.00147 0.00548
Cu1 -0.00010 -0.00396 -0.00043
Cu2 -0.00002 0.00145 0.00109
Cu3 0.00439 0.00032 -0.00169
Cu4 -0.00031 -0.00149 -0.00240
Cu5 -0.00017 -0.00035 0.00153
Cu6 -0.00585 0.00570 0.00557
Cu7 0.00214 0.00794 0.00111
Cu8 0.00491 0.00860 -0.07441
Cu9 0.00131 0.00261 0.00433

Cu8 moved by -0.00583 -0.00437 -0.01311
B1 -0.00284 -0.00171 0.00234
B2 0.00312 0.00006 0.00256
Al1 0.00037 0.00282 -0.00113
Al2 -0.00320 -0.00135 0.00119
Al3 -0.00089 0.00090 -0.00055
P1 -0.00028 -0.00251 -0.00177
P2 0.00087 -0.00113 -0.00137
Cl1 -0.00137 -0.00291 0.00382
Cl2 0.00210 0.00041 0.00047
Cl3 -0.00064 0.00301 0.00208
Cl4 -0.00034 0.00204 0.00023
Cl5 0.00077 -0.00273 -0.00069
Cl6 0.00008 -0.00098 0.00014
Cl7 -0.00019 0.00096 0.00128
Cl8 0.00076 -0.00044 0.00109
Cl9 -0.00243 0.00044 -0.00232
Cl10 -0.00079 -0.00306 -0.00113
Cl11 0.00049 -0.00129 -0.00088
Cl12 0.00123 0.00124 0.00032
Cl13 0.00232 -0.00046 -0.00037
Cl14 0.00160 0.00051 -0.00215
Cl15 0.00264 -0.00260 -0.00058
Cl16 0.00039 0.00005 -0.00096
Cl17 -0.00081 0.00104 0.00083
Cl18 -0.00011 -0.00064 0.00119
Cl19 0.00018 -0.00063 -0.00077
Cl20 0.00015 0.00025 0.00099
Cl21 -0.00089 -0.00212 -0.00235
Cl22 0.00183 0.00242 -0.00024
Cl23 -0.00340 0.00007 0.00012
Cl24 0.00208 0.00212 -0.00014
Cl25 0.00134 -0.00097 -0.00254
Cl26 -0.00027 0.00092 -0.00057
Cl27 0.00033 0.00162 0.00025
Cl28 0.00129 0.00154 0.00052
Cl29 -0.00229 0.00328 0.00342
Cl30 -0.00723 0.02348 -0.04934
Cl31 0.01116 -0.00632 -0.01599
Cl32 0.00047 -0.00234 0.00123
Cl33 -0.00127 -0.00096 -0.00059
Cl34 -0.00340 -0.00302 -0.00147
Cl35 -0.00096 -0.00128 0.00006
Cl36 -0.00139 -0.00186 -0.00006
Co1 0.00068 -0.00081 -0.00199
Co2 -0.00340 0.00600 -0.00351
Cu1 -0.00214 0.00296 0.00164
Cu2 -0.00009 0.00093 -0.00035
Cu3 -0.00022 0.00048 0.00215
Cu4 0.00293 0.00121 0.00047
Cu5 -0.00022 -0.00026 0.00131
Cu6 0.00365 -0.00450 -0.00274
Cu7 -0.00406 -0.01010 -0.00303
Cu8 0.00090 -0.00837 0.06914
Cu9 0.00142 0.00462 0.00075

Cu9 moved by 0.01500 0.00000 0.00001
B1 0.00019 -0.00166 0.00149
B2 -0.00133 0.00179 0.00169
Al1 -0.00339 0.00559 -0.00847
Al2 -0.00088 -0.00175 0.00001
Al3 -0.00144 0.00120 0.00060
P1 -0.00047 0.00069 -0.00081
P2 -0.00026 -0.00150 -0.00102
Cl1 0.01400 -0.00132 0.01075
Cl2 0.00192 0.00014 -0.00068
Cl3 0.00062 0.00226 0.00156
Cl4 -0.00134 0.00008 0.00035
Cl5 0.00083 -0.00215 -0.00024
Cl6 0.01391 -0.00849 -0.01021
Cl7 -0.00062 0.00066 0.00240
Cl8 0.00252 0.00003 0.00138
Cl9 -0.00178 0.00044 -0.00137
Cl10 -0.00102 -0.00306 -0.00108
Cl11 -0.00092 -0.00139 -0.00009
Cl12 0.00032 0.00126 0.00072
Cl13 0.00175 0.00030 -0.00014
Cl14 0.00081 0.00078 -0.00200
Cl15 0.00045 -0.00144 0.00072
Cl16 -0.00079 -0.00035 -0.00083
Cl17 -0.00044 0.00036 0.00101
Cl18 -0.00009 -0.00021 0.00025
Cl19 0.00013 -0.00073 0.00027
Cl20 0.00090 0.00066 0.00119
Cl21 -0.00155 -0.00184 -0.00248
Cl22 -0.00047 0.00150 -0.00206
Cl23 -0.00285 0.00071 0.00123
Cl24 0.00094 0.00218 0.00055
Cl25 0.00154 -0.00131 -0.00181
Cl26 -0.00039 0.00138 -0.00170
Cl27 0.00013 0.00121 0.00001
Cl28 0.00218 0.00187 0.00074
Cl29 0.00084 0.00031 -0.00019
Cl30 0.00021 -0.00033 -0.00181
Cl31 0.00100 -0.00753 0.01066
Cl32 -0.00253 -0.00077 0.00042
Cl33 -0.00048 -0.00101 -0.00027
Cl34 -0.00251 -0.00177 -0.00102
Cl35 -0.00011 -0.00164 -0.00030
Cl36 0.00304 -0.01391 -0.00098
Co1 0.00243 -0.00095 -0.00031
Co2 0.00325 0.00559 -0.00336
Cu1 -0.00136 -0.00044 0.00042
Cu2 -0.00054 0.00287 0.00486
Cu3 0.00232 0.00037 0.00020
Cu4 0.00171 0.00031 -0.00105
Cu5 0.00010 -0.00013 0.00136
Cu6 -0.00100 0.00061 0.00120
Cu7 -0.00123 -0.00132 -0.00056
Cu8 0.00212 -0.00008 -0.00105
Cu9 -0.03037 0.02192 -0.00017

Cu9 moved by -0.01500 0.00000 -0.00001
B1 -0.00397 -0.00258 0.00295
B2 0.00572 -0.00095 0.00189
Al1 0.00461 -0.00331 0.00703
Al2 -0.00178 -0.00177 0.00017
Al3 -0.00189 0.00127 -0.00180
P1 0.00178 -0.00349 0.00026
P2 -0.00046 0.00017 -0.00016
Cl1 -0.01820 -0.00480 -0.00664
Cl2 0.00145 0.00104 -0.00074
Cl3 -0.00166 0.00342 0.00206
Cl4 -0.00055 0.00197 0.00017
Cl5 -0.00032 -0.00009 -0.00162
Cl6 -0.01347 0.00727 0.00811
Cl7 0.00025 0.00152 0.00003
Cl8 -0.00073 -0.00045 0.00060
Cl9 -0.00158 0.00031 -0.00123
Cl10 -0.00089 -0.00296 -0.00106
Cl11 -0.00044 -0.00142 -0.00027
Cl12 0.00064 0.00131 0.00079
Cl13 0.00247 -0.00021 -0.00048
Cl14 0.00134 0.00086 -0.00211
Cl15 0.00335 -0.00227 -0.00145
Cl16 0.00054 0.00058 -0.00058
Cl17 -0.00043 0.00009 0.00053
Cl18 -0.00014 -0.00038 0.00037
Cl19 0.00041 -0.00086 -0.00008
Cl20 0.00048 0.00028 0.00102
Cl21 -0.00029 -0.00228 -0.00256
Cl22 0.00216 0.00297 -0.00129
Cl23 -0.00183 0.00107 0.00281
Cl24 0.00206 0.00213 0.00032
Cl25 0.00177 -0.00159 -0.00167
Cl26 0.00016 0.00057 0.00031
Cl27 0.00066 0.00147 0.00038
Cl28 0.00168 0.00198 0.00111
Cl29 0.00008 0.00086 -0.00010
Cl30 -0.00007 -0.00017 -0.00152
Cl31 -0.00226 0.00857 -0.01019
Cl32 -0.00261 0.00004 -0.00203
Cl33 -0.00148 -0.00128 -0.00057
Cl34 -0.00290 -0.00242 -0.00112
Cl35 -0.00151 -0.00106 0.00051
Cl36 -0.00475 0.01106 0.00070
Co1 -0.00062 -0.00044 -0.00136
Co2 -0.00552 0.00190 0.00532
Cu1 -0.00089 -0.00059 0.00081
Cu2 0.00044 -0.00051 -0.00412
Cu3 0.00187 0.00043 0.00026
Cu4 0.00094 -0.00058 -0.00085
Cu5 -0.00050 -0.00049 0.00147
Cu6 -0.00097 0.00038 0.00150
Cu7 -0.00083 -0.00148 -0.00137
Cu8 0.00431 -0.00099 -0.00159
Cu9 0.03434 -0.01406 0.00706

Cu9 moved by 0.00569 0.01388 0.00001
B1 -0.00109 -0.00240 0.00187
B2 0.01201 0.00798 0.00750
Al1 0.00003 0.00073 -0.00171
Al2 -0.00167 -0.00130 -0.00020
Al3 -0.00155 0.00157 0.00004
P1 0.00063 0.00050 0.00016
P2 -0.00179 0.00057 -0.00111
Cl1 0.00608 -0.00475 0.00666
Cl2 0.00178 0.00075 -0.00129
Cl3 0.00018 0.00239 0.00163
Cl4 -0.00165 -0.00012 0.00011
Cl5 0.00039 -0.00090 -0.00047
Cl6 -0.00247 -0.00147 0.00352
Cl7 -0.00033 0.00109 0.00141
Cl8 0.00165 0.00004 0.00076
Cl9 -0.00132 0.00028 -0.00086
Cl10 -0.00089 -0.00316 -0.00095
Cl11 -0.00069 -0.00146 -0.00019
Cl12 0.00048 0.00100 0.00097
Cl13 0.00187 0.00048 -0.00025
Cl14 0.00095 0.00090 -0.00207
Cl15 0.00120 -0.00153 0.00011
Cl16 -0.00009 0.00019 -0.00064
Cl17 -0.00039 -0.00025 0.00088
Cl18 0.00009 -0.00066 0.00108
Cl19 0.00070 -0.00083 -0.00040
Cl20 0.00100 0.00043 0.00111
Cl21 -0.00107 -0.00179 -0.00253
Cl22 0.00008 0.00174 -0.00182
Cl23 -0.00268 0.00085 0.00142
Cl24 0.00130 0.00215 0.00043
Cl25 0.00162 -0.00154 -0.00172
Cl26 -0.00021 0.00119 -0.00115
Cl27 0.00031 0.00122 0.00002
Cl28 0.00200 0.00180 0.00078
Cl29 0.00034 0.00110 -0.00063
Cl30 -0.00005 -0.00031 -0.00139
Cl31 -0.00631 0.01492 -0.02107
Cl32 -0.00310 -0.00068 0.00003
Cl33 -0.00235 -0.00396 -0.00165
Cl34 -0.00325 -0.00137 -0.00285
Cl35 -0.00270 -0.00184 0.00015
Cl36 -0.01162 0.03077 0.00273
Co1 0.00154 -0.00081 -0.00057
Co2 0.00176 0.00461 -0.00150
Cu1 -0.00113 -0.00021 0.00025
Cu2 -0.00002 0.00219 0.00310
Cu3 0.00231 0.00039 0.00009
Cu4 0.00010 -0.00138 -0.00238
Cu5 -0.00021 -0.00027 0.00148
Cu6 -0.00087 0.00023 0.00147
Cu7 -0.00115 -0.00170 -0.00021
Cu8 0.00411 -0.00107 -0.00263
Cu9 0.00617 -0.04632 0.01248

Cu9 moved by -0.00569 -0.01388 -0.00001
B1 -0.00272 -0.00183 0.00258
B2 -0.00777 -0.00708 -0.00398
Al1 0.00115 0.00158 0.00021
Al2 -0.00099 -0.00223 0.00037
Al3 -0.00178 0.00090 -0.00124
P1 0.00066 -0.00335 -0.00073
P2 0.00110 -0.00192 -0.00006
Cl1 -0.00879 -0.00085 -0.00193
Cl2 0.00158 0.00039 -0.00013
Cl3 -0.00123 0.00330 0.00199
Cl4 -0.00022 0.00220 0.00042
Cl5 0.00014 -0.00137 -0.00140
Cl6 0.00222 0.00062 -0.00439
Cl7 -0.00006 0.00109 0.00106
Cl8 0.00016 -0.00046 0.00124
Cl9 -0.00204 0.00046 -0.00175
Cl10 -0.00102 -0.00286 -0.00118
Cl11 -0.00066 -0.00135 -0.00018
Cl12 0.00049 0.00156 0.00055
Cl13 0.00236 -0.00039 -0.00037
Cl14 0.00120 0.00073 -0.00204
Cl15 0.00260 -0.00219 -0.00085
Cl16 -0.00016 0.00004 -0.00078
Cl17 -0.00049 0.00071 0.00067
Cl18 -0.00032 0.00007 -0.00047
Cl19 -0.00015 -0.00076 0.00059
Cl20 0.00036 0.00051 0.00110
Cl21 -0.00077 -0.00233 -0.00252
Cl22 0.00162 0.00273 -0.00152
Cl23 -0.00200 0.00093 0.00263
Cl24 0.00170 0.00216 0.00044
Cl25 0.00169 -0.00136 -0.00175
Cl26 -0.00003 0.00076 -0.00024
Cl27 0.00048 0.00146 0.00037
Cl28 0.00186 0.00205 0.00107
Cl29 0.00058 0.00005 0.00035
Cl30 0.00020 -0.00019 -0.00193
Cl31 0.00565 -0.01424 0.02227
Cl32 -0.00204 -0.00004 -0.00165
Cl33 0.00041 0.00175 0.00084
Cl34 -0.00214 -0.00283 0.00076
Cl35 0.00114 -0.00083 0.00005
Cl36 0.00905 -0.03052 -0.00253
Co1 0.00027 -0.00058 -0.00110
Co2 -0.00405 0.00287 0.00351
Cu1 -0.00112 -0.00082 0.00097
Cu2 -0.00010 0.00017 -0.00237
Cu3 0.00188 0.00042 0.00036
Cu4 0.00254 0.00112 0.00048
Cu5 -0.00017 -0.00034 0.00136
Cu6 -0.00109 0.00077 0.00123
Cu7 -0.00091 -0.00110 -0.00174
Cu8 0.00233 0.00000 -0.00002
Cu9 -0.00260 0.05045 -0.00862

Cu9 moved by 0.00583 0.00437 0.01311
B1 -0.00034 -0.00159 0.00213
B2 0.00611 0.00460 0.00398
Al1 0.00142 -0.00209 0.00533
Al2 -0.00035 -0.00249 0.00091
Al3 -0.00155 0.00104 0.00063
P1 0.00053 0.00112 -0.00132
P2 -0.00117 -0.00044 -0.00115
Cl1 0.01227 -0.00181 0.00945
Cl2 0.00188 0.00010 -0.00017
Cl3 -0.00003 0.00234 0.00180
Cl4 -0.00153 -0.00025 0.00034
Cl5 -0.00005 0.00009 -0.00124
Cl6 -0.01287 0.00584 0.00774
Cl7 0.00052 0.00143 -0.00005
Cl8 0.00065 -0.00034 -0.00041
Cl9 -0.00208 0.00064 -0.00170
Cl10 -0.00113 -0.00274 -0.00151
Cl11 -0.00087 -0.00133 -0.00022
Cl12 0.00019 0.00175 0.00023
Cl13 0.00184 0.00011 -0.00029
Cl14 0.00094 0.00079 -0.00208
Cl15 0.00075 -0.00161 0.00042
Cl16 -0.00087 -0.00027 -0.00099
Cl17 -0.00025 0.00006 0.00039
Cl18 -0.00002 -0.00038 0.00071
Cl19 0.00034 -0.00082 0.00014
Cl20 0.00103 0.00055 0.00118
Cl21 -0.00069 -0.00187 -0.00260
Cl22 0.00005 0.00162 -0.00156
Cl23 -0.00263 0.00071 0.00116
Cl24 0.00173 0.00190 0.00005
Cl25 0.00159 -0.00130 -0.00191
Cl26 -0.00037 0.00138 -0.00156
Cl27 0.00034 0.00125 -0.00010
Cl28 0.00209 0.00194 0.00057
Cl29 0.00079 0.00041 -0.00045
Cl30 0.00031 -0.00012 -0.00236
Cl31 0.00726 -0.02527 0.02562
Cl32 -0.00202 -0.00066 0.00023
Cl33 -0.00147 -0.00265 -0.00103
Cl34 -0.00306 -0.00174 -0.00138
Cl35 -0.00193 -0.00148 0.00056
Cl36 -0.00450 0.00893 -0.00306
Co1 0.00092 -0.00039 -0.00048
Co2 0.00184 0.00518 -0.00341
Cu1 -0.00121 -0.00087 0.00109
Cu2 0.00071 0.00260 0.00358
Cu3 0.00210 0.00045 0.00043
Cu4 0.00340 0.00163 -0.00024
Cu5 -0.00041 -0.00059 0.00162
Cu6 -0.00126 0.00062 0.00188
Cu7 -0.00116 -0.00113 -0.00004
Cu8 0.00113 -0.00013 0.00091
Cu9 -0.00891 0.00530 -0.04176

Cu9 moved by -0.00583 -0.00437 -0.01311
B1 -0.00345 -0.00266 0.00231
B2 -0.00163 -0.00374 -0.00038
Al1 -0.00018 0.00432 -0.00676
Al2 -0.00231 -0.00103 -0.00073
Al3 -0.00178 0.00143 -0.00182
P1 0.00078 -0.00394 0.00077
P2 0.00044 -0.00088 -0.00003
Cl1 -0.01593 -0.00404 -0.00482
Cl2 0.00148 0.00107 -0.00125
Cl3 -0.00102 0.00334 0.00182
Cl4 -0.00035 0.00231 0.00018
Cl5 0.00057 -0.00233 -0.00064
Cl6 0.01347 -0.00686 -0.00938
Cl7 -0.00089 0.00075 0.00249
Cl8 0.00113 -0.00008 0.00242
Cl9 -0.00127 0.00011 -0.00090
Cl10 -0.00078 -0.00328 -0.00062
Cl11 -0.00048 -0.00148 -0.00015
Cl12 0.00077 0.00081 0.00128
Cl13 0.00238 -0.00002 -0.00032
Cl14 0.00121 0.00085 -0.00203
Cl15 0.00305 -0.00210 -0.00116
Cl16 0.00063 0.00050 -0.00042
Cl17 -0.00063 0.00040 0.00116
Cl18 -0.00021 -0.00022 -0.00008
Cl19 0.00022 -0.00078 0.00004
Cl20 0.00034 0.00038 0.00104
Cl21 -0.00115 -0.00225 -0.00244
Cl22 0.00164 0.00285 -0.00178
Cl23 -0.00206 0.00108 0.00287
Cl24 0.00127 0.00241 0.00082
Cl25 0.00172 -0.00160 -0.00156
Cl26 0.00014 0.00058 0.00018
Cl27 0.00045 0.00143 0.00049
Cl28 0.00177 0.00191 0.00128
Cl29 0.00011 0.00076 0.00017
Cl30 -0.00017 -0.00038 -0.00096
Cl31 -0.00804 0.02465 -0.02389
Cl32 -0.00312 -0.00006 -0.00184
Cl33 -0.00051 0.00035 0.00019
Cl34 -0.00234 -0.00239 -0.00075
Cl35 0.00030 -0.00121 -0.00034
Cl36 0.00244 -0.01154 0.00252
Co1 0.00089 -0.00100 -0.00119
Co2 -0.00411 0.00232 0.00541
Cu1 -0.00104 -0.00015 0.00013
Cu2 -0.00082 -0.00025 -0.00284
Cu3 0.00209 0.00036 0.00002
Cu4 -0.00075 -0.00188 -0.00169
Cu5 0.00002 -0.00003 0.00122
Cu6 -0.00071 0.00038 0.00082
Cu7 -0.00090 -0.00167 -0.00190
Cu8 0.00531 -0.00095 -0.00354
Cu9 0.01203 0.00345 0.04661
```

### The modes' shifts

Each relaxed mode's eigenvector was applied to the two cells' dynamical matrices, which gives its frequency in each to first order and keeps the modes paired. The bulk modulus from the two cells is 0.3459/0.02400 = 14.4 GPa. For the highest mode the slope is (820.07 − 822.45)/0.3459 = -6.89 cm⁻¹ per GPa, and its Grüneisen parameter, the modulus times the slope over the frequency, is 14.4 × -6.89/821.3 = -0.12. An error bar is half the difference between the slopes from squeezing and from stretching, so it holds both the noise and the curvature.

| cm⁻¹ | Symmetry | Squeezed | Stretched | Slope (cm⁻¹ per GPa) | Grüneisen parameter | Kinetic energy and motion |
| --- | --- | --- | --- | --- | --- | --- |
| 27.48 | A | 27.95 | 27.01 | 2.71 ± 0.09 | 1.42 | Cu 72%, Cl 25% |
| 32.89 | A | 33.56 | 32.50 | 3.06 ± 0.73 | 1.34 | Cu 70%, Cl 25% |
| 33.99 | A | 34.30 | 33.79 | 1.49 ± 0.27 | 0.63 | Cu 54%, Cl 39% |
| 35.99 | A | 36.93 | 35.15 | 5.16 ± 0.11 | 2.07 | Cl 70%, Cu 22% |
| 37.35 | A | 38.35 | 36.43 | 5.56 ± 0.07 | 2.15 | Cl 65%, Cu 25% |
| 39.31 | A | 40.80 | 37.94 | 8.27 ± 0.08 | 3.03 | Cl 56%, Cu 33% |
| 41.49 | A | 42.20 | 40.90 | 3.76 ± 0.23 | 1.31 | Cu 51%, Cl 39% |
| 41.66 | A | 42.53 | 40.90 | 4.71 ± 0.19 | 1.63 | Cl 52%, Cu 40% |
| 42.99 | A | 43.92 | 42.07 | 5.36 ± 0.11 | 1.80 | Cl 56%, Cu 33% |
| 43.95 | A | 45.35 | 42.60 | 7.96 ± 0.10 | 2.61 | Cl 64%, Cu 26% |
| 46.20 | A | 47.17 | 45.31 | 5.39 ± 0.07 | 1.68 | Cl 56%, Cu 32% |
| 46.68 | A | 47.48 | 45.95 | 4.41 ± 0.08 | 1.36 | Cl 55%, Cu 36% |
| 47.58 | A | 48.09 | 47.07 | 2.93 ± 0.08 | 0.89 | Cl 49%, Cu 36% |
| 48.84 | A | 50.03 | 47.76 | 6.57 ± 0.09 | 1.94 | Cl 52%, Cu 38% |
| 49.26 | A | 50.00 | 48.41 | 4.59 ± 0.45 | 1.34 | Cu 50%, Cl 45% |
| 49.61 | A | 50.41 | 48.75 | 4.81 ± 0.30 | 1.40 | Cl 48%, Cu 44% |
| 51.14 | A | 52.14 | 50.27 | 5.39 ± 0.22 | 1.52 | Cu 46%, Cl 44% |
| 51.84 | A | 52.66 | 50.96 | 4.92 ± 0.36 | 1.37 | Cl 61%, Cu 31% |
| 52.94 | A | 53.95 | 51.97 | 5.70 ± 0.05 | 1.55 | Cl 60%, Cu 31% |
| 54.56 | A | 54.98 | 54.18 | 2.34 ± 0.02 | 0.62 | Cl 54%, Cu 40% |
| 55.67 | A | 56.90 | 54.52 | 6.87 ± 0.04 | 1.78 | Cl 68%, Cu 27% |
| 56.61 | A | 57.47 | 55.80 | 4.82 ± 0.01 | 1.23 | Cl 46%, Cu 45% |
| 58.75 | A | 59.81 | 57.69 | 6.15 ± 0.18 | 1.51 | Cl 59%, Cu 37% |
| 58.75 | A | 60.29 | 57.32 | 8.58 ± 0.04 | 2.10 | Cl 54%, Cu 41% |
| 60.40 | A | 61.45 | 59.39 | 5.96 ± 0.09 | 1.42 | Cl 55%, Cu 36% |
| 61.15 | A | 61.93 | 60.36 | 4.54 ± 0.20 | 1.07 | Cl 50%, Cu 40% |
| 62.88 | A | 63.81 | 61.99 | 5.25 ± 0.06 | 1.20 | Cl 62%, Cu 33% |
| 63.74 | A | 64.77 | 62.74 | 5.86 ± 0.15 | 1.33 | Cl 55%, Cu 34% |
| 64.09 | A | 65.40 | 62.83 | 7.43 ± 0.06 | 1.67 | Cl 73%, Cu 21% |
| 64.71 | A | 66.03 | 63.39 | 7.63 ± 0.23 | 1.70 | Cl 65%, Cu 29% |
| 66.18 | A | 67.11 | 65.21 | 5.50 ± 0.32 | 1.20 | Cl 55%, Cu 34% |
| 68.16 | A | 69.27 | 67.12 | 6.23 ± 0.03 | 1.32 | Cl 57%, Cu 31% |
| 69.47 | A | 70.82 | 68.17 | 7.68 ± 0.09 | 1.59 | Cl 65%, Cu 29% |
| 70.44 | A | 71.96 | 69.04 | 8.43 ± 0.05 | 1.73 | Cl 69%, Cu 21% |
| 71.47 | A | 72.74 | 70.25 | 7.21 ± 0.12 | 1.45 | Cl 63%, Cu 27% |
| 72.87 | A | 73.99 | 71.80 | 6.31 ± 0.07 | 1.25 | Cl 52%, Cu 42% |
| 74.22 | A | 75.28 | 73.21 | 5.98 ± 0.06 | 1.16 | Cl 69%, Cu 24% |
| 74.85 | A | 75.90 | 73.85 | 5.93 ± 0.04 | 1.14 | Cl 58%, Cu 30% |
| 76.84 | A | 78.01 | 75.64 | 6.87 ± 0.29 | 1.29 | Cl 57%, Cu 32% |
| 77.48 | A | 78.60 | 76.37 | 6.45 ± 0.18 | 1.20 | Cl 63%, Cu 24% |
| 78.01 | A | 79.61 | 76.52 | 8.91 ± 0.03 | 1.65 | Cl 69%, Cu 21% |
| 80.07 | A | 81.66 | 78.58 | 8.91 ± 0.01 | 1.60 | Cl 65%, Cu 27% |
| 80.99 | A | 82.48 | 79.60 | 8.32 ± 0.02 | 1.48 | Cl 77%, Cu 18% |
| 81.73 | A | 83.67 | 79.91 | 10.88 ± 0.02 | 1.92 | Cl 71%, Cu 21% |
| 83.27 | A | 84.72 | 81.82 | 8.39 ± 0.28 | 1.45 | Cl 77% |
| 83.76 | A | 85.53 | 82.08 | 9.95 ± 0.04 | 1.71 | Cl 76%, Cu 16% |
| 85.97 | A | 87.75 | 84.28 | 10.04 ± 0.08 | 1.68 | Cl 80% |
| 87.20 | A | 88.03 | 86.44 | 4.61 ± 0.04 | 0.76 | Cl 49%, Cu 41% |
| 87.97 | A | 89.51 | 86.50 | 8.68 ± 0.09 | 1.42 | Cl 79% |
| 89.72 | A | 90.89 | 88.52 | 6.87 ± 0.31 | 1.10 | Cl 68%, Cu 22% |
| 91.77 | A | 93.23 | 90.37 | 8.28 ± 0.10 | 1.30 | Cl 76%, Cu 15% |
| 94.21 | A | 96.02 | 92.50 | 10.20 ± 0.02 | 1.56 | Cl 68%, Cu 25% |
| 96.85 | A | 97.88 | 95.89 | 5.76 ± 0.01 | 0.86 | Cl 71%, Cu 18% |
| 97.03 | A | 98.43 | 95.70 | 7.87 ± 0.03 | 1.17 | Cl 76% |
| 99.50 | A | 100.92 | 98.19 | 7.88 ± 0.07 | 1.14 | Cl 75%, Cu 18% |
| 100.79 | A | 102.65 | 99.02 | 10.52 ± 0.09 | 1.50 | Cl 85% |
| 102.33 | A | 103.44 | 101.22 | 6.41 ± 0.19 | 0.90 | Cl 62%, Cu 26% |
| 103.40 | A | 104.94 | 101.84 | 8.96 ± 0.38 | 1.25 | Cl 85% |
| 105.20 | A | 106.68 | 103.79 | 8.35 ± 0.10 | 1.14 | Cl 74%, Cu 18% |
| 106.00 | A | 106.91 | 105.16 | 5.07 ± 0.01 | 0.69 | Cl 69%, Co 16% |
| 107.70 | A | 108.64 | 106.79 | 5.34 ± 0.07 | 0.71 | Cl 62%, Cu 22% |
| 110.30 | A | 111.92 | 108.66 | 9.40 ± 0.38 | 1.23 | Cl 75% |
| 112.91 | A | 114.34 | 111.55 | 8.04 ± 0.03 | 1.03 | Cl 83% |
| 115.56 | A | 116.90 | 114.30 | 7.54 ± 0.01 | 0.94 | Cl 65%, Cu 24% |
| 120.72 | A | 122.49 | 119.04 | 9.97 ± 0.11 | 1.19 | Cl 74%, Cu 21% |
| 123.71 | A | 124.90 | 122.60 | 6.67 ± 0.02 | 0.78 | Cl 87% |
| 125.77 | A | 126.98 | 124.62 | 6.80 ± 0.04 | 0.78 | Cl 82% |
| 130.38 | A | 131.67 | 129.13 | 7.35 ± 0.16 | 0.81 | Cl 69% |
| 133.22 | A | 134.93 | 131.58 | 9.70 ± 0.09 | 1.05 | Cl 76%, Cu 19% |
| 134.75 | A | 136.10 | 133.48 | 7.57 ± 0.02 | 0.81 | Cl 70%, Cu 24% |
| 135.70 | A | 137.14 | 134.31 | 8.17 ± 0.14 | 0.87 | Cl 49%, Cu 39% |
| 138.69 | A | 139.64 | 137.78 | 5.37 ± 0.02 | 0.56 | Cl 80% |
| 144.12 | A | 145.29 | 143.02 | 6.57 ± 0.04 | 0.66 | Cl 88% |
| 145.53 | A | 147.17 | 143.97 | 9.25 ± 0.06 | 0.92 | Cl 78%, Cu 19% |
| 147.51 | A | 149.34 | 145.73 | 10.43 ± 0.18 | 1.02 | Cl 79%, Cu 18% |
| 155.07 | A | 155.32 | 154.84 | 1.39 ± 0.01 | 0.13 | Cl 76%, Al 16% |
| 158.27 | A | 159.30 | 157.22 | 6.03 ± 0.28 | 0.55 | Cl 78%, Cu 15% |
| 159.55 | A | 160.79 | 158.31 | 7.18 ± 0.22 | 0.65 | Cl 78% |
| 161.83 | A | 162.17 | 161.49 | 1.97 ± 0.03 | 0.18 | Cl 76%, Al 15% |
| 164.89 | A | 165.54 | 164.27 | 3.69 ± 0.03 | 0.32 | Cl 76% |
| 165.56 | A | 166.06 | 165.08 | 2.84 ± 0.05 | 0.25 | Cl 77%, Al 17% |
| 168.10 | A | 168.91 | 167.32 | 4.61 ± 0.10 | 0.40 | Cl 82% |
| 170.93 | A | 172.11 | 169.76 | 6.80 ± 0.19 | 0.57 | Cl 72% |
| 173.78 | A | 174.51 | 173.11 | 4.05 ± 0.02 | 0.34 | Cl 99% |
| 175.95 | A | 176.70 | 175.24 | 4.22 ± 0.01 | 0.35 | Cl 95% |
| 176.56 | A | 177.94 | 175.21 | 7.89 ± 0.19 | 0.64 | Cl 80% |
| 180.19 | A | 181.45 | 178.97 | 7.16 ± 0.10 | 0.57 | Cl 77%, Cu 21% |
| 184.41 | A | 185.90 | 182.95 | 8.52 ± 0.20 | 0.67 | Cl 82%, Cu 17% |
| 187.58 | A | 189.13 | 186.04 | 8.94 ± 0.24 | 0.69 | Cl 78%, Cu 19% |
| 192.44 | A | 193.16 | 191.75 | 4.08 ± 0.05 | 0.31 | Cl 84% |
| 194.28 | A | 196.39 | 192.23 | 12.05 ± 0.23 | 0.89 | Cl 88% |
| 203.34 | A | 204.54 | 202.16 | 6.90 ± 0.15 | 0.49 | Cl 85% |
| 205.70 | A | 207.45 | 203.99 | 10.01 ± 0.21 | 0.70 | Cl 87% |
| 208.30 | A | 210.51 | 206.13 | 12.65 ± 0.29 | 0.87 | Cl 86% |
| 208.70 | A | 210.75 | 206.65 | 11.88 ± 0.36 | 0.82 | Cl 86% |
| 211.45 | A | 213.53 | 209.40 | 11.94 ± 0.30 | 0.81 | Cl 87% |
| 213.90 | A | 215.75 | 212.06 | 10.69 ± 0.30 | 0.72 | Cl 83% |
| 216.07 | A | 217.79 | 214.35 | 9.94 ± 0.30 | 0.66 | Cl 85% |
| 218.85 | A | 220.93 | 216.77 | 12.03 ± 0.36 | 0.79 | Cl 85% |
| 221.41 | A | 223.49 | 219.36 | 11.95 ± 0.29 | 0.78 | Cl 88% |
| 230.34 | A | 232.22 | 228.43 | 10.94 ± 0.46 | 0.68 | Cl 87% |
| 231.85 | A | 233.56 | 230.15 | 9.86 ± 0.28 | 0.61 | Cl 87% |
| 235.69 | A | 237.22 | 234.15 | 8.86 ± 0.32 | 0.54 | Cl 84% |
| 238.78 | A | 240.39 | 237.17 | 9.29 ± 0.33 | 0.56 | Cl 89% |
| 240.29 | A | 241.97 | 238.64 | 9.65 ± 0.26 | 0.58 | Cl 88% |
| 240.40 | A | 242.36 | 238.45 | 11.29 ± 0.36 | 0.68 | Cl 84% |
| 242.06 | A | 242.93 | 241.22 | 4.95 ± 0.10 | 0.29 | Cl 84% |
| 243.04 | A | 243.55 | 242.57 | 2.84 ± 0.01 | 0.17 | Cl 85% |
| 243.91 | A | 245.20 | 242.66 | 7.33 ± 0.13 | 0.43 | Cl 87% |
| 245.25 | A | 245.57 | 244.94 | 1.82 ± 0.01 | 0.11 | Cl 84% |
| 248.39 | A | 250.11 | 246.70 | 9.87 ± 0.25 | 0.57 | Cl 85% |
| 249.72 | A | 251.55 | 247.88 | 10.63 ± 0.38 | 0.61 | Cl 72%, Cu 25% |
| 252.87 | A | 254.96 | 250.76 | 12.14 ± 0.48 | 0.69 | Cl 80% |
| 253.84 | A | 255.64 | 251.99 | 10.55 ± 0.49 | 0.60 | Cl 83% |
| 264.95 | A | 267.03 | 262.77 | 12.32 ± 0.69 | 0.67 | Cl 80%, Cu 18% |
| 266.12 | A | 267.64 | 264.49 | 9.09 ± 0.58 | 0.49 | Cl 82% |
| 269.21 | A | 271.04 | 267.31 | 10.81 ± 0.53 | 0.58 | Cl 80% |
| 270.81 | A | 271.59 | 269.96 | 4.70 ± 0.35 | 0.25 | Cl 90% |
| 277.93 | A | 279.27 | 276.56 | 7.86 ± 0.34 | 0.41 | Cl 81% |
| 279.70 | A | 281.22 | 278.18 | 8.80 ± 0.30 | 0.45 | Cl 79% |
| 285.33 | A | 285.95 | 284.62 | 3.84 ± 0.38 | 0.19 | Cl 76%, Cu 22% |
| 287.93 | A | 289.38 | 286.49 | 8.37 ± 0.27 | 0.42 | Cl 67%, Co 31% |
| 291.38 | A | 292.74 | 290.01 | 7.89 ± 0.31 | 0.39 | Cl 90% |
| 293.02 | A | 294.25 | 291.74 | 7.26 ± 0.37 | 0.36 | Cl 85% |
| 295.18 | A | 296.53 | 293.81 | 7.87 ± 0.30 | 0.38 | Cl 92% |
| 298.65 | A | 299.70 | 297.56 | 6.18 ± 0.34 | 0.30 | Cl 91% |
| 303.13 | A | 304.47 | 301.78 | 7.77 ± 0.27 | 0.37 | Cl 79% |
| 304.33 | A | 305.19 | 303.47 | 4.96 ± 0.16 | 0.23 | Cl 73% |
| 317.04 | A | 318.26 | 315.78 | 7.18 ± 0.37 | 0.33 | Cl 73%, Co 26% |
| 324.98 | A | 325.44 | 324.49 | 2.74 ± 0.16 | 0.12 | Cl 58%, Co 41% |
| 334.86 | A | 336.03 | 333.68 | 6.79 ± 0.26 | 0.29 | Cl 63%, Co 36% |
| 335.77 | A | 336.45 | 335.08 | 3.95 ± 0.15 | 0.17 | Cl 97% |
| 337.72 | A | 338.43 | 337.00 | 4.12 ± 0.16 | 0.18 | Cl 97% |
| 340.21 | A | 340.95 | 339.45 | 4.36 ± 0.21 | 0.18 | Cl 99% |
| 346.45 | A | 348.06 | 344.88 | 9.19 ± 0.19 | 0.38 | Cl 64%, B 34% |
| 380.74 | A | 381.43 | 379.99 | 4.15 ± 0.34 | 0.16 | Cl 53%, Cu 46% |
| 394.86 | A | 396.08 | 393.67 | 6.97 ± 0.18 | 0.25 | Cl 96% |
| 435.83 | A | 435.45 | 436.19 | -2.12 ± 0.03 | -0.07 | Cl 100% |
| 443.03 | A | 443.47 | 442.57 | 2.61 ± 0.18 | 0.08 | Al 64%, Cl 35% |
| 461.39 | A | 461.99 | 460.77 | 3.53 ± 0.17 | 0.11 | Al 63%, Cl 36% |
| 462.51 | A | 463.27 | 461.70 | 4.52 ± 0.27 | 0.14 | Al 63%, Cl 36% |
| 467.17 | A | 468.80 | 465.54 | 9.42 ± 0.30 | 0.29 | Cl 51%, B 29%, Al 19% |
| 474.44 | A | 475.31 | 473.55 | 5.09 ± 0.26 | 0.15 | Al 61%, Cl 36% |
| 479.06 | A | 480.33 | 477.77 | 7.39 ± 0.28 | 0.22 | Al 51%, Cl 37% |
| 480.81 | A | 481.55 | 480.04 | 4.36 ± 0.23 | 0.13 | Al 63%, Cl 34% |
| 487.17 | A | 487.68 | 486.61 | 3.09 ± 0.22 | 0.09 | Cl 36%, P 35%, Al 29% |
| 490.96 | A | 491.92 | 489.94 | 5.71 ± 0.37 | 0.17 | Al 54%, Cl 35% |
| 499.95 | A | 500.71 | 499.15 | 4.50 ± 0.26 | 0.13 | Al 49%, Cl 34%, P 16% |
| 507.23 | A | 507.98 | 506.43 | 4.48 ± 0.30 | 0.13 | P 59%, Cl 36% |
| 530.99 | A | 531.60 | 530.34 | 3.64 ± 0.21 | 0.10 | P 54%, Cl 33% |
| 534.84 | A | 535.89 | 533.76 | 6.15 ± 0.26 | 0.17 | Al 55%, Cl 35% |
| 558.52 | A | 561.87 | 555.14 | 19.46 ± 0.71 | 0.50 | B 85%; stretches B–Cl |
| 634.09 | A | 633.72 | 634.44 | -2.07 ± 0.03 | -0.05 | P 64%, Cl 35% |
| 640.84 | A | 640.54 | 641.13 | -1.70 ± 0.03 | -0.04 | P 63%, Cl 35% |
| 644.32 | A | 643.80 | 644.82 | -2.95 ± 0.03 | -0.07 | P 50%, Cl 30%, B 20% |
| 646.30 | A | 645.03 | 647.51 | -7.16 ± 0.10 | -0.16 | B 65%, Cl 18%, P 16%; stretches B–Cl |
| 706.73 | A | 706.38 | 707.04 | -1.92 ± 0.06 | -0.04 | B 85%; stretches B–Cl |
| 768.42 | A | 768.52 | 768.25 | 0.81 ± 0.22 | 0.02 | B 86%; stretches B–Cl |
| 821.29 | A | 820.07 | 822.45 | -6.89 ± 0.05 | -0.12 | B 86%; stretches B–Cl |

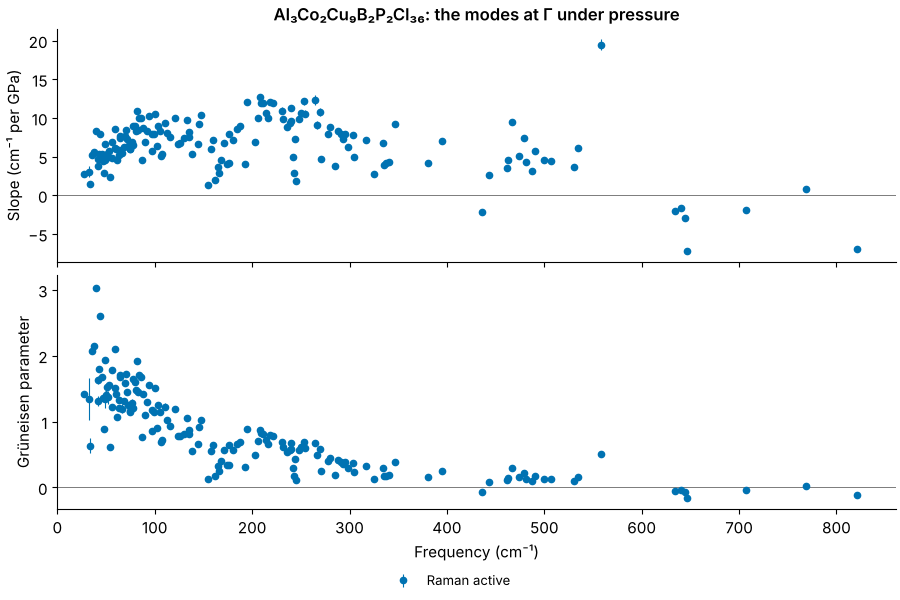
The slope with pressure (top) and the Grüneisen parameter (bottom) of each mode at Γ of polymorph F2 of Al3Co2Cu9B2P2Cl36. An error bar is half the difference between the slopes from squeezing and from stretching.

The error bars are numerical, and rounded up. They leave out the functional's own error, which is usually the larger, and all effects of temperature.


```
Our DFT code, r²SCAN+rVV10+U with spin, the forces in the squeezed cell: 54 atoms (P1 at rest), 3×3×3 k-points, 500 eV, 26 s (median of 325 runs) on one NVIDIA GB200 GPU
Our DFT code, r²SCAN+rVV10+U with spin, the forces in the stretched cell: 54 atoms (P1 at rest), 3×3×3 k-points, 500 eV, 26 s (median of 325 runs) on one NVIDIA GB200 GPU
```

## Photoelasticity: polymorph F2 of Al3Co2Cu9B2P2Cl36

The state of this polymorph that was run is F2-1.

The modes are from r²SCAN+rVV10 with a Hubbard U of 4.46 eV on Co, and the response to a field from HSE06, in our DFT code. The log of the vibrations tells of the spins and the U.

A strain changes the refractive indices. The photoelastic tensor p is the slope of the inverse of ε∞ against the strain.

The relaxed cell was strained in each of the six ways, in both senses, with the atoms held at their fractional places. The stress in GPa, positive in tension, and the forces in eV/Å are from r²SCAN+rVV10 with a Hubbard U of 4.46 eV on Co on a mesh of 4×4×3 k-points. ε∞ is from HSE06 on a mesh of 2×2×2. Shears are engineering strains, and tensors are listed as xx, yy, zz, yz, xz and xy. Our DFT code returned:

```
strain xx +1%
stress 0.8292 0.2867 0.3831 0.0753 -0.0758 0.1262
ε∞ 3.010542 2.973329 3.012779 -0.041452 -0.010159 -0.011086
B1 -0.05565 -0.04505 -0.02995
B2 0.05801 -0.04211 -0.07959
Al1 -0.00169 -0.06322 -0.10160
Al2 -0.00703 -0.06838 -0.09207
Al3 0.02580 -0.05073 -0.09644
P1 0.07500 -0.11597 -0.06014
P2 -0.02182 -0.09314 -0.14751
Cl1 -0.00910 -0.02486 0.05598
Cl2 -0.01564 -0.00499 -0.04063
Cl3 -0.19435 0.04820 0.07235
Cl4 0.11830 0.09101 0.01293
Cl5 0.00528 -0.01778 -0.02625
Cl6 -0.03994 0.01985 -0.00726
Cl7 -0.07768 0.03078 0.10366
Cl8 0.09841 0.05137 0.07313
Cl9 -0.00571 -0.01091 -0.02645
Cl10 -0.01116 -0.00908 -0.03357
Cl11 -0.07281 0.02515 0.09730
Cl12 0.09786 0.08162 0.07403
Cl13 0.01548 -0.05018 -0.02220
Cl14 -0.02319 -0.00830 -0.05632
Cl15 -0.09800 -0.02704 0.04838
Cl16 0.14780 0.07997 0.05846
Cl17 0.02799 -0.04181 -0.01333
Cl18 -0.03261 0.00383 -0.04524
Cl19 -0.21045 0.00253 0.13795
Cl20 0.23698 0.12717 0.06722
Cl21 0.00308 -0.01967 -0.02545
Cl22 0.03421 0.04840 0.00511
Cl23 -0.01064 0.00149 0.05337
Cl24 0.08035 0.04969 -0.00113
Cl25 0.00650 -0.02643 -0.02197
Cl26 -0.01157 0.00182 -0.02530
Cl27 0.06783 0.05698 0.07108
Cl28 -0.09122 0.03753 0.10792
Cl29 0.08154 -0.01553 0.05300
Cl30 0.00289 -0.00615 -0.01696
Cl31 -0.00748 0.04385 0.04039
Cl32 -0.07881 0.02726 0.01225
Cl33 0.02877 -0.05396 -0.01985
Cl34 -0.05151 -0.02705 -0.02194
Cl35 -0.23865 0.02391 0.11175
Cl36 0.17459 0.04694 0.03184
Co1 0.00875 -0.04056 -0.04490
Co2 0.01498 0.00038 -0.03604
Cu1 -0.00883 -0.01688 -0.02474
Cu2 -0.01028 0.01257 -0.02550
Cu3 0.02476 -0.01827 -0.03255
Cu4 -0.01363 -0.02035 -0.01204
Cu5 -0.00497 -0.00846 -0.02909
Cu6 0.01935 0.01153 0.00049
Cu7 -0.04446 -0.01019 -0.04007
Cu8 0.00907 0.01411 -0.01514
Cu9 -0.01468 -0.00089 -0.01737

strain xx -1%
stress -0.8853 -0.3040 -0.4083 -0.0819 0.0836 -0.1411
ε∞ 3.033198 3.003796 3.047975 -0.041869 -0.009292 -0.009050
B1 0.05395 0.04572 0.04063
B2 -0.05578 0.05006 0.09404
Al1 0.00491 0.07069 0.10892
Al2 0.00650 0.07034 0.10072
Al3 -0.03098 0.05736 0.10418
P1 -0.08322 0.12268 0.06699
P2 0.02302 0.10128 0.16058
Cl1 0.00221 0.01932 -0.05773
Cl2 0.01783 0.00684 0.04069
Cl3 0.21035 -0.04848 -0.07717
Cl4 -0.12637 -0.09607 -0.01209
Cl5 -0.00457 0.01697 0.02614
Cl6 0.04239 -0.02315 0.00438
Cl7 0.07914 -0.03274 -0.10972
Cl8 -0.10201 -0.05678 -0.07703
Cl9 0.00318 0.01138 0.02470
Cl10 0.00870 0.00390 0.03222
Cl11 0.07273 -0.03114 -0.10527
Cl12 -0.10134 -0.08516 -0.07862
Cl13 -0.00988 0.05078 0.02197
Cl14 0.02571 0.01161 0.05424
Cl15 0.10950 0.02523 -0.05384
Cl16 -0.15509 -0.08517 -0.06384
Cl17 -0.02857 0.04359 0.01569
Cl18 0.03208 -0.00398 0.04853
Cl19 0.22414 -0.00301 -0.15007
Cl20 -0.25089 -0.13769 -0.07037
Cl21 -0.00432 0.01584 0.02306
Cl22 -0.03404 -0.04729 -0.00913
Cl23 0.00331 -0.00012 -0.05668
Cl24 -0.08253 -0.04840 0.00091
Cl25 -0.00292 0.02563 0.01935
Cl26 0.01127 -0.00012 0.02443
Cl27 -0.06913 -0.05976 -0.07682
Cl28 0.09862 -0.03748 -0.11518
Cl29 -0.08785 0.01654 -0.05818
Cl30 -0.00272 0.00513 0.01533
Cl31 0.00653 -0.04674 -0.04324
Cl32 0.08050 -0.02912 -0.01739
Cl33 -0.02968 0.05309 0.01903
Cl34 0.04733 0.02622 0.01866
Cl35 0.25144 -0.02706 -0.12109
Cl36 -0.18888 -0.05615 -0.03591
Co1 -0.00747 0.04284 0.04884
Co2 -0.01782 0.00727 0.04167
Cu1 0.00713 0.01813 0.02972
Cu2 0.01415 -0.01036 0.03103
Cu3 -0.02379 0.02229 0.03898
Cu4 0.01778 0.02209 0.01265
Cu5 0.00536 0.01021 0.03547
Cu6 -0.02452 -0.01143 0.00377
Cu7 0.04820 0.00936 0.04393
Cu8 -0.00469 -0.01501 0.01263
Cu9 0.02112 0.01002 0.02525

strain yy +1%
stress 0.2850 1.0030 0.2605 0.0599 0.0537 -0.0962
ε∞ 3.004896 2.978357 3.013094 -0.041807 -0.010542 -0.009317
B1 -0.02784 0.13227 0.01670
B2 -0.05545 0.12430 0.01738
Al1 -0.07098 0.14626 0.03070
Al2 -0.06929 0.11215 0.04931
Al3 -0.08093 0.10899 0.01272
P1 -0.09208 -0.05097 -0.05034
P2 -0.14035 0.17655 0.03496
Cl1 -0.00295 -0.04058 -0.01925
Cl2 -0.01249 0.01881 -0.01686
Cl3 -0.04019 0.02569 0.01090
Cl4 0.10556 0.15836 0.02077
Cl5 0.04607 -0.21977 -0.05422
Cl6 -0.02257 0.04563 -0.03455
Cl7 0.00663 0.02865 0.02154
Cl8 0.03354 0.03450 0.04965
Cl9 0.03482 -0.19699 -0.05463
Cl10 -0.00611 -0.01452 -0.04337
Cl11 0.00780 0.03796 0.01525
Cl12 0.04240 0.06615 0.03412
Cl13 0.05673 -0.32673 -0.03626
Cl14 -0.00510 -0.00862 -0.05363
Cl15 -0.00180 -0.07418 0.01155
Cl16 0.03667 0.09744 0.04457
Cl17 0.09273 -0.37548 -0.03595
Cl18 -0.02686 0.05522 -0.04252
Cl19 -0.01202 0.01999 -0.00328
Cl20 0.08833 0.11683 0.04336
Cl21 0.03425 -0.15043 -0.04624
Cl22 0.02846 0.07673 -0.00349
Cl23 -0.00871 0.00687 -0.00184
Cl24 0.04294 0.03894 0.01085
Cl25 0.04985 -0.19189 -0.03169
Cl26 -0.01465 0.02762 -0.02725
Cl27 0.03711 0.06180 0.03613
Cl28 0.00348 0.03494 0.01871
Cl29 0.02505 -0.04866 0.03957
Cl30 0.01321 -0.08990 -0.05938
Cl31 0.00269 0.08210 0.00420
Cl32 -0.01957 0.04476 -0.02183
Cl33 0.05568 -0.31919 -0.04472
Cl34 -0.01890 -0.06818 -0.01212
Cl35 -0.03765 0.03158 0.02142
Cl36 0.05484 0.00209 0.02201
Co1 -0.06637 0.08900 0.02756
Co2 -0.04181 0.04149 0.01335
Cu1 -0.02673 0.07668 0.02575
Cu2 0.04623 -0.09786 0.04972
Cu3 -0.02158 0.03774 0.00931
Cu4 -0.02358 0.04741 -0.01189
Cu5 -0.01033 0.02031 0.00436
Cu6 0.01302 -0.00055 -0.02476
Cu7 -0.00750 -0.02675 -0.02542
Cu8 0.00922 0.02672 0.02690
Cu9 -0.00291 0.04874 0.03215

strain yy -1%
stress -0.3058 -1.0864 -0.2745 -0.0681 -0.0601 0.1103
ε∞ 3.038571 2.999065 3.047611 -0.041510 -0.008759 -0.010989
B1 0.03087 -0.15831 -0.01488
B2 0.06742 -0.14415 -0.01681
Al1 0.07965 -0.16443 -0.03622
Al2 0.07424 -0.13427 -0.05203
Al3 0.08606 -0.12411 -0.01503
P1 0.10528 0.04304 0.05490
P2 0.15311 -0.20676 -0.03945
Cl1 -0.00124 0.03714 0.02567
Cl2 0.01603 -0.01850 0.01689
Cl3 0.04132 -0.02115 -0.00757
Cl4 -0.11572 -0.16681 -0.02141
Cl5 -0.05174 0.23992 0.05802
Cl6 0.02470 -0.04857 0.03403
Cl7 -0.00851 -0.02896 -0.02057
Cl8 -0.03261 -0.03631 -0.05033
Cl9 -0.04311 0.21762 0.05715
Cl10 0.00209 0.01577 0.04169
Cl11 -0.01041 -0.04288 -0.01662
Cl12 -0.04385 -0.06543 -0.03442
Cl13 -0.05872 0.35530 0.03954
Cl14 0.00562 0.01965 0.05309
Cl15 0.00188 0.07922 -0.01011
Cl16 -0.04069 -0.10015 -0.04880
Cl17 -0.10493 0.41286 0.04240
Cl18 0.02799 -0.05722 0.04532
Cl19 0.01389 -0.02192 0.00303
Cl20 -0.09204 -0.12061 -0.04438
Cl21 -0.04074 0.16071 0.04689
Cl22 -0.02824 -0.07485 -0.00019
Cl23 0.00441 -0.00581 0.00634
Cl24 -0.04353 -0.03483 -0.01022
Cl25 -0.05318 0.20922 0.03167
Cl26 0.01482 -0.02611 0.02630
Cl27 -0.03794 -0.06151 -0.03787
Cl28 -0.00085 -0.03287 -0.01813
Cl29 -0.02740 0.05418 -0.04172
Cl30 -0.01608 0.10110 0.06150
Cl31 -0.00549 -0.08630 -0.00454
Cl32 0.01611 -0.04594 0.02082
Cl33 -0.06330 0.34476 0.04825
Cl34 0.01259 0.07836 0.01046
Cl35 0.03687 -0.03336 -0.02223
Cl36 -0.06145 0.00366 -0.02351
Co1 0.07476 -0.10387 -0.03177
Co2 0.04560 -0.04209 -0.01261
Cu1 0.02884 -0.08949 -0.02756
Cu2 -0.05135 0.11314 -0.05519
Cu3 0.02976 -0.04591 -0.00949
Cu4 0.03177 -0.05917 0.01220
Cu5 0.01313 -0.02674 -0.00199
Cu6 -0.01599 0.00211 0.02805
Cu7 0.00682 0.02791 0.02439
Cu8 -0.00320 -0.03421 -0.03183
Cu9 0.00670 -0.05208 -0.03114

strain zz +1%
stress 0.3819 0.2601 1.0033 -0.1376 0.0052 -0.0341
ε∞ 3.005097 2.972916 3.021206 -0.042502 -0.009215 -0.010413
B1 0.01188 -0.03074 0.03982
B2 0.02867 0.00784 -0.06415
Al1 0.06891 -0.07444 0.06619
Al2 0.07899 -0.07323 0.05406
Al3 0.08231 -0.07112 0.13724
P1 0.07283 -0.01164 0.18046
P2 0.15445 -0.09727 0.10476
Cl1 -0.02845 -0.04798 -0.00024
Cl2 -0.04229 0.00804 -0.28369
Cl3 -0.05938 0.01702 0.06394
Cl4 0.02397 0.01562 0.01093
Cl5 -0.00369 -0.00268 -0.04917
Cl6 -0.07550 0.07701 -0.13478
Cl7 -0.05716 0.01073 0.10508
Cl8 0.01689 -0.00382 0.07710
Cl9 -0.00556 -0.00595 -0.04403
Cl10 -0.04839 0.05448 -0.18449
Cl11 -0.06287 0.01095 0.11032
Cl12 0.01768 0.02703 0.06567
Cl13 0.02209 -0.04890 -0.00528
Cl14 -0.03285 0.04545 -0.19034
Cl15 -0.04061 -0.01232 0.09830
Cl16 0.04706 0.02615 0.07945
Cl17 0.01349 -0.01506 0.00002
Cl18 -0.08803 0.09876 -0.31629
Cl19 -0.12558 -0.00109 0.16822
Cl20 0.04577 0.01484 0.04243
Cl21 -0.01553 0.01156 -0.11683
Cl22 0.00128 0.06106 -0.05926
Cl23 -0.04073 -0.00218 -0.03304
Cl24 0.07379 0.03083 -0.14067
Cl25 -0.00216 0.00005 -0.07527
Cl26 -0.05103 0.06595 -0.25203
Cl27 0.00975 0.01397 0.07215
Cl28 -0.05745 0.01740 0.10230
Cl29 0.00811 -0.04685 0.16455
Cl30 -0.00449 0.03829 -0.11418
Cl31 -0.01429 0.06993 -0.00424
Cl32 -0.06637 0.05176 -0.06079
Cl33 0.02459 -0.04802 0.00962
Cl34 -0.02676 -0.01120 -0.07271
Cl35 -0.08571 0.01055 0.12149
Cl36 0.04215 0.00219 0.05199
Co1 0.03755 -0.03744 0.02521
Co2 0.05415 -0.04531 0.02830
Cu1 0.00662 -0.01352 0.00151
Cu2 -0.00141 0.03345 0.00876
Cu3 0.03030 -0.01793 0.01957
Cu4 -0.01196 -0.02482 0.01047
Cu5 0.02542 -0.01882 0.06104
Cu6 0.00679 0.01732 0.00401
Cu7 0.00304 -0.00447 0.04050
Cu8 0.01687 -0.02451 0.05621
Cu9 0.02287 -0.04691 0.01977

strain zz -1%
stress -0.4096 -0.2750 -1.0800 0.1582 -0.0075 0.0377
ε∞ 3.038463 3.004239 3.039815 -0.040927 -0.010156 -0.009844
B1 -0.02129 0.03179 -0.04260
B2 -0.02674 -0.00430 0.06359
Al1 -0.07457 0.08400 -0.07714
Al2 -0.08960 0.07710 -0.06267
Al3 -0.09403 0.08121 -0.15570
P1 -0.07850 0.01115 -0.20730
P2 -0.17040 0.10644 -0.12199
Cl1 0.02735 0.04683 0.00768
Cl2 0.05150 -0.00829 0.31417
Cl3 0.06120 -0.01313 -0.06363
Cl4 -0.02669 -0.01573 -0.01033
Cl5 0.00580 -0.00074 0.05178
Cl6 0.08357 -0.08738 0.14257
Cl7 0.06084 -0.01031 -0.10724
Cl8 -0.01369 0.00426 -0.07830
Cl9 0.00378 0.00418 0.04403
Cl10 0.05133 -0.06681 0.19643
Cl11 0.06549 -0.01447 -0.11501
Cl12 -0.01629 -0.02520 -0.06638
Cl13 -0.01824 0.04893 0.00380
Cl14 0.03897 -0.04837 0.20129
Cl15 0.04900 0.01015 -0.10429
Cl16 -0.04911 -0.02584 -0.08250
Cl17 -0.01503 0.01613 0.00104
Cl18 0.09653 -0.11067 0.34438
Cl19 0.13499 0.00073 -0.17733
Cl20 -0.04690 -0.01435 -0.04153
Cl21 0.01692 -0.01973 0.12578
Cl22 0.00212 -0.06241 0.06244
Cl23 0.04079 0.00438 0.04733
Cl24 -0.07961 -0.02776 0.15918
Cl25 0.00699 -0.00464 0.07971
Cl26 0.05661 -0.07216 0.27175
Cl27 -0.00698 -0.01261 -0.07517
Cl28 0.06461 -0.01485 -0.10433
Cl29 -0.00552 0.05370 -0.18093
Cl30 0.00592 -0.04483 0.12223
Cl31 0.01603 -0.07609 0.00610
Cl32 0.06821 -0.05615 0.06507
Cl33 -0.02641 0.04652 -0.01145
Cl34 0.02333 0.00698 0.07930
Cl35 0.08852 -0.01224 -0.12663
Cl36 -0.04628 -0.00474 -0.05429
Co1 -0.03971 0.04044 -0.03085
Co2 -0.06098 0.05656 -0.03146
Cu1 -0.01178 0.01543 -0.00246
Cu2 -0.00039 -0.03537 -0.00999
Cu3 -0.02969 0.02207 -0.02426
Cu4 0.01502 0.02799 -0.01463
Cu5 -0.03120 0.02244 -0.06868
Cu6 -0.00705 -0.02027 -0.00250
Cu7 -0.00900 0.00123 -0.05277
Cu8 -0.01529 0.02950 -0.06733
Cu9 -0.02447 0.05931 -0.01798

strain yz +2%
stress 0.1474 0.1142 -0.3083 0.5212 -0.0805 0.1244
ε∞ 3.020654 2.987298 3.028124 -0.036393 -0.009931 -0.010802
B1 -0.06955 0.03324 -0.06699
B2 -0.00044 0.01357 0.00702
Al1 -0.07191 0.07409 -0.16485
Al2 -0.10297 0.06067 -0.16864
Al3 -0.07183 0.02371 -0.17400
P1 0.02485 -0.10504 -0.02401
P2 -0.16476 0.07569 -0.22168
Cl1 0.05939 -0.04741 -0.09612
Cl2 0.01133 -0.06343 0.02639
Cl3 -0.06447 0.03323 0.03897
Cl4 0.04835 0.05241 0.04253
Cl5 0.02197 -0.09771 -0.00467
Cl6 0.02539 -0.07942 0.15787
Cl7 -0.01327 0.04315 0.02456
Cl8 0.09620 0.09357 -0.00117
Cl9 0.01698 -0.08954 -0.01602
Cl10 0.04027 -0.07218 0.14771
Cl11 -0.00584 0.03849 0.02265
Cl12 0.05597 0.07379 0.05652
Cl13 0.00819 -0.06718 -0.10171
Cl14 0.03054 -0.13279 0.09423
Cl15 0.00551 0.03232 -0.02451
Cl16 0.05224 0.09597 0.05280
Cl17 0.01385 -0.08485 -0.08095
Cl18 0.07588 -0.13865 0.24107
Cl19 -0.02466 0.03411 0.00369
Cl20 0.10826 0.10564 0.06346
Cl21 0.02020 -0.07975 0.03747
Cl22 0.06668 -0.00105 0.11346
Cl23 -0.03114 0.00548 0.00367
Cl24 0.03139 0.03453 0.03510
Cl25 0.00954 -0.05017 0.00381
Cl26 0.03127 -0.05955 0.14197
Cl27 0.05776 0.06785 0.04226
Cl28 -0.00754 0.04102 0.03531
Cl29 0.01054 0.02911 -0.08820
Cl30 0.01367 -0.10089 0.07497
Cl31 0.03292 -0.00714 0.11818
Cl32 0.02827 -0.04511 0.09450
Cl33 0.00373 -0.08113 -0.09435
Cl34 0.01630 -0.05508 -0.00913
Cl35 -0.05462 0.05054 0.02239
Cl36 0.03928 0.05754 0.00813
Co1 -0.05739 0.05672 -0.07445
Co2 -0.13713 0.02473 -0.09169
Cu1 -0.02938 0.02979 -0.03911
Cu2 -0.04768 0.10878 0.02823
Cu3 -0.02383 0.01336 -0.03058
Cu4 -0.02895 -0.02371 -0.02871
Cu5 -0.02120 -0.00244 -0.05561
Cu6 -0.00632 -0.02538 0.07342
Cu7 -0.01101 -0.01812 0.00840
Cu8 0.01178 0.05754 -0.09103
Cu9 -0.02260 0.06708 -0.07254

strain yz -2%
stress -0.1667 -0.1411 0.2825 -0.5090 0.0708 -0.1170
ε∞ 3.023047 2.990257 3.032832 -0.046973 -0.009418 -0.009487
B1 0.06583 -0.03241 0.06456
B2 0.00591 -0.01027 -0.00562
Al1 0.07338 -0.06822 0.15278
Al2 0.10072 -0.06042 0.15997
Al3 0.06958 -0.01938 0.16564
P1 -0.02309 0.09302 0.02609
P2 0.16281 -0.07179 0.20677
Cl1 -0.05966 0.04676 0.10850
Cl2 -0.00580 0.06361 -0.02509
Cl3 0.06573 -0.02701 -0.03660
Cl4 -0.05352 -0.05212 -0.04370
Cl5 -0.02099 0.09756 0.00746
Cl6 -0.01868 0.07182 -0.14972
Cl7 0.01257 -0.04278 -0.02253
Cl8 -0.09383 -0.09344 -0.00197
Cl9 -0.01883 0.08856 0.01792
Cl10 -0.03796 0.06235 -0.14000
Cl11 0.00417 -0.04243 -0.02351
Cl12 -0.05815 -0.07378 -0.05650
Cl13 -0.00790 0.07499 0.10045
Cl14 -0.02432 0.13077 -0.08906
Cl15 0.00011 -0.03690 0.02349
Cl16 -0.05636 -0.09819 -0.05508
Cl17 -0.01776 0.09038 0.08098
Cl18 -0.06927 0.13236 -0.22528
Cl19 0.02716 -0.03715 -0.00292
Cl20 -0.11161 -0.10697 -0.06112
Cl21 -0.02162 0.07775 -0.03696
Cl22 -0.06628 -0.00276 -0.11160
Cl23 0.02616 -0.00436 -0.00074
Cl24 -0.03200 -0.02999 -0.03542
Cl25 -0.00549 0.04826 -0.00285
Cl26 -0.02918 0.05983 -0.13682
Cl27 -0.06017 -0.06812 -0.04314
Cl28 0.00981 -0.03980 -0.03407
Cl29 -0.01070 -0.02642 0.08177
Cl30 -0.01274 0.09995 -0.06638
Cl31 -0.03355 -0.00088 -0.11006
Cl32 -0.02770 0.04246 -0.08663
Cl33 -0.00803 0.08712 0.09050
Cl34 -0.01862 0.04797 0.00920
Cl35 0.05516 -0.05386 -0.02158
Cl36 -0.04371 -0.05966 -0.00876
Co1 0.05911 -0.05540 0.06667
Co2 0.13397 -0.01181 0.08942
Cu1 0.02722 -0.03077 0.03693
Cu2 0.04192 -0.10509 -0.03539
Cu3 0.02716 -0.01294 0.02716
Cu4 0.03460 0.02893 0.02445
Cu5 0.02132 0.00143 0.05432
Cu6 0.00027 0.02749 -0.06256
Cu7 0.00770 0.01634 -0.00817
Cu8 -0.00559 -0.05914 0.07612
Cu9 0.02075 -0.05543 0.06868

strain xz +2%
stress -0.1876 0.1041 -0.0171 -0.0765 0.7554 0.1491
ε∞ 3.021148 2.988139 3.031462 -0.042210 -0.004410 -0.010575
B1 -0.05404 -0.06554 0.05454
B2 -0.20366 0.01166 0.06229
Al1 -0.20624 -0.07025 0.14572
Al2 -0.17888 -0.08222 0.19136
Al3 -0.19675 -0.06564 0.18816
P1 -0.12647 0.03099 0.13814
P2 -0.31163 -0.15747 0.33788
Cl1 0.11692 0.06177 -0.05829
Cl2 -0.08674 0.00821 -0.09733
Cl3 0.14708 -0.04964 -0.12842
Cl4 0.01411 0.03142 0.06157
Cl5 -0.04742 0.01666 -0.00424
Cl6 -0.02203 0.01649 -0.14278
Cl7 0.20336 -0.01202 -0.14109
Cl8 0.13575 0.08778 0.03814
Cl9 -0.03972 0.01184 -0.00782
Cl10 -0.07453 0.03540 -0.10907
Cl11 0.20082 -0.01113 -0.14674
Cl12 0.13109 0.04727 0.03746
Cl13 -0.04877 0.01390 0.04380
Cl14 -0.12125 0.03283 -0.08315
Cl15 0.10950 0.00248 -0.10031
Cl16 0.10427 0.04734 0.09549
Cl17 -0.03842 0.01793 0.04915
Cl18 -0.14808 0.06956 -0.19301
Cl19 0.34463 -0.02803 -0.32518
Cl20 0.14843 0.10889 0.13310
Cl21 -0.04975 0.01953 -0.03721
Cl22 0.02103 0.07146 -0.00407
Cl23 0.09749 -0.02198 -0.07385
Cl24 0.00889 0.02451 0.14537
Cl25 -0.02882 0.00528 -0.00349
Cl26 -0.05433 0.03156 -0.10592
Cl27 0.14163 0.05555 0.01235
Cl28 0.21752 -0.01014 -0.14879
Cl29 0.03672 0.00439 0.01350
Cl30 -0.02093 0.00021 -0.00099
Cl31 0.05680 0.03598 -0.04555
Cl32 0.02511 0.02966 -0.13448
Cl33 -0.03637 -0.00200 0.04340
Cl34 -0.05434 0.02927 -0.03979
Cl35 0.25129 -0.06351 -0.17848
Cl36 0.07380 0.04321 0.08136
Co1 -0.07487 -0.05628 0.08505
Co2 -0.08609 -0.15669 0.11116
Cu1 -0.03172 -0.01872 0.02386
Cu2 -0.03299 -0.04792 0.01950
Cu3 -0.07190 -0.00929 0.04150
Cu4 -0.00940 -0.06171 -0.00356
Cu5 -0.04832 -0.01880 0.08103
Cu6 0.01133 0.01740 -0.04057
Cu7 -0.05492 -0.01833 0.01786
Cu8 -0.00492 0.00221 0.05044
Cu9 -0.03323 0.00466 0.05098

strain xz -2%
stress 0.1314 -0.1233 -0.0420 0.0746 -0.7461 -0.1513
ε∞ 3.022810 2.989283 3.029758 -0.041132 -0.014862 -0.009688
B1 0.04159 0.07025 -0.04157
B2 0.19384 -0.00123 -0.04750
Al1 0.19673 0.08147 -0.13231
Al2 0.16403 0.08874 -0.17865
Al3 0.18055 0.07647 -0.17754
P1 0.11690 -0.03011 -0.13759
P2 0.28363 0.16956 -0.32087
Cl1 -0.11439 -0.06414 0.05268
Cl2 0.09069 -0.00530 0.10671
Cl3 -0.13354 0.04904 0.12463
Cl4 -0.01679 -0.03195 -0.06277
Cl5 0.04863 -0.01863 0.00717
Cl6 0.02870 -0.02313 0.14055
Cl7 -0.18917 0.00790 0.12523
Cl8 -0.13854 -0.09064 -0.04666
Cl9 0.03759 -0.01348 0.00957
Cl10 0.07496 -0.04346 0.11520
Cl11 -0.18746 0.00349 0.12828
Cl12 -0.13177 -0.05170 -0.04574
Cl13 0.05188 -0.01251 -0.04364
Cl14 0.12937 -0.03183 0.09098
Cl15 -0.09495 -0.00733 0.08828
Cl16 -0.11133 -0.05215 -0.10690
Cl17 0.03642 -0.01537 -0.04740
Cl18 0.15399 -0.07498 0.21099
Cl19 -0.31103 0.02393 0.29581
Cl20 -0.15903 -0.11502 -0.13672
Cl21 0.04778 -0.02433 0.03780
Cl22 -0.02177 -0.07439 0.00199
Cl23 -0.09737 0.02293 0.06879
Cl24 -0.01153 -0.02314 -0.13937
Cl25 0.03338 -0.00770 0.00468
Cl26 0.05570 -0.03131 0.11128
Cl27 -0.13833 -0.05869 -0.02394
Cl28 -0.19954 0.00726 0.13254
Cl29 -0.04558 -0.00398 -0.01785
Cl30 0.01911 -0.00005 0.00043
Cl31 -0.05566 -0.04398 0.03794
Cl32 -0.01765 -0.03500 0.13489
Cl33 0.03389 0.00123 -0.04545
Cl34 0.05675 -0.02901 0.04040
Cl35 -0.23503 0.05645 0.16463
Cl36 -0.08282 -0.04864 -0.09027
Co1 0.06789 0.06125 -0.08056
Co2 0.07612 0.16653 -0.10356
Cu1 0.02680 0.02267 -0.01826
Cu2 0.03588 0.04744 -0.01073
Cu3 0.06905 0.01427 -0.03845
Cu4 0.01297 0.06701 0.00214
Cu5 0.04358 0.02096 -0.07334
Cu6 -0.01657 -0.01541 0.03955
Cu7 0.05728 0.01518 -0.01443
Cu8 0.00812 -0.00297 -0.04948
Cu9 0.03607 0.00754 -0.04161

strain xy +2%
stress 0.2507 -0.2264 -0.0804 0.1150 0.1475 0.5842
ε∞ 3.019231 2.991155 3.030080 -0.042666 -0.011097 -0.003899
B1 -0.08568 -0.08983 -0.05963
B2 -0.05275 -0.12267 0.00017
Al1 -0.11807 -0.15513 -0.09197
Al2 -0.11683 -0.15530 -0.12002
Al3 -0.08571 -0.17323 -0.07777
P1 -0.25243 -0.17951 0.02871
P2 -0.17534 -0.28775 -0.15807
Cl1 -0.02341 -0.02117 0.05489
Cl2 -0.00458 -0.03413 0.00841
Cl3 0.10996 -0.08868 -0.05619
Cl4 0.19434 0.21946 0.04533
Cl5 -0.04637 0.10594 0.02798
Cl6 0.04136 -0.04655 0.02495
Cl7 0.05349 0.00414 -0.00627
Cl8 0.10690 0.06404 0.10507
Cl9 -0.04523 0.09502 0.02544
Cl10 0.00569 -0.01093 0.04769
Cl11 0.04100 0.00140 -0.00104
Cl12 0.15376 0.09703 0.05680
Cl13 -0.10741 0.12413 0.00952
Cl14 -0.00172 -0.01689 0.02445
Cl15 -0.05523 -0.00997 0.00733
Cl16 0.16794 0.10894 0.04601
Cl17 -0.13956 0.22098 0.01761
Cl18 0.03187 -0.07290 0.07426
Cl19 0.00724 -0.07178 -0.02455
Cl20 0.27451 0.21575 0.10445
Cl21 -0.03623 0.07712 0.02250
Cl22 0.08765 0.05582 0.06623
Cl23 0.00226 -0.00504 -0.02950
Cl24 0.08619 0.07552 0.03199
Cl25 -0.06026 0.11494 0.00671
Cl26 0.00375 -0.02864 0.02726
Cl27 0.11787 0.08062 0.05813
Cl28 0.05954 0.00004 -0.00100
Cl29 0.00356 0.03089 0.00724
Cl30 -0.01635 0.03850 0.00765
Cl31 0.06442 0.01665 0.04519
Cl32 0.04000 -0.03468 0.02712
Cl33 -0.12559 0.12802 0.01005
Cl34 -0.04017 -0.02486 0.01068
Cl35 0.04353 -0.08840 -0.05768
Cl36 0.10549 0.13769 0.04326
Co1 -0.06955 -0.14126 -0.05316
Co2 -0.00985 -0.08734 -0.14587
Cu1 -0.02257 -0.06283 -0.04064
Cu2 -0.01850 0.10733 -0.05222
Cu3 -0.03781 -0.05349 -0.01587
Cu4 -0.02321 -0.05225 -0.04075
Cu5 -0.01429 -0.03152 -0.02863
Cu6 0.00242 0.01962 0.01383
Cu7 -0.02299 -0.00052 -0.01648
Cu8 0.02531 -0.00027 -0.00214
Cu9 -0.02233 0.00790 -0.00746

strain xy -2%
stress -0.2837 0.1858 0.0629 -0.1264 -0.1528 -0.5942
ε∞ 3.024655 2.986533 3.030846 -0.040598 -0.008351 -0.016319
B1 0.09314 0.09046 0.06988
B2 0.06868 0.12542 0.00974
Al1 0.13138 0.15734 0.09485
Al2 0.12776 0.15528 0.12533
Al3 0.09504 0.17528 0.08128
P1 0.26672 0.19706 -0.01951
P2 0.20120 0.28999 0.16458
Cl1 0.02380 0.01501 -0.05473
Cl2 0.00915 0.03512 -0.00759
Cl3 -0.10136 0.09265 0.05572
Cl4 -0.21799 -0.24375 -0.04914
Cl5 0.04548 -0.10068 -0.02623
Cl6 -0.04090 0.04431 -0.02653
Cl7 -0.05854 -0.00549 0.00507
Cl8 -0.11468 -0.07091 -0.11286
Cl9 0.04200 -0.08971 -0.02476
Cl10 -0.00874 0.00788 -0.04932
Cl11 -0.04800 -0.00846 -0.00319
Cl12 -0.16547 -0.10317 -0.06345
Cl13 0.10930 -0.11531 -0.00736
Cl14 0.00311 0.02303 -0.02608
Cl15 0.05966 0.01011 -0.00918
Cl16 -0.17992 -0.11765 -0.05429
Cl17 0.13444 -0.20328 -0.01295
Cl18 -0.03242 0.07148 -0.07029
Cl19 -0.00423 0.06851 0.02187
Cl20 -0.29911 -0.23151 -0.11279
Cl21 0.03431 -0.07602 -0.02396
Cl22 -0.09264 -0.05925 -0.07337
Cl23 -0.00828 0.00691 0.03271
Cl24 -0.09440 -0.07722 -0.03428
Cl25 0.06240 -0.10811 -0.00815
Cl26 -0.00351 0.02999 -0.02821
Cl27 -0.12691 -0.08693 -0.06550
Cl28 -0.05986 -0.00029 -0.00127
Cl29 -0.00592 -0.02420 -0.00962
Cl30 0.01793 -0.03689 -0.00855
Cl31 -0.06865 -0.02316 -0.05009
Cl32 -0.04199 0.03267 -0.02641
Cl33 0.12101 -0.11874 -0.00744
Cl34 0.03729 0.02391 -0.01498
Cl35 -0.04134 0.08411 0.05387
Cl36 -0.11829 -0.14620 -0.04982
Co1 0.08106 0.14176 0.05468
Co2 0.01343 0.09417 0.15205
Cu1 0.02421 0.06051 0.04400
Cu2 0.01534 -0.09781 0.05365
Cu3 0.04728 0.05298 0.01874
Cu4 0.03160 0.05700 0.04238
Cu5 0.01808 0.02999 0.03327
Cu6 -0.00752 -0.01824 -0.00901
Cu7 0.01983 -0.00038 0.01694
Cu8 -0.01853 -0.00676 -0.00163
Cu9 0.02460 -0.00279 0.01193
```

For the strain xx, ε∞ xx has the slope (3.010542 − 3.033198)/0.02 = -1.1328. The slope of the inverse is −ε∞⁻¹ (slope) ε∞⁻¹. Here and for the indices, ε∞ is the unstrained one of the permittivity's run, from a mesh of 2×2×2, whose xx, yy, zz, yz, xz and xy are 3.0215, 2.9883, 3.0300, -0.0417, -0.0097, -0.0101. With the light's pairs xx, yy, zz, yz, xz and xy as rows and the strains as columns, and averaged over the symmetry, p with the atoms held is:

```
 0.124   0.184   0.183   0.007   0.004   0.015
 0.171   0.116   0.176   0.007   0.003  -0.013
 0.192   0.188   0.102   0.012  -0.005   0.002
 0.003   0.006   0.013  -0.029   0.003   0.005
 0.006   0.011  -0.004   0.001  -0.029   0.007
 0.012  -0.008   0.004   0.004   0.002  -0.034
```

The strain's forces shift the atoms by the inverse of the force constants times those forces, and the Raman tensors turn the shifts into a further change of ε∞, 4π/V times their product. That adds:

```
 0.123   0.089   0.120   0.000  -0.001  -0.009
 0.116   0.184   0.093   0.009  -0.002   0.000
 0.093   0.086   0.185  -0.002  -0.007   0.008
 0.013   0.008  -0.011   0.034  -0.010   0.000
-0.002   0.000   0.002  -0.001   0.030  -0.001
-0.004  -0.008   0.001   0.000   0.008   0.032
```

So the whole tensor is:

```
 0.247   0.273   0.303   0.007   0.004   0.005
 0.286   0.300   0.269   0.016   0.001  -0.013
 0.285   0.274   0.287   0.010  -0.011   0.010
 0.016   0.014   0.002   0.005  -0.007   0.006
 0.004   0.011  -0.002   0.000   0.002   0.006
 0.008  -0.016   0.005   0.003   0.010  -0.003
```

The strain xx was repeated from a mesh of 3×3×3, which returned these values of ε∞ for its two senses:

```
3.013540 2.977039 3.016092 -0.041914 -0.009786 -0.010975
3.036407 3.007489 3.051165 -0.042220 -0.008858 -0.008852
```

Its largest entry is p₁₃ = 0.303. The tests of the frequencies move the ions' part by up to 0.0003, and an error of 7% in every Raman tensor, half of the largest change that the finer mesh made in a tensor's square, by up to 0.0129. That repeat moves its column by up to 0.0012. In quadrature, and rounded up, that is ±0.013. The cutoff and the size of the strains weren't tested.

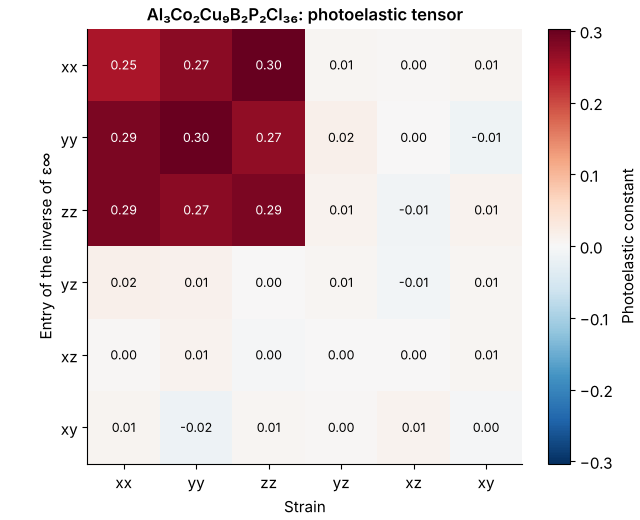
The photoelastic constants of polymorph F2 of Al3Co2Cu9B2P2Cl36, with the atoms free: the change of each entry of the inverse of ε∞ for each strain.

The same stresses and forces give the elastic constants in GPa, with the atoms free:

```
30.0   8.7  10.0   0.2  -1.7   2.6
 8.7  22.0  10.8  -2.6   1.3  -1.4
10.0  10.8  22.7  -1.5  -0.5  -0.7
 0.2  -2.6  -1.5   8.8  -0.8   1.3
-1.7   1.3  -0.5  -0.8   7.3  -0.4
 2.6  -1.4  -0.7   1.3  -0.4   7.0
```

Their inverse gives the strains for a pressure of 1 GPa as -1.7308, -2.8212, -2.3830, -1.2266, -0.1924, 0.0402%. Through p, ε∞ then changes by 0.17621, 0.17874 and 0.17967 along x, y and z, and over 2n that is 0.05069, 0.05170 and 0.05161 in the index for each GPa.

Sound bends light in proportion to n⁶p²/ρv³. The density ρ is 2801 kg/m³, and the speed v of a compression along each axis, taken as √(C/ρ) with that axis's own constant, is 3273, 2802 and 2845 m/s. With the light's polarisation as rows and the sound's direction as columns, the figures in 10⁻¹⁵ s³/kg are:

```
17.16  33.46  39.30
22.26  39.07  29.84
23.02  33.93  35.40
```

That leaves out the coupling to shear waves along an axis of low symmetry.

The error bars are numerical, and rounded up. They leave out the functional's own error, which is usually the larger, and all effects of temperature.


```
Our DFT code, r²SCAN+rVV10+U with spin, the stress and forces of a strained cell: 54 atoms (P1 at rest), 4×4×3 k-points, 500 eV, 95 s (median of 12 runs) on one NVIDIA GB200 GPU
Our DFT code, HSE06 with spin, ε∞ of a strained cell: 54 atoms (P1 at rest), 2×2×2 k-points, 500 eV, 8.1 min (median of 12 runs) on one NVIDIA GB200 GPU
Our DFT code, HSE06 with spin, ε∞ of a strained cell, from a finer mesh: 54 atoms (P1 at rest), 3×3×3 k-points, 500 eV, 35.8 min (median of 2 runs) on one NVIDIA GB200 GPU
```

## Thermal expansion and heat capacity of polymorph F2

The phonons here are calculated in the learned interatomic potential that was used for the structure search.

A harmonic crystal doesn't expand. A real one does because its frequencies change with strain, so that straining it can lower the phonons' free energy at the cost of some elastic energy. Two routes are taken. The first expands to first order about the static structure, which gives every direction. The second finds the least of the free energy over several volumes, which also gives the bulk modulus against temperature, but it keeps the static shape of the cell at each volume. Neither includes the change of frequency that the phonons' own amplitudes bring.

Polymorph F2's values are those of ordering F2-1 (P1, 54 atoms) alone. It stands for 100% of the weight at 300 K, which is its own and that of any other orderings that weren't calculated and are assigned to it. It is periodic, so disorder among the sites isn't included.

### Polymorph F2

The ordering (P1, 54 atoms) was taken from DFT and relaxed again in the learned potential, since phonons need a structure at rest in the forces that are used. Its volume went from 23.240 to 24.029 Å³ per atom, a change of 3.4%, and the furthest that an atom moved within the cell was 0.683 Å. The conventional cell is then a = 11.492, b = 11.608 and c = 12.021 Å, with α = 65.5°, β = 67.2° and γ = 67.6°.

The force constants come from moving each of the 54 atoms of the primitive cell by ±0.02 Å along three axes, in a supercell of 1782 atoms whose shortest repeat is 36.3 Å. On a mesh of 6×6×6 wave vectors, which avoids Γ, the frequencies reach 24.88 THz and average 6.21 THz. The lowest is 0.10 THz, so none is imaginary.

The mesh's modes are spread as follows, per atom of the crystal. Each mode is divided among the elements by their shares of its kinetic energy.

| Frequency (THz) | All | B | Al | P | Cl | Co | Cu |
| --- | --- | --- | --- | --- | --- | --- | --- |
| 0.00 to 0.83 | 0.0998 | 0.0007 | 0.0022 | 0.0023 | 0.0452 | 0.0033 | 0.0462 |
| 0.83 to 1.66 | 0.4402 | 0.0022 | 0.0067 | 0.0109 | 0.2263 | 0.0141 | 0.1800 |
| 1.66 to 2.49 | 0.4570 | 0.0028 | 0.0112 | 0.0049 | 0.2992 | 0.0197 | 0.1192 |
| 2.49 to 3.32 | 0.2107 | 0.0005 | 0.0080 | 0.0023 | 0.1636 | 0.0167 | 0.0196 |
| 3.32 to 4.15 | 0.1998 | 0.0006 | 0.0051 | 0.0027 | 0.1514 | 0.0079 | 0.0320 |
| 4.15 to 4.98 | 0.1481 | 0.0014 | 0.0106 | 0.0001 | 0.1137 | 0.0017 | 0.0206 |
| 4.98 to 5.81 | 0.1667 | 0.0005 | 0.0081 | 0.0004 | 0.1411 | 0.0033 | 0.0133 |
| 5.81 to 6.64 | 0.1686 | 0.0006 | 0.0018 | 0.0037 | 0.1457 | 0.0015 | 0.0152 |
| 6.64 to 7.47 | 0.1617 | 0.0002 | 0.0024 | 0.0006 | 0.1379 | 0.0007 | 0.0198 |
| 7.47 to 8.29 | 0.2068 | 0.0017 | 0.0002 | 0.0093 | 0.1721 | 0.0031 | 0.0204 |
| 8.29 to 9.12 | 0.1332 | 0.0018 | 0.0001 | 0.0017 | 0.1124 | 0.0144 | 0.0028 |
| 9.12 to 9.95 | 0.0540 | 0.0004 | 0.0000 | 0.0025 | 0.0402 | 0.0098 | 0.0011 |
| 9.95 to 10.78 | 0.0905 | 0.0000 | 0.0008 | 0.0000 | 0.0749 | 0.0147 | 0.0001 |
| 10.78 to 11.61 | 0.0370 | 0.0028 | 0.0000 | 0.0000 | 0.0253 | 0.0001 | 0.0089 |
| 11.61 to 12.44 | 0.0185 | 0.0004 | 0.0000 | 0.0000 | 0.0181 | 0.0001 | 0.0000 |
| 12.44 to 13.27 | 0.0072 | 0.0000 | 0.0045 | 0.0000 | 0.0026 | 0.0000 | 0.0000 |
| 13.27 to 14.10 | 0.0298 | 0.0000 | 0.0072 | 0.0000 | 0.0226 | 0.0000 | 0.0000 |
| 14.10 to 14.93 | 0.0739 | 0.0003 | 0.0478 | 0.0004 | 0.0254 | 0.0000 | 0.0001 |
| 14.93 to 15.76 | 0.0557 | 0.0004 | 0.0359 | 0.0009 | 0.0185 | 0.0000 | 0.0001 |
| 15.76 to 16.59 | 0.0720 | 0.0130 | 0.0111 | 0.0235 | 0.0242 | 0.0000 | 0.0002 |
| 16.59 to 17.42 | 0.0206 | 0.0008 | 0.0029 | 0.0092 | 0.0075 | 0.0000 | 0.0001 |
| 18.25 to 19.08 | 0.0185 | 0.0160 | 0.0001 | 0.0001 | 0.0023 | 0.0001 | 0.0000 |
| 19.91 to 20.74 | 0.0556 | 0.0004 | 0.0001 | 0.0353 | 0.0198 | 0.0000 | 0.0000 |
| 20.74 to 21.57 | 0.0185 | 0.0159 | 0.0000 | 0.0002 | 0.0024 | 0.0000 | 0.0000 |
| 21.57 to 22.40 | 0.0185 | 0.0158 | 0.0000 | 0.0001 | 0.0026 | 0.0000 | 0.0000 |
| 23.23 to 24.06 | 0.0185 | 0.0159 | 0.0000 | 0.0000 | 0.0026 | 0.0000 | 0.0000 |
| 24.06 to 24.88 | 0.0185 | 0.0160 | 0.0000 | 0.0000 | 0.0025 | 0.0000 | 0.0000 |

#### Heat capacity and entropy

With x = hν/kT, a mode adds k·x²eˣ/(eˣ − 1)² to the heat capacity, k[x/(eˣ − 1) − ln(1 − e⁻ˣ)] to the entropy, and hν/2 + kT ln(1 − e⁻ˣ) to the free energy. These are averaged over the mesh, and given per atom. The mean square frequency is 67.36 THz², which corresponds to a Debye temperature of (h/k)·√(5⟨ν²⟩/3) = 508 K.

| T (K) | Free energy (meV) | Energy (meV) | Entropy (k) | Cv (k) | Cv (J/(g K)) |
| --- | --- | --- | --- | --- | --- |
| 0 | 38.52 | 38.52 | 0.0000 | 0.0000 | 0.0000 |
| 30 | 38.16 | 39.22 | 0.4092 | 0.6799 | 0.1433 |
| 40 | 37.71 | 39.91 | 0.6374 | 0.9103 | 0.1918 |
| 50 | 37.06 | 40.78 | 0.8620 | 1.1049 | 0.2328 |
| 75 | 34.63 | 43.60 | 1.3875 | 1.4944 | 0.3149 |
| 100 | 31.12 | 47.15 | 1.8593 | 1.7855 | 0.3763 |
| 125 | 26.65 | 51.24 | 2.2825 | 2.0054 | 0.4226 |
| 150 | 21.32 | 55.75 | 2.6637 | 2.1744 | 0.4582 |
| 200 | 8.37 | 65.67 | 3.3244 | 2.4121 | 0.5083 |
| 250 | −7.18 | 76.42 | 3.8803 | 2.5660 | 0.5408 |
| 300 | −24.95 | 87.71 | 4.3579 | 2.6697 | 0.5626 |
| 350 | −44.65 | 99.38 | 4.7752 | 2.7419 | 0.5778 |
| 400 | −66.03 | 111.31 | 5.1449 | 2.7937 | 0.5887 |
| 450 | −88.93 | 123.43 | 5.4763 | 2.8318 | 0.5968 |
| 500 | −113.18 | 135.70 | 5.7762 | 2.8605 | 0.6028 |
| 600 | −165.28 | 160.53 | 6.3015 | 2.9000 | 0.6112 |
| 700 | −221.56 | 185.64 | 6.7506 | 2.9251 | 0.6164 |
| 800 | −281.46 | 210.92 | 7.1423 | 2.9418 | 0.6200 |
| 900 | −344.53 | 236.33 | 7.4895 | 2.9536 | 0.6224 |
| 1000 | −410.44 | 261.82 | 7.8012 | 2.9621 | 0.6242 |

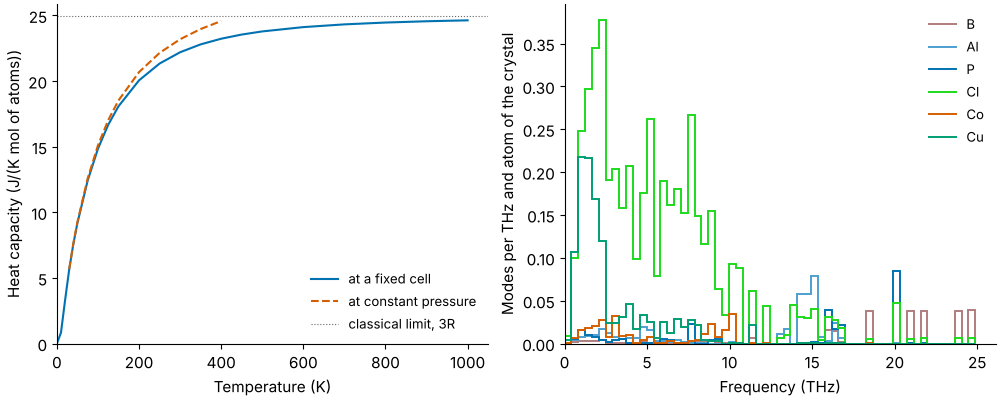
The lattice's heat capacity in F2 (left), and the density of the phonons from which it comes, divided among the elements by their shares of each mode's kinetic energy (right). The curve at constant pressure ends before the strain from warming passes 1.7% in the mean or 3% in one direction.

#### Stiffness

The cell was strained by ±0.6% in each of the six Voigt directions, with shears as engineering strains, and its atoms were relaxed each time. x, y and z are the Cartesian axes in which the conventional cell's unit vectors are a = (1.000, −0.001, −0.001), b = (0.382, 0.924, 0.001), c = (0.388, 0.288, 0.876). Stresses are in GPa, and positive in tension.

| Strain | xx | yy | zz | yz | xz | xy | Energy (meV/atom) | Largest shift (Å) |
| --- | --- | --- | --- | --- | --- | --- | --- | --- |
| +xx | 0.135 | 0.041 | 0.042 | −0.001 | −0.009 | 0.011 | 0.061 | 0.050 |
| −xx | −0.145 | −0.046 | −0.048 | 0.001 | 0.010 | −0.012 | 0.067 | 0.027 |
| +yy | 0.041 | 0.108 | 0.052 | −0.011 | 0.004 | −0.004 | 0.051 | 0.030 |
| −yy | −0.045 | −0.116 | −0.057 | 0.011 | −0.005 | 0.004 | 0.054 | 0.031 |
| +zz | 0.043 | 0.053 | 0.089 | −0.008 | −0.002 | −0.003 | 0.043 | 0.053 |
| −zz | −0.047 | −0.057 | −0.099 | 0.009 | 0.003 | 0.003 | 0.046 | 0.047 |
| +yz | −0.001 | −0.012 | −0.009 | 0.044 | −0.003 | 0.006 | 0.022 | 0.014 |
| −yz | 0.000 | 0.011 | 0.008 | −0.044 | 0.003 | −0.006 | 0.022 | 0.014 |
| +xz | −0.010 | 0.004 | −0.003 | −0.003 | 0.032 | −0.003 | 0.017 | 0.014 |
| −xz | 0.009 | −0.005 | 0.002 | 0.003 | −0.032 | 0.003 | 0.016 | 0.015 |
| +xy | 0.011 | −0.005 | −0.004 | 0.006 | −0.003 | 0.031 | 0.016 | 0.016 |
| −xy | −0.012 | 0.003 | 0.003 | −0.006 | 0.003 | −0.031 | 0.016 | 0.016 |

Each column of the stiffness is the difference between two such stresses over 0.012. So C₁₁ = (0.135 − (−0.145))/0.012 = 23.3 GPa. Making the matrix symmetric and giving it the relaxed structure's symmetry changes no entry by more than 0.1 GPa.

| C (GPa) | xx | yy | zz | yz | xz | xy |
| --- | --- | --- | --- | --- | --- | --- |
| xx | 23.3 | 7.2 | 7.5 | −0.2 | −1.6 | 1.9 |
| yy | 7.2 | 18.6 | 9.1 | −1.9 | 0.8 | −0.7 |
| zz | 7.5 | 9.1 | 15.7 | −1.4 | −0.4 | −0.6 |
| yz | −0.2 | −1.9 | −1.4 | 7.4 | −0.6 | 0.9 |
| xz | −1.6 | 0.8 | −0.4 | −0.6 | 5.3 | −0.5 |
| xy | 1.9 | −0.7 | −0.6 | 0.9 | −0.5 | 5.2 |

Its least eigenvalue is 4.5 GPa, so it resists every strain. Its inverse is the compliance S, and one over the sum of S's upper left nine entries is the static bulk modulus under even pressure, 11.3 GPa.

#### Grüneisen parameters

The force constants were calculated again in each of the twelve strained cells. A mode with eigenvector e and angular frequency ω then has γᵢ = −⟨e|∂D/∂εᵢ|e⟩/(2ω²) = −∂ln ω/∂εᵢ, where D is the dynamical matrix, and its volume parameter is the mean of γ along x, y and z. The optical modes at Γ are these. Modes within 0.005 THz share their mean. No separate long-range electric term is added to the phonons, so the splitting of longitudinal from transverse optical modes is missing at Γ and rough near it.

| Mode | THz | Mostly | γ xx | γ yy | γ zz | γ volume |
| --- | --- | --- | --- | --- | --- | --- |
| 4 | 0.60 | Cu 89% | 16.35 | 6.97 | 12.70 | 12.01 |
| 5 | 0.80 | Cu 52% | −1.38 | 1.42 | −0.11 | −0.02 |
| 6 | 0.88 | Cu 62% | 3.39 | 3.72 | 2.49 | 3.20 |
| 7 | 0.89 | Cu 54% | 2.39 | 3.49 | −1.84 | 1.35 |
| 8 | 0.91 | Cu 47% | 5.17 | 1.94 | 1.77 | 2.96 |
| 9 | 0.95 | Cl 49% | 2.73 | 1.99 | 2.83 | 2.51 |
| 10 | 0.99 | Cl 65% | 2.92 | 1.56 | 1.82 | 2.10 |
| 11 | 1.03 | Cl 54% | 2.72 | 1.05 | 1.56 | 1.78 |
| 12 | 1.08 | Cu 65% | 0.42 | 1.05 | 0.13 | 0.54 |
| 13 | 1.13 | Cl 47% | 1.58 | 1.82 | 2.18 | 1.86 |
| 14 | 1.15 | Cl 46% | 1.79 | 2.25 | 2.68 | 2.24 |
| 15 | 1.18 | Cl 64% | 1.52 | 2.69 | 0.56 | 1.59 |
| 16 | 1.25 | Cl 51% | 2.24 | 1.22 | 1.29 | 1.58 |
| 17 | 1.28 | Cl 48% | 1.87 | 2.83 | 1.41 | 2.04 |
| 18 | 1.31 | Cu 47% | 1.76 | 1.61 | 0.83 | 1.40 |
| 19 | 1.35 | Cl 58% | 1.38 | 1.60 | 2.03 | 1.67 |
| 20 | 1.36 | Cl 50% | 0.87 | 1.67 | 1.05 | 1.20 |
| 21 | 1.40 | Cl 61% | 2.08 | 1.43 | 2.21 | 1.91 |
| 22 | 1.41 | Cl 53% | 1.15 | 1.49 | 1.26 | 1.30 |
| 23 | 1.42 | Cl 57% | 1.77 | 1.64 | 2.55 | 1.99 |
| 24 | 1.46 | Cl 52% | 1.33 | 1.20 | 1.47 | 1.33 |
| 25 | 1.48 | Cl 56% | 2.08 | 1.17 | 1.79 | 1.68 |
| 26 | 1.53 | Cl 53% | 2.40 | 2.15 | 1.65 | 2.07 |
| 27 | 1.56 | Cl 59% | 1.96 | 2.13 | 1.41 | 1.83 |
| 28 | 1.61 | Cl 60% | 1.38 | 1.10 | 1.14 | 1.21 |
| 29 | 1.63 | Cu 52% | 1.22 | 1.20 | 1.56 | 1.33 |
| 30 | 1.65 | Cl 60% | 1.59 | 1.44 | 1.96 | 1.67 |
| 31 | 1.68 | Cu 47% | 1.38 | 1.19 | 1.22 | 1.26 |
| 32 | 1.73 | Cl 61% | 2.69 | 1.83 | 1.34 | 1.96 |
| 33 | 1.76 | Cl 65% | 1.89 | 2.67 | 1.85 | 2.14 |
| 34 | 1.79 | Cl 62% | 2.11 | 2.05 | 1.21 | 1.79 |
| 35 | 1.81 | Cl 71% | 1.27 | 2.18 | 1.86 | 1.77 |
| 36 | 1.82 | Cl 54% | 1.33 | 1.26 | 1.20 | 1.26 |
| 37 | 1.88 | Cl 61% | 2.18 | 2.05 | 1.50 | 1.91 |
| 38 | 1.93 | Cl 75% | 2.20 | 2.24 | 1.93 | 2.12 |
| 39 | 1.98 | Cl 58% | 0.87 | 1.19 | 1.68 | 1.25 |
| 40 | 2.02 | Cl 62% | 1.31 | 2.16 | 1.65 | 1.71 |
| 41 | 2.06 | Cl 60% | 1.65 | 1.45 | 1.04 | 1.38 |
| 42 | 2.07 | Cl 64% | 1.36 | 1.52 | 1.33 | 1.40 |
| 43 | 2.12 | Cl 77% | 1.36 | 2.16 | 2.23 | 1.92 |
| 44 | 2.13 | Cl 64% | 1.20 | 1.36 | 1.09 | 1.22 |
| 45 | 2.15 | Cl 67% | 1.97 | 1.41 | 1.61 | 1.67 |
| 46 | 2.20 | Cl 80% | 2.11 | 2.24 | 1.73 | 2.02 |
| 47 | 2.23 | Cl 61% | 1.24 | 1.53 | 1.44 | 1.40 |
| 48 | 2.27 | Cl 66% | 1.86 | 1.49 | 1.04 | 1.46 |
| 49 | 2.32 | Cl 76% | 1.82 | 1.95 | 2.08 | 1.95 |
| 50 | 2.33 | Cl 75% | 1.67 | 1.91 | 1.52 | 1.70 |
| 51 | 2.36 | Cl 74% | 1.63 | 1.63 | 1.17 | 1.48 |
| 52 | 2.36 | Cl 73% | 1.63 | 1.63 | 1.17 | 1.48 |
| 53 | 2.40 | Cl 68% | 1.52 | 1.85 | 1.77 | 1.71 |
| 54 | 2.46 | Cl 61% | 1.44 | 0.99 | 1.52 | 1.32 |
| 55 | 2.56 | Cl 71% | 1.35 | 1.71 | 1.63 | 1.57 |
| 56 | 2.63 | Cl 81% | 1.61 | 1.50 | 1.06 | 1.39 |
| 57 | 2.73 | Cl 88% | 2.12 | 1.48 | 1.00 | 1.53 |
| 58 | 2.76 | Cl 80% | 1.49 | 1.45 | 1.35 | 1.43 |
| 59 | 2.84 | Cl 80% | 2.00 | 1.38 | 1.15 | 1.51 |
| 60 | 2.94 | Cl 64% | 1.02 | 1.14 | 0.73 | 0.96 |
| 61 | 3.00 | Cl 81% | 1.76 | 0.90 | 1.06 | 1.24 |
| 62 | 3.06 | Cl 81% | 3.47 | 1.95 | 2.01 | 2.47 |
| 63 | 3.11 | Cl 85% | 3.40 | 2.14 | 2.20 | 2.58 |
| 64 | 3.14 | Cl 78% | 1.52 | 1.32 | 1.43 | 1.42 |
| 65 | 3.25 | Cl 57% | 1.15 | 0.64 | 0.67 | 0.82 |
| 66 | 3.28 | Cl 83% | 1.11 | 1.46 | 1.34 | 1.30 |
| 67 | 3.36 | Cl 74% | 1.01 | 1.09 | 0.82 | 0.97 |
| 68 | 3.51 | Cl 76% | 0.63 | 0.86 | 0.88 | 0.79 |
| 69 | 3.61 | Cl 77% | 1.05 | 1.20 | 1.30 | 1.18 |
| 70 | 3.75 | Cl 68% | 1.42 | 1.26 | 1.43 | 1.37 |
| 71 | 3.78 | Cl 84% | 1.38 | 1.13 | 1.62 | 1.38 |
| 72 | 3.83 | Cl 84% | 1.56 | 1.56 | 1.91 | 1.68 |
| 73 | 3.86 | Cl 78% | 1.50 | 1.15 | 1.78 | 1.48 |
| 74 | 3.97 | Cl 78% | 1.69 | 1.19 | 1.38 | 1.42 |
| 75 | 4.00 | Cl 52% | 0.98 | 0.52 | 0.69 | 0.73 |
| 76 | 4.10 | Cl 81% | 0.55 | 0.86 | 0.78 | 0.73 |
| 77 | 4.29 | Cl 88% | 0.96 | 0.66 | 0.68 | 0.77 |
| 78 | 4.40 | Cl 76% | 1.26 | 1.34 | 0.87 | 1.16 |
| 79 | 4.56 | Cl 76% | 0.88 | 0.99 | 0.81 | 0.90 |
| 80 | 4.63 | Cl 73% | 1.24 | 0.95 | 0.64 | 0.95 |
| 81 | 4.70 | Cl 75% | 0.62 | 0.50 | 0.80 | 0.64 |
| 82 | 4.73 | Cl 78% | 0.67 | 0.72 | 0.45 | 0.61 |
| 83 | 4.83 | Cl 78% | 0.52 | 0.60 | 0.39 | 0.50 |
| 84 | 4.93 | Cl 72% | 0.41 | 0.36 | 0.23 | 0.33 |
| 85 | 5.05 | Cl 73% | 0.63 | 0.45 | 0.42 | 0.50 |
| 86 | 5.14 | Cl 78% | 0.40 | 0.43 | 0.52 | 0.45 |
| 87 | 5.18 | Cl 82% | 0.61 | 0.57 | 0.36 | 0.51 |
| 88 | 5.21 | Cl 78% | 0.66 | 0.49 | 0.32 | 0.49 |
| 89 | 5.29 | Cl 77% | 0.61 | 0.66 | 0.55 | 0.61 |
| 90 | 5.34 | Cl 99% | 0.27 | 0.51 | 0.21 | 0.33 |
| 91 | 5.36 | Cl 97% | 0.29 | 0.38 | 0.38 | 0.35 |
| 92 | 5.51 | Cl 88% | 0.94 | 0.99 | 0.54 | 0.82 |
| 93 | 5.64 | Cl 87% | 0.84 | 0.80 | 0.41 | 0.68 |
| 94 | 5.86 | Cl 87% | 0.74 | 0.43 | 0.42 | 0.53 |
| 95 | 5.88 | Cl 82% | 0.21 | 0.38 | 0.20 | 0.26 |
| 96 | 5.99 | Cl 86% | −0.08 | 0.20 | −0.19 | −0.02 |
| 97 | 6.09 | Cl 83% | 0.78 | 0.51 | 0.68 | 0.66 |
| 98 | 6.11 | Cl 88% | 0.74 | 0.74 | 0.55 | 0.68 |
| 99 | 6.23 | Cl 88% | 0.44 | 0.32 | 0.41 | 0.39 |
| 100 | 6.30 | Cl 86% | 0.70 | 0.55 | 0.59 | 0.62 |
| 101 | 6.37 | Cl 91% | 0.97 | 0.81 | 0.77 | 0.85 |
| 102 | 6.48 | Cl 88% | 0.26 | 0.37 | 0.42 | 0.35 |
| 103 | 6.67 | Cl 85% | 0.74 | 0.61 | 0.69 | 0.68 |
| 104 | 6.78 | Cl 85% | 0.87 | 0.61 | 0.24 | 0.57 |
| 105 | 6.87 | Cl 78% | 0.97 | 0.53 | 0.94 | 0.81 |
| 106 | 6.94 | Cl 87% | 0.83 | 0.66 | 0.68 | 0.72 |
| 107 | 7.03 | Cl 82% | 0.53 | 0.48 | 0.14 | 0.38 |
| 108 | 7.09 | Cl 89% | 0.75 | 0.61 | 0.64 | 0.67 |
| 109 | 7.28 | Cl 81% | 0.68 | 0.32 | 0.38 | 0.46 |
| 110 | 7.37 | Cl 92% | 0.57 | 0.50 | 0.43 | 0.50 |
| 111 | 7.45 | Cl 87% | 0.67 | 0.76 | 0.63 | 0.69 |
| 112 | 7.54 | Cl 83% | −0.04 | 0.00 | 0.00 | −0.01 |
| 113 | 7.57 | Cl 84% | 0.04 | 0.09 | 0.02 | 0.05 |
| 114 | 7.58 | Cl 83% | 0.23 | 0.22 | 0.22 | 0.22 |
| 115 | 7.60 | Cl 86% | 0.28 | 0.16 | 0.31 | 0.25 |
| 116 | 7.64 | Cl 88% | 0.46 | 0.42 | 0.39 | 0.42 |
| 117 | 7.69 | Cl 75% | 0.03 | −0.34 | 0.57 | 0.09 |
| 118 | 7.79 | Cl 84% | 0.12 | 0.14 | 0.58 | 0.28 |
| 119 | 7.92 | Cl 81% | 0.47 | 0.24 | 0.49 | 0.40 |
| 120 | 7.97 | Cl 89% | −0.09 | 0.01 | 0.07 | −0.01 |
| 121 | 8.11 | Cl 86% | −0.81 | −0.43 | −0.57 | −0.60 |
| 122 | 8.16 | Cl 76% | −1.96 | −1.12 | −1.51 | −1.53 |
| 123 | 8.33 | Cl 90% | 0.46 | 0.28 | 0.27 | 0.33 |
| 124 | 8.45 | Cl 78% | 0.44 | 0.30 | 0.31 | 0.35 |
| 125 | 8.64 | Cl 93% | −0.27 | −0.28 | 0.33 | −0.07 |
| 126 | 8.87 | Cl 63% | 0.18 | 0.35 | 0.29 | 0.27 |
| 127 | 8.98 | Cl 91% | 0.29 | 0.27 | 0.28 | 0.28 |
| 128 | 9.03 | Cl 86% | 0.19 | 0.16 | 0.21 | 0.19 |
| 129 | 9.07 | Cl 93% | 0.24 | 0.26 | 0.34 | 0.28 |
| 130 | 9.12 | Cl 73% | 0.35 | 0.08 | 0.08 | 0.17 |
| 131 | 9.26 | Cl 83% | 0.33 | 0.27 | 0.52 | 0.37 |
| 132 | 9.72 | Cl 68% | 0.26 | 0.27 | 0.27 | 0.27 |
| 133 | 9.94 | Cl 58% | 0.24 | 0.12 | 0.22 | 0.19 |
| 134 | 10.27 | Cl 96% | 0.26 | 0.26 | 0.10 | 0.21 |
| 135 | 10.32 | Cl 59% | −0.14 | 0.03 | 0.24 | 0.04 |
| 136 | 10.41 | Cl 99% | 0.16 | 0.17 | 0.04 | 0.12 |
| 137 | 10.45 | Cl 99% | 0.19 | 0.13 | 0.04 | 0.12 |
| 138 | 11.24 | Cl 52% | −0.97 | −1.15 | 0.39 | −0.58 |
| 139 | 11.55 | Cl 84% | 0.15 | 0.13 | 0.15 | 0.14 |
| 140 | 12.21 | Cl 98% | 0.19 | 0.10 | 0.13 | 0.14 |
| 141 | 13.24 | Al 63% | 0.21 | 0.20 | −0.01 | 0.13 |
| 142 | 14.02 | Cl 100% | 0.01 | −0.01 | −0.06 | −0.02 |
| 143 | 14.26 | Al 65% | 0.26 | 0.19 | −0.06 | 0.13 |
| 144 | 14.35 | Al 65% | 0.02 | 0.04 | −0.04 | 0.01 |
| 145 | 14.73 | Al 64% | 0.00 | 0.13 | 0.07 | 0.07 |
| 146 | 14.89 | Al 66% | 0.10 | 0.12 | 0.01 | 0.08 |
| 147 | 14.94 | Al 64% | 0.11 | 0.13 | 0.08 | 0.11 |
| 148 | 15.11 | Al 66% | 0.22 | 0.16 | 0.12 | 0.17 |
| 149 | 15.31 | Al 61% | 0.18 | 0.10 | 0.08 | 0.12 |
| 150 | 15.85 | P 55% | 0.14 | 0.05 | −0.07 | 0.04 |
| 151 | 16.06 | B 40% | 0.17 | 0.10 | 0.07 | 0.12 |
| 152 | 16.18 | P 36% | 0.14 | 0.12 | 0.05 | 0.10 |
| 153 | 16.55 | Al 60% | 0.32 | 0.11 | 0.18 | 0.20 |
| 154 | 16.63 | P 54% | 0.05 | 0.02 | 0.15 | 0.08 |
| 155 | 18.33 | B 86% | 0.29 | −0.08 | 0.27 | 0.16 |
| 156 | 19.97 | P 64% | 0.01 | −0.05 | −0.05 | −0.03 |
| 157 | 20.11 | P 64% | −0.02 | 0.01 | −0.08 | −0.03 |
| 158 | 20.23 | P 64% | −0.05 | −0.02 | 0.03 | −0.01 |
| 159 | 20.87 | B 87% | −0.08 | 0.19 | −0.25 | −0.05 |
| 160 | 21.57 | B 85% | 0.04 | 0.10 | 0.09 | 0.08 |
| 161 | 23.92 | B 86% | 0.09 | −0.03 | 0.07 | 0.04 |
| 162 | 24.80 | B 86% | −0.12 | −0.01 | −0.02 | −0.05 |

Over the whole mesh, with the branches numbered by frequency at each wave vector:

| Branch | Range (THz) | Mean γ | Its standard deviation | Heat capacity at 300 K (k) | Mostly |
| --- | --- | --- | --- | --- | --- |
| 1 | 0.10 to 0.59 | 4.37 | 2.34 | 0.990 | Cu 48% |
| 2 | 0.14 to 0.67 | 4.38 | 2.41 | 0.999 | Cu 46% |
| 3 | 0.26 to 0.75 | 5.11 | 3.04 | 0.999 | Cu 53% |
| 4 | 0.60 to 0.78 | 2.49 | 2.16 | 0.999 | Cl 48% |
| 5 | 0.71 to 0.83 | 1.94 | 0.98 | 0.999 | Cl 49% |
| 6 | 0.78 to 0.87 | 2.24 | 0.78 | 0.999 | Cl 49% |
| 7 | 0.84 to 0.91 | 2.07 | 0.61 | 0.998 | Cl 50% |
| 8 | 0.88 to 0.94 | 2.15 | 0.56 | 0.998 | Cl 47% |
| 9 | 0.92 to 0.97 | 2.04 | 0.45 | 0.998 | Cu 46% |
| 10 | 0.95 to 1.02 | 2.17 | 0.41 | 0.998 | Cl 48% |
| 11 | 0.98 to 1.04 | 1.86 | 0.39 | 0.998 | Cl 48% |
| 12 | 1.02 to 1.09 | 1.63 | 0.56 | 0.998 | Cl 48% |
| 13 | 1.06 to 1.12 | 1.58 | 0.51 | 0.997 | Cl 47% |
| 14 | 1.09 to 1.16 | 1.68 | 0.42 | 0.997 | Cl 51% |
| 15 | 1.12 to 1.19 | 1.58 | 0.39 | 0.997 | Cl 51% |
| 16 | 1.17 to 1.25 | 1.64 | 0.32 | 0.997 | Cl 52% |
| 17 | 1.19 to 1.27 | 1.61 | 0.29 | 0.997 | Cl 53% |
| 18 | 1.23 to 1.31 | 1.56 | 0.33 | 0.997 | Cl 52% |
| 19 | 1.26 to 1.34 | 1.46 | 0.28 | 0.996 | Cl 51% |
| 20 | 1.32 to 1.37 | 1.53 | 0.27 | 0.996 | Cl 53% |
| 21 | 1.35 to 1.40 | 1.61 | 0.29 | 0.996 | Cl 53% |
| 22 | 1.38 to 1.44 | 1.64 | 0.27 | 0.996 | Cl 53% |
| 23 | 1.42 to 1.47 | 1.58 | 0.26 | 0.996 | Cl 53% |
| 24 | 1.45 to 1.50 | 1.58 | 0.27 | 0.995 | Cl 53% |
| 25 | 1.47 to 1.53 | 1.59 | 0.29 | 0.995 | Cl 54% |
| 26 | 1.52 to 1.57 | 1.66 | 0.23 | 0.995 | Cl 53% |
| 27 | 1.54 to 1.60 | 1.61 | 0.23 | 0.995 | Cl 55% |
| 28 | 1.58 to 1.63 | 1.72 | 0.25 | 0.995 | Cl 57% |
| 29 | 1.61 to 1.66 | 1.70 | 0.24 | 0.994 | Cl 56% |
| 30 | 1.65 to 1.69 | 1.73 | 0.25 | 0.994 | Cl 58% |
| 31 | 1.67 to 1.72 | 1.67 | 0.26 | 0.994 | Cl 59% |
| 32 | 1.70 to 1.75 | 1.71 | 0.20 | 0.994 | Cl 60% |
| 33 | 1.74 to 1.79 | 1.64 | 0.24 | 0.993 | Cl 58% |
| 34 | 1.77 to 1.82 | 1.62 | 0.24 | 0.993 | Cl 60% |
| 35 | 1.81 to 1.85 | 1.61 | 0.26 | 0.993 | Cl 60% |
| 36 | 1.84 to 1.91 | 1.70 | 0.27 | 0.993 | Cl 65% |
| 37 | 1.87 to 1.94 | 1.70 | 0.26 | 0.992 | Cl 63% |
| 38 | 1.91 to 1.98 | 1.61 | 0.24 | 0.992 | Cl 65% |
| 39 | 1.94 to 2.00 | 1.60 | 0.25 | 0.992 | Cl 65% |
| 40 | 1.98 to 2.03 | 1.64 | 0.17 | 0.991 | Cl 66% |
| 41 | 2.00 to 2.07 | 1.58 | 0.19 | 0.991 | Cl 63% |
| 42 | 2.04 to 2.11 | 1.53 | 0.17 | 0.991 | Cl 66% |
| 43 | 2.07 to 2.12 | 1.55 | 0.19 | 0.991 | Cl 68% |
| 44 | 2.10 to 2.16 | 1.56 | 0.20 | 0.990 | Cl 67% |
| 45 | 2.12 to 2.20 | 1.54 | 0.16 | 0.990 | Cl 68% |
| 46 | 2.15 to 2.21 | 1.58 | 0.17 | 0.990 | Cl 69% |
| 47 | 2.20 to 2.25 | 1.57 | 0.16 | 0.990 | Cl 67% |
| 48 | 2.23 to 2.28 | 1.56 | 0.18 | 0.989 | Cl 69% |
| 49 | 2.27 to 2.32 | 1.56 | 0.16 | 0.989 | Cl 70% |
| 50 | 2.30 to 2.36 | 1.66 | 0.19 | 0.988 | Cl 73% |
| 51 | 2.34 to 2.40 | 1.58 | 0.16 | 0.988 | Cl 72% |
| 52 | 2.37 to 2.43 | 1.60 | 0.28 | 0.988 | Cl 72% |
| 53 | 2.40 to 2.45 | 1.32 | 0.21 | 0.988 | Cl 65% |
| 54 | 2.45 to 2.51 | 1.41 | 0.19 | 0.987 | Cl 67% |
| 55 | 2.51 to 2.56 | 1.45 | 0.12 | 0.986 | Cl 77% |
| 56 | 2.55 to 2.65 | 1.52 | 0.16 | 0.986 | Cl 79% |
| 57 | 2.64 to 2.73 | 1.55 | 0.09 | 0.985 | Cl 85% |
| 58 | 2.70 to 2.81 | 1.64 | 0.10 | 0.984 | Cl 85% |
| 59 | 2.80 to 2.89 | 1.30 | 0.20 | 0.983 | Cl 79% |
| 60 | 2.89 to 2.95 | 1.31 | 0.27 | 0.982 | Cl 73% |
| 61 | 2.94 to 3.01 | 1.22 | 0.27 | 0.981 | Cl 75% |
| 62 | 3.00 to 3.08 | 2.09 | 0.50 | 0.981 | Cl 78% |
| 63 | 3.08 to 3.18 | 1.96 | 0.49 | 0.979 | Cl 81% |
| 64 | 3.15 to 3.22 | 1.34 | 0.17 | 0.979 | Cl 77% |
| 65 | 3.23 to 3.30 | 1.26 | 0.28 | 0.978 | Cl 66% |
| 66 | 3.28 to 3.37 | 1.28 | 0.14 | 0.977 | Cl 79% |
| 67 | 3.37 to 3.41 | 1.10 | 0.17 | 0.976 | Cl 79% |
| 68 | 3.43 to 3.51 | 0.76 | 0.06 | 0.975 | Cl 73% |
| 69 | 3.61 to 3.67 | 1.16 | 0.10 | 0.972 | Cl 74% |
| 70 | 3.69 to 3.75 | 1.39 | 0.33 | 0.971 | Cl 73% |
| 71 | 3.74 to 3.82 | 1.82 | 0.39 | 0.970 | Cl 79% |
| 72 | 3.78 to 3.85 | 1.38 | 0.19 | 0.969 | Cl 79% |
| 73 | 3.84 to 3.90 | 1.34 | 0.20 | 0.969 | Cl 81% |
| 74 | 3.88 to 3.97 | 1.29 | 0.21 | 0.968 | Cl 81% |
| 75 | 4.00 to 4.09 | 0.91 | 0.08 | 0.966 | Cl 56% |
| 76 | 4.09 to 4.13 | 0.72 | 0.08 | 0.965 | Cl 80% |
| 77 | 4.23 to 4.31 | 0.74 | 0.03 | 0.962 | Cl 88% |
| 78 | 4.39 to 4.41 | 1.15 | 0.02 | 0.960 | Cl 75% |
| 79 | 4.51 to 4.57 | 0.98 | 0.07 | 0.957 | Cl 77% |
| 80 | 4.62 to 4.69 | 0.73 | 0.14 | 0.955 | Cl 75% |
| 81 | 4.70 to 4.76 | 0.71 | 0.07 | 0.954 | Cl 76% |
| 82 | 4.73 to 4.81 | 0.67 | 0.05 | 0.953 | Cl 77% |
| 83 | 4.81 to 4.84 | 0.51 | 0.03 | 0.952 | Cl 76% |
| 84 | 4.91 to 4.96 | 0.28 | 0.03 | 0.950 | Cl 71% |
| 85 | 5.01 to 5.05 | 0.48 | 0.03 | 0.948 | Cl 74% |
| 86 | 5.11 to 5.16 | 0.36 | 0.08 | 0.946 | Cl 76% |
| 87 | 5.17 to 5.20 | 0.52 | 0.02 | 0.945 | Cl 82% |
| 88 | 5.20 to 5.22 | 0.55 | 0.07 | 0.944 | Cl 79% |
| 89 | 5.29 to 5.32 | 0.63 | 0.03 | 0.942 | Cl 83% |
| 90 | 5.33 to 5.34 | 0.35 | 0.01 | 0.941 | Cl 97% |
| 91 | 5.36 to 5.37 | 0.39 | 0.03 | 0.941 | Cl 96% |
| 92 | 5.52 to 5.58 | 0.84 | 0.05 | 0.937 | Cl 87% |
| 93 | 5.62 to 5.68 | 0.67 | 0.03 | 0.935 | Cl 88% |
| 94 | 5.84 to 5.88 | 0.35 | 0.09 | 0.930 | Cl 85% |
| 95 | 5.88 to 5.91 | 0.15 | 0.08 | 0.929 | Cl 83% |
| 96 | 5.97 to 6.02 | 0.16 | 0.11 | 0.927 | Cl 89% |
| 97 | 6.04 to 6.09 | 0.71 | 0.06 | 0.925 | Cl 84% |
| 98 | 6.10 to 6.18 | 0.69 | 0.05 | 0.923 | Cl 86% |
| 99 | 6.23 to 6.25 | 0.46 | 0.06 | 0.921 | Cl 88% |
| 100 | 6.28 to 6.33 | 0.64 | 0.04 | 0.919 | Cl 86% |
| 101 | 6.34 to 6.38 | 0.82 | 0.04 | 0.918 | Cl 91% |
| 102 | 6.46 to 6.48 | 0.32 | 0.03 | 0.915 | Cl 87% |
| 103 | 6.62 to 6.69 | 0.69 | 0.02 | 0.910 | Cl 85% |
| 104 | 6.71 to 6.81 | 0.56 | 0.02 | 0.908 | Cl 85% |
| 105 | 6.87 to 6.92 | 0.84 | 0.03 | 0.904 | Cl 80% |
| 106 | 6.93 to 6.99 | 0.67 | 0.02 | 0.903 | Cl 87% |
| 107 | 7.03 to 7.06 | 0.41 | 0.02 | 0.901 | Cl 84% |
| 108 | 7.09 to 7.13 | 0.63 | 0.03 | 0.899 | Cl 87% |
| 109 | 7.27 to 7.29 | 0.47 | 0.02 | 0.894 | Cl 82% |
| 110 | 7.36 to 7.39 | 0.50 | 0.01 | 0.892 | Cl 92% |
| 111 | 7.44 to 7.48 | 0.70 | 0.01 | 0.889 | Cl 87% |
| 112 | 7.53 to 7.55 | 0.01 | 0.02 | 0.887 | Cl 83% |
| 113 | 7.57 to 7.58 | 0.11 | 0.04 | 0.886 | Cl 84% |
| 114 | 7.58 to 7.59 | 0.09 | 0.03 | 0.886 | Cl 84% |
| 115 | 7.60 to 7.62 | 0.31 | 0.07 | 0.885 | Cl 87% |
| 116 | 7.62 to 7.66 | 0.41 | 0.05 | 0.884 | Cl 86% |
| 117 | 7.69 to 7.72 | 0.17 | 0.07 | 0.883 | Cl 76% |
| 118 | 7.77 to 7.79 | 0.19 | 0.05 | 0.880 | Cl 83% |
| 119 | 7.90 to 7.93 | 0.36 | 0.05 | 0.876 | Cl 81% |
| 120 | 7.96 to 7.99 | 0.00 | 0.05 | 0.875 | Cl 88% |
| 121 | 8.11 to 8.13 | −0.24 | 0.18 | 0.870 | Cl 90% |
| 122 | 8.15 to 8.18 | −1.83 | 0.17 | 0.869 | Cl 73% |
| 123 | 8.33 to 8.36 | 0.33 | 0.01 | 0.864 | Cl 91% |
| 124 | 8.43 to 8.45 | 0.37 | 0.01 | 0.861 | Cl 77% |
| 125 | 8.64 to 8.65 | −0.08 | 0.01 | 0.855 | Cl 93% |
| 126 | 8.88 to 8.93 | 0.27 | 0.01 | 0.847 | Cl 65% |
| 127 | 8.98 to 9.00 | 0.28 | 0.01 | 0.844 | Cl 91% |
| 128 | 9.03 to 9.05 | 0.23 | 0.04 | 0.843 | Cl 87% |
| 129 | 9.05 to 9.09 | 0.24 | 0.03 | 0.842 | Cl 88% |
| 130 | 9.12 to 9.13 | 0.18 | 0.01 | 0.840 | Cl 75% |
| 131 | 9.26 to 9.32 | 0.37 | 0.01 | 0.835 | Cl 82% |
| 132 | 9.72 to 9.74 | 0.26 | 0.00 | 0.821 | Cl 68% |
| 133 | 9.95 to 10.00 | 0.19 | 0.01 | 0.813 | Cl 57% |
| 134 | 10.27 to 10.28 | 0.20 | 0.00 | 0.802 | Cl 96% |
| 135 | 10.32 to 10.36 | 0.04 | 0.00 | 0.800 | Cl 60% |
| 136 | 10.41 to 10.42 | 0.12 | 0.00 | 0.798 | Cl 99% |
| 137 | 10.45 to 10.46 | 0.12 | 0.00 | 0.796 | Cl 99% |
| 138 | 11.24 to 11.25 | −0.58 | 0.00 | 0.769 | Cl 52% |
| 139 | 11.54 to 11.57 | 0.14 | 0.00 | 0.758 | Cl 84% |
| 140 | 12.21 to 12.22 | 0.14 | 0.00 | 0.734 | Cl 98% |
| 141 | 13.24 to 13.33 | 0.13 | 0.00 | 0.696 | Al 63% |
| 142 | 14.02 to 14.03 | −0.02 | 0.00 | 0.668 | Cl 100% |
| 143 | 14.26 to 14.35 | 0.12 | 0.01 | 0.658 | Al 64% |
| 144 | 14.35 to 14.52 | 0.01 | 0.01 | 0.654 | Al 65% |
| 145 | 14.71 to 14.84 | 0.08 | 0.01 | 0.640 | Al 65% |
| 146 | 14.83 to 14.93 | 0.07 | 0.01 | 0.637 | Al 65% |
| 147 | 14.94 to 15.03 | 0.12 | 0.01 | 0.633 | Al 65% |
| 148 | 15.11 to 15.26 | 0.15 | 0.02 | 0.626 | Al 64% |
| 149 | 15.30 to 15.36 | 0.14 | 0.02 | 0.620 | Al 64% |
| 150 | 15.84 to 15.90 | 0.04 | 0.00 | 0.600 | P 57% |
| 151 | 16.05 to 16.13 | 0.11 | 0.01 | 0.592 | B 35% |
| 152 | 16.18 to 16.35 | 0.12 | 0.01 | 0.586 | B 32% |
| 153 | 16.54 to 16.62 | 0.18 | 0.02 | 0.575 | Al 52% |
| 154 | 16.63 to 16.71 | 0.10 | 0.02 | 0.571 | P 46% |
| 155 | 18.34 to 18.44 | 0.16 | 0.00 | 0.509 | B 86% |
| 156 | 19.97 to 20.04 | −0.03 | 0.00 | 0.454 | P 63% |
| 157 | 20.11 to 20.17 | −0.03 | 0.00 | 0.449 | P 64% |
| 158 | 20.23 to 20.29 | −0.01 | 0.00 | 0.445 | P 64% |
| 159 | 20.87 to 21.01 | −0.04 | 0.00 | 0.423 | B 86% |
| 160 | 21.58 to 21.68 | 0.08 | 0.00 | 0.401 | B 85% |
| 161 | 23.92 to 24.02 | 0.04 | 0.00 | 0.332 | B 86% |
| 162 | 24.81 to 24.88 | −0.05 | 0.00 | 0.308 | B 86% |

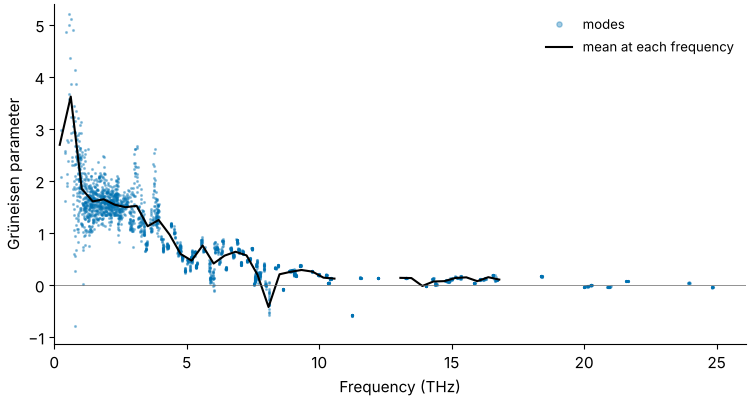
The volume Grüneisen parameters of 2,500 modes of F2 picked at random from the mesh, of which 35 lie outside the plot. A positive one softens as the crystal swells. Modes with a negative one hold 4.8% of the heat capacity at 300 K.

#### Expansion to first order

Warming at a fixed cell builds up a thermal pressure, positive in compression, whose slope with temperature is Σ c·γᵢ/V over the modes, where c is a mode's heat capacity. Letting the cell yield turns that into α = S·Σ c·γ/V. At 300 K, Cv = 2.6697 k per atom and V = 24.029 Å³ per atom, so Cv/V = 1.5339 MPa/K.

| Direction | γ, weighted by heat capacity | Thermal pressure's slope (MPa/K) | α (10⁻⁶/K) |
| --- | --- | --- | --- |
| xx | 1.102 | 1.691 | 43.94 |
| yy | 1.006 | 1.543 | 39.45 |
| zz | 1.015 | 1.557 | 58.27 |
| yz | 0.039 | 0.059 | 32.74 |
| xz | 0.005 | 0.008 | 15.24 |
| xy | −0.015 | −0.023 | −13.72 |

The first three add up to a volume coefficient of 141.7×10⁻⁶/K, and the shears are engineering strains. The tensor's principal values are 24.9, 48.5, 68.2×10⁻⁶/K. Zero-point motion alone swells the static cell by 0.89% in volume. The heat capacity at constant pressure adds T·V·α·C·α, which is 0.1192 k per atom at 300 K.

| T (K) | γ = αBV/Cv | α along a (10⁻⁶/K) | along b | along c | α volume | Volume over the static one (%) | Cp (J/(K mol of atoms)) |
| --- | --- | --- | --- | --- | --- | --- | --- |
| 30 | 1.945 | 20.85 | 12.80 | 35.70 | 67.30 | 0.981 | 5.676 |
| 40 | 1.814 | 25.96 | 17.78 | 42.95 | 84.04 | 1.057 | 7.616 |
| 50 | 1.710 | 29.76 | 21.35 | 48.07 | 96.14 | 1.147 | 9.264 |
| 75 | 1.508 | 35.67 | 26.82 | 55.72 | 114.68 | 1.413 | 12.589 |
| 100 | 1.371 | 38.79 | 29.81 | 59.73 | 124.58 | 1.713 | 15.102 |
| 125 | 1.277 | 40.57 | 31.60 | 62.07 | 130.38 | 2.033 | 17.024 |
| 150 | 1.211 | 41.67 | 32.76 | 63.53 | 134.04 | 2.364 | 18.524 |
| 200 | 1.126 | 42.91 | 34.12 | 65.15 | 138.21 | 3.045 | 20.685 |
| 250 | 1.075 | 43.56 | 34.86 | 65.98 | 140.38 | 3.742 | 22.146 |
| 300 | 1.042 | 43.94 | 35.31 | 66.45 | 141.65 | 4.448 | 23.188 |
| 350 | 1.021 | 44.19 | 35.59 | 66.75 | 142.46 | 5.158 | 23.966 |
| 400 | 1.006 | 44.35 | 35.79 | 66.95 | 143.00 | 5.872 | 24.574 |

Under 30 K the mesh is too coarse for the few modes that count. By 450 K the strain from warming has passed 1.7% in the mean or 3% in one direction, and a theory of first order gives no value.

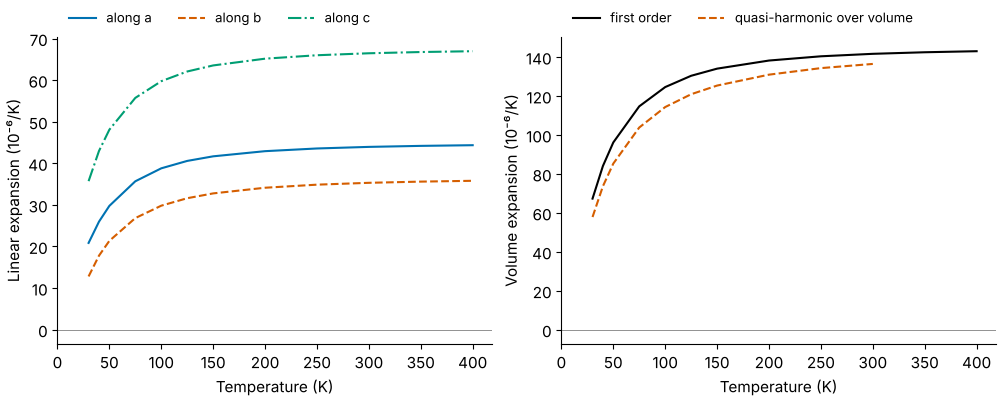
The coefficients of thermal expansion of F2, along the conventional cell's axes to first order (left) and of its volume (right). The first-order curves end before the strain from warming passes 1.7% in the mean or 3% in one direction. The quasi-harmonic curve ends where its least free energy leaves the volumes in the fit, or at 1,000 K.

#### The quasi-harmonic approximation over volume

At each of these volumes the cell's shape and the atoms were relaxed in the static potential, and the phonons were calculated again. Energies are in meV per atom, the static one being measured from the static minimum.

| Change (%) | Volume (Å³/atom) | Static energy | Static pressure (GPa) | Lowest mode (THz) | Mean (THz) | Phonons' free energy at 0 K | 300 K | 600 K | 900 K | In the fit |
| --- | --- | --- | --- | --- | --- | --- | --- | --- | --- | --- |
| −3.5 | 23.188 | 1.19 | 0.480 | 0.11 | 6.304 | 39.11 | −22.34 | −160.17 | −336.90 | yes |
| −2.0 | 23.549 | 0.37 | 0.253 | 0.10 | 6.261 | 38.84 | −23.48 | −162.41 | −340.25 | yes |
| −1.0 | 23.789 | 0.09 | 0.120 | 0.10 | 6.234 | 38.67 | −24.21 | −163.82 | −342.36 | yes |
| 0.0 | 24.029 | 0.00 | 0.000 | 0.09 | 6.209 | 38.52 | −24.95 | −165.28 | −344.53 | yes |
| 1.0 | 24.270 | 0.08 | −0.106 | 0.09 | 6.186 | 38.38 | −25.66 | −166.67 | −346.61 | yes |
| 2.0 | 24.510 | 0.31 | −0.203 | 0.09 | 6.166 | 38.25 | −26.23 | −167.80 | −348.30 | yes |
| 3.5 | 24.871 | 0.92 | −0.335 | 0.09 | 6.136 | 38.07 | −27.12 | −169.55 | −350.92 | yes |
| 5.0 | 25.231 | 1.81 | −0.448 | 0.08 | 6.109 | 37.90 | −28.14 | −171.55 | −353.91 | yes |
| 7.0 | 25.712 | 3.26 | −0.525 | 0.07 | 6.102 | 37.85 | −28.81 | −172.90 | −355.94 | no |
| 9.5 | 26.312 | 5.41 | −0.615 | 0.05 | 6.076 | 37.69 | −29.86 | −174.99 | −359.05 | no |

Modes that are imaginary or under 0.1 THz are left out of the sums, and take their entropy with them. So the fit uses the longest run of volumes round the static one in which a real lowest mode keeps a third of its frequency, the share that is left out changes by under 0.05%, the cell relaxed, and the results lie on smooth curves.

The static energy is fitted by a third-order Birch–Murnaghan curve, which gives the calculated pressures within 0.01 GPa, and the phonons' free energy by a parabola, which misses it at 300 K by at most 0.079 meV per atom. Their sum F is least at the equilibrium volume. There B = V·∂²F/∂V², α = (∂s/∂V)/B with s the entropy, and Cp = Cv + T·V·B·α².

| T (K) | Volume (Å³/atom) | B (GPa) | α volume (10⁻⁶/K) | The same to first order | Cp (J/(K mol of atoms)) |
| --- | --- | --- | --- | --- | --- |
| 0 | 24.2393 | 11.2 | 0.0 | 0.0 | 0.000 |
| 50 | 24.2924 | 11.0 | 85.3 | 96.1 | 9.332 |
| 75 | 24.3506 | 10.9 | 103.8 | 114.7 | 12.634 |
| 100 | 24.4170 | 10.7 | 114.3 | 124.6 | 15.123 |
| 125 | 24.4890 | 10.5 | 120.9 | 130.4 | 17.021 |
| 150 | 24.5646 | 10.3 | 125.4 | 134.0 | 18.497 |
| 200 | 24.7229 | 10.0 | 131.0 | 138.2 | 20.611 |
| 250 | 24.8878 | 9.6 | 134.3 | 140.4 | 22.025 |
| 300 | 25.0568 | 9.3 | 136.5 | 141.7 | 23.014 |

By 350 K the least free energy has left the volumes in the fit, and no value is given.

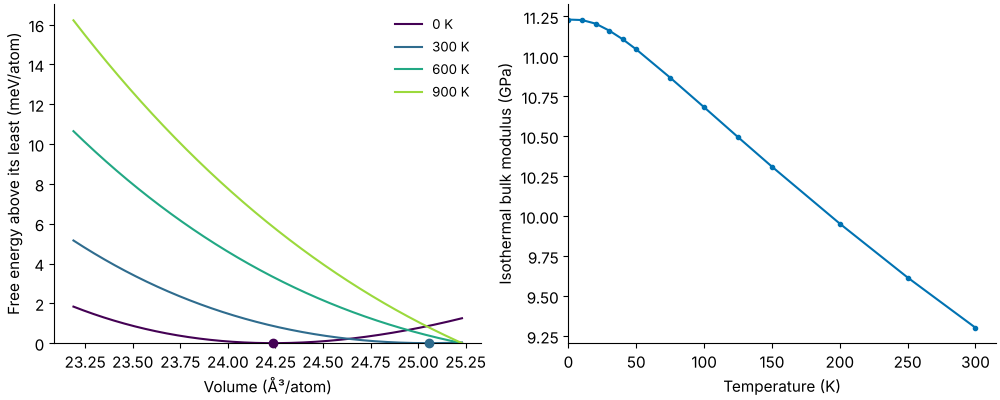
The fitted quasi-harmonic free energy of F2 against volume, each curve measured from its own lowest value, with a dot on each minimum that lies inside the range (left). The bulk modulus is the curvature at the minimum (right).

#### Error bars

The first-order calculation was repeated with a supercell of 702 atoms, a mesh of 6×6×4 and strains of ±1.0%. Its lowest mode is 0.11 THz. At 300 K the two runs give the following.

| Run | α along a (10⁻⁶/K) | along b | along c | α volume | γ = αBV/Cv | Static B (GPa) | Cp (J/(K mol of atoms)) | Entropy (J/(K mol of atoms)) |
| --- | --- | --- | --- | --- | --- | --- | --- | --- |
| Main | 43.94 | 35.31 | 66.45 | 141.65 | 1.04 | 11.29 | 23.19 | 36.23 |
| Repeated | 38.40 | 39.48 | 61.92 | 134.93 | 0.99 | 11.30 | 23.10 | 36.25 |

The fit over volume was repeated without an outer volume.

| Fit | B (GPa) | α volume (10⁻⁶/K) |
| --- | --- | --- |
| All volumes | 9.30 | 136.46 |
| Without the smallest | 9.29 | 137.53 |

The potential was tested against r²SCAN+rVV10 (with 1 of the cell's spins up and 1 down, and U = 2.70 eV on Co, from the calculation of U) in a cell of 54 atoms of F2, at rest and with every atom moved at random by about 0.06 Å along each axis, one way and then the opposite way. The part of the forces that changes sign is harmonic, and the part that keeps its sign is anharmonic.

| Part | DFT's rms force (eV/Å) | The potential's over DFT's, by least squares | Rms miss |
| --- | --- | --- | --- |
| Harmonic | 0.7360 | 1.04 | 5% |
| Anharmonic | 0.2120 | 1.00 | 4% |

Scaling each set of constants to match DFT gives a further row. The expansion goes as the cubic constants over the square of the harmonic ones, γ as their plain ratio, B as the harmonic ones, and the entropy as −1.5R times their logarithm.

| Value | Source | Arithmetic | Change |
| --- | --- | --- | --- |
| Volume expansion, first order (10⁻⁶/K) | supercell, mesh and strain | 134.93 − 141.65 | −6.72 |
| Volume expansion, first order (10⁻⁶/K) | the two theories | 136.46 − 141.65 | −5.19 |
| Volume expansion, first order (10⁻⁶/K) | the potential against DFT | 141.65 × (1.04²/1.00 − 1) | 11.56 |
| Volume expansion, quasi-harmonic over volume (10⁻⁶/K) | the two theories | 141.65 − 136.46 | 5.19 |
| Volume expansion, quasi-harmonic over volume (10⁻⁶/K) | the fit's range | 137.53 − 136.46 | 1.07 |
| Volume expansion, quasi-harmonic over volume (10⁻⁶/K) | the potential against DFT | 136.46 × (1.04²/1.00 − 1) | 11.14 |
| Grüneisen parameter, αBV/Cv | supercell, mesh and strain | 0.99 − 1.04 | −0.05 |
| Grüneisen parameter, αBV/Cv | the two theories | −5.19 × 0.0074, which is BV/Cv in 10⁶ K | −0.04 |
| Grüneisen parameter, αBV/Cv | the potential against DFT | 1.04 × (1.04/1.00 − 1) | 0.04 |
| Cp (J/(K mol of atoms)) | supercell, mesh and strain | 23.10 − 23.19 | −0.09 |
| Cp (J/(K mol of atoms)) | the expansion's bar | 2 × 14.34/141.65 × 0.99, which is Cp − Cv | 0.20 |
| Vibrational entropy (J/(K mol of atoms)) | supercell, mesh and strain | 36.25 − 36.23 | 0.02 |
| Vibrational entropy (J/(K mol of atoms)) | the potential against DFT | 1.5R × ln 1.04 | 0.49 |
| Static bulk modulus (GPa) | supercell, mesh and strain | 11.30 − 11.29 | 0.01 |
| Static bulk modulus (GPa) | the potential against DFT | 11.29 × (1/1.04 − 1) | −0.43 |
| Bulk modulus, quasi-harmonic over volume (GPa) | the fit's range | 9.29 − 9.30 | −0.01 |
| Bulk modulus, quasi-harmonic over volume (GPa) | the potential against DFT | 9.30 × (1/1.04 − 1) | −0.36 |

A value's bar is the root of the sum of the squares of its changes, and at least one in the last place that is printed.

### The polymorph's values

| At 300 K | Value | Error bar | The bar covers |
| --- | --- | --- | --- |
| Volume expansion, first order (10⁻⁶/K) | 141.7 | ±14.3 | supercell, mesh and strain; the two theories; the potential against DFT |
| Volume expansion, quasi-harmonic over volume (10⁻⁶/K) | 136.5 | ±12.3 | the two theories; the fit's range; the potential against DFT |
| Grüneisen parameter, αBV/Cv | 1.04 | ±0.08 | supercell, mesh and strain; the two theories; the potential against DFT |
| Cp (J/(K mol of atoms)) | 23.19 | ±0.22 | supercell, mesh and strain; the expansion's bar |
| Vibrational entropy (J/(K mol of atoms)) | 36.23 | ±0.49 | supercell, mesh and strain; the potential against DFT |
| Static bulk modulus (GPa) | 11.3 | ±0.4 | supercell, mesh and strain; the potential against DFT |
| Bulk modulus, quasi-harmonic over volume (GPa) | 9.3 | ±0.4 | the fit's range; the potential against DFT |
| Cp (J/(g K)) | 0.588 | ±0.006 | supercell, mesh and strain; the expansion's bar |
| Debye temperature of the hot limit, from the mean square frequency (K) | 508 | not calculated | nothing |

The linear expansion of F2 at 300 K, to first order and in 10⁻⁶/K, is:

| Run | Along a | Along b | Along c | Least principal value | Middle | Greatest |
| --- | --- | --- | --- | --- | --- | --- |
| Main | 43.9 | 35.3 | 66.5 | 24.9 | 48.5 | 68.2 |
| Repeated with other settings | 38.4 | 39.5 | 61.9 | 26.3 | 43.0 | 65.6 |

As a test, six supercells were drawn from the harmonic phonons' own distribution of displacements, with zero-point motion. This is the rms force that the harmonic constants miss in them, as a share of the whole, at the first of 100, 300 and 600 K where it passes 40%. The test's supercell is smaller than the phonons', and has harmonic constants of its own. A large share need not shift an element's mean frequency much.

| T (K) | All atoms of F2 | B | Al | P | Cl | Co | Cu |
| --- | --- | --- | --- | --- | --- | --- | --- |
| 100 | 26% | 20% | 19% | 17% | 27% | 19% | 57% |
| 300 | 71% | 27% | 27% | 35% | 70% | 29% | 92% |

No bar covers anharmonicity beyond the quasi-harmonic level or the functional's error. The test against DFT enters only as overall ratios of the forces in a fixed cell, and strains nothing, so the potential's error can be far over these bars, most of all in the bulk modulus. For these phonons DFT's structure of F2 was relaxed afresh in the learned potential, which changed it by 3.4% in volume and up to 0.68 Å in an atom's place. The phonons are those of the result, which can differ from the search's structure too. The potential has no spins, so magnetic order, its heat capacity and its coupling to the lattice are left out. In F2 71% of the rms force at 300 K isn't harmonic, so its values at that temperature and above are rough. For Cu in F2 57% of the rms force isn't harmonic at 100 K, so that element's motion is rough from there. No separate long-range electric term is added to the phonons, so the splitting of longitudinal from transverse optical modes is missing at Γ and rough near it. Values above room temperature assume that the phase survives.

## Powder patterns and thermal motion of polymorph F2

DFT here is VASP in r²SCAN+rVV10.

The phonons here are calculated in the learned interatomic potential that was used for the structure search.

A powder pattern is how a laboratory would recognise the phase. The lines' places follow from the cell by Bragg's law, λ = 2d sin θ, and their strengths from the structure factor F = Σ f·exp(−2π² g·U·g)·exp(2πi g·r), summed over the atoms. Here g is the reciprocal vector of length 1/d, r an atom's place, U its tensor of mean square displacements, and f its scattering strength. For X-rays f starts at the atomic number and falls with sin θ/λ, and for neutrons it's a fixed length, which doesn't grow with the atomic number. Both come from standard tables for neutral, natural atoms. The wavelength is set to λ = 1.5406 Å (copper Kα₁) throughout.

Polymorph F2's values are those of ordering F2-1 (P1, 54 atoms) alone. It stands for 100% of the weight at 300 K, which is its own and that of any other orderings that weren't calculated and are assigned to it. It is periodic, so disorder among the sites isn't included.

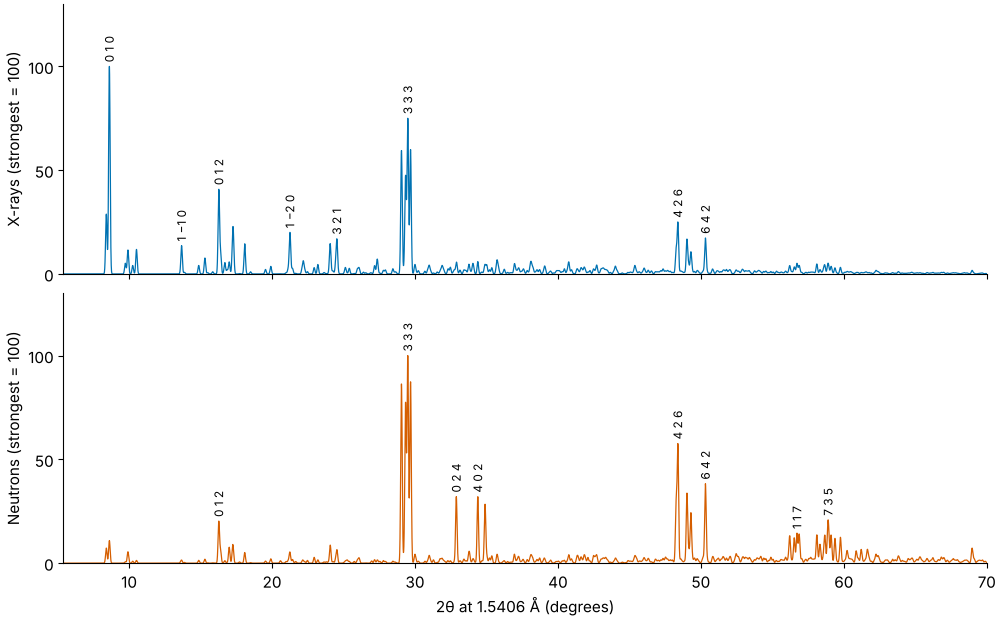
The calculated powder pattern of F2, for X-rays (top) and neutrons (bottom). Lines are given a full width of 0.12°, and some strong peaks are labelled, in the conventional cell of F2, by the reflection that adds the most at their top.

### Polymorph F2

DFT's static cell, in P1, has a = 11.376, b = 11.557 and c = 11.813 Å, with α = 65.3°, β = 67.1° and γ = 67.6°. The thermal strain comes from the learned potential's phonons in twelve strained cells. To first order it is the elastic compliance times Σ E·γ/V, where E is a mode's energy with its zero-point part, γ its Grüneisen tensor and V the volume. At 300 K that gives 1.38%, 1.13% and 2.07% along a, b and c. The cell then has a = 11.533, b = 11.688 and c = 12.057 Å, with α = 65.0°, β = 67.1° and γ = 67.8°, which is 4.5% larger in volume. The fractional coordinates are left as DFT's.

#### Thermal motion

An atom of mass m has U = Σ E·e·e*/(m·ω²), averaged over the mesh's wave vectors and summed over the branches, where E is a mode's energy with its zero-point part and e the atom's part of its eigenvector. These come from the learned potential's harmonic phonons, on a mesh of 6×6×6. A finite mesh misses a little of the longest waves' motion. At 300 K the distinct sites have the following, in Å², with B = 8π²U for the mean.

| Element and Wyckoff letter | x | y | z | Least U | Middle | Greatest | Mean U | B |
| --- | --- | --- | --- | --- | --- | --- | --- | --- |
| B a | 0.4916 | 0.4872 | 0.5070 | 0.0231 | 0.0255 | 0.0277 | 0.0254 | 2.01 |
| B a | 0.0764 | 0.7307 | 0.3761 | 0.0248 | 0.0294 | 0.0344 | 0.0295 | 2.33 |
| Al a | 0.2875 | 0.5955 | 0.9419 | 0.0203 | 0.0295 | 0.0314 | 0.0271 | 2.14 |
| Al a | 0.3950 | 0.0432 | 0.7078 | 0.0212 | 0.0245 | 0.0271 | 0.0243 | 1.91 |
| Al a | 0.8377 | 0.8398 | 0.8139 | 0.0230 | 0.0246 | 0.0272 | 0.0249 | 1.97 |
| P a | 0.1865 | 0.1816 | 0.0907 | 0.0246 | 0.0258 | 0.0328 | 0.0277 | 2.19 |
| P a | 0.6204 | 0.9322 | 0.2694 | 0.0315 | 0.0421 | 0.0439 | 0.0392 | 3.09 |
| Cl a | 0.9707 | 0.4469 | 0.2062 | 0.0227 | 0.0308 | 0.0319 | 0.0285 | 2.25 |
| Cl a | 0.1778 | 0.1054 | 0.2825 | 0.0255 | 0.0503 | 0.0732 | 0.0497 | 3.92 |
| Cl a | 0.3862 | 0.1482 | 0.0097 | 0.0290 | 0.0403 | 0.0556 | 0.0416 | 3.29 |
| Cl a | 0.1359 | 0.0450 | 0.0675 | 0.0299 | 0.0387 | 0.0593 | 0.0426 | 3.37 |
| Cl a | 0.1580 | 0.7772 | 0.9736 | 0.0307 | 0.0396 | 0.0437 | 0.0380 | 3.00 |
| Cl a | 0.3156 | 0.4521 | 0.1248 | 0.0266 | 0.0310 | 0.0677 | 0.0418 | 3.30 |
| Cl a | 0.4751 | 0.6209 | 0.8040 | 0.0213 | 0.0322 | 0.0431 | 0.0322 | 2.54 |
| Cl a | 0.2014 | 0.5233 | 0.8589 | 0.0221 | 0.0325 | 0.0553 | 0.0367 | 2.89 |
| Cl a | 0.2649 | 0.2247 | 0.7440 | 0.0220 | 0.0289 | 0.0371 | 0.0293 | 2.32 |
| Cl a | 0.4314 | 0.9061 | 0.8885 | 0.0233 | 0.0297 | 0.0392 | 0.0307 | 2.43 |
| Cl a | 0.5786 | 0.0758 | 0.5643 | 0.0223 | 0.0330 | 0.0435 | 0.0329 | 2.60 |
| Cl a | 0.3146 | 0.9606 | 0.6302 | 0.0234 | 0.0328 | 0.0410 | 0.0324 | 2.56 |
| Cl a | 0.3905 | 0.6429 | 0.5307 | 0.0238 | 0.0380 | 0.0415 | 0.0345 | 2.72 |
| Cl a | 0.5271 | 0.3649 | 0.6636 | 0.0253 | 0.0348 | 0.0363 | 0.0321 | 2.54 |
| Cl a | 0.6568 | 0.5183 | 0.3840 | 0.0215 | 0.0273 | 0.0409 | 0.0299 | 2.36 |
| Cl a | 0.4257 | 0.4174 | 0.4366 | 0.0259 | 0.0299 | 0.0394 | 0.0317 | 2.51 |
| Cl a | 0.4960 | 0.0980 | 0.2913 | 0.0334 | 0.0525 | 0.0725 | 0.0528 | 4.17 |
| Cl a | 0.6534 | 0.8138 | 0.4351 | 0.0352 | 0.0519 | 0.0779 | 0.0550 | 4.34 |
| Cl a | 0.7850 | 0.9657 | 0.1430 | 0.0434 | 0.0509 | 0.1031 | 0.0658 | 5.19 |
| Cl a | 0.5436 | 0.8514 | 0.2096 | 0.0406 | 0.0486 | 0.0876 | 0.0590 | 4.66 |
| Cl a | 0.5847 | 0.5753 | 0.0907 | 0.0305 | 0.0364 | 0.0502 | 0.0390 | 3.08 |
| Cl a | 0.7721 | 0.2369 | 0.2420 | 0.0245 | 0.0291 | 0.0598 | 0.0378 | 2.98 |
| Cl a | 0.9295 | 0.4167 | 0.9134 | 0.0234 | 0.0263 | 0.0483 | 0.0327 | 2.58 |
| Cl a | 0.6453 | 0.2913 | 0.9812 | 0.0289 | 0.0392 | 0.0467 | 0.0383 | 3.02 |
| Cl a | 0.7000 | 0.0259 | 0.8340 | 0.0245 | 0.0320 | 0.0364 | 0.0310 | 2.44 |
| Cl a | 0.8509 | 0.7199 | 0.0020 | 0.0238 | 0.0490 | 0.0535 | 0.0421 | 3.32 |
| Cl a | 0.7632 | 0.7528 | 0.7313 | 0.0234 | 0.0273 | 0.0353 | 0.0287 | 2.26 |
| Cl a | 0.0281 | 0.8617 | 0.6831 | 0.0248 | 0.0310 | 0.0439 | 0.0332 | 2.62 |
| Cl a | 0.8145 | 0.4898 | 0.5887 | 0.0312 | 0.0375 | 0.0532 | 0.0407 | 3.21 |
| Cl a | 0.9730 | 0.1221 | 0.8271 | 0.0329 | 0.0446 | 0.0518 | 0.0431 | 3.40 |
| Cl a | 0.1616 | 0.2871 | 0.4640 | 0.0273 | 0.0337 | 0.0567 | 0.0392 | 3.10 |
| Cl a | 0.8817 | 0.1886 | 0.5187 | 0.0236 | 0.0276 | 0.0405 | 0.0306 | 2.41 |
| Cl a | 0.9677 | 0.8831 | 0.4017 | 0.0252 | 0.0420 | 0.0698 | 0.0456 | 3.60 |
| Cl a | 0.0912 | 0.6028 | 0.5610 | 0.0229 | 0.0286 | 0.0346 | 0.0287 | 2.27 |
| Cl a | 0.2428 | 0.7308 | 0.2802 | 0.0261 | 0.0413 | 0.0836 | 0.0503 | 3.97 |
| Cl a | 0.9973 | 0.6594 | 0.3187 | 0.0276 | 0.0318 | 0.0531 | 0.0375 | 2.96 |
| Co a | 0.7267 | 0.3915 | 0.0538 | 0.0246 | 0.0283 | 0.0373 | 0.0301 | 2.38 |
| Co a | 0.8172 | 0.3350 | 0.3450 | 0.0226 | 0.0289 | 0.0292 | 0.0269 | 2.12 |
| Cu a | 0.1086 | 0.9389 | 0.7834 | 0.0385 | 0.0489 | 0.0967 | 0.0614 | 4.85 |
| Cu a | 0.0781 | 0.3823 | 0.0235 | 0.0277 | 0.0311 | 0.0363 | 0.0317 | 2.50 |
| Cu a | 0.6753 | 0.1728 | 0.6312 | 0.0359 | 0.0394 | 0.0629 | 0.0461 | 3.64 |
| Cu a | 0.1979 | 0.3941 | 0.5650 | 0.0370 | 0.0419 | 0.0550 | 0.0446 | 3.53 |
| Cu a | 0.5783 | 0.6935 | 0.8891 | 0.0358 | 0.0462 | 0.0620 | 0.0480 | 3.79 |
| Cu a | 0.7480 | 0.3700 | 0.7836 | 0.0373 | 0.0419 | 0.1584 | 0.0792 | 6.25 |
| Cu a | 0.9418 | 0.4774 | 0.7027 | 0.0323 | 0.0505 | 0.0956 | 0.0595 | 4.70 |
| Cu a | 0.9703 | 0.2761 | 0.6376 | 0.0533 | 0.0999 | 0.2210 | 0.1247 | 9.85 |
| Cu a | 0.1194 | 0.4595 | 0.2903 | 0.0396 | 0.0440 | 0.0603 | 0.0480 | 3.79 |

| T (K) | Mean U of B | Mean U of Al | Mean U of P | Mean U of Cl | Mean U of Co | Mean U of Cu |
| --- | --- | --- | --- | --- | --- | --- |
| 0 | 0.0044 | 0.0035 | 0.0035 | 0.0047 | 0.0031 | 0.0050 |
| 100 | 0.0108 | 0.0094 | 0.0119 | 0.0138 | 0.0100 | 0.0207 |
| 200 | 0.0190 | 0.0173 | 0.0226 | 0.0261 | 0.0192 | 0.0404 |
| 300 | 0.0275 | 0.0254 | 0.0335 | 0.0388 | 0.0285 | 0.0604 |
| 400 | 0.0361 | 0.0336 | 0.0444 | 0.0515 | 0.0378 | 0.0803 |
| 600 | 0.0534 | 0.0502 | 0.0663 | 0.0770 | 0.0566 | 0.1204 |
| 900 | 0.0796 | 0.0750 | 0.0993 | 0.1153 | 0.0848 | 0.1805 |

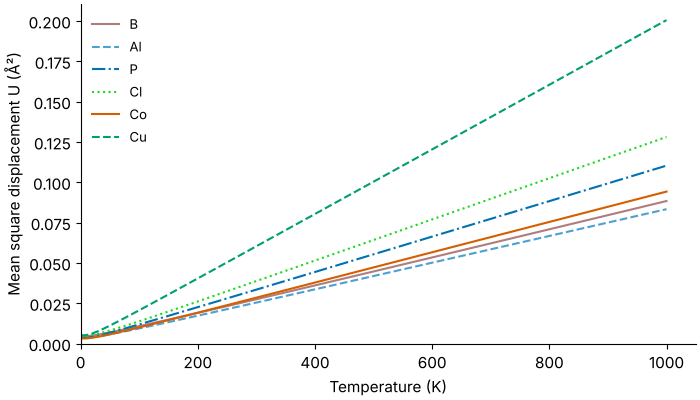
The harmonic mean square displacement along one direction in F2, averaged over directions and over each element's atoms. What remains at 0 K is zero-point motion.

#### The strongest X-ray line, worked through

For 0 1 0, d = 10.2430 Å, so 2θ = 8.63° and sin θ/λ = 0.0488 per Å. Each element's sum is over its atoms in the calculated cell of 54, and holds their phases and thermal factors.

| Element | f (electrons) | Sum, real part | Imaginary part |
| --- | --- | --- | --- |
| B | 4.74 | −1.112 | −0.907 |
| Al | 12.47 | 0.671 | −1.136 |
| P | 14.48 | 1.320 | 0.494 |
| Cl | 16.53 | 0.060 | −0.884 |
| Co | 26.37 | −1.279 | 1.483 |
| Cu | 28.48 | −3.244 | 2.933 |

Adding f times each sum gives |F| = 141.2 electrons. The line's strength is |F|² times the number of equivalent reflections, 2, times the Lorentz and polarisation factor (1 + cos²2θ)/(sin²θ·cos θ) = 350.7. Neutrons have the same form without the factor 1 + cos²2θ.

#### Lines

From 2θ = 3.1° to 70°, 262 distinct reflections reach 1% of the strongest for X-rays or for neutrons. These are the 150 strongest. Reflections that overlap are listed apart.

| h k l | d (Å) | 2θ (°) | Equivalents | X-ray F (electrons) | X-ray strength (strongest = 100) | Neutron F (fm) | Neutron strength (strongest = 100) |
| --- | --- | --- | --- | --- | --- | --- | --- |
| 0 0 1 | 10.5098 | 8.41 | 2 | 86.1 | 39.2 | 24.9 | 7.5 |
| 1 0 0 | 10.2674 | 8.61 | 2 | 87.1 | 38.2 | 16.0 | 2.9 |
| 0 1 0 | 10.2430 | 8.63 | 2 | 141.2 | 100.0 | 27.1 | 8.4 |
| 1 1 1 | 9.0781 | 9.74 | 2 | 42.1 | 7.0 | 8.6 | 0.7 |
| 0 1 1 | 8.9108 | 9.92 | 2 | 64.4 | 15.7 | 25.5 | 5.6 |
| 1 0 1 | 8.6209 | 10.25 | 2 | 39.5 | 5.5 | 10.9 | 1.0 |
| 1 1 0 | 8.4050 | 10.52 | 2 | 69.2 | 16.1 | 13.2 | 1.3 |
| 1 −1 0 | 6.4713 | 13.67 | 2 | 96.7 | 18.5 | 17.5 | 1.4 |
| 1 1 2 | 5.9528 | 14.87 | 2 | 57.8 | 5.6 | 18.9 | 1.4 |
| 1 2 1 | 5.7855 | 15.30 | 2 | 81.5 | 10.4 | 23.0 | 1.9 |
| 0 1 2 | 5.4422 | 16.27 | 2 | 187.7 | 48.8 | 78.2 | 19.9 |
| 1 −1 1 | 5.4362 | 16.29 | 2 | 68.0 | 6.4 | 14.0 | 0.6 |
| 1 1 −1 | 5.4008 | 16.40 | 2 | 97.1 | 12.9 | 43.4 | 6.0 |
| 1 0 2 | 5.3051 | 16.70 | 2 | 74.6 | 7.3 | 19.6 | 1.2 |
| 0 0 2 | 5.2549 | 16.86 | 2 | 44.8 | 2.6 | 8.8 | 0.2 |
| 2 0 1 | 5.2108 | 17.00 | 2 | 78.8 | 7.9 | 51.4 | 7.9 |
| 2 1 0 | 5.1468 | 17.22 | 2 | 56.9 | 4.0 | 13.0 | 0.5 |
| 1 2 0 | 5.1375 | 17.25 | 2 | 64.4 | 5.1 | 35.7 | 3.7 |
| 2 0 0 | 5.1337 | 17.26 | 2 | 105.1 | 13.6 | 39.2 | 4.5 |
| 0 2 0 | 5.1215 | 17.30 | 2 | 103.9 | 13.2 | 20.5 | 1.2 |
| 2 1 2 | 4.9001 | 18.09 | 2 | 133.1 | 19.7 | 44.6 | 5.3 |
| 2 2 2 | 4.5390 | 19.54 | 2 | 55.6 | 2.9 | 21.2 | 1.0 |
| 0 2 2 | 4.4554 | 19.91 | 2 | 73.6 | 5.0 | 31.2 | 2.1 |
| 2 2 0 | 4.2025 | 21.12 | 2 | 59.1 | 2.8 | 23.7 | 1.1 |
| 2 0 −1 | 4.1825 | 21.23 | 2 | 48.8 | 1.9 | 6.6 | 0.1 |
| 2 −1 0 | 4.1813 | 21.23 | 2 | 77.7 | 4.8 | 37.0 | 2.6 |
| 1 −2 0 | 4.1763 | 21.26 | 2 | 160.8 | 20.7 | 38.7 | 2.9 |
| −1 1 2 | 4.1423 | 21.43 | 2 | 65.9 | 3.4 | 30.5 | 1.8 |
| 1 −1 2 | 4.0192 | 22.10 | 2 | 60.3 | 2.7 | 10.4 | 0.2 |
| 1 1 3 | 4.0028 | 22.19 | 2 | 100.4 | 7.4 | 19.7 | 0.7 |
| 2 1 −1 | 3.9853 | 22.29 | 2 | 56.9 | 2.3 | 18.4 | 0.6 |
| 1 3 1 | 3.8726 | 22.95 | 2 | 78.1 | 4.2 | 41.7 | 2.9 |
| 1 2 3 | 3.8300 | 23.21 | 2 | 94.3 | 5.9 | 28.1 | 1.3 |
| 0 1 3 | 3.7001 | 24.03 | 2 | 83.1 | 4.3 | 11.8 | 0.2 |
| 1 −2 1 | 3.6940 | 24.07 | 2 | 164.0 | 16.6 | 75.9 | 8.7 |
| 2 3 1 | 3.6401 | 24.43 | 2 | 57.5 | 2.0 | 20.5 | 0.6 |
| 1 0 3 | 3.6342 | 24.47 | 2 | 100.2 | 6.0 | 35.3 | 1.8 |
| 3 2 2 | 3.6256 | 24.53 | 2 | 95.1 | 5.4 | 16.5 | 0.4 |
| 3 2 1 | 3.6239 | 24.55 | 2 | 157.8 | 14.7 | 60.9 | 5.4 |
| −1 2 2 | 3.5410 | 25.13 | 2 | 85.7 | 4.1 | 26.0 | 0.9 |
| 0 0 3 | 3.5033 | 25.40 | 2 | 81.5 | 3.7 | 24.7 | 0.8 |
| 2 −1 2 | 3.4288 | 25.97 | 2 | 71.5 | 2.7 | 32.6 | 1.4 |
| 0 3 0 | 3.4143 | 26.08 | 2 | 77.5 | 3.1 | 38.8 | 2.0 |
| 1 3 3 | 3.2792 | 27.17 | 2 | 106.7 | 5.4 | 37.7 | 1.7 |
| 3 2 3 | 3.2597 | 27.34 | 2 | 93.3 | 4.1 | 21.7 | 0.6 |
| 3 2 0 | 3.2560 | 27.37 | 2 | 104.8 | 5.2 | 21.8 | 0.6 |
| 3 3 2 | 3.2081 | 27.79 | 2 | 71.2 | 2.3 | 33.0 | 1.3 |
| 3 1 3 | 3.1932 | 27.92 | 2 | 64.6 | 1.9 | 20.5 | 0.5 |
| −2 1 2 | 3.1347 | 28.45 | 2 | 88.4 | 3.4 | 29.3 | 0.9 |
| −1 3 1 | 3.0712 | 29.05 | 2 | 433.6 | 77.9 | 285.9 | 86.6 |
| 2 1 −2 | 3.0674 | 29.09 | 2 | 69.1 | 2.0 | 40.2 | 1.7 |
| 2 −2 1 | 3.0660 | 29.10 | 2 | 64.5 | 1.7 | 23.7 | 0.6 |
| 1 −2 2 | 3.0522 | 29.24 | 2 | 86.4 | 3.0 | 49.1 | 2.5 |
| 1 −1 3 | 3.0418 | 29.34 | 2 | 392.5 | 62.5 | 273.6 | 77.9 |
| 3 3 3 | 3.0260 | 29.49 | 2 | 494.4 | 98.0 | 311.6 | 100.0 |
| 3 0 −1 | 3.0195 | 29.56 | 2 | 71.6 | 2.0 | 22.1 | 0.5 |
| 3 1 −1 | 3.0067 | 29.69 | 2 | 453.3 | 81.3 | 296.8 | 89.7 |
| 0 3 −1 | 2.9774 | 29.99 | 2 | 103.0 | 4.1 | 54.2 | 2.9 |
| 2 4 2 | 2.8927 | 30.89 | 2 | 81.8 | 2.4 | 32.4 | 1.0 |
| −1 3 2 | 2.8833 | 30.99 | 2 | 119.6 | 5.2 | 59.9 | 3.4 |
| 2 −1 3 | 2.8156 | 31.76 | 2 | 61.9 | 1.3 | 45.8 | 1.9 |
| 3 −1 2 | 2.8041 | 31.89 | 2 | 105.4 | 3.8 | 45.8 | 1.9 |
| −2 2 2 | 2.7940 | 32.01 | 2 | 75.4 | 1.9 | 31.6 | 0.9 |
| 2 3 −1 | 2.7551 | 32.47 | 2 | 105.2 | 3.6 | 29.3 | 0.7 |
| 1 0 4 | 2.7318 | 32.76 | 2 | 88.0 | 2.5 | 28.6 | 0.7 |
| 0 2 4 | 2.7211 | 32.89 | 2 | 128.4 | 5.2 | 194.9 | 31.9 |
| 2 −2 2 | 2.7181 | 32.93 | 2 | 88.2 | 2.5 | 38.4 | 1.2 |
| 3 3 4 | 2.6788 | 33.42 | 2 | 89.3 | 2.4 | 47.3 | 1.8 |
| 2 0 4 | 2.6526 | 33.76 | 2 | 121.0 | 4.4 | 56.2 | 2.5 |
| 1 4 0 | 2.6487 | 33.81 | 2 | 80.7 | 1.9 | 66.7 | 3.5 |
| 4 1 3 | 2.6319 | 34.04 | 2 | 130.9 | 5.0 | 42.0 | 1.4 |
| 0 0 4 | 2.6275 | 34.10 | 2 | 102.3 | 3.1 | 40.1 | 1.3 |
| 4 0 2 | 2.6054 | 34.39 | 2 | 167.9 | 8.1 | 206.3 | 32.9 |
| 2 4 0 | 2.5688 | 34.90 | 2 | 120.3 | 4.0 | 191.4 | 27.6 |
| 0 4 0 | 2.5607 | 35.01 | 2 | 106.8 | 3.2 | 39.9 | 1.2 |
| −2 3 1 | 2.5470 | 35.21 | 2 | 98.7 | 2.7 | 58.8 | 2.6 |
| 0 2 −3 | 2.5355 | 35.37 | 2 | 123.0 | 4.1 | 70.1 | 3.6 |
| 3 −2 1 | 2.5122 | 35.71 | 2 | 113.5 | 3.4 | 40.1 | 1.2 |
| 0 3 4 | 2.5098 | 35.75 | 2 | 131.1 | 4.6 | 62.2 | 2.8 |
| 1 −2 3 | 2.5039 | 35.83 | 2 | 89.3 | 2.1 | 14.3 | 0.1 |
| 1 3 −2 | 2.4768 | 36.24 | 2 | 93.2 | 2.2 | 38.0 | 1.0 |
| 3 0 4 | 2.4310 | 36.95 | 2 | 145.7 | 5.2 | 77.8 | 4.1 |
| 2 2 5 | 2.4097 | 37.28 | 2 | 87.1 | 1.8 | 43.8 | 1.3 |
| 4 1 −1 | 2.3753 | 37.85 | 2 | 97.6 | 2.2 | 52.0 | 1.8 |
| 4 3 0 | 2.3622 | 38.06 | 2 | 117.1 | 3.2 | 46.2 | 1.4 |
| 3 4 0 | 2.3601 | 38.10 | 2 | 95.3 | 2.1 | 37.8 | 0.9 |
| −1 4 2 | 2.3577 | 38.14 | 2 | 139.2 | 4.4 | 61.4 | 2.4 |
| 4 −1 0 | 2.3521 | 38.23 | 2 | 106.3 | 2.6 | 48.8 | 1.5 |
| 2 5 2 | 2.3339 | 38.54 | 2 | 95.2 | 2.0 | 45.5 | 1.3 |
| 5 2 2 | 2.3059 | 39.03 | 2 | 91.2 | 1.8 | 47.4 | 1.4 |
| 2 5 3 | 2.3019 | 39.10 | 2 | 120.7 | 3.2 | 38.0 | 0.9 |
| 0 4 4 | 2.2277 | 40.46 | 2 | 99.9 | 2.0 | 33.5 | 0.6 |
| −4 1 1 | 2.2132 | 40.74 | 2 | 153.4 | 4.7 | 58.2 | 1.9 |
| 2 2 −3 | 2.2111 | 40.78 | 2 | 112.6 | 2.5 | 60.6 | 2.1 |
| −1 4 3 | 2.2018 | 40.96 | 2 | 102.6 | 2.1 | 48.2 | 1.3 |
| 3 4 5 | 2.1832 | 41.32 | 2 | 107.5 | 2.2 | 57.5 | 1.8 |
| 1 0 5 | 2.1801 | 41.38 | 2 | 85.2 | 1.4 | 61.9 | 2.1 |
| 3 0 −3 | 2.1687 | 41.61 | 2 | 132.1 | 3.3 | 70.3 | 2.7 |
| 2 0 5 | 2.1645 | 41.69 | 2 | 104.2 | 2.0 | 43.6 | 1.0 |
| 3 −3 0 | 2.1571 | 41.84 | 2 | 94.5 | 1.7 | 60.9 | 2.0 |
| 5 3 4 | 2.1258 | 42.49 | 2 | 75.9 | 1.0 | 61.0 | 2.0 |
| 4 5 3 | 2.1156 | 42.71 | 2 | 116.0 | 2.4 | 72.3 | 2.7 |
| 2 5 0 | 2.0961 | 43.12 | 2 | 118.5 | 2.4 | 50.7 | 1.3 |
| −2 4 2 | 2.0500 | 44.14 | 2 | 106.6 | 1.9 | 39.2 | 0.8 |
| 3 5 0 | 1.9971 | 45.38 | 2 | 111.9 | 1.9 | 56.8 | 1.5 |
| −1 4 4 | 1.9969 | 45.38 | 2 | 124.9 | 2.4 | 42.7 | 0.9 |
| 2 −3 3 | 1.9696 | 46.05 | 2 | 111.8 | 1.9 | 45.0 | 0.9 |
| 3 4 6 | 1.9239 | 47.20 | 2 | 111.4 | 1.8 | 55.2 | 1.3 |
| 5 4 5 | 1.9180 | 47.36 | 2 | 115.4 | 1.9 | 49.9 | 1.1 |
| 1 1 6 | 1.9117 | 47.52 | 2 | 107.7 | 1.6 | 79.1 | 2.7 |
| −4 2 2 | 1.8841 | 48.27 | 2 | 331.2 | 14.8 | 255.2 | 27.6 |
| 4 2 6 | 1.8797 | 48.38 | 2 | 359.6 | 17.4 | 265.8 | 29.8 |
| 2 6 4 | 1.8793 | 48.39 | 2 | 344.6 | 16.0 | 258.3 | 28.1 |
| 2 2 −4 | 1.8567 | 49.02 | 2 | 408.3 | 21.8 | 287.0 | 33.9 |
| 3 0 −4 | 1.8530 | 49.13 | 2 | 143.0 | 2.7 | 72.9 | 2.2 |
| 2 −4 2 | 1.8470 | 49.30 | 2 | 321.8 | 13.3 | 241.4 | 23.8 |
| 4 6 4 | 1.8320 | 49.73 | 2 | 120.4 | 1.8 | 69.7 | 2.0 |
| 1 6 4 | 1.8131 | 50.28 | 2 | 110.5 | 1.5 | 70.6 | 2.0 |
| 6 4 2 | 1.8119 | 50.32 | 2 | 404.3 | 20.1 | 298.4 | 35.1 |
| 3 1 −4 | 1.7956 | 50.81 | 2 | 124.7 | 1.9 | 63.8 | 1.6 |
| 2 6 5 | 1.7719 | 51.54 | 2 | 120.7 | 1.7 | 81.0 | 2.5 |
| 2 −5 0 | 1.7545 | 52.08 | 2 | 113.7 | 1.5 | 68.9 | 1.8 |
| 2 −3 4 | 1.7435 | 52.44 | 2 | 122.2 | 1.7 | 88.4 | 2.9 |
| 1 5 −2 | 1.7415 | 52.51 | 2 | 111.3 | 1.4 | 81.3 | 2.4 |
| 2 −2 5 | 1.7384 | 52.61 | 2 | 89.1 | 0.9 | 76.0 | 2.1 |
| 3 −4 2 | 1.6907 | 54.21 | 2 | 83.5 | 0.7 | 75.6 | 2.0 |
| 1 −5 2 | 1.6713 | 54.89 | 2 | 84.1 | 0.7 | 78.4 | 2.1 |
| −1 5 5 | 1.6350 | 56.21 | 2 | 221.2 | 4.7 | 192.5 | 12.2 |
| 3 5 7 | 1.6267 | 56.53 | 2 | 186.2 | 3.3 | 182.0 | 10.8 |
| 1 1 7 | 1.6217 | 56.72 | 2 | 258.6 | 6.3 | 205.5 | 13.7 |
| −3 1 5 | 1.6177 | 56.87 | 2 | 197.1 | 3.6 | 190.2 | 11.7 |
| 5 −3 1 | 1.5862 | 58.11 | 2 | 242.3 | 5.2 | 196.5 | 12.1 |
| 5 −1 5 | 1.5808 | 58.32 | 2 | 169.6 | 2.5 | 166.1 | 8.6 |
| 0 3 7 | 1.5741 | 58.60 | 2 | 140.5 | 1.7 | 79.8 | 2.0 |
| 1 7 1 | 1.5723 | 58.67 | 2 | 236.1 | 4.8 | 196.7 | 11.9 |
| 7 3 5 | 1.5674 | 58.87 | 2 | 220.1 | 4.2 | 200.8 | 12.4 |
| 7 1 1 | 1.5660 | 58.93 | 2 | 206.7 | 3.7 | 197.1 | 11.9 |
| 0 5 −3 | 1.5625 | 59.08 | 2 | 92.5 | 0.7 | 78.2 | 1.9 |
| 1 5 −3 | 1.5617 | 59.11 | 2 | 198.5 | 3.4 | 180.7 | 10.0 |
| 5 7 3 | 1.5552 | 59.38 | 2 | 201.6 | 3.4 | 189.9 | 10.9 |
| 5 5 −1 | 1.5461 | 59.76 | 2 | 213.9 | 3.8 | 201.2 | 12.1 |
| −2 6 2 | 1.5356 | 60.22 | 2 | 99.8 | 0.8 | 125.7 | 4.7 |
| 2 −2 6 | 1.5209 | 60.86 | 2 | 86.9 | 0.6 | 140.5 | 5.8 |
| 6 6 6 | 1.5130 | 61.21 | 2 | 77.4 | 0.5 | 144.5 | 6.0 |
| 6 2 −2 | 1.5034 | 61.65 | 2 | 73.1 | 0.4 | 144.5 | 6.0 |
| −4 3 4 | 1.4904 | 62.24 | 2 | 111.5 | 0.9 | 83.2 | 2.0 |
| 2 7 6 | 1.4903 | 62.24 | 2 | 105.3 | 0.8 | 80.7 | 1.8 |
| 4 3 8 | 1.4871 | 62.39 | 2 | 107.8 | 0.9 | 84.4 | 2.0 |
| 3 8 4 | 1.4573 | 63.82 | 2 | 98.3 | 0.7 | 84.9 | 2.0 |
| 0 4 8 | 1.3605 | 68.97 | 2 | 176.1 | 1.9 | 163.7 | 6.5 |

### Limits

As a test, six supercells were drawn from the harmonic phonons' own distribution of displacements, with zero-point motion. This is the rms force that the harmonic constants miss in them, as a share of the whole, at the first of 100, 300 and 600 K where it passes 40%. The test's supercell is smaller than the phonons', and has harmonic constants of its own. A large share need not shift an element's mean frequency much.

| T (K) | All atoms of F2 | B | Al | P | Cl | Co | Cu |
| --- | --- | --- | --- | --- | --- | --- | --- |
| 100 | 26% | 20% | 19% | 17% | 27% | 19% | 57% |
| 300 | 71% | 27% | 27% | 35% | 70% | 29% | 92% |

Texture, absorption, anomalous scattering and diffuse scattering are left out. The peaks' angles have no error bar, since the learned potential's relaxed structure is too far from DFT's for their lines to be compared. Each ordering is periodic, so lines that come only from its order would be weaker, broader or absent in a disordered sample. The neutron pattern is the nuclei's alone, with no magnetic lines. Neutrons are strongly absorbed by natural B, and that absorption is left out. For these phonons DFT's structure of F2 was relaxed afresh in the learned potential, which changed it by 3.4% in volume and up to 0.68 Å in an atom's place. Only the thermal motion and expansion come from the result, which can differ from the search's structure too. In F2 71% of the rms force at 300 K isn't harmonic, so its values at that temperature and above are rough. For Cu in F2 57% of the rms force isn't harmonic at 100 K, so that element's motion is rough from there. No separate long-range electric term is added to the phonons, so the splitting of longitudinal from transverse optical modes is missing at Γ and rough near it. Fluorescence from Co would raise the background at this wavelength (copper Kα₁).

## Optical properties of Al3Co2Cu9B2P2Cl36 in polymorph F2

Values are for ordering F2-1 (P1) alone. It stands for 100% of this polymorph's weight at 300 K, which includes any orderings that have no DFT of their own.

#### Set-up

The cell has 54 atoms, and these vectors in Å, which fix the axes x, y and z and all fractional coordinates: a₁ = (11.3758, -0.0035, -0.0093); a₂ = (4.3992, 10.6871, -0.0012); a₃ = (4.6129, 3.4336, 10.3183). The ground state is that of r²SCAN+rVV10 in VASP, at 600 eV on a 2×2×2 mesh, with 410 valence electrons. A Hubbard U − J of 2.7 eV on the d shell of Co is added, as calculated in VASP for this composition, chosen within the range tried to match HSE06's moment, and the structure is kept as it was relaxed, without a U and with the relaxation's own spins. The spins are in the lowest collinear order that was found for a cell of 54 atoms, with opposed sublattices.

```
       N       E                     dE             d eps       ncg     rms          rms(c)
DAV:   1     0.406754854893E+04    0.40675E+04   -0.20051E+05 12210   0.187E+03
DAV:   2     0.198497372987E+03   -0.38691E+04   -0.36352E+04 12960   0.559E+02
DAV:   3    -0.495536124703E+03   -0.69403E+03   -0.68013E+03 15600   0.257E+02
DAV:   4    -0.551335675857E+03   -0.55800E+02   -0.54646E+02 14685   0.778E+01
DAV:   5    -0.556445054329E+03   -0.51094E+01   -0.50151E+01 14670   0.225E+01
DAV:   6    -0.556988720151E+03   -0.54367E+00   -0.53007E+00 11925   0.650E+00    0.483E+01
DAV:   7    -0.440730631529E+03    0.11626E+03   -0.21143E+02 15660   0.166E+02    0.609E+01
DAV:   8    -0.433977085164E+03    0.67535E+01   -0.92749E+01 15375   0.154E+02    0.298E+01
DAV:   9    -0.434682671409E+03   -0.70559E+00   -0.57505E+00 15585   0.204E+01    0.242E+01
DAV:  10    -0.435226958178E+03   -0.54429E+00   -0.15165E+01 13860   0.581E+01    0.103E+01
DAV:  11    -0.435609171319E+03   -0.38221E+00   -0.62212E+00 14205   0.161E+01    0.757E+00
DAV:  12    -0.435391431729E+03    0.21774E+00   -0.17826E+00 15015   0.108E+01    0.374E+00
DAV:  13    -0.435543731239E+03   -0.15230E+00   -0.85109E-01 14835   0.727E+00    0.212E+00
DAV:  14    -0.435560887608E+03   -0.17156E-01   -0.11022E-01 15435   0.450E+00    0.117E+00
DAV:  15    -0.435535644037E+03    0.25244E-01   -0.60982E-02 15540   0.333E+00    0.678E-01
DAV:  16    -0.435538227500E+03   -0.25835E-02   -0.22827E-02 15840   0.154E+00    0.479E-01
DAV:  17    -0.435539117535E+03   -0.89004E-03   -0.38530E-03 15135   0.115E+00    0.318E-01
DAV:  18    -0.435537197971E+03    0.19196E-02   -0.56411E-03 14925   0.102E+00    0.148E-01
DAV:  19    -0.435537123512E+03    0.74459E-04   -0.39792E-03 14715   0.437E-01    0.115E-01
DAV:  20    -0.435537199755E+03   -0.76243E-04   -0.10311E-03 15270   0.204E-01    0.695E-02
DAV:  21    -0.435537224535E+03   -0.24780E-04   -0.21942E-04 12345   0.215E-01    0.511E-02
DAV:  22    -0.435537307430E+03   -0.82895E-04   -0.29636E-04 15195   0.183E-01    0.288E-02
DAV:  23    -0.435537325248E+03   -0.17819E-04   -0.47052E-05  7935   0.654E-02    0.260E-02
DAV:  24    -0.435537340779E+03   -0.15531E-04   -0.12766E-05  7560   0.771E-02
   1 F= -.43553734E+03 E0= -.43553734E+03  d E =-.129176E-72  mag=     0.0000
```

Its density was then held while many empty bands were found on other meshes. ε₂ is the sum of the squared dipoles of all the vertical transitions at each energy, broadened by Gaussians of 0.1 eV, since tetrahedra need too much memory in so large a cell. This treats electrons and holes as independent, so it has no excitons, no local fields and no transitions that need a phonon. These are the optical run's main settings.

```
ENCUT = 600
NBANDS = 551
ISMEAR = 0
SIGMA = 0.1
ISPIN = 2
LDAU = True
LDAUL = -1 -1 -1 -1 2 -1
LDAUU = 0.0 0.0 0.0 0.0 2.7 0.0
METAGGA = R2SCAN
LUSE_VDW = True
BPARAM = 11.95
CPARAM = 0.0093
ICHARG = 11
LOPTICS = True
OMEGAMAX = 120
NEDOS = 12001
CSHIFT = 1e-06
```

#### Convergence

On the 1×1×1 mesh VASP's real part begins with the static tensor:

```
  frequency dependent      REAL DIELECTRIC FUNCTION (independent particle, no local field effects) density-density
     E(ev)        X           Y           Z
    0.000000    3.660402    3.731659    3.789368
```

On the 2×2×2 mesh VASP's real part begins with the static tensor:

```
  frequency dependent      REAL DIELECTRIC FUNCTION (independent particle, no local field effects) density-density
     E(ev)        X           Y           Z
    0.000000    3.601141    3.629427    3.696437
```

| Mesh | Distinct points | Bands | Complete to (eV) | Least direct gap (eV) | ε₁(0) along x | Along y | Along z | Mean |
| --- | --- | --- | --- | --- | --- | --- | --- | --- |
| 1×1×1 | 1 | 600 | 23.41 | 0.896 | 3.660 | 3.730 | 3.789 | 3.726 |
| 2×2×2 | 8 | 600 | 23.4 | 0.896 | 3.601 | 3.629 | 3.696 | 3.642 |

A run is complete up to its top band's lowest level, measured from the valence top. VASP rounds the number of bands up to suit its processors, so two meshes can have unlike numbers. The finer mesh is the one used from here on. As a check, the static limit was also summed directly from the dipoles at the mesh's points, as ε = 1 + (8π e²/V) Σ w r²/ΔE, where r² is the squared dipole as a mean over x, y and z, with e² = 14.400 eV Å, V = 1254.96 Å³ and w each point's weight with its spins. That gives 3.642, against 3.642 from VASP. Up to 21 eV, where both runs are complete, this sum is 3.676 on the coarser mesh and 3.591 on the finer. The table shows how this sum and the oscillator strengths build up with the transitions' energy.

| Up to (eV) | ε₁(0) so far | Electrons' worth of strength |
| --- | --- | --- |
| 1 | 1.044 | 0.04 |
| 2 | 1.079 | 0.11 |
| 3 | 1.175 | 0.66 |
| 4 | 1.280 | 1.86 |
| 5 | 1.397 | 4.08 |
| 6 | 1.541 | 8.07 |
| 7 | 1.727 | 15.26 |
| 8 | 1.930 | 25.67 |
| 10 | 2.467 | 65.64 |
| 12 | 2.988 | 122.61 |
| 14 | 3.283 | 167.09 |
| 16 | 3.437 | 198.34 |
| 18 | 3.520 | 219.93 |
| 20 | 3.572 | 237.02 |
| 22 | 3.605 | 250.34 |
| 24 | 3.625 | 259.57 |
| 26 | 3.634 | 265.00 |
| 28 | 3.639 | 267.81 |
| 30 | 3.640 | 268.68 |
| all | 3.642 | 272.73 |

A complete set of bands would give about the cell's 410 electrons, so 137 are missing, all in transitions above 23.4 eV. One electron's strength at the energy ΔE adds (4π e² ħ²/mV)/ΔE² = 1.10 eV²/ΔE² to the static permittivity. So the permittivity here is too low, by at most 137 × 1.10/23.4² = 0.28, and by less as far as those transitions lie higher.

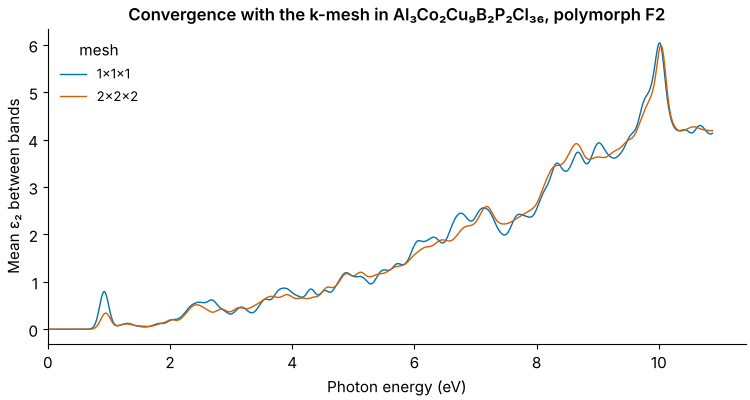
The mean ε₂ of transitions between bands on each k-mesh, as calculated, with no shift and no further smoothing.

#### The gap

The band edges were sought on the finer mesh and in a further run at the held density, at Γ and at the points where the band edges lay without a U. These are VASP's levels in eV round the gap, where the edges and the least direct gap lie.

```
 spin component 2
 k-point     2 :       0.0000    0.0000    0.3333
  band No.  band energies     occupation
    204       2.5786      1.00000
    205       2.6317      1.00000
    206       3.5478      0.00000
    207       4.4411      0.00000
 spin component 2
 k-point     1 :       0.0000    0.0000    0.0000
  band No.  band energies     occupation
    204       2.5818      1.00000
    205       2.6314      1.00000
    206       3.5272      0.00000
    207       4.4312      0.00000
```

So r²SCAN+rVV10+U has the valence top at (0, 0, 0.333), spin 2 and the conduction bottom at Γ, spin 2, and its gap is 3.5272 − 2.6317 = 0.896 eV. The least direct gap is 0.896 eV, at Γ, spin 2.

A semilocal functional tends to make gaps too narrow, so the levels were calculated again in the hybrid HSE06, with no U. A gap needs fewer k-points than a spectrum does. It was run at 500 eV on a 1×1×1 mesh, with the points where the band edges lay without a U added at no weight where the mesh lacks them. r²SCAN+U was run first with the same settings and no rVV10, to give the starting orbitals and a gap to compare with.

```
 spin component 1
 k-point     1 :       0.0000    0.0000    0.0000
  band No.  band energies     occupation
    204       2.6167      1.00000
    205       2.6691      1.00000
    206       3.5318      0.00000
    207       4.2771      0.00000
 k-point     2 :       0.0000    0.0000    0.3333
  band No.  band energies     occupation
    204       2.6157      1.00000
    205       2.6692      1.00000
    206       3.5526      0.00000
    207       4.2729      0.00000
 k-point     3 :       0.3333   -0.3333    0.3333
  band No.  band energies     occupation
    204       2.6098      1.00000
    205       2.6598      1.00000
    206       3.5515      0.00000
    207       4.2711      0.00000
 spin component 2
 k-point     1 :       0.0000    0.0000    0.0000
  band No.  band energies     occupation
    204       2.6161      1.00000
    205       2.6691      1.00000
    206       3.5289      0.00000
    207       4.4512      0.00000
 k-point     2 :       0.0000    0.0000    0.3333
  band No.  band energies     occupation
    204       2.6135      1.00000
    205       2.6691      1.00000
    206       3.5484      0.00000
    207       4.4605      0.00000
 k-point     3 :       0.3333   -0.3333    0.3333
  band No.  band energies     occupation
    204       2.6091      1.00000
    205       2.6596      1.00000
    206       3.5494      0.00000
    207       4.4556      0.00000
```

Its gap is 3.5289 − 2.6692 = 0.860 eV, and its least direct gap among these few points 0.860 eV. The hybrid then took these settings and cycles.

```
ENCUT = 500
NBANDS = 224
ISPIN = 2
GGA = PE
LHFCALC = True
HFSCREEN = 0.20787
PRECFOCK = Fast
```

```
       N       E                     dE             d eps       ncg     rms          rms(c)
DAV:   1    -0.238336052419E+03   -0.23834E+03   -0.72870E+00  4576   0.230E+01    0.968E+00
DAV:   2    -0.238446822316E+03   -0.11077E+00   -0.20347E+00  5072   0.144E+01    0.981E+00
DAV:   3    -0.238428263009E+03    0.18559E-01   -0.27185E-01  5264   0.652E+00    0.843E+00
DAV:   4    -0.238427837544E+03    0.42547E-03   -0.46167E-02  4608   0.968E-01    0.649E+00
DAV:   5    -0.238422948813E+03    0.48887E-02   -0.49530E-03  2752   0.116E+00    0.485E+00
DAV:   6    -0.238420344750E+03    0.26041E-02   -0.24931E-03  2384   0.643E-01    0.361E+00
DAV:   7    -0.238419043029E+03    0.13017E-02   -0.20659E-03  2048   0.343E-01    0.270E+00
DAV:   8    -0.238418349175E+03    0.69385E-03   -0.13304E-03  1696   0.380E-01    0.202E+00
DAV:   9    -0.238418008858E+03    0.34032E-03   -0.12637E-03  1760   0.330E-01
   1 F= -.23841801E+03 E0= -.23841801E+03  d E =-.452594E-16  mag=     0.0000
```

These are its levels at every point that was run.

```
 spin component 1
 k-point     1 :       0.0000    0.0000    0.0000
  band No.  band energies     occupation
    204       1.5264      1.00000
    205       1.5641      1.00000
    206       3.9466      0.00000
    207       4.5215      0.00000
 k-point     2 :       0.0000    0.0000    0.3333
  band No.  band energies     occupation
    204       1.5196      1.00000
    205       1.5632      1.00000
    206       3.9686      0.00000
    207       4.5160      0.00000
 k-point     3 :       0.3333   -0.3333    0.3333
  band No.  band energies     occupation
    204       1.5137      1.00000
    205       1.5534      1.00000
    206       3.9673      0.00000
    207       4.5143      0.00000
 spin component 2
 k-point     1 :       0.0000    0.0000    0.0000
  band No.  band energies     occupation
    204       1.5273      1.00000
    205       1.5665      1.00000
    206       3.9430      0.00000
    207       4.7192      0.00000
 k-point     2 :       0.0000    0.0000    0.3333
  band No.  band energies     occupation
    204       1.5191      1.00000
    205       1.5649      1.00000
    206       3.9633      0.00000
    207       4.7288      0.00000
 k-point     3 :       0.3333   -0.3333    0.3333
  band No.  band energies     occupation
    204       1.5142      1.00000
    205       1.5547      1.00000
    206       3.9647      0.00000
    207       4.7224      0.00000
```

The valence top lies at Γ in spin 2 and the conduction bottom at Γ in spin 2, so the gap is 3.9430 − 1.5665 = 2.377 eV. Among these points the least direct gap is 2.377 eV, at Γ. At the same settings the hybrid thus changes the gap by +1.517 eV. Those settings, with no rVV10, a lower cutoff and fewer points, take the gap from r²SCAN+rVV10+U's 0.896 to 0.860 eV, which no error bar here covers. Against the gap of the spectrum's own bands, HSE06's lies 2.3765 − 0.8955 = 1.4810 eV higher. Moving all their empty levels up by that puts their least direct gap at 0.896 + 1.481 = 2.38 eV.

These are the gaps within each spin, from the levels of those two runs.

| Spin | r²SCAN+U (eV) | HSE06 (eV) | Change |
| --- | --- | --- | --- |
| 1 | 0.863 | 2.382 | +1.519 |
| 2 | 0.860 | 2.376 | +1.516 |

For an error bar both were run again on a 2×1×1 mesh. First r²SCAN+U, then HSE06:

```
 spin component 1
 k-point     3 :       0.0000    0.0000    0.3333
  band No.  band energies     occupation
    204       2.6073      1.00000
    205       2.6613      1.00000
    206       3.5629      0.00000
    207       4.2688      0.00000
 spin component 2
 k-point     1 :       0.0000    0.0000    0.0000
  band No.  band energies     occupation
    204       2.6080      1.00000
    205       2.6612      1.00000
    206       3.5392      0.00000
    207       4.4512      0.00000
```

```
 spin component 2
 k-point     1 :       0.0000    0.0000    0.0000
  band No.  band energies     occupation
    204       1.5252      1.00000
    205       1.5648      1.00000
    206       3.9450      0.00000
    207       4.7174      0.00000
```

Here the gaps are 3.5392 − 2.6613 = 0.878 eV and 3.9450 − 1.5648 = 2.380 eV, so the hybrid's change is +1.502 eV. HSE06's gaps on the two meshes differ by |2.3765 − 2.3802| = 0.0037 eV.

Spin–orbit coupling was left out, since without a U no p, d or f shell of arsenic or a heavier element makes up 5% of either band edge.

#### Which transitions are allowed

A transition's oscillator strength along an axis is f = ΔE |r|² / (ħ²/2m), with r the dipole between its two states, read from VASP's file WAVEDER. It is added up over degenerate levels, for one spin. ħ²/2m is 3.810 eV Å². Here and below, physical constants are CODATA's. V1 is the highest filled band and C1 the lowest empty one. Here a transition counts as allowed if f reaches 0.05 along some axis, as forbidden if it stays under 0.001, and as weak in between. These are the lowest at the points of the further run, among those from at most the 11 highest filled bands to at most the 7 lowest empty ones, with r²SCAN+rVV10+U's own energies.

At Γ:

| ΔE (eV) | Spin | From | To | r² along x, y, z (Å²) | f along x | f along y | f along z | Kind |
| --- | --- | --- | --- | --- | --- | --- | --- | --- |
| 0.896 | 2 | V1 (Cu d 88%) | C1 (Cl p 55% and P s 35%) | 0.0303, 0.1897, 0.0261 | 0.0071 | 0.0446 | 0.0061 | weak |
| 0.899 | 1 | V1 (Cu d 88%) | C1 (Cl p 56% and P s 35%) | 0.0310, 0.1892, 0.0204 | 0.0073 | 0.0446 | 0.0048 | weak |
| 0.945 | 2 | V2 (Cu d 88%) | C1 (Cl p 55% and P s 35%) | 0.0355, 0.0024, 0.1894 | 0.0088 | 0.0006 | 0.0470 | weak |
| 0.948 | 1 | V2 (Cu d 88%) | C1 (Cl p 56% and P s 35%) | 0.0372, 0.0041, 0.1850 | 0.0093 | 0.0010 | 0.0460 | weak |
| 0.992 | 2 | V3 (Cu d 90%) | C1 (Cl p 55% and P s 35%) | 0.0221, 0.0049, 0.0029 | 0.0058 | 0.0013 | 0.0008 | weak |
| 0.994 | 1 | V3 (Cu d 90%) | C1 (Cl p 56% and P s 35%) | 0.0227, 0.0051, 0.0017 | 0.0059 | 0.0013 | 0.0004 | weak |
| 1.102 | 1 | V4 (Cu d 90%) | C1 (Cl p 56% and P s 35%) | 0.0002, 0.0004, 0.0042 | 0.0001 | 0.0001 | 0.0012 | weak |
| 1.103 | 2 | V4 (Cu d 90%) | C1 (Cl p 55% and P s 35%) | 0.0005, 0.0001, 0.0036 | 0.0001 | 0.0000 | 0.0011 | weak |
| 1.153 | 2 | V5 (Cu d 89%) | C1 (Cl p 55% and P s 35%) | 0.0013, 0.0012, 0.0182 | 0.0004 | 0.0003 | 0.0055 | weak |
| 1.164 | 1 | V5 (Cu d 90%) | C1 (Cl p 56% and P s 35%) | 0.0015, 0.0033, 0.0133 | 0.0005 | 0.0010 | 0.0041 | weak |
| 1.230 | 2 | V6 (Cu d 90%) | C1 (Cl p 55% and P s 35%) | 0.0054, 0.0098, 0.0093 | 0.0017 | 0.0032 | 0.0030 | weak |
| 1.237 | 1 | V6 (Cu d 90%) | C1 (Cl p 56% and P s 35%) | 0.0089, 0.0091, 0.0140 | 0.0029 | 0.0030 | 0.0046 | weak |

At (0, 0, 0.333):

| ΔE (eV) | Spin | From | To | r² along x, y, z (Å²) | f along x | f along y | f along z | Kind |
| --- | --- | --- | --- | --- | --- | --- | --- | --- |
| 0.916 | 2 | V1 (Cu d 88%) | C1 (Cl p 56% and P s 35%) | 0.0124, 0.0684, 0.0184 | 0.0030 | 0.0165 | 0.0044 | weak |
| 0.921 | 1 | V1 (Cu d 88%) | C1 (Cl p 57% and P s 35%) | 0.0119, 0.0673, 0.0178 | 0.0029 | 0.0163 | 0.0043 | weak |
| 0.969 | 2 | V2 (Cu d 88%) | C1 (Cl p 56% and P s 35%) | 0.0113, 0.0117, 0.0591 | 0.0029 | 0.0030 | 0.0150 | weak |
| 0.972 | 1 | V2 (Cu d 88%) | C1 (Cl p 57% and P s 35%) | 0.0119, 0.0139, 0.0555 | 0.0030 | 0.0036 | 0.0142 | weak |
| 1.013 | 2 | V3 (Cu d 90%) | C1 (Cl p 56% and P s 35%) | 0.0093, 0.0067, 0.0002 | 0.0025 | 0.0018 | 0.0001 | weak |
| 1.016 | 1 | V3 (Cu d 90%) | C1 (Cl p 57% and P s 35%) | 0.0094, 0.0060, 0.0001 | 0.0025 | 0.0016 | 0.0000 | weak |
| 1.130 | 2 | V4 (Cu d 90%) | C1 (Cl p 56% and P s 35%) | 0.0006, 0.0013, 0.0004 | 0.0002 | 0.0004 | 0.0001 | forbidden |
| 1.132 | 1 | V4 (Cu d 90%) | C1 (Cl p 57% and P s 35%) | 0.0005, 0.0014, 0.0012 | 0.0001 | 0.0004 | 0.0003 | forbidden |
| 1.176 | 2 | V5 (Cu d 90%) | C1 (Cl p 56% and P s 35%) | 0.0001, 0.0019, 0.0003 | 0.0000 | 0.0006 | 0.0001 | forbidden |
| 1.190 | 1 | V5 (Cu d 90%) | C1 (Cl p 57% and P s 35%) | 0.0001, 0.0006, 0.0014 | 0.0000 | 0.0002 | 0.0004 | forbidden |
| 1.234 | 2 | V6 (Cu d 90%) | C1 (Cl p 56% and P s 35%) | 0.0088, 0.0192, 0.0047 | 0.0028 | 0.0062 | 0.0015 | weak |
| 1.236 | 1 | V6 (Cu d 90%) | C1 (Cl p 57% and P s 35%) | 0.0081, 0.0230, 0.0031 | 0.0026 | 0.0075 | 0.0010 | weak |

At (0.333, -0.333, 0.333):

| ΔE (eV) | Spin | From | To | r² along x, y, z (Å²) | f along x | f along y | f along z | Kind |
| --- | --- | --- | --- | --- | --- | --- | --- | --- |
| 0.927 | 2 | V1 (Cu d 88%) | C1 (Cl p 56% and P s 35%) | 0.0020, 0.0113, 0.0156 | 0.0005 | 0.0027 | 0.0038 | weak |
| 0.930 | 1 | V1 (Cu d 88%) | C1 (Cl p 57% and P s 35%) | 0.0017, 0.0103, 0.0164 | 0.0004 | 0.0025 | 0.0040 | weak |
| 0.975 | 2 | V2 (Cu d 89%) | C1 (Cl p 56% and P s 35%) | 0.0203, 0.0013, 0.0874 | 0.0052 | 0.0003 | 0.0224 | weak |
| 0.977 | 1 | V2 (Cu d 89%) | C1 (Cl p 57% and P s 35%) | 0.0196, 0.0027, 0.0912 | 0.0050 | 0.0007 | 0.0234 | weak |
| 1.008 | 2 | V3 (Cu d 90%) | C1 (Cl p 56% and P s 35%) | 0.0010, 0.0018, 0.0108 | 0.0003 | 0.0005 | 0.0029 | weak |
| 1.009 | 1 | V3 (Cu d 90%) | C1 (Cl p 57% and P s 35%) | 0.0009, 0.0015, 0.0096 | 0.0002 | 0.0004 | 0.0026 | weak |
| 1.128 | 1 | V4 (Cu d 90%) | C1 (Cl p 57% and P s 35%) | 0.0001, 0.0005, 0.0021 | 0.0000 | 0.0001 | 0.0006 | forbidden |
| 1.130 | 2 | V4 (Cu d 90%) | C1 (Cl p 56% and P s 35%) | 0.0002, 0.0001, 0.0030 | 0.0001 | 0.0000 | 0.0009 | forbidden |
| 1.179 | 2 | V5 (Cu d 89%) | C1 (Cl p 56% and P s 35%) | 0.0043, 0.0020, 0.0140 | 0.0013 | 0.0006 | 0.0043 | weak |
| 1.193 | 1 | V5 (Cu d 90%) | C1 (Cl p 57% and P s 35%) | 0.0032, 0.0012, 0.0146 | 0.0010 | 0.0004 | 0.0046 | weak |
| 1.233 | 1 | V6 (Cu d 90%) | C1 (Cl p 57% and P s 35%) | 0.0105, 0.0302, 0.0048 | 0.0034 | 0.0098 | 0.0016 | weak |
| 1.236 | 2 | V6 (Cu d 90%) | C1 (Cl p 56% and P s 35%) | 0.0075, 0.0285, 0.0021 | 0.0024 | 0.0093 | 0.0007 | weak |

The lowest transition, at Γ, goes from Cu d 88% to Cl p 55% and P s 35%. It is weak, with f = 0.045 along y. None of the transitions listed is allowed.

#### The spectrum

These are rows of VASP's imaginary part, every 0.1 eV and then every 0.5, on the 2×2×2 mesh, from just under the gap, before any shift.

```
  frequency dependent IMAGINARY DIELECTRIC FUNCTION (independent particle, no local field effects) density-density
     E(ev)      X         Y         Z
    0.600000    0.000006    0.000028    0.000006
    0.700000    0.000992    0.004274    0.001452
    0.800000    0.027267    0.094218    0.058880
    0.900000    0.131823    0.320360    0.415125
    1.000000    0.129674    0.205742    0.499059
    1.100000    0.047689    0.067941    0.131980
    1.200000    0.064146    0.132133    0.081940
    1.300000    0.072815    0.135028    0.129192
    1.400000    0.056232    0.088960    0.119795
    1.500000    0.050827    0.086048    0.066798
    1.600000    0.059371    0.069271    0.058426
    1.700000    0.077309    0.055693    0.061422
    1.800000    0.133731    0.100662    0.080442
    1.900000    0.241061    0.096120    0.076439
    2.000000    0.365646    0.119864    0.112238
    2.100000    0.271245    0.129999    0.171146
    2.200000    0.263758    0.193775    0.286542
    2.300000    0.224880    0.418033    0.547330
    2.400000    0.246941    0.547292    0.727499
    2.500000    0.266688    0.499977    0.726843
    2.600000    0.244767    0.399083    0.611918
    2.700000    0.244599    0.393940    0.443059
    2.800000    0.310093    0.492934    0.442107
    2.900000    0.359427    0.427662    0.424942
    3.000000    0.384034    0.350871    0.387727
    3.100000    0.499685    0.418446    0.426503
    3.200000    0.460490    0.422717    0.446816
    3.300000    0.486145    0.462937    0.391734
    3.400000    0.617750    0.502324    0.412242
    3.500000    0.665200    0.560580    0.561004
    3.600000    0.619344    0.708800    0.704700
    3.700000    0.601632    0.767072    0.697165
    3.800000    0.548249    0.733125    0.747610
    3.900000    0.686106    0.707668    0.805899
    4.000000    0.806821    0.702235    0.538506
    4.100000    0.846301    0.676450    0.425488
    4.200000    0.707127    0.741267    0.501357
    4.300000    0.634406    0.802896    0.537645
    4.400000    0.715456    0.802301    0.556943
    4.500000    0.824557    0.898524    0.670693
    4.600000    0.926186    1.018718    0.721885
    4.700000    0.985890    1.018291    0.702245
    4.800000    1.143123    1.296408    0.773338
    4.900000    1.254136    1.401945    0.860145
    5.000000    1.251733    1.268377    0.861626
    5.100000    1.226172    1.476366    0.898343
    5.200000    1.142443    1.302968    0.984062
    5.300000    1.152475    1.121223    1.067455
    5.400000    1.242439    1.128575    1.107313
    5.500000    1.349263    1.119349    1.086945
    5.600000    1.413664    1.205116    1.146924
    5.700000    1.440793    1.300105    1.223550
    5.800000    1.444844    1.264176    1.323520
    5.900000    1.504615    1.333143    1.474513
    6.000000    1.692825    1.446410    1.570962
    6.100000    1.821500    1.477534    1.740084
    6.200000    1.824862    1.550380    1.846196
    6.300000    1.867827    1.628809    1.796210
    6.400000    2.018657    1.752152    1.826686
    6.500000    1.951721    1.793792    1.888299
    6.600000    1.814515    1.779698    2.009240
    6.700000    1.964960    1.903107    2.107683
    6.800000    2.150698    2.013754    2.251971
    6.900000    2.094770    2.112529    2.341174
    7.000000    2.099159    2.272347    2.404029
    7.100000    2.369332    2.430316    2.639534
    7.200000    2.405588    2.579848    2.769039
    7.300000    2.171403    2.486196    2.506256
    7.400000    2.038168    2.256011    2.417588
    7.500000    1.932457    2.210218    2.528900
    7.600000    2.030217    2.230196    2.591738
    7.700000    2.198310    2.254031    2.632419
    7.800000    2.302895    2.306325    2.719920
    7.900000    2.392756    2.394873    2.765570
    8.000000    2.378383    2.598245    2.953633
    8.100000    2.570063    2.977494    3.325518
    8.200000    3.002919    3.201771    3.624023
    8.300000    3.426688    3.166486    3.729453
    8.400000    3.560292    3.200695    3.665954
    8.500000    3.768576    3.474004    3.673714
    8.600000    3.867096    3.745685    3.970954
    8.700000    3.757031    3.697816    4.160497
    8.800000    3.582033    3.385482    3.925198
    8.900000    3.614319    3.360158    3.812467
    9.000000    3.532022    3.495544    3.896286
    9.100000    3.548894    3.375882    3.942488
    9.200000    3.770923    3.378085    3.900570
    9.300000    3.794632    3.616458    3.917604
    9.400000    3.856980    3.696797    4.020626
    9.500000    4.077159    3.747251    4.136366
    9.600000    4.142217    3.830425    4.343645
    9.700000    4.553323    4.008446    4.643400
    9.800000    5.084400    4.138847    4.921775
    9.900000    5.275068    4.534471    5.270664
   10.000000    6.101057    5.669082    5.678947
   10.100000    5.437107    5.819667    5.355590
   10.200000    4.420393    4.706478    4.371287
   10.300000    4.110308    4.380326    4.148468
   10.400000    4.056893    4.310596    4.225473
   10.500000    4.163369    4.311726    4.281516
   10.600000    4.179778    4.276715    4.339945
   10.700000    4.099678    4.176267    4.392050
   10.800000    4.020449    4.094259    4.480503
   11.000000    3.843006    4.175716    4.774055
   11.500000    5.400691    5.307934    5.610782
   12.000000    3.977719    3.848544    3.714437
   12.500000    3.545829    3.492905    3.288791
   13.000000    2.954958    2.975458    2.886255
   13.500000    2.541766    2.443604    2.373177
   14.000000    2.241101    2.256507    2.179478
   14.500000    2.046012    2.000634    1.890941
   15.000000    1.774415    1.888154    1.820179
   15.500000    1.707438    1.761899    1.676997
   16.000000    1.346197    1.463108    1.361142
   16.500000    1.211681    1.281303    1.158122
   17.000000    1.039779    1.122706    1.072738
   17.500000    0.962456    1.001083    0.996074
   18.000000    0.882198    0.926640    0.896661
   18.500000    0.818699    0.867110    0.836141
   19.000000    0.782736    0.785748    0.764313
   19.500000    0.727515    0.716594    0.695791
   20.000000    0.673208    0.689893    0.659541
   20.500000    0.611413    0.612289    0.573625
   21.000000    0.560175    0.561418    0.523777
   21.500000    0.498054    0.485254    0.494948
   22.000000    0.456521    0.443724    0.436168
   22.500000    0.397352    0.389049    0.380303
   23.000000    0.363335    0.330717    0.348039
```

Every transition under 30 eV was moved up by the 1.481 eV that brings the gap to HSE06's, with its dipole kept, and ε₁ was found again. That takes the mean static permittivity from 3.64 to 3.21, with principal values from 3.15 to 3.26.

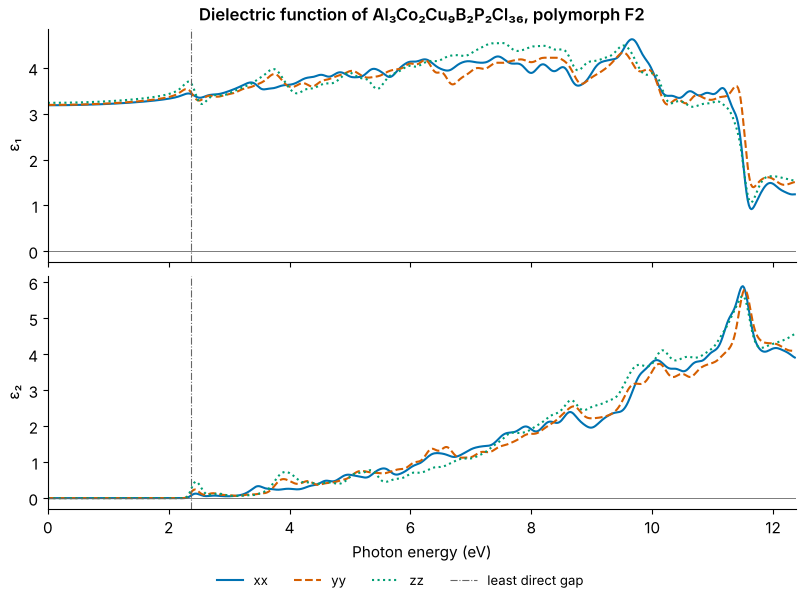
The real (top) and imaginary (bottom) diagonal parts of the dielectric tensor from independent transitions in r²SCAN+rVV10+U, moved up by 1.48 eV to HSE06's gap, smoothed by 0.05 eV.

The table gives the tensor that results, in the axes above, each value as a mean over 0.02 eV. The complex index is n + ik = √ε, the absorption coefficient is α = 4πk/λ, and the reflectance face on is |(√ε − 1)/(√ε + 1)|². In the table n, k and α are those of the mean of the tensor's diagonal, and R is the mean over its three principal polarisations.

| Energy (eV) | ε₁ xx | ε₁ yy | ε₁ zz | ε₁ xy | ε₁ xz | ε₁ yz | ε₂ xx | ε₂ yy | ε₂ zz | ε₂ xy | ε₂ xz | ε₂ yz | n | k | α (1/µm) | R (%) |
| --- | --- | --- | --- | --- | --- | --- | --- | --- | --- | --- | --- | --- | --- | --- | --- | --- |
| 0.0 | 3.19 | 3.19 | 3.24 | -0.02 | -0.01 | -0.04 | 0.00 | 0.00 | 0.00 | 0.00 | 0.00 | 0.00 | 1.790 | 0.000 | 0.00 | 8.0 |
| 0.5 | 3.19 | 3.20 | 3.25 | -0.02 | -0.01 | -0.04 | 0.00 | 0.00 | 0.00 | 0.00 | 0.00 | 0.00 | 1.793 | 0.000 | 0.00 | 8.1 |
| 1.0 | 3.21 | 3.23 | 3.27 | -0.02 | -0.02 | -0.05 | 0.00 | 0.00 | 0.00 | 0.00 | 0.00 | 0.00 | 1.799 | 0.000 | 0.00 | 8.2 |
| 1.4 | 3.25 | 3.26 | 3.31 | -0.02 | -0.02 | -0.05 | 0.00 | 0.00 | 0.00 | 0.00 | 0.00 | 0.00 | 1.809 | 0.000 | 0.00 | 8.3 |
| 1.5 | 3.26 | 3.27 | 3.32 | -0.03 | -0.02 | -0.05 | 0.00 | 0.00 | 0.00 | 0.00 | 0.00 | 0.00 | 1.812 | 0.000 | 0.00 | 8.3 |
| 1.6 | 3.27 | 3.28 | 3.34 | -0.03 | -0.02 | -0.06 | 0.00 | 0.00 | 0.00 | 0.00 | 0.00 | 0.00 | 1.816 | 0.000 | 0.00 | 8.4 |
| 1.7 | 3.28 | 3.30 | 3.36 | -0.03 | -0.02 | -0.06 | 0.00 | 0.00 | 0.00 | 0.00 | 0.00 | 0.00 | 1.820 | 0.000 | 0.00 | 8.4 |
| 1.8 | 3.29 | 3.32 | 3.37 | -0.03 | -0.03 | -0.06 | 0.00 | 0.00 | 0.00 | 0.00 | 0.00 | 0.00 | 1.824 | 0.000 | 0.00 | 8.5 |
| 1.9 | 3.31 | 3.34 | 3.40 | -0.04 | -0.03 | -0.07 | 0.00 | 0.00 | 0.00 | 0.00 | 0.00 | 0.00 | 1.830 | 0.000 | 0.00 | 8.6 |
| 2.0 | 3.33 | 3.36 | 3.43 | -0.04 | -0.03 | -0.07 | 0.00 | 0.00 | 0.00 | 0.00 | 0.00 | 0.00 | 1.837 | 0.000 | 0.00 | 8.7 |
| 2.1 | 3.35 | 3.40 | 3.47 | -0.05 | -0.04 | -0.08 | 0.00 | 0.00 | 0.00 | 0.00 | 0.00 | 0.00 | 1.846 | 0.000 | 0.00 | 8.8 |
| 2.2 | 3.39 | 3.47 | 3.55 | -0.07 | -0.05 | -0.11 | 0.00 | 0.00 | 0.00 | 0.00 | 0.00 | 0.00 | 1.863 | 0.000 | 0.00 | 9.1 |
| 2.3 | 3.45 | 3.58 | 3.71 | -0.10 | -0.09 | -0.16 | 0.00 | 0.00 | 0.00 | 0.00 | 0.00 | 0.00 | 1.892 | 0.000 | 0.00 | 9.5 |
| 2.4 | 3.42 | 3.41 | 3.66 | -0.02 | -0.10 | -0.09 | 0.15 | 0.33 | 0.49 | -0.12 | -0.13 | -0.17 | 1.872 | 0.086 | 2.09 | 9.3 |
| 2.5 | 3.33 | 3.25 | 3.19 | 0.02 | 0.05 | 0.05 | 0.11 | 0.16 | 0.42 | -0.04 | -0.14 | -0.11 | 1.806 | 0.064 | 1.62 | 8.4 |
| 2.6 | 3.38 | 3.37 | 3.24 | -0.03 | 0.05 | 0.04 | 0.05 | 0.07 | 0.10 | -0.03 | -0.04 | -0.01 | 1.825 | 0.020 | 0.53 | 8.5 |
| 2.7 | 3.42 | 3.40 | 3.38 | -0.01 | 0.03 | -0.03 | 0.07 | 0.15 | 0.09 | -0.08 | -0.05 | 0.03 | 1.845 | 0.027 | 0.75 | 8.8 |
| 2.8 | 3.42 | 3.36 | 3.41 | 0.04 | 0.04 | -0.07 | 0.07 | 0.12 | 0.14 | -0.05 | -0.04 | -0.01 | 1.844 | 0.030 | 0.84 | 8.8 |
| 2.9 | 3.45 | 3.40 | 3.39 | 0.01 | 0.06 | -0.05 | 0.05 | 0.09 | 0.11 | -0.01 | -0.01 | -0.02 | 1.848 | 0.022 | 0.65 | 8.9 |
| 3.0 | 3.49 | 3.43 | 3.44 | 0.00 | 0.05 | -0.06 | 0.05 | 0.09 | 0.06 | -0.03 | 0.01 | -0.03 | 1.859 | 0.018 | 0.55 | 9.0 |
| 3.1 | 3.55 | 3.46 | 3.51 | 0.02 | 0.02 | -0.05 | 0.06 | 0.06 | 0.06 | -0.02 | 0.03 | -0.03 | 1.871 | 0.016 | 0.51 | 9.2 |
| 3.2 | 3.60 | 3.53 | 3.56 | 0.01 | -0.01 | -0.05 | 0.08 | 0.06 | 0.06 | -0.01 | 0.02 | -0.02 | 1.889 | 0.019 | 0.60 | 9.5 |
| 3.3 | 3.67 | 3.56 | 3.61 | 0.02 | 0.00 | -0.06 | 0.15 | 0.11 | 0.08 | 0.00 | 0.00 | -0.02 | 1.902 | 0.030 | 1.00 | 9.7 |
| 3.4 | 3.70 | 3.60 | 3.68 | 0.02 | 0.00 | -0.08 | 0.28 | 0.09 | 0.08 | 0.04 | 0.00 | -0.01 | 1.913 | 0.039 | 1.34 | 9.8 |
| 3.5 | 3.55 | 3.66 | 3.78 | -0.04 | 0.00 | -0.11 | 0.36 | 0.13 | 0.13 | 0.06 | 0.00 | -0.02 | 1.915 | 0.053 | 1.89 | 9.9 |
| 3.6 | 3.53 | 3.73 | 3.86 | -0.10 | 0.00 | -0.14 | 0.25 | 0.13 | 0.18 | 0.02 | 0.01 | -0.05 | 1.926 | 0.049 | 1.79 | 10.0 |
| 3.7 | 3.55 | 3.86 | 3.99 | -0.12 | -0.04 | -0.17 | 0.26 | 0.23 | 0.33 | -0.04 | 0.01 | -0.12 | 1.951 | 0.070 | 2.63 | 10.4 |
| 3.8 | 3.58 | 3.87 | 3.95 | -0.09 | -0.06 | -0.11 | 0.22 | 0.46 | 0.60 | -0.12 | -0.04 | -0.22 | 1.952 | 0.109 | 4.21 | 10.6 |
| 3.9 | 3.63 | 3.68 | 3.75 | -0.01 | -0.02 | 0.00 | 0.25 | 0.55 | 0.74 | -0.13 | -0.10 | -0.23 | 1.924 | 0.134 | 5.30 | 10.3 |
| 4.0 | 3.63 | 3.58 | 3.54 | 0.04 | 0.04 | 0.07 | 0.26 | 0.48 | 0.71 | -0.10 | -0.10 | -0.17 | 1.897 | 0.127 | 5.16 | 9.8 |
| 4.1 | 3.66 | 3.60 | 3.43 | 0.04 | 0.11 | 0.07 | 0.24 | 0.39 | 0.58 | -0.05 | -0.09 | -0.13 | 1.890 | 0.107 | 4.43 | 9.7 |
| 4.2 | 3.74 | 3.68 | 3.48 | 0.02 | 0.15 | 0.09 | 0.25 | 0.41 | 0.43 | -0.07 | 0.01 | -0.13 | 1.909 | 0.095 | 4.05 | 9.9 |
| 4.3 | 3.80 | 3.63 | 3.55 | 0.06 | 0.09 | 0.15 | 0.32 | 0.50 | 0.45 | -0.07 | 0.08 | -0.11 | 1.917 | 0.111 | 4.82 | 10.0 |
| 4.4 | 3.80 | 3.58 | 3.55 | 0.10 | 0.05 | 0.18 | 0.36 | 0.40 | 0.41 | -0.02 | 0.08 | -0.01 | 1.911 | 0.102 | 4.55 | 9.9 |
| 4.5 | 3.86 | 3.71 | 3.62 | 0.08 | 0.02 | 0.13 | 0.41 | 0.36 | 0.39 | 0.07 | 0.09 | 0.07 | 1.934 | 0.100 | 4.55 | 10.2 |
| 4.6 | 3.82 | 3.74 | 3.67 | -0.03 | -0.03 | 0.08 | 0.51 | 0.42 | 0.44 | 0.10 | 0.07 | 0.12 | 1.938 | 0.118 | 5.49 | 10.4 |
| 4.7 | 3.81 | 3.78 | 3.65 | -0.09 | -0.03 | -0.02 | 0.45 | 0.42 | 0.44 | 0.03 | 0.01 | 0.13 | 1.939 | 0.113 | 5.37 | 10.3 |
| 4.8 | 3.91 | 3.83 | 3.73 | -0.11 | 0.01 | -0.05 | 0.51 | 0.47 | 0.39 | -0.02 | -0.01 | 0.09 | 1.959 | 0.117 | 5.67 | 10.6 |
| 4.9 | 3.89 | 3.87 | 3.85 | -0.11 | 0.07 | -0.09 | 0.64 | 0.51 | 0.43 | -0.09 | 0.02 | 0.07 | 1.972 | 0.133 | 6.62 | 10.9 |
| 5.0 | 3.80 | 3.95 | 3.92 | -0.08 | 0.04 | -0.08 | 0.66 | 0.58 | 0.59 | -0.18 | 0.11 | 0.03 | 1.978 | 0.155 | 7.84 | 11.0 |
| 5.1 | 3.80 | 3.92 | 3.82 | 0.05 | -0.01 | -0.10 | 0.62 | 0.73 | 0.71 | -0.24 | 0.09 | 0.04 | 1.968 | 0.174 | 9.01 | 11.0 |
| 5.2 | 3.80 | 3.82 | 3.77 | 0.19 | -0.04 | -0.10 | 0.59 | 0.77 | 0.70 | -0.15 | 0.13 | 0.03 | 1.956 | 0.175 | 9.22 | 10.8 |
| 5.3 | 3.93 | 3.78 | 3.76 | 0.17 | -0.13 | -0.16 | 0.56 | 0.72 | 0.77 | 0.02 | 0.07 | 0.04 | 1.963 | 0.174 | 9.36 | 10.9 |
| 5.4 | 4.00 | 3.81 | 3.55 | 0.06 | -0.07 | -0.20 | 0.72 | 0.71 | 0.77 | 0.01 | -0.01 | -0.05 | 1.955 | 0.187 | 10.24 | 10.8 |
| 5.5 | 3.93 | 3.82 | 3.55 | 0.11 | -0.06 | -0.14 | 0.81 | 0.69 | 0.49 | -0.05 | 0.03 | -0.11 | 1.949 | 0.171 | 9.54 | 10.7 |
| 5.6 | 3.82 | 3.91 | 3.77 | 0.14 | -0.09 | -0.11 | 0.84 | 0.69 | 0.44 | 0.06 | 0.00 | -0.09 | 1.965 | 0.167 | 9.47 | 10.9 |
| 5.7 | 3.80 | 3.95 | 3.87 | 0.06 | -0.07 | -0.12 | 0.68 | 0.76 | 0.52 | 0.10 | -0.04 | -0.09 | 1.975 | 0.164 | 9.50 | 11.0 |
| 5.8 | 3.98 | 3.97 | 3.91 | 0.00 | -0.04 | -0.13 | 0.65 | 0.81 | 0.54 | 0.11 | -0.04 | -0.11 | 1.995 | 0.167 | 9.83 | 11.3 |
| 5.9 | 4.08 | 4.02 | 4.01 | -0.07 | -0.01 | -0.17 | 0.73 | 0.80 | 0.57 | 0.06 | -0.04 | -0.12 | 2.016 | 0.173 | 10.34 | 11.6 |
| 6.0 | 4.15 | 4.12 | 4.06 | -0.07 | 0.01 | -0.18 | 0.86 | 0.94 | 0.70 | -0.02 | -0.01 | -0.26 | 2.038 | 0.204 | 12.39 | 12.1 |
| 6.1 | 4.13 | 4.05 | 4.01 | -0.04 | 0.00 | -0.03 | 0.93 | 1.02 | 0.71 | -0.01 | 0.01 | -0.31 | 2.028 | 0.219 | 13.51 | 12.0 |
| 6.2 | 4.19 | 4.17 | 4.09 | -0.10 | 0.00 | 0.01 | 1.01 | 1.04 | 0.71 | -0.04 | 0.02 | -0.25 | 2.050 | 0.225 | 14.11 | 12.4 |
| 6.3 | 4.18 | 4.16 | 4.16 | -0.03 | -0.03 | 0.04 | 1.17 | 1.35 | 0.79 | -0.19 | 0.05 | -0.28 | 2.058 | 0.269 | 17.15 | 12.7 |
| 6.4 | 4.06 | 3.87 | 4.15 | 0.13 | -0.05 | 0.17 | 1.26 | 1.37 | 0.87 | -0.14 | 0.02 | -0.24 | 2.026 | 0.288 | 18.66 | 12.4 |
| 6.5 | 3.98 | 3.94 | 4.16 | 0.14 | -0.04 | 0.14 | 1.25 | 1.30 | 0.86 | -0.03 | 0.02 | -0.11 | 2.026 | 0.280 | 18.42 | 12.3 |
| 6.6 | 3.93 | 3.78 | 4.25 | 0.11 | -0.05 | 0.10 | 1.21 | 1.48 | 0.92 | 0.01 | 0.02 | -0.12 | 2.019 | 0.298 | 19.96 | 12.3 |
| 6.7 | 3.98 | 3.60 | 4.28 | 0.10 | -0.05 | 0.12 | 1.13 | 1.25 | 1.00 | 0.01 | 0.01 | -0.13 | 2.007 | 0.281 | 19.07 | 12.0 |
| 6.8 | 4.09 | 3.74 | 4.28 | 0.11 | -0.04 | 0.14 | 1.17 | 1.11 | 1.08 | 0.06 | 0.03 | -0.08 | 2.028 | 0.277 | 19.07 | 12.3 |
| 6.9 | 4.14 | 3.83 | 4.25 | 0.05 | -0.07 | 0.09 | 1.26 | 1.13 | 1.11 | 0.08 | 0.07 | -0.05 | 2.039 | 0.286 | 20.00 | 12.5 |
| 7.0 | 4.15 | 3.92 | 4.31 | 0.04 | -0.16 | 0.08 | 1.36 | 1.12 | 1.09 | 0.07 | 0.05 | -0.07 | 2.052 | 0.291 | 20.61 | 12.7 |
| 7.1 | 4.12 | 4.02 | 4.40 | 0.01 | -0.18 | 0.09 | 1.42 | 1.23 | 1.16 | 0.09 | -0.03 | -0.06 | 2.067 | 0.307 | 22.11 | 13.0 |
| 7.2 | 4.11 | 3.97 | 4.46 | -0.04 | -0.13 | 0.08 | 1.45 | 1.30 | 1.24 | 0.06 | -0.09 | -0.06 | 2.069 | 0.321 | 23.43 | 13.1 |
| 7.3 | 4.14 | 4.02 | 4.53 | -0.01 | -0.09 | 0.10 | 1.45 | 1.26 | 1.35 | 0.01 | -0.07 | -0.08 | 2.082 | 0.325 | 24.07 | 13.3 |
| 7.4 | 4.25 | 4.12 | 4.54 | 0.02 | -0.11 | 0.13 | 1.54 | 1.36 | 1.50 | 0.06 | -0.06 | -0.05 | 2.104 | 0.348 | 26.08 | 13.7 |
| 7.5 | 4.25 | 4.10 | 4.55 | -0.04 | -0.14 | 0.11 | 1.73 | 1.46 | 1.59 | 0.08 | -0.08 | -0.02 | 2.107 | 0.378 | 28.73 | 14.0 |
| 7.6 | 4.13 | 4.13 | 4.53 | -0.08 | -0.16 | 0.11 | 1.82 | 1.49 | 1.77 | 0.03 | -0.15 | -0.01 | 2.103 | 0.403 | 31.03 | 14.1 |
| 7.7 | 4.08 | 4.16 | 4.38 | -0.07 | -0.10 | 0.07 | 1.82 | 1.57 | 1.84 | -0.01 | -0.23 | 0.03 | 2.093 | 0.416 | 32.46 | 14.0 |
| 7.8 | 4.11 | 4.19 | 4.37 | -0.02 | -0.02 | 0.02 | 1.90 | 1.65 | 1.80 | -0.03 | -0.23 | 0.00 | 2.099 | 0.425 | 33.58 | 14.2 |
| 7.9 | 3.99 | 4.17 | 4.41 | -0.02 | 0.02 | 0.02 | 2.02 | 1.77 | 1.83 | 0.02 | -0.21 | -0.04 | 2.095 | 0.448 | 35.84 | 14.3 |
| 8.0 | 3.85 | 4.11 | 4.47 | -0.09 | 0.06 | 0.07 | 1.91 | 1.79 | 1.91 | 0.02 | -0.21 | -0.05 | 2.085 | 0.449 | 36.43 | 14.2 |
| 8.1 | 4.00 | 4.18 | 4.47 | -0.10 | 0.12 | 0.08 | 1.82 | 1.79 | 2.03 | -0.08 | -0.17 | -0.01 | 2.102 | 0.448 | 36.75 | 14.4 |
| 8.2 | 4.11 | 4.23 | 4.49 | -0.01 | 0.13 | 0.06 | 2.01 | 1.93 | 2.13 | -0.10 | -0.11 | 0.03 | 2.122 | 0.476 | 39.57 | 14.9 |
| 8.3 | 3.97 | 4.22 | 4.46 | -0.01 | 0.08 | -0.05 | 2.16 | 2.03 | 2.28 | -0.07 | -0.07 | 0.02 | 2.116 | 0.510 | 42.88 | 15.1 |
| 8.4 | 3.91 | 4.23 | 4.38 | 0.00 | 0.05 | -0.04 | 2.08 | 2.14 | 2.35 | -0.10 | -0.15 | -0.10 | 2.108 | 0.519 | 44.21 | 15.1 |
| 8.5 | 4.04 | 4.20 | 4.42 | 0.07 | 0.18 | 0.03 | 2.13 | 2.31 | 2.43 | -0.10 | -0.21 | -0.12 | 2.124 | 0.539 | 46.45 | 15.5 |
| 8.6 | 3.95 | 4.10 | 4.35 | 0.10 | 0.31 | 0.07 | 2.41 | 2.46 | 2.69 | -0.03 | -0.07 | -0.11 | 2.118 | 0.595 | 51.84 | 15.9 |
| 8.7 | 3.64 | 3.87 | 4.00 | 0.07 | 0.23 | 0.08 | 2.37 | 2.59 | 2.74 | 0.02 | 0.08 | -0.11 | 2.056 | 0.624 | 55.02 | 15.5 |
| 8.8 | 3.61 | 3.63 | 3.93 | 0.03 | 0.17 | 0.15 | 2.14 | 2.43 | 2.47 | 0.04 | 0.06 | -0.12 | 2.015 | 0.583 | 51.96 | 14.5 |
| 8.9 | 3.69 | 3.69 | 4.11 | -0.01 | 0.17 | 0.19 | 2.01 | 2.24 | 2.44 | 0.02 | 0.13 | -0.03 | 2.032 | 0.548 | 49.47 | 14.4 |
| 9.0 | 3.89 | 3.80 | 4.15 | -0.02 | 0.10 | 0.16 | 1.93 | 2.21 | 2.55 | -0.01 | 0.18 | 0.01 | 2.059 | 0.542 | 49.43 | 14.7 |
| 9.1 | 4.09 | 3.87 | 4.16 | -0.03 | 0.00 | 0.15 | 2.06 | 2.23 | 2.59 | 0.00 | 0.18 | 0.06 | 2.084 | 0.550 | 50.75 | 15.1 |
| 9.2 | 4.15 | 3.96 | 4.22 | -0.06 | -0.08 | 0.06 | 2.22 | 2.26 | 2.64 | -0.04 | 0.10 | 0.11 | 2.104 | 0.565 | 52.64 | 15.4 |
| 9.3 | 4.18 | 4.06 | 4.25 | -0.05 | -0.04 | -0.01 | 2.32 | 2.31 | 2.73 | -0.09 | 0.03 | 0.05 | 2.121 | 0.579 | 54.54 | 15.8 |
| 9.4 | 4.19 | 4.21 | 4.36 | -0.03 | -0.02 | -0.01 | 2.39 | 2.42 | 2.79 | -0.14 | 0.03 | -0.01 | 2.145 | 0.590 | 56.25 | 16.2 |
| 9.5 | 4.34 | 4.36 | 4.51 | 0.04 | -0.02 | 0.00 | 2.40 | 2.67 | 3.03 | -0.21 | 0.02 | -0.04 | 2.187 | 0.617 | 59.42 | 17.0 |
| 9.6 | 4.59 | 4.28 | 4.45 | 0.22 | -0.01 | 0.03 | 2.64 | 3.04 | 3.39 | -0.16 | 0.01 | -0.08 | 2.216 | 0.683 | 66.41 | 18.0 |
| 9.7 | 4.65 | 4.02 | 4.24 | 0.22 | 0.01 | 0.09 | 3.10 | 3.20 | 3.66 | 0.04 | 0.04 | -0.08 | 2.207 | 0.753 | 73.99 | 18.7 |
| 9.8 | 4.39 | 3.90 | 3.94 | 0.06 | -0.02 | 0.12 | 3.48 | 3.16 | 3.72 | 0.06 | 0.06 | -0.04 | 2.170 | 0.796 | 79.04 | 18.7 |
| 9.9 | 4.18 | 3.98 | 3.83 | 0.09 | -0.05 | 0.07 | 3.59 | 3.23 | 3.65 | -0.02 | 0.04 | 0.00 | 2.156 | 0.809 | 81.21 | 18.8 |
| 10.0 | 3.97 | 3.94 | 3.90 | 0.10 | -0.08 | 0.05 | 3.80 | 3.54 | 3.70 | 0.04 | 0.03 | -0.08 | 2.160 | 0.852 | 86.32 | 19.3 |
| 10.1 | 3.62 | 3.61 | 3.83 | 0.05 | -0.08 | 0.14 | 3.86 | 3.78 | 4.05 | 0.04 | -0.02 | -0.04 | 2.127 | 0.916 | 93.75 | 19.9 |
| 10.2 | 3.39 | 3.20 | 3.38 | 0.02 | -0.07 | 0.08 | 3.70 | 3.64 | 4.14 | 0.01 | -0.04 | -0.02 | 2.048 | 0.934 | 96.60 | 19.4 |
| 10.3 | 3.40 | 3.21 | 3.19 | 0.06 | -0.04 | 0.13 | 3.58 | 3.35 | 3.89 | -0.03 | -0.09 | -0.07 | 2.017 | 0.894 | 93.32 | 18.5 |
| 10.4 | 3.36 | 3.34 | 3.28 | 0.08 | 0.01 | 0.17 | 3.62 | 3.38 | 3.81 | -0.01 | -0.09 | -0.01 | 2.029 | 0.888 | 93.65 | 18.6 |
| 10.5 | 3.35 | 3.25 | 3.27 | 0.08 | 0.05 | 0.16 | 3.50 | 3.49 | 3.90 | -0.02 | -0.03 | 0.05 | 2.024 | 0.898 | 95.53 | 18.6 |
| 10.6 | 3.52 | 3.22 | 3.17 | 0.11 | -0.01 | 0.11 | 3.59 | 3.34 | 3.94 | -0.01 | 0.03 | 0.07 | 2.026 | 0.895 | 96.16 | 18.6 |
| 10.7 | 3.45 | 3.43 | 3.14 | 0.11 | -0.06 | 0.06 | 3.80 | 3.43 | 3.89 | -0.01 | -0.04 | 0.07 | 2.041 | 0.908 | 98.53 | 19.0 |
| 10.8 | 3.38 | 3.38 | 3.21 | 0.14 | -0.01 | 0.03 | 3.79 | 3.64 | 3.94 | -0.01 | -0.08 | 0.02 | 2.045 | 0.926 | 101.40 | 19.3 |
| 10.9 | 3.48 | 3.32 | 3.22 | 0.17 | -0.01 | 0.03 | 3.92 | 3.71 | 4.05 | 0.01 | -0.09 | -0.02 | 2.058 | 0.946 | 104.47 | 19.7 |
| 11.0 | 3.40 | 3.29 | 3.24 | 0.23 | 0.07 | 0.06 | 4.09 | 3.76 | 4.16 | 0.07 | -0.13 | -0.09 | 2.063 | 0.970 | 108.19 | 20.1 |
| 11.1 | 3.50 | 3.37 | 3.29 | 0.22 | 0.13 | 0.19 | 4.17 | 3.85 | 4.40 | 0.20 | 0.00 | -0.06 | 2.090 | 0.990 | 111.41 | 20.6 |
| 11.2 | 3.61 | 3.37 | 3.16 | 0.11 | 0.00 | 0.09 | 4.67 | 4.04 | 4.67 | 0.26 | -0.04 | 0.04 | 2.119 | 1.053 | 119.55 | 21.8 |
| 11.3 | 3.17 | 3.45 | 3.07 | 0.03 | 0.21 | 0.08 | 5.11 | 4.18 | 5.01 | 0.26 | -0.03 | -0.17 | 2.120 | 1.124 | 128.77 | 22.9 |
| 11.4 | 3.02 | 3.71 | 2.68 | -0.03 | 0.03 | 0.38 | 5.39 | 4.71 | 5.33 | 0.23 | 0.19 | -0.11 | 2.140 | 1.201 | 138.82 | 24.4 |
| 11.5 | 2.03 | 3.07 | 2.02 | -0.08 | -0.04 | 0.30 | 6.14 | 5.94 | 5.80 | 0.21 | 0.01 | 0.09 | 2.096 | 1.421 | 165.62 | 27.9 |
| 11.6 | 0.81 | 1.43 | 0.94 | -0.12 | 0.01 | 0.37 | 5.20 | 5.53 | 5.08 | 0.18 | 0.04 | 0.08 | 1.794 | 1.469 | 172.67 | 28.1 |
| 11.7 | 1.01 | 1.40 | 1.19 | -0.18 | -0.03 | 0.28 | 4.34 | 4.58 | 4.28 | 0.10 | 0.06 | 0.30 | 1.698 | 1.296 | 153.71 | 24.2 |
| 11.8 | 1.28 | 1.56 | 1.52 | -0.16 | -0.11 | 0.12 | 4.08 | 4.36 | 4.15 | 0.02 | 0.01 | 0.22 | 1.718 | 1.222 | 146.17 | 22.6 |
| 11.9 | 1.49 | 1.63 | 1.63 | -0.10 | -0.06 | 0.16 | 4.07 | 4.31 | 4.24 | -0.04 | -0.10 | 0.18 | 1.743 | 1.206 | 145.49 | 22.4 |
| 12.0 | 1.49 | 1.59 | 1.64 | 0.00 | 0.00 | 0.18 | 4.18 | 4.31 | 4.29 | -0.03 | -0.09 | 0.18 | 1.748 | 1.218 | 148.16 | 22.6 |
| 12.1 | 1.36 | 1.48 | 1.62 | -0.03 | 0.06 | 0.22 | 4.17 | 4.26 | 4.35 | 0.05 | -0.09 | 0.25 | 1.732 | 1.230 | 150.90 | 22.9 |
| 12.2 | 1.29 | 1.44 | 1.59 | -0.04 | 0.11 | 0.16 | 4.09 | 4.15 | 4.41 | 0.00 | -0.05 | 0.33 | 1.716 | 1.227 | 151.77 | 22.7 |
| 12.3 | 1.22 | 1.49 | 1.56 | -0.02 | 0.12 | 0.11 | 3.98 | 4.09 | 4.50 | 0.03 | 0.03 | 0.33 | 1.710 | 1.225 | 152.75 | 22.7 |
| 12.5 | 1.45 | 1.55 | 1.18 | -0.01 | -0.02 | 0.01 | 3.86 | 4.20 | 4.77 | -0.01 | 0.13 | 0.38 | 1.716 | 1.247 | 157.96 | 23.1 |
| 13.0 | 0.09 | 0.02 | -0.53 | 0.04 | -0.10 | -0.31 | 5.25 | 5.18 | 5.44 | -0.06 | -0.23 | 0.26 | 1.605 | 1.648 | 217.13 | 32.4 |
| 13.5 | 0.16 | -0.01 | -0.35 | -0.13 | 0.07 | -0.21 | 4.00 | 3.83 | 3.70 | 0.04 | 0.05 | -0.03 | 1.374 | 1.399 | 191.41 | 27.8 |
| 14.0 | -0.63 | -0.54 | -0.51 | 0.01 | 0.03 | -0.16 | 3.51 | 3.45 | 3.27 | -0.05 | 0.03 | -0.08 | 1.204 | 1.417 | 201.12 | 29.9 |
| 14.5 | -0.67 | -0.63 | -0.73 | -0.02 | 0.02 | -0.06 | 2.92 | 2.95 | 2.87 | -0.04 | -0.01 | -0.21 | 1.076 | 1.354 | 198.97 | 30.0 |
| 15.0 | -0.73 | -0.63 | -0.68 | -0.04 | -0.02 | 0.06 | 2.51 | 2.42 | 2.36 | 0.03 | 0.06 | -0.09 | 0.961 | 1.266 | 192.47 | 29.4 |
| 15.5 | -0.59 | -0.55 | -0.54 | -0.06 | -0.03 | -0.03 | 2.23 | 2.25 | 2.19 | 0.00 | -0.01 | 0.02 | 0.930 | 1.194 | 187.56 | 27.8 |
| 16.0 | -0.67 | -0.54 | -0.60 | -0.05 | 0.00 | -0.02 | 2.03 | 1.98 | 1.87 | -0.02 | -0.05 | -0.03 | 0.852 | 1.152 | 186.84 | 28.4 |
| 16.5 | -0.66 | -0.58 | -0.62 | -0.05 | 0.01 | 0.08 | 1.75 | 1.86 | 1.79 | -0.04 | -0.01 | -0.04 | 0.801 | 1.125 | 188.15 | 28.9 |
| 17.0 | -0.57 | -0.53 | -0.54 | 0.01 | 0.01 | 0.08 | 1.71 | 1.76 | 1.68 | -0.06 | 0.01 | -0.01 | 0.792 | 1.083 | 186.65 | 27.8 |
| 17.5 | -0.58 | -0.54 | -0.62 | 0.02 | 0.00 | 0.04 | 1.33 | 1.45 | 1.34 | 0.00 | 0.04 | 0.01 | 0.675 | 1.017 | 180.41 | 29.7 |
| 18.0 | -0.47 | -0.45 | -0.41 | 0.02 | -0.01 | 0.07 | 1.21 | 1.28 | 1.16 | -0.02 | -0.02 | 0.04 | 0.653 | 0.933 | 170.21 | 27.5 |
| 18.5 | -0.39 | -0.38 | -0.32 | 0.00 | 0.02 | 0.00 | 1.04 | 1.12 | 1.07 | 0.00 | -0.01 | 0.03 | 0.621 | 0.866 | 162.35 | 26.4 |
| 19.0 | -0.29 | -0.31 | -0.32 | 0.02 | 0.00 | 0.00 | 0.96 | 1.00 | 0.99 | -0.03 | -0.01 | 0.03 | 0.601 | 0.818 | 157.58 | 25.6 |
| 19.5 | -0.24 | -0.28 | -0.26 | 0.00 | 0.02 | 0.00 | 0.88 | 0.92 | 0.89 | -0.01 | 0.00 | 0.01 | 0.581 | 0.773 | 152.69 | 25.0 |
| 20.0 | -0.18 | -0.22 | -0.21 | 0.01 | 0.01 | -0.03 | 0.81 | 0.86 | 0.84 | -0.01 | 0.00 | 0.03 | 0.574 | 0.730 | 147.98 | 23.7 |
| 20.5 | -0.11 | -0.21 | -0.20 | 0.01 | 0.01 | -0.03 | 0.78 | 0.78 | 0.76 | -0.01 | 0.00 | 0.00 | 0.555 | 0.695 | 144.37 | 23.5 |
| 21.0 | -0.11 | -0.11 | -0.13 | 0.01 | -0.01 | -0.02 | 0.72 | 0.72 | 0.69 | -0.01 | 0.00 | -0.01 | 0.549 | 0.649 | 138.04 | 22.1 |
| 21.5 | -0.09 | -0.10 | -0.12 | 0.02 | 0.01 | 0.00 | 0.67 | 0.69 | 0.66 | -0.01 | 0.00 | 0.00 | 0.536 | 0.627 | 136.57 | 22.1 |
| 22.0 | -0.07 | -0.09 | -0.09 | 0.00 | 0.00 | -0.01 | 0.61 | 0.61 | 0.57 | 0.00 | 0.01 | -0.01 | 0.510 | 0.585 | 130.50 | 22.3 |
| 22.5 | -0.04 | -0.08 | -0.05 | 0.01 | -0.01 | 0.00 | 0.56 | 0.56 | 0.52 | 0.00 | 0.00 | -0.02 | 0.497 | 0.550 | 125.47 | 21.9 |
| 23.0 | -0.01 | -0.03 | 0.00 | 0.00 | 0.00 | 0.00 | 0.50 | 0.48 | 0.50 | 0.00 | -0.01 | -0.01 | 0.488 | 0.504 | 117.54 | 20.9 |
| 23.5 | 0.01 | -0.01 | 0.01 | 0.01 | 0.01 | 0.00 | 0.45 | 0.44 | 0.43 | 0.01 | 0.00 | 0.00 | 0.472 | 0.470 | 111.85 | 20.9 |
| 24.0 | 0.04 | 0.04 | 0.05 | 0.01 | -0.01 | 0.00 | 0.40 | 0.39 | 0.38 | 0.01 | 0.00 | -0.01 | 0.466 | 0.417 | 101.48 | 19.8 |
| 24.5 | 0.07 | 0.07 | 0.07 | 0.00 | 0.00 | 0.00 | 0.36 | 0.33 | 0.35 | 0.01 | 0.00 | 0.00 | 0.460 | 0.376 | 93.36 | 19.1 |

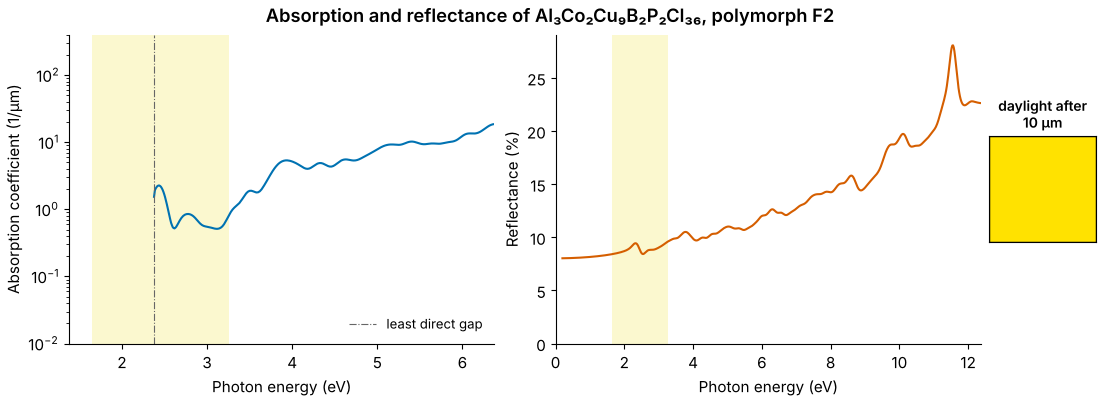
The absorption coefficient of the mean permittivity (left), and the reflectance face on as a mean over polarisations, smoothed by 0.05 eV (middle), moved up by 1.48 eV to HSE06's gap. Yellow marks the visible range. The square is the colour of daylight after 10 µm of the crystal, with no loss to reflection.

Daylight that has passed 10 µm of the crystal has the CIELAB coordinates L* 92, a* 1, b* 142, which is yellow. With no shift it has L* 0, a* 0, b* 0, which is black. Daylight and the eye are the CIE's standards, D65 and the observer of 1931.

These are the most prominent peaks of the mean ε₂ between bands below 12 eV, after smoothing by 0.1 eV. The shares are those of the transitions within 0.25 eV of each, by the shells on which they start and end.

| Energy (eV) | ε₂ | Largest shares |
| --- | --- | --- |
| 11.50 | 5.43 | Cl p → Cl p 20% and Cl p → Cu s 8% |

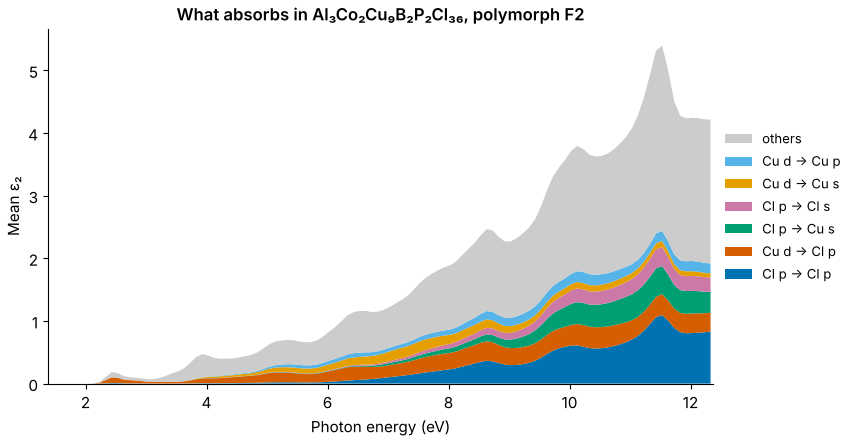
The mean ε₂, moved up by 1.48 eV to HSE06's gap, smoothed by 0.1 eV and split by the shells on which its transitions start and end. The shares are those at the coarser mesh's points, by the states' weights in the atoms' spheres.

#### Energy loss and films

A fast electron loses energy in proportion to −Im(1/ε), which peaks at a plasmon, where ε₁ passes through zero. A peak at which ε₁ stays far from zero comes from transitions between bands, and the main plasmon can lie above the range shown. Local fields, which are left out, move such peaks, and transitions above 30 eV count here only by their static part. The curve is highest near the end of its range, and isn't reliable there, since local fields can damp such a rise strongly and the calculated bands are running out.

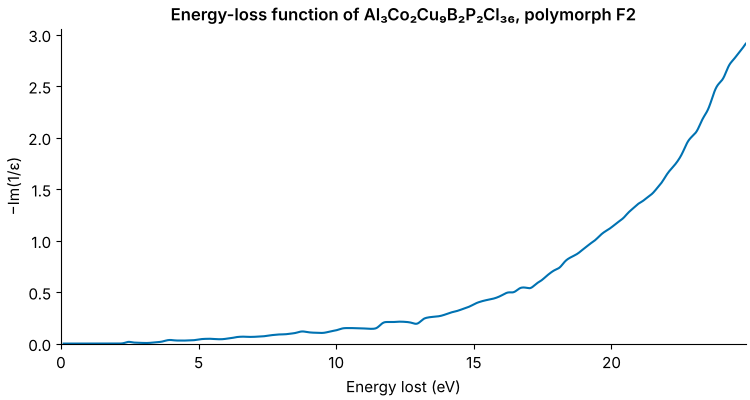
The loss function of the mean permittivity, as fast electrons would see it at small angles, moved up by 1.48 eV to HSE06's gap, smoothed by 0.1 eV.

A free-standing film of thickness d passes the share |(1 − r²) e^(iδ) / (1 − r² e^(2iδ))|² of the light, with r = (√ε − 1)/(√ε + 1) and δ = 2π √ε d/λ. The table gives it in %, for the mean permittivity.

| Wavelength (nm) | 50 nm | 200 nm | 1000 nm |
| --- | --- | --- | --- |
| 193 | 33.6 | 1.9 | 0.0 |
| 248 | 57.7 | 16.8 | 0.0 |
| 355 | 62.8 | 59.5 | 12.7 |
| 405 | 68.1 | 81.5 | 49.6 |
| 486 | 71.7 | 61.8 | 33.1 |
| 589 | 77.2 | 82.1 | 80.5 |
| 656 | 80.5 | 95.1 | 72.1 |
| 1064 | 90.9 | 78.1 | 74.4 |
| 1550 | 95.4 | 72.5 | 78.7 |
| 2500 | 98.1 | 81.0 | 73.3 |

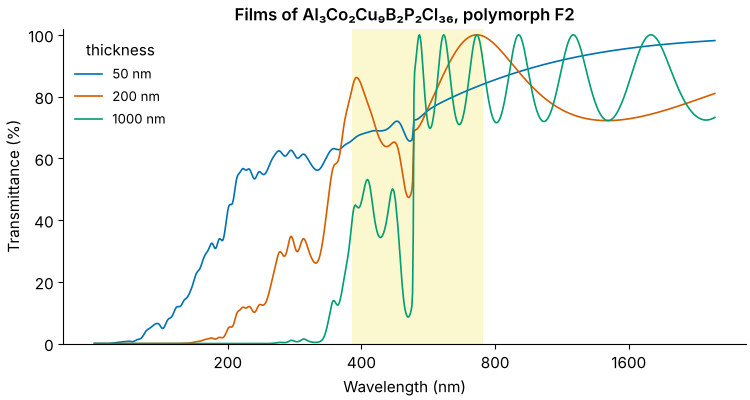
The transmittance of free-standing films of fine grains, with their interference fringes, moved up by 1.48 eV to HSE06's gap. Yellow marks the visible range.

#### Refractive index

Under the gap the principal indices are the roots of the tensor's eigenvalues, and the birefringence is the greatest less the least. The lattice's part, which lowers the index in the infrared, is left out.

| Wavelength (nm) | Least | Middle | Greatest | Mean | Birefringence |
| --- | --- | --- | --- | --- | --- |
| 589 | 1.812 | 1.848 | 1.880 | 1.847 | 0.067 |
| 656 | 1.804 | 1.829 | 1.854 | 1.829 | 0.050 |
| 1064 | 1.785 | 1.802 | 1.821 | 1.803 | 0.036 |
| 1550 | 1.780 | 1.795 | 1.813 | 1.796 | 0.033 |
| 2500 | 1.777 | 1.791 | 1.809 | 1.793 | 0.032 |
| 5000 | 1.776 | 1.790 | 1.807 | 1.791 | 0.032 |

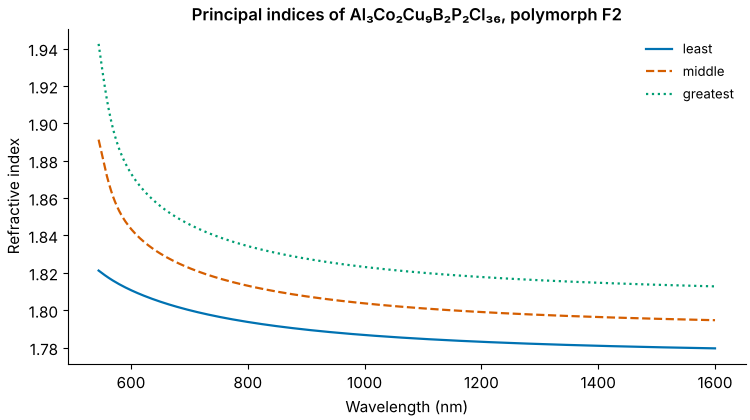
The three principal refractive indices where the crystal doesn't absorb by direct transitions, moved up by 1.48 eV to HSE06's gap. The lattice's part is left out.

Up to 1.78 eV the mean permittivity fits Sellmeier's form n² = 2.7571 + 0.4489 λ²/(λ² − 0.10097), with λ in µm, and misses by 1.8e-04 as a root mean square. From it come the group index, n − λ dn/dλ, and the dispersion of the group velocity, λ³/(2πc²) d²n/dλ². The lattice's part, which turns the dispersion negative in the infrared, is left out.

| Wavelength (nm) | Index | Group index | Dispersion (fs²/mm) |
| --- | --- | --- | --- |
| 1064 | 1.803 | 1.830 | 170 |
| 1550 | 1.796 | 1.807 | 100 |
| 2500 | 1.793 | 1.797 | 57 |

#### As a solar absorber

A film of thickness d with a mirror behind it absorbs the share 1 − exp(−2αd) of each energy in the standard spectrum AM1.5G (ASTM G173, 1000 W/m²), which gives its short-circuit current J. Its dark current is taken as the emission of a perfect absorber with its gap of 2.3765 eV, without spin–orbit coupling, at 300 K: J₀ = 2πq (kT)³ (x² + 2x + 2) exp(−x)/(h³c²) = 2.82e-34 mA/cm², with q the electron's charge and x the gap over kT. So a weak edge lowers the current, and isn't allowed to raise the open-circuit voltage, V = kT ln(J/J₀ + 1)/q. The efficiency is the greatest power on the diode's curve, J × V × the fill factor, over the sunlight's. All the sunlight above the gap would give 7.8 mA/cm² and 14.9%, which is Shockley and Queisser's limit. Defects, reflection and transport are left out.

| Thickness (nm) | J (mA/cm²) | Share of the light above the gap (%) | V (V) | Fill factor | Efficiency (%) |
| --- | --- | --- | --- | --- | --- |
| 50 | 0.83 | 11 | 1.992 | 0.931 | 1.5 |
| 100 | 1.55 | 20 | 2.008 | 0.932 | 2.9 |
| 200 | 2.70 | 35 | 2.023 | 0.932 | 5.1 |
| 500 | 4.82 | 62 | 2.038 | 0.933 | 9.2 |
| 1000 | 6.41 | 82 | 2.045 | 0.933 | 12.2 |
| 2000 | 7.44 | 95 | 2.049 | 0.933 | 14.2 |
| 5000 | 7.81 | 100 | 2.050 | 0.933 | 14.9 |

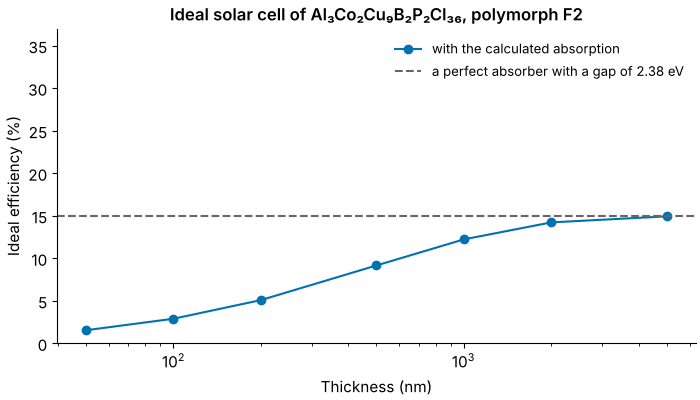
An ideal solar cell's efficiency against the film's thickness, with two passes of the light and a perfect absorber's dark current.

#### Error bars

Each value was found again from the coarser mesh's spectrum, and with the gap raised by its own error bar. Its error bar is the root of the sum of the two changes' squares. That covers the sampling of the Brillouin zone alone. The last column has each value with r²SCAN+rVV10+U's own gap, and so shows how much it hangs on the functional. Neither covers excitons, local fields or the lattice's motion.

|  | Finer mesh | Coarser mesh | Gap raised by its error bar | ± | With no shift |
| --- | --- | --- | --- | --- | --- |
| Mean electronic permittivity after the shift | 3.206 | 3.246 | 3.205 | 0.041 | 3.642 |
| Least principal permittivity | 3.151 | 3.165 | 3.151 | 0.014 | 3.540 |
| Greatest principal permittivity | 3.264 | 3.318 | 3.263 | 0.054 | 3.745 |
| Mean index at 589 nm | 1.8467 | 1.8815 | 1.8461 | 0.0348 | – |
| Birefringence at 589 nm without local fields | 0.0671 | 0.1156 | 0.0666 | 0.0485 | – |
| Energy at which absorption first reaches 1 per µm (eV) | 2.377 | 2.377 | 2.390 | 0.013 | 1.991 |
| Absorption 0.5 eV above the least direct gap (1/µm) | 0.70 | 0.75 | 0.71 | 0.05 | 0.33 |
| Absorption 1 eV above the least direct gap (1/µm) | 1.23 | 1.12 | 1.23 | 0.12 | 0.67 |
| Ideal solar efficiency of a 500 nm film (%) | 9.16 | 9.79 | 8.98 | 0.66 | 13.69 |
| Ideal solar efficiency of a 2 µm film (%) | 14.22 | 14.25 | 14.09 | 0.14 | 24.19 |
| Solar limit of a perfect absorber with the same gap (%) | 14.94 | 14.94 | 14.87 | 0.08 | 29.21 |
| Reflectance at 589 nm (%) | 8.85 | 9.36 | 8.84 | 0.51 | 10.81 |

The error bar of HSE06's gaps is the 0.0037 eV between its two meshes, and covers the mesh alone.

#### Limits

The shift rests on HSE06. Another hybrid can give another gap, which the error bars don't cover.

Local fields differ between the axes, so they can change the birefringence by far more than its error bar here. A self-consistent response to a field includes them, and this spectrum doesn't.

Gaussians at a few k-points give the absorption just above the edge as separate bumps, and what they spill under the least direct gap is cut from ε₂ but kept in ε₁. So the onset and any thin film's efficiency are rough.

Transitions within an open shell (d–d or f–f), which are weak but can set a crystal's colour, aren't described by independent electrons. Nor are the multiplets and the pull of a hole left in such a shell, so an edge that starts on one is rough.

HSE06's gap may not have fully settled, since a run with more cycles gives a slightly different one. The error bars don't cover that.



Further known sources of error: the limited number of empty bands; the electrons' incomplete convergence.

## Carrier masses of Al3Co2Cu9B2P2Cl36 (F2)

The bands are VASP's, in r²SCAN, with a Hubbard U where the polymorph has one.

The values are those of state F2-1, which stands for the polymorph.

### The bands

The cell, in Å, is the one relaxed in r²SCAN+rVV10, with 54 atoms. Tensors below are in its Cartesian frame, directions in square brackets are the nearest short multiples of its vectors, within 8°, and k-points are fractions of its reciprocal vectors.

```
   11.3758    -0.0035    -0.0093
    4.3992    10.6871    -0.0012
    4.6129     3.4336    10.3183
```

The density was found in r²SCAN+U without spin–orbit coupling, in VASP, with plane waves to 500 eV on a 3×3×3 mesh. rVV10, which serves the forces, is left out. U − J is 2.7 eV on Co d, as fixed by matching HSE06's moment in this compound. The moments were started opposed, as in the lowest of the calculated orders that fit this cell, and the cell ended with 0.0 μB. That state is kept at every temperature.

VASP printed these iterations, with the energy, its change and the residuals:

```
       N       E                     dE             d eps       ncg     rms          rms(c)
DAV:   1     0.375821199399E+04    0.37582E+04   -0.18164E+05 20835   0.158E+03
DAV:   2     0.100457960469E+03   -0.36578E+04   -0.34333E+04 22770   0.529E+02
DAV:   3    -0.524240025825E+03   -0.62470E+03   -0.61336E+03 27285   0.232E+02
DAV:   4    -0.566103668916E+03   -0.41864E+02   -0.40923E+02 24585   0.656E+01
DAV:   5    -0.570325000254E+03   -0.42213E+01   -0.41598E+01 25905   0.205E+01
DAV:   6    -0.570722802956E+03   -0.39780E+00   -0.38766E+00 19950   0.512E+00    0.463E+01
DAV:   7    -0.451433345599E+03    0.11929E+03   -0.18584E+02 27285   0.166E+02    0.620E+01
DAV:   8    -0.446874352939E+03    0.45590E+01   -0.10549E+02 26550   0.139E+02    0.302E+01
DAV:   9    -0.447442219189E+03   -0.56787E+00   -0.52053E+00 27075   0.193E+01    0.244E+01
DAV:  10    -0.448118550617E+03   -0.67633E+00   -0.16551E+01 24315   0.546E+01    0.106E+01
DAV:  11    -0.448351935537E+03   -0.23338E+00   -0.55938E+00 24600   0.122E+01    0.740E+00
DAV:  12    -0.448232283236E+03    0.11965E+00   -0.17741E+00 26385   0.112E+01    0.350E+00
DAV:  13    -0.448402512551E+03   -0.17023E+00   -0.70674E-01 25605   0.684E+00    0.182E+00
DAV:  14    -0.448405613689E+03   -0.31011E-02   -0.11165E-01 26430   0.360E+00    0.115E+00
DAV:  15    -0.448383512657E+03    0.22101E-01   -0.50581E-02 27480   0.254E+00    0.643E-01
DAV:  16    -0.448386905516E+03   -0.33929E-02   -0.19086E-02 26955   0.140E+00    0.446E-01
DAV:  17    -0.448386759120E+03    0.14640E-03   -0.40669E-03 26775   0.995E-01    0.308E-01
DAV:  18    -0.448384932500E+03    0.18266E-02   -0.69868E-03 25905   0.106E+00    0.172E-01
DAV:  19    -0.448385193828E+03   -0.26133E-03   -0.48627E-03 26325   0.496E-01    0.999E-02
DAV:  20    -0.448385238984E+03   -0.45156E-04   -0.78677E-04 17775   0.201E-01    0.739E-02
DAV:  21    -0.448385252970E+03   -0.13985E-04   -0.17795E-04 13740   0.187E-01    0.525E-02
DAV:  22    -0.448385302568E+03   -0.49599E-04   -0.22001E-04 12795   0.192E-01    0.288E-02
DAV:  23    -0.448385342254E+03   -0.39686E-04   -0.22825E-04 12090   0.117E-01    0.193E-02
DAV:  24    -0.448385358042E+03   -0.15788E-04   -0.12480E-04 10515   0.901E-02    0.179E-02
DAV:  25    -0.448385367009E+03   -0.89672E-05   -0.52953E-05  9885   0.795E-02
   1 F= -.44838537E+03 E0= -.44838537E+03  d E =-.575814E-86  mag=    -0.0000
```

Transport needs the bands' slopes within a few kT of each edge, which a uniform mesh smooths over where a valley is narrow. So the levels were found on a 4×4×4 mesh. No band bends sharply enough near an edge to need a finer spacing there. The mesh has 36 distinct k-points. 66 valence and 8 conduction levels come within 1.2 eV of the edges, and BoltzTraP2 fitted each by a Fourier series that reaches 76 Å in real space.

These are the levels in eV that VASP returned at those k-points, beginning with the nearest to either edge. V1 is the highest valence level and C1 the lowest conduction level.

| k | V3 | V2 | V1 | C1 | C2 | C3 |
| --- | --- | --- | --- | --- | --- | --- |
| (0, 0, 0.5) | 2.6099 | 2.6616 | 2.6617 | 3.5601 | 3.5645 | 4.2664 |
| (0, 0, 0) | 2.6105 | 2.6611 | 2.6614 | 3.5352 | 3.5380 | 4.2718 |
| (0, 0, 0.25) | 2.6092 | 2.6612 | 2.6614 | 3.5487 | 3.5523 | 4.2691 |
| (0.25, 0.25, 0.25) | 2.6072 | 2.6586 | 2.6587 | 3.5364 | 3.5393 | 4.2701 |
| (0.5, 0.5, 0.5) | 2.6047 | 2.6554 | 2.6554 | 3.5372 | 3.5395 | 4.2686 |
| (0.25, 0.25, 0.5) | 2.6061 | 2.6586 | 2.6587 | 3.5484 | 3.5522 | 4.2673 |
| (0.25, 0.25, −0.25) | 2.6086 | 2.6583 | 2.6584 | 3.5596 | 3.5622 | 4.2678 |
| (0.25, 0, 0.5) | 2.6063 | 2.6580 | 2.6582 | 3.5585 | 3.5634 | 4.2652 |
| (0.25, 0.25, 0) | 2.6086 | 2.6581 | 2.6582 | 3.5492 | 3.5510 | 4.2705 |
| (0.25, 0, −0.25) | 2.6079 | 2.6576 | 2.6578 | 3.5584 | 3.5625 | 4.2696 |
| (0.25, 0, 0.25) | 2.6058 | 2.6568 | 2.6569 | 3.5486 | 3.5524 | 4.2676 |
| (0, 0.25, 0.5) | 2.6072 | 2.6561 | 2.6564 | 3.5606 | 3.5641 | 4.2680 |
| (0.25, 0, 0) | 2.6083 | 2.6562 | 2.6563 | 3.5482 | 3.5513 | 4.2719 |
| (0, 0.25, −0.25) | 2.6083 | 2.6558 | 2.6558 | 3.5619 | 3.5640 | 4.2668 |
| (0.5, 0.5, 0.25) | 2.6056 | 2.6551 | 2.6553 | 3.5490 | 3.5505 | 4.2685 |
| (0.5, 0.5, 0) | 2.6071 | 2.6547 | 2.6551 | 3.5596 | 3.5600 | 4.2686 |
| (0.5, 0, 0.5) | 2.6019 | 2.6549 | 2.6550 | 3.5574 | 3.5626 | 4.2641 |
| (0, 0.25, 0.25) | 2.6079 | 2.6541 | 2.6546 | 3.5499 | 3.5528 | 4.2708 |
| (0.5, 0.25, −0.25) | 2.6052 | 2.6545 | 2.6546 | 3.5582 | 3.5609 | 4.2663 |
| (0.5, 0.25, 0) | 2.6078 | 2.6542 | 2.6545 | 3.5586 | 3.5606 | 4.2704 |
| (0.5, 0.25, 0.5) | 2.6027 | 2.6543 | 2.6544 | 3.5485 | 3.5521 | 4.2664 |
| (0, 0.25, 0) | 2.6088 | 2.6542 | 2.6543 | 3.5512 | 3.5527 | 4.2697 |
| (0.5, 0.25, 0.25) | 2.6054 | 2.6537 | 2.6538 | 3.5487 | 3.5516 | 4.2704 |
| (0.5, 0, 0.25) | 2.6045 | 2.6530 | 2.6530 | 3.5581 | 3.5625 | 4.2682 |
| (0.25, 0.5, −0.25) | 2.6065 | 2.6528 | 2.6529 | 3.5606 | 3.5620 | 4.2693 |
| (0.25, 0.5, 0) | 2.6067 | 2.6524 | 2.6526 | 3.5617 | 3.5619 | 4.2681 |
| (0.25, −0.25, 0.25) | 2.6045 | 2.6523 | 2.6524 | 3.5610 | 3.5632 | 4.2654 |
| (0.25, 0.5, 0.25) | 2.6052 | 2.6516 | 2.6517 | 3.5515 | 3.5527 | 4.2679 |
| (0.25, −0.25, 0.5) | 2.6043 | 2.6514 | 2.6517 | 3.5606 | 3.5638 | 4.2670 |
| (0.25, 0.5, 0.5) | 2.6046 | 2.6513 | 2.6515 | 3.5505 | 3.5528 | 4.2691 |
| (0.5, 0, 0) | 2.6069 | 2.6510 | 2.6510 | 3.5602 | 3.5639 | 4.2720 |
| (0.25, −0.25, 0) | 2.6075 | 2.6504 | 2.6505 | 3.5609 | 3.5625 | 4.2695 |
| (0, 0.5, 0) | 2.6066 | 2.6501 | 2.6501 | 3.5641 | 3.5641 | 4.2676 |
| (0.25, −0.25, −0.25) | 2.6060 | 2.6494 | 2.6496 | 3.5619 | 3.5648 | 4.2711 |
| (0, 0.5, 0.25) | 2.6068 | 2.6490 | 2.6491 | 3.5631 | 3.5642 | 4.2686 |
| (0, 0.5, 0.5) | 2.6050 | 2.6475 | 2.6478 | 3.5637 | 3.5660 | 4.2696 |

BoltzTraP2 returned 2.6617 eV for the valence band's top and 3.5352 eV for the conduction band's bottom. Their difference is a gap of 0.874 eV, against 0.826 eV in the run that relaxed the cell, which had rVV10 and other settings, and no Hubbard term. The gap is left as it is, with no hybrid's correction.

A series can swing between its points, so 32 further k-points beside the edges were calculated and kept out of the fit:

| k | V1 calculated | V1 fitted | C1 calculated | C1 fitted |
| --- | --- | --- | --- | --- |
| (0.007, −0.018, −0.011) | 2.6613 | 2.6613 | 3.5354 | 3.5354 |
| (−0.039, −0.013, 0.028) | 2.6613 | 2.6613 | 3.5361 | 3.5362 |
| (−0.024, 0.048, −0.071) | 2.6606 | 2.6606 | 3.5385 | 3.5386 |
| (−0.102, 0.088, 0.057) | 2.6579 | 2.6579 | 3.5430 | 3.5432 |
| (0.007, −0.018, 0.239) | 2.6612 | 2.6613 | 3.5485 | 3.5485 |
| (−0.039, −0.013, 0.278) | 2.6614 | 2.6615 | 3.5526 | 3.5526 |
| (−0.024, 0.048, 0.179) | 2.6610 | 2.6609 | 3.5428 | 3.5431 |
| (−0.102, 0.088, 0.307) | 2.6593 | 2.6591 | 3.5555 | 3.5555 |
| (0.007, −0.018, 0.489) | 2.6616 | 2.6617 | 3.5601 | 3.5601 |
| (−0.039, −0.013, −0.472) | 2.6616 | 2.6616 | 3.5595 | 3.5594 |
| (−0.024, 0.048, 0.429) | 2.6615 | 2.6614 | 3.5587 | 3.5587 |
| (−0.102, 0.088, −0.443) | 2.6594 | 2.6594 | 3.5607 | 3.5607 |
| (0.257, −0.018, −0.011) | 2.6555 | 2.6556 | 3.5499 | 3.5499 |
| (0.211, −0.013, 0.028) | 2.6571 | 2.6571 | 3.5449 | 3.5451 |
| (0.226, 0.048, −0.071) | 2.6587 | 2.6585 | 3.5484 | 3.5485 |
| (0.148, 0.088, 0.057) | 2.6606 | 2.6604 | 3.5370 | 3.5374 |
| (0.257, −0.018, 0.239) | 2.6562 | 2.6563 | 3.5498 | 3.5498 |
| (0.211, −0.013, 0.278) | 2.6577 | 2.6578 | 3.5499 | 3.5498 |
| (0.226, 0.048, 0.179) | 2.6584 | 2.6583 | 3.5417 | 3.5420 |
| (0.148, 0.088, 0.307) | 2.6606 | 2.6606 | 3.5445 | 3.5446 |
| (0.257, 0.232, 0.239) | 2.6589 | 2.6589 | 3.5363 | 3.5364 |
| (0.211, 0.237, 0.278) | 2.6590 | 2.6590 | 3.5372 | 3.5373 |
| (0.226, 0.298, 0.179) | 2.6572 | 2.6572 | 3.5400 | 3.5401 |
| (0.148, 0.338, 0.307) | 2.6546 | 2.6546 | 3.5448 | 3.5450 |
| (0.257, 0.232, 0.489) | 2.6589 | 2.6589 | 3.5480 | 3.5480 |
| (0.211, 0.237, −0.472) | 2.6591 | 2.6591 | 3.5524 | 3.5523 |
| (0.226, 0.298, 0.429) | 2.6577 | 2.6576 | 3.5437 | 3.5439 |
| (0.148, 0.338, −0.443) | 2.6558 | 2.6557 | 3.5566 | 3.5567 |
| (−0.493, 0.482, 0.489) | 2.6554 | 2.6554 | 3.5373 | 3.5373 |
| (0.461, 0.487, −0.472) | 2.6554 | 2.6553 | 3.5380 | 3.5381 |
| (0.476, −0.452, 0.429) | 2.6550 | 2.6550 | 3.5399 | 3.5399 |
| (0.398, −0.412, −0.443) | 2.6531 | 2.6531 | 3.5444 | 3.5445 |

Over all the bands, weighted by how near each level is to its edge, the root mean square miss is 0.1 meV. The series doesn't overshoot the calculated edges.

### Valleys and band edges

A valley is a minimum of a band's distance from the gap. Minima with a barrier of under 15 meV between them count as one valley, which is placed at a point of symmetry if it holds one, and its depth is that of its lowest point. These lie within 0.3 eV of their edge. Copies are those that symmetry makes, less any that are joined in that way, and more copies or bands hold more carriers at the same energy. Each band here holds one electron to a cell, since the two spins are counted apart.

| Carriers | k | Depth (eV) | Copies | Bands |
| --- | --- | --- | --- | --- |
| holes | (0, 0, 0.5) | 0.000 | 1 | 2 |
| holes | (0, 0, 0) | 0.051 | 1 | 2 |
| holes | (0, 0.5, 0.5) | 0.087 | 1 | 1 |
| holes | (0, 0.5, 0) | 0.088 | 1 | 1 |
| holes | (0.5, 0, 0) | 0.200 | 1 | 2 |
| holes | (0.5, 0, 0) | 0.245 | 1 | 2 |
| electrons | (0, 0, 0) | 0.000 | 1 | 2 |

The highest valence band is 0.01 eV wide among the calculated points, and the lowest conduction band 0.03 eV.

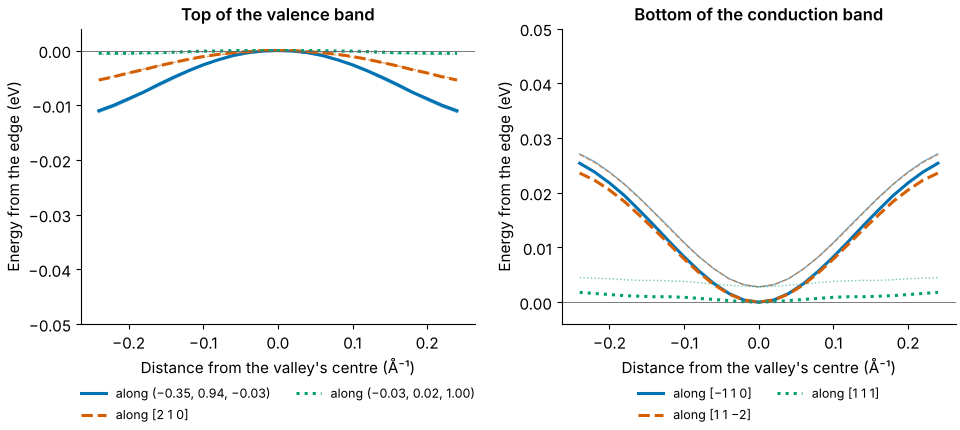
The interpolated bands of Al3Co2Cu9B2P2Cl36 (F2) near each edge, in r²SCAN+U, along the three principal axes of that side's conductivity. Thick lines are the band at the edge, and thin ones any of the next three that come into view. The two panels have their own scales.

The band at the holes' edge, in eV from that edge, through k = (0, 0, 0.5):

| Distance (Å⁻¹) | Along (−0.35, 0.94, −0.03) | Along [2 1 0] | Along (−0.03, 0.02, 1.00) |
| --- | --- | --- | --- |
| −0.24 | −0.0110 | −0.0054 | −0.0005 |
| −0.22 | −0.0100 | −0.0048 | −0.0005 |
| −0.20 | −0.0088 | −0.0041 | −0.0005 |
| −0.18 | −0.0076 | −0.0035 | −0.0004 |
| −0.16 | −0.0062 | −0.0028 | −0.0004 |
| −0.14 | −0.0049 | −0.0022 | −0.0003 |
| −0.12 | −0.0037 | −0.0016 | −0.0002 |
| −0.10 | −0.0026 | −0.0011 | −0.0001 |
| −0.08 | −0.0017 | −0.0007 | −0.0001 |
| −0.06 | −0.0009 | −0.0004 | 0.0000 |
| −0.04 | −0.0004 | −0.0002 | 0.0000 |
| −0.02 | −0.0001 | 0.0000 | 0.0000 |
| 0.00 | 0.0000 | 0.0000 | 0.0000 |
| 0.02 | −0.0001 | 0.0000 | 0.0000 |
| 0.04 | −0.0004 | −0.0002 | 0.0000 |
| 0.06 | −0.0009 | −0.0004 | 0.0000 |
| 0.08 | −0.0017 | −0.0007 | −0.0001 |
| 0.10 | −0.0026 | −0.0011 | −0.0001 |
| 0.12 | −0.0037 | −0.0016 | −0.0002 |
| 0.14 | −0.0049 | −0.0022 | −0.0003 |
| 0.16 | −0.0062 | −0.0028 | −0.0004 |
| 0.18 | −0.0076 | −0.0035 | −0.0004 |
| 0.20 | −0.0088 | −0.0041 | −0.0005 |
| 0.22 | −0.0100 | −0.0048 | −0.0005 |
| 0.24 | −0.0110 | −0.0054 | −0.0005 |

Its rise is its mean move away from the gap at ±0.04 Å⁻¹, and a parabola has m/mₑ = 3.81 eV Å² × k² over that rise. These masses are the fitted series' at this one point, and the next section's average over all the warm carriers.

| Along | Rise (meV) | Mass (mₑ) |
| --- | --- | --- |
| (−0.35, 0.94, −0.03) | 0.40 | 15 |
| [2 1 0] | 0.20 | flat |
| (−0.03, 0.02, 1.00) | 0.00 | flat |

The band at the electrons' edge, in eV from that edge, through k = (0, 0, 0):

| Distance (Å⁻¹) | Along [−1 1 0] | Along [1 1 −2] | Along [1 1 1] |
| --- | --- | --- | --- |
| −0.24 | 0.0254 | 0.0236 | 0.0018 |
| −0.22 | 0.0238 | 0.0223 | 0.0016 |
| −0.20 | 0.0218 | 0.0205 | 0.0014 |
| −0.18 | 0.0195 | 0.0184 | 0.0012 |
| −0.16 | 0.0168 | 0.0159 | 0.0011 |
| −0.14 | 0.0140 | 0.0133 | 0.0010 |
| −0.12 | 0.0111 | 0.0106 | 0.0010 |
| −0.10 | 0.0083 | 0.0079 | 0.0009 |
| −0.08 | 0.0057 | 0.0054 | 0.0007 |
| −0.06 | 0.0034 | 0.0032 | 0.0005 |
| −0.04 | 0.0016 | 0.0015 | 0.0003 |
| −0.02 | 0.0004 | 0.0004 | 0.0001 |
| 0.00 | 0.0000 | 0.0000 | 0.0000 |
| 0.02 | 0.0004 | 0.0004 | 0.0001 |
| 0.04 | 0.0016 | 0.0015 | 0.0003 |
| 0.06 | 0.0034 | 0.0032 | 0.0005 |
| 0.08 | 0.0057 | 0.0054 | 0.0007 |
| 0.10 | 0.0083 | 0.0079 | 0.0009 |
| 0.12 | 0.0111 | 0.0106 | 0.0010 |
| 0.14 | 0.0140 | 0.0133 | 0.0010 |
| 0.16 | 0.0168 | 0.0159 | 0.0011 |
| 0.18 | 0.0195 | 0.0184 | 0.0012 |
| 0.20 | 0.0218 | 0.0205 | 0.0014 |
| 0.22 | 0.0238 | 0.0223 | 0.0016 |
| 0.24 | 0.0254 | 0.0236 | 0.0018 |

Its rises and masses are found in the same way.

| Along | Rise (meV) | Mass (mₑ) |
| --- | --- | --- |
| [−1 1 0] | 1.60 | 3.8 |
| [1 1 −2] | 1.50 | 4.1 |
| [1 1 1] | 0.30 | 20 |

### Effective masses

The mass that counts for conduction averages over every valley and band that the carriers occupy. With one time τ between collisions, σ = ne²τ/m, so the calculated σ/τ and n give the tensor 1/m without any knowledge of τ.

For holes at 300 K, BoltzTraP2 returned these densities and conductivities, with σ/τ in 10¹⁶ S/(m s):

| Fermi level into the band (eV) | Holes per cm³ | xx | xy | xz | yy | yz | zz |
| --- | --- | --- | --- | --- | --- | --- | --- |
| −0.300 | 1.33×10¹⁶ | 0.0001 | −0.0001 | 0.0000 | 0.0002 | 0.0000 | 0.0000 |
| −0.280 | 2.88×10¹⁶ | 0.0002 | −0.0001 | 0.0000 | 0.0004 | 0.0000 | 0.0000 |
| −0.260 | 6.23×10¹⁶ | 0.0003 | −0.0003 | 0.0000 | 0.0010 | 0.0000 | 0.0001 |
| −0.240 | 1.35×10¹⁷ | 0.0008 | −0.0006 | 0.0000 | 0.0021 | 0.0000 | 0.0001 |
| −0.220 | 2.93×10¹⁷ | 0.0016 | −0.0012 | 0.0001 | 0.0045 | −0.0001 | 0.0003 |
| −0.200 | 6.35×10¹⁷ | 0.0035 | −0.0027 | 0.0001 | 0.0097 | −0.0002 | 0.0006 |
| −0.180 | 1.38×10¹⁸ | 0.0077 | −0.0058 | 0.0003 | 0.0210 | −0.0005 | 0.0012 |
| −0.160 | 2.98×10¹⁸ | 0.0166 | −0.0125 | 0.0006 | 0.0455 | −0.0011 | 0.0027 |
| −0.140 | 6.45×10¹⁸ | 0.0359 | −0.0271 | 0.0013 | 0.0983 | −0.0023 | 0.0058 |
| −0.120 | 1.39×10¹⁹ | 0.0773 | −0.0582 | 0.0027 | 0.2114 | −0.0049 | 0.0125 |
| −0.100 | 3.00×10¹⁹ | 0.1649 | −0.1239 | 0.0059 | 0.4507 | −0.0105 | 0.0267 |
| −0.080 | 6.39×10¹⁹ | 0.3454 | −0.2586 | 0.0124 | 0.9432 | −0.0218 | 0.0566 |

Between those rows, the 1.0×10¹⁷ holes per cm³ of a net doping of 10¹⁷ have this σ/τ, in the same unit:

```
    0.000559    -0.000422     0.000020
   -0.000422     0.001529    -0.000036
    0.000020    -0.000036     0.000090
```

Dividing by ne²/mₑ = 0.2818, also in that unit, gives 1/m in 1/mₑ:

```
    0.00198    -0.00150     0.00007
   -0.00150     0.00543    -0.00013
    0.00007    -0.00013     0.00032
```

Its principal masses are over 30 along (−0.35, 0.94, −0.03), over 30 along [2 1 0] and over 30 along (−0.03, 0.02, 1.00). The conductivity mass of grains side by side is their harmonic mean, 388 mₑ, which says only that the band is flat and its carriers are localised. The Fermi level lies 0.248 eV from the edge, inside the gap, where one parabolic band of free electrons would hold 1.73×10¹⁵ per cm³. The density-of-states mass is therefore (1.00×10¹⁷/1.73×10¹⁵)^(2/3) = 15.0 mₑ.

With four different tenths of the k-points left out of the fit, though never the two at the edges, the conductivity mass is 386.8, 391.2, 387.8 and 392.9. Its largest change, 4.8 mₑ, is taken as the error from the sampling.

For electrons at 300 K, BoltzTraP2 returned these densities and conductivities, with σ/τ in 10¹⁶ S/(m s):

| Fermi level into the band (eV) | Electrons per cm³ | xx | xy | xz | yy | yz | zz |
| --- | --- | --- | --- | --- | --- | --- | --- |
| −0.284 | 1.28×10¹⁶ | 0.0004 | −0.0004 | −0.0002 | 0.0007 | −0.0001 | 0.0007 |
| −0.264 | 2.78×10¹⁶ | 0.0008 | −0.0008 | −0.0005 | 0.0015 | −0.0003 | 0.0015 |
| −0.244 | 6.02×10¹⁶ | 0.0017 | −0.0017 | −0.0010 | 0.0032 | −0.0006 | 0.0032 |
| −0.224 | 1.31×10¹⁷ | 0.0036 | −0.0038 | −0.0021 | 0.0069 | −0.0013 | 0.0068 |
| −0.204 | 2.83×10¹⁷ | 0.0078 | −0.0082 | −0.0046 | 0.0149 | −0.0028 | 0.0148 |
| −0.184 | 6.13×10¹⁷ | 0.0169 | −0.0178 | −0.0100 | 0.0323 | −0.0061 | 0.0321 |
| −0.164 | 1.33×10¹⁸ | 0.0365 | −0.0385 | −0.0216 | 0.0699 | −0.0132 | 0.0695 |
| −0.144 | 2.88×10¹⁸ | 0.0790 | −0.0833 | −0.0467 | 0.1511 | −0.0285 | 0.1503 |
| −0.124 | 6.22×10¹⁸ | 0.1704 | −0.1798 | −0.1007 | 0.3260 | −0.0615 | 0.3241 |
| −0.104 | 1.34×10¹⁹ | 0.3654 | −0.3855 | −0.2160 | 0.6990 | −0.1319 | 0.6949 |
| −0.084 | 2.88×10¹⁹ | 0.7743 | −0.8166 | −0.4575 | 1.4805 | −0.2789 | 1.4712 |
| −0.064 | 6.10×10¹⁹ | 1.5992 | −1.6859 | −0.9439 | 3.0553 | −0.5737 | 3.0334 |

Between those rows, the 1.0×10¹⁷ electrons per cm³ of a net doping of 10¹⁷ have this σ/τ, in the same unit:

```
    0.002752    -0.002903    -0.001627
   -0.002903     0.005265    -0.000995
   -0.001627    -0.000995     0.005236
```

Dividing by ne²/mₑ = 0.2818, also in that unit, gives 1/m in 1/mₑ:

```
    0.00976    -0.01030    -0.00577
   -0.01030     0.01868    -0.00353
   -0.00577    -0.00353     0.01858
```

Its principal masses are over 30 along [−1 1 0], over 30 along [−1 −1 2] and over 30 along [1 1 1]. The conductivity mass of grains side by side is their harmonic mean, 63.8 mₑ, which says only that the band is flat and its carriers are localised. The Fermi level lies 0.230 eV from the edge, inside the gap, where one parabolic band of free electrons would hold 3.38×10¹⁵ per cm³. The density-of-states mass is therefore (1.00×10¹⁷/3.38×10¹⁵)^(2/3) = 9.56 mₑ.

With four different tenths of the k-points left out of the fit, though never the two at the edges, the conductivity mass is 63.87, 63.84, 63.59 and 63.83. Its largest change, 0.19 mₑ, is taken as the error from the sampling. BoltzTraP2's four fits and sums, for both carriers, took 16 s on 4 CPUs (AMD EPYC).

Hotter carriers reach further from the edge, where a band is no longer a parabola and other valleys begin:

| Carriers | T (K) | Lightest | Middle | Heaviest | Conductivity mass | Density-of-states mass |
| --- | --- | --- | --- | --- | --- | --- |
| holes | 300 | over 30 | over 30 | over 30 | over 30 | 15.0 |
| holes | 600 | over 30 | over 30 | over 30 | over 30 | 9.99 |
| holes | 900 | over 30 | over 30 | over 30 | over 30 | 7.97 |
| electrons | 300 | over 30 | over 30 | over 30 | over 30 | 9.56 |
| electrons | 600 | over 30 | over 30 | over 30 | over 30 | 6.12 |
| electrons | 900 | over 30 | over 30 | over 30 | over 30 | 4.44 |

### Polarons

A carrier in a polar crystal polarises the ions round it, and drags that cloud along. The coupling comes from the gap between the electronic permittivity ε∞ and the static one ε₀, which were calculated with the infrared response:

```
    3.021    -0.010    -0.010
   -0.010     2.988    -0.042
   -0.010    -0.042     3.030
```

```
    5.713    -0.065    -0.070
   -0.065     5.293    -0.122
   -0.070    -0.122     4.625
```

For long waves along x, y and z the longitudinal modes are the zeros of ε(ω), and each contributes a part of 1/ε∞ − 1/ε₀, here divided by three for the mean over the directions. The strongest are:

| Wave along | Energy (meV) | Frequency (THz) | Part of 1/ε∞ − 1/ε₀ |
| --- | --- | --- | --- |
| y | 6.0 | 1.44 | 0.0040 |
| x | 13.3 | 3.23 | 0.0034 |
| y | 61.5 | 14.88 | 0.0030 |
| x | 81.1 | 19.61 | 0.0030 |
| x | 58.3 | 14.09 | 0.0027 |
| z | 61.2 | 14.79 | 0.0027 |
| x | 63.4 | 15.34 | 0.0024 |
| x | 3.5 | 0.84 | 0.0022 |
| y | 7.6 | 1.85 | 0.0020 |
| z | 66.8 | 16.15 | 0.0019 |
| y | 3.5 | 0.84 | 0.0018 |
| z | 69.7 | 16.85 | 0.0018 |
| y | 5.4 | 1.31 | 0.0017 |
| x | 8.3 | 2.00 | 0.0017 |
| x | 8.1 | 1.96 | 0.0017 |
| z | 31.5 | 7.62 | 0.0016 |
| z | 36.7 | 8.87 | 0.0015 |
| z | 43.2 | 10.45 | 0.0015 |
| x | 9.7 | 2.36 | 0.0014 |
| z | 80.3 | 19.42 | 0.0014 |
| z | 10.1 | 2.44 | 0.0013 |
| x | 37.9 | 9.16 | 0.0013 |
| y | 21.0 | 5.07 | 0.0012 |
| y | 95.8 | 23.15 | 0.0012 |
| y | 40.5 | 9.80 | 0.0012 |
| x | 69.6 | 16.82 | 0.0012 |
| x | 24.2 | 5.86 | 0.0011 |
| x | 10.1 | 2.45 | 0.0011 |
| x | 9.3 | 2.25 | 0.0011 |
| y | 8.9 | 2.15 | 0.0010 |

All of them add up to 0.1385. They are replaced by the one phonon that a slow carrier would absorb as often, which is 15.9 meV at 300 K.

The holes and the electrons have a mass over 30, so they are localised already, and the models of a polaron and a hydrogen-like dopant don't apply to them.

### The undoped crystal

A band holds carriers as N = 2(m kT/2πħ²)^(3/2) levels at its edge would, with m the density-of-states mass above. Heat then excites nᵢ = √(N_c N_v) exp(−E_g/2kT) of each kind. The gap is 0.874 eV, as these bands have it, and is kept at its value for atoms at rest.

| T (K) | N_c (per cm³) | N_v (per cm³) | E_g/2kT | nᵢ (per cm³) | Fermi level above the valence top (eV) |
| --- | --- | --- | --- | --- | --- |
| 300 | 7.42×10²⁰ | 1.45×10²¹ | 16.89 | 4.78×10¹³ | 0.445 |
| 600 | 1.08×10²¹ | 2.24×10²¹ | 8.45 | 3.33×10¹⁷ | 0.456 |
| 900 | 1.22×10²¹ | 2.94×10²¹ | 5.63 | 6.78×10¹⁸ | 0.471 |

### Limits

A mass's error bar is its largest change when a tenth of the k-points is left out of the fit. That covers the sampling alone, and not the functional or the model. Any open shell's filling is the one in which the run settled, and wasn't compared with others. No Boltzmann mobility is given. Moments that heat has disordered would scatter the carriers and change their bands, which this calculation leaves out. Whether the crystal can be doped is a question for its defects.

## The gap against temperature of Al3Co2Cu9B2P2Cl36 in polymorph F2

Structure: F2-1 (P1), 54 atoms; these results are for that ordering alone
Spins: collinear, with opposed sublattices (Co↑, Co↓), held fully ordered at every temperature; U − J: Co 2.7 eV, from the calculation of the Hubbard U

Atoms move even at 0 K, and that moves the band edges. The shift is found here by freezing the motion. In a supercell every phonon is given its root mean square amplitude at a temperature, with a random sign, and DFT gives the levels of that one arrangement. Each pattern of signs is calculated forward and reversed, which cancels every term that is odd in the displacements, and several patterns show how much is left of the cross terms between modes. The same signs serve at every temperature. Freezing the atoms is sound between levels that lie far more than a phonon's energy apart, and is rough for closer ones.

The levels are from VASP with r²SCAN+rVV10+U at a cutoff of 500 eV. The density is summed at the one wave vector (¼, ¼, ¼) of the supercell, which can split degenerate levels a little, and the wave vectors of the band edges are added with no weight. The weighted point alone sets the Fermi level, so the occupations that VASP prints at the others mean nothing, and the edges are found by counting bands. Only differences from the same supercell at rest are used. A single edge's shift is measured from the cell's mean electrostatic potential, and only the gap's is free of that reference.

### The magnetic state

The crystal's own cell was first run in r²SCAN+rVV10+U with its moment free, at 600 eV and on a 3×3×3 mesh. VASP's last line, and its levels at the edges, were:

```
   1 F= -.43553962E+03 E0= -.43553962E+03  d E =-.138543E-71  mag=    -0.0000
 spin component 2
 k-point     6 :       0.0000    0.0000    0.3333
  band No.  band energies     occupation
    204       2.5784      1.00000
    205       2.6316      1.00000
    206       3.5478      0.00000
    207       4.4423      0.00000
 spin component 2
 k-point     1 :       0.0000    0.0000    0.0000
  band No.  band energies     occupation
    204       2.5815      1.00000
    205       2.6313      1.00000
    206       3.5272      0.00000
    207       4.4324      0.00000
```

The moments within the atoms' spheres, in μB, are +2.57 on Co and −2.56 on Co, and the gap is 0.896 eV. Every supercell is held at this cell's net moment, 0 μB for each cell in it, and takes these edges' wave vectors. The supercells' energies can't be compared with this one, as their cutoff and wave vectors differ.

### The supercells and their phonons

A displaced supercell samples only the phonons whose waves fit it, so it should be wide in every direction. Among the multiples of the cell of its size, the roundest was taken. There is no smaller one to check it against.

| Supercell | Atoms | Rows, in the cell's vectors | Lengths (Å) | Volume (Å³) |
| --- | --- | --- | --- | --- |
| Main | 54 | 1 0 0; 0 1 0; 0 0 1 | 11.38, 11.56, 11.81 | 1255 |

The phonons come from PET-MAD, a potential learned from r²SCAN, which is the one meant here unless another is named, by displacements of 0.02 Å at DFT's lattice. Relaxed in it, the atoms moved by up to 0.85 Å, to another structure, so its curvatures were taken at DFT's own positions, where its forces reach 1.08 eV/Å. The main supercell has 159 modes besides the translations, of which 3 lie under 0.25 THz or are imaginary and are given no amplitude. Their frequencies in THz are:

```
1.53i 1.16i 0.57i 0.44 0.75 0.87 0.90 1.01 1.07 1.14 1.21 1.24 1.28 1.30 1.37 1.43
1.45 1.47 1.52 1.53 1.63 1.65 1.68 1.70 1.74 1.76 1.80 1.82 1.88 1.89 1.92 1.96
1.98 2.02 2.04 2.08 2.10 2.15 2.20 2.27 2.29 2.34 2.36 2.38 2.42 2.47 2.48 2.50
2.53 2.58 2.59 2.63 2.65 2.73 2.73 2.84 2.92 3.00 3.06 3.13 3.18 3.24 3.29 3.40
3.51 3.61 3.67 3.85 3.92 3.98 4.04 4.16 4.33 4.41 4.47 4.65 4.73 4.78 4.82 4.94
4.98 5.06 5.15 5.18 5.20 5.30 5.40 5.59 5.62 5.71 5.83 5.91 5.97 6.00 6.21 6.28
6.35 6.38 6.46 6.54 6.66 6.86 6.95 7.05 7.07 7.10 7.22 7.23 7.24 7.28 7.31 7.34
7.37 7.51 7.59 7.63 7.74 7.99 8.07 8.11 8.18 8.20 8.32 8.49 8.60 8.69 8.87 8.93
9.05 9.12 9.19 10.09 10.16 10.25 10.27 11.49 11.89 12.94 13.27 13.74 13.90 13.95 14.25 14.35
14.41 14.56 14.78 14.93 15.13 15.82 16.09 16.98 19.25 19.42 19.53 19.58 21.34 23.11 24.69
```

A mode of angular frequency ω has the mean square amplitude σ² = (ħ/2ω) coth(ħω/2kT), in coordinates weighted by the square root of the mass. Summed over the modes, that gives each element's root mean square displacement along one axis, in pm:

| T (K) | B | Al | P | Cl | Co | Cu |
| --- | --- | --- | --- | --- | --- | --- |
| 0 | 6.5 | 5.5 | 5.3 | 6.3 | 5.2 | 6.2 |
| 75 | 7.8 | 6.8 | 7.4 | 8.7 | 9.2 | 10.1 |
| 150 | 9.5 | 8.7 | 9.8 | 11.6 | 12.6 | 13.9 |
| 300 | 12.6 | 11.8 | 13.5 | 16.1 | 17.7 | 19.5 |
| 600 | 17.3 | 16.5 | 18.9 | 22.7 | 24.9 | 27.5 |

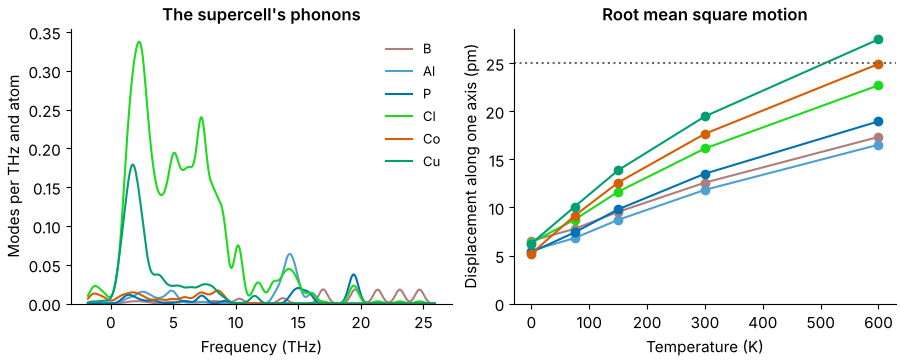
The phonons from which the supercell of 54 atoms is displaced, divided among the elements by their shares of each mode's kinetic energy (left), and each element's harmonic motion (right). Temperatures at which any element passes the dotted line aren't used.

Harmonic motion is taken as a guide only up to 25 pm, and the supercells are displaced as at 0, 150 and 300 K.

### The main supercell, of 54 atoms

At rest its 410 electrons fill 205 and 205 bands in the two spins. VASP's settings, its cycles and its levels round the gap were:

```
ENCUT = 500
EDIFF = 1.62e-05
NBANDS = 254
ISMEAR = 0
SIGMA = 0.02
ISPIN = 2
NUPDOWN = 0
LDAU = True
LDAUL = -1 -1 -1 -1 2 -1
LDAUU = 0.0 0.0 0.0 0.0 2.7 0.0
METAGGA = R2SCAN
LUSE_VDW = True
BPARAM = 11.95
CPARAM = 0.0093
ISYM = -1
```

```
       N       E                     dE             d eps       ncg     rms          rms(c)
DAV:   1     0.360114348654E+04    0.36011E+04   -0.18273E+05  4515   0.157E+03
DAV:   2     0.883471905357E+02   -0.35128E+04   -0.32969E+04  4875   0.517E+02
DAV:   3    -0.511913060307E+03   -0.60026E+03   -0.58876E+03  5850   0.229E+02
DAV:   4    -0.552909855924E+03   -0.40997E+02   -0.40103E+02  5235   0.649E+01
DAV:   5    -0.556934308028E+03   -0.40245E+01   -0.39651E+01  5595   0.201E+01
DAV:   6    -0.557381038813E+03   -0.44673E+00   -0.43714E+00  4230   0.573E+00    0.482E+01
DAV:   7    -0.440168009509E+03    0.11721E+03   -0.20876E+02  5790   0.157E+02    0.610E+01
DAV:   8    -0.433787148569E+03    0.63809E+01   -0.90331E+01  5670   0.144E+02    0.306E+01
DAV:   9    -0.434378649753E+03   -0.59150E+00   -0.54614E+00  5835   0.191E+01    0.249E+01
DAV:  10    -0.435088702952E+03   -0.71005E+00   -0.16849E+01  5400   0.569E+01    0.106E+01
DAV:  11    -0.435392572086E+03   -0.30387E+00   -0.57944E+00  5355   0.141E+01    0.783E+00
DAV:  12    -0.435189146239E+03    0.20343E+00   -0.18991E+00  5550   0.109E+01    0.371E+00
DAV:  13    -0.435362661871E+03   -0.17352E+00   -0.80378E-01  5655   0.663E+00    0.192E+00
DAV:  14    -0.435385125255E+03   -0.22463E-01   -0.96786E-02  5640   0.431E+00    0.122E+00
DAV:  15    -0.435359008887E+03    0.26116E-01   -0.53472E-02  5925   0.305E+00    0.662E-01
DAV:  16    -0.435363330522E+03   -0.43216E-02   -0.25232E-02  5835   0.162E+00    0.492E-01
DAV:  17    -0.435363408657E+03   -0.78135E-04   -0.40781E-03  5805   0.113E+00    0.317E-01
DAV:  18    -0.435361695735E+03    0.17129E-02   -0.56898E-03  5580   0.102E+00    0.155E-01
DAV:  19    -0.435361656433E+03    0.39301E-04   -0.41868E-03  5610   0.514E-01    0.101E-01
DAV:  20    -0.435361754239E+03   -0.97806E-04   -0.13176E-03  5670   0.224E-01    0.727E-02
DAV:  21    -0.435361774953E+03   -0.20713E-04   -0.14647E-04  4725   0.160E-01    0.554E-02
DAV:  22    -0.435361849358E+03   -0.74405E-04   -0.19632E-04  5025   0.182E-01    0.291E-02
DAV:  23    -0.435361877443E+03   -0.28085E-04   -0.79940E-05  3360   0.702E-02    0.233E-02
DAV:  24    -0.435361882435E+03   -0.49927E-05   -0.13648E-05  2460   0.552E-02
   1 F= -.43536188E+03 E0= -.43536188E+03  d E =-.891736-135  mag=    -0.0000
```

```
 spin component 1
 k-point     2 :       0.0000    0.0000    0.3333
  band No.  band energies     occupation
    200       2.3291      1.00000
    201       2.3765      1.00000
    202       2.4337      1.00000
    203       2.5540      1.00000
    204       2.5980      1.00000
    205       2.6502      1.00000
    206       3.5472      0.00000
    207       4.2596      0.00000
    208       4.3800      0.00000
    209       4.5833      0.00000
    210       4.9437      0.00000
    211       4.9532      0.00000
 spin component 2
 k-point     3 :       0.0000    0.0000    0.0000
  band No.  band energies     occupation
    200       2.3106      1.00000
    201       2.3879      1.00000
    202       2.4380      1.00000
    203       2.5539      1.00000
    204       2.5991      1.00000
    205       2.6500      1.00000
    206       3.5223      0.00000
    207       4.4364      0.00000
    208       4.5931      0.00000
    209       4.6669      0.00000
    210       4.9472      0.00000
    211       4.9503      0.00000
```

In the supercell's zone the valence edge lies at (0, 0, 0.333) in spin 1 (the other spin's is within 10 meV), and the conduction edge at Γ in spin 2 (the other spin's is within 10 meV). The gap at rest is 3.5223 − 2.6502 = 0.8721 eV, the energy is −435.3619 eV, and the root mean square force 0.045 eV/Å.

Vibrations mix levels that are closer than a phonon's energy, which here reaches 102 meV. So each edge is followed as the mean of a group of levels, cut off at the widest spacing that starts within 100 meV of the edge and ends beyond 35 meV. That is the mean of 3 levels within 0.096 eV for the valence edge, at 2.6007 eV, and one level for the conduction edge, at 3.5223 eV. Their separation at rest is 0.9216 eV, and its change is taken as the gap's shift.

#### Main supercell at 0 K

Pattern 1, forward: 32 cycles, energy −434.3214 eV, root mean square force 0.443 eV/Å.

```
 spin component 1
 k-point     2 :       0.0000    0.0000    0.3333
  band No.  band energies     occupation
    200       2.3882      1.00000
    201       2.4723      1.00000
    202       2.4971      1.00000
    203       2.5360      1.00000
    204       2.6350      1.00000
    205       2.6859      1.00000
    206       3.7281      0.00000
    207       4.2554      0.00000
    208       4.3417      0.00000
    209       4.5275      0.00000
    210       4.8446      0.00000
    211       4.9169      0.00000
 spin component 2
 k-point     3 :       0.0000    0.0000    0.0000
  band No.  band energies     occupation
    200       2.3716      1.00000
    201       2.4855      1.00000
    202       2.4981      1.00000
    203       2.5352      1.00000
    204       2.6471      1.00000
    205       2.6767      1.00000
    206       3.6967      0.00000
    207       4.1766      0.00000
    208       4.4061      0.00000
    209       4.5489      0.00000
    210       4.8540      0.00000
    211       4.9304      0.00000
```

Pattern 1, reversed: 21 cycles, energy −434.2318 eV, root mean square force 0.490 eV/Å.

```
 spin component 1
 k-point     2 :       0.0000    0.0000    0.3333
  band No.  band energies     occupation
    200       2.2801      1.00000
    201       2.3243      1.00000
    202       2.3677      1.00000
    203       2.5187      1.00000
    204       2.5618      1.00000
    205       2.6222      1.00000
    206       3.2864      0.00000
    207       4.1980      0.00000
    208       4.3915      0.00000
    209       4.5867      0.00000
    210       4.6279      0.00000
    211       4.9983      0.00000
 spin component 2
 k-point     3 :       0.0000    0.0000    0.0000
  band No.  band energies     occupation
    200       2.2997      1.00000
    201       2.3219      1.00000
    202       2.3831      1.00000
    203       2.5167      1.00000
    204       2.5624      1.00000
    205       2.6233      1.00000
    206       3.2670      0.00000
    207       4.5919      0.00000
    208       4.6290      0.00000
    209       4.6973      0.00000
    210       4.7651      0.00000
    211       4.9998      0.00000
```

Pattern 2, forward: 24 cycles, energy −434.2848 eV, root mean square force 0.475 eV/Å.

```
 spin component 1
 k-point     2 :       0.0000    0.0000    0.3333
  band No.  band energies     occupation
    200       2.4008      1.00000
    201       2.4601      1.00000
    202       2.4727      1.00000
    203       2.6086      1.00000
    204       2.6322      1.00000
    205       2.7379      1.00000
    206       3.2899      0.00000
    207       4.2453      0.00000
    208       4.4260      0.00000
    209       4.5674      0.00000
    210       4.6887      0.00000
    211       4.9661      0.00000
 spin component 2
 k-point     3 :       0.0000    0.0000    0.0000
  band No.  band energies     occupation
    200       2.3784      1.00000
    201       2.4548      1.00000
    202       2.4903      1.00000
    203       2.6059      1.00000
    204       2.6375      1.00000
    205       2.7357      1.00000
    206       3.2691      0.00000
    207       4.4357      0.00000
    208       4.5607      0.00000
    209       4.5973      0.00000
    210       4.6164      0.00000
    211       4.9777      0.00000
```

Pattern 2, reversed: 27 cycles, energy −434.3673 eV, root mean square force 0.437 eV/Å.

```
 spin component 1
 k-point     2 :       0.0000    0.0000    0.3333
  band No.  band energies     occupation
    200       2.2600      1.00000
    201       2.2958      1.00000
    202       2.3560      1.00000
    203       2.4267      1.00000
    204       2.5284      1.00000
    205       2.5424      1.00000
    206       3.6634      0.00000
    207       4.2360      0.00000
    208       4.2972      0.00000
    209       4.4425      0.00000
    210       4.7120      0.00000
    211       4.8726      0.00000
 spin component 2
 k-point     3 :       0.0000    0.0000    0.0000
  band No.  band energies     occupation
    200       2.2769      1.00000
    201       2.2938      1.00000
    202       2.3655      1.00000
    203       2.4268      1.00000
    204       2.5254      1.00000
    205       2.5443      1.00000
    206       3.6356      0.00000
    207       4.3967      0.00000
    208       4.5162      0.00000
    209       4.6936      0.00000
    210       4.7141      0.00000
    211       4.8871      0.00000
```

Pattern 3, forward: 29 cycles, energy −434.3454 eV, root mean square force 0.437 eV/Å.

```
 spin component 1
 k-point     2 :       0.0000    0.0000    0.3333
  band No.  band energies     occupation
    200       2.2431      1.00000
    201       2.3279      1.00000
    202       2.3964      1.00000
    203       2.4618      1.00000
    204       2.5399      1.00000
    205       2.6244      1.00000
    206       3.5903      0.00000
    207       4.0731      0.00000
    208       4.2539      0.00000
    209       4.3744      0.00000
    210       4.8583      0.00000
    211       5.1178      0.00000
 spin component 2
 k-point     3 :       0.0000    0.0000    0.0000
  band No.  band energies     occupation
    200       2.2368      1.00000
    201       2.3366      1.00000
    202       2.3958      1.00000
    203       2.4690      1.00000
    204       2.5432      1.00000
    205       2.6199      1.00000
    206       3.5669      0.00000
    207       4.4761      0.00000
    208       4.6266      0.00000
    209       4.6866      0.00000
    210       4.8672      0.00000
    211       5.0854      0.00000
```

Pattern 3, reversed: 24 cycles, energy −434.2370 eV, root mean square force 0.505 eV/Å.

```
 spin component 1
 k-point     2 :       0.0000    0.0000    0.3333
  band No.  band energies     occupation
    200       2.3590      1.00000
    201       2.3879      1.00000
    202       2.4190      1.00000
    203       2.4985      1.00000
    204       2.5649      1.00000
    205       2.6180      1.00000
    206       3.2421      0.00000
    207       4.3688      0.00000
    208       4.4208      0.00000
    209       4.7564      0.00000
    210       4.7734      0.00000
    211       4.8123      0.00000
 spin component 2
 k-point     3 :       0.0000    0.0000    0.0000
  band No.  band energies     occupation
    200       2.3579      1.00000
    201       2.3825      1.00000
    202       2.4257      1.00000
    203       2.5018      1.00000
    204       2.5776      1.00000
    205       2.6077      1.00000
    206       3.2245      0.00000
    207       4.3744      0.00000
    208       4.5224      0.00000
    209       4.6330      0.00000
    210       4.7848      0.00000
    211       4.8199      0.00000
```

| Pattern | Separation, forward (eV) | Reversed (eV) | Their mean (eV) | Less that at rest (meV) | Valence edge's shift (meV) | Conduction edge's shift (meV) |
| --- | --- | --- | --- | --- | --- | --- |
| 1 | 1.0777 | 0.6994 | 0.8886 | −33.0 | −7.5 | −40.5 |
| 2 | 0.6095 | 1.1364 | 0.8730 | −48.6 | −21.4 | −69.9 |
| 3 | 1.0249 | 0.6640 | 0.8444 | −77.1 | −49.5 | −126.6 |

The mean shift of the gap is −52.9 meV, with a standard error of 12.9 meV over the 3 patterns.

#### Main supercell at 150 K

Pattern 1, forward: 34 cycles, energy −433.6626 eV, root mean square force 0.463 eV/Å.

```
 spin component 1
 k-point     2 :       0.0000    0.0000    0.3333
  band No.  band energies     occupation
    200       2.3749      1.00000
    201       2.4531      1.00000
    202       2.4731      1.00000
    203       2.5185      1.00000
    204       2.6226      1.00000
    205       2.6749      1.00000
    206       3.6438      0.00000
    207       4.2794      0.00000
    208       4.3586      0.00000
    209       4.5333      0.00000
    210       4.7825      0.00000
    211       4.8778      0.00000
 spin component 2
 k-point     3 :       0.0000    0.0000    0.0000
  band No.  band energies     occupation
    200       2.3574      1.00000
    201       2.4616      1.00000
    202       2.4782      1.00000
    203       2.5255      1.00000
    204       2.6363      1.00000
    205       2.6642      1.00000
    206       3.6153      0.00000
    207       3.8795      0.00000
    208       4.2461      0.00000
    209       4.4182      0.00000
    210       4.8123      0.00000
    211       4.8723      0.00000
```

Pattern 1, reversed: 24 cycles, energy −433.5424 eV, root mean square force 0.508 eV/Å.

```
 spin component 1
 k-point     2 :       0.0000    0.0000    0.3333
  band No.  band energies     occupation
    200       2.2775      1.00000
    201       2.3595      1.00000
    202       2.4431      1.00000
    203       2.4710      1.00000
    204       2.5368      1.00000
    205       2.5761      1.00000
    206       3.2040      0.00000
    207       4.1376      0.00000
    208       4.3418      0.00000
    209       4.5517      0.00000
    210       4.6187      0.00000
    211       4.9680      0.00000
 spin component 2
 k-point     3 :       0.0000    0.0000    0.0000
  band No.  band energies     occupation
    200       2.2880      1.00000
    201       2.3603      1.00000
    202       2.4526      1.00000
    203       2.4729      1.00000
    204       2.5399      1.00000
    205       2.5759      1.00000
    206       3.1880      0.00000
    207       4.5092      0.00000
    208       4.5607      0.00000
    209       4.6060      0.00000
    210       4.7926      0.00000
    211       4.9664      0.00000
```

Pattern 2, forward: 32 cycles, energy −433.7412 eV, root mean square force 0.495 eV/Å.

```
 spin component 1
 k-point     2 :       0.0000    0.0000    0.3333
  band No.  band energies     occupation
    200       2.4228      1.00000
    201       2.4529      1.00000
    202       2.4860      1.00000
    203       2.5654      1.00000
    204       2.6095      1.00000
    205       2.7336      1.00000
    206       3.2832      0.00000
    207       4.1244      0.00000
    208       4.3516      0.00000
    209       4.5535      0.00000
    210       4.6520      0.00000
    211       4.9975      0.00000
 spin component 2
 k-point     3 :       0.0000    0.0000    0.0000
  band No.  band energies     occupation
    200       2.3984      1.00000
    201       2.4498      1.00000
    202       2.5040      1.00000
    203       2.5609      1.00000
    204       2.6122      1.00000
    205       2.7302      1.00000
    206       3.2623      0.00000
    207       4.4729      0.00000
    208       4.5526      0.00000
    209       4.5836      0.00000
    210       4.6228      0.00000
    211       5.0074      0.00000
```

Pattern 2, reversed: 30 cycles, energy −433.8302 eV, root mean square force 0.445 eV/Å.

```
 spin component 1
 k-point     2 :       0.0000    0.0000    0.3333
  band No.  band energies     occupation
    200       2.1719      1.00000
    201       2.2614      1.00000
    202       2.3340      1.00000
    203       2.3937      1.00000
    204       2.5183      1.00000
    205       2.5370      1.00000
    206       3.6138      0.00000
    207       4.2570      0.00000
    208       4.2989      0.00000
    209       4.4028      0.00000
    210       4.6873      0.00000
    211       4.8373      0.00000
 spin component 2
 k-point     3 :       0.0000    0.0000    0.0000
  band No.  band energies     occupation
    200       2.1827      1.00000
    201       2.2661      1.00000
    202       2.3525      1.00000
    203       2.3908      1.00000
    204       2.5099      1.00000
    205       2.5400      1.00000
    206       3.5868      0.00000
    207       4.2632      0.00000
    208       4.4168      0.00000
    209       4.6607      0.00000
    210       4.6878      0.00000
    211       4.8496      0.00000
```

Pattern 3, forward: 33 cycles, energy −433.7968 eV, root mean square force 0.448 eV/Å.

```
 spin component 1
 k-point     2 :       0.0000    0.0000    0.3333
  band No.  band energies     occupation
    200       2.2029      1.00000
    201       2.2762      1.00000
    202       2.3587      1.00000
    203       2.3865      1.00000
    204       2.4450      1.00000
    205       2.5954      1.00000
    206       3.4767      0.00000
    207       4.1141      0.00000
    208       4.1912      0.00000
    209       4.3742      0.00000
    210       4.8225      0.00000
    211       5.0766      0.00000
 spin component 2
 k-point     3 :       0.0000    0.0000    0.0000
  band No.  band energies     occupation
    200       2.2036      1.00000
    201       2.2812      1.00000
    202       2.3733      1.00000
    203       2.3875      1.00000
    204       2.4480      1.00000
    205       2.5902      1.00000
    206       3.4573      0.00000
    207       4.3573      0.00000
    208       4.5858      0.00000
    209       4.6697      0.00000
    210       4.8296      0.00000
    211       5.0467      0.00000
```

Pattern 3, reversed: 30 cycles, energy −433.7294 eV, root mean square force 0.522 eV/Å.

```
 spin component 1
 k-point     2 :       0.0000    0.0000    0.3333
  band No.  band energies     occupation
    200       2.3934      1.00000
    201       2.4270      1.00000
    202       2.4333      1.00000
    203       2.4811      1.00000
    204       2.5134      1.00000
    205       2.6064      1.00000
    206       3.1417      0.00000
    207       4.2664      0.00000
    208       4.3289      0.00000
    209       4.6928      0.00000
    210       4.7612      0.00000
    211       4.8300      0.00000
 spin component 2
 k-point     3 :       0.0000    0.0000    0.0000
  band No.  band energies     occupation
    200       2.3783      1.00000
    201       2.4259      1.00000
    202       2.4478      1.00000
    203       2.4996      1.00000
    204       2.5245      1.00000
    205       2.5952      1.00000
    206       3.1246      0.00000
    207       4.4278      0.00000
    208       4.5105      0.00000
    209       4.6238      0.00000
    210       4.7140      0.00000
    211       4.7709      0.00000
```

| Pattern | Separation, forward (eV) | Reversed (eV) | Their mean (eV) | Less that at rest (meV) | Valence edge's shift (meV) | Conduction edge's shift (meV) |
| --- | --- | --- | --- | --- | --- | --- |
| 1 | 1.0100 | 0.6600 | 0.8350 | −86.6 | −34.1 | −120.6 |
| 2 | 0.6261 | 1.1038 | 0.8650 | −56.6 | −41.1 | −97.8 |
| 3 | 0.9817 | 0.5910 | 0.7863 | −135.3 | −96.1 | −231.3 |

The mean shift of the gap is −92.8 meV, with a standard error of 22.9 meV over the 3 patterns.

#### Main supercell at 300 K

Pattern 1, forward: 38 cycles, energy −432.5051 eV, root mean square force 0.532 eV/Å.

```
 spin component 1
 k-point     2 :       0.0000    0.0000    0.3333
  band No.  band energies     occupation
    200       2.3437      1.00000
    201       2.4032      1.00000
    202       2.4450      1.00000
    203       2.4968      1.00000
    204       2.5909      1.00000
    205       2.6512      1.00000
    206       3.5504      0.00000
    207       4.2593      0.00000
    208       4.3616      0.00000
    209       4.5228      0.00000
    210       4.6660      0.00000
    211       4.8090      0.00000
 spin component 2
 k-point     3 :       0.0000    0.0000    0.0000
  band No.  band energies     occupation
    200       2.3320      1.00000
    201       2.4031      1.00000
    202       2.4555      1.00000
    203       2.5064      1.00000
    204       2.6075      1.00000
    205       2.6401      1.00000
    206       3.5257      0.00000
    207       3.6368      0.00000
    208       4.0533      0.00000
    209       4.2648      0.00000
    210       4.7094      0.00000
    211       4.8057      0.00000
```

Pattern 1, reversed: 30 cycles, energy −432.2734 eV, root mean square force 0.592 eV/Å.

```
 spin component 1
 k-point     2 :       0.0000    0.0000    0.3333
  band No.  band energies     occupation
    200       2.2661      1.00000
    201       2.3770      1.00000
    202       2.3916      1.00000
    203       2.4966      1.00000
    204       2.5155      1.00000
    205       2.5284      1.00000
    206       3.0844      0.00000
    207       4.0839      0.00000
    208       4.2993      0.00000
    209       4.4819      0.00000
    210       4.6225      0.00000
    211       4.9457      0.00000
 spin component 2
 k-point     3 :       0.0000    0.0000    0.0000
  band No.  band energies     occupation
    200       2.2753      1.00000
    201       2.3702      1.00000
    202       2.3998      1.00000
    203       2.4963      1.00000
    204       2.5230      1.00000
    205       2.5329      1.00000
    206       3.0714      0.00000
    207       4.3524      0.00000
    208       4.4849      0.00000
    209       4.5160      0.00000
    210       4.7959      0.00000
    211       4.9406      0.00000
```

Pattern 2, forward: 34 cycles, energy −432.7270 eV, root mean square force 0.574 eV/Å.

```
 spin component 1
 k-point     2 :       0.0000    0.0000    0.3333
  band No.  band energies     occupation
    200       2.3969      1.00000
    201       2.4506      1.00000
    202       2.4623      1.00000
    203       2.5446      1.00000
    204       2.5780      1.00000
    205       2.7265      1.00000
    206       3.2160      0.00000
    207       4.0597      0.00000
    208       4.3138      0.00000
    209       4.5176      0.00000
    210       4.6587      0.00000
    211       5.0198      0.00000
 spin component 2
 k-point     3 :       0.0000    0.0000    0.0000
  band No.  band energies     occupation
    200       2.3885      1.00000
    201       2.4403      1.00000
    202       2.4689      1.00000
    203       2.5500      1.00000
    204       2.5760      1.00000
    205       2.7211      1.00000
    206       3.1949      0.00000
    207       4.4318      0.00000
    208       4.5099      0.00000
    209       4.5639      0.00000
    210       4.6274      0.00000
    211       5.0278      0.00000
```

Pattern 2, reversed: 33 cycles, energy −432.8231 eV, root mean square force 0.505 eV/Å.

```
 spin component 1
 k-point     2 :       0.0000    0.0000    0.3333
  band No.  band energies     occupation
    200       2.1559      1.00000
    201       2.2203      1.00000
    202       2.3070      1.00000
    203       2.3608      1.00000
    204       2.4870      1.00000
    205       2.5256      1.00000
    206       3.5408      0.00000
    207       4.1890      0.00000
    208       4.2722      0.00000
    209       4.3224      0.00000
    210       4.6419      0.00000
    211       4.7283      0.00000
 spin component 2
 k-point     3 :       0.0000    0.0000    0.0000
  band No.  band energies     occupation
    200       2.1504      1.00000
    201       2.2317      1.00000
    202       2.3259      1.00000
    203       2.3607      1.00000
    204       2.4772      1.00000
    205       2.5260      1.00000
    206       3.5155      0.00000
    207       4.1670      0.00000
    208       4.2991      0.00000
    209       4.6135      0.00000
    210       4.6456      0.00000
    211       4.7388      0.00000
```

Pattern 3, forward: 35 cycles, energy −432.7188 eV, root mean square force 0.526 eV/Å.

```
 spin component 1
 k-point     2 :       0.0000    0.0000    0.3333
  band No.  band energies     occupation
    200       2.1679      1.00000
    201       2.1909      1.00000
    202       2.2353      1.00000
    203       2.3595      1.00000
    204       2.3875      1.00000
    205       2.5382      1.00000
    206       3.3082      0.00000
    207       4.0708      0.00000
    208       4.1015      0.00000
    209       4.3113      0.00000
    210       4.7808      0.00000
    211       5.0081      0.00000
 spin component 2
 k-point     3 :       0.0000    0.0000    0.0000
  band No.  band energies     occupation
    200       2.1705      1.00000
    201       2.1895      1.00000
    202       2.2517      1.00000
    203       2.3677      1.00000
    204       2.3914      1.00000
    205       2.5327      1.00000
    206       3.2930      0.00000
    207       4.2998      0.00000
    208       4.5492      0.00000
    209       4.6634      0.00000
    210       4.7909      0.00000
    211       4.9825      0.00000
```

Pattern 3, reversed: 32 cycles, energy −432.7167 eV, root mean square force 0.607 eV/Å.

```
 spin component 1
 k-point     2 :       0.0000    0.0000    0.3333
  band No.  band energies     occupation
    200       2.3738      1.00000
    201       2.3981      1.00000
    202       2.4456      1.00000
    203       2.4714      1.00000
    204       2.4979      1.00000
    205       2.5786      1.00000
    206       2.9874      0.00000
    207       4.2084      0.00000
    208       4.2765      0.00000
    209       4.5702      0.00000
    210       4.7338      0.00000
    211       4.8965      0.00000
 spin component 2
 k-point     3 :       0.0000    0.0000    0.0000
  band No.  band energies     occupation
    200       2.3591      1.00000
    201       2.3946      1.00000
    202       2.4641      1.00000
    203       2.4912      1.00000
    204       2.5015      1.00000
    205       2.5689      1.00000
    206       2.9723      0.00000
    207       4.4027      0.00000
    208       4.4811      0.00000
    209       4.5722      0.00000
    210       4.6214      0.00000
    211       4.7399      0.00000
```

| Pattern | Separation, forward (eV) | Reversed (eV) | Their mean (eV) | Less that at rest (meV) | Valence edge's shift (meV) | Conduction edge's shift (meV) |
| --- | --- | --- | --- | --- | --- | --- |
| 1 | 0.9461 | 0.5579 | 0.7520 | −169.6 | −54.2 | −223.7 |
| 2 | 0.5785 | 1.0577 | 0.8181 | −103.5 | −63.6 | −167.1 |
| 3 | 0.8646 | 0.4563 | 0.6605 | −261.1 | −128.5 | −389.7 |

The mean shift of the gap is −178.0 meV, with a standard error of 45.7 meV over the 3 patterns.

### Wider groups of levels

Displacements also make the edge's levels repel those a little further out. That narrows the gap in the real crystal too, but a supercell holds only a few of those levels, and one that happens to lie close can push far too hard. In a flat band the outermost level is also just that of the site which the displacements favour most. The mean of a wider group, cut off at the widest spacing between 0.15 and 0.35 eV from the edge, has none of these effects among its own levels, real or not, though it keeps those with deeper ones, and may take in other bands that move differently. Its difference from the edge's own shift is counted as an error. In the main supercell the wide groups have 3 and 1 of the valence and conduction levels, whose means lie 0.9216 eV apart at rest.

| Supercell | T (K) | Pattern | Separation, forward (eV) | Reversed (eV) | Their mean less that at rest (meV) |
| --- | --- | --- | --- | --- | --- |
| Main | 0 | 1 | 1.0777 | 0.6994 | −33.0 |
| Main | 0 | 2 | 0.6095 | 1.1364 | −48.6 |
| Main | 0 | 3 | 1.0249 | 0.6640 | −77.1 |
| Main | 150 | 1 | 1.0100 | 0.6600 | −86.6 |
| Main | 150 | 2 | 0.6261 | 1.1038 | −56.6 |
| Main | 150 | 3 | 0.9817 | 0.5910 | −135.3 |
| Main | 300 | 1 | 0.9461 | 0.5579 | −169.6 |
| Main | 300 | 2 | 0.5785 | 1.0577 | −103.5 |
| Main | 300 | 3 | 0.8646 | 0.4563 | −261.1 |

### The amplitudes against DFT's forces

The displaced supercells also test the amplitudes. DFT's forces F do the work W = −F·u against the displacements u, which for harmonic motion is twice the energy E above rest. So 2E − W/2 is the quadratic part of DFT's energy, which should equal the potential's harmonic energy, and W/2 − E is the quartic part.

| T (K) | Pattern | Potential's harmonic energy (eV) | E, mean of the pair (eV) | W, mean of the pair (eV) | Quadratic part (eV) | Quartic part (eV) |
| --- | --- | --- | --- | --- | --- | --- |
| 0 | 1 | 1.013 | 1.085 | 2.171 | 1.085 | 0.000 |
| 0 | 2 | 1.013 | 1.036 | 2.075 | 1.034 | 0.002 |
| 0 | 3 | 1.013 | 1.071 | 2.152 | 1.066 | 0.005 |
| 150 | 1 | 1.443 | 1.759 | 3.599 | 1.719 | 0.040 |
| 150 | 2 | 1.443 | 1.576 | 3.182 | 1.562 | 0.015 |
| 150 | 3 | 1.443 | 1.599 | 3.263 | 1.566 | 0.033 |
| 300 | 1 | 2.274 | 2.973 | 6.261 | 2.815 | 0.158 |
| 300 | 2 | 2.274 | 2.587 | 5.332 | 2.508 | 0.079 |
| 300 | 3 | 2.274 | 2.644 | 5.576 | 2.500 | 0.144 |

The mean work over twice the potential's mean harmonic energy is r = 1.052 at 0 K, r = 1.160 at 150 K and r = 1.258 at 300 K. A ratio above 1, from either part, means that DFT's own amplitudes would be smaller. Their squares, and with them the shift, go as 1/√r at 0 K and nearer to 1/r when warm.

### Polar waves longer than the supercell

A periodic supercell holds no wave longer than itself, and so misses the long-range field of those longitudinal optical phonons, which binds a free electron and a free hole. That part is added by Fröhlich's model, to lowest order, over a sphere of wave vectors with the volume of the supercell's zone. Its radius is q = (6π²/1255)^(1/3) = 0.3614 Å⁻¹. A phonon of energy ħω and strength s moves an edge of mass m into the gap by s (e²k/π) [(n + 1) arctan(q/k) + (n/2) ln|(q − k)/(q + k)|], where k = √(2mω/ħ), n is its Bose occupation and e² = 14.400 eV Å. The second term, for absorption, works against the first, so this part need not grow on warming. Its singularity at q = k is rounded off over a tenth of k.

The phonons and strengths are the poles of the inverse of the direction-averaged permittivity, from this structure's Born charges, modes at Γ and electronic permittivity, ε∞ = 3.013. Those three are taken from the calculation of the permittivity and Born charges, by perturbation theory and finite displacements. The strengths add up to 0.1389, which is 1/ε∞ less the inverse of the static permittivity. The bands' curvatures are second differences of VASP's r²SCAN levels in the relaxed structure, at each edge and 0.05 Å⁻¹ to either side of it:

| Inverse mass (1/mₑ) | Along x | Along y | Along z |
| --- | --- | --- | --- |
| Holes | 0.031 | 0.073 | 0.000 |
| Electrons | 0.016 | 0.021 | 0.073 |

The masses are the inverses of these, and are capped at 50 electron masses. An inverse mass under 0.1 means that the level moves by under 1 meV over that step, or the wrong way, so it shows little more than that the band is flat there. The formula is averaged over 400 directions d, along each of which the inverse mass is the sum of d²/m over x, y and z. Those masses are from a run without a U that started from parallel spins, and the permittivity has its own calculation's spin order and U, so they need not be of the supercell's electronic state.

| Phonon (meV) | Strength s | Hole at 0 K (meV) | Electron at 0 K (meV) | Hole at 150 K (meV) | Electron at 150 K (meV) | Hole at 300 K (meV) | Electron at 300 K (meV) |
| --- | --- | --- | --- | --- | --- | --- | --- |
| 3.45 | 0.0048 | 3.9 | 4.0 | 11.4 | 11.3 | 20.0 | 19.5 |
| 4.09 | 0.0010 | 0.9 | 0.9 | 2.1 | 2.1 | 3.6 | 3.5 |
| 4.22 | 0.0003 | 0.3 | 0.3 | 0.7 | 0.7 | 1.1 | 1.1 |
| 4.47 | 0.0002 | 0.2 | 0.2 | 0.4 | 0.4 | 0.7 | 0.7 |
| 4.64 | 0.0006 | 0.5 | 0.6 | 1.1 | 1.1 | 1.8 | 1.7 |
| 4.89 | 0.0008 | 0.7 | 0.8 | 1.5 | 1.4 | 2.4 | 2.2 |
| 5.16 | 0.0002 | 0.2 | 0.2 | 0.4 | 0.4 | 0.7 | 0.6 |
| 5.18 | 0.0012 | 1.1 | 1.1 | 2.0 | 1.9 | 3.2 | 2.9 |
| 5.37 | 0.0024 | 2.3 | 2.3 | 4.1 | 3.9 | 6.3 | 5.8 |
| 5.46 | 0.0005 | 0.5 | 0.5 | 0.9 | 0.8 | 1.3 | 1.2 |
| 5.74 | 0.0005 | 0.5 | 0.5 | 0.8 | 0.7 | 1.2 | 1.1 |
| 5.82 | 0.0017 | 1.7 | 1.7 | 2.8 | 2.6 | 4.1 | 3.7 |
| 5.91 | 0.0010 | 1.0 | 1.0 | 1.6 | 1.5 | 2.4 | 2.2 |
| 6.08 | 0.0009 | 0.9 | 0.9 | 1.4 | 1.3 | 2.1 | 1.9 |
| 6.12 | 0.0007 | 0.7 | 0.7 | 1.0 | 1.0 | 1.5 | 1.3 |
| 6.18 | 0.0033 | 3.2 | 3.3 | 5.0 | 4.7 | 7.3 | 6.5 |
| 6.35 | 0.0004 | 0.4 | 0.4 | 0.6 | 0.5 | 0.8 | 0.7 |
| 6.44 | 0.0012 | 1.2 | 1.2 | 1.8 | 1.7 | 2.5 | 2.2 |
| 6.57 | 0.0007 | 0.7 | 0.7 | 1.0 | 0.9 | 1.4 | 1.2 |
| 6.77 | 0.0005 | 0.5 | 0.5 | 0.7 | 0.7 | 1.0 | 0.9 |
| 6.92 | 0.0012 | 1.2 | 1.2 | 1.7 | 1.5 | 2.3 | 1.9 |
| 7.03 | 0.0006 | 0.6 | 0.6 | 0.8 | 0.8 | 1.1 | 0.9 |
| 7.29 | 0.0004 | 0.4 | 0.4 | 0.5 | 0.5 | 0.7 | 0.6 |
| 7.55 | 0.0016 | 1.6 | 1.7 | 2.1 | 1.9 | 2.6 | 2.1 |
| 7.61 | 0.0021 | 2.2 | 2.3 | 2.7 | 2.5 | 3.5 | 2.8 |
| 7.85 | 0.0026 | 2.7 | 2.8 | 3.3 | 3.0 | 4.0 | 3.2 |
| 7.91 | 0.0007 | 0.8 | 0.8 | 1.0 | 0.9 | 1.2 | 0.9 |
| 7.96 | 0.0015 | 1.5 | 1.6 | 1.8 | 1.7 | 2.2 | 1.7 |
| 8.04 | 0.0017 | 1.8 | 1.8 | 2.1 | 1.9 | 2.5 | 2.0 |
| 8.23 | 0.0017 | 1.8 | 1.9 | 2.1 | 1.9 | 2.5 | 1.9 |
| 8.46 | 0.0004 | 0.4 | 0.4 | 0.4 | 0.4 | 0.5 | 0.4 |
| 8.62 | 0.0002 | 0.2 | 0.2 | 0.2 | 0.2 | 0.2 | 0.2 |
| 8.79 | 0.0024 | 2.6 | 2.7 | 2.8 | 2.5 | 3.1 | 2.2 |
| 8.88 | 0.0015 | 1.7 | 1.7 | 1.8 | 1.6 | 1.9 | 1.3 |
| 9.06 | 0.0013 | 1.4 | 1.4 | 1.4 | 1.3 | 1.5 | 1.0 |
| 9.22 | 0.0009 | 1.0 | 1.0 | 1.0 | 0.9 | 1.0 | 0.7 |
| 9.29 | 0.0004 | 0.5 | 0.5 | 0.5 | 0.4 | 0.5 | 0.3 |
| 9.54 | 0.0006 | 0.6 | 0.6 | 0.6 | 0.5 | 0.6 | 0.4 |
| 9.62 | 0.0004 | 0.5 | 0.5 | 0.5 | 0.4 | 0.4 | 0.3 |
| 9.71 | 0.0019 | 2.1 | 2.1 | 2.0 | 1.8 | 2.0 | 1.2 |
| 9.97 | 0.0017 | 1.9 | 2.0 | 1.8 | 1.6 | 1.7 | 1.0 |
| 10.08 | 0.0027 | 3.1 | 3.2 | 2.9 | 2.5 | 2.6 | 1.6 |
| 10.14 | 0.0011 | 1.2 | 1.2 | 1.1 | 1.0 | 1.0 | 0.6 |
| 10.33 | 0.0005 | 0.6 | 0.6 | 0.6 | 0.5 | 0.5 | 0.3 |
| 10.39 | 0.0002 | 0.3 | 0.3 | 0.2 | 0.2 | 0.2 | 0.1 |
| 10.67 | 0.0005 | 0.6 | 0.6 | 0.5 | 0.4 | 0.4 | 0.2 |
| 10.85 | 0.0019 | 2.2 | 2.2 | 1.9 | 1.7 | 1.6 | 0.9 |
| 10.91 | 0.0005 | 0.6 | 0.6 | 0.5 | 0.5 | 0.4 | 0.2 |
| 11.14 | 0.0007 | 0.8 | 0.8 | 0.7 | 0.6 | 0.5 | 0.3 |
| 11.39 | 0.0005 | 0.6 | 0.6 | 0.5 | 0.5 | 0.4 | 0.2 |
| 11.69 | 0.0005 | 0.6 | 0.6 | 0.5 | 0.5 | 0.4 | 0.2 |
| 12.05 | 0.0009 | 1.1 | 1.1 | 0.9 | 0.8 | 0.6 | 0.4 |
| 12.35 | 0.0005 | 0.6 | 0.6 | 0.5 | 0.4 | 0.3 | 0.2 |
| 12.70 | 0.0003 | 0.4 | 0.4 | 0.3 | 0.3 | 0.2 | 0.1 |
| 12.83 | 0.0004 | 0.5 | 0.5 | 0.4 | 0.4 | 0.2 | 0.2 |
| 13.09 | 0.0010 | 1.2 | 1.3 | 1.0 | 1.0 | 0.6 | 0.4 |
| 13.19 | 0.0028 | 3.4 | 3.4 | 2.7 | 2.6 | 1.6 | 1.2 |
| 13.38 | 0.0017 | 2.1 | 2.2 | 1.7 | 1.6 | 1.0 | 0.8 |
| 13.69 | 0.0009 | 1.0 | 1.1 | 0.8 | 0.8 | 0.5 | 0.4 |
| 14.00 | 0.0002 | 0.2 | 0.3 | 0.2 | 0.2 | 0.1 | 0.1 |
| 14.33 | 0.0002 | 0.2 | 0.2 | 0.2 | 0.2 | 0.1 | 0.1 |
| 14.98 | 0.0004 | 0.5 | 0.5 | 0.4 | 0.4 | 0.2 | 0.2 |
| 15.62 | 0.0008 | 1.0 | 1.0 | 0.8 | 0.8 | 0.4 | 0.4 |
| 16.17 | 0.0002 | 0.2 | 0.2 | 0.2 | 0.2 | 0.1 | 0.1 |
| 16.73 | 0.0006 | 0.7 | 0.7 | 0.6 | 0.6 | 0.3 | 0.3 |
| 16.83 | 0.0003 | 0.4 | 0.4 | 0.3 | 0.3 | 0.2 | 0.2 |
| 17.20 | 0.0003 | 0.4 | 0.4 | 0.3 | 0.3 | 0.2 | 0.2 |
| 17.88 | 0.0003 | 0.4 | 0.4 | 0.3 | 0.4 | 0.2 | 0.2 |
| 19.24 | 0.0003 | 0.4 | 0.4 | 0.3 | 0.4 | 0.2 | 0.2 |
| 19.63 | 0.0002 | 0.2 | 0.2 | 0.2 | 0.2 | 0.1 | 0.1 |
| 19.80 | 0.0005 | 0.7 | 0.7 | 0.6 | 0.6 | 0.3 | 0.4 |
| 20.08 | 0.0004 | 0.5 | 0.5 | 0.4 | 0.5 | 0.3 | 0.3 |
| 20.45 | 0.0002 | 0.2 | 0.2 | 0.2 | 0.2 | 0.1 | 0.1 |
| 20.54 | 0.0004 | 0.5 | 0.5 | 0.4 | 0.4 | 0.3 | 0.3 |
| 20.90 | 0.0015 | 2.0 | 2.0 | 1.7 | 1.8 | 1.1 | 1.2 |
| 21.20 | 0.0002 | 0.3 | 0.3 | 0.3 | 0.3 | 0.2 | 0.2 |
| 21.90 | 0.0003 | 0.4 | 0.4 | 0.3 | 0.3 | 0.2 | 0.2 |
| 22.36 | 0.0004 | 0.6 | 0.6 | 0.5 | 0.5 | 0.3 | 0.4 |
| 22.90 | 0.0008 | 1.0 | 1.0 | 0.9 | 0.9 | 0.6 | 0.6 |
| 23.28 | 0.0005 | 0.6 | 0.6 | 0.5 | 0.6 | 0.4 | 0.4 |
| 24.13 | 0.0009 | 1.2 | 1.2 | 1.1 | 1.1 | 0.8 | 0.8 |
| 25.22 | 0.0002 | 0.2 | 0.2 | 0.2 | 0.2 | 0.1 | 0.2 |
| 25.51 | 0.0002 | 0.2 | 0.2 | 0.2 | 0.2 | 0.1 | 0.1 |
| 25.96 | 0.0018 | 2.4 | 2.5 | 2.2 | 2.3 | 1.6 | 1.7 |
| 26.23 | 0.0003 | 0.4 | 0.4 | 0.4 | 0.4 | 0.3 | 0.3 |
| 26.56 | 0.0008 | 1.1 | 1.1 | 1.0 | 1.0 | 0.7 | 0.8 |
| 26.85 | 0.0014 | 1.9 | 1.9 | 1.7 | 1.8 | 1.3 | 1.3 |
| 27.16 | 0.0007 | 0.9 | 0.9 | 0.8 | 0.9 | 0.6 | 0.7 |
| 27.49 | 0.0010 | 1.4 | 1.4 | 1.3 | 1.3 | 1.0 | 1.0 |
| 28.58 | 0.0004 | 0.5 | 0.5 | 0.5 | 0.5 | 0.4 | 0.4 |
| 28.81 | 0.0012 | 1.7 | 1.7 | 1.6 | 1.6 | 1.2 | 1.3 |
| 29.23 | 0.0002 | 0.2 | 0.2 | 0.2 | 0.2 | 0.2 | 0.2 |
| 29.61 | 0.0001 | 0.1 | 0.1 | 0.1 | 0.1 | 0.1 | 0.1 |
| 29.83 | 0.0005 | 0.8 | 0.8 | 0.7 | 0.7 | 0.6 | 0.6 |
| 30.02 | 0.0002 | 0.3 | 0.3 | 0.3 | 0.3 | 0.2 | 0.2 |
| 30.14 | 0.0001 | 0.2 | 0.2 | 0.2 | 0.2 | 0.1 | 0.1 |
| 30.82 | 0.0003 | 0.4 | 0.4 | 0.4 | 0.4 | 0.3 | 0.3 |
| 31.05 | 0.0015 | 2.1 | 2.1 | 2.0 | 2.0 | 1.6 | 1.7 |
| 31.44 | 0.0017 | 2.4 | 2.5 | 2.3 | 2.3 | 1.9 | 2.0 |
| 31.48 | 0.0004 | 0.6 | 0.6 | 0.6 | 0.6 | 0.5 | 0.5 |
| 32.86 | 0.0002 | 0.3 | 0.3 | 0.3 | 0.3 | 0.2 | 0.2 |
| 33.41 | 0.0006 | 0.8 | 0.8 | 0.8 | 0.8 | 0.7 | 0.7 |
| 33.58 | 0.0001 | 0.2 | 0.2 | 0.2 | 0.2 | 0.1 | 0.1 |
| 34.51 | 0.0007 | 0.9 | 0.9 | 0.9 | 0.9 | 0.8 | 0.8 |
| 34.69 | 0.0003 | 0.4 | 0.4 | 0.4 | 0.4 | 0.3 | 0.3 |
| 35.45 | 0.0008 | 1.2 | 1.2 | 1.2 | 1.2 | 1.0 | 1.0 |
| 35.78 | 0.0012 | 1.7 | 1.7 | 1.7 | 1.7 | 1.5 | 1.5 |
| 36.16 | 0.0004 | 0.6 | 0.6 | 0.6 | 0.6 | 0.5 | 0.5 |
| 36.42 | 0.0017 | 2.4 | 2.4 | 2.3 | 2.4 | 2.0 | 2.1 |
| 36.62 | 0.0007 | 1.1 | 1.1 | 1.0 | 1.0 | 0.9 | 0.9 |
| 37.64 | 0.0007 | 1.0 | 1.0 | 1.0 | 1.0 | 0.8 | 0.9 |
| 37.78 | 0.0013 | 1.9 | 1.9 | 1.8 | 1.8 | 1.6 | 1.6 |
| 39.35 | 0.0006 | 0.8 | 0.9 | 0.8 | 0.8 | 0.7 | 0.8 |
| 40.40 | 0.0016 | 2.3 | 2.3 | 2.3 | 2.3 | 2.1 | 2.1 |
| 41.58 | 0.0007 | 1.1 | 1.1 | 1.0 | 1.1 | 1.0 | 1.0 |
| 41.64 | 0.0004 | 0.6 | 0.6 | 0.6 | 0.6 | 0.6 | 0.6 |
| 41.88 | 0.0002 | 0.3 | 0.3 | 0.3 | 0.3 | 0.3 | 0.3 |
| 43.07 | 0.0018 | 2.6 | 2.7 | 2.6 | 2.6 | 2.4 | 2.5 |
| 47.22 | 0.0002 | 0.3 | 0.3 | 0.3 | 0.3 | 0.3 | 0.3 |
| 48.98 | 0.0002 | 0.3 | 0.3 | 0.3 | 0.3 | 0.3 | 0.3 |
| 55.12 | 0.0014 | 2.2 | 2.2 | 2.1 | 2.2 | 2.1 | 2.1 |
| 57.27 | 0.0001 | 0.2 | 0.2 | 0.1 | 0.2 | 0.1 | 0.1 |
| 57.55 | 0.0012 | 1.7 | 1.8 | 1.7 | 1.8 | 1.7 | 1.7 |
| 58.16 | 0.0021 | 3.1 | 3.1 | 3.1 | 3.1 | 3.0 | 3.0 |
| 59.05 | 0.0020 | 3.0 | 3.0 | 3.0 | 3.0 | 2.9 | 3.0 |
| 59.41 | 0.0002 | 0.3 | 0.3 | 0.3 | 0.3 | 0.3 | 0.3 |
| 59.73 | 0.0012 | 1.9 | 1.9 | 1.9 | 1.9 | 1.8 | 1.8 |
| 60.61 | 0.0014 | 2.1 | 2.1 | 2.1 | 2.1 | 2.0 | 2.0 |
| 61.15 | 0.0044 | 6.6 | 6.6 | 6.6 | 6.6 | 6.4 | 6.5 |
| 62.05 | 0.0009 | 1.3 | 1.3 | 1.3 | 1.3 | 1.3 | 1.3 |
| 63.14 | 0.0036 | 5.4 | 5.4 | 5.4 | 5.4 | 5.3 | 5.3 |
| 65.94 | 0.0008 | 1.3 | 1.3 | 1.3 | 1.3 | 1.3 | 1.3 |
| 66.51 | 0.0027 | 4.1 | 4.2 | 4.1 | 4.2 | 4.1 | 4.1 |
| 69.50 | 0.0030 | 4.5 | 4.5 | 4.5 | 4.5 | 4.4 | 4.5 |
| 78.71 | 0.0006 | 0.9 | 0.9 | 0.9 | 0.9 | 0.8 | 0.9 |
| 79.55 | 0.0005 | 0.8 | 0.8 | 0.8 | 0.8 | 0.8 | 0.8 |
| 79.93 | 0.0002 | 0.3 | 0.3 | 0.3 | 0.3 | 0.3 | 0.3 |
| 80.58 | 0.0050 | 7.6 | 7.7 | 7.6 | 7.7 | 7.6 | 7.6 |
| 87.83 | 0.0018 | 2.8 | 2.8 | 2.8 | 2.8 | 2.7 | 2.8 |
| 95.44 | 0.0013 | 2.0 | 2.1 | 2.0 | 2.1 | 2.0 | 2.0 |
| 101.98 | 0.0012 | 1.8 | 1.8 | 1.8 | 1.8 | 1.8 | 1.8 |
| Sum | 0.1389 | 174.7 | 177.7 | 191.6 | 186.5 | 204.7 | 188.8 |

Both edges move into the gap, so its shift is minus their sum. A band isn't parabolic over the whole sphere, so the sum is repeated with every mass halved and doubled, and the larger change is its error bar.

| T (K) | Shift of the gap (meV) | With the masses halved | Doubled | Error bar |
| --- | --- | --- | --- | --- |
| 0 | −352.4 | −307.9 | −389.2 | 44.5 |
| 150 | −378.1 | −384.7 | −317.5 | 60.6 |
| 300 | −393.5 | −473.7 | −209.2 | 184.3 |

Fröhlich's coupling constant, the sum of s e²k/2ħω averaged over directions, is 21.35 for holes and 22.61 for electrons with these masses. Thermally averaged masses and one effective phonon would give other constants.

### Thermal expansion

The supercells keep the static lattice. In the calculation of compression and biaxial strain, VASP's relaxations under pressure changed this polymorph's gap by dE/d ln V = −1.65 eV. The calculation of thermal expansion and heat capacity works to first order in the phonons' Grüneisen tensors, in the structure search's learned potential, which isn't PET-MAD. It gave the volume's expansion coefficient, in 10⁻⁶/K, as 124.6 at 100 K, 138.2 at 200 K and 141.7 at 300 K. That is joined by straight lines from zero at 0 K and integrated. This leaves out the expansion by zero-point motion, and takes the cell to swell in the shape in which it shrinks under pressure.

| T (K) | ΔV/V | Shift of the gap (meV) |
| --- | --- | --- |
| 150 | 0.01263 | −1.65 eV × 0.01263 = −20.9 |
| 300 | 0.03336 | −1.65 eV × 0.03336 = −55.2 |

### Error bars and the sum

The sampling error is the standard error over the patterns. The error from the choice of levels is the difference from the wide groups' mean shifts, of −52.9 meV at 0 K, −92.8 meV at 150 K and −178.0 meV at 300 K. The error from the amplitudes is the shift times |1/√r − 1| at 0 K, and times |1/r − 1| above.

| T (K) | Sampling (meV) | Choice of levels (meV) | Supercell's size, by the wider groups (meV) | Amplitudes (meV) | In quadrature (meV) | DFT's restoring work over the harmonic one |
| --- | --- | --- | --- | --- | --- | --- |
| 0 | 12.9 | 0.0 | not tested | 1.3 | 13.0 | 1.05 |
| 150 | 22.9 | 0.0 | not tested | 12.8 | 26.2 | 1.16 |
| 300 | 45.7 | 0.0 | not tested | 36.6 | 58.5 | 1.26 |

The parts add up as follows, and their bars in quadrature.

| T (K) | In the supercell (meV) | By longer polar waves (meV) | By expansion (meV) | In all (meV) |
| --- | --- | --- | --- | --- |
| 0 | −53 ± 13 | −352 ± 44 | 0 | −405 ± 46 |
| 150 | −93 ± 26 | −378 ± 61 | −21 | −492 ± 66 |
| 300 | −178 ± 59 | −393 ± 184 | −55 | −626 ± 193 |

Between 150 and 300 K the slope is (−626 − (−492))/150 = −0.893 meV/K. The patterns' own slopes in the supercell are −0.553, −0.312 and −0.839 meV/K, with a standard error of 0.152. The errors from the levels, the size and the amplitudes change between those temperatures by 0.000, 0.000 and 0.158 meV/K, and all four in quadrature give ±0.220 meV/K.

If one phonon of energy E did it all, the supercell's shift would be A coth(E/2kT). A least-squares fit to the three temperatures gives A = −52.0 meV and E = 15.7 meV, and misses by at most 3.1 meV. Fitted one at a time, the patterns give 10.2, 25.5 and 15.6 meV, a standard error of 4.5. Fitted in the same way, the wider groups of levels give 15.7. The supercell's mean phonon has 25.4 meV.

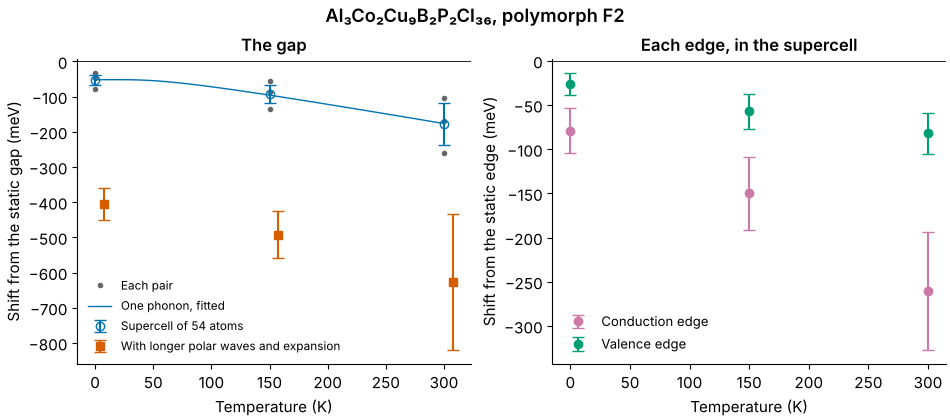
The gap's shift from its value with the atoms at rest, with its error bars (left), and each edge's shift in the main supercell, with its standard error (right). Points of one temperature are set a little apart.

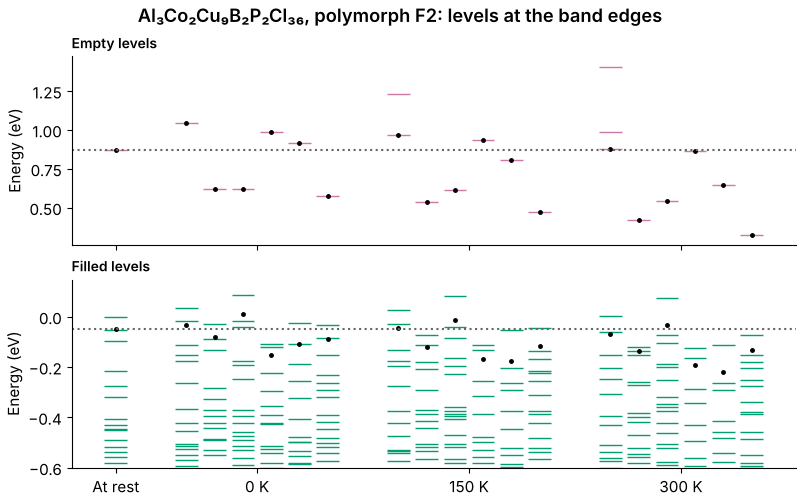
The levels at each band edge's wave vector in the main supercell, at rest and in each displaced arrangement that is used, measured from the highest filled level at rest. Black dots are the means that stand for the edges, and the dotted lines are those at rest.

### Limits

No bar covers the functional's error in the coupling, or the error of the expansion's part. Self-trapping, spin disorder and spin–orbit coupling are left out. Each edge is followed at one wave vector and in one spin, and another may pass it.

3 of the supercell's 159 modes are imaginary or under 0.25 THz in the potential. They are given no amplitude, so their part of the harmonic shift is missing and no bar covers it.

The potential has no minimum at this structure, as relaxing moved its atoms by up to 0.85 Å. Its curvatures were taken at DFT's positions, where its forces reach 1.08 eV/Å, and no dynamics was run in it. It has no spins.

At 300 K DFT's restoring work is over 1.25 times the harmonic one. The amplitudes' error is then one-sided, towards a smaller shift.

Fröhlich's coupling constant is 21.4 for holes and 22.6 for electrons, from the masses at the very edges and summed over all polar phonons (thermally averaged masses and one effective phonon, as used for mobility, give other values). The longer polar waves are taken only to lowest order, which no bar covers.

The longer polar waves' part is for a free electron and a free hole, and would be smaller for a bound pair. Its bar is from halving and doubling the masses. They come from a run without a U that started from parallel spins, so this state's own may lie outside that range.

The expansion by zero-point motion is left out.

Harmonic motion would pass 25 pm at 600 K, so no harmonic displacements were made above 300 K.

### Wall time and hardware

Phonons by finite displacements in PET-MAD, supercells of 54 atoms: 88 s of wall time on 16 virtual x86-64 CPUs (AMD EPYC), loading included

## Absorption with the atoms in motion, of Al3Co2Cu9B2P2Cl36 in polymorph F2

Structure: F2-1 (P1), 54 atoms; these results are for that ordering alone
Spins: collinear, with opposed sublattices (Co↑, Co↓), held fully ordered at every temperature; U − J: Co 2.7 eV, from the calculation of the Hubbard U

Displacing a supercell's atoms lets light drive transitions that the static crystal forbids, by momentum or by symmetry, and it shifts and smears the allowed ones. So the independent-particle spectrum of the main supercell of 54 atoms, from the calculation of the gap against temperature, is compared at rest and as displaced for 300 K. Each is VASP's, in r²SCAN+rVV10+U at the held density, on a 3×3×3 mesh of 14 distinct wave vectors, with Gaussians of 0.1 eV. It is used up to 4.87 eV, within which the empty bands cover every transition. The density comes from one wave vector and the mesh need not have the crystal's symmetry, so directions that should be alike can differ a little.

### At rest

The least gap on the mesh is 0.8723 eV. VASP printed these diagonal components:

```
  frequency dependent IMAGINARY DIELECTRIC FUNCTION (independent particle, no local field effects) density-density
     E(ev)      X         Y         Z
    0.000000    0.000000    0.000000    0.000000
    0.100000    0.000000    0.000000    0.000000
    0.200000    0.000000    0.000000    0.000000
    0.300000    0.000000    0.000000    0.000000
    0.400000    0.000000    0.000000    0.000000
    0.500000    0.000000    0.000000    0.000000
    0.600000    0.000015    0.000067    0.000021
    0.700000    0.001863    0.007646    0.003510
    0.800000    0.039002    0.129881    0.100623
    0.900000    0.149121    0.347026    0.501342
    1.000000    0.115624    0.173350    0.431454
    1.100000    0.043969    0.073127    0.109286
    1.200000    0.070310    0.151243    0.096772
    1.300000    0.070598    0.123901    0.136252
    1.400000    0.055385    0.086470    0.107000
    1.500000    0.052327    0.093630    0.066942
    1.600000    0.059329    0.062305    0.058574
    1.700000    0.078288    0.058595    0.063570
    1.800000    0.135460    0.104858    0.083297
    1.900000    0.241126    0.091302    0.070122
    2.000000    0.369933    0.124276    0.117676
    2.100000    0.275031    0.129449    0.173690
    2.200000    0.267645    0.212244    0.298403
    2.300000    0.228272    0.442806    0.581676
    2.400000    0.250986    0.531674    0.736643
    2.500000    0.268838    0.499650    0.711419
    2.600000    0.245033    0.390833    0.601350
    2.700000    0.243141    0.412720    0.429781
    2.800000    0.309623    0.530600    0.446906
    2.900000    0.364346    0.395822    0.419231
    3.000000    0.401345    0.352176    0.399986
    3.100000    0.482925    0.409338    0.430517
    3.200000    0.451633    0.417882    0.441815
    3.300000    0.500539    0.464748    0.387162
    3.400000    0.629797    0.497543    0.417303
    3.500000    0.650108    0.570985    0.589689
    3.600000    0.616780    0.692064    0.697640
    3.700000    0.589315    0.755945    0.669884
    3.800000    0.530505    0.799741    0.748280
    3.900000    0.710123    0.721273    0.816360
    4.000000    0.832472    0.624338    0.529211
    4.100000    0.849991    0.685343    0.436655
    4.200000    0.708224    0.775229    0.497596
    4.300000    0.686422    0.844785    0.552451
    4.400000    0.723914    0.798538    0.552069
    4.500000    0.785174    0.878728    0.653349
    4.600000    0.926824    1.001019    0.736587
    4.700000    1.055498    1.056981    0.727843
    4.800000    1.151021    1.342393    0.788856
```

### At 300 K, pattern 1, forward

The least gap on the mesh is 0.8607 eV. VASP printed these diagonal components:

```
  frequency dependent IMAGINARY DIELECTRIC FUNCTION (independent particle, no local field effects) density-density
     E(ev)      X         Y         Z
    0.000000   -0.000000    0.000000    0.000000
    0.100000    0.000000    0.000000    0.000000
    0.200000    0.000000    0.000000    0.000000
    0.300000    0.000000    0.000000    0.000000
    0.400000    0.000000    0.000000    0.000000
    0.500000    0.000000    0.000000    0.000000
    0.600000    0.000012    0.000049    0.000074
    0.700000    0.001983    0.006984    0.009426
    0.800000    0.049766    0.155247    0.182065
    0.900000    0.213627    0.601571    0.612736
    1.000000    0.232917    0.529905    0.538663
    1.100000    0.172000    0.266097    0.260642
    1.200000    0.130520    0.188579    0.122076
    1.300000    0.086230    0.118988    0.091039
    1.400000    0.124464    0.170851    0.115012
    1.500000    0.155665    0.264252    0.141761
    1.600000    0.191976    0.313295    0.168397
    1.700000    0.269734    0.248014    0.214807
    1.800000    0.313628    0.219978    0.200737
    1.900000    0.308027    0.306332    0.205458
    2.000000    0.421840    0.348613    0.292511
    2.100000    0.389451    0.406910    0.468915
    2.200000    0.300575    0.329996    0.648606
    2.300000    0.263091    0.257510    0.621119
    2.400000    0.297842    0.256049    0.686941
    2.500000    0.291387    0.493808    0.963288
    2.600000    0.290012    0.800454    0.851569
    2.700000    0.376770    0.591417    0.622536
    2.800000    0.471274    0.376777    0.462019
    2.900000    0.461017    0.332503    0.366838
    3.000000    0.524908    0.377151    0.450863
    3.100000    0.606133    0.477824    0.545911
    3.200000    0.550506    0.647313    0.770772
    3.300000    0.491865    0.809445    0.928266
    3.400000    0.493337    0.879538    0.627732
    3.500000    0.546557    0.998161    0.545601
    3.600000    0.584641    0.943097    0.561899
    3.700000    0.569411    0.859374    0.519518
    3.800000    0.580171    0.811706    0.489911
    3.900000    0.580079    0.742938    0.392720
    4.000000    0.706681    0.857341    0.443488
    4.100000    0.837888    1.018258    0.550806
    4.200000    1.178925    1.263984    0.607084
    4.300000    0.996175    1.205902    0.623442
    4.400000    0.829709    1.074147    0.657753
    4.500000    0.861456    1.060283    0.729828
    4.600000    0.941534    1.199414    0.845016
    4.700000    1.012187    1.096299    0.894922
    4.800000    1.152375    1.072171    0.924615
```

### At 300 K, pattern 1, reversed

The least gap on the mesh is 0.5342 eV. VASP printed these diagonal components:

```
  frequency dependent IMAGINARY DIELECTRIC FUNCTION (independent particle, no local field effects) density-density
     E(ev)      X         Y         Z
    0.000000   -0.000000   -0.000000   -0.000000
    0.100000    0.000256    0.000260    0.000072
    0.200000    0.000105    0.000077    0.000039
    0.300000    0.000325    0.000501    0.001119
    0.400000    0.019266    0.026394    0.067594
    0.500000    0.179992    0.224721    0.597995
    0.600000    0.256301    0.306916    0.887353
    0.700000    0.137237    0.179103    0.650100
    0.800000    0.156769    0.199175    0.509127
    0.900000    0.213801    0.214096    0.571689
    1.000000    0.168557    0.174525    0.382425
    1.100000    0.091046    0.145032    0.146096
    1.200000    0.065032    0.090988    0.099835
    1.300000    0.047678    0.059411    0.071006
    1.400000    0.041144    0.055254    0.071597
    1.500000    0.047739    0.045507    0.084143
    1.600000    0.044949    0.029263    0.071779
    1.700000    0.056803    0.024984    0.065604
    1.800000    0.172765    0.079647    0.120415
    1.900000    0.274650    0.112983    0.181619
    2.000000    0.398717    0.183817    0.277140
    2.100000    0.488174    0.318443    0.411695
    2.200000    0.314941    0.262874    0.444736
    2.300000    0.227254    0.263794    0.380404
    2.400000    0.250210    0.310458    0.499290
    2.500000    0.294844    0.351875    0.487757
    2.600000    0.372067    0.383366    0.532273
    2.700000    0.401886    0.369954    0.514640
    2.800000    0.345317    0.329741    0.456768
    2.900000    0.435118    0.376261    0.415321
    3.000000    0.433901    0.356735    0.420379
    3.100000    0.338956    0.313965    0.407312
    3.200000    0.406315    0.277140    0.358553
    3.300000    0.559353    0.297051    0.324053
    3.400000    0.838111    0.389099    0.435983
    3.500000    0.879677    0.454708    0.538358
    3.600000    0.805049    0.549922    0.575877
    3.700000    0.734490    0.666474    0.538987
    3.800000    0.763145    0.871896    0.557304
    3.900000    0.781764    0.826949    0.585340
    4.000000    0.821544    0.671636    0.634811
    4.100000    0.853961    0.806426    0.811077
    4.200000    0.760218    0.795201    0.915364
    4.300000    0.713889    0.755973    0.944762
    4.400000    0.778759    0.793393    0.965265
    4.500000    0.980078    0.801670    0.961942
    4.600000    1.130249    0.925121    0.810566
    4.700000    1.148463    1.204341    0.875993
    4.800000    1.127717    1.251828    0.930804
```

### At 300 K, pattern 2, forward

The least gap on the mesh is 0.4631 eV. VASP printed these diagonal components:

```
  frequency dependent IMAGINARY DIELECTRIC FUNCTION (independent particle, no local field effects) density-density
     E(ev)      X         Y         Z
    0.000000    0.000000   -0.000000   -0.000000
    0.100000    0.000037    0.000587    0.000754
    0.200000    0.000106    0.000936    0.001298
    0.300000    0.003982    0.007121    0.015590
    0.400000    0.063664    0.100511    0.238566
    0.500000    0.180145    0.237091    0.707876
    0.600000    0.296298    0.226242    1.367122
    0.700000    0.528477    0.262765    2.001598
    0.800000    0.510643    0.280154    1.446196
    0.900000    0.229090    0.222431    0.658899
    1.000000    0.156218    0.119930    0.511148
    1.100000    0.077426    0.086683    0.171450
    1.200000    0.045207    0.074051    0.073745
    1.300000    0.056996    0.081457    0.097463
    1.400000    0.058630    0.078605    0.178013
    1.500000    0.106245    0.050867    0.171469
    1.600000    0.286499    0.048293    0.072743
    1.700000    0.315559    0.071690    0.104986
    1.800000    0.342317    0.094578    0.159552
    1.900000    0.238088    0.094821    0.275732
    2.000000    0.192031    0.104989    0.340850
    2.100000    0.212493    0.210763    0.281741
    2.200000    0.259940    0.435877    0.324383
    2.300000    0.319352    0.627603    0.438173
    2.400000    0.270311    0.347450    0.466131
    2.500000    0.227584    0.247351    0.567112
    2.600000    0.244674    0.296953    0.584085
    2.700000    0.280771    0.321161    0.588827
    2.800000    0.301811    0.298354    0.550097
    2.900000    0.345762    0.301942    0.469088
    3.000000    0.414154    0.312066    0.462737
    3.100000    0.483318    0.350596    0.544872
    3.200000    0.513991    0.419815    0.739338
    3.300000    0.512154    0.464396    0.742015
    3.400000    0.472291    0.394853    0.505562
    3.500000    0.501090    0.482379    0.596322
    3.600000    0.556809    0.528451    1.013545
    3.700000    0.678874    0.613429    1.028949
    3.800000    0.755760    0.690186    0.603815
    3.900000    0.781997    0.734276    0.521480
    4.000000    0.820467    0.670877    0.570550
    4.100000    0.801748    0.727682    0.699624
    4.200000    0.835046    0.914302    0.724328
    4.300000    0.978079    1.081491    0.682204
    4.400000    1.071000    1.200804    0.645842
    4.500000    0.989627    1.078767    0.671886
    4.600000    0.942627    1.472529    0.924616
    4.700000    0.983052    1.458863    0.946103
    4.800000    1.070979    1.232046    0.996875
```

### At 300 K, pattern 2, reversed

The least gap on the mesh is 0.9882 eV. VASP printed these diagonal components:

```
  frequency dependent IMAGINARY DIELECTRIC FUNCTION (independent particle, no local field effects) density-density
     E(ev)      X         Y         Z
    0.000000    0.000000   -0.000000   -0.000000
    0.100000    0.000000    0.000000    0.000000
    0.200000    0.000000    0.000000    0.000000
    0.300000    0.000000    0.000000    0.000000
    0.400000    0.000000    0.000000    0.000000
    0.500000    0.000000    0.000000    0.000000
    0.600000    0.000000    0.000000    0.000000
    0.700000    0.000003    0.000007    0.000004
    0.800000    0.000563    0.001533    0.000746
    0.900000    0.017429    0.056771    0.024961
    1.000000    0.094367    0.365481    0.147067
    1.100000    0.129169    0.509691    0.188425
    1.200000    0.121014    0.376588    0.130226
    1.300000    0.089297    0.211786    0.103054
    1.400000    0.092913    0.166338    0.094200
    1.500000    0.098415    0.164692    0.088823
    1.600000    0.105478    0.204498    0.113914
    1.700000    0.132311    0.196283    0.134672
    1.800000    0.167061    0.126775    0.108923
    1.900000    0.217560    0.095312    0.085501
    2.000000    0.284280    0.132199    0.117943
    2.100000    0.288411    0.298076    0.227952
    2.200000    0.386308    0.371024    0.308566
    2.300000    0.474021    0.333078    0.332697
    2.400000    0.368530    0.488755    0.376657
    2.500000    0.371036    0.749365    0.430342
    2.600000    0.457620    0.886601    0.640149
    2.700000    0.491611    1.010026    0.769278
    2.800000    0.559241    0.800353    0.841915
    2.900000    0.550059    0.895476    0.723126
    3.000000    0.581622    1.020826    0.470684
    3.100000    0.623240    0.803282    0.443137
    3.200000    0.543230    0.667365    0.414483
    3.300000    0.612893    0.588606    0.387152
    3.400000    0.759440    0.415751    0.415525
    3.500000    0.731210    0.365981    0.440809
    3.600000    0.707702    0.433351    0.537177
    3.700000    0.771480    0.491458    0.618824
    3.800000    0.790295    0.651778    0.818349
    3.900000    0.774036    0.879886    0.956823
    4.000000    0.789793    1.009199    0.771277
    4.100000    0.754628    1.003100    0.656625
    4.200000    0.722474    0.946008    0.623754
    4.300000    0.761884    0.888902    0.563250
    4.400000    0.755794    0.898589    0.532100
    4.500000    0.835346    0.978862    0.613754
    4.600000    0.890799    0.995376    0.711391
    4.700000    0.952875    1.080272    0.728776
    4.800000    1.073138    1.569606    0.755389
```

### The onset and the weight

VASP's data file has the same curves more finely. Averaged over the three directions, over steps of 0.02 eV, and over each pair of arrangements, they are:

```
E (eV), at rest, pattern 1, pattern 2
0.04 0.0000 0.0001 0.0001
0.06 0.0000 0.0001 0.0001
0.08 0.0000 0.0001 0.0002
0.10 0.0000 0.0001 0.0002
0.12 0.0000 0.0001 0.0003
0.14 0.0000 0.0001 0.0003
0.16 0.0000 0.0000 0.0004
0.18 0.0000 0.0000 0.0004
0.20 0.0000 0.0000 0.0004
0.22 0.0000 0.0000 0.0005
0.24 0.0000 0.0000 0.0006
0.26 0.0000 0.0001 0.0011
0.28 0.0000 0.0001 0.0022
0.30 0.0000 0.0003 0.0046
0.32 0.0000 0.0009 0.0090
0.34 0.0000 0.0021 0.0166
0.36 0.0000 0.0047 0.0285
0.38 0.0000 0.0099 0.0454
0.40 0.0000 0.0192 0.0674
0.42 0.0000 0.0346 0.0930
0.44 0.0000 0.0575 0.1200
0.46 0.0000 0.0885 0.1457
0.48 0.0000 0.1262 0.1682
0.50 0.0000 0.1670 0.1874
0.52 0.0000 0.2051 0.2053
0.54 0.0000 0.2345 0.2250
0.56 0.0000 0.2506 0.2494
0.58 0.0000 0.2521 0.2798
0.60 0.0000 0.2413 0.3151
0.62 0.0001 0.2231 0.3524
0.64 0.0003 0.2030 0.3885
0.66 0.0008 0.1854 0.4207
0.68 0.0020 0.1725 0.4467
0.70 0.0045 0.1644 0.4648
0.72 0.0094 0.1609 0.4728
0.74 0.0184 0.1621 0.4681
0.76 0.0336 0.1693 0.4490
0.78 0.0571 0.1845 0.4162
0.80 0.0905 0.2093 0.3730
0.82 0.1341 0.2439 0.3252
0.84 0.1857 0.2858 0.2797
0.86 0.2405 0.3306 0.2420
0.88 0.2917 0.3720 0.2159
0.90 0.3313 0.4036 0.2023
0.92 0.3526 0.4205 0.1997
0.94 0.3517 0.4204 0.2050
0.96 0.3292 0.4039 0.2146
0.98 0.2895 0.3747 0.2247
1.00 0.2401 0.3377 0.2320
1.02 0.1891 0.2983 0.2343
1.04 0.1439 0.2610 0.2306
1.06 0.1092 0.2283 0.2214
1.08 0.0867 0.2016 0.2084
1.10 0.0761 0.1804 0.1938
1.12 0.0749 0.1639 0.1796
1.14 0.0802 0.1504 0.1669
1.16 0.0889 0.1385 0.1559
1.18 0.0981 0.1273 0.1460
1.20 0.1059 0.1162 0.1368
1.22 0.1114 0.1054 0.1281
1.24 0.1142 0.0956 0.1202
1.26 0.1146 0.0876 0.1138
1.28 0.1131 0.0820 0.1093
1.30 0.1102 0.0792 0.1068
1.32 0.1060 0.0791 0.1061
1.34 0.1008 0.0814 0.1067
1.36 0.0948 0.0854 0.1081
1.38 0.0886 0.0906 0.1098
1.40 0.0830 0.0964 0.1114
1.42 0.0786 0.1023 0.1127
1.44 0.0755 0.1079 0.1134
1.46 0.0736 0.1133 0.1134
1.48 0.0722 0.1184 0.1133
1.50 0.0709 0.1232 0.1135
1.52 0.0692 0.1275 0.1150
1.54 0.0668 0.1313 0.1185
1.56 0.0643 0.1340 0.1240
1.58 0.0619 0.1357 0.1310
1.60 0.0601 0.1366 0.1385
1.62 0.0592 0.1370 0.1454
1.64 0.0592 0.1376 0.1509
1.66 0.0603 0.1392 0.1547
1.68 0.0628 0.1422 0.1573
1.70 0.0670 0.1468 0.1593
1.72 0.0731 0.1528 0.1610
1.74 0.0811 0.1600 0.1628
1.76 0.0903 0.1679 0.1646
1.78 0.0996 0.1761 0.1659
1.80 0.1077 0.1845 0.1665
1.82 0.1139 0.1930 0.1664
1.84 0.1182 0.2017 0.1659
1.86 0.1219 0.2107 0.1655
1.88 0.1267 0.2205 0.1661
1.90 0.1344 0.2316 0.1679
1.92 0.1461 0.2445 0.1714
1.94 0.1612 0.2597 0.1762
1.96 0.1777 0.2776 0.1819
1.98 0.1927 0.2980 0.1884
2.00 0.2036 0.3205 0.1954
2.02 0.2084 0.3439 0.2034
2.04 0.2074 0.3667 0.2129
2.06 0.2024 0.3870 0.2244
2.08 0.1965 0.4031 0.2379
2.10 0.1930 0.4135 0.2533
2.12 0.1945 0.4178 0.2701
2.14 0.2021 0.4159 0.2878
2.16 0.2159 0.4086 0.3066
2.18 0.2354 0.3973 0.3265
2.20 0.2597 0.3836 0.3477
2.22 0.2879 0.3691 0.3694
2.24 0.3191 0.3556 0.3899
2.26 0.3522 0.3448 0.4067
2.28 0.3856 0.3379 0.4173
2.30 0.4174 0.3359 0.4204
2.32 0.4455 0.3388 0.4162
2.34 0.4686 0.3461 0.4073
2.36 0.4862 0.3566 0.3971
2.38 0.4985 0.3694 0.3894
2.40 0.5062 0.3835 0.3867
2.42 0.5099 0.3992 0.3897
2.44 0.5102 0.4167 0.3976
2.46 0.5074 0.4365 0.4083
2.48 0.5017 0.4581 0.4200
2.50 0.4931 0.4804 0.4322
2.52 0.4819 0.5013 0.4450
2.54 0.4679 0.5187 0.4597
2.56 0.4513 0.5310 0.4770
2.58 0.4325 0.5374 0.4970
2.60 0.4124 0.5380 0.5183
2.62 0.3927 0.5335 0.5386
2.64 0.3758 0.5246 0.5557
2.66 0.3640 0.5120 0.5679
2.68 0.3592 0.4967 0.5747
2.70 0.3623 0.4795 0.5767
2.72 0.3725 0.4618 0.5753
2.74 0.3875 0.4448 0.5718
2.76 0.4041 0.4297 0.5674
2.78 0.4188 0.4171 0.5629
2.80 0.4286 0.4072 0.5587
2.82 0.4319 0.3999 0.5549
2.84 0.4283 0.3953 0.5518
2.86 0.4191 0.3935 0.5496
2.88 0.4065 0.3945 0.5483
2.90 0.3932 0.3980 0.5476
2.92 0.3820 0.4034 0.5473
2.94 0.3748 0.4099 0.5469
2.96 0.3728 0.4164 0.5461
2.98 0.3764 0.4223 0.5450
3.00 0.3847 0.4273 0.5437
3.02 0.3964 0.4315 0.5426
3.04 0.4097 0.4353 0.5418
3.06 0.4225 0.4391 0.5416
3.08 0.4331 0.4434 0.5415
3.10 0.4407 0.4484 0.5414
3.12 0.4448 0.4548 0.5412
3.14 0.4456 0.4630 0.5413
3.16 0.4438 0.4736 0.5424
3.18 0.4406 0.4867 0.5453
3.20 0.4372 0.5018 0.5498
3.22 0.4347 0.5179 0.5550
3.24 0.4344 0.5334 0.5594
3.26 0.4370 0.5473 0.5609
3.28 0.4426 0.5588 0.5582
3.30 0.4509 0.5683 0.5510
3.32 0.4615 0.5763 0.5398
3.34 0.4735 0.5839 0.5266
3.36 0.4865 0.5919 0.5133
3.38 0.5002 0.6009 0.5020
3.40 0.5149 0.6107 0.4942
3.42 0.5308 0.6210 0.4906
3.44 0.5479 0.6315 0.4915
3.46 0.5661 0.6418 0.4969
3.48 0.5849 0.6516 0.5064
3.50 0.6035 0.6604 0.5199
3.52 0.6213 0.6676 0.5371
3.54 0.6372 0.6726 0.5576
3.56 0.6507 0.6748 0.5807
3.58 0.6612 0.6738 0.6051
3.60 0.6686 0.6699 0.6294
3.62 0.6733 0.6639 0.6518
3.64 0.6755 0.6572 0.6708
3.66 0.6756 0.6514 0.6854
3.68 0.6741 0.6481 0.6950
3.70 0.6717 0.6483 0.7003
3.72 0.6695 0.6522 0.7024
3.74 0.6690 0.6591 0.7033
3.76 0.6721 0.6672 0.7052
3.78 0.6801 0.6744 0.7100
3.80 0.6931 0.6788 0.7186
3.82 0.7096 0.6789 0.7307
3.84 0.7268 0.6747 0.7447
3.86 0.7410 0.6673 0.7580
3.88 0.7491 0.6589 0.7683
3.90 0.7487 0.6519 0.7745
3.92 0.7395 0.6485 0.7766
3.94 0.7231 0.6504 0.7759
3.96 0.7023 0.6581 0.7742
3.98 0.6809 0.6714 0.7727
4.00 0.6624 0.6895 0.7721
4.02 0.6497 0.7110 0.7721
4.04 0.6440 0.7348 0.7723
4.06 0.6449 0.7601 0.7725
4.08 0.6503 0.7863 0.7729
4.10 0.6572 0.8131 0.7740
4.12 0.6629 0.8401 0.7763
4.14 0.6655 0.8662 0.7799
4.16 0.6648 0.8897 0.7844
4.18 0.6624 0.9082 0.7894
4.20 0.6605 0.9196 0.7943
4.22 0.6614 0.9224 0.7990
4.24 0.6662 0.9169 0.8039
4.26 0.6747 0.9048 0.8097
4.28 0.6849 0.8893 0.8170
4.30 0.6944 0.8735 0.8260
4.32 0.7007 0.8604 0.8357
4.34 0.7025 0.8515 0.8444
4.36 0.7002 0.8472 0.8504
4.38 0.6956 0.8470 0.8525
4.40 0.6918 0.8500 0.8505
4.42 0.6924 0.8554 0.8463
4.44 0.7003 0.8629 0.8427
4.46 0.7171 0.8727 0.8426
4.48 0.7420 0.8848 0.8485
4.50 0.7725 0.8993 0.8618
4.52 0.8048 0.9155 0.8822
4.54 0.8345 0.9322 0.9080
4.56 0.8588 0.9482 0.9366
4.58 0.8763 0.9627 0.9647
4.60 0.8879 0.9752 0.9892
4.62 0.8961 0.9865 1.0076
4.64 0.9037 0.9978 1.0190
4.66 0.9138 1.0100 1.0239
4.68 0.9279 1.0238 1.0247
4.70 0.9471 1.0387 1.0252
4.72 0.9713 1.0531 1.0293
4.74 0.9999 1.0652 1.0401
4.76 1.0314 1.0732 1.0589
4.78 1.0637 1.0765 1.0852
4.80 1.0938 1.0765 1.1164
4.82 1.1184 1.0759 1.1489
4.84 1.1350 1.0784 1.1784
```

Each is summed from zero, a row standing for 0.01 eV on either side, and the table gives the photon energy by which the area reaches each value. Areas are used since the mesh leaves spikes in the curve itself.

| Area under ε₂ from zero (eV) | Reached at rest by (eV) | At 300 K, pattern 1 (eV) | At 300 K, pattern 2 (eV) | Shift (meV) |
| --- | --- | --- | --- | --- |
| 0.01 | 0.846 | 0.509 | 0.465 | −359 ± 22 |
| 0.03 | 0.916 | 0.594 | 0.564 | −337 ± 15 |
| 0.1 | 1.397 | 0.902 | 0.742 | −575 ± 80 |
| 0.3 | 2.438 | 2.004 | 1.866 | −503 ± 69 |
| 1 | 3.847 | 3.521 | 3.438 | −367 ± 41 |

The area in each window, in eV, shows how the motion changes the absorption there.

| Window (eV) | At rest | At 300 K |
| --- | --- | --- |
| 0.0 to 0.5 | 0.0000 | 0.0123 ± 0.0037 |
| 0.5 to 1.0 | 0.0569 | 0.1437 ± 0.0132 |
| 1.0 to 1.5 | 0.0509 | 0.0704 ± 0.0020 |
| 1.5 to 2.0 | 0.0503 | 0.0849 ± 0.0065 |
| 2.0 to 2.5 | 0.1732 | 0.1819 ± 0.0099 |
| 2.5 to 3.0 | 0.2027 | 0.2489 ± 0.0205 |
| 3.0 to 3.5 | 0.2335 | 0.2666 ± 0.0005 |
| 3.5 to 4.0 | 0.3429 | 0.3397 ± 0.0078 |
| 4.0 to 4.5 | 0.3401 | 0.4154 ± 0.0099 |

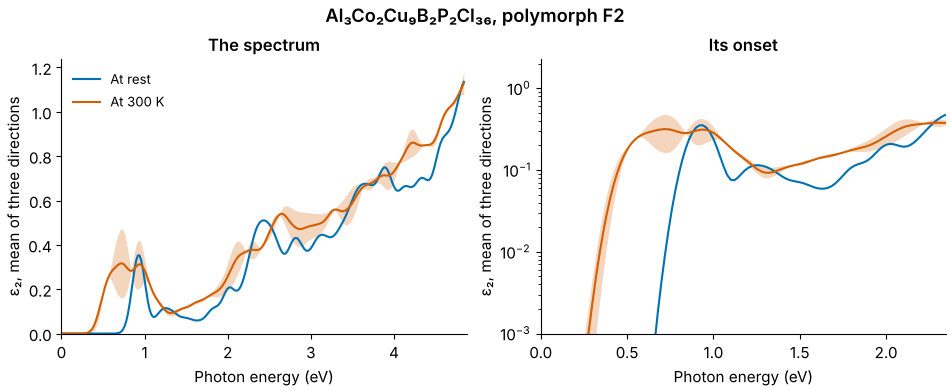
The imaginary part of the permittivity in a supercell of 54 atoms, at rest and displaced as at 300 K, on a linear and a logarithmic scale. The shading spans the two pairs of arrangements. Both curves have the same Gaussian smearing of 0.1 eV.

### Limits

The mesh's least gap at rest is 0.87 eV, against 0.87 eV at the wave vectors where the gap's shift is followed. A mesh this coarse can leave false peaks in either curve, and no finer one was tried.

The smallest areas can follow the smearing's tail and each arrangement's outermost levels, whose least gaps on the mesh are 0.86, 0.53, 0.46 and 0.99 eV. Those depend on the supercell's size, so these shifts aren't the gap's.

Electrons and holes don't interact, the gap is that of r²SCAN+rVV10+U, and spin–orbit coupling, thermal expansion and polar waves longer than the supercell are left out.

The bars are half the difference between two pairs of arrangements, and at least one in the last digit. They cover sampling alone, and two pairs can agree by chance.

The displacements are those of PET-MAD's harmonic phonons, and DFT's restoring work on them is 1.26 times the harmonic one.

### Wall time and hardware

